# Simulated properties of BaSr2Br3Cl3, polymorph F1 (part 1 of 2)

The nominal charges in BaSr2Br3Cl3 are Ba +2, Sr +2, Br -1 and Cl -1. A structure search gave the polymorphs and their orderings their names. “The learned potential” is the interatomic potential of that search. PET-MAD and PET-OMat are open learned potentials, and are named wherever they're used. Our DFT code, like VASP, is a plane-wave DFT code. These logs supplement a report on the compound, whose other calculations supply the inputs that aren't derived here.

F1-22, an ordering of polymorph F1, as relaxed in r²SCAN+rVV10 with no U, in fractional coordinates:
P1; a 9.198, b 10.329, c 12.231, α 110.1, β 100.2, γ 102.8
Ba 0.634 0.123 0.868
Ba 0.949 0.626 0.214
Ba 0.384 0.376 0.120
Ba 0.283 0.623 0.547
Sr 0.703 0.882 0.465
Sr 0.304 0.125 0.535
Sr 0.366 0.880 0.133
Sr 0.054 0.377 0.785
Sr 0.966 0.117 0.202
Sr 0.028 0.874 0.798
Sr 0.612 0.624 0.878
Sr 0.722 0.376 0.455
Br 0.621 0.168 0.153
Br 0.331 0.677 0.296
Br 0.005 0.326 0.031
Br 0.710 0.833 0.187
Br 0.280 0.166 0.812
Br 0.989 0.668 0.959
Br 0.678 0.334 0.700
Br 0.375 0.830 0.852
Br 0.957 0.169 0.483
Br 0.665 0.673 0.638
Br 0.346 0.326 0.373
Br 0.048 0.835 0.521
Cl 0.679 0.572 0.332
Cl 0.195 0.059 0.056
Cl 0.138 0.942 0.278
Cl 0.653 0.440 0.009
Cl 0.340 0.575 0.983
Cl 0.873 0.065 0.721
Cl 0.800 0.928 0.946
Cl 0.326 0.427 0.684
Cl 0.005 0.564 0.654
Cl 0.539 0.069 0.391
Cl 0.467 0.936 0.601
Cl 0.985 0.420 0.343
Ba has 9 Br/Cl at 3.05–3.47 Å; Sr has 9 Br/Cl at 2.92–3.51 Å.
By those neighbours, the Ba polyhedra share corners, edges and faces with one another and form sheets; the Sr polyhedra share corners, edges and faces with one another and form a three-dimensional network. All the bonds between cations and anions together form a three-dimensional network.

F1-1, one ordering of polymorph F1, as relaxed in r²SCAN+rVV10 with no U, in fractional coordinates:
P-1; a 9.198, b 10.333, c 12.229, α 110.3, β 100.2, γ 102.7
Ba 2i 0.384 0.374 0.119
Ba 2i 0.719 0.375 0.453
Sr 2i 0.640 0.125 0.868
Sr 2i 0.702 0.884 0.467
Sr 2i 0.947 0.624 0.212
Sr 2i 0.965 0.119 0.201
Br 2i 0.619 0.162 0.146
Br 2i 0.321 0.674 0.295
Br 2i 0.004 0.330 0.031
Br 2i 0.711 0.834 0.185
Br 2i 0.953 0.167 0.480
Br 2i 0.665 0.678 0.631
Cl 2i 0.682 0.581 0.323
Cl 2i 0.196 0.058 0.058
Cl 2i 0.127 0.932 0.276
Cl 2i 0.664 0.430 0.016
Cl 2i 0.012 0.571 0.664
Cl 2i 0.527 0.058 0.389
Ba has 9 Br/Cl at 3.08–3.46 Å; Sr has 9 Br/Cl at 2.94–3.50 Å.
By those neighbours, the Ba polyhedra share edges and faces with one another and form sheets; the Sr polyhedra share corners, edges and faces with one another and form a three-dimensional network. All the bonds between cations and anions together form a three-dimensional network.

A calculation below may use another cell or other axes, or relax the structure again.

## Charges and bonding of BaSr2Br3Cl3 in polymorph F1

Values are for ordering F1-22 (P1) alone. It stands for 92% of this polymorph's weight at 300 K, which includes any orderings that have no DFT of their own.

Bader's analysis divides space at the surfaces across which the electron density has no gradient, so that each nucleus has a basin. The basins were found in the density of all electrons, rebuilt from the projector-augmented waves, with the weights of Yu and Trinkle in critic2. The smooth valence density was then added up in them, since a grid can't resolve the cusps at the nuclei.

The cell has 36 atoms, and these vectors in Å, which fix the axes x, y and z and all fractional coordinates: a₁ = (9.1978, 0.0018, -0.0125); a₂ = (-2.2979, 10.0700, 0.0122); a₃ = (-2.1603, -4.8265, 11.0283). The density is that of r²SCAN+rVV10 in VASP at 600 eV, on a 3×3×2 mesh of k-points, and is tabulated on a grid of 144×150×180 points.

```
       N       E                     dE             d eps       ncg     rms          rms(c)
DAV:   1    -0.590026277689E+03   -0.59003E+03   -0.77199E+00  3600   0.886E+00    0.197E+01
DAV:   2    -0.590076797638E+03   -0.50520E-01   -0.57217E-01  6315   0.376E+00    0.114E+01
DAV:   3    -0.590065432705E+03    0.11365E-01   -0.14699E-01  4995   0.969E-01    0.949E-01
DAV:   4    -0.590065276740E+03    0.15597E-03   -0.27429E-02  4725   0.489E-01    0.744E-01
DAV:   5    -0.590065255783E+03    0.20957E-04   -0.28724E-03  5790   0.175E-01    0.290E-01
DAV:   6    -0.590065261615E+03   -0.58325E-05   -0.30044E-04  4920   0.447E-02    0.966E-02
DAV:   7    -0.590065238041E+03    0.23575E-04   -0.21158E-04  5190   0.372E-02    0.134E-02
DAV:   8    -0.590065237090E+03    0.95077E-06   -0.17855E-05  3375   0.160E-02
   1 F= -.59006524E+03 E0= -.59006524E+03  d E =-.131753E-24
```

This is critic2's table, with the atoms in order of atomic number. Volumes are in bohr³, each of 0.14818 Å³. The last column has the valence electrons in each basin, and the columns cp, ncp and mult, which label the sites, aren't used. Nor are Pop and Lap, the sums of the whole density and its Laplacian, which the cusps spoil.

```
* Integrated atomic properties
# Integrable properties 1 to 4
# Id   cp   ncp   Name  Z   mult     Volume            Pop             Lap          electrons
  1    1    1      Cl   17  --   1.91135730E+02  1.84575783E+01  6.28045629E-01  7.81629961E+00
  2    2    2      Cl   17  --   1.89086126E+02  1.83614300E+01 -7.12181132E-01  7.81906693E+00
  3    3    3      Cl   17  --   1.87812016E+02  1.85162505E+01 -1.40677613E+00  7.81766406E+00
  4    4    4      Cl   17  --   1.87622603E+02  1.79576904E+01 -4.22886454E-01  7.80492973E+00
  5    5    5      Cl   17  --   1.89675731E+02  1.87691719E+01  7.25175308E-01  7.82090219E+00
  6    6    6      Cl   17  --   1.88648544E+02  1.80172315E+01  2.19165873E+00  7.82078077E+00
  7    7    7      Cl   17  --   1.88589271E+02  1.82305430E+01  1.90557575E+00  7.82046678E+00
  8    8    8      Cl   17  --   1.88724863E+02  1.89772344E+01 -1.04418522E+00  7.81968062E+00
  9    9    9      Cl   17  --   1.89069600E+02  1.79083061E+01  1.59400541E+00  7.82009272E+00
  10   10   10     Cl   17  --   1.87926356E+02  1.74324054E+01  2.42288919E+00  7.82565257E+00
  11   11   11     Cl   17  --   1.87057585E+02  1.76145335E+01 -3.07017364E+00  7.81144608E+00
  12   12   12     Cl   17  --   1.90839822E+02  1.82850819E+01 -1.27144775E+00  7.81578284E+00
  13   13   13     Br   35  --   2.43643276E+02  3.44104199E+01 -3.11952356E+00  7.79376912E+00
  14   14   14     Br   35  --   2.40916238E+02  3.43127176E+01 -7.32458694E+00  7.78450084E+00
  15   15   15     Br   35  --   2.43015936E+02  3.49650691E+01  7.06274658E-01  7.78638848E+00
  16   16   16     Br   35  --   2.44171710E+02  3.48409417E+01 -5.87288216E-02  7.79888792E+00
  17   17   17     Br   35  --   2.42194771E+02  3.54117321E+01  1.09128716E+00  7.79240819E+00
  18   18   18     Br   35  --   2.42697803E+02  3.43241541E+01 -4.44967567E+00  7.79666213E+00
  19   19   19     Br   35  --   2.42869729E+02  3.52193182E+01  4.32496435E+00  7.79826796E+00
  20   20   20     Br   35  --   2.43589337E+02  3.45597325E+01 -1.65619793E+00  7.79325059E+00
  21   21   21     Br   35  --   2.44297926E+02  3.58797039E+01 -3.17089311E+00  7.80372313E+00
  22   22   22     Br   35  --   2.43637229E+02  3.75441396E+01 -8.26970573E+00  7.79721280E+00
  23   23   23     Br   35  --   2.42944044E+02  3.77401706E+01 -6.92592097E+00  7.79166697E+00
  24   24   24     Br   35  --   2.42976234E+02  3.48538309E+01 -7.41267120E-01  7.79405270E+00
  25   25   25     Sr   38  --   1.28348585E+02  3.49175935E+01  3.97804492E+00  8.37028766E+00
  26   26   26     Sr   38  --   1.27858127E+02  3.52997247E+01  3.22861142E+00  8.37049781E+00
  27   27   27     Sr   38  --   1.28350689E+02  3.98570769E+01  7.04070903E+00  8.36869759E+00
  28   28   28     Sr   38  --   1.28666547E+02  3.48098717E+01  1.48259401E-01  8.36850592E+00
  29   29   29     Sr   38  --   1.28785663E+02  3.49278153E+01 -4.65167753E-01  8.36891160E+00
  30   30   30     Sr   38  --   1.28080982E+02  3.68023163E+01  5.11348843E+00  8.36922371E+00
  31   31   31     Sr   38  --   1.28025187E+02  3.51398794E+01  3.20549680E+00  8.37099943E+00
  32   32   32     Sr   38  --   1.28024847E+02  3.54195448E+01  5.45898703E-01  8.36949196E+00
  33   33   33     Ba   56  --   1.70721671E+02  5.24786679E+01  3.88465723E-01  8.42645774E+00
  34   34   34     Ba   56  --   1.71304095E+02  5.26075949E+01  2.56742617E+00  8.42480616E+00
  35   35   35     Ba   56  --   1.71591696E+02  5.23007900E+01 -6.91183900E-01  8.42413484E+00
  36   36   36     Ba   56  --   1.71536364E+02  5.22566608E+01  2.99422505E+00  8.42443069E+00
------------------------------------------------------------------------------------------------
  Sum                            6.89443693E+03  1.13940692E+03  1.29540823E-12  2.88000001E+02
```

critic2 took 9.5 s, reading the grids included, with 16 threads (Intel(R) Xeon(R) Processor).

The basins hold 288.000 of the cell's 288 valence electrons, and fill 1021.65 of its 1021.65 Å³. An atom's charge is the valence count that the calculation gives it, less the electrons N in its basin. Its radius is that of a sphere of the basin's volume.

| Site | Atoms | Fractional position | Valence | N | Charge (e) | Volume (Å³) | Radius (Å) |
| --- | --- | --- | --- | --- | --- | --- | --- |
| Ba1 | 1 | 0.634 0.123 0.868 | 10 | 8.427 | +1.573 | 25.30 | 1.82 |
| Ba2 | 1 | 0.949 0.626 0.214 | 10 | 8.425 | +1.575 | 25.38 | 1.82 |
| Ba3 | 1 | 0.384 0.376 0.120 | 10 | 8.424 | +1.576 | 25.43 | 1.82 |
| Ba4 | 1 | 0.283 0.623 0.547 | 10 | 8.424 | +1.576 | 25.42 | 1.82 |
| Sr1 | 1 | 0.703 0.882 0.465 | 10 | 8.370 | +1.630 | 19.02 | 1.66 |
| Sr2 | 1 | 0.304 0.125 0.535 | 10 | 8.370 | +1.630 | 18.95 | 1.65 |
| Sr3 | 1 | 0.366 0.880 0.133 | 10 | 8.369 | +1.631 | 19.02 | 1.66 |
| Sr4 | 1 | 0.054 0.377 0.785 | 10 | 8.368 | +1.632 | 19.07 | 1.66 |
| Sr5 | 1 | 0.966 0.117 0.202 | 10 | 8.369 | +1.631 | 19.08 | 1.66 |
| Sr6 | 1 | 0.028 0.874 0.798 | 10 | 8.369 | +1.631 | 18.98 | 1.65 |
| Sr7 | 1 | 0.612 0.624 0.878 | 10 | 8.371 | +1.629 | 18.97 | 1.65 |
| Sr8 | 1 | 0.722 0.376 0.455 | 10 | 8.370 | +1.630 | 18.97 | 1.65 |
| Br1 | 1 | 0.621 0.168 0.153 | 7 | 7.794 | -0.794 | 36.10 | 2.05 |
| Br2 | 1 | 0.331 0.677 0.296 | 7 | 7.785 | -0.785 | 35.70 | 2.04 |
| Br3 | 1 | 0.005 0.326 0.031 | 7 | 7.786 | -0.786 | 36.01 | 2.05 |
| Br4 | 1 | 0.710 0.833 0.187 | 7 | 7.799 | -0.799 | 36.18 | 2.05 |
| Br5 | 1 | 0.280 0.166 0.812 | 7 | 7.792 | -0.792 | 35.89 | 2.05 |
| Br6 | 1 | 0.989 0.668 0.959 | 7 | 7.797 | -0.797 | 35.96 | 2.05 |
| Br7 | 1 | 0.678 0.334 0.700 | 7 | 7.798 | -0.798 | 35.99 | 2.05 |
| Br8 | 1 | 0.375 0.830 0.852 | 7 | 7.793 | -0.793 | 36.10 | 2.05 |
| Br9 | 1 | 0.957 0.169 0.483 | 7 | 7.804 | -0.804 | 36.20 | 2.05 |
| Br10 | 1 | 0.665 0.673 0.638 | 7 | 7.797 | -0.797 | 36.10 | 2.05 |
| Br11 | 1 | 0.346 0.326 0.373 | 7 | 7.792 | -0.792 | 36.00 | 2.05 |
| Br12 | 1 | 0.048 0.835 0.521 | 7 | 7.794 | -0.794 | 36.01 | 2.05 |
| Cl1 | 1 | 0.679 0.572 0.332 | 7 | 7.816 | -0.816 | 28.32 | 1.89 |
| Cl2 | 1 | 0.195 0.059 0.056 | 7 | 7.819 | -0.819 | 28.02 | 1.88 |
| Cl3 | 1 | 0.138 0.942 0.278 | 7 | 7.818 | -0.818 | 27.83 | 1.88 |
| Cl4 | 1 | 0.653 0.440 0.009 | 7 | 7.805 | -0.805 | 27.80 | 1.88 |
| Cl5 | 1 | 0.340 0.575 0.983 | 7 | 7.821 | -0.821 | 28.11 | 1.89 |
| Cl6 | 1 | 0.873 0.065 0.721 | 7 | 7.821 | -0.821 | 27.95 | 1.88 |
| Cl7 | 1 | 0.800 0.928 0.946 | 7 | 7.821 | -0.821 | 27.95 | 1.88 |
| Cl8 | 1 | 0.326 0.427 0.684 | 7 | 7.820 | -0.820 | 27.97 | 1.88 |
| Cl9 | 1 | 0.005 0.564 0.654 | 7 | 7.820 | -0.820 | 28.02 | 1.88 |
| Cl10 | 1 | 0.539 0.069 0.391 | 7 | 7.826 | -0.826 | 27.85 | 1.88 |
| Cl11 | 1 | 0.467 0.936 0.601 | 7 | 7.811 | -0.811 | 27.72 | 1.88 |
| Cl12 | 1 | 0.985 0.420 0.343 | 7 | 7.816 | -0.816 | 28.28 | 1.89 |

For an error bar the charges were found again in r²SCAN with lighter settings: 500 eV, a 1×1×1 mesh, a grid of 120×128×144 points and no rVV10.

```
* Integrated atomic properties
# Integrable properties 1 to 4
# Id   cp   ncp   Name  Z   mult     Volume            Pop             Lap          electrons
  1    1    1      Cl   17  --   1.91148652E+02  1.73816654E+01 -1.26261152E+00  7.81934665E+00
  2    2    2      Cl   17  --   1.89063066E+02  1.72862126E+01 -6.21672914E+00  7.82110446E+00
  3    3    3      Cl   17  --   1.87801744E+02  1.72817910E+01 -4.04295636E+00  7.81967423E+00
  4    4    4      Cl   17  --   1.87642791E+02  1.77663635E+01 -2.31696998E+00  7.80771898E+00
  5    5    5      Cl   17  --   1.89663194E+02  1.73953410E+01 -4.31219084E-01  7.82356993E+00
  6    6    6      Cl   17  --   1.88638189E+02  1.76021524E+01  2.51794818E+00  7.82342815E+00
  7    7    7      Cl   17  --   1.88579657E+02  1.81776083E+01  6.07075444E-01  7.82265818E+00
  8    8    8      Cl   17  --   1.88718891E+02  1.73395772E+01 -1.33718467E+00  7.82228535E+00
  9    9    9      Cl   17  --   1.89065521E+02  1.75543024E+01 -2.60988191E+00  7.82287535E+00
  10   10   10     Cl   17  --   1.87909060E+02  1.72960609E+01  7.79217596E-01  7.82781434E+00
  11   11   11     Cl   17  --   1.87043960E+02  1.74608440E+01 -2.14632047E+00  7.81371865E+00
  12   12   12     Cl   17  --   1.90854887E+02  1.72520346E+01  2.01054217E+00  7.81842360E+00
  13   13   13     Br   35  --   2.43684096E+02  3.43114039E+01 -3.31260384E+00  7.79596377E+00
  14   14   14     Br   35  --   2.40951220E+02  3.45437142E+01  1.27577894E+01  7.78655619E+00
  15   15   15     Br   35  --   2.43089655E+02  3.42215610E+01 -5.75187440E+00  7.78886467E+00
  16   16   16     Br   35  --   2.44229247E+02  3.48160525E+01  3.60784493E+00  7.80131487E+00
  17   17   17     Br   35  --   2.42229422E+02  3.44092085E+01  9.54888526E+00  7.79457054E+00
  18   18   18     Br   35  --   2.42766943E+02  3.42475250E+01  6.57474758E+00  7.79905481E+00
  19   19   19     Br   35  --   2.42948670E+02  3.44064791E+01  5.88212244E+00  7.80085303E+00
  20   20   20     Br   35  --   2.43653097E+02  3.42764504E+01  2.34171350E+00  7.79588050E+00
  21   21   21     Br   35  --   2.44342386E+02  3.44423703E+01  1.62256498E+01  7.80582667E+00
  22   22   22     Br   35  --   2.43689680E+02  3.58589403E+01  4.65371401E+00  7.79912027E+00
  23   23   23     Br   35  --   2.43013445E+02  3.43502479E+01  9.85034169E+00  7.79412672E+00
  24   24   24     Br   35  --   2.43031320E+02  3.85987596E+01  8.84233746E+00  7.79673668E+00
  25   25   25     Sr   38  --   1.28324567E+02  3.60432111E+01 -3.86339168E+00  8.36581409E+00
  26   26   26     Sr   38  --   1.27822769E+02  3.51639640E+01 -1.81591391E+00  8.36598807E+00
  27   27   27     Sr   38  --   1.28321390E+02  3.52776416E+01 -2.03019950E+00  8.36423113E+00
  28   28   28     Sr   38  --   1.28642162E+02  3.53323932E+01 -3.78538434E+00  8.36386461E+00
  29   29   29     Sr   38  --   1.28767366E+02  5.58145735E+01 -3.23771614E+00  8.36462629E+00
  30   30   30     Sr   38  --   1.28043337E+02  3.56244791E+01 -3.56767530E+00  8.36467043E+00
  31   31   31     Sr   38  --   1.28002315E+02  3.47077175E+01 -4.23245194E+00  8.36658082E+00
  32   32   32     Sr   38  --   1.27989077E+02  3.47212439E+01 -3.44357701E+00  8.36499946E+00
  33   33   33     Ba   56  --   1.70607159E+02  5.86814940E+01 -6.71396019E+00  8.42058699E+00
  34   34   34     Ba   56  --   1.71196582E+02  5.60539904E+01 -5.64044886E+00  8.41932923E+00
  35   35   35     Ba   56  --   1.71503622E+02  5.54478435E+01 -8.09063055E+00  8.41874584E+00
  36   36   36     Ba   56  --   1.71457797E+02  5.79806833E+01 -1.03502287E+01  8.41907541E+00
------------------------------------------------------------------------------------------------
  Sum                            6.89443693E+03  1.15912590E+03  1.53033142E-11  2.87999999E+02
```

critic2 took 5.6 s, reading the grids included, with 16 threads (Intel(R) Xeon(R) Processor).

Then they were found with those settings in the hybrid HSE06.

```
       N       E                     dE             d eps       ncg     rms          rms(c)
DAV:   1    -0.219327004105E+03   -0.21933E+03   -0.53391E+00   540   0.606E+00    0.705E+00
DAV:   2    -0.219376934001E+03   -0.49930E-01   -0.34578E-01   600   0.172E+00    0.111E+01
DAV:   3    -0.219377220404E+03   -0.28640E-03   -0.12425E-02   780   0.246E-01    0.883E+00
DAV:   4    -0.219376812434E+03    0.40797E-03   -0.33000E-03   600   0.103E-01    0.687E+00
DAV:   5    -0.219377085364E+03   -0.27293E-03   -0.11426E-03   540   0.761E-02    0.519E+00
DAV:   6    -0.219377391938E+03   -0.30657E-03   -0.42306E-04   540   0.763E-02    0.391E+00
DAV:   7    -0.219377621657E+03   -0.22972E-03   -0.25695E-04   420   0.619E-02    0.294E+00
DAV:   8    -0.219377786987E+03   -0.16533E-03   -0.15687E-04   420   0.651E-02    0.221E+00
DAV:   9    -0.219377901952E+03   -0.11497E-03   -0.10703E-04   420   0.500E-02    0.166E+00
DAV:  10    -0.219377979497E+03   -0.77545E-04   -0.69384E-05   420   0.481E-02    0.124E+00
DAV:  11    -0.219378034017E+03   -0.54521E-04   -0.47304E-05   420   0.369E-02    0.928E-01
DAV:  12    -0.219378071865E+03   -0.37847E-04   -0.31715E-05   420   0.334E-02    0.696E-01
DAV:  13    -0.219378098046E+03   -0.26182E-04   -0.22351E-05   420   0.265E-02    0.520E-01
DAV:  14    -0.219378116565E+03   -0.18518E-04   -0.16003E-05   420   0.232E-02
   1 F= -.21937812E+03 E0= -.21937812E+03  d E =-.156109E-34
```

```
* Integrated atomic properties
# Integrable properties 1 to 4
# Id   cp   ncp   Name  Z   mult     Volume            Pop             Lap          electrons
  1    1    1      Cl   17  --   1.91148717E+02  1.73835935E+01 -1.26368238E+00  7.82143953E+00
  2    2    2      Cl   17  --   1.89005162E+02  1.72877410E+01 -6.22899104E+00  7.82269688E+00
  3    3    3      Cl   17  --   1.87736817E+02  1.72832797E+01 -4.33089956E+00  7.82109578E+00
  4    4    4      Cl   17  --   1.87676542E+02  1.77685787E+01 -2.11460556E+00  7.81001614E+00
  5    5    5      Cl   17  --   1.89618502E+02  1.73970395E+01 -3.49024821E-01  7.82530204E+00
  6    6    6      Cl   17  --   1.88575744E+02  1.76037998E+01  2.32137915E+00  7.82486734E+00
  7    7    7      Cl   17  --   1.88523605E+02  1.81791503E+01 -1.16269764E-02  7.82416908E+00
  8    8    8      Cl   17  --   1.88656749E+02  1.73411848E+01 -1.27744642E+00  7.82360927E+00
  9    9    9      Cl   17  --   1.89001467E+02  1.75559325E+01 -2.87081583E+00  7.82422873E+00
  10   10   10     Cl   17  --   1.87808771E+02  1.72974319E+01  6.87978632E-01  7.82900786E+00
  11   11   11     Cl   17  --   1.87020824E+02  1.74627629E+01 -2.34560430E+00  7.81544278E+00
  12   12   12     Cl   17  --   1.90860499E+02  1.72539758E+01  2.02025093E+00  7.82049035E+00
  13   13   13     Br   35  --   2.43967916E+02  3.43128682E+01 -4.24860645E+00  7.79761126E+00
  14   14   14     Br   35  --   2.41275134E+02  3.45454552E+01  1.25052199E+01  7.78848085E+00
  15   15   15     Br   35  --   2.43413618E+02  3.42232975E+01 -5.28364499E+00  7.79085598E+00
  16   16   16     Br   35  --   2.44447836E+02  3.48171797E+01  3.47503043E+00  7.80248930E+00
  17   17   17     Br   35  --   2.42498099E+02  3.44107882E+01  9.27200200E+00  7.79605707E+00
  18   18   18     Br   35  --   2.42992333E+02  3.42489317E+01  6.16206855E+00  7.80038777E+00
  19   19   19     Br   35  --   2.43152440E+02  3.44077906E+01  5.99625203E+00  7.80182455E+00
  20   20   20     Br   35  --   2.43912314E+02  3.42779656E+01  2.23147891E+00  7.79728662E+00
  21   21   21     Br   35  --   2.44501792E+02  3.44433659E+01  1.51757617E+01  7.80652404E+00
  22   22   22     Br   35  --   2.43908784E+02  3.58603292E+01  4.68526610E+00  7.80026777E+00
  23   23   23     Br   35  --   2.43283891E+02  3.43517864E+01  9.59067825E+00  7.79567749E+00
  24   24   24     Br   35  --   2.43296753E+02  3.86003247E+01  9.23169253E+00  7.79815811E+00
  25   25   25     Sr   38  --   1.28273259E+02  3.60412687E+01 -3.94611059E+00  8.36395080E+00
  26   26   26     Sr   38  --   1.27773923E+02  3.51621200E+01 -1.71852937E+00  8.36415631E+00
  27   27   27     Sr   38  --   1.28273572E+02  3.52757265E+01 -1.86871897E+00  8.36246278E+00
  28   28   28     Sr   38  --   1.28594154E+02  3.53304901E+01 -3.57358775E+00  8.36199503E+00
  29   29   29     Sr   38  --   1.28719604E+02  5.58126693E+01 -7.71241579E-01  8.36281172E+00
  30   30   30     Sr   38  --   1.27994933E+02  3.56226244E+01 -3.61814623E+00  8.36286626E+00
  31   31   31     Sr   38  --   1.27953342E+02  3.47058524E+01 -4.19670492E+00  8.36476575E+00
  32   32   32     Sr   38  --   1.27938408E+02  3.47193800E+01 -3.41167185E+00  8.36319299E+00
  33   33   33     Ba   56  --   1.70077506E+02  5.86759903E+01 -6.16329502E+00  8.41511989E+00
  34   34   34     Ba   56  --   1.70662361E+02  5.60483332E+01 -5.73263888E+00  8.41388604E+00
  35   35   35     Ba   56  --   1.70969051E+02  5.54421607E+01 -8.00652694E+00  8.41330402E+00
  36   36   36     Ba   56  --   1.70922512E+02  5.79751378E+01 -1.00229387E+01  8.41350078E+00
------------------------------------------------------------------------------------------------
  Sum                            6.89443693E+03  1.15912631E+03  1.63549174E-11  2.87999999E+02
```

The error bar is the root of the sum of the squares of the two changes in each element's mean. It covers the settings and the choice between these two functionals, and not the choice of how to divide space.

| Element | First run (e) | Lighter settings (e) | HSE06 (e) | ± |
| --- | --- | --- | --- | --- |
| Ba | +1.575 | +1.581 | +1.586 | 0.008 |
| Sr | +1.630 | +1.635 | +1.637 | 0.005 |
| Br | -0.794 | -0.797 | -0.798 | 0.003 |
| Cl | -0.818 | -0.820 | -0.822 | 0.003 |

Hirshfeld's rule divides space otherwise. It shares the density at each point among the atoms in proportion to their free, neutral densities, and usually gives smaller charges. Here it was applied to the smooth valence density of the first run.

```
* Integrated atomic properties
# Integrable properties 1 to 4
# Id   cp   ncp   Name  Z   mult     Volume            Pop             Lap          electrons
  1    1    1      Cl   17  --   1.40673976E+02  1.78040284E+01 -1.60227515E+00  7.16873839E+00
  2    2    2      Cl   17  --   1.39608950E+02  1.77053948E+01 -1.58974662E+00  7.16896857E+00
  3    3    3      Cl   17  --   1.38900833E+02  1.78590234E+01 -1.59591525E+00  7.16643929E+00
  4    4    4      Cl   17  --   1.39070250E+02  1.73114517E+01 -1.60056715E+00  7.16497917E+00
  5    5    5      Cl   17  --   1.40053555E+02  1.81150198E+01 -1.59151624E+00  7.17255399E+00
  6    6    6      Cl   17  --   1.39623420E+02  1.73618847E+01 -1.58101946E+00  7.17123724E+00
  7    7    7      Cl   17  --   1.39368574E+02  1.75734728E+01 -1.58925961E+00  7.16930778E+00
  8    8    8      Cl   17  --   1.39464874E+02  1.83203832E+01 -1.60175343E+00  7.16870330E+00
  9    9    9      Cl   17  --   1.39802031E+02  1.72521907E+01 -1.58095398E+00  7.16980137E+00
  10   10   10     Cl   17  --   1.39234810E+02  1.67745527E+01 -1.56135896E+00  7.17347295E+00
  11   11   11     Cl   17  --   1.38716169E+02  1.69647424E+01 -1.58226267E+00  7.16773918E+00
  12   12   12     Cl   17  --   1.40354033E+02  1.76316748E+01 -1.60103313E+00  7.16839191E+00
  13   13   13     Br   35  --   1.79400486E+02  3.37198410E+01 -1.51173251E+00  7.12018748E+00
  14   14   14     Br   35  --   1.78163369E+02  3.36299598E+01 -1.51671192E+00  7.11954819E+00
  15   15   15     Br   35  --   1.79160770E+02  3.42797297E+01 -1.52326707E+00  7.11869661E+00
  16   16   16     Br   35  --   1.79460120E+02  3.41456592E+01 -1.50566149E+00  7.12015367E+00
  17   17   17     Br   35  --   1.79259103E+02  3.47287107E+01 -1.49479572E+00  7.12607444E+00
  18   18   18     Br   35  --   1.79515626E+02  3.36428011E+01 -1.47290096E+00  7.13136993E+00
  19   19   19     Br   35  --   1.79316092E+02  3.45306592E+01 -1.48838067E+00  7.12581509E+00
  20   20   20     Br   35  --   1.79492257E+02  3.38712271E+01 -1.50823711E+00  7.12164877E+00
  21   21   21     Br   35  --   1.79677096E+02  3.51866834E+01 -1.48673744E+00  7.12645223E+00
  22   22   22     Br   35  --   1.79353999E+02  3.68546653E+01 -1.50290636E+00  7.12408885E+00
  23   23   23     Br   35  --   1.79170221E+02  3.70552177E+01 -1.51076351E+00  7.12371589E+00
  24   24   24     Br   35  --   1.79580499E+02  3.41673206E+01 -1.49900235E+00  7.12422584E+00
  25   25   25     Sr   38  --   2.40535935E+02  3.62519357E+01  2.99409871E+00  9.68344968E+00
  26   26   26     Sr   38  --   2.39704476E+02  3.66381984E+01  3.01560848E+00  9.68765292E+00
  27   27   27     Sr   38  --   2.40687953E+02  4.11937860E+01  3.01240937E+00  9.68403117E+00
  28   28   28     Sr   38  --   2.41086068E+02  3.61448834E+01  3.00216262E+00  9.68223906E+00
  29   29   29     Sr   38  --   2.41709761E+02  3.62573208E+01  2.98886028E+00  9.67761635E+00
  30   30   30     Sr   38  --   2.40186629E+02  3.81412693E+01  3.01500580E+00  9.68659265E+00
  31   31   31     Sr   38  --   2.40170728E+02  3.64739270E+01  2.99748665E+00  9.68393295E+00
  32   32   32     Sr   38  --   2.40755059E+02  3.67579167E+01  3.00916739E+00  9.68657139E+00
  33   33   33     Ba   56  --   2.84721113E+02  5.38360239E+01  3.27054436E+00  9.75828253E+00
  34   34   34     Ba   56  --   2.85906850E+02  5.39604127E+01  3.25844311E+00  9.75221572E+00
  35   35   35     Ba   56  --   2.86273863E+02  5.36534162E+01  3.26268568E+00  9.75117358E+00
  36   36   36     Ba   56  --   2.86277384E+02  5.36115388E+01  3.27228633E+00  9.75393278E+00
------------------------------------------------------------------------------------------------
  Sum                            6.89443693E+03  1.13940692E+03 -2.52390997E-10  2.88000001E+02
```

critic2 took 19.2 s, reading the grids included, with 16 threads (Intel(R) Xeon(R) Processor).

| Element | Valence | Mean N | Hirshfeld charge (e) | Bader charge (e) |
| --- | --- | --- | --- | --- |
| Ba | 10 | 9.754 | +0.246 | +1.575 |
| Sr | 10 | 9.684 | +0.316 | +1.630 |
| Br | 7 | 7.123 | -0.124 | -0.794 |
| Cl | 7 | 7.169 | -0.169 | -0.818 |

The nominal charges are oxidation states that were assumed with the composition, and not calculated, so they need not be this structure's. Against them the mean Bader charges are Ba +1.58 for +2 (79%), Sr +1.63 for +2 (82%), Br -0.79 for -1 (79%) and Cl -0.82 for -1 (82%).

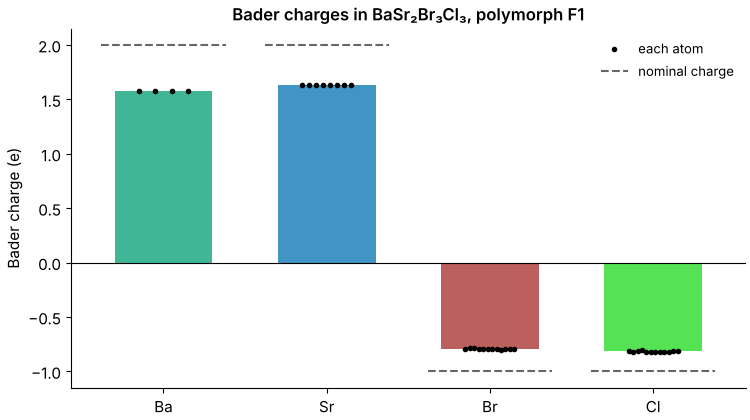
The Bader charge of each atom (dots) and each element's mean (bars), with the assumed nominal charges (dashed).

Neighbours are pairs with no third atom in the sphere that they span, and within 1.2 times either atom's nearest distance, with each distance scaled by the two covalent radii. A contact with under a fifth of the density of the densest one between the same elements is left out, as is one whose line dips twice. Along each pair's straight line the density of all electrons was interpolated, and its least value found. That lies close to the bond critical point of an unbent bond. It is low where closed shells touch, and higher where electrons are shared. Its place divides the distance into two radii.

| Pair | Distance (Å) | In the cell | Least density (e/Å³) | First radius (Å) | Second radius (Å) |
| --- | --- | --- | --- | --- | --- |
| Ba1–Cl11 | 3.048 | 1 | 0.172 | 1.52 | 1.52 |
| Ba2–Cl4 | 3.054 | 1 | 0.170 | 1.53 | 1.53 |
| Ba1–Cl4 | 3.076 | 1 | 0.162 | 1.54 | 1.54 |
| Ba3–Cl4 | 3.079 | 1 | 0.162 | 1.54 | 1.54 |
| Ba4–Cl11 | 3.080 | 1 | 0.161 | 1.54 | 1.54 |
| Ba1–Cl7 | 3.081 | 1 | 0.161 | 1.54 | 1.54 |
| Ba2–Cl3 | 3.083 | 1 | 0.160 | 1.54 | 1.54 |
| Ba4–Cl8 | 3.086 | 1 | 0.160 | 1.54 | 1.54 |
| Ba4–Cl12 | 3.087 | 1 | 0.159 | 1.54 | 1.54 |
| Ba2–Cl12 | 3.090 | 1 | 0.158 | 1.54 | 1.54 |
| Ba3–Cl2 | 3.099 | 1 | 0.155 | 1.55 | 1.55 |
| Ba3–Cl1 | 3.103 | 1 | 0.154 | 1.55 | 1.55 |
| Ba4–Cl9 | 3.103 | 1 | 0.154 | 1.55 | 1.55 |
| Ba1–Cl6 | 3.104 | 1 | 0.154 | 1.55 | 1.55 |
| Ba3–Cl5 | 3.106 | 1 | 0.154 | 1.55 | 1.55 |
| Ba2–Cl1 | 3.120 | 1 | 0.149 | 1.56 | 1.56 |
| Sr7–Cl4 | 2.917 | 1 | 0.165 | 1.40 | 1.52 |
| Sr5–Cl3 | 2.932 | 1 | 0.161 | 1.41 | 1.52 |
| Sr2–Cl11 | 2.939 | 1 | 0.158 | 1.41 | 1.53 |
| Sr1–Cl6 | 2.946 | 1 | 0.156 | 1.41 | 1.53 |
| Sr2–Cl3 | 2.947 | 1 | 0.155 | 1.41 | 1.53 |
| Sr5–Cl7 | 2.948 | 1 | 0.155 | 1.42 | 1.53 |
| Sr3–Cl2 | 2.952 | 1 | 0.154 | 1.42 | 1.54 |
| Sr5–Cl12 | 2.953 | 1 | 0.154 | 1.42 | 1.54 |
| Sr8–Cl9 | 2.955 | 1 | 0.153 | 1.42 | 1.54 |
| Sr7–Cl8 | 2.960 | 1 | 0.151 | 1.42 | 1.54 |
| Sr8–Cl1 | 2.960 | 1 | 0.151 | 1.42 | 1.54 |
| Sr6–Cl2 | 2.961 | 1 | 0.151 | 1.42 | 1.54 |
| Sr4–Cl9 | 2.966 | 1 | 0.149 | 1.42 | 1.54 |
| Sr2–Cl8 | 2.967 | 1 | 0.149 | 1.42 | 1.54 |
| Sr1–Cl10 | 2.969 | 1 | 0.149 | 1.43 | 1.54 |
| Sr7–Cl7 | 2.974 | 1 | 0.147 | 1.43 | 1.55 |
| Sr6–Cl6 | 2.975 | 1 | 0.147 | 1.43 | 1.55 |
| Sr3–Cl10 | 2.981 | 1 | 0.145 | 1.43 | 1.55 |
| Sr4–Cl5 | 2.982 | 1 | 0.144 | 1.43 | 1.55 |
| Sr3–Cl5 | 2.983 | 1 | 0.144 | 1.43 | 1.55 |
| Sr1–Cl11 | 2.990 | 1 | 0.142 | 1.44 | 1.55 |
| Sr8–Cl10 | 2.990 | 1 | 0.142 | 1.44 | 1.55 |
| Sr1–Cl1 | 2.992 | 1 | 0.141 | 1.44 | 1.56 |
| Sr4–Cl8 | 3.005 | 1 | 0.138 | 1.44 | 1.56 |
| Sr6–Cl9 | 3.013 | 1 | 0.135 | 1.45 | 1.57 |
| Sr3–Cl3 | 3.015 | 1 | 0.134 | 1.45 | 1.57 |
| Sr8–Cl12 | 3.019 | 1 | 0.133 | 1.45 | 1.57 |
| Sr6–Cl7 | 3.020 | 1 | 0.133 | 1.45 | 1.57 |
| Sr4–Cl6 | 3.029 | 1 | 0.130 | 1.45 | 1.58 |
| Sr5–Cl2 | 3.029 | 1 | 0.131 | 1.45 | 1.58 |
| Sr7–Cl5 | 3.034 | 1 | 0.130 | 1.46 | 1.58 |
| Sr2–Cl10 | 3.045 | 1 | 0.127 | 1.46 | 1.58 |
| Ba3–Br2 | 3.307 | 1 | 0.126 | 1.62 | 1.69 |
| Ba4–Br11 | 3.321 | 1 | 0.122 | 1.63 | 1.69 |
| Ba3–Br3 | 3.325 | 1 | 0.120 | 1.63 | 1.70 |
| Ba1–Br8 | 3.336 | 1 | 0.119 | 1.63 | 1.70 |
| Ba2–Br2 | 3.349 | 1 | 0.115 | 1.64 | 1.71 |
| Ba2–Br3 | 3.352 | 1 | 0.115 | 1.64 | 1.71 |
| Ba4–Br10 | 3.358 | 1 | 0.113 | 1.65 | 1.71 |
| Ba1–Br5 | 3.366 | 1 | 0.112 | 1.65 | 1.72 |
| Ba2–Br6 | 3.366 | 1 | 0.111 | 1.65 | 1.72 |
| Ba3–Br11 | 3.372 | 1 | 0.109 | 1.65 | 1.72 |
| Ba1–Br1 | 3.381 | 1 | 0.108 | 1.66 | 1.72 |
| Ba1–Br3 | 3.395 | 1 | 0.104 | 1.66 | 1.73 |
| Ba4–Br2 | 3.397 | 1 | 0.104 | 1.66 | 1.73 |
| Ba4–Br8 | 3.425 | 1 | 0.098 | 1.68 | 1.75 |
| Ba2–Br4 | 3.439 | 1 | 0.095 | 1.69 | 1.75 |
| Ba2–Br12 | 3.444 | 1 | 0.095 | 1.69 | 1.76 |
| Ba4–Br12 | 3.449 | 1 | 0.094 | 1.69 | 1.76 |
| Ba3–Br1 | 3.451 | 1 | 0.093 | 1.69 | 1.76 |
| Ba3–Br5 | 3.464 | 1 | 0.092 | 1.70 | 1.77 |
| Ba1–Br7 | 3.465 | 1 | 0.091 | 1.70 | 1.77 |
| Sr1–Br9 | 3.250 | 1 | 0.103 | 1.50 | 1.76 |
| Sr5–Br4 | 3.250 | 1 | 0.103 | 1.50 | 1.76 |
| Sr7–Br10 | 3.254 | 1 | 0.102 | 1.50 | 1.76 |
| Sr8–Br7 | 3.254 | 1 | 0.101 | 1.50 | 1.76 |
| Sr3–Br1 | 3.260 | 1 | 0.101 | 1.50 | 1.76 |
| Sr1–Br4 | 3.278 | 1 | 0.096 | 1.51 | 1.77 |
| Sr4–Br6 | 3.278 | 1 | 0.097 | 1.51 | 1.77 |
| Sr3–Br4 | 3.290 | 1 | 0.093 | 1.51 | 1.78 |
| Sr8–Br11 | 3.294 | 1 | 0.093 | 1.52 | 1.78 |
| Sr7–Br7 | 3.298 | 1 | 0.093 | 1.52 | 1.78 |
| Sr6–Br5 | 3.299 | 1 | 0.093 | 1.52 | 1.78 |
| Sr1–Br12 | 3.303 | 1 | 0.091 | 1.52 | 1.78 |
| Sr2–Br9 | 3.304 | 1 | 0.091 | 1.52 | 1.78 |
| Sr6–Br8 | 3.306 | 1 | 0.090 | 1.52 | 1.79 |
| Sr2–Br12 | 3.308 | 1 | 0.091 | 1.52 | 1.79 |
| Sr4–Br3 | 3.310 | 1 | 0.090 | 1.52 | 1.79 |
| Sr4–Br7 | 3.310 | 1 | 0.090 | 1.52 | 1.79 |
| Sr5–Br1 | 3.310 | 1 | 0.090 | 1.52 | 1.79 |
| Sr5–Br9 | 3.314 | 1 | 0.089 | 1.52 | 1.79 |
| Sr3–Br8 | 3.319 | 1 | 0.088 | 1.53 | 1.79 |
| Sr7–Br6 | 3.319 | 1 | 0.089 | 1.53 | 1.79 |
| Sr6–Br12 | 3.323 | 1 | 0.087 | 1.53 | 1.79 |
| Sr8–Br10 | 3.326 | 1 | 0.087 | 1.53 | 1.80 |
| Sr2–Br5 | 3.327 | 1 | 0.087 | 1.53 | 1.80 |
| Sr6–Br10 | 3.331 | 1 | 0.085 | 1.53 | 1.80 |
| Sr2–Br11 | 3.334 | 1 | 0.085 | 1.53 | 1.80 |
| Sr3–Br2 | 3.356 | 1 | 0.081 | 1.54 | 1.81 |
| Sr6–Br6 | 3.367 | 1 | 0.080 | 1.55 | 1.82 |
| Sr4–Br5 | 3.383 | 1 | 0.077 | 1.56 | 1.83 |
| Sr4–Br9 | 3.403 | 1 | 0.074 | 1.57 | 1.84 |
| Sr8–Br1 | 3.406 | 1 | 0.073 | 1.57 | 1.84 |
| Sr7–Br8 | 3.417 | 1 | 0.071 | 1.57 | 1.85 |
| Sr8–Br9 | 3.421 | 1 | 0.071 | 1.57 | 1.85 |
| Sr1–Br2 | 3.422 | 1 | 0.070 | 1.57 | 1.85 |
| Sr2–Br7 | 3.430 | 1 | 0.070 | 1.58 | 1.85 |
| Sr7–Br4 | 3.471 | 1 | 0.064 | 1.60 | 1.87 |
| Sr3–Br6 | 3.485 | 1 | 0.063 | 1.60 | 1.88 |
| Sr5–Br3 | 3.491 | 1 | 0.061 | 1.61 | 1.89 |
| Sr5–Br11 | 3.491 | 1 | 0.061 | 1.61 | 1.89 |
| Sr1–Br10 | 3.508 | 1 | 0.059 | 1.61 | 1.89 |

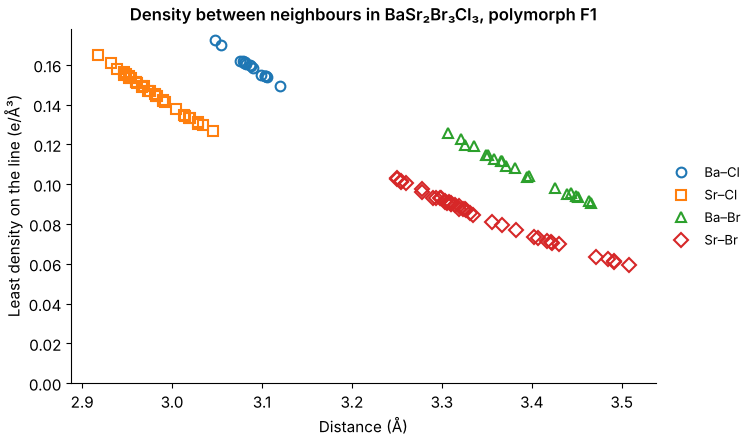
The least electron density on the straight line between each pair of neighbours, against their distance.

This is the density in e/Å³ along the densest contact of each pair of elements, against the share of the way from the first atom to the second.

| Share | Ba–Cl, 3.05 Å | Sr–Cl, 2.92 Å | Ba–Br, 3.31 Å | Sr–Br, 3.25 Å |
| --- | --- | --- | --- | --- |
| 0.15 | 15.8 | 8.14 | 10.9 | 5.41 |
| 0.20 | 4.16 | 3.39 | 3.04 | 2.66 |
| 0.25 | 1.95 | 1.95 | 1.55 | 1.37 |
| 0.30 | 1.13 | 1.03 | 0.852 | 0.634 |
| 0.35 | 0.638 | 0.513 | 0.443 | 0.285 |
| 0.40 | 0.354 | 0.268 | 0.233 | 0.145 |
| 0.45 | 0.215 | 0.176 | 0.143 | 0.104 |
| 0.50 | 0.172 | 0.171 | 0.127 | 0.116 |
| 0.55 | 0.2 | 0.226 | 0.161 | 0.166 |
| 0.60 | 0.293 | 0.347 | 0.246 | 0.263 |
| 0.65 | 0.478 | 0.562 | 0.404 | 0.431 |
| 0.70 | 0.795 | 0.907 | 0.674 | 0.712 |
| 0.75 | 1.28 | 1.4 | 1.1 | 1.14 |
| 0.80 | 1.84 | 1.93 | 1.84 | 1.93 |
| 0.85 | 2.68 | 2.99 | 5.36 | 5.83 |

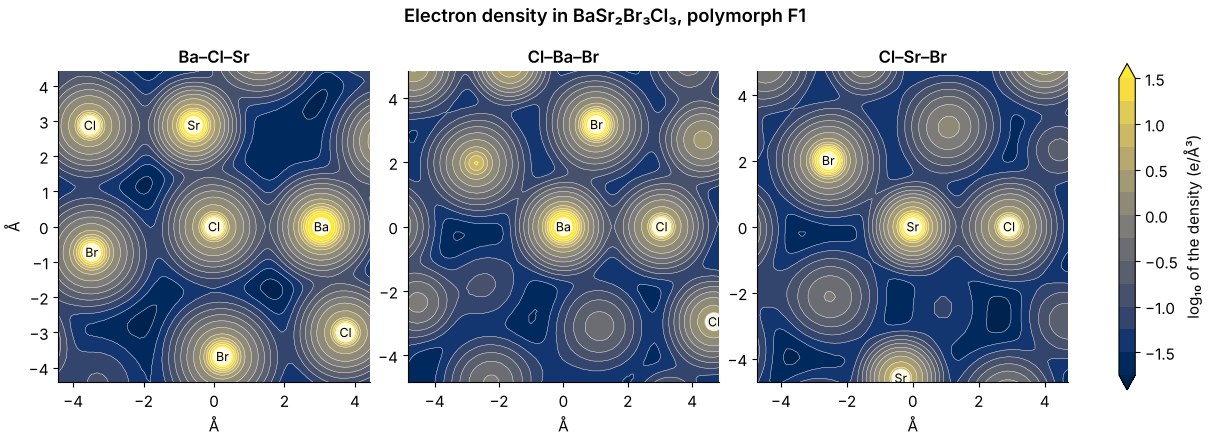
The density of all electrons in planes through Ba–Cl–Sr, Cl–Ba–Br and Cl–Sr–Br, with contours a quarter of a decade apart. Atoms within 0.35 Å of a plane are labelled.

The electron localisation function, ELF, is near 1 where electrons pair, 0.5 in a uniform gas, and near 0 between closed shells. It was found from the smooth valence orbitals on a grid of 56×64×80 points, so it is only qualitative near a nucleus, and means nothing inside the cores. These are its values along the same lines.

| Share | Ba–Cl | Sr–Cl | Ba–Br | Sr–Br |
| --- | --- | --- | --- | --- |
| 0.25 | 0.90 | 0.88 | 0.90 | 0.88 |
| 0.30 | 0.89 | 0.84 | 0.87 | 0.77 |
| 0.35 | 0.80 | 0.61 | 0.73 | 0.42 |
| 0.40 | 0.52 | 0.23 | 0.35 | 0.10 |
| 0.45 | 0.17 | 0.07 | 0.10 | 0.05 |
| 0.50 | 0.10 | 0.12 | 0.10 | 0.17 |
| 0.55 | 0.24 | 0.41 | 0.34 | 0.55 |
| 0.60 | 0.59 | 0.74 | 0.69 | 0.80 |
| 0.65 | 0.81 | 0.85 | 0.84 | 0.87 |
| 0.70 | 0.87 | 0.88 | 0.89 | 0.89 |
| 0.75 | 0.89 | 0.88 | 0.90 | 0.90 |

| Pair | Mean ELF where the density is least |
| --- | --- |
| Ba–Cl | 0.09 |
| Sr–Cl | 0.07 |
| Ba–Br | 0.07 |
| Sr–Br | 0.05 |

Its maxima above 0.6 that lie over 0.45 Å from every nucleus mark bonding pairs, lone pairs, or the closed outer shell of an anion or a cation. One this close to a heavy atom can lie inside its core. In a void with almost no density the function is unreliable. Those over 0.5 Å beyond the nearest atom's covalent radius aren't listed. This is the highest beside each site.

| Nearest site | ELF | Fractional position | Distance (Å) | Next nearest | Its distance (Å) |
| --- | --- | --- | --- | --- | --- |
| Ba1 | 0.91 | 0.643 0.047 0.825 | 0.81 | Cl11 | 2.62 |
| Ba2 | 0.91 | 0.893 0.547 0.200 | 0.80 | Cl4 | 2.62 |
| Ba3 | 0.91 | 0.446 0.453 0.138 | 0.80 | Cl1 | 2.60 |
| Ba4 | 0.91 | 0.232 0.547 0.550 | 0.84 | Cl8 | 2.52 |
| Br10 | 0.90 | 0.679 0.594 0.588 | 0.89 | Sr8 | 2.44 |
| Br7 | 0.90 | 0.679 0.422 0.750 | 0.90 | Sr7 | 2.42 |
| Br12 | 0.90 | 0.107 0.922 0.538 | 0.87 | Sr2 | 2.46 |
| Br5 | 0.90 | 0.214 0.094 0.812 | 0.85 | Sr6 | 2.45 |
| Br9 | 0.90 | 0.893 0.094 0.475 | 0.83 | Sr1 | 2.43 |
| Br6 | 0.90 | 0.000 0.594 0.912 | 0.82 | Sr4 | 2.46 |
| Br1 | 0.90 | 0.554 0.094 0.150 | 0.87 | Sr3 | 2.40 |
| Br4 | 0.90 | 0.768 0.922 0.200 | 0.89 | Sr5 | 2.39 |
| Br8 | 0.90 | 0.429 0.906 0.850 | 0.84 | Ba1 | 2.51 |
| Br3 | 0.90 | 0.000 0.406 0.075 | 0.83 | Ba2 | 2.53 |
| Sr5 | 0.90 | 0.964 0.047 0.162 | 0.71 | Cl7 | 2.51 |
| Br11 | 0.90 | 0.339 0.406 0.412 | 0.83 | Ba4 | 2.51 |
| Br2 | 0.90 | 0.339 0.594 0.250 | 0.88 | Ba3 | 2.43 |
| Sr3 | 0.90 | 0.375 0.953 0.162 | 0.69 | Cl2 | 2.57 |
| Sr1 | 0.89 | 0.714 0.953 0.500 | 0.68 | Cl6 | 2.54 |
| Sr2 | 0.89 | 0.286 0.047 0.500 | 0.73 | Cl3 | 2.53 |
| Sr6 | 0.89 | 0.018 0.938 0.838 | 0.70 | Cl2 | 2.57 |
| Sr4 | 0.89 | 0.089 0.453 0.800 | 0.73 | Cl9 | 2.53 |
| Sr7 | 0.89 | 0.571 0.547 0.850 | 0.72 | Cl8 | 2.48 |
| Sr8 | 0.89 | 0.750 0.453 0.475 | 0.72 | Cl1 | 2.53 |
| Cl10 | 0.89 | 0.589 0.031 0.425 | 0.81 | Sr1 | 2.18 |
| Cl3 | 0.89 | 0.196 0.922 0.238 | 0.80 | Sr3 | 2.21 |
| Cl9 | 0.89 | 0.000 0.641 0.700 | 0.81 | Sr6 | 2.22 |
| Cl2 | 0.89 | 0.125 0.062 0.088 | 0.81 | Sr5 | 2.23 |
| Cl8 | 0.89 | 0.250 0.422 0.712 | 0.83 | Sr4 | 2.18 |
| Cl6 | 0.89 | 0.929 0.141 0.725 | 0.82 | Sr4 | 2.24 |
| Cl5 | 0.89 | 0.411 0.578 0.950 | 0.83 | Sr7 | 2.21 |
| Cl7 | 0.89 | 0.857 0.969 0.012 | 0.79 | Sr5 | 2.18 |
| Cl1 | 0.89 | 0.696 0.531 0.375 | 0.79 | Sr8 | 2.18 |
| Cl11 | 0.89 | 0.536 0.922 0.575 | 0.77 | Sr1 | 2.23 |
| Cl12 | 0.89 | 0.982 0.344 0.300 | 0.77 | Sr5 | 2.19 |
| Cl4 | 0.89 | 0.679 0.375 0.975 | 0.77 | Ba1 | 2.37 |

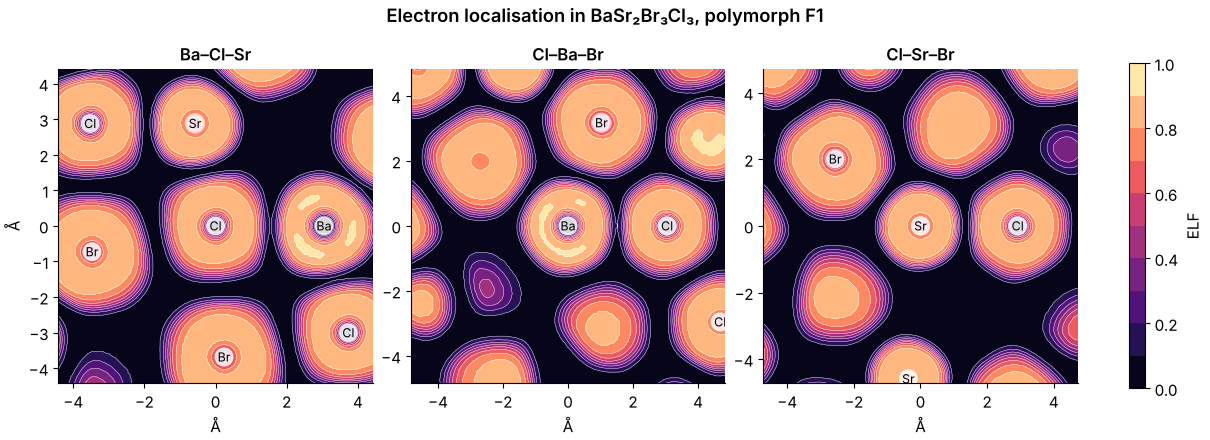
The electron localisation function of the valence electrons in planes through Ba–Cl–Sr, Cl–Ba–Br and Cl–Sr–Br. Atoms within 0.35 Å of a plane are labelled, and values inside their cores mean nothing. Any specks or ragged edges where the density is low are numerical noise.

VASP averages an electron's electrostatic energy in the smooth density over a small sphere round each nucleus. Between atoms of one element, a lower energy tends to bind the core electrons more tightly. It isn't a core level, which also feels exchange and correlation, and the true shape of the atom's own shells inside its sphere. So calculated core levels can split by more or less. These are VASP's values in eV, with the atoms in order of atomic number.

```
 average (electrostatic) potential at core
       1-150.0639       2-150.0772       3-150.1334       4-150.1217       5-149.9985
       6-150.0494       7-150.0886       8-150.0774       9-150.0679      10-150.0235
      11-150.0922      12-150.0858      13 -66.6019      14 -66.6126      15 -66.6205
      16 -66.6269      17 -66.5209      18 -66.4808      19 -66.5414      20 -66.5925
      21 -66.5603      22 -66.5588      23 -66.5884      24 -66.5579      25 -62.5025
      26 -62.4867      27 -62.5180      28 -62.5242      29 -62.5439      30 -62.5001
      31 -62.4893      32 -62.4953      33 -88.9721      34 -89.0181      35 -89.0207
      36 -89.0183
```

| Site | Energy at the core (eV) | Below the element's mean (eV) | Madelung potential of the Bader charges (V) | Of the nominal charges (V) |
| --- | --- | --- | --- | --- |
| Ba1 | -88.972 | -0.04 | -11.66 | -14.68 |
| Ba2 | -89.018 | +0.01 | -11.61 | -14.60 |
| Ba3 | -89.021 | +0.01 | -11.64 | -14.63 |
| Ba4 | -89.018 | +0.01 | -11.64 | -14.63 |
| Sr1 | -62.502 | -0.01 | -12.45 | -15.33 |
| Sr2 | -62.487 | -0.02 | -12.47 | -15.38 |
| Sr3 | -62.518 | +0.01 | -12.46 | -15.35 |
| Sr4 | -62.524 | +0.02 | -12.46 | -15.35 |
| Sr5 | -62.544 | +0.04 | -12.39 | -15.24 |
| Sr6 | -62.500 | -0.01 | -12.50 | -15.41 |
| Sr7 | -62.489 | -0.02 | -12.44 | -15.32 |
| Sr8 | -62.495 | -0.01 | -12.46 | -15.34 |
| Br1 | -66.602 | +0.03 | +5.98 | +7.53 |
| Br2 | -66.613 | +0.04 | +5.93 | +7.58 |
| Br3 | -66.621 | +0.05 | +5.93 | +7.58 |
| Br4 | -66.627 | +0.05 | +6.05 | +7.53 |
| Br5 | -66.521 | -0.05 | +5.83 | +7.34 |
| Br6 | -66.481 | -0.09 | +5.83 | +7.26 |
| Br7 | -66.541 | -0.03 | +5.93 | +7.36 |
| Br8 | -66.593 | +0.02 | +5.95 | +7.49 |
| Br9 | -66.560 | -0.01 | +6.00 | +7.38 |
| Br10 | -66.559 | -0.01 | +5.95 | +7.42 |
| Br11 | -66.588 | +0.02 | +5.95 | +7.51 |
| Br12 | -66.558 | -0.01 | +5.89 | +7.40 |
| Cl1 | -150.064 | -0.01 | +6.83 | +8.45 |
| Cl2 | -150.077 | 0.00 | +6.91 | +8.45 |
| Cl3 | -150.133 | +0.06 | +7.01 | +8.57 |
| Cl4 | -150.122 | +0.05 | +6.84 | +8.62 |
| Cl5 | -149.999 | -0.07 | +6.79 | +8.28 |
| Cl6 | -150.049 | -0.02 | +6.86 | +8.36 |
| Cl7 | -150.089 | +0.02 | +6.96 | +8.50 |
| Cl8 | -150.077 | 0.00 | +6.92 | +8.46 |
| Cl9 | -150.068 | -0.01 | +6.88 | +8.39 |
| Cl10 | -150.024 | -0.05 | +6.91 | +8.31 |
| Cl11 | -150.092 | +0.02 | +6.88 | +8.54 |
| Cl12 | -150.086 | +0.01 | +6.89 | +8.54 |

The Madelung potentials are Ewald sums over point charges at the other nuclei. A higher one binds electrons more tightly, but it leaves out the atom's own charge and the shapes of its neighbours, so it need not follow small shifts. Their energy, E = ½ Σ qV, is -5.00 eV per atom with the Bader charges and -7.69 with the nominal ones.

## Elastic constants of BaSr2Br3Cl3, polymorph F1

The elastic tensor says how hard the crystal is to deform in each way, and so whether it is mechanically stable, how stiff a polycrystal or a film of it would be, and how fast sound travels in it. It is found here by straining the cell a little, relaxing the atoms and reading the stress.

This polymorph has several orderings, and the values are for one of them: F1-22, 36 atoms in P1, standing for 92% of the weight at 300 K.

### The set-up

The calculations are in VASP, with the projector augmented-wave method, plane waves up to 600 eV and r²SCAN+rVV10. The cell has 36 atoms, and its k-mesh is 2×2×2, centred on Γ. There is no spin polarisation or spin–orbit coupling. Every distorted cell keeps that mesh and the same Fourier grids, of which the finer is 144×150×180, so that the errors of the grids cancel between cells. VASP calculates one fixed geometry at a time, which is called a point, and a quasi-Newton optimiser outside it moves the atoms between points, with a first guess at the curvatures that it corrects as it goes. The first point of a run starts from rough orbitals in PBE.

These settings move the minimum a little, so the cell was relaxed again, from where an earlier relaxation had ended, and then the atoms alone. The points' volumes were 1021.65, 1042.22, 1021.30, 1021.30 and 1021.30 Å³. The second is a deliberate change, which tests the stress against the energy. A soft crystal's stress depends strongly on where its atoms sit, so the limit on forces is 3 meV/Å, or 6 after eight points. VASP's input for the last of these points was:

```
ENCUT = 600
PREC = Normal
LASPH = True
GGA_COMPAT = False
LMAXMIX = 6
LREAL = False
ISIF = 2
ALGO = Normal
EDIFF = 1.8e-06
NELM = 100
NELMIN = 5
NBANDS = 177
ISMEAR = 0
SIGMA = 0.03
NGXF = 144
NGYF = 150
NGZF = 180
NGX = 60
NGY = 64
NGZ = 80
AMIX = 0.4
AMIX_MAG = 0.6
BMIX_MAG = 0.3
AMIN = 0.1
METAGGA = R2SCAN
LUSE_VDW = True
IVDW_NL = 2
BPARAM = 11.95
CPARAM = 0.0093
```

At the first point the electrons settled in these cycles, whose columns are the step, the energy in eV, its change, the change of the band energy, the number of evaluations, and the residuals of the orbitals and of the density:

```
DAV:   1    -0.590024561472E+03   -0.59002E+03   -0.76991E+00  2880   0.885E+00    0.196E+01
DAV:   2    -0.590075159204E+03   -0.50598E-01   -0.57016E-01  5100   0.376E+00    0.114E+01
DAV:   3    -0.590064448500E+03    0.10711E-01   -0.14526E-01  4020   0.965E-01    0.100E+00
DAV:   4    -0.590064182606E+03    0.26589E-03   -0.27111E-02  3780   0.486E-01    0.757E-01
DAV:   5    -0.590064178609E+03    0.39964E-05   -0.28925E-03  4665   0.175E-01    0.290E-01
DAV:   6    -0.590064185932E+03   -0.73231E-05   -0.28142E-04  3990   0.437E-02    0.919E-02
DAV:   7    -0.590064161853E+03    0.24079E-04   -0.20856E-04  4500   0.369E-02    0.133E-02
DAV:   8    -0.590064161279E+03    0.57411E-06   -0.21228E-05  3540   0.132E-02    0.120E-02
DAV:   9    -0.590064158714E+03    0.25648E-05   -0.15096E-05  4230   0.124E-02    0.733E-03
DAV:  10    -0.590064159743E+03   -0.10288E-05   -0.46326E-06  3075   0.695E-03
```

For each point the next listing has VASP's last cycle, its energy in eV and its stress, and then the largest force. The stress is in kbar, in the order xx, yy, zz, xy, yz, zx, and is positive in compression. Below, stresses are multiplied by −0.1, to be in GPa and positive in tension, and are put in the order xx, yy, zz, yz, xz, xy.

```
point 1
DAV:  10    -0.590064159743E+03   -0.10288E-05   -0.46326E-06  3075   0.695E-03
   1 F= -.59006416E+03 E0= -.59006416E+03  d E =-.229022E-23
  in kB      -0.21092    -0.31821    -0.49708    -0.00434     0.07293     0.09831
  largest force 19.0 meV/Å
point 2
DAV:  12    -0.590014833932E+03   -0.14307E-05   -0.80227E-07  2205   0.695E-03
   1 F= -.59001483E+03 E0= -.59001483E+03  d E =-.255857E-35
  in kB      -7.60100    -7.67088    -7.83135    -0.01761     0.05693     0.15718
  largest force 17.3 meV/Å
point 3
DAV:  12    -0.590064863323E+03   -0.15392E-05   -0.88462E-07  2160   0.634E-03
   1 F= -.59006486E+03 E0= -.59006486E+03  d E =-.609999E-19
  in kB      -0.25289    -0.24168    -0.23163    -0.00193    -0.00420    -0.00818
  largest force 2.9 meV/Å
point 4
DAV:   5    -0.590064862929E+03   -0.11401E-07   -0.88835E-08  1800   0.183E-03
   1 F= -.59006486E+03 E0= -.59006486E+03  d E =-.763386E-19
  in kB      -0.24758    -0.23635    -0.22612    -0.00199    -0.00428    -0.00822
  largest force 2.8 meV/Å
point 5
DAV:   5    -0.590064862976E+03   -0.43219E-08   -0.26124E-08  1800   0.110E-03
   1 F= -.59006486E+03 E0= -.59006486E+03  d E =-.876568E-19
  in kB      -0.24716    -0.23567    -0.22569    -0.00214    -0.00432    -0.00817
  largest force 2.8 meV/Å
```

The last point's cell, and its atoms' positions in Å and forces in eV/Å, follow. The atoms are in the order 12 Cl, 12 Br, 8 Sr and 4 Ba.

```
  volume of cell :     1021.30
      direct lattice vectors                 reciprocal lattice vectors
     9.199100175 -0.001048653  0.004779706     0.108692365  0.024800743  0.032230875
    -2.297363201 10.069997078 -0.001165794    -0.000011218  0.099307357  0.043377119
    -2.170232691 -4.815538584 11.024108568    -0.000047127 -0.000000251  0.090700895

 POSITION                                       TOTAL-FORCE (eV/Angst)
 -----------------------------------------------------------------------------------
      4.21297      4.16026      3.66664        -0.000290     -0.000197      0.000294
      1.53841      0.32086      0.61539         0.000402     -0.000242      0.000200
     -1.49389      8.14424      3.06624        -0.000550      0.000015     -0.000149
      4.97164      4.38734      0.10348         0.000763     -0.000051     -0.000530
     -0.32577      1.04640     10.83975        -0.000804      0.001171     -0.000157
      6.31517     -2.82616      7.95582         0.000822      0.000468     -0.000073
      3.17675      4.79082     10.43190        -0.000347     -0.000043     -0.000608
      0.52930      1.00916      7.54327         0.000461     -0.001118      0.000114
     -2.66330      2.52739      7.20998        -0.000760      0.000379     -0.000005
      3.94746     -1.19079      4.31025         0.000437      0.000481      0.000664
      0.84691      6.53781      6.62946        -0.000557     -0.000299     -0.000415
      7.35337      2.58084      3.78349         0.000408     -0.000799      0.000544
      4.99921      0.96437      1.68847        -0.000269     -0.000873     -0.000407
      0.84577      5.40054      3.26036         0.000331      0.000604      0.000242
     -0.77136      3.13604      0.34331        -0.000414      0.000373     -0.000174
      4.21052      7.49163      2.06272         0.000514      0.000561      0.000219
      0.43115     -2.24293      8.95435        -0.000222     -0.000081     -0.000919
      5.48677      2.10498     10.57917        -0.000119     -0.000690     -0.000696
      3.95178     -0.02376      7.72114        -0.000996      0.002371      0.001186
     -0.30656      4.25583      9.38640         0.000096      0.000167     -0.000207
      7.37153     -0.62877      5.33171        -0.000245     -0.000432      0.000039
      3.18620      3.70313      7.03127         0.001190     -0.000175     -0.000204
      1.62248      1.48348      4.11143        -0.000265      0.000166      0.001178
     -2.60910      5.89845      5.73906        -0.000642      0.000547      0.000748
      3.42892      6.65398      5.13014         0.000431     -0.001681      0.000202
      1.35164     -1.32184      5.90034         0.001045     -0.000291     -0.001290
      1.05945      8.22542      1.46022        -0.000484     -0.000435      0.000958
     -2.07588      0.00783      8.66237         0.000050      0.000341     -0.001768
      8.17555      0.20408      2.23162        -0.000082      0.000066      0.000044
     -3.48257      4.95560      8.79559        -0.000050     -0.000416      0.000283
      2.29226      2.05174      9.67836        -0.000788     -0.000415      0.000809
      4.78533      1.59042      5.02598         0.000324      0.000209      0.000170
      3.66650     -2.93843      9.57415         0.000504      0.000282     -0.000801
      6.82189      5.27435      2.36468        -0.000050      0.000097      0.000820
      2.40344      3.21119      1.33223         0.000391      0.000337     -0.001313
     -0.01764      3.64183      6.02767        -0.000233     -0.000397      0.001001
 -----------------------------------------------------------------------------------
    total drift:                                0.001727      0.000595      0.001533
```

This is the unstrained structure of polymorph F1. Reduced by its symmetry, with the conventional cell in Å and degrees and one atom of each site, it is:

```
P1; a 9.199, b 10.329, c 12.224, α 110.2, β 100.2, γ 102.9
Ba 0.634 0.123 0.868
Ba 0.949 0.626 0.214
Ba 0.384 0.377 0.121
Ba 0.283 0.623 0.547
Sr 0.703 0.883 0.465
Sr 0.304 0.125 0.535
Sr 0.366 0.880 0.132
Sr 0.054 0.377 0.786
Sr 0.966 0.117 0.202
Sr 0.028 0.874 0.798
Sr 0.612 0.624 0.878
Sr 0.722 0.376 0.456
Br 0.622 0.169 0.153
Br 0.331 0.678 0.296
Br 0.005 0.326 0.031
Br 0.710 0.833 0.187
Br 0.280 0.166 0.812
Br 0.990 0.668 0.959
Br 0.678 0.333 0.700
Br 0.375 0.830 0.851
Br 0.957 0.169 0.483
Br 0.665 0.673 0.638
Br 0.346 0.326 0.373
Br 0.048 0.835 0.521
Cl 0.679 0.572 0.332
Cl 0.195 0.059 0.056
Cl 0.138 0.942 0.278
Cl 0.653 0.440 0.009
Cl 0.340 0.574 0.983
Cl 0.873 0.064 0.721
Cl 0.800 0.928 0.946
Cl 0.326 0.427 0.684
Cl 0.006 0.564 0.654
Cl 0.538 0.069 0.391
Cl 0.468 0.937 0.601
Cl 0.985 0.420 0.343
Ba has 9 Br/Cl at 3.05–3.47 Å; Sr has 9 Br/Cl at 2.92–3.52 Å.
```

Tensors and directions refer to the frame that has x along a and y in the plane of a and b. In it the conventional cell's vectors, in Å, are:

```
a = 9.1991 -0.0010 0.0048
b = -2.2974 10.0700 -0.0012
c = -2.1702 -4.8155 11.0241
```

### The strained cells

Hooke's law in Voigt's notation is σ = C ε, where the indices 1 to 6 stand for xx, yy, zz, yz, xz and xy, and a shear is the engineering strain, twice the tensor's entry. The symmetry of this cell leaves 21 independent constants. Each strain gives six stresses, and 6 strains fix them all. Each is taken with both signs, and half the difference of the two stresses is used, which cancels the stress at rest and the term of second order. In each run the first point has the atoms carried along by the strain, and the later ones relax them at a fixed cell. The last geometry is calculated again, from its own orbitals, since the stress settles later than the energy. The forces' change between such repeats is their noise, and can take them a little over the limit.

Strain 1 is ε₁ = 1%.

```
point 1
DAV:   9    -0.590044322783E+03    0.14763E-05   -0.42534E-06  2790   0.753E-03
   1 F= -.59004432E+03 E0= -.59004432E+03  d E =-.300011E-15
  in kB      -6.66781    -2.71706    -2.48077     0.07612    -0.13241    -0.15972
  largest force 25.0 meV/Å
point 2
DAV:   8    -0.590045380356E+03    0.13047E-05   -0.26838E-06  2535   0.617E-03
   1 F= -.59004538E+03 E0= -.59004538E+03  d E =-.198958E-14
  in kB      -6.30746    -2.81415    -2.47077     0.11919    -0.22522    -0.23444
  largest force 4.0 meV/Å
point 3
DAV:   6    -0.590045399909E+03   -0.22264E-06   -0.23412E-06  2280   0.568E-03
   1 F= -.59004540E+03 E0= -.59004540E+03  d E =-.722376E-14
  in kB      -6.35422    -2.80296    -2.45965     0.11377    -0.21351    -0.21981
  largest force 1.4 meV/Å
point 4
DAV:   5    -0.590045400085E+03   -0.12747E-07   -0.90219E-08  1800   0.174E-03
   1 F= -.59004540E+03 E0= -.59004540E+03  d E =-.136271E-13
  in kB      -6.35423    -2.80274    -2.45978     0.11315    -0.21392    -0.21848
  largest force 1.1 meV/Å
```

The last point's cell, positions and forces are:

```
  volume of cell :     1031.51
      direct lattice vectors                 reciprocal lattice vectors
     9.291091200 -0.001048700  0.004779700     0.107616203  0.024800743  0.032230874
    -2.320336800 10.069997100 -0.001165800    -0.000011106  0.099307357  0.043377119
    -2.191935000 -4.815538600 11.024108600    -0.000046660 -0.000000251  0.090700895

 POSITION                                       TOTAL-FORCE (eV/Angst)
 -----------------------------------------------------------------------------------
      4.25776      4.16341      3.66281         0.000159      0.000149      0.000162
      1.55002      0.31862      0.61571        -0.000265     -0.000133     -0.000213
     -1.50604      8.14513      3.06669         0.000019      0.000089      0.000383
      5.01741      4.38779      0.10660        -0.000072      0.000101     -0.000384
     -0.32657      1.04857     10.83825         0.000423      0.000249     -0.000615
      6.37707     -2.82646      7.95832        -0.000018      0.000190      0.000178
      3.21258      4.79107     10.43097         0.000147     -0.000207     -0.000373
      0.53287      1.00686      7.54394        -0.000513     -0.000224      0.000182
     -2.68829      2.52820      7.20819         0.000157     -0.000012      0.000086
      3.98480     -1.19039      4.31036        -0.000097      0.000171      0.000247
      0.85928      6.53827      6.62824         0.000434      0.000077      0.000141
      7.42247      2.57769      3.78547        -0.000385     -0.000551      0.000394
      5.04504      0.96450      1.68664        -0.000112     -0.000132     -0.000068
      0.84878      5.39640      3.25608         0.000065      0.000081      0.000080
     -0.77570      3.13752      0.34630        -0.000041     -0.000007     -0.000349
      4.25397      7.49483      2.06434         0.000027      0.000282     -0.000044
      0.43839     -2.24831      8.95395        -0.000058      0.000052     -0.000243
      5.54473      2.10112     10.57814         0.000175     -0.000120     -0.000416
      3.98935     -0.01904      7.72271        -0.000343      0.000661      0.000193
     -0.30688      4.26024      9.38735         0.000301     -0.000152     -0.000175
      7.44407     -0.63369      5.33211        -0.000112     -0.000056      0.000125
      3.21533      3.70126      7.02743         0.000098     -0.000225      0.000124
      1.63836      1.48747      4.11348        -0.000024     -0.000125      0.000387
     -2.63231      5.89858      5.74092         0.000202      0.000090      0.000239
      3.45873      6.65491      5.13100        -0.000471     -0.000407     -0.000087
      1.37025     -1.32395      5.90036         0.000826      0.000025      0.000304
      1.06588      8.22707      1.46089        -0.000471      0.000126      0.000033
     -2.09087      0.00906      8.66163         0.000874      0.000231     -0.000037
      8.26120      0.20174      2.23226         0.000267     -0.000382      0.000194
     -3.52149      4.95497      8.79580        -0.000639     -0.000272     -0.000218
      2.31018      2.05151      9.67790        -0.001017     -0.000015     -0.000138
      4.83502      1.59307      5.02546         0.000228      0.000249     -0.000062
      3.70936     -2.93669      9.57475         0.000973      0.000451     -0.000032
      6.88692      5.27348      2.36516        -0.000285      0.000065      0.000142
      2.42980      3.21187      1.32985         0.000018     -0.000264     -0.000443
     -0.02279      3.64067      6.02836        -0.000470     -0.000053      0.000305
 -----------------------------------------------------------------------------------
    total drift:                                0.002694      0.000622      0.001225
```

Strain 1 reversed is ε₁ = −1%.

```
point 1
DAV:  10    -0.590042494451E+03   -0.81274E-06   -0.36133E-06  2715   0.677E-03
   1 F= -.59004249E+03 E0= -.59004249E+03  d E =-.221847E-25
  in kB       6.79980     2.40446     2.18488    -0.09626     0.12441     0.18143
  largest force 29.4 meV/Å
point 2
DAV:   7    -0.590043608774E+03   -0.16820E-05   -0.70432E-06  3255   0.974E-03
   1 F= -.59004361E+03 E0= -.59004361E+03  d E =-.160310E-27
  in kB       6.41113     2.48923     2.13065    -0.16387     0.22595     0.29004
  largest force 1.8 meV/Å
point 3
DAV:   5    -0.590043608116E+03   -0.15840E-07   -0.23779E-07  1845   0.296E-03
   1 F= -.59004361E+03 E0= -.59004361E+03  d E =-.446415E-27
  in kB       6.41963     2.48314     2.13003    -0.16111     0.22457     0.28486
  largest force 2.4 meV/Å
```

The last point's cell, positions and forces are:

```
  volume of cell :     1011.08
      direct lattice vectors                 reciprocal lattice vectors
     9.107109200 -0.001048700  0.004779700     0.109790267  0.024800744  0.032230875
    -2.274389600 10.069997100 -0.001165800    -0.000011330  0.099307357  0.043377119
    -2.148530400 -4.815538600 11.024108600    -0.000047603 -0.000000251  0.090700895

 POSITION                                       TOTAL-FORCE (eV/Angst)
 -----------------------------------------------------------------------------------
      4.16850      4.15568      3.67100         0.000769      0.000611     -0.000616
      1.52810      0.32373      0.61475        -0.001252     -0.001426      0.000225
     -1.48281      8.14299      3.06603         0.001234      0.000732      0.000422
      4.92703      4.38700      0.09919        -0.001441     -0.000061      0.000447
     -0.32606      1.04424     10.84215         0.001068      0.000651     -0.001923
      6.25307     -2.82505      7.95224        -0.000198     -0.000082     -0.000058
      3.14097      4.79070     10.43327         0.001304      0.000231     -0.000402
      0.52586      1.01119      7.54244        -0.000780     -0.000418      0.000553
     -2.63879      2.52679      7.21278         0.000228     -0.000404     -0.001078
      3.91087     -1.19119      4.30995        -0.000944     -0.000427      0.000582
      0.83336      6.53686      6.63055         0.001573      0.000764     -0.000161
      7.28479      2.58389      3.78124        -0.001276     -0.000335      0.001014
      4.95254      0.96405      1.68952        -0.001222     -0.000428      0.000472
      0.84367      5.40516      3.26518        -0.001294     -0.000373     -0.000159
     -0.76731      3.13372      0.34042         0.000599      0.001225     -0.000215
      4.16822      7.48791      2.06085         0.000527      0.001034      0.000963
      0.42291     -2.23661      8.95449         0.001148     -0.001308     -0.001070
      5.42976      2.10912     10.58097        -0.000034     -0.000585     -0.000645
      3.91232     -0.02691      7.71979        -0.000747      0.000878     -0.000100
     -0.30477      4.25040      9.38544         0.000260      0.001444     -0.000328
      7.29772     -0.62336      5.33122        -0.000075     -0.001483      0.000319
      3.15803      3.70626      7.03538        -0.000766     -0.001290     -0.000856
      1.60578      1.47902      4.10916         0.000545      0.000842      0.001731
     -2.58573      5.89809      5.73745         0.000511      0.000559      0.000502
      3.39876      6.65142      5.12876        -0.001084      0.001222      0.001200
      1.33386     -1.31931      5.89958         0.000819     -0.000712      0.000231
      1.05207      8.22354      1.46002        -0.001100      0.000249      0.000237
     -2.06110      0.00655      8.66296         0.001341      0.001110     -0.001417
      8.09076      0.20723      2.23092         0.001486     -0.001829      0.000327
     -3.44389      4.95703      8.79562        -0.001162     -0.000615     -0.000394
      2.27283      2.05262      9.67966        -0.000742     -0.000349     -0.000924
      4.73666      1.58712      5.02703         0.000307      0.000184      0.000641
      3.62399     -2.94065      9.57276         0.000317      0.000529     -0.000108
      6.75665      5.27463      2.36422         0.000235      0.000602     -0.000144
      2.37844      3.21114      1.33421        -0.000476     -0.000425      0.000120
     -0.01310      3.64234      6.02722         0.000321     -0.000318      0.000611
 -----------------------------------------------------------------------------------
    total drift:                                0.000703      0.001591     -0.000951
```

Strain 2 is ε₂ = 1%.

```
point 1
DAV:   9    -0.590043215237E+03    0.49367E-06   -0.34274E-06  2790   0.736E-03
   1 F= -.59004322E+03 E0= -.59004322E+03  d E =-.510725E-22
  in kB      -2.72306    -7.01540    -2.82366     0.22519     0.18972    -0.12116
  largest force 25.8 meV/Å
point 2
DAV:   8    -0.590044646338E+03    0.35022E-06   -0.37980E-07  2310   0.354E-03
   1 F= -.59004465E+03 E0= -.59004465E+03  d E =-.295322E-18
  in kB      -2.79994    -6.53559    -3.09638     0.08806     0.00965    -0.11985
  largest force 3.0 meV/Å
point 3
DAV:   5    -0.590044655181E+03    0.35821E-06   -0.42998E-06  2550   0.768E-03
   1 F= -.59004466E+03 E0= -.59004466E+03  d E =-.304174E-17
  in kB      -2.79211    -6.55824    -3.08439     0.08635     0.01211    -0.12203
  largest force 3.0 meV/Å
point 4
DAV:   7    -0.590044490218E+03   -0.45925E-06   -0.10661E-06  2340   0.607E-03
   1 F= -.59004449E+03 E0= -.59004449E+03  d E =-.696726E-17
  in kB      -2.79061    -6.62326    -3.04654     0.09347     0.03762    -0.12868
  largest force 8.1 meV/Å
point 5
DAV:  14    -0.590044652007E+03    0.29067E-08   -0.22944E-08  1800   0.108E-03
   1 F= -.59004465E+03 E0= -.59004465E+03  d E =-.152445E-16
  in kB      -2.79013    -6.57522    -3.07332     0.09141     0.01858    -0.12348
  largest force 1.5 meV/Å
point 6
DAV:  14    -0.590044652017E+03   -0.36380E-09   -0.37053E-10  1800   0.198E-04
   1 F= -.59004465E+03 E0= -.59004465E+03  d E =-.204108E-16
  in kB      -2.79006    -6.57520    -3.07326     0.09142     0.01858    -0.12353
  largest force 1.9 meV/Å
```

The last point's cell, positions and forces are:

```
  volume of cell :     1031.51
      direct lattice vectors                 reciprocal lattice vectors
     9.199100200 -0.001059200  0.004779700     0.108692365  0.024555191  0.032230875
    -2.297363200 10.170697100 -0.001165800    -0.000011217  0.098324116  0.043377119
    -2.170232700 -4.863694000 11.024108600    -0.000047127 -0.000000249  0.090700895

 POSITION                                       TOTAL-FORCE (eV/Angst)
 -----------------------------------------------------------------------------------
      4.21171      4.20190      3.67075         0.000207     -0.000320     -0.001066
      1.53641      0.33093      0.61698         0.000464      0.000293      0.000478
     -1.49546      8.21980      3.06790        -0.000338      0.000695     -0.001328
      4.97199      4.42903      0.10047        -0.000135      0.000215      0.001186
     -0.32865      1.06247     10.84194         0.000110     -0.000106      0.001112
      6.31696     -2.85603      7.95278         0.000242     -0.000911      0.000471
      3.16985      4.83903     10.43425         0.000567      0.000768      0.000599
      0.53286      1.01941      7.54109        -0.000138     -0.000392      0.000049
     -2.66320      2.55279      7.21004         0.000330     -0.000421     -0.000386
      3.95084     -1.20201      4.31050        -0.000354     -0.000482     -0.000392
      0.84484      6.59756      6.62752        -0.000268     -0.000235     -0.000008
      7.35839      2.60294      3.77662         0.000185      0.000560     -0.000303
      4.99758      0.97188      1.69130        -0.000519     -0.000204      0.000292
      0.84614      5.45286      3.26183         0.000045     -0.000295     -0.000243
     -0.77087      3.17995      0.33218         0.000717      0.000663      0.000483
      4.21126      7.56493      2.06176        -0.000034      0.000034      0.000013
      0.43311     -2.26097      8.95145        -0.000056      0.000291      0.000428
      5.47982      2.13053     10.58240        -0.000082      0.000111      0.000495
      3.95777     -0.02520      7.71934         0.000180     -0.000237     -0.000129
     -0.31137      4.30294      9.38773        -0.000183      0.000184      0.000679
      7.37523     -0.63647      5.33293         0.000026     -0.000046     -0.000536
      3.18514      3.73111      7.04044        -0.000077     -0.000256      0.000311
      1.62735      1.49684      4.11136         0.000440     -0.000098     -0.001153
     -2.61004      5.95498      5.74019         0.000103     -0.000381     -0.000549
      3.42700      6.72461      5.12508        -0.000584     -0.000592     -0.000114
      1.35977     -1.33572      5.90495        -0.000511     -0.000760     -0.000579
      1.05330      8.31264      1.45621        -0.000000      0.000329      0.000573
     -2.07670      0.01328      8.65640        -0.000122      0.000450      0.000522
      8.17739      0.19647      2.23869         0.000341      0.001670     -0.000797
     -3.48992      5.00606      8.79299         0.000867      0.000063      0.000517
      2.29486      2.06818      9.68560        -0.000245     -0.000267      0.000917
      4.78480      1.60914      5.02116        -0.000232      0.000151     -0.001040
      3.66862     -2.96901      9.57630        -0.000317      0.000047     -0.000383
      6.82388      5.32367      2.36792        -0.000208     -0.000203     -0.000115
      2.39982      3.24793      1.32880         0.000065     -0.000222      0.000354
     -0.01417      3.67477      6.03058        -0.000487     -0.000097     -0.000356
 -----------------------------------------------------------------------------------
    total drift:                                0.002131      0.000096      0.000818
```

Strain 2 reversed is ε₂ = −1%.

```
point 1
DAV:   9    -0.590041382860E+03    0.99384E-06   -0.51538E-06  2985   0.763E-03
   1 F= -.59004138E+03 E0= -.59004138E+03  d E =-.274870E-24
  in kB       2.39117     7.14082     2.55903    -0.25976    -0.22323     0.12417
  largest force 28.5 meV/Å
point 2
DAV:   7    -0.590042856040E+03   -0.17075E-05   -0.14155E-05  4095   0.133E-02
   1 F= -.59004286E+03 E0= -.59004286E+03  d E =-.656277E-24
  in kB       2.50342     6.61846     2.85512    -0.09582    -0.02776     0.11070
  largest force 6.0 meV/Å
point 3
DAV:   6    -0.590042879264E+03   -0.34409E-06   -0.23958E-06  2400   0.673E-03
   1 F= -.59004288E+03 E0= -.59004288E+03  d E =-.130559E-22
  in kB       2.49561     6.65389     2.85639    -0.09958    -0.03515     0.11875
  largest force 2.6 meV/Å
point 4
DAV:   5    -0.590042879356E+03   -0.12078E-07   -0.70114E-08  1815   0.160E-03
   1 F= -.59004288E+03 E0= -.59004288E+03  d E =-.678816E-22
  in kB       2.49577     6.65374     2.85665    -0.09944    -0.03525     0.11873
  largest force 2.9 meV/Å
```

The last point's cell, positions and forces are:

```
  volume of cell :     1011.08
      direct lattice vectors                 reciprocal lattice vectors
     9.199100200 -0.001038200  0.004779700     0.108692365  0.025051256  0.032230875
    -2.297363200  9.969297100 -0.001165800    -0.000011217  0.100310462  0.043377119
    -2.170232700 -4.767383200 11.024108600    -0.000047127 -0.000000254  0.090700895

 POSITION                                       TOTAL-FORCE (eV/Angst)
 -----------------------------------------------------------------------------------
      4.21427      4.11763      3.66184        -0.000139      0.000142      0.001022
      1.53915      0.31038      0.61425         0.000392      0.000909     -0.000182
     -1.49163      8.06831      3.06560        -0.000744     -0.000873      0.000187
      4.97110      4.34618      0.10614         0.000141     -0.000272     -0.001183
     -0.32374      1.03227     10.83702        -0.000357      0.000322      0.000254
      6.31329     -2.79691      7.95853         0.000508      0.000094     -0.000036
      3.18289      4.74317     10.42949        -0.000877     -0.000360     -0.000408
      0.52589      0.99865      7.54586         0.000501      0.000170     -0.000597
     -2.66366      2.50199      7.20982        -0.000067      0.000078      0.000370
      3.94558     -1.17996      4.31014         0.000463      0.000429      0.000284
      0.84930      6.47862      6.63122        -0.000804     -0.000883     -0.000060
      7.34916      2.55700      3.79068         0.000511     -0.000157     -0.000829
      5.00114      0.95663      1.68477         0.000349     -0.000129     -0.000433
      0.84530      5.34710      3.25971         0.000199     -0.000075     -0.000117
     -0.77181      3.09552      0.35204        -0.000126     -0.000900      0.000188
      4.21000      7.41765      2.06429        -0.000296      0.000103     -0.000106
      0.42965     -2.22399      8.95644         0.000243     -0.000250     -0.000207
      5.49235      2.07922     10.57586         0.000253     -0.000708     -0.000585
      3.94554     -0.02043      7.72266        -0.000990      0.002284      0.001531
     -0.30337      4.20979      9.38428         0.000482     -0.000008     -0.000376
      7.36908     -0.62191      5.33139        -0.000242      0.000060      0.000471
      3.18765      3.67416      7.02206         0.000016      0.000401      0.000053
      1.61881      1.47100      4.11275        -0.000168      0.000065      0.000390
     -2.60920      5.84095      5.73858        -0.000209      0.000240      0.000413
      3.43139      6.58198      5.13604         0.000270     -0.000573     -0.001709
      1.34547     -1.30686      5.89506         0.000723     -0.000054      0.000824
      1.06517      8.13851      1.46512        -0.000393      0.000420     -0.000347
     -2.07437      0.00322      8.66714        -0.000424      0.000273     -0.000473
      8.17296      0.20932      2.22508         0.000356     -0.000700      0.001073
     -3.47629      4.90442      8.79884        -0.000760      0.000097     -0.000702
      2.28839      2.03519      9.67096         0.000722     -0.000303      0.000892
      4.78678      1.57217      5.03152        -0.000408      0.000167     -0.000792
      3.66491     -2.90702      9.57132         0.000283     -0.000244      0.000386
      6.81966      5.22383      2.36181         0.000588      0.000136      0.000643
      2.40703      3.17534      1.33446        -0.000638      0.000099     -0.000365
     -0.02155      3.60833      6.02566         0.000643     -0.000001      0.000525
 -----------------------------------------------------------------------------------
    total drift:                                0.002190     -0.000078      0.001389
```

Strain 3 is ε₃ = 1%.

```
point 1
DAV:   8    -0.590043848542E+03    0.14734E-05   -0.17181E-05  3585   0.138E-02
   1 F= -.59004385E+03 E0= -.59004385E+03  d E =-.127262E-23
  in kB      -2.50165    -2.84239    -6.82433    -0.20850    -0.27271     0.10088
  largest force 32.1 meV/Å
point 2
DAV:   8    -0.590045713948E+03    0.77917E-06   -0.10158E-06  2475   0.487E-03
   1 F= -.59004571E+03 E0= -.59004571E+03  d E =-.390183E-20
  in kB      -2.46421    -3.15397    -6.20088    -0.10241    -0.15705     0.28872
  largest force 3.6 meV/Å
point 3
DAV:   5    -0.590045737830E+03    0.14664E-05   -0.11703E-05  3405   0.945E-03
   1 F= -.59004574E+03 E0= -.59004574E+03  d E =-.731847E-19
  in kB      -2.46361    -3.12517    -6.21810    -0.11107    -0.16617     0.28951
  largest force 2.9 meV/Å
point 4
DAV:   7    -0.590045583693E+03   -0.23772E-06   -0.11223E-06  2310   0.481E-03
   1 F= -.59004558E+03 E0= -.59004558E+03  d E =-.142922E-17
  in kB      -2.46901    -3.06504    -6.33262    -0.14426    -0.19014     0.25663
  largest force 10.6 meV/Å
point 5
DAV:  14    -0.590045743701E+03   -0.31578E-08   -0.40594E-08  1800   0.168E-03
   1 F= -.59004574E+03 E0= -.59004574E+03  d E =-.412695E-16
  in kB      -2.46379    -3.11227    -6.25172    -0.11890    -0.17135     0.27790
  largest force 1.3 meV/Å
point 6
DAV:  14    -0.590045743710E+03   -0.48749E-09   -0.55752E-10  1800   0.177E-04
   1 F= -.59004574E+03 E0= -.59004574E+03  d E =-.208772E-14
  in kB      -2.46381    -3.11237    -6.25165    -0.11888    -0.17136     0.27793
  largest force 1.4 meV/Å
```

The last point's cell, positions and forces are:

```
  volume of cell :     1031.51
      direct lattice vectors                 reciprocal lattice vectors
     9.199100200 -0.001048700  0.004827500     0.108692365  0.024800743  0.031911757
    -2.297363200 10.069997100 -0.001177500    -0.000011217  0.099307357  0.042947642
    -2.170232700 -4.815538600 11.134349700    -0.000047127 -0.000000251  0.089802866

 POSITION                                       TOTAL-FORCE (eV/Angst)
 -----------------------------------------------------------------------------------
      4.21048      4.16145      3.70617         0.000269     -0.000359     -0.000838
      1.53805      0.31870      0.62430        -0.000133      0.000403     -0.000335
     -1.49412      8.14589      3.09392         0.000305     -0.000404      0.000195
      4.97418      4.38600      0.10320        -0.000186     -0.000215      0.000642
     -0.32220      1.04949     10.94898        -0.000253     -0.000632      0.000172
      6.31638     -2.82429      8.03677        -0.000182     -0.000279     -0.000221
      3.17438      4.78455     10.53460         0.000315      0.000764      0.000686
      0.52800      1.00555      7.61690         0.000291      0.000533      0.000548
     -2.66412      2.52872      7.28444        -0.000034      0.000008     -0.000659
      3.94873     -1.18590      4.35476        -0.000422     -0.000586     -0.000908
      0.84884      6.54061      6.69479        -0.000282     -0.000643     -0.000035
      7.35253      2.57765      3.82228         0.000044      0.000566     -0.000542
      5.00112      0.96487      1.69453         0.000482      0.000335     -0.000356
      0.84306      5.40125      3.29291        -0.000125     -0.000524     -0.000560
     -0.77287      3.13225      0.34778        -0.000198     -0.000620      0.000673
      4.20902      7.49075      2.09396         0.000144     -0.000059     -0.000107
      0.43027     -2.24318      9.04774         0.000117     -0.000044      0.000540
      5.48635      2.10066     10.68218        -0.000178     -0.000326      0.000394
      3.95238     -0.02432      7.79842        -0.000406      0.000545      0.000621
     -0.30893      4.25325      9.47307        -0.000294     -0.000032     -0.000185
      7.37335     -0.62715      5.38422         0.000046      0.000030     -0.000271
      3.18644      3.70567      7.10291        -0.000052     -0.000166      0.000051
      1.62439      1.48739      4.15566        -0.000104      0.000484     -0.000510
     -2.60970      5.89964      5.79404         0.000207     -0.000199     -0.000551
      3.43497      6.66048      5.19172        -0.000389     -0.001088      0.000829
      1.34686     -1.32406      5.94644        -0.000196     -0.000146     -0.000540
      1.06531      8.22784      1.48462         0.000353      0.000389      0.001131
     -2.07230      0.01204      8.75660        -0.000155      0.000308      0.000241
      8.16784      0.20055      2.24272         0.000301      0.000648     -0.001143
     -3.47936      4.95802      8.89475         0.000078      0.000613      0.001186
      2.29220      2.04374      9.76210        -0.000387     -0.000456      0.000508
      4.78761      1.59610      5.08636         0.000141      0.000398     -0.000526
      3.66383     -2.94147      9.66030         0.000478      0.000152     -0.000038
      6.81821      5.27033      2.38421        -0.000074      0.000047      0.000078
      2.40560      3.21468      1.35087         0.000031      0.000043     -0.000187
     -0.02051      3.63962      6.08465         0.000448      0.000512      0.000016
 -----------------------------------------------------------------------------------
    total drift:                                0.001686     -0.000362      0.000291
```

Strain 3 reversed is ε₃ = −1%.

```
point 1
DAV:   8    -0.590041688572E+03   -0.21420E-06   -0.16639E-05  3810   0.118E-02
   1 F= -.59004169E+03 E0= -.59004169E+03  d E =-.185307E-24
  in kB       2.17633     2.56162     7.05763     0.24315     0.29462    -0.13984
  largest force 35.6 meV/Å
point 2
DAV:   8    -0.590043567533E+03    0.32663E-06   -0.45211E-07  2340   0.367E-03
   1 F= -.59004357E+03 E0= -.59004357E+03  d E =-.296384E-27
  in kB       2.13112     2.81965     6.39627     0.16154     0.17828    -0.36569
  largest force 2.1 meV/Å
point 3
DAV:   5    -0.590043565168E+03   -0.30421E-07   -0.31716E-07  1875   0.469E-03
   1 F= -.59004357E+03 E0= -.59004357E+03  d E =-.732574E-27
  in kB       2.13066     2.81617     6.39937     0.16196     0.18179    -0.36829
  largest force 3.4 meV/Å
```

The last point's cell, positions and forces are:

```
  volume of cell :     1011.08
      direct lattice vectors                 reciprocal lattice vectors
     9.199100200 -0.001048700  0.004731900     0.108692365  0.024800743  0.032556439
    -2.297363200 10.069997100 -0.001154100    -0.000011217  0.099307357  0.043815272
    -2.170232700 -4.815538600 10.913867500    -0.000047127 -0.000000251  0.091617065

 POSITION                                       TOTAL-FORCE (eV/Angst)
 -----------------------------------------------------------------------------------
      4.21585      4.15819      3.62660        -0.000532      0.000469      0.000520
      1.53885      0.32279      0.60768        -0.000949      0.000024     -0.001283
     -1.49483      8.14250      3.03790         0.000299      0.000441      0.001230
      4.96891      4.38934      0.10315         0.000266     -0.000211     -0.001203
     -0.33016      1.04461     10.73074         0.001860      0.000555     -0.001548
      6.31479     -2.82796      7.87533        -0.001299      0.000611     -0.001088
      3.17844      4.79743     10.32873        -0.000405     -0.000787     -0.000309
      0.53097      1.01162      7.46938        -0.000418      0.000308     -0.000547
     -2.66204      2.52671      7.13566         0.000166     -0.000868     -0.000330
      3.94760     -1.19559      4.26728         0.000036      0.000145      0.000826
      0.84448      6.53491      6.56356         0.001525      0.000844     -0.000238
      7.35381      2.58313      3.74461        -0.000788     -0.000570      0.001407
      4.99603      0.96239      1.68059         0.001448     -0.000799     -0.001156
      0.84853      5.39985      3.22730        -0.000345      0.000999      0.000892
     -0.76923      3.14096      0.33915        -0.001041     -0.001106     -0.001332
      4.21217      7.49277      2.03275         0.000118      0.001271      0.001802
      0.43171     -2.24372      8.86115        -0.000364      0.000496     -0.000026
      5.48665      2.10903     10.47484        -0.000628      0.000232     -0.000551
      3.95120     -0.02087      7.64566         0.000446     -0.000329     -0.001320
     -0.30320      4.25939      9.29922        -0.000727     -0.001378     -0.001988
      7.36969     -0.63127      5.27948        -0.000019      0.000010      0.000103
      3.18647      3.70109      6.95859        -0.000089     -0.000966      0.000756
      1.62123      1.47978      4.06850         0.000869     -0.000872      0.002185
     -2.60852      5.89774      5.68410        -0.000124      0.000786     -0.000767
      3.42337      6.64542      5.06890         0.000438      0.001648      0.001973
      1.35821     -1.31889      5.85251        -0.000969     -0.000054     -0.001807
      1.05211      8.22190      1.43738         0.001607      0.001713      0.001812
     -2.07897      0.00372      8.56699        -0.000225      0.000135      0.000055
      8.18282      0.20818      2.22034        -0.001562     -0.002250     -0.001543
     -3.48634      4.95197      8.69751         0.000774      0.000496      0.002244
      2.29084      2.06054      9.59478         0.000300     -0.001618     -0.002297
      4.78295      1.58487      4.96707         0.001275      0.001015      0.002987
      3.66968     -2.93428      9.48688         0.000277      0.000016      0.000109
      6.82537      5.27764      2.34488        -0.000524      0.000294     -0.000315
      2.40173      3.20809      1.31282         0.000290     -0.000183      0.000345
     -0.01488      3.64334      5.97091        -0.000984     -0.000515      0.000401
 -----------------------------------------------------------------------------------
    total drift:                                0.001395      0.001703      0.001685
```

Strain 4 is ε₄ = 1.5%.

```
point 1
DAV:  10    -0.590049671039E+03   -0.22736E-06   -0.32962E-06  2745   0.613E-03
   1 F= -.59004967E+03 E0= -.59004967E+03  d E =-.240226E-26
  in kB      -0.38791     0.21066    -0.52952    -0.09115    -3.18573    -0.41470
  largest force 42.8 meV/Å
point 2
DAV:   8    -0.590052112197E+03    0.12278E-05   -0.15305E-06  2340   0.473E-03
   1 F= -.59005211E+03 E0= -.59005211E+03  d E =-.335635E-24
  in kB      -0.52840    -0.09015    -0.39298     0.09086    -2.64194    -0.45088
  largest force 3.6 meV/Å
point 3
DAV:   5    -0.590052128969E+03    0.11800E-05   -0.76799E-06  3210   0.799E-03
   1 F= -.59005213E+03 E0= -.59005213E+03  d E =-.163590E-23
  in kB      -0.51735    -0.08417    -0.39362     0.09357    -2.67096    -0.45029
  largest force 3.6 meV/Å
point 4
DAV:   5    -0.590052126450E+03    0.59611E-06   -0.10902E-05  3495   0.880E-03
   1 F= -.59005213E+03 E0= -.59005213E+03  d E =-.411763E-23
  in kB      -0.51686    -0.07664    -0.39558     0.08309    -2.68995    -0.44521
  largest force 2.0 meV/Å
point 5
DAV:  14    -0.590052126564E+03    0.13097E-09   -0.35957E-09  1800   0.539E-04
   1 F= -.59005213E+03 E0= -.59005213E+03  d E =-.124807E-22
  in kB      -0.51713    -0.07578    -0.39477     0.08153    -2.69087    -0.44387
  largest force 3.0 meV/Å
```

The last point's cell, positions and forces are:

```
  volume of cell :     1021.24
      direct lattice vectors                 reciprocal lattice vectors
     9.199100200 -0.001012900  0.004771800     0.108692365  0.024560393  0.032046672
    -2.297363200 10.069988400  0.074359200    -0.000011216  0.098987597  0.042634712
    -2.170232700 -4.732857800 10.987992100    -0.000047126 -0.000680546  0.090705999

 POSITION                                       TOTAL-FORCE (eV/Angst)
 -----------------------------------------------------------------------------------
      4.21206      4.18411      3.69670        -0.000453      0.000396     -0.000249
      1.54118      0.32894      0.61595         0.000218      0.000625     -0.000100
     -1.49493      8.16496      3.12955        -0.000067     -0.000225     -0.000168
      4.97475      4.38804      0.13441         0.000108     -0.000482      0.000629
     -0.33094      1.13072     10.84729        -0.000124     -0.000109      0.000392
      6.31475     -2.76524      7.93667         0.000292     -0.000133     -0.000186
      3.17545      4.86843     10.46834        -0.000424     -0.000190      0.000715
      0.53351      1.06395      7.55277         0.000605     -0.000051      0.000056
     -2.66464      2.57982      7.22651        -0.000326      0.000104     -0.000490
      3.94999     -1.15978      4.30210        -0.000128      0.000439     -0.000909
      0.84151      6.58383      6.68182         0.000208     -0.000576      0.000240
      7.35981      2.60791      3.80183         0.000391      0.000056     -0.001079
      5.00429      0.97890      1.69391         0.000272      0.000507     -0.000555
      0.84764      5.42451      3.29734         0.000242     -0.000471     -0.001643
     -0.77433      3.13819      0.36959        -0.000293     -0.000214      0.000902
      4.20669      7.50570      2.12495        -0.000162     -0.000258     -0.000025
      0.43024     -2.17515      8.93443         0.000243      0.000131      0.000236
      5.48486      2.18772     10.58734        -0.000312      0.000553      0.000262
      3.95252      0.03674      7.72034        -0.000131      0.000098      0.000238
     -0.30812      4.32891      9.41813        -0.000222      0.000212      0.000327
      7.37468     -0.59021      5.32325        -0.000135     -0.000208     -0.000491
      3.18738      3.76388      7.05577         0.000534      0.000218     -0.000528
      1.62337      1.51335      4.13121        -0.000392      0.000334     -0.000243
     -2.61529      5.93947      5.78676        -0.000777     -0.000078     -0.000238
      3.43119      6.68100      5.18901        -0.000093     -0.002960      0.000179
      1.34755     -1.27328      5.88739        -0.000735      0.001544     -0.000372
      1.06414      8.23351      1.52712         0.000505     -0.000254      0.000972
     -2.07073      0.06578      8.66424         0.000053      0.000273      0.001911
      8.17249      0.22715      2.22752         0.000210      0.001092     -0.000192
     -3.47955      5.01493      8.83570        -0.000511      0.000557      0.000377
      2.28444      2.13410      9.69010        -0.000144      0.000493      0.000706
      4.79466      1.61810      5.03911         0.001112      0.000059     -0.001242
      3.66275     -2.85922      9.54875         0.000476     -0.000487      0.000608
      6.81777      5.29796      2.40033         0.000001     -0.000441      0.000178
      2.40574      3.21809      1.35994        -0.000084      0.000200     -0.000265
     -0.02054      3.69066      6.05168         0.000046     -0.000755      0.000046
 -----------------------------------------------------------------------------------
    total drift:                                0.001587      0.000062      0.000315
```

Strain 4 reversed is ε₄ = −1.5%.

```
point 1
DAV:   9    -0.590049839899E+03    0.11886E-05   -0.30220E-06  2505   0.703E-03
   1 F= -.59004984E+03 E0= -.59004984E+03  d E =-.115443E-19
  in kB      -0.00473    -0.41279     0.31450     0.08492     3.13593     0.38858
  largest force 40.5 meV/Å
point 2
DAV:   8    -0.590052271973E+03    0.17005E-05   -0.19686E-06  2385   0.544E-03
   1 F= -.59005227E+03 E0= -.59005227E+03  d E =-.708104E-17
  in kB       0.13899    -0.16072     0.12511    -0.09669     2.56149     0.40924
  largest force 4.0 meV/Å
point 3
DAV:   6    -0.590052295369E+03   -0.33311E-06   -0.21565E-06  2175   0.585E-03
   1 F= -.59005230E+03 E0= -.59005230E+03  d E =-.424592E-16
  in kB       0.13140    -0.16135     0.12629    -0.09608     2.60330     0.39841
  largest force 1.6 meV/Å
point 4
DAV:   5    -0.590052295487E+03   -0.11780E-07   -0.94321E-08  1800   0.165E-03
   1 F= -.59005230E+03 E0= -.59005230E+03  d E =-.997632E-16
  in kB       0.13155    -0.16126     0.12680    -0.09612     2.60352     0.39874
  largest force 1.2 meV/Å
```

The last point's cell, positions and forces are:

```
  volume of cell :     1021.24
      direct lattice vectors                 reciprocal lattice vectors
     9.199100200 -0.001084500  0.004787600     0.108692365  0.025043884  0.032418704
    -2.297363200 10.070005800 -0.076690800    -0.000011218  0.099638291  0.044124406
    -2.170232700 -4.898219400 11.060225100    -0.000047127  0.000680044  0.090705996

 POSITION                                       TOTAL-FORCE (eV/Angst)
 -----------------------------------------------------------------------------------
      4.21354      4.13602      3.63639         0.000156      0.000028      0.000484
      1.53513      0.31281      0.61496        -0.000059      0.000008     -0.000367
     -1.49296      8.12295      3.00361        -0.000274      0.000211      0.000549
      4.96924      4.38626      0.07239         0.000130     -0.000311     -0.000119
     -0.32199      0.96260     10.83146         0.000033      0.000265     -0.000197
      6.31572     -2.88599      7.97388         0.000192     -0.000257     -0.000366
      3.17806      4.71318     10.39583        -0.000030      0.000178     -0.000185
      0.52583      0.95363      7.53431        -0.000038     -0.000175     -0.000478
     -2.66284      2.47533      7.19305        -0.000006     -0.000125      0.000075
      3.94528     -1.22112      4.31869         0.000308     -0.000248      0.000614
      0.85282      6.49120      6.57697        -0.000139     -0.000092      0.000218
      7.34775      2.55311      3.76602        -0.000155     -0.000279      0.000415
      4.99389      0.94898      1.68278         0.000142      0.000226      0.000098
      0.84426      5.37679      3.22395        -0.000235      0.000374      0.000690
     -0.76808      3.13467      0.31588        -0.000013     -0.001021     -0.000463
      4.21439      7.47795      2.00056         0.000207      0.000315      0.000468
      0.43257     -2.31172      8.97322         0.000115     -0.000303     -0.000623
      5.48771      2.02077     10.57124         0.000145     -0.000098     -0.000442
      3.95038     -0.08235      7.72225         0.000131     -0.000373     -0.000103
     -0.30555      4.18318      9.35526         0.000219      0.000075     -0.000584
      7.36915     -0.66776      5.34009        -0.000360     -0.000197      0.000048
      3.18509      3.64284      7.00824        -0.000334     -0.000651      0.000034
      1.62228      1.45459      4.09220        -0.000125      0.000168      0.000351
     -2.60322      5.85757      5.69205         0.000878      0.000544     -0.000098
      3.42672      6.62817      5.07036         0.000167     -0.000407      0.000571
      1.35739     -1.37217      5.91337        -0.000237      0.000350     -0.000454
      1.05341      8.21817      1.39337         0.000340     -0.000342      0.000307
     -2.08111     -0.04984      8.65711         0.000430     -0.000290      0.000037
      8.17882      0.17984      2.23624        -0.000231      0.000532     -0.000325
     -3.48627      4.89732      8.75521         0.000120      0.000173      0.000521
      2.29898      1.96936      9.66882        -0.000694      0.000432     -0.000226
      4.77600      1.56313      5.01163         0.000477     -0.000469      0.000301
      3.67115     -3.01833      9.59888        -0.000551      0.001019     -0.000368
      6.82609      5.24994      2.33033        -0.000507      0.000489     -0.000606
      2.40144      3.20473      1.30275         0.000120     -0.000221      0.000860
     -0.01477      3.59242      6.00563        -0.000319      0.000470     -0.000637
 -----------------------------------------------------------------------------------
    total drift:                                0.002494     -0.000029      0.001689
```

Strain 5 is ε₅ = 1.5%.

```
point 1
DAV:   8    -0.590050841470E+03   -0.24470E-06   -0.15259E-05  3840   0.121E-02
   1 F= -.59005084E+03 E0= -.59005084E+03  d E =-.327607E-24
  in kB      -0.38327    -0.36591     0.05707    -0.10442    -0.39272    -2.91753
  largest force 38.7 meV/Å
point 2
DAV:   8    -0.590053042720E+03   -0.11009E-06   -0.56262E-07  2445   0.390E-03
   1 F= -.59005304E+03 E0= -.59005304E+03  d E =-.727276E-23
  in kB      -0.57391    -0.37373     0.34210    -0.10687    -0.41937    -2.38597
  largest force 4.4 meV/Å
point 3
DAV:   5    -0.590053068179E+03    0.53831E-06   -0.96641E-06  3330   0.903E-03
   1 F= -.59005307E+03 E0= -.59005307E+03  d E =-.223024E-21
  in kB      -0.56594    -0.37509     0.33919    -0.11096    -0.41329    -2.41504
  largest force 4.1 meV/Å
point 4
DAV:   7    -0.590052481263E+03   -0.15217E-05   -0.61721E-06  3180   0.934E-03
   1 F= -.59005248E+03 E0= -.59005248E+03  d E =-.579121E-20
  in kB      -0.56632    -0.39374     0.24468    -0.11031    -0.36620    -2.57517
  largest force 18.7 meV/Å
point 5
DAV:  14    -0.590053072502E+03   -0.11154E-07   -0.99082E-08  1800   0.257E-03
   1 F= -.59005307E+03 E0= -.59005307E+03  d E =-.890883E-19
  in kB      -0.56433    -0.37798     0.31851    -0.10777    -0.40810    -2.44270
  largest force 1.6 meV/Å
point 6
DAV:  14    -0.590053072528E+03   -0.12005E-09   -0.63975E-10  1800   0.243E-04
   1 F= -.59005307E+03 E0= -.59005307E+03  d E =-.320228E-18
  in kB      -0.56410    -0.37784     0.31875    -0.10782    -0.40815    -2.44264
  largest force 2.0 meV/Å
```

The last point's cell, positions and forces are:

```
  volume of cell :     1021.24
      direct lattice vectors                 reciprocal lattice vectors
     9.199136000 -0.001048700  0.073773000     0.108456734  0.024800743  0.031417449
    -2.297371900 10.069997100 -0.018396000    -0.000336565  0.099307357  0.043379643
    -2.087551900 -4.815538600 11.007831900    -0.000727425 -0.000000251  0.090706350

 POSITION                                       TOTAL-FORCE (eV/Angst)
 -----------------------------------------------------------------------------------
      4.23169      4.16261      3.69780         0.001168     -0.000250     -0.000895
      1.54281      0.32206      0.62638         0.000357      0.000114      0.000283
     -1.47345      8.14250      3.05446         0.000316     -0.000099      0.000068
      4.97527      4.38779      0.14366        -0.000462     -0.000527      0.000519
     -0.24796      1.04871     10.84162         0.000049     -0.000607      0.000144
      6.38200     -2.82365      7.99953        -0.000813     -0.000526      0.000294
      3.25069      4.78964     10.45489         0.000582      0.000504      0.000958
      0.58814      1.00692      7.54406         0.000069      0.000515      0.000543
     -2.61166      2.52965      7.19021         0.000047     -0.000138     -0.000730
      3.98314     -1.18970      4.34376        -0.000747     -0.000336     -0.001465
      0.89656      6.53403      6.64042        -0.000389      0.000053     -0.000493
      7.38807      2.58028      3.83600        -0.000583      0.000142     -0.000272
      5.01031      0.97007      1.73101        -0.000078      0.000244     -0.000198
      0.86083      5.40688      3.26901        -0.001161      0.000429      0.000094
     -0.76675      3.13159      0.32699         0.000366     -0.000069      0.000631
      4.22785      7.48804      2.09376         0.000073      0.000114     -0.000015
      0.49898     -2.24118      8.95785        -0.000332      0.000121      0.000932
      5.55987      2.10871     10.61827        -0.000132      0.000466      0.001028
      4.01381     -0.02590      7.75270         0.000126     -0.000353     -0.000201
     -0.23513      4.25237      9.38248         0.000208     -0.000077      0.000417
      7.41060     -0.62473      5.38724        -0.000157      0.000139     -0.000604
      3.23658      3.70549      7.05802        -0.000498     -0.000190     -0.000226
      1.66195      1.47650      4.12371         0.000983     -0.000656     -0.001561
     -2.56299      5.89256      5.71533         0.000817     -0.000259     -0.000907
      3.47417      6.66163      5.15949        -0.001056      0.000329      0.001127
      1.39192     -1.33286      5.90691         0.000052     -0.001238     -0.000278
      1.07712      8.23594      1.47418        -0.000503      0.001540      0.000267
     -2.01309      0.01528      8.65381        -0.000339     -0.000225      0.000916
      8.18431      0.19301      2.28947         0.001119     -0.000199     -0.001122
     -3.41318      4.96195      8.77190         0.000660     -0.000393     -0.000396
      2.36558      2.04461      9.68725        -0.000029     -0.000105      0.000414
      4.82040      1.59859      5.07086         0.000099      0.000773     -0.000177
      3.73650     -2.94323      9.60019         0.000519      0.000595      0.000043
      6.84167      5.26928      2.40779        -0.000025     -0.000034      0.000487
      2.40662      3.21475      1.35608         0.000351     -0.000003     -0.000381
      0.03220      3.63715      6.02059        -0.000657      0.000204      0.000758
 -----------------------------------------------------------------------------------
    total drift:                                0.002170      0.000315      0.001882
```

Strain 5 reversed is ε₅ = −1.5%.

```
point 1
DAV:   8    -0.590051033141E+03    0.59076E-06   -0.15424E-05  3615   0.131E-02
   1 F= -.59005103E+03 E0= -.59005103E+03  d E =-.571536E-22
  in kB       0.12047    -0.00352    -0.30647     0.12543     0.41014     2.90360
  largest force 38.8 meV/Å
point 2
DAV:   8    -0.590053303346E+03    0.12848E-05   -0.15461E-06  2520   0.534E-03
   1 F= -.59005330E+03 E0= -.59005330E+03  d E =-.187553E-21
  in kB       0.20793    -0.03065    -0.64655     0.13051     0.43592     2.37036
  largest force 8.1 meV/Å
point 3
DAV:   6    -0.590053350676E+03   -0.37853E-06   -0.31889E-06  2565   0.679E-03
   1 F= -.59005335E+03 E0= -.59005335E+03  d E =-.580726E-21
  in kB       0.19415    -0.01371    -0.63459     0.13265     0.43462     2.40932
  largest force 1.7 meV/Å
point 4
DAV:   5    -0.590053350822E+03    0.15243E-08   -0.10035E-07  1800   0.190E-03
   1 F= -.59005335E+03 E0= -.59005335E+03  d E =-.935577E-21
  in kB       0.19381    -0.01431    -0.63506     0.13272     0.43439     2.40916
  largest force 2.1 meV/Å
```

The last point's cell, positions and forces are:

```
  volume of cell :     1021.24
      direct lattice vectors                 reciprocal lattice vectors
     9.199064400 -0.001048700 -0.064213600     0.108940224  0.024800744  0.033047926
    -2.297354500 10.069997100  0.016064400     0.000314129  0.099307357  0.043379475
    -2.252913500 -4.815538600 11.040385300     0.000633166 -0.000000251  0.090705644

 POSITION                                       TOTAL-FORCE (eV/Angst)
 -----------------------------------------------------------------------------------
      4.19372      4.15660      3.63516        -0.000767      0.000408      0.000201
      1.53458      0.31926      0.60527        -0.000202      0.000017     -0.000513
     -1.51565      8.14628      3.07763        -0.000174     -0.000240      0.000574
      4.96799      4.38714      0.06291         0.000544      0.000504     -0.000090
     -0.40586      1.04510     10.83729        -0.000169      0.000383     -0.000058
      6.24899     -2.82853      7.91241         0.000645      0.000553     -0.000513
      3.10186      4.79323     10.40844        -0.000379     -0.000430     -0.000552
      0.47154      1.01065      7.54298         0.000175      0.000024     -0.000432
     -2.71513      2.52593      7.22956        -0.000376      0.000001     -0.000007
      3.91395     -1.19283      4.27801         0.000173      0.000468      0.000668
      0.79688      6.54175      6.61731        -0.000119     -0.000398      0.000935
      7.31987      2.58082      3.73173         0.000500     -0.000034      0.000695
      4.98820      0.95802      1.64529        -0.000224      0.000333      0.000338
      0.83073      5.39401      3.25136         0.000138      0.000258      0.000400
     -0.77672      3.14059      0.35951        -0.000223     -0.000165     -0.000300
      4.19358      7.49499      2.03191         0.000264     -0.000629     -0.000214
      0.36320     -2.24493      8.94963        -0.000191      0.000184     -0.000320
      5.41149      2.10082     10.53925        -0.000016      0.000318     -0.000255
      3.88982     -0.01926      7.69031        -0.000041     -0.000188     -0.000247
     -0.37777      4.25973      9.39055         0.000165     -0.000040     -0.000462
      7.33236     -0.63320      5.27660         0.000179      0.000306      0.000376
      3.13666      3.70163      7.00453         0.000039      0.000361     -0.000144
      1.58420      1.49021      4.10019        -0.000490      0.001088      0.001692
     -2.65564      5.90454      5.76359        -0.000073     -0.000357      0.000171
      3.38556      6.64335      5.10204         0.000330      0.000820      0.000165
      1.31192     -1.30975      5.89210        -0.000174     -0.000843     -0.000419
      1.04186      8.21400      1.44860         0.001099     -0.000505     -0.000906
     -2.13879      0.00033      8.66701        -0.000237      0.000175      0.001078
      8.16546      0.21615      2.17306        -0.000493     -0.001463     -0.000445
     -3.55155      4.94884      8.82057         0.000218      0.000393      0.000511
      2.21744      2.06020      9.67230         0.000386     -0.000761     -0.000889
      4.75118      1.58123      4.98014        -0.000334      0.000618      0.000642
      3.59620     -2.93257      9.54649        -0.000367     -0.001036     -0.000489
      6.80184      5.27901      2.32270         0.000704     -0.000251     -0.001097
      2.40005      3.20784      1.30592        -0.000848      0.000283      0.001091
     -0.06681      3.64618      6.03681         0.000338     -0.000157     -0.001186
 -----------------------------------------------------------------------------------
    total drift:                                0.001441      0.000164      0.000051
```

Strain 6 is ε₆ = 1.5%.

```
point 1
DAV:   8    -0.590049822429E+03    0.77249E-07   -0.16111E-05  3810   0.113E-02
   1 F= -.59004982E+03 E0= -.59004982E+03  d E =-.180597E-24
  in kB       0.02044     0.26618    -0.49122    -3.14905    -0.10094    -0.11386
  largest force 31.9 meV/Å
point 2
DAV:   8    -0.590051962359E+03    0.94509E-06   -0.58701E-07  2295   0.466E-03
   1 F= -.59005196E+03 E0= -.59005196E+03  d E =-.821930E-24
  in kB       0.07667    -0.01347    -0.38427    -2.66026     0.09117    -0.12911
  largest force 4.3 meV/Å
point 3
DAV:   5    -0.590051985387E+03    0.12598E-05   -0.12558E-05  3615   0.943E-03
   1 F= -.59005199E+03 E0= -.59005199E+03  d E =-.230109E-23
  in kB       0.06073     0.00424    -0.37422    -2.68583     0.09028    -0.12226
  largest force 2.9 meV/Å
point 4
DAV:   6    -0.590051959055E+03   -0.36521E-06   -0.33058E-06  2520   0.507E-03
   1 F= -.59005196E+03 E0= -.59005196E+03  d E =-.421622E-23
  in kB       0.05661     0.01967    -0.37228    -2.71504     0.06999    -0.10744
  largest force 6.1 meV/Å
point 5
DAV:  14    -0.590051986368E+03   -0.12769E-08   -0.11467E-08  1800   0.747E-04
   1 F= -.59005199E+03 E0= -.59005199E+03  d E =-.474404E-23
  in kB       0.06057     0.01290    -0.38002    -2.70206     0.07708    -0.11592
  largest force 2.0 meV/Å
point 6
DAV:  14    -0.590051986371E+03    0.10186E-09   -0.52238E-10  1800   0.183E-04
   1 F= -.59005199E+03 E0= -.59005199E+03  d E =-.564389E-23
  in kB       0.06060     0.01294    -0.37999    -2.70206     0.07708    -0.11593
  largest force 2.3 meV/Å
```

The last point's cell, positions and forces are:

```
  volume of cell :     1021.24
      direct lattice vectors                 reciprocal lattice vectors
     9.199092300  0.067944600  0.004779700     0.108512463  0.023986900  0.032230874
    -2.221838200 10.052766900 -0.001165800    -0.000756065  0.099313027  0.043377118
    -2.206349200 -4.831815300 11.024108600    -0.000047127  0.000000102  0.090700895

 POSITION                                       TOTAL-FORCE (eV/Angst)
 -----------------------------------------------------------------------------------
      4.24672      4.19243      3.66331        -0.000008     -0.000233     -0.000414
      1.54202      0.33103      0.61542         0.000074      0.000170      0.000069
     -1.43456      8.13371      3.06422         0.000018     -0.000017      0.000036
      5.00049      4.42445      0.10794        -0.000008     -0.000124      0.000224
     -0.32019      1.04550     10.83782         0.000084     -0.000089      0.000174
      6.29293     -2.78256      7.95583        -0.000127     -0.000075     -0.000211
      3.21561      4.81331     10.43174        -0.000099      0.000228      0.000193
      0.53708      1.01198      7.54449         0.000209      0.000094      0.000195
     -2.63900      2.51033      7.20988         0.000135      0.000269     -0.000261
      3.93740     -1.16276      4.31269        -0.000016     -0.000145     -0.000259
      0.89401      6.54503      6.62867        -0.000097     -0.000014     -0.000102
      7.37388      2.63565      3.78753        -0.000024      0.000214     -0.000277
      5.00658      0.99811      1.69135        -0.000091      0.000166     -0.000161
      0.88078      5.40568      3.26151        -0.000363     -0.000041     -0.000163
     -0.74626      3.12754      0.34053        -0.000057      0.000067      0.000264
      4.26862      7.52825      2.06052         0.000061      0.000319      0.000133
      0.40604     -2.24075      8.95325         0.000168      0.000267      0.000068
      5.49478      2.13883     10.57804        -0.000113     -0.000055      0.000210
      3.96068      0.01084      7.72295        -0.000081     -0.000183      0.000081
     -0.26397      4.25769      9.38753         0.000248      0.000258     -0.000022
      7.35777     -0.57453      5.33398        -0.000036     -0.000301     -0.000110
      3.21007      3.72701      7.03089        -0.000297     -0.000385      0.000171
      1.64159      1.50010      4.11008         0.000069      0.000456     -0.000305
     -2.56408      5.88253      5.73566         0.000291      0.000252     -0.000194
      3.48051      6.67214      5.13607        -0.000052     -0.002242     -0.000465
      1.33817     -1.30339      5.89106         0.000456      0.000803     -0.000035
      1.12488      8.22654      1.46917         0.000108     -0.000452      0.000672
     -2.07280     -0.01243      8.66335        -0.000164      0.000035      0.000441
      8.17321      0.27325      2.22333        -0.000142      0.000519     -0.000742
     -3.44480      4.91990      8.80165         0.000170      0.000015      0.000199
      2.30377      2.07255      9.67614        -0.000843      0.000458      0.000696
      4.80301      1.62346      5.03049         0.000476     -0.000435     -0.000037
      3.64426     -2.90535      9.56923        -0.000122      0.000045      0.000087
      6.85860      5.32840      2.36273         0.000019     -0.000124     -0.000081
      2.43005      3.22565      1.33190         0.000073      0.000261      0.000038
      0.00787      3.64650      6.02745         0.000081      0.000022     -0.000110
 -----------------------------------------------------------------------------------
    total drift:                                0.001644      0.000382      0.001172
```

Strain 6 reversed is ε₆ = −1.5%.

```
point 1
DAV:   8    -0.590049996532E+03   -0.23258E-06   -0.14710E-05  3735   0.110E-02
   1 F= -.59005000E+03 E0= -.59005000E+03  d E =-.740204E-22
  in kB      -0.24679    -0.47229     0.17468     3.10728     0.07630     0.11364
  largest force 27.3 meV/Å
point 2
DAV:   8    -0.590052063272E+03    0.15336E-05   -0.15684E-06  2415   0.563E-03
   1 F= -.59005206E+03 E0= -.59005206E+03  d E =-.370386E-20
  in kB      -0.35360    -0.27625     0.02773     2.62824    -0.10681     0.11384
  largest force 3.8 meV/Å
point 3
DAV:   6    -0.590052088302E+03   -0.27186E-06   -0.22433E-06  2130   0.697E-03
   1 F= -.59005209E+03 E0= -.59005209E+03  d E =-.169068E-19
  in kB      -0.34594    -0.29177     0.03342     2.66564    -0.09759     0.11367
  largest force 2.1 meV/Å
point 4
DAV:   5    -0.590052088459E+03   -0.24702E-08   -0.89856E-08  1800   0.183E-03
   1 F= -.59005209E+03 E0= -.59005209E+03  d E =-.388039E-19
  in kB      -0.34662    -0.29200     0.03230     2.66522    -0.09750     0.11359
  largest force 1.0 meV/Å
```

The last point's cell, positions and forces are:

```
  volume of cell :     1021.24
      direct lattice vectors                 reciprocal lattice vectors
     9.199108100 -0.070042000  0.004779700     0.108884495  0.025617377  0.032230875
    -2.372888200 10.087227300 -0.001165800     0.000733630  0.099312860  0.043377119
    -2.134116200 -4.799261900 11.024108600    -0.000047131 -0.000000605  0.090700895

 POSITION                                       TOTAL-FORCE (eV/Angst)
 -----------------------------------------------------------------------------------
      4.17848      4.12820      3.66876        -0.000067     -0.000119      0.000230
      1.53531      0.31041      0.61600        -0.000567      0.000330      0.000013
     -1.55387      8.15454      3.06754         0.000416     -0.000493      0.000220
      4.94331      4.34996      0.09944        -0.000002      0.000553      0.000023
     -0.33305      1.04897     10.84059         0.000380      0.000036     -0.000215
      6.33808     -2.86951      7.95628         0.000107      0.000389      0.000060
      3.13739      4.76876     10.43137        -0.000573     -0.000212     -0.000300
      0.52274      1.00491      7.54276        -0.000233      0.000476      0.000308
     -2.68823      2.54523      7.20953        -0.000172     -0.000636     -0.000214
      3.95856     -1.21871      4.30912         0.000652      0.000246     -0.000105
      0.79930      6.53033      6.62964         0.000311     -0.000453      0.000061
      7.33373      2.52464      3.78110        -0.000163      0.000133      0.000198
      4.99196      0.93076      1.68520        -0.000145     -0.000292      0.000062
      0.81098      5.39516      3.25987        -0.000087      0.000003      0.000341
     -0.79706      3.14477      0.34581         0.000175      0.000151     -0.000263
      4.15255      7.45479      2.06476         0.000109      0.000143      0.000001
      0.45714     -2.24575      8.95489        -0.000351     -0.000301     -0.000215
      5.47754      2.06999     10.58001        -0.000233     -0.000176     -0.000223
      3.94248     -0.05582      7.72007         0.000258      0.000222      0.000063
     -0.34995      4.25475      9.38471        -0.000157      0.000102      0.000163
      7.38647     -0.68383      5.33014        -0.000151     -0.000401     -0.000331
      3.16345      3.67981      7.03135        -0.000131      0.000119     -0.000083
      1.60385      1.46744      4.11306         0.000203      0.000266      0.000229
     -2.65512      5.91394      5.74252        -0.000051      0.000033      0.000208
      3.37809      6.63443      5.12550        -0.000016      0.000153      0.000519
      1.36507     -1.34063      5.90777         0.000212     -0.000217     -0.000149
      0.99414      8.22409      1.45304         0.000650     -0.000342      0.000408
     -2.08040      0.02959      8.65897         0.000024     -0.000555      0.000115
      8.17766      0.13516      2.23919        -0.000377      0.000236     -0.000612
     -3.51991      4.99067      8.79094        -0.000637     -0.000032      0.000247
      2.28190      2.03001      9.68175        -0.000230      0.000373     -0.000323
      4.76594      1.55930      5.02103         0.000388     -0.000180     -0.000002
      3.68868     -2.97058      9.57776         0.000596     -0.000496     -0.000656
      6.78601      5.21847      2.36784        -0.000338      0.000578      0.000277
      2.37585      3.19831      1.33036         0.000375     -0.000444     -0.000217
     -0.04213      3.63548      6.02973        -0.000173      0.000803      0.000161
 -----------------------------------------------------------------------------------
    total drift:                                0.001811     -0.000905      0.001325
```

### From the stresses to their changes

With a finite basis, VASP's normal stresses carry an offset, which its energies don't, and which falls as one over the volume. It can be read from any strain that changes the volume, provided that both its cells settled and stayed in the same state. Between the two signs, Simpson's rule gives the work per volume as (σ₊ + 4σ₀ + σ₋)·ε/3, and the excess of that over the rise in energy per volume, divided by the change in relative volume, is the offset.

| strain | work (MPa) | rise in energy (MPa) | change in relative volume | offset (GPa) |
| --- | --- | --- | --- | --- |
| 1 | 0.31 | -0.28 | 0.020 | 0.029 |
| 2 | 0.29 | -0.28 | 0.020 | 0.028 |
| 3 | 0.25 | -0.34 | 0.020 | 0.030 |

Their median, 0.029 GPa, times the unstrained volume over the cell's own, is taken off every normal stress from here on. The values span 0.001 GPa. That leaves the unstrained cell with a stress of -0.005 -0.006 -0.007 0.000 0.001 0.000 GPa.

Strain 1. Less the offset, the relaxed stress is 0.606 0.251 0.217 0.021 0.022 -0.011 GPa, and the opposite strain's -0.672 -0.278 -0.243 -0.022 -0.028 0.016. Half their difference is 0.639 0.265 0.230 0.022 0.025 -0.014 GPa. From the first points, with the atoms clamped, it is 0.674 0.256 0.234 0.013 0.017 -0.009 GPa. The atoms relaxed away from where the strain put them. Taking half the difference between the two signs, the root mean square and the largest shift of each element are, in mÅ: Cl 4.5 and 6.2; Br 5.3 and 8.6; Sr 4.6 and 6.0; Ba 4.5 and 6.4.

Strain 2. Less the offset, the relaxed stress is 0.250 0.628 0.278 -0.002 0.012 -0.009 GPa, and the opposite strain's -0.279 -0.695 -0.315 0.004 -0.012 0.010. Half their difference is 0.265 0.662 0.297 -0.003 0.012 -0.010 GPa. From the first points, with the atoms clamped, it is 0.256 0.708 0.269 -0.021 0.012 -0.024 GPa. The atoms relaxed away from where the strain put them. Taking half the difference between the two signs, the root mean square and the largest shift of each element are, in mÅ: Cl 5.6 and 8.9; Br 7.2 and 14.7; Sr 8.4 and 11.1; Ba 5.1 and 6.2.

Strain 3. Less the offset, the relaxed stress is 0.217 0.282 0.596 0.017 -0.028 0.012 GPa, and the opposite strain's -0.243 -0.311 -0.670 -0.018 0.037 -0.016. Half their difference is 0.230 0.297 0.633 0.018 -0.032 0.014 GPa. From the first points, with the atoms clamped, it is 0.234 0.270 0.694 0.028 -0.012 0.023 GPa. The atoms relaxed away from where the strain put them. Taking half the difference between the two signs, the root mean square and the largest shift of each element are, in mÅ: Cl 4.0 and 6.9; Br 5.7 and 10.3; Sr 12.8 and 15.6; Ba 7.3 and 10.2.

Strain 4. Less the offset, the relaxed stress is 0.022 -0.022 0.010 0.269 0.044 -0.008 GPa, and the opposite strain's -0.043 -0.013 -0.042 -0.260 -0.040 0.010. Half their difference is 0.032 -0.004 0.026 0.265 0.042 -0.009 GPa. From the first points, with the atoms clamped, it is 0.019 -0.031 0.042 0.316 0.040 0.009 GPa. The atoms relaxed away from where the strain put them. Taking half the difference between the two signs, the root mean square and the largest shift of each element are, in mÅ: Cl 4.4 and 7.4; Br 6.1 and 8.9; Sr 11.1 and 15.5; Ba 7.8 and 9.3.

Strain 5. Less the offset, the relaxed stress is 0.027 0.008 -0.061 0.041 0.244 0.011 GPa, and the opposite strain's -0.049 -0.028 0.034 -0.043 -0.241 -0.013. Half their difference is 0.038 0.018 -0.048 0.042 0.243 0.012 GPa. From the first points, with the atoms clamped, it is 0.025 0.018 -0.018 0.040 0.291 0.011 GPa. The atoms relaxed away from where the strain put them. Taking half the difference between the two signs, the root mean square and the largest shift of each element are, in mÅ: Cl 5.4 and 9.0; Br 7.5 and 11.7; Sr 12.2 and 14.0; Ba 9.3 and 10.3.

Strain 6. Less the offset, the relaxed stress is -0.036 -0.031 0.009 -0.008 0.012 0.270 GPa, and the opposite strain's 0.005 0.000 -0.033 0.010 -0.011 -0.267. Half their difference is -0.020 -0.015 0.021 -0.009 0.011 0.268 GPa. From the first points, with the atoms clamped, it is -0.013 -0.037 0.033 0.009 0.011 0.313 GPa. The atoms relaxed away from where the strain put them. Taking half the difference between the two signs, the root mean square and the largest shift of each element are, in mÅ: Cl 3.6 and 6.2; Br 7.9 and 11.8; Sr 9.9 and 12.4; Ba 6.0 and 6.7.

### Checks

The energies give a second estimate of each strain's stiffness, ε·Cε/|ε|², which owes nothing to the stresses. It can be much noisier, since the number of plane waves changes in steps with the cell, and so is only a check against gross errors. The sag is the work done on a cell, by the trapezoid rule, less its rise in energy, as a mean over the two signs. It is near zero if the response is linear, and large if the atoms or electrons fell into another state.

| strain | stiffness from the stresses (GPa) | from the energies (GPa) | mean sag (meV/atom) | largest shift of an atom (mÅ) | largest stress that the fit misses (GPa) |
| --- | --- | --- | --- | --- | --- |
| 1 | 63.9 | 63.9 | 0.000 | 9.2 | 0.000 |
| 2 | 66.2 | 66.2 | 0.000 | 16.8 | 0.000 |
| 3 | 63.3 | 63.4 | -0.001 | 15.9 | 0.000 |
| 4 | 17.6 | 17.6 | 0.000 | 16.2 | 0.000 |
| 5 | 16.2 | 16.2 | -0.001 | 14.2 | 0.000 |
| 6 | 17.9 | 17.9 | 0.000 | 13.0 | 0.000 |

To test the k-mesh, strain 1's relaxed cells were calculated again on a 3×3×2 mesh, without relaxing further. Less the offset, the stress came out, in GPa, as:

```
strain 1          0.6048 0.2488 0.2147 0.0215 0.0218 -0.0114
strain 1 reversed -0.6738 -0.2810 -0.2452 -0.0224 -0.0284 0.0161
```

Divided by the strain's smallest component, 1%, the change in half their difference moves a constant by at most 0.03 GPa.

To test the strain's size, strain 6 was repeated at half of it.

For ε₆ = 0.75%, the points were:

```
point 1
DAV:   8    -0.590061129196E+03    0.58546E-07   -0.15000E-05  3765   0.112E-02
   1 F= -.59006113E+03 E0= -.59006113E+03  d E =-.111583E-25
  in kB      -0.12914     0.00071    -0.35593    -1.57074    -0.05147    -0.06297
  largest force 15.7 meV/Å
point 2
DAV:   7    -0.590061670071E+03   -0.61158E-06   -0.13820E-06  2430   0.575E-03
   1 F= -.59006167E+03 E0= -.59006167E+03  d E =-.140747E-22
  in kB      -0.10857    -0.14717    -0.31767    -1.32867     0.04559    -0.07434
  largest force 2.7 meV/Å
point 3
DAV:   5    -0.590061669268E+03   -0.23101E-07   -0.26208E-07  1845   0.311E-03
   1 F= -.59006167E+03 E0= -.59006167E+03  d E =-.211944E-21
  in kB      -0.11200    -0.14403    -0.31642    -1.33193     0.04567    -0.07355
  largest force 2.6 meV/Å
```

For ε₆ = −0.75%, the points were:

```
point 1
DAV:   8    -0.590061136453E+03    0.65411E-08   -0.15136E-05  3780   0.117E-02
   1 F= -.59006114E+03 E0= -.59006114E+03  d E =-.230548E-24
  in kB      -0.26052    -0.36618    -0.02200     1.55717     0.03751     0.05096
  largest force 14.0 meV/Å
point 2
DAV:   7    -0.590061653544E+03   -0.59016E-06   -0.11799E-06  2445   0.558E-03
   1 F= -.59006165E+03 E0= -.59006165E+03  d E =-.178458E-22
  in kB      -0.32437    -0.28059    -0.11309     1.32461    -0.04688     0.04591
  largest force 2.1 meV/Å
point 3
DAV:   5    -0.590061652956E+03   -0.13988E-07   -0.16287E-07  1875   0.245E-03
   1 F= -.59006165E+03 E0= -.59006165E+03  d E =-.103756E-21
  in kB      -0.32079    -0.28245    -0.11204     1.32755    -0.04780     0.04472
  largest force 2.2 meV/Å
```

Less the offset, the relaxed stress is -0.018 -0.015 0.002 -0.005 0.007 0.133 GPa, and the opposite strain's 0.003 -0.001 -0.018 0.005 -0.004 -0.133. Half their difference is -0.010 -0.007 0.010 -0.005 0.006 0.133 GPa. Doubled, that is -0.021 -0.014 0.020 -0.009 0.012 0.266 GPa, against the whole strain's -0.020 -0.015 0.021 -0.009 0.011 0.268. The difference has a part of 0.0002 GPa that is common to the three normal stresses, and at most 0.0024 GPa besides. The first is read as noise in the pressure, which any strain would have, and over a normal strain of 1% it is 0.02 GPa in a constant. The second holds noise as well as any curvature, and over the whole strain's smallest component, 1.5%, it is 0.16 GPa.

### The tensor

A least-squares fit of a tensor with the crystal's symmetry to all these stresses has 15 to spare. It leaves at most 0.04 GPa unexplained in a constant, and a standard deviation of 0.02 GPa. With the atoms relaxed it is, in GPa:

```
    63.9     26.5     23.0      2.2      2.5     -1.4
    26.5     66.2     29.7     -0.3      1.2     -1.0
    23.0     29.7     63.3      1.7     -3.2      1.4
     2.2     -0.3      1.7     17.6      2.8     -0.6
     2.5      1.2     -3.2      2.8     16.2      0.8
    -1.4     -1.0      1.4     -0.6      0.8     17.9
```

With the atoms clamped it is:

```
    67.4     25.6     23.4      1.3      1.7     -0.9
    25.6     70.8     27.0     -2.1      1.2     -2.5
    23.4     27.0     69.4      2.8     -1.2      2.2
     1.3     -2.1      2.8     21.1      2.7      0.6
     1.7      1.2     -1.2      2.7     19.4      0.8
    -0.9     -2.5      2.2      0.6      0.8     20.9
```

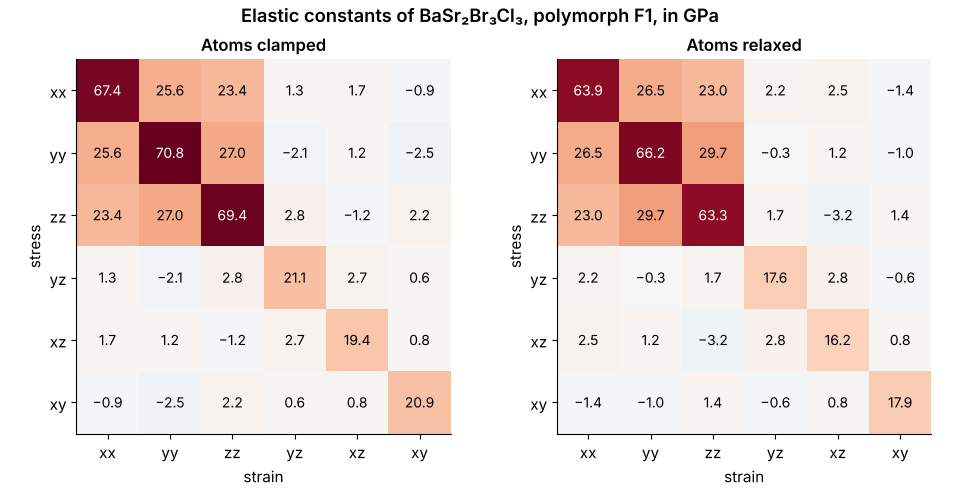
The elastic constants of polymorph F1 in GPa, with the atoms carried along by the strain (left) and after they relax (right). The atoms' own relaxation lowers the six diagonal constants by 5 to 17%.

The error bar of a constant is taken as the root of the summed squares of the fit's scatter, the change with the mesh and the change with the size of the strain, which is √(0.02² + 0.03² + 0.16²) = 0.17 GPa. A constant with an index of 1, 2 or 3 also has the noise in the pressure, which makes √(0.17² + 0.02²) = 0.17 GPa. It covers those alone, as far as the runs here test them. It leaves out the cutoff, the Fourier grids, the limit on forces, the stress left in the unstrained cell, the functional's error and the effect of temperature.

A crystal is mechanically stable if every strain costs energy, which needs all six eigenvalues to be positive in Kelvin's form, where each shear's row and column is multiplied by √2. They are 24.6, 35.5, 36.0, 38.0, 45.2 and 117.5 GPa. It is mechanically stable, since the tensor's least eigenvalue is 24.6 GPa, for a strain in the proportions ε₁ = −0.09, ε₂ = −0.25, ε₃ = 0.37, ε₄ = −0.66, ε₅ = 1, ε₆ = −0.37. This tests uniform strains only. The atoms relax within each strained cell's own size and symmetry, so an unstable vibration need not show.

### A polycrystal's moduli

The compliance is the tensor's inverse. In 1/TPa it is:

```
   19.96    -5.79    -4.71    -1.48    -3.43     1.66
   -5.79    21.11    -8.03     2.33    -2.75     1.55
   -4.71    -8.03    21.73    -2.79     6.25    -2.85
   -1.48     2.33    -2.79    58.98   -10.86     2.64
   -3.43    -2.75     6.25   -10.86    65.90    -4.14
    1.66     1.55    -2.85     2.64    -4.14    56.60
```

Voigt's bound gives every grain the same strain. With A = C₁₁ + C₂₂ + C₃₃ = 193.4, B = C₁₂ + C₁₃ + C₂₃ = 79.1 and D = C₄₄ + C₅₅ + C₆₆ = 51.7 GPa, the bulk modulus is (A + 2B)/9 = 39.1 GPa and the shear modulus (A − B + 3D)/15 = 18.0 GPa. Reuss's bound gives every grain the same stress. The same sums of the compliance are A′ = 62.81, B′ = -18.53 and D′ = 181.47 per TPa, so the bulk modulus is 1/(A′ + 2B′) = 38.8 GPa and the shear modulus 15/(4A′ − 4B′ + 3D′) = 17.2 GPa.

Hill's means of the two bounds are K = 39.0 GPa and G = 17.6 GPa. Young's modulus is then 9KG/(3K + G) = 45.9 GPa, and Poisson's ratio (3K − 2G)/(6K + 2G) = 0.304. The universal index of anisotropy comes from the ratios of the bounds, as 5 × 17.958/17.246 + 39.067/38.836 − 6 = 0.21, where an isotropic solid has 0.

Pugh's ratio K/G is 2.21. The larger it is, the more easily the crystal shears for its resistance to compression.

### How it depends on direction

Written with four indices, C_ijkl is the entry of Voigt's matrix, and S_ijkl is that of the compliance above, halved for each of its two pairs of indices that is a shear. Along a unit vector n, Young's modulus is 1/(S_ijkl n_i n_j n_k n_l), and the linear compressibility, by which a pressure shortens that direction, is S_ijkk n_i n_j. The shear modulus and Poisson's ratio also depend on a second direction at right angles, so the table has their ranges. The squares of the three sound speeds are the eigenvalues of C_ijkl n_j n_l over the density. The directions are those of the conventional cell.

| direction | Young's modulus (GPa) | linear compressibility (1/TPa) | shear modulus (GPa) | Poisson's ratio | sound speeds (km/s) |
| --- | --- | --- | --- | --- | --- |
| [1 0 0] | 50.1 | 9.47 | 14.8 to 18.2 | 0.22 to 0.31 | 1.91, 2.06, 3.87 |
| [0 1 0] | 48.6 | 7.32 | 15.1 to 18.6 | 0.27 to 0.37 | 1.92, 2.10, 3.95 |
| [0 0 1] | 49.1 | 9.45 | 13.5 to 18.4 | 0.13 to 0.41 | 1.80, 2.07, 3.88 |
| [1 1 0] | 43.3 | 8.15 | 18.0 to 20.6 | 0.20 to 0.45 | 2.05, 2.20, 3.81 |
| [1 −1 0] | 50.4 | 8.34 | 13.6 to 19.0 | 0.23 to 0.35 | 1.81, 2.12, 3.92 |
| [1 0 1] | 32.8 | 9.41 | 19.0 to 22.6 | 0.33 to 0.36 | 2.10, 2.30, 3.55 |
| [1 0 −1] | 44.6 | 9.49 | 17.8 to 18.8 | 0.22 to 0.35 | 2.04, 2.14, 3.77 |
| [0 1 1] | 46.7 | 8.04 | 16.2 to 18.5 | 0.25 to 0.38 | 1.99, 2.09, 3.88 |
| [0 1 −1] | 47.8 | 8.82 | 13.5 to 19.4 | 0.18 to 0.40 | 1.80, 2.14, 3.88 |
| [1 1 1] | 47.6 | 8.20 | 13.4 to 19.9 | 0.26 to 0.35 | 1.78, 2.17, 3.90 |
| [1 1 −1] | 48.7 | 9.04 | 15.6 to 18.3 | 0.24 to 0.32 | 1.96, 2.07, 3.86 |
| [1 −1 1] | 39.8 | 8.85 | 14.8 to 21.5 | 0.29 to 0.36 | 1.87, 2.25, 3.75 |
| [1 −1 −1] | 41.9 | 8.67 | 17.9 to 21.3 | 0.19 to 0.44 | 2.04, 2.24, 3.75 |

Over all directions, given as Cartesian unit vectors, Young's modulus runs from 32.8 GPa along (0.50, -0.33, 0.80) to 51.8 GPa along (0.98, -0.17, 0.10), and the linear compressibility runs from 6.84 per TPa along (-0.07, 0.91, 0.41) to 9.50 per TPa along (0.86, 0.26, -0.44). The shear modulus runs from 13.2 to 22.6 GPa, and Poisson's ratio from 0.12 to 0.49.

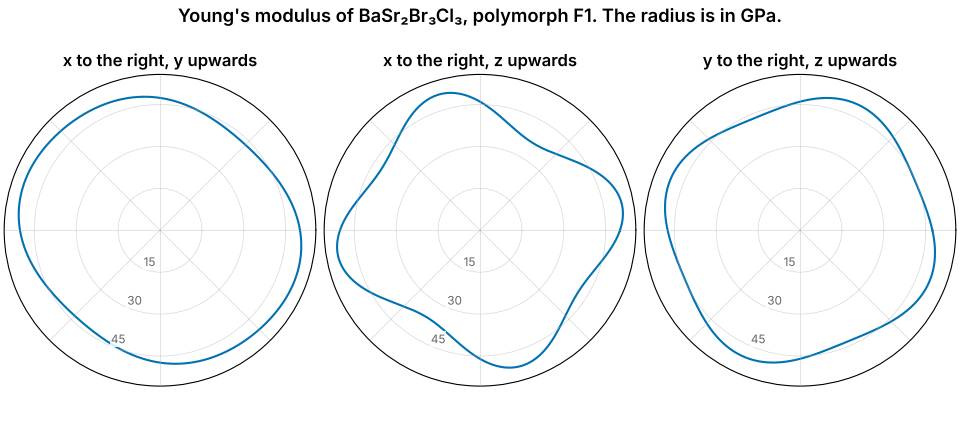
Young's modulus of polymorph F1 along each direction in the three Cartesian planes. An isotropic solid would give three equal circles. Over all directions, in these planes or not, it runs from 32.8 to 51.8 GPa.

### Sound and the Debye temperature

With the standard atomic masses, the cell's 2634.52 u in 1021.30 Å³ make a density ρ of 4.283 g/cm³. In a polycrystal the longitudinal speed is √((K + 4G/3)/ρ) = 3.817 km/s and the transverse √(G/ρ) = 2.027 km/s. With these as v_l and v_t, Debye's mean speed is v = [(2/v_t³ + 1/v_l³)/3]^(−1/3) = 2.265 km/s. Averaging the single crystal's own 1/v³ over directions gives 2.259 km/s instead. With 36 atoms in the cell, Debye's wave number is k_D = (6π² N/V)^(1/3) = 1.2780 per Å, and the Debye temperature is ħ k_D v/k_B = 221 K. It governs the lattice's heat capacity at low temperatures, and ignores the optical branches.

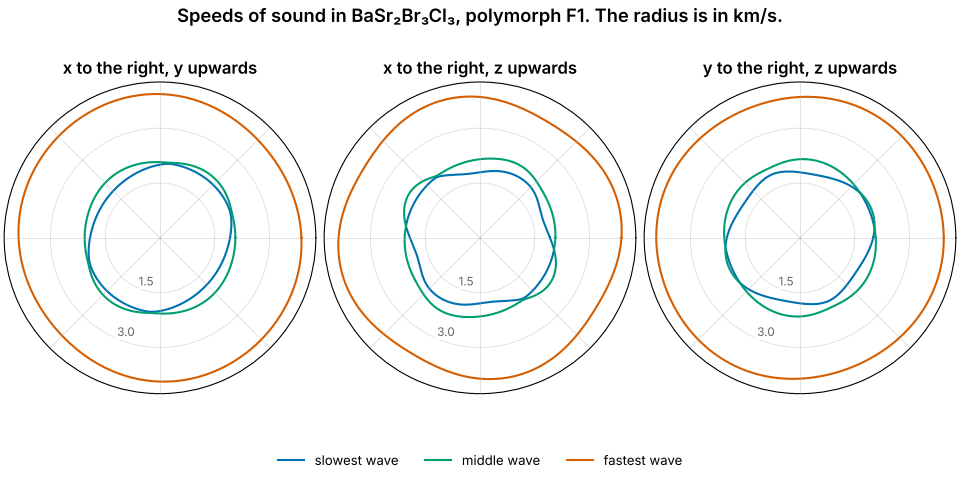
The phase speeds of the three sound waves of polymorph F1 along each direction in the three Cartesian planes. In these planes the slowest falls to 1.77 km/s, and the fastest reaches 3.95 km/s.

For error bars, the working above was repeated on 1,000 tensors. In each, every independent constant was shifted by a Gaussian draw with a standard deviation of 0.17 GPa. The noise in the pressure, 0.02 GPa, was drawn once for all the constants whose indices are both at most 3, and separately for each that has one such index. Half the range that holds the middle 68% of the results gives K = 39.0 ± 0.1 GPa, G = 17.6 ± 0.1 GPa, a Young's modulus of 45.9 ± 0.2 GPa, a Poisson's ratio of 0.304 ± 0.001, a longitudinal speed of 3.817 ± 0.003 km/s, a transverse speed of 2.027 ± 0.004 km/s and a Debye temperature of 221.1 ± 0.4 K. These leave out the uncertainty of Hill's mean itself, which the bounds put within ±0.1 GPa for K and ±0.4 GPa for G.

### Films

A film that is held to a substrate has an equal strain e in its plane and no stress on its faces. Its energy per volume is M e², where M is the plane's biaxial modulus, and its strain along the normal is proportional to e. The tensor gives these for the low-index planes:

| plane | biaxial modulus (GPa) | normal strain over e | energy at a misfit of 2% (meV/atom) |
| --- | --- | --- | --- |
| (1 0 0) | 75.0 | -0.76 | 5.3 |
| (0 1 0) | 59.1 | -0.88 | 4.2 |
| (0 0 1) | 68.3 | -0.85 | 4.8 |
| (1 1 0) | 65.9 | -0.83 | 4.7 |
| (1 0 1) | 63.1 | -0.95 | 4.5 |
| (1 0 −1) | 66.6 | -0.94 | 4.7 |
| (1 −1 0) | 69.9 | -0.79 | 5.0 |
| (0 1 1) | 63.7 | -0.83 | 4.5 |
| (0 1 −1) | 68.7 | -0.80 | 4.9 |
| (1 1 1) | 67.1 | -0.81 | 4.8 |
| (1 1 −1) | 63.7 | -0.91 | 4.5 |
| (1 −1 1) | 59.7 | -1.02 | 4.2 |
| (1 −1 −1) | 62.0 | -0.92 | 4.4 |

### How far to trust it

These are the constants of a perfect crystal at 0 K without vibrations. Warming usually softens a crystal, and pores soften a polycrystal much more. No error bar here covers the functional's own error. The cell has no centre of inversion, so a strain may polarise it. These constants are at zero electric field, and the sound speeds leave out the stiffening that such a polarisation would bring.

## Ideal strength of BaSr2Br3Cl3, polymorph F1

The ideal strength is the highest stress that a perfect crystal bears before it gives way. A real one fails at its flaws far sooner, but the ideal strength sets the limit, and shows which bonds go first and whether shear or tension is the easier way to fail.

This polymorph has several orderings, and the values are for one of them: F1-22, 36 atoms in P1, standing for 92% of the weight at 300 K.

The settings and the unstrained structure are those of the elastic constants: VASP with plane waves up to 600 eV and r²SCAN+rVV10, in a cell of 36 atoms with a 2×2×2 k-mesh. There is no spin polarisation or spin–orbit coupling. A load is applied in steps, each to the last one's relaxed cell. One strain is imposed, and the other five and the atoms relax until those stresses match the unstrained cell's, to forces under 10 meV/Å, or 20 after eight points. A relaxation starts from a guess in the open learned potential PET-OMat, where that stays near the start. That guess could break a bond too soon, so where the stress falls by over 3% straight after its highest, the step is done again without it. A load ends once its stress has fallen by about 2% from its highest, or after twelve steps, or at a step that doesn't settle. So only the first peak is found, which may be a slip or a change of structure rather than a fracture. The first pull is across the most widely spaced planes. The shear slides the most widely spaced planes along their shortest repeat, in one sense only. The cell keeps whatever symmetry the load leaves it, so a weaker way of failing that breaks that symmetry, or needs a larger cell, would be missed. The numbers of k-points and of points in the Fourier grids stay as they were, so along a stretch the k-mesh gets finer and the grids coarser.

For each point the listings have VASP's last cycle, its energy in eV and its stress, and then the largest force. The stress is in kbar, in the order xx, yy, zz, xy, yz, zx, and is positive in compression. In the tables it is multiplied by −0.1 and resolved on the load. It is the true stress, and the strain is the engineering one. Normal stresses first have the finite basis's offset taken off, which is 0.029 GPa, with tension positive, times the unstrained volume over the cell's own. The unstrained cell keeps a stress of -0.005 -0.006 -0.007 0.000 0.001 0.000 GPa, with tension positive and in the order xx, yy, zz, yz, xz, xy. Indices are the conventional cell's, and Cartesian directions refer to the frame that has x along a and y in the plane of a and b. The unstrained cell's last point was:

```
DAV:   5    -0.590064862976E+03   -0.43219E-08   -0.26124E-08  1800   0.110E-03
   1 F= -.59006486E+03 E0= -.59006486E+03  d E =-.876568E-19
  in kB      -0.24716    -0.23567    -0.22569    -0.00214    -0.00432    -0.00817
```

Gaps are followed on the k-mesh alone, whose points are in the calculated cell's reciprocal vectors, so the true one may be smaller.

The levels, in eV, are:

```
on the mesh  k = 0.0000 0.0000 0.0000  highest filled 1.5202  lowest empty 6.5643
```

The gap is 6.5643 − 1.5202 = 5.0441 eV.

### The pull across (0 0 1)

In Cartesian axes the pull is along (0.00, 0.00, 1.00). Each step adds a strain of 4% to the last cell. At step 5 the stress fell when the relaxation started from the guess, so that run is set aside, and from that step on the listings are of runs without one.

Step 1:

```
point 1
DAV:   9    -0.589859830586E+03    0.75751E-06   -0.39815E-06  2910   0.701E-03
   1 F= -.58985983E+03 E0= -.58985983E+03  d E =-.891685E-35
  in kB       0.47366     0.64373   -14.91243    -0.09339    -0.06323     0.00829
  largest force 18.7 meV/Å
point 2
DAV:  10    -0.589860936914E+03   -0.54838E-06   -0.14038E-06  2160   0.791E-03
   1 F= -.58986094E+03 E0= -.58986094E+03  d E =-.409204E-26
  in kB      -0.25371    -0.24660   -15.42034    -0.00835    -0.00414     0.00675
  largest force 3.1 meV/Å
```

The last point's cell, positions and forces are:

```
  volume of cell :     1038.97
      direct lattice vectors                 reciprocal lattice vectors
     9.132050015 -0.014442641  0.048174013     0.109383527  0.025400718  0.030535385
    -2.295245521  9.926219413 -0.035075712    -0.000061708  0.100877225  0.041940685
    -2.093530819 -4.768368444 11.465968808    -0.000459761  0.000201874  0.087214618

 POSITION                                       TOTAL-FORCE (eV/Angst)
 -----------------------------------------------------------------------------------
      4.17914      4.08705      3.83618        -0.000338     -0.000186      0.002567
      1.53550      0.29326      0.65822        -0.000857      0.000912     -0.000926
     -1.48518      8.03358      3.14532        -0.000354     -0.000260      0.001159
      4.94208      4.31774      0.11467        -0.000261      0.001075     -0.001819
     -0.25362      1.01601     11.27908        -0.000271      0.001424     -0.000811
      6.32485     -2.80652      8.31926         0.000060     -0.000066     -0.001250
      3.18778      4.66251     10.84311        -0.000907     -0.000256      0.001226
      0.55354      0.95905      7.83059         0.000616     -0.000031     -0.000362
     -2.61731      2.48518      7.49772         0.000643     -0.000294     -0.001438
      3.94886     -1.16786      4.51196        -0.000145     -0.001088      0.001714
      0.86804      6.44568      6.88240         0.000350     -0.001004      0.000147
      7.30417      2.51385      3.96634         0.001685     -0.000713     -0.000511
      4.97906      0.94829      1.71702         0.002439     -0.000629     -0.001264
      0.82824      5.32030      3.38139        -0.000063      0.000310      0.000995
     -0.77141      3.05725      0.35886        -0.000947     -0.000803     -0.000539
      4.17113      7.36369      2.20515         0.000905      0.000085     -0.000542
      0.46889     -2.23212      9.35592        -0.000447      0.000263     -0.000961
      5.49775      2.02263     11.00741        -0.001413      0.000570     -0.001000
      3.96346     -0.05403      8.05462         0.000525     -0.000303     -0.000353
     -0.26753      4.14907      9.70269        -0.000104     -0.000419     -0.001190
      7.34746     -0.62577      5.58311         0.000583      0.000269      0.000544
      3.18939      3.64883      7.31344        -0.000340      0.000038      0.000409
      1.63620      1.46172      4.28773        -0.001559     -0.000263      0.002621
     -2.56969      5.80455      5.92261         0.000042      0.000682      0.000622
      3.44972      6.56302      5.38865         0.000201      0.001156      0.000394
      1.34234     -1.32769      6.07471         0.000042      0.000462      0.000085
      1.08087      8.10625      1.56132         0.000670     -0.000564      0.000233
     -2.00409      0.00738      9.04943        -0.000882     -0.000669     -0.000234
      8.09076      0.17869      2.29623        -0.000344      0.000597      0.001108
     -3.39624      4.87698      9.17978         0.000471     -0.000198     -0.000695
      2.31805      1.95870      9.99427         0.000427      0.000192     -0.001818
      4.77796      1.57908      5.31314        -0.000955     -0.001454      0.001357
      3.67623     -2.93821      9.93782         0.000318      0.000406     -0.000387
      6.75937      5.16204      2.44997         0.001349      0.000511      0.000335
      2.39826      3.17134      1.42187        -0.001896     -0.000605      0.000628
     -0.00618      3.56520      6.23289         0.000756      0.000853     -0.000043
 -----------------------------------------------------------------------------------
    total drift:                                0.000896      0.002126      0.000243
```

The levels, in eV, are:

```
on the mesh  k = 0.0000 0.0000 0.0000  highest filled 1.3996  lowest empty 6.5424
```

The gap is 6.5424 − 1.3996 = 5.1428 eV.

Step 2:

```
point 1
DAV:   9    -0.589346535394E+03    0.11948E-05   -0.46517E-06  2880   0.887E-03
   1 F= -.58934654E+03 E0= -.58934654E+03  d E =-.297981E-20
  in kB       0.51683     0.59515   -23.25495    -0.08530    -0.06187     0.10572
  largest force 11.5 meV/Å
point 2
DAV:  10    -0.589347615618E+03    0.99604E-07   -0.96889E-07  2160   0.708E-03
   1 F= -.58934762E+03 E0= -.58934762E+03  d E =-.300581E-17
  in kB      -0.23838    -0.25118   -23.78905     0.00372    -0.01211    -0.00641
  largest force 3.7 meV/Å
```

The last point's cell, positions and forces are:

```
  volume of cell :     1058.92
      direct lattice vectors                 reciprocal lattice vectors
     9.098783013  0.007578474  0.081073700     0.109624235  0.025669712  0.029088737
    -2.263055804  9.758330641 -0.082773415    -0.000448458  0.102718012  0.040728131
    -2.056915298 -4.741687373 11.936080680    -0.000747713  0.000537964  0.083864453

 POSITION                                       TOTAL-FORCE (eV/Angst)
 -----------------------------------------------------------------------------------
      4.17030      4.00962      3.99826        -0.000568     -0.000473      0.000816
      1.55500      0.24635      0.71672         0.000721     -0.001108     -0.000575
     -1.48002      7.91152      3.20306         0.000034      0.001356      0.000139
      4.94155      4.28037      0.11382         0.000165      0.000845     -0.001173
     -0.19490      1.01098     11.74263         0.000201      0.000646     -0.001056
      6.35563     -2.80849      8.71969         0.000391     -0.001004     -0.000276
      3.20396      4.51953     11.24402         0.000391     -0.000297     -0.001117
      0.59386      0.86597      8.11278         0.000179     -0.000070     -0.000213
     -2.57738      2.44078      7.80270        -0.000236      0.000644      0.000326
      3.97176     -1.13499      4.72904         0.000218     -0.000681      0.001384
      0.88890      6.35886      7.11760         0.000233      0.001156      0.000823
      7.27454      2.42642      4.13407        -0.000173     -0.000636      0.001682
      4.97394      0.93885      1.68126         0.000135     -0.000371      0.000258
      0.80968      5.21733      3.48600        -0.000074      0.000511      0.001195
     -0.75726      2.97132      0.38733        -0.001007     -0.001029     -0.000514
      4.17989      7.25071      2.37716        -0.000919      0.000262      0.000688
      0.46793     -2.23135      9.87905        -0.000159      0.000150     -0.001721
      5.51035      1.92961     11.41953         0.000656     -0.000232     -0.001947
      4.01816     -0.07702      8.41318        -0.000142     -0.000170     -0.000152
     -0.19383      4.03194      9.93241         0.000611     -0.000344     -0.001513
      7.31834     -0.60634      5.93240        -0.001469      0.000178      0.001359
      3.18813      3.58366      7.57266        -0.000934     -0.000108      0.000036
      1.66609      1.44399      4.47026         0.000765     -0.000341      0.001591
     -2.51321      5.68803      6.05402         0.001271      0.000794      0.000995
      3.50377      6.44399      5.67749        -0.000776     -0.001211      0.001457
      1.32666     -1.31426      6.18518        -0.000093      0.001166     -0.000615
      1.13600      7.95780      1.72423        -0.000074     -0.001837      0.000162
     -1.93300     -0.01771      9.42867        -0.000400     -0.000190     -0.003661
      8.03404      0.20262      2.28943        -0.000010      0.000601     -0.000155
     -3.30603      4.73257      9.63616         0.001779     -0.001179      0.000400
      2.33491      1.85562     10.30223         0.000041      0.000238      0.000871
      4.79505      1.58310      5.62980        -0.000812     -0.000764     -0.000136
      3.67855     -2.91391     10.30078         0.000351      0.000829      0.000459
      6.72546      5.04972      2.53153         0.000218      0.001025      0.000392
      2.41724      3.14346      1.48581        -0.000692      0.000245     -0.000852
      0.00343      3.47024      6.44174         0.000179      0.001400      0.000646
 -----------------------------------------------------------------------------------
    total drift:                               -0.001613     -0.002487     -0.000930
```

The levels, in eV, are:

```
on the mesh  k = 0.0000 0.0000 0.0000  highest filled 1.2691  lowest empty 6.5236
```

The gap is 6.5236 − 1.2691 = 5.2545 eV.

Step 3:

```
point 1
DAV:   9    -0.588692223413E+03    0.47426E-06   -0.47475E-06  3075   0.813E-03
   1 F= -.58869222E+03 E0= -.58869222E+03  d E =-.135161E-15
  in kB       0.33056     0.42449   -26.07359    -0.17001     0.02616     0.21978
  largest force 14.2 meV/Å
point 2
DAV:   7    -0.588693454351E+03   -0.11780E-05   -0.17560E-05  4155   0.152E-02
   1 F= -.58869345E+03 E0= -.58869345E+03  d E =-.250708E-13
  in kB      -0.23326    -0.25742   -26.51088     0.01323    -0.01496    -0.03348
  largest force 3.5 meV/Å
```

The last point's cell, positions and forces are:

```
  volume of cell :     1081.45
      direct lattice vectors                 reciprocal lattice vectors
     9.098020573  0.072216587  0.120016420     0.109345647  0.025534817  0.027721316
    -2.193008205  9.569270128 -0.164265682    -0.001358957  0.104874873  0.039912161
    -2.041901288 -4.760413569 12.439139014    -0.001072944  0.001138563  0.080651015

 POSITION                                       TOTAL-FORCE (eV/Angst)
 -----------------------------------------------------------------------------------
      4.18658      3.92942      4.14830        -0.000517     -0.000343      0.000939
      1.60081      0.19750      0.79019         0.000267     -0.000336      0.000026
     -1.45150      7.77627      3.22181         0.000214     -0.000304     -0.000212
      4.98450      4.27767      0.12044         0.000579      0.000534     -0.000577
     -0.13699      1.02167     12.24221         0.000253      0.000148     -0.002077
      6.43191     -2.84995      9.16596        -0.001312     -0.000744      0.000066
      3.25951      4.37156     11.62462        -0.000553     -0.000049     -0.001256
      0.67728      0.72794      8.40475         0.000533      0.000542     -0.000498
     -2.55057      2.41811      8.09021         0.000621      0.000458     -0.001024
      4.02685     -1.13896      4.98946         0.001143     -0.001446      0.000633
      0.90231      6.25696      7.35691        -0.000471      0.000949      0.000383
      7.29235      2.28258      4.29609        -0.000224     -0.001297      0.003276
      4.98110      0.95383      1.64949        -0.000359     -0.000700      0.000414
      0.80631      5.08546      3.58401         0.000169      0.000575      0.000914
     -0.72816      2.89227      0.42749        -0.001106     -0.000649      0.000303
      4.25430      7.15275      2.50674         0.000514      0.000798     -0.002506
      0.46334     -2.23139     10.49160        -0.000354     -0.000404     -0.001017
      5.54811      1.81508     11.78349         0.000184      0.000269     -0.001526
      4.12472     -0.10102      8.80712         0.000458      0.000400     -0.000200
     -0.06895      3.88996     10.13254        -0.000209     -0.000351     -0.001432
      7.28795     -0.58800      6.42398         0.000276      0.000232      0.001963
      3.17675      3.49351      7.78091         0.001002      0.000708     -0.000998
      1.73930      1.40609      4.67538         0.000184     -0.001045      0.001786
     -2.42956      5.51987      6.04705        -0.000465      0.001665      0.000632
      3.58198      6.27109      6.01320        -0.000918     -0.000133     -0.000141
      1.30468     -1.31643      6.27290        -0.000089      0.000283     -0.000210
      1.24499      7.81372      1.91301        -0.000980      0.000509      0.002080
     -1.86745     -0.06842      9.72381         0.000770      0.001174      0.001067
      8.00948      0.24477      2.23111        -0.000350     -0.001465      0.000360
     -3.16737      4.53016     10.15645        -0.000034     -0.000497      0.000146
      2.36478      1.73016     10.66235         0.000106     -0.000926     -0.002031
      4.84099      1.57898      5.91968         0.000646      0.000234      0.000554
      3.69784     -2.87680     10.69017        -0.001258      0.000230     -0.000590
      6.73381      4.93314      2.65476        -0.000164      0.000280      0.001479
      2.45446      3.14665      1.51156         0.000482      0.001028     -0.000884
      0.02888      3.33769      6.65436         0.000958     -0.000327      0.000158
 -----------------------------------------------------------------------------------
    total drift:                                0.002574      0.001927      0.002825
```

The levels, in eV, are:

```
on the mesh  k = 0.0000 0.0000 0.0000  highest filled 1.1081  lowest empty 6.3615
```

The gap is 6.3615 − 1.1081 = 5.2534 eV.

Step 4:

```
point 1
DAV:   9    -0.587971454891E+03    0.61293E-06   -0.30856E-06  2670   0.884E-03
   1 F= -.58797145E+03 E0= -.58797145E+03  d E =-.176637E-28
  in kB       0.33410     0.19037   -27.32267     0.00556    -0.06583    -0.03847
  largest force 17.2 meV/Å
point 2
DAV:   8    -0.587972739801E+03    0.17651E-05   -0.20860E-06  2520   0.651E-03
   1 F= -.58797274E+03 E0= -.58797274E+03  d E =-.636704E-22
  in kB      -0.24856    -0.24516   -27.54209    -0.00539    -0.01393     0.00572
  largest force 9.9 meV/Å
```

The last point's cell, positions and forces are:

```
  volume of cell :     1103.63
      direct lattice vectors                 reciprocal lattice vectors
     9.082602756  0.134036148  0.188543928     0.109184329  0.025397856  0.026083492
    -2.122779334  9.394777639 -0.261965447    -0.002393529  0.106995428  0.039238714
    -1.980168064 -4.797122147 12.959918791    -0.001636821  0.001793259  0.077574661

 POSITION                                       TOTAL-FORCE (eV/Angst)
 -----------------------------------------------------------------------------------
      4.19717      3.89234      4.35048         0.000434     -0.001945      0.001475
      1.65105      0.15199      0.84767        -0.000201     -0.000830      0.000509
     -1.40130      7.64382      3.26679         0.000476      0.000255      0.000409
      5.04289      4.25170      0.11996         0.000758      0.002246     -0.000531
     -0.01900      1.05431     12.83384         0.001822      0.002545      0.001017
      6.51927     -2.88774      9.62876        -0.000862     -0.000634     -0.001723
      3.34286      4.23835     12.04957         0.000391     -0.001795     -0.000864
      0.77827      0.59327      8.70362        -0.000610      0.000828     -0.002406
     -2.51384      2.38849      8.34532         0.000137     -0.001116     -0.000594
      4.11443     -1.19585      5.28487        -0.001578      0.000208      0.003678
      0.92476      6.12109      7.62013        -0.000506      0.000232     -0.000625
      7.33755      2.15561      4.49905        -0.000716     -0.000658      0.001863
      4.98711      1.01128      1.77803        -0.001250     -0.005836     -0.007946
      0.81235      4.95525      3.68301         0.001132      0.001693      0.002460
     -0.68578      2.82761      0.50749         0.000116     -0.000764      0.000226
      4.34401      7.04757      2.53160        -0.000592     -0.002123     -0.002865
      0.49336     -2.20542     11.05762        -0.000810      0.000664     -0.000909
      5.63592      1.68713     12.10516        -0.000513     -0.000631     -0.000880
      4.20055     -0.15824      9.19397        -0.000764      0.000220     -0.001221
      0.05562      3.72241     10.40068         0.003777      0.004722      0.005268
      7.30043     -0.57645      6.83867         0.002293      0.003898      0.003317
      3.19008      3.38617      8.01517         0.000054      0.000286     -0.001387
      1.84923      1.33978      4.92078        -0.001784     -0.002352      0.002097
     -2.33583      5.33967      6.10369        -0.000291      0.000395      0.000208
      3.66396      6.09986      6.38749        -0.001046      0.000855     -0.002877
      1.33246     -1.35289      6.43259        -0.000182     -0.000608     -0.000027
      1.34916      7.71899      2.08963         0.000959      0.001281      0.001864
     -1.81244     -0.12995      9.90841        -0.001940     -0.001900     -0.003299
      8.00137      0.26424      2.26594         0.000253      0.000017      0.000400
     -3.00464      4.34814     10.62996        -0.000012     -0.000694     -0.000955
      2.41704      1.58982     11.10526         0.000189      0.000315     -0.000982
      4.89406      1.56578      6.16144         0.000121     -0.001210      0.001817
      3.73502     -2.87551     11.10717         0.000693      0.000179      0.001449
      6.74123      4.81238      2.83339         0.000166      0.000606      0.002091
      2.48389      3.17757      1.52323         0.000971      0.001778      0.000334
      0.08129      3.19209      6.88514        -0.001084     -0.000130     -0.000393
 -----------------------------------------------------------------------------------
    total drift:                                0.000280     -0.000642     -0.002401
```

The levels, in eV, are:

```
on the mesh  k = 0.0000 0.5000 0.5000  highest filled 1.0658  lowest empty 6.4304
on the mesh  k = 0.0000 0.0000 0.0000  highest filled 1.0433  lowest empty 6.1469
```

The gap is 6.1469 − 1.0658 = 5.0811 eV.

Step 5:

```
point 1
DAV:   9    -0.587029763903E+03    0.62075E-06   -0.44426E-06  3060   0.873E-03
   1 F= -.58702976E+03 E0= -.58702976E+03  d E =-.527958E-32
  in kB      -7.20385    -8.47798   -40.67908     0.24454    -0.55587     1.19331
  largest force 232.5 meV/Å
point 2
DAV:  11    -0.587204984941E+03   -0.23357E-06   -0.13795E-06  2520   0.641E-03
   1 F= -.58720498E+03 E0= -.58720498E+03  d E =-.114605E-35
  in kB      -0.59842    -1.25930   -31.17272     0.19264    -0.27333     0.41163
  largest force 60.3 meV/Å
point 3
DAV:  11    -0.587236291596E+03   -0.22921E-06   -0.85535E-06  3750   0.948E-03
   1 F= -.58723629E+03 E0= -.58723629E+03  d E =-.187947E-32
  in kB      -0.14530    -0.34344   -25.87903     0.25938     0.29656     0.05242
  largest force 128.2 meV/Å
point 4
DAV:  11    -0.587238736841E+03    0.17324E-06   -0.46031E-06  3030   0.767E-03
   1 F= -.58723874E+03 E0= -.58723874E+03  d E =-.146717E-14
  in kB       0.44993     0.43514   -23.97551     0.16186     0.21866    -0.37219
  largest force 152.3 meV/Å
point 5
DAV:  11    -0.587255914440E+03    0.38108E-06   -0.20005E-06  2175   0.483E-03
   1 F= -.58725591E+03 E0= -.58725591E+03  d E =-.804203E-14
  in kB      -0.03096    -0.08156   -25.09606     0.03526     0.06444    -0.14710
  largest force 55.1 meV/Å
point 6
DAV:  10    -0.587260052570E+03    0.23996E-06   -0.19042E-06  2265   0.521E-03
   1 F= -.58726005E+03 E0= -.58726005E+03  d E =-.655748E-17
  in kB      -0.36650    -0.56905   -24.46897     0.15754     0.15254    -0.03865
  largest force 51.8 meV/Å
point 7
DAV:   9    -0.587262079758E+03   -0.16788E-05   -0.11836E-05  3735   0.122E-02
   1 F= -.58726208E+03 E0= -.58726208E+03  d E =-.256075E-19
  in kB      -0.30983    -0.29966   -23.50269     0.07983     0.26753    -0.23606
  largest force 57.0 meV/Å
point 8
DAV:   8    -0.587263676517E+03    0.30276E-06   -0.80653E-07  2475   0.419E-03
   1 F= -.58726368E+03 E0= -.58726368E+03  d E =-.145332E-20
  in kB      -0.14024    -0.02295   -23.00426    -0.04787     0.13709    -0.36857
  largest force 21.9 meV/Å
point 9
DAV:   7    -0.587264663494E+03   -0.77050E-06   -0.10435E-05  4035   0.113E-02
   1 F= -.58726466E+03 E0= -.58726466E+03  d E =-.117199E-20
  in kB      -0.16113    -0.10692   -23.18695     0.02830     0.00082    -0.16556
  largest force 16.4 meV/Å
point 10
DAV:  10    -0.587266225025E+03   -0.65959E-06   -0.75718E-06  3330   0.102E-02
   1 F= -.58726623E+03 E0= -.58726623E+03  d E =-.674868E-23
  in kB      -0.06484    -0.26025   -22.52497     0.12250     0.09265    -0.10965
  largest force 45.9 meV/Å
point 11
DAV:  12    -0.587275278184E+03    0.63085E-06   -0.15760E-06  2160   0.569E-03
   1 F= -.58727528E+03 E0= -.58727528E+03  d E =-.187223E-26
  in kB       0.14059    -0.55489   -21.24076     0.32322     0.27334    -0.10231
  largest force 77.7 meV/Å
point 12
DAV:  11    -0.587299943137E+03    0.54143E-06   -0.15752E-06  2235   0.494E-03
   1 F= -.58729994E+03 E0= -.58729994E+03  d E =-.758749E-24
  in kB       0.13462    -0.44754   -20.12248     0.37505     0.33790    -0.05225
  largest force 96.8 meV/Å
point 13
DAV:  11    -0.587335472212E+03    0.89626E-06   -0.18038E-06  2355   0.567E-03
   1 F= -.58733547E+03 E0= -.58733547E+03  d E =-.171741E-23
  in kB       0.13470    -0.24518   -18.74763     0.35815     0.31554    -0.16426
  largest force 75.1 meV/Å
point 14
DAV:  14    -0.587367836239E+03    0.29920E-06   -0.23326E-06  2175   0.962E-03
   1 F= -.58736784E+03 E0= -.58736784E+03  d E =-.731094E-24
  in kB      -0.19708     0.38132   -17.36122     0.03962     0.12916    -0.21848
  largest force 104.6 meV/Å
point 15
DAV:  14    -0.587363412007E+03   -0.36023E-06   -0.85848E-06  3255   0.101E-02
   1 F= -.58736341E+03 E0= -.58736341E+03  d E =-.180861E-17
  in kB      -0.04357     0.08755   -14.93445     0.20819     0.54722    -0.21484
  largest force 282.0 meV/Å
point 16
DAV:  11    -0.587377887629E+03    0.98133E-06   -0.32108E-06  2595   0.526E-03
   1 F= -.58737789E+03 E0= -.58737789E+03  d E =-.229788E-17
  in kB      -0.27431    -0.37700   -17.58920     0.11488    -0.06842    -0.07318
  largest force 69.5 meV/Å
point 17
DAV:  10    -0.587386276004E+03   -0.96474E-06   -0.15049E-05  4395   0.148E-02
   1 F= -.58738628E+03 E0= -.58738628E+03  d E =-.741312E-20
  in kB      -0.19849    -0.08692   -16.63097     0.04688     0.21728    -0.24511
  largest force 42.5 meV/Å
point 18
DAV:  12    -0.587383861195E+03    0.70155E-06   -0.48273E-06  2790   0.595E-03
   1 F= -.58738386E+03 E0= -.58738386E+03  d E =-.401604E-18
  in kB      -0.20086     0.26507   -15.50454    -0.05844     0.18235    -0.36826
  largest force 89.8 meV/Å
point 19
DAV:  12    -0.587386276867E+03    0.87397E-06   -0.68961E-06  3180   0.703E-03
   1 F= -.58738628E+03 E0= -.58738628E+03  d E =-.194579E-19
  in kB      -0.19993    -0.08636   -16.63511     0.05724     0.22104    -0.23989
  largest force 42.7 meV/Å
```

The last point's cell, positions and forces are:

```
  volume of cell :     1129.86
      direct lattice vectors                 reciprocal lattice vectors
     9.072422746  0.402398423  0.461826752     0.108100511  0.022573286  0.022049419
    -1.845631164  9.223496343 -0.394157636    -0.006787435  0.108710760  0.038615007
    -1.723429441 -4.885490536 13.450929275    -0.003910438  0.002410557  0.074718807

 POSITION                                       TOTAL-FORCE (eV/Angst)
 -----------------------------------------------------------------------------------
      4.37783      4.23318      4.53110         0.004658      0.010647     -0.014445
      1.90407      0.14472      0.94707         0.004384     -0.005522      0.004039
     -1.20531      7.55382      3.27080         0.003799      0.008071      0.012261
      5.26725      3.96214      0.31425        -0.003403     -0.019599      0.010654
      2.12697      5.83214      0.19728         0.003387     -0.003340     -0.008058
      6.75288     -2.78983     10.15228        -0.000736      0.000043     -0.008059
      3.85093      4.45814     12.64693        -0.003883      0.004298     -0.005132
      0.93335      0.37240      8.70209         0.000571      0.011321      0.013821
     -2.18905      2.41764      8.77746         0.010847      0.006552      0.014983
      4.24706     -1.24764      5.61711        -0.003272      0.006153     -0.006517
      1.18278      6.05582      7.88932        -0.011949      0.001116     -0.008197
      7.65510      2.36225      4.84262        -0.001141      0.002065      0.005788
      5.07465      1.14300      2.69523         0.000904     -0.011786     -0.023337
      0.98734      4.94386      3.88456         0.000326      0.004098      0.004993
     -0.39348      2.81516      0.67508        -0.001853     -0.003454      0.004917
      4.77243      7.10421      2.11681         0.003244      0.003583     -0.001445
      0.65898     -2.17053     11.55441        -0.000599      0.000022     -0.003606
      6.12217      1.74813     12.84805         0.007264      0.001799     -0.001583
      4.32295      0.01849     10.02930         0.000000      0.014452     -0.001185
      0.65736      3.40812     10.85905         0.004126     -0.004395     -0.000769
      7.23295     -0.32416      7.25467        -0.006071      0.007248      0.001386
      3.50750      3.29176      8.03519         0.012745     -0.006572     -0.018348
      2.04593      1.32414      4.94637        -0.012905     -0.004191     -0.006208
     -2.02668      5.14937      6.14620         0.003602     -0.000410      0.005382
      4.01235      6.08669      6.86751         0.001465     -0.011088      0.008881
      1.37218     -1.41490      6.52775        -0.002122     -0.027171     -0.032817
      1.65888      7.66582      2.35349        -0.010156     -0.002805      0.019083
     -1.63862     -0.23015      9.99332        -0.005186     -0.004906      0.011406
      8.14059      0.56048      2.49315         0.017616      0.012056     -0.004861
     -2.41985      4.17863     11.09247        -0.001759      0.010891      0.014896
      2.98592      1.60148     12.36304        -0.013907      0.012802      0.013943
      5.02051      1.65823      5.92114        -0.006405     -0.012130     -0.001071
      3.84054     -2.87684     11.34442         0.005937     -0.006346      0.016997
      7.01112      4.97934      3.15705        -0.000501     -0.006868     -0.002873
      2.64685      3.17028      1.74874         0.001877      0.007174     -0.004535
      0.35961      3.05298      7.15142        -0.000905      0.006195     -0.010385
 -----------------------------------------------------------------------------------
    total drift:                                0.003278     -0.000497     -0.003872
```

The levels, in eV, are:

```
on the mesh  k = 0.0000 0.5000 0.5000  highest filled 0.8798  lowest empty 6.2067
on the mesh  k = 0.0000 0.0000 0.0000  highest filled 0.8301  lowest empty 5.9227
```

The gap is 5.9227 − 0.8798 = 5.0429 eV.

The table follows the longest of each kind of bond that the unstrained crystal has, which are the contacts within 1.2 times an atom's nearest distance and under 1 Å longer than the sum of the covalent radii, or else under 1.1 times that sum, counting only a cation's distances to anions. Together, the steps are:

| strain (%) | stress (GPa) | energy (meV/atom) | volume (Å³/atom) | space group | gap on the mesh (eV) | longest Ba–Br (Å) | longest Ba–Cl (Å) | longest Sr–Br (Å) | longest Sr–Cl (Å) |
| --- | --- | --- | --- | --- | --- | --- | --- | --- | --- |
| 0.00 | -0.007 | 0.00 | 28.369 | P1 | 5.044 | 3.467 | 3.121 | 3.519 | 3.047 |
| 4.00 | 1.513 | 5.66 | 28.860 | P1 | 5.143 | 3.592 | 3.137 | 3.739 | 3.043 |
| 8.16 | 2.351 | 19.92 | 29.415 | P1 | 5.255 | 3.664 | 3.186 | 4.069 | 3.071 |
| 12.50 | 2.623 | 38.09 | 30.040 | P1 | 5.253 | 3.793 | 3.283 | 4.398 | 3.244 |
| 17.02 | 2.727 | 58.11 | 30.656 | P1 | 5.081 | 4.143 | 3.382 | 4.777 | 3.630 |
| 21.77 | 1.637 | 74.41 | 31.385 | P1 | 5.043 | 4.904 | 3.487 | 5.133 | 4.373 |

At step 5 the atoms were still moving when the relaxation stopped, with a force of 43 meV/Å, so that row is no relaxed state. In the relaxed steps the other five stresses stay within 0.004 GPa of the unstrained cell's. The first step's rise in stress over its strain is 38.0 GPa, where the elastic tensor, calculated separately, gives 46.0 for a very small one. The work of a step is the mean of stress times volume at its two ends, times its logarithmic strain, summed over the components. Up to step 4 that comes to 57.1 meV per atom, against a rise in energy of 58.1.

The stress was at its highest in the last relaxed step, and the next step did not settle, so that stress, 2.73 GPa at a strain of 17.0%, is only a lower bound on this path's strength.

### The shear on (0 0 −1) along [1 0 0]

In Cartesian axes the plane's normal is (0.00, 0.00, -1.00), and the side that it faces slides along (1.00, 0.00, 0.00). Each step adds a strain of 5.3% to the last cell. Step 5, where the stress falls, started without a guess.

Step 1:

```
point 1
DAV:   9    -0.589924927786E+03    0.78504E-06   -0.40132E-06  2880   0.688E-03
   1 F= -.58992493E+03 E0= -.58992493E+03  d E =-.137497E-26
  in kB      -0.42704    -0.21753    -0.24721    -0.01890     0.04295     8.14395
  largest force 11.5 meV/Å
point 2
DAV:   7    -0.589925178853E+03   -0.96057E-06   -0.97149E-07  2355   0.513E-03
   1 F= -.58992518E+03 E0= -.58992518E+03  d E =-.897807E-17
  in kB      -0.23520    -0.23981    -0.20962    -0.00400    -0.01021     8.20182
  largest force 2.7 meV/Å
```

The last point's cell, positions and forces are:

```
  volume of cell :     1022.15
      direct lattice vectors                 reciprocal lattice vectors
     9.223405227  0.013539099  0.004794433     0.108364248  0.024383992  0.038062395
    -2.287496584 10.089638521  0.048793181    -0.000167509  0.098865353  0.043062279
    -2.773109224 -4.776279177 10.954924170    -0.000046680 -0.000451017  0.091074694

 POSITION                                       TOTAL-FORCE (eV/Angst)
 -----------------------------------------------------------------------------------
      4.06342      4.18125      3.67411        -0.000050     -0.000370      0.000585
      1.51502      0.32566      0.61901         0.000721     -0.000774     -0.000859
     -1.64798      8.17971      3.09682         0.000021      0.000970      0.000788
      4.97492      4.40489      0.11219        -0.000531      0.000380     -0.000351
     -0.90646      1.09877     10.78334        -0.000775     -0.000446     -0.000751
      5.88025     -2.79391      7.92400        -0.000297     -0.000004     -0.000077
      2.64355      4.86780     10.41710        -0.000076      0.000330     -0.000045
      0.13126      1.05356      7.53069        -0.000115      0.000538      0.000365
     -3.04317      2.55840      7.18999         0.000013     -0.001036     -0.000241
      3.72450     -1.17649      4.27579         0.001264     -0.000288     -0.000169
      0.49831      6.59660      6.61531         0.000182      0.000933     -0.000302
      7.16356      2.61609      3.78793        -0.000347     -0.000383      0.000910
      4.93244      0.96361      1.67007         0.000768     -0.000407     -0.000567
      0.71198      5.40665      3.26137        -0.000108      0.000163      0.000557
     -0.79698      3.16155      0.39133        -0.001370     -0.000488      0.000908
      4.11530      7.53460      2.09426         0.000625      0.000272     -0.000566
     -0.05397     -2.20990      8.89959         0.000362      0.000221     -0.002709
      4.94521      2.16249     10.54924        -0.000753      0.000359     -0.000229
      3.54677      0.03291      7.68049        -0.000425     -0.000528     -0.001052
     -0.80416      4.32854      9.37873        -0.000064      0.000412     -0.000659
      7.10841     -0.60782      5.30507         0.000647     -0.000964      0.001170
      2.83101      3.75083      7.01263         0.000616      0.000038      0.000559
      1.38922      1.53189      4.10982        -0.000076     -0.000122      0.001757
     -2.92941      5.95383      5.76445        -0.000149     -0.000018      0.000696
      3.15802      6.65572      5.13777         0.000352      0.000870      0.000453
      1.04966     -1.24884      5.87684         0.000283      0.000453      0.000147
      0.97843      8.21117      1.48218        -0.000518     -0.000030      0.000064
     -2.53074      0.01286      8.58653        -0.000569     -0.000144     -0.000448
      8.09917      0.27347      2.23224         0.000562     -0.000661      0.000444
     -3.96299      4.97570      8.78057         0.000255     -0.000435     -0.000618
      1.76796      2.14725      9.69177        -0.000016      0.000474     -0.000201
      4.55427      1.58459      4.97404         0.000243     -0.000645      0.000454
      3.16330     -2.86623      9.51963        -0.000604      0.000261     -0.000416
      6.71060      5.33028      2.41053        -0.000225      0.000701      0.000336
      2.36676      3.21342      1.31624         0.000138     -0.000045     -0.000173
     -0.35024      3.69968      6.05087         0.000016      0.000411      0.000240
 -----------------------------------------------------------------------------------
    total drift:                                0.001165     -0.001017     -0.000569
```

The levels, in eV, are:

```
on the mesh  k = 0.0000 0.0000 0.0000  highest filled 1.5476  lowest empty 6.4570
```

The gap is 6.4570 − 1.5476 = 4.9094 eV.

Step 2:

```
point 1
DAV:  10    -0.589508813020E+03   -0.99199E-06   -0.38651E-06  2985   0.700E-03
   1 F= -.58950881E+03 E0= -.58950881E+03  d E =-.993394E-33
  in kB      -0.39607    -0.10717    -0.12302    -0.04718     0.02113    15.90709
  largest force 8.0 meV/Å
point 2
DAV:   7    -0.589509067121E+03   -0.13123E-06   -0.79420E-07  2415   0.380E-03
   1 F= -.58950907E+03 E0= -.58950907E+03  d E =-.504618E-30
  in kB      -0.23631    -0.25028    -0.21302     0.01163    -0.01461    16.00945
  largest force 1.9 meV/Å
```

The last point's cell, positions and forces are:

```
  volume of cell :     1025.66
      direct lattice vectors                 reciprocal lattice vectors
     9.247469676  0.020527034  0.004890733     0.108061270  0.023996003  0.043779311
    -2.288561304 10.113472960  0.105573066    -0.000240890  0.098379115  0.042569428
    -3.369771333 -4.728951069 10.909666857    -0.000046112 -0.000962774  0.091230256

 POSITION                                       TOTAL-FORCE (eV/Angst)
 -----------------------------------------------------------------------------------
      3.90180      4.19867      3.70023         0.000447     -0.000207      0.000052
      1.49803      0.32882      0.62408         0.000347     -0.001002     -0.000473
     -1.82197      8.22487      3.14378        -0.000514      0.000992      0.000698
      4.97348      4.42527      0.12111        -0.000005      0.000519     -0.000138
     -1.50506      1.15754     10.75066        -0.000306      0.000041     -0.000921
      5.45473     -2.76782      7.91149        -0.000560     -0.000686      0.000320
      2.09391      4.96191     10.43773        -0.000179      0.000150     -0.000378
     -0.25209      1.10236      7.54171         0.001590      0.000170      0.000071
     -3.42837      2.59254      7.18758         0.000335      0.000157     -0.000227
      3.51778     -1.17116      4.24067         0.000040     -0.000516      0.000024
      0.13950      6.66375      6.61910        -0.000499      0.000972     -0.000077
      6.98146      2.64775      3.80312        -0.000066     -0.000374      0.001044
      4.87138      0.96708      1.65023         0.000152     -0.000496      0.000046
      0.56326      5.41935      3.27528         0.000302      0.000228      0.000060
     -0.83133      3.18096      0.44621        -0.000309     -0.000688      0.000559
      4.00820      7.57083      2.13636        -0.000642      0.000326     -0.000649
     -0.53476     -2.17222      8.86489        -0.000654     -0.000089     -0.000858
      4.37671      2.23464     10.55413        -0.000122     -0.000526     -0.000032
      3.16695      0.07788      7.63900         0.001176     -0.000056     -0.000150
     -1.30833      4.40746      9.39618         0.000482      0.000394     -0.000390
      6.85192     -0.58818      5.29088        -0.000179     -0.000160      0.001909
      2.46374      3.81129      7.02834         0.000373      0.000495     -0.000606
      1.17066      1.57637      4.12094        -0.000697      0.000085      0.000292
     -3.25647      6.01066      5.81073        -0.000194      0.000468      0.000515
      2.88760      6.65879      5.17477         0.000332      0.000538      0.000556
      0.74442     -1.17497      5.85914         0.000013     -0.000077     -0.000053
      0.89439      8.20001      1.51800        -0.000040      0.000259      0.000272
     -2.96800      0.01608      8.51024        -0.000398     -0.000115     -0.000933
      8.01545      0.34073      2.23036        -0.000172     -0.000810      0.000023
     -4.44045      5.00554      8.79810         0.000023      0.000047     -0.000166
      1.21858      2.26222      9.75362         0.000136      0.000252     -0.000204
      4.33699      1.56964      4.92396        -0.000105     -0.000715      0.000317
      2.65993     -2.78463      9.47764        -0.000230     -0.000096     -0.000530
      6.58767      5.38355      2.46899        -0.000066      0.000579     -0.000039
      2.32523      3.21614      1.30395         0.000201     -0.000245     -0.000441
     -0.68807      3.76390      6.09855        -0.000013      0.000186      0.000505
 -----------------------------------------------------------------------------------
    total drift:                                0.001671     -0.000307      0.001741
```

The levels, in eV, are:

```
on the mesh  k = 0.0000 0.0000 0.0000  highest filled 1.5671  lowest empty 6.3403
```

The gap is 6.3403 − 1.5671 = 4.7732 eV.

Step 3:

```
point 1
DAV:   9    -0.588848076298E+03    0.26361E-06   -0.39876E-06  2805   0.751E-03
   1 F= -.58884808E+03 E0= -.58884808E+03  d E =-.915628E-26
  in kB      -0.22674    -0.02235     0.00611    -0.00865    -0.01224    21.94799
  largest force 11.6 meV/Å
point 2
DAV:   8    -0.588848579290E+03    0.10098E-05   -0.28134E-06  2535   0.676E-03
   1 F= -.58884858E+03 E0= -.58884858E+03  d E =-.878162E-21
  in kB      -0.24501    -0.21807    -0.19303     0.00115    -0.01490    22.18106
  largest force 3.0 meV/Å
```

The last point's cell, positions and forces are:

```
  volume of cell :     1034.07
      direct lattice vectors                 reciprocal lattice vectors
     9.272805682  0.011168614  0.005018636     0.107786916  0.023773338  0.049287627
    -2.310873353 10.145387795  0.160124853    -0.000140573  0.097873271  0.041922714
    -3.957712945 -4.679859274 10.912384824    -0.000047509 -0.001447095  0.091001169

 POSITION                                       TOTAL-FORCE (eV/Angst)
 -----------------------------------------------------------------------------------
      3.72305      4.20580      3.73658        -0.000029     -0.000052      0.000380
      1.48348      0.32573      0.62638         0.000828     -0.001209      0.000003
     -2.03041      8.28338      3.20663         0.000106      0.000280      0.000588
      4.96094      4.44851      0.13443         0.000217      0.000042     -0.001001
     -2.13994      1.21159     10.74840        -0.001040     -0.000809     -0.001256
      5.04713     -2.76292      7.93744        -0.000175      0.000324      0.000362
      1.51199      5.06820     10.50831        -0.000339     -0.000184     -0.001353
     -0.60226      1.15196      7.59301         0.001052      0.000746      0.000452
     -3.81927      2.62507      7.20709        -0.000167     -0.000282      0.000464
      3.33038     -1.18519      4.21068         0.000347      0.000102      0.000395
     -0.23332      6.73666      6.65266        -0.000469      0.001046     -0.000140
      6.80564      2.66794      3.84504        -0.000173     -0.001170      0.000994
      4.81200      0.97083      1.63390         0.000797     -0.001417      0.000386
      0.39229      5.44013      3.30448         0.000548      0.001192      0.000469
     -0.88438      3.18633      0.52802         0.000025     -0.001589      0.000227
      3.87258      7.59526      2.18434         0.000046      0.000184      0.000360
     -1.00240     -2.14278      8.87264        -0.000915      0.000895     -0.002143
      3.75868      2.31304     10.62496        -0.000826      0.001973     -0.000563
      2.83696      0.09945      7.60047         0.000615     -0.000754     -0.000144
     -1.83290      4.49265      9.45463        -0.000152     -0.000037     -0.000732
      6.61152     -0.58397      5.29394         0.000763     -0.000006      0.000719
      2.08233      3.88122      7.07455         0.001173      0.001546     -0.001389
      0.96901      1.61110      4.14087         0.000215     -0.001917      0.002265
     -3.59818      6.06973      5.88367        -0.000710      0.000592     -0.000038
      2.60226      6.64988      5.24759         0.000120      0.000751      0.000609
      0.45641     -1.10197      5.85069        -0.000153     -0.000013      0.000114
      0.78637      8.18859      1.56290        -0.000196      0.000450      0.000238
     -3.34911      0.00882      8.41256        -0.000890     -0.000228      0.000040
      7.92610      0.40093      2.23068        -0.000464     -0.000605      0.000122
     -4.92939      5.03825      8.86156         0.000105      0.000009      0.000150
      0.61030      2.38925      9.90740        -0.000099     -0.000436     -0.000221
      4.13436      1.54381      4.87546        -0.000295     -0.000587      0.000207
      2.16798     -2.69357      9.46963        -0.000071     -0.000210     -0.000344
      6.44659      5.42402      2.54637         0.000268      0.000957     -0.000143
      2.27473      3.21659      1.28723        -0.000075      0.000204     -0.000474
     -1.04368      3.83326      6.18999         0.000013      0.000211      0.000397
 -----------------------------------------------------------------------------------
    total drift:                                0.002157     -0.000230      0.000906
```

The levels, in eV, are:

```
on the mesh  k = 0.0000 0.0000 0.0000  highest filled 1.5526  lowest empty 6.2134
```

The gap is 6.2134 − 1.5526 = 4.6608 eV.

Step 4:

```
point 1
DAV:   9    -0.588019693366E+03    0.40259E-06   -0.55809E-06  3105   0.799E-03
   1 F= -.58801969E+03 E0= -.58801969E+03  d E =-.874556E-11
  in kB       0.18809     0.21087     0.11161    -0.00878     0.07330    25.08311
  largest force 11.8 meV/Å
point 2
DAV:   7    -0.588020490801E+03   -0.15150E-05   -0.15993E-05  4485   0.157E-02
   1 F= -.58802049E+03 E0= -.58802049E+03  d E =-.298040E-35
  in kB      -0.29399    -0.24121    -0.16881     0.02728    -0.03171    25.27351
  largest force 2.4 meV/Å
```

The last point's cell, positions and forces are:

```
  volume of cell :     1050.04
      direct lattice vectors                 reciprocal lattice vectors
     9.294063830  0.002466844  0.005009586     0.107559865  0.023926225  0.054440691
    -2.334325354 10.161933584  0.145902010    -0.000048373  0.097798289  0.041585173
    -4.545878478 -4.699498544 11.046798436    -0.000048138 -0.001302534  0.089950036

 POSITION                                       TOTAL-FORCE (eV/Angst)
 -----------------------------------------------------------------------------------
      3.54266      4.19257      3.72746         0.000470      0.000562      0.000199
      1.44386      0.30285      0.61817        -0.000177     -0.001168      0.000629
     -2.23863      8.30664      3.21550         0.000202      0.000731     -0.000472
      4.92097      4.44765      0.15816        -0.000136     -0.000679      0.000184
     -2.82569      1.17409     10.81556        -0.001006     -0.000140     -0.001517
      4.64950     -2.79706      8.06633         0.000261     -0.000405     -0.000402
      0.89269      5.08289     10.60925        -0.000121      0.000398     -0.000239
     -0.90199      1.15519      7.72832         0.000526      0.000164     -0.000325
     -4.18324      2.60712      7.26289        -0.001032     -0.000942     -0.001826
      3.14597     -1.21398      4.25468         0.000590      0.000173      0.001359
     -0.58938      6.76722      6.70576        -0.000852      0.000627     -0.000538
      6.63685      2.65560      3.94948         0.001168      0.000181      0.001353
      4.72303      0.95946      1.65620         0.000020     -0.001219      0.001350
      0.22403      5.45665      3.32057         0.000160      0.002374     -0.000098
     -0.99590      3.14636      0.67647        -0.000197     -0.001332      0.000410
      3.71314      7.59196      2.21136        -0.000170      0.001596     -0.000885
     -1.46738     -2.19137      8.99679         0.000419     -0.000699      0.000335
      3.07944      2.30420     10.78876        -0.000156      0.001284     -0.000104
      2.54831      0.08437      7.63405        -0.000283     -0.001448      0.000146
     -2.38002      4.50993      9.57502         0.000179      0.000400     -0.001054
      6.40604     -0.60986      5.32671         0.000141     -0.000375      0.000434
      1.76543      3.92857      7.03023        -0.000042      0.000695     -0.000264
      0.78030      1.60465      4.15818         0.000622     -0.001491      0.001298
     -3.91546      6.08426      5.94399         0.000061      0.000420     -0.000575
      2.33159      6.60926      5.32913         0.000614      0.000653      0.000524
      0.23522     -1.04737      5.85107        -0.001675      0.000231      0.000814
      0.63392      8.15520      1.59863         0.000830     -0.000032     -0.000071
     -3.65551     -0.04307      8.32924         0.000095     -0.000098     -0.000916
      7.79292      0.41980      2.24247        -0.001122     -0.000942      0.001025
     -5.44021      4.99155      8.98327         0.000646      0.000053     -0.000211
     -0.07721      2.40271     10.20941        -0.000116      0.001453     -0.000495
      3.92765      1.53240      4.85617         0.000076     -0.000883     -0.000065
      1.68660     -2.64217      9.55225        -0.000165     -0.000201     -0.000426
      6.30317      5.40886      2.63125        -0.000345      0.000408      0.000662
      2.19586      3.19772      1.23764         0.000164     -0.000104      0.000211
     -1.39973      3.86032      6.35857         0.000351     -0.000246     -0.000452
 -----------------------------------------------------------------------------------
    total drift:                                0.000077     -0.001069      0.003301
```

The levels, in eV, are:

```
on the mesh  k = 0.0000 0.0000 0.0000  highest filled 1.4864  lowest empty 6.1224
```

The gap is 6.1224 − 1.4864 = 4.6360 eV.

Step 5:

```
point 1
DAV:   9    -0.586993759392E+03    0.46446E-07   -0.79968E-06  3270   0.857E-03
   1 F= -.58699376E+03 E0= -.58699376E+03  d E =-.396678E-21
  in kB       3.73678     2.20378     5.82068     0.44086     1.20552    33.41100
  largest force 217.1 meV/Å
point 2
DAV:  14    -0.587112623806E+03   -0.24874E-06   -0.11765E-06  2160   0.708E-03
   1 F= -.58711262E+03 E0= -.58711262E+03  d E =-.600394E-21
  in kB       0.16858     0.24153     1.44781     0.15600    -0.43576    27.25733
  largest force 35.6 meV/Å
point 3
DAV:  12    -0.587133409425E+03   -0.97590E-06   -0.18725E-06  2325   0.712E-03
   1 F= -.58713341E+03 E0= -.58713341E+03  d E =-.133772E-13
  in kB      -0.35048    -0.28186     0.11376     0.10439    -0.37057    25.01802
  largest force 55.2 meV/Å
point 4
DAV:  11    -0.587139094687E+03    0.11705E-05   -0.24330E-06  2745   0.602E-03
   1 F= -.58713909E+03 E0= -.58713909E+03  d E =-.444654E-33
  in kB      -0.83873    -0.51533    -1.09481    -0.14112    -0.07177    24.13846
  largest force 51.9 meV/Å
point 5
DAV:  10    -0.587143633321E+03   -0.52940E-06   -0.12013E-05  3960   0.109E-02
   1 F= -.58714363E+03 E0= -.58714363E+03  d E =-.190609E-33
  in kB      -0.46072    -0.33580    -0.48238    -0.20988     0.18010    24.22711
  largest force 36.2 meV/Å
point 6
DAV:   8    -0.587145231076E+03   -0.23865E-08   -0.39641E-07  2445   0.316E-03
   1 F= -.58714523E+03 E0= -.58714523E+03  d E =-.129383E-32
  in kB       0.05631    -0.00617     0.16715    -0.05813     0.01628    24.11325
  largest force 17.4 meV/Å
point 7
DAV:  10    -0.587146153475E+03   -0.14840E-06   -0.11166E-06  2145   0.668E-03
   1 F= -.58714615E+03 E0= -.58714615E+03  d E =-.836471E-31
  in kB      -0.12377    -0.18605    -0.12546    -0.04636     0.02766    23.99049
  largest force 11.7 meV/Å
point 8
DAV:  10    -0.587146924388E+03    0.82043E-06   -0.13358E-06  2160   0.635E-03
   1 F= -.58714692E+03 E0= -.58714692E+03  d E =-.401889E-29
  in kB      -0.32927    -0.30468    -0.26371    -0.12138     0.07070    23.62696
  largest force 9.3 meV/Å
point 9
DAV:  10    -0.587147465632E+03   -0.44842E-07   -0.10612E-06  2160   0.522E-03
   1 F= -.58714747E+03 E0= -.58714747E+03  d E =-.236714E-28
  in kB      -0.36843    -0.28270    -0.19711    -0.15821     0.06077    23.56261
  largest force 6.6 meV/Å
```

The last point's cell, positions and forces are:

```
  volume of cell :     1073.38
      direct lattice vectors                 reciprocal lattice vectors
     9.272257976  0.050143375  0.004963957     0.107687611  0.023903155  0.059247549
    -2.284500526 10.194995846  0.039155008    -0.000551287  0.097803271  0.041799119
    -5.147388713 -4.866630286 11.319249821    -0.000045318 -0.000348799  0.088174505

 POSITION                                       TOTAL-FORCE (eV/Angst)
 -----------------------------------------------------------------------------------
      3.43364      4.18067      3.70595         0.000983      0.003373      0.001639
      1.32752      0.29204      0.65611        -0.001865     -0.000805      0.001330
     -2.33506      8.30195      3.16418         0.000994      0.001030     -0.002233
      4.89143      4.48553      0.20200        -0.000109     -0.001411      0.000068
     -3.48782      0.99619     10.94019         0.001090      0.000324     -0.000301
      4.16187     -2.89587      8.22979         0.000707      0.000694      0.000750
      0.24660      5.01208     10.61432         0.004561      0.003076     -0.001099
     -1.23015      1.06667      7.95343        -0.001785     -0.000900      0.001713
      4.68814      2.49185      7.34310         0.001296      0.000424     -0.000936
      2.98437     -1.24952      4.39397         0.000018     -0.000845      0.000724
     -0.97051      6.77466      6.66458        -0.001427      0.001255     -0.000886
     -2.66504      2.63164      4.10661         0.000406     -0.001900     -0.001893
      4.63954      0.96804      1.72617        -0.000118     -0.000376      0.000959
      0.17495      5.51269      3.17173        -0.001176      0.001754     -0.001337
      8.16791      3.16043      0.74305         0.000387     -0.000359     -0.001360
      3.62823      7.63671      2.17667         0.000270     -0.000316     -0.002969
     -2.03691     -2.40418      9.37804        -0.000178      0.001281     -0.005629
      2.38597      2.22608     11.03585         0.001312     -0.000153      0.000059
      2.19448      0.01609      7.87366         0.000212     -0.000600      0.002055
     -3.03095      4.37048      9.84471         0.001490      0.002729      0.000683
      6.25022     -0.64047      5.41255        -0.000602     -0.000764      0.002061
      1.37242      3.89815      6.97579        -0.001735      0.001089      0.001440
      0.74523      1.58875      4.07725        -0.001223     -0.001544      0.000124
     -4.25342      5.99681      6.07929        -0.003992     -0.003401      0.003975
      2.05851      6.51250      5.38858        -0.001614     -0.001806     -0.000066
      0.14096     -0.90430      5.82434         0.004879      0.003067      0.001255
      0.55968      8.17546      1.56252         0.000699     -0.000321     -0.000036
     -3.96780     -0.22086      8.35574         0.003513     -0.000350     -0.001951
      7.72243      0.45004      2.17370         0.005061     -0.000994     -0.003489
     -6.06735      4.80904      9.19325        -0.003723     -0.000359      0.001751
     -0.75181      2.26549     10.55326        -0.002987      0.000207      0.000563
      3.88231      1.51106      4.75288         0.001691     -0.000602     -0.000383
      1.15540     -2.61452      9.66447        -0.003002     -0.003863      0.001087
      6.19719      5.41278      2.73835         0.001044      0.001310     -0.004830
      2.11280      3.22426      1.18480        -0.000487      0.000751      0.004933
     -1.86942      3.85170      6.73566        -0.004590     -0.000695      0.002229
 -----------------------------------------------------------------------------------
    total drift:                               -0.000529     -0.000298      0.001060
```

The levels, in eV, are:

```
on the mesh  k = 0.0000 0.0000 0.0000  highest filled 1.3970  lowest empty 6.0774
```

The gap is 6.0774 − 1.3970 = 4.6804 eV.

The table follows the longest of each kind of bond that the unstrained crystal has, which are the contacts within 1.2 times an atom's nearest distance and under 1 Å longer than the sum of the covalent radii, or else under 1.1 times that sum, counting only a cation's distances to anions. Together, the steps are:

| strain (%) | stress (GPa) | energy (meV/atom) | volume (Å³/atom) | space group | gap on the mesh (eV) | longest Ba–Br (Å) | longest Ba–Cl (Å) | longest Sr–Br (Å) | longest Sr–Cl (Å) |
| --- | --- | --- | --- | --- | --- | --- | --- | --- | --- |
| 0.00 | -0.001 | 0.00 | 28.369 | P1 | 5.044 | 3.467 | 3.121 | 3.519 | 3.047 |
| 5.35 | 0.820 | 3.88 | 28.393 | P1 | 4.909 | 3.455 | 3.152 | 3.473 | 3.118 |
| 10.69 | 1.601 | 15.44 | 28.490 | P1 | 4.773 | 3.504 | 3.204 | 3.611 | 3.211 |
| 16.03 | 2.218 | 33.79 | 28.724 | P1 | 4.661 | 3.632 | 3.262 | 3.940 | 3.310 |
| 21.40 | 2.527 | 56.79 | 29.168 | P1 | 4.636 | 3.832 | 3.318 | 4.347 | 3.377 |
| 26.71 | 2.356 | 81.04 | 29.816 | P1 | 4.680 | 4.432 | 3.343 | 4.628 | 3.353 |

In the relaxed steps the other five stresses stay within 0.016 GPa of the unstrained cell's. The first step's rise in stress over its strain is 15.4 GPa, where the elastic tensor, calculated separately, gives 15.2 for a very small one. The work of a step is the mean of stress times volume at its two ends, times its logarithmic strain, summed over the components. Up to step 4 that comes to 56.3 meV per atom, against a rise in energy of 56.8.

The highest stress is 2.53 GPa, at step 4, so the peak lies at a strain between 16.0 and 26.7%. If the curve bends downwards, no step rises by more than the one before it, so the peak is at most 2 × 2.527 − 2.218 = 2.84 GPa. The strength is then 2.53 to 2.84 GPa. At step 5 the bond that has stretched most in proportion, which need not be the longest, is Sr–Br, from 3.28 Å at rest to 4.63.

### All the loads

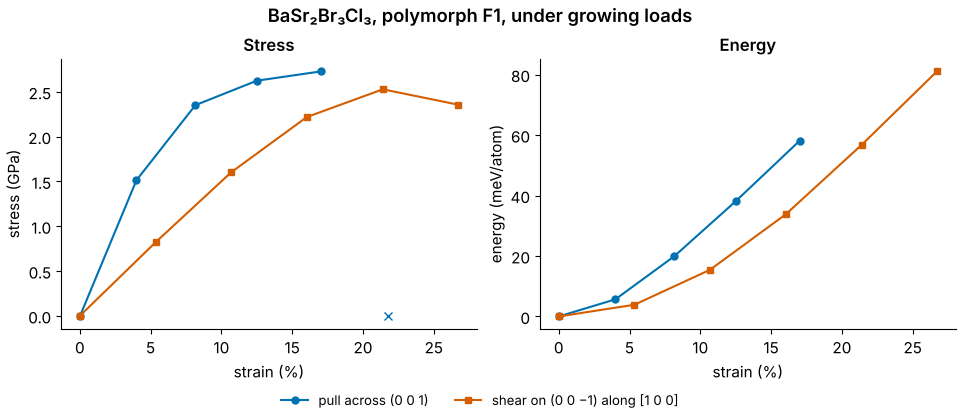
The stress (left) and the energy (right) of polymorph F1 along each load, with the other strains and the atoms relaxed at every step. A curve's peak, which lies near its highest point, is its ideal strength. A curve that ends without a peak gives only a lower bound on its strength. A cross at zero stress marks the strain of a further step, which isn't drawn since its atoms didn't settle.

In the pull across (0 0 1), the atoms were still moving when the last step stopped, with a force of 43 meV/Å. These strengths are for a perfect crystal at 0 K, with its symmetry kept, and along these loads alone. The weakest direction may be another, and vibrations and flaws would lower them all. Their ranges come from the steps' size alone, and leave out the k-mesh and the functional's error.

## Vibrations at the zone centre, in DFT: polymorph F1 of BaSr2Br3Cl3

Polymorph F1 of BaSr2Br3Cl3 has several orderings, and each that is calculated stands for those nearest to it. At 300 K, ordering F1-22 (P1) stands for 92% of the polymorph. Orderings that stand for the other 8% weren't taken further.

### The relaxed cell

Frequencies are curvatures of the energy at its minimum, and a low one moves a lot with a small error in the structure. So the cell and the atoms were relaxed again with the settings that give the forces: r²SCAN+rVV10 in our DFT code, with projector-augmented waves up to 500 eV and a mesh of 3×3×2 k-points through Γ. All the runs here are without spin polarisation or spin–orbit coupling. Our DFT code's steps follow, between which the energy can also shift slightly as the basis follows the cell. The aim was forces under 0.004 eV/Å and stresses under 0.01 GPa.

| Step | Energy above the lowest (meV/atom) | Largest force component (eV/Å) | Pressure (GPa) |
| --- | --- | --- | --- |
| 1 | 0.035 | 0.0165 | -0.061 |
| 2 | 0.001 | 0.0045 | 0.008 |
| 3 | 0.000 | 0.0033 | 0.003 |
| 4 | 0.005 | 0.0033 | 0.003 |

The volume went from 28.379 to 28.330 Å³ per atom. The total energy at rest is -2746.3351 eV per atom, which compares only with runs of the same build and settings. The space group is P1 and the point group 1. The gap on this mesh is 5.03 eV. The primitive cell that it returned, averaged over that symmetry, has these vectors, as rows in Å. They fix the Cartesian axes x, y and z of every tensor below:

```
 9.1940  -0.0005   0.0036
-2.2955  10.0659   0.0003
-2.1708  -4.8124  11.0188
```

| Atom | Fractional coordinates in the primitive cell |
| --- | --- |
| Cl1 | 0.67926 0.57186 0.33216 |
| Cl2 | 0.19513 0.05852 0.05580 |
| Cl3 | 0.13845 0.94179 0.27819 |
| Cl4 | 0.65256 0.44013 0.00915 |
| Cl5 | 0.33980 0.57413 0.98320 |
| Cl6 | 0.87270 0.06440 0.72131 |
| Cl7 | 0.80036 0.92833 0.94599 |
| Cl8 | 0.32570 0.42751 0.68424 |
| Cl9 | 0.00553 0.56380 0.65407 |
| Cl10 | 0.53862 0.06862 0.39085 |
| Cl11 | 0.46772 0.93687 0.60129 |
| Cl12 | 0.98531 0.42039 0.34290 |
| Br1 | 0.62174 0.16884 0.15286 |
| Br2 | 0.33107 0.67766 0.29574 |
| Br3 | 0.00496 0.32633 0.03125 |
| Br4 | 0.71000 0.83338 0.18686 |
| Br5 | 0.27979 0.16566 0.81219 |
| Br6 | 0.98945 0.66784 0.95922 |
| Br7 | 0.67773 0.33272 0.70017 |
| Br8 | 0.37484 0.82981 0.85136 |
| Br9 | 0.95748 0.16875 0.48328 |
| Br10 | 0.66480 0.67283 0.63740 |
| Br11 | 0.34570 0.32570 0.37293 |
| Br12 | 0.04754 0.83474 0.52062 |
| Sr1 | 0.70302 0.88283 0.46521 |
| Sr2 | 0.30432 0.12480 0.53507 |
| Sr3 | 0.36634 0.88013 0.13252 |
| Sr4 | 0.05356 0.37640 0.78568 |
| Sr5 | 0.96563 0.11710 0.20203 |
| Sr6 | 0.02795 0.87368 0.79796 |
| Sr7 | 0.61203 0.62378 0.87788 |
| Sr8 | 0.72152 0.37573 0.45558 |
| Ba1 | 0.63417 0.12353 0.86816 |
| Ba2 | 0.94860 0.62632 0.21416 |
| Ba3 | 0.38378 0.37654 0.12061 |
| Ba4 | 0.28274 0.62325 0.54682 |

### Displaced cells and force constants

Each atom that symmetry doesn't relate to an earlier one was moved by 0.015 Å, in as many directions as its site's symmetry needs, and in both senses unless symmetry turns one into the other. That takes 216 cells, where there would be 216 without symmetry. Our DFT code returned these energies in eV (at zero smearing) and forces along x, y and z in eV/Å, with the shifts in Å:

```
at rest; energy -98868.064454
Cl1 -0.00064 0.00102 0.00043
Cl2 0.00033 0.00074 -0.00036
Cl3 -0.00054 -0.00055 0.00007
Cl4 0.00024 -0.00021 -0.00055
Cl5 -0.00056 -0.00070 0.00067
Cl6 -0.00012 -0.00019 0.00020
Cl7 -0.00063 0.00016 0.00003
Cl8 0.00114 0.00010 -0.00058
Cl9 0.00023 0.00044 -0.00014
Cl10 -0.00025 -0.00089 0.00009
Cl11 0.00050 -0.00051 0.00025
Cl12 0.00064 0.00094 -0.00084
Br1 -0.00033 0.00085 0.00037
Br2 -0.00018 0.00005 -0.00006
Br3 -0.00005 0.00077 -0.00103
Br4 0.00042 -0.00057 0.00056
Br5 0.00026 0.00046 -0.00156
Br6 0.00036 -0.00013 0.00093
Br7 -0.00013 -0.00043 0.00040
Br8 -0.00021 0.00058 0.00118
Br9 -0.00021 -0.00109 -0.00067
Br10 -0.00014 -0.00165 0.00118
Br11 -0.00009 0.00061 -0.00071
Br12 0.00071 0.00017 0.00127
Sr1 0.00005 0.00296 -0.00203
Sr2 -0.00099 0.00089 0.00119
Sr3 0.00015 -0.00041 -0.00150
Sr4 0.00083 0.00123 0.00008
Sr5 -0.00029 0.00069 0.00102
Sr6 0.00030 -0.00097 -0.00104
Sr7 -0.00050 0.00063 -0.00149
Sr8 0.00095 0.00020 0.00000
Ba1 0.00098 -0.00065 0.00150
Ba2 -0.00004 -0.00141 0.00063
Ba3 -0.00042 0.00022 0.00097
Ba4 -0.00176 -0.00333 -0.00045

Cl1 moved by 0.01500 0.00000 0.00001; energy -98868.064035
Cl1 -0.05544 -0.00106 -0.00173
Cl2 0.00058 0.00175 -0.00009
Cl3 0.00022 0.00042 0.00039
Cl4 -0.00085 -0.00040 -0.00219
Cl5 -0.00051 -0.00126 0.00113
Cl6 -0.00036 -0.00023 -0.00012
Cl7 -0.00063 0.00004 -0.00026
Cl8 0.00126 0.00014 -0.00065
Cl9 0.00032 0.00038 0.00016
Cl10 -0.00032 -0.00153 -0.00003
Cl11 0.00109 -0.00059 -0.00002
Cl12 0.00935 -0.00411 -0.00071
Br1 -0.00097 -0.00006 -0.00042
Br2 0.01071 -0.00325 0.00223
Br3 0.00126 0.00040 -0.00138
Br4 -0.00076 -0.00076 0.00055
Br5 0.00013 0.00069 -0.00041
Br6 0.00051 0.00058 -0.00005
Br7 -0.00031 -0.00051 0.00050
Br8 -0.00011 0.00050 0.00125
Br9 -0.00031 -0.00143 -0.00057
Br10 -0.00033 -0.00065 -0.00312
Br11 0.00388 0.00471 -0.00166
Br12 0.00525 0.00424 0.00605
Sr1 0.00355 -0.00068 -0.00410
Sr2 -0.00154 -0.00040 0.00150
Sr3 0.00029 0.00030 -0.00189
Sr4 0.00041 0.00149 -0.00016
Sr5 -0.00123 0.00147 0.00158
Sr6 0.00090 -0.00108 -0.00185
Sr7 -0.00024 0.00018 -0.00101
Sr8 0.00458 -0.00304 0.00180
Ba1 0.00094 -0.00041 0.00182
Ba2 0.01462 0.00376 -0.00602
Ba3 0.00853 0.00392 0.00976
Ba4 -0.00447 -0.00351 -0.00029

Cl1 moved by -0.01500 0.00000 -0.00001; energy -98868.064057
Cl1 0.05352 0.00282 0.00345
Cl2 0.00007 -0.00028 -0.00063
Cl3 -0.00130 -0.00151 -0.00024
Cl4 0.00130 -0.00003 0.00110
Cl5 -0.00062 -0.00013 0.00021
Cl6 0.00012 -0.00015 0.00051
Cl7 -0.00064 0.00028 0.00031
Cl8 0.00101 0.00006 -0.00052
Cl9 0.00014 0.00050 -0.00044
Cl10 -0.00017 -0.00025 0.00021
Cl11 -0.00009 -0.00043 0.00052
Cl12 -0.00783 0.00583 -0.00096
Br1 0.00030 0.00176 0.00117
Br2 -0.01135 0.00348 -0.00241
Br3 -0.00135 0.00113 -0.00068
Br4 0.00160 -0.00042 0.00060
Br5 0.00039 0.00023 -0.00271
Br6 0.00020 -0.00081 0.00187
Br7 0.00004 -0.00035 0.00029
Br8 -0.00031 0.00066 0.00111
Br9 -0.00012 -0.00076 -0.00077
Br10 0.00010 -0.00264 0.00545
Br11 -0.00410 -0.00358 0.00026
Br12 -0.00377 -0.00382 -0.00341
Sr1 -0.00342 0.00666 0.00006
Sr2 -0.00044 0.00218 0.00086
Sr3 -0.00001 -0.00114 -0.00111
Sr4 0.00124 0.00098 0.00033
Sr5 0.00067 -0.00008 0.00047
Sr6 -0.00028 -0.00087 -0.00022
Sr7 -0.00077 0.00107 -0.00197
Sr8 -0.00271 0.00343 -0.00180
Ba1 0.00102 -0.00089 0.00118
Ba2 -0.01381 -0.00615 0.00678
Ba3 -0.00959 -0.00363 -0.00827
Ba4 0.00094 -0.00314 -0.00064

Cl1 moved by -0.00334 0.01462 0.00000; energy -98868.064046
Cl1 0.00959 -0.05480 0.00002
Cl2 0.00052 0.00103 -0.00003
Cl3 -0.00042 0.00045 0.00018
Cl4 0.00022 -0.00150 -0.00084
Cl5 -0.00066 -0.00120 0.00038
Cl6 0.00012 0.00016 0.00173
Cl7 -0.00066 0.00069 -0.00022
Cl8 0.00118 0.00015 -0.00086
Cl9 -0.00040 -0.00013 -0.00115
Cl10 -0.00085 0.00207 0.00016
Cl11 -0.00017 -0.00045 0.00108
Cl12 -0.00640 0.00262 -0.00071
Br1 -0.00169 0.00582 0.00395
Br2 -0.00648 0.00053 -0.00117
Br3 0.00037 0.00032 -0.00079
Br4 0.00050 0.00767 -0.00393
Br5 0.00030 0.00065 -0.00099
Br6 0.00044 0.00001 0.00045
Br7 0.00021 0.00023 -0.00072
Br8 -0.00021 0.00063 0.00136
Br9 -0.00029 0.00066 -0.00070
Br10 0.00048 -0.00338 0.00050
Br11 0.00360 0.00358 -0.00136
Br12 0.00429 0.00090 0.00433
Sr1 -0.00313 0.01621 0.00393
Sr2 -0.00113 -0.00109 0.00137
Sr3 0.00065 -0.00245 -0.00095
Sr4 0.00099 0.00073 0.00037
Sr5 -0.00048 -0.00213 -0.00005
Sr6 0.00018 -0.00028 -0.00165
Sr7 -0.00058 0.00098 -0.00016
Sr8 -0.00254 0.01551 -0.00621
Ba1 0.00144 -0.00065 0.00009
Ba2 0.00212 0.00314 -0.00004
Ba3 0.00037 0.00415 0.00265
Ba4 -0.00148 -0.00084 0.00002

Cl1 moved by 0.00334 -0.01462 0.00000; energy -98868.064011
Cl1 -0.01086 0.05703 -0.00044
Cl2 0.00014 0.00046 -0.00068
Cl3 -0.00065 -0.00158 -0.00004
Cl4 0.00024 0.00107 -0.00020
Cl5 -0.00047 -0.00021 0.00097
Cl6 -0.00035 -0.00054 -0.00130
Cl7 -0.00060 -0.00037 0.00027
Cl8 0.00110 0.00005 -0.00030
Cl9 0.00087 0.00103 0.00089
Cl10 0.00033 -0.00386 0.00000
Cl11 0.00115 -0.00058 -0.00058
Cl12 0.00779 -0.00075 -0.00095
Br1 0.00105 -0.00423 -0.00331
Br2 0.00603 -0.00044 0.00104
Br3 -0.00045 0.00123 -0.00125
Br4 0.00035 -0.00861 0.00494
Br5 0.00022 0.00027 -0.00211
Br6 0.00027 -0.00027 0.00142
Br7 -0.00049 -0.00110 0.00154
Br8 -0.00022 0.00052 0.00100
Br9 -0.00012 -0.00285 -0.00063
Br10 -0.00074 0.00010 0.00179
Br11 -0.00382 -0.00237 -0.00006
Br12 -0.00285 -0.00059 -0.00178
Sr1 0.00292 -0.00928 -0.00732
Sr2 -0.00083 0.00287 0.00099
Sr3 -0.00033 0.00164 -0.00204
Sr4 0.00066 0.00173 -0.00023
Sr5 -0.00012 0.00350 0.00210
Sr6 0.00042 -0.00167 -0.00044
Sr7 -0.00044 0.00029 -0.00283
Sr8 0.00471 -0.01633 0.00694
Ba1 0.00053 -0.00068 0.00290
Ba2 -0.00219 -0.00597 0.00131
Ba3 -0.00122 -0.00369 -0.00070
Ba4 -0.00205 -0.00582 -0.00092

Cl1 moved by -0.00267 -0.00591 0.01353; energy -98868.064050
Cl1 0.00723 0.02415 -0.04789
Cl2 0.00046 0.00159 -0.00019
Cl3 -0.00089 -0.00181 -0.00081
Cl4 -0.00090 -0.00044 0.00643
Cl5 -0.00030 -0.00116 0.00127
Cl6 -0.00005 0.00019 0.00075
Cl7 -0.00076 0.00035 0.00140
Cl8 0.00096 -0.00027 -0.00012
Cl9 0.00094 0.00052 0.00080
Cl10 -0.00067 -0.00208 -0.00099
Cl11 0.00035 -0.00022 0.00045
Cl12 0.00172 0.00155 -0.00265
Br1 -0.00035 0.00167 -0.00015
Br2 -0.00034 0.00043 -0.00211
Br3 0.00034 0.00126 -0.00049
Br4 0.00056 -0.00705 0.00266
Br5 0.00032 0.00061 -0.00060
Br6 0.00028 -0.00080 0.00221
Br7 -0.00046 -0.00119 0.00193
Br8 -0.00035 0.00062 0.00185
Br9 0.00038 -0.00148 -0.00096
Br10 -0.00424 -0.00380 0.01397
Br11 -0.00358 -0.00220 -0.00142
Br12 0.00282 0.00223 0.00132
Sr1 -0.00104 0.00458 0.00237
Sr2 -0.00093 0.00137 0.00105
Sr3 -0.00054 0.00018 -0.00118
Sr4 0.00059 0.00157 -0.00144
Sr5 0.00057 0.00179 0.00221
Sr6 -0.00063 -0.00173 -0.00272
Sr7 -0.00020 0.00278 -0.00489
Sr8 0.00322 -0.01254 0.00874
Ba1 0.00146 -0.00200 -0.00020
Ba2 -0.01011 -0.00666 0.00857
Ba3 0.00462 0.00186 0.01084
Ba4 -0.00048 -0.00387 -0.00003

Cl1 moved by 0.00267 0.00591 -0.01353; energy -98868.064049
Cl1 -0.00902 -0.02143 0.04870
Cl2 0.00020 -0.00012 -0.00052
Cl3 -0.00018 0.00070 0.00095
Cl4 0.00142 0.00000 -0.00775
Cl5 -0.00083 -0.00025 0.00008
Cl6 -0.00019 -0.00057 -0.00036
Cl7 -0.00050 -0.00002 -0.00133
Cl8 0.00131 0.00046 -0.00105
Cl9 -0.00046 0.00037 -0.00107
Cl10 0.00016 0.00028 0.00116
Cl11 0.00065 -0.00081 0.00004
Cl12 -0.00050 0.00036 0.00097
Br1 -0.00032 0.00004 0.00090
Br2 0.00006 -0.00035 0.00201
Br3 -0.00043 0.00028 -0.00156
Br4 0.00029 0.00605 -0.00157
Br5 0.00020 0.00030 -0.00251
Br6 0.00043 0.00055 -0.00036
Br7 0.00020 0.00033 -0.00113
Br8 -0.00008 0.00054 0.00051
Br9 -0.00080 -0.00071 -0.00038
Br10 0.00383 0.00045 -0.01122
Br11 0.00336 0.00340 -0.00001
Br12 -0.00141 -0.00189 0.00119
Sr1 0.00115 0.00136 -0.00645
Sr2 -0.00104 0.00042 0.00132
Sr3 0.00084 -0.00100 -0.00183
Sr4 0.00106 0.00090 0.00159
Sr5 -0.00115 -0.00042 -0.00018
Sr6 0.00123 -0.00023 0.00064
Sr7 -0.00080 -0.00152 0.00190
Sr8 -0.00110 0.01213 -0.00841
Ba1 0.00050 0.00070 0.00320
Ba2 0.01061 0.00405 -0.00754
Ba3 -0.00565 -0.00156 -0.00908
Ba4 -0.00303 -0.00279 -0.00085

Cl2 moved by 0.01500 0.00000 0.00001; energy -98868.064065
Cl1 -0.00039 0.00127 0.00074
Cl2 -0.05218 0.00080 -0.00472
Cl3 -0.00193 0.00185 -0.00243
Cl4 0.00089 0.00008 -0.00069
Cl5 -0.00065 -0.00131 -0.00015
Cl6 -0.00003 -0.00038 0.00053
Cl7 0.01128 0.00370 0.00544
Cl8 0.00120 0.00001 -0.00080
Cl9 -0.00002 0.00063 -0.00003
Cl10 -0.00019 -0.00079 0.00089
Cl11 0.00064 -0.00040 0.00026
Cl12 0.00129 0.00045 -0.00115
Br1 0.00935 0.00202 0.00314
Br2 -0.00079 -0.00029 0.00049
Br3 0.00338 -0.00489 -0.00032
Br4 0.00178 -0.00015 0.00056
Br5 0.00000 0.00218 -0.00408
Br6 -0.00031 0.00103 0.00127
Br7 0.00004 -0.00042 0.00060
Br8 0.00479 -0.00163 -0.00332
Br9 -0.00007 -0.00093 -0.00136
Br10 0.00016 -0.00156 0.00146
Br11 -0.00129 0.00060 -0.00082
Br12 0.00056 0.00016 0.00132
Sr1 -0.00044 0.00291 -0.00245
Sr2 -0.00069 0.00096 0.00183
Sr3 0.01022 -0.00988 0.00197
Sr4 0.00193 0.00173 -0.00033
Sr5 0.00885 0.00164 -0.00334
Sr6 0.00404 -0.00030 0.00252
Sr7 -0.00194 -0.00052 -0.00192
Sr8 0.00079 -0.00011 -0.00095
Ba1 -0.00172 -0.00062 0.00164
Ba2 -0.00058 -0.00139 0.00123
Ba3 0.00358 0.00664 0.00267
Ba4 -0.00152 -0.00308 0.00034

Cl2 moved by -0.01500 0.00000 -0.00001; energy -98868.064052
Cl1 -0.00090 0.00076 0.00013
Cl2 0.05344 0.00120 0.00338
Cl3 0.00089 -0.00293 0.00254
Cl4 -0.00042 -0.00051 -0.00042
Cl5 -0.00047 -0.00010 0.00149
Cl6 -0.00020 0.00000 -0.00012
Cl7 -0.01289 -0.00349 -0.00557
Cl8 0.00108 0.00018 -0.00037
Cl9 0.00048 0.00026 -0.00023
Cl10 -0.00033 -0.00099 -0.00071
Cl11 0.00036 -0.00062 0.00024
Cl12 -0.00001 0.00144 -0.00050
Br1 -0.00977 -0.00028 -0.00232
Br2 0.00043 0.00039 -0.00061
Br3 -0.00353 0.00655 -0.00175
Br4 -0.00094 -0.00101 0.00057
Br5 0.00049 -0.00128 0.00098
Br6 0.00104 -0.00124 0.00059
Br7 -0.00031 -0.00044 0.00020
Br8 -0.00515 0.00272 0.00558
Br9 -0.00035 -0.00126 0.00005
Br10 -0.00042 -0.00174 0.00089
Br11 0.00111 0.00061 -0.00064
Br12 0.00087 0.00018 0.00124
Sr1 0.00055 0.00301 -0.00162
Sr2 -0.00128 0.00082 0.00053
Sr3 -0.00959 0.00851 -0.00474
Sr4 -0.00027 0.00074 0.00049
Sr5 -0.01028 -0.00030 0.00596
Sr6 -0.00341 -0.00165 -0.00461
Sr7 0.00093 0.00180 -0.00106
Sr8 0.00112 0.00051 0.00093
Ba1 0.00369 -0.00071 0.00138
Ba2 0.00050 -0.00145 0.00003
Ba3 -0.00446 -0.00613 -0.00070
Ba4 -0.00201 -0.00357 -0.00124

Cl2 moved by -0.00334 0.01462 0.00000; energy -98868.063995
Cl1 0.00030 0.00147 0.00172
Cl2 0.01127 -0.06089 -0.00098
Cl3 0.00207 0.00423 -0.00733
Cl4 0.00121 0.00093 -0.00119
Cl5 -0.00122 0.00207 0.00064
Cl6 -0.00008 -0.00062 -0.00011
Cl7 -0.00012 -0.00173 -0.00006
Cl8 0.00106 0.00065 -0.00032
Cl9 0.00025 0.00072 0.00035
Cl10 -0.00048 -0.00137 -0.00096
Cl11 0.00056 -0.00069 0.00018
Cl12 0.00040 0.00107 -0.00047
Br1 -0.00078 -0.00082 0.00024
Br2 -0.00070 0.00172 0.00012
Br3 -0.00641 0.00821 -0.00234
Br4 -0.00058 -0.00044 0.00027
Br5 0.00228 0.00267 -0.00625
Br6 0.00273 0.00759 0.00317
Br7 0.00014 -0.00014 0.00046
Br8 -0.00401 0.00150 0.00474
Br9 -0.00022 -0.00127 -0.00065
Br10 -0.00003 -0.00153 0.00167
Br11 0.00047 0.00053 0.00287
Br12 0.00082 0.00028 0.00120
Sr1 0.00016 0.00243 -0.00181
Sr2 -0.00114 0.00162 0.00295
Sr3 -0.00997 0.01365 -0.00591
Sr4 0.00150 -0.00067 0.00057
Sr5 -0.00205 0.00431 0.00176
Sr6 -0.00021 0.00256 0.00132
Sr7 -0.00102 -0.00044 -0.00165
Sr8 0.00047 0.00076 -0.00051
Ba1 0.00143 0.00106 0.00228
Ba2 -0.00035 -0.00432 0.00028
Ba3 0.00369 0.01885 0.00553
Ba4 -0.00145 -0.00395 -0.00176

Cl2 moved by 0.00334 -0.01462 0.00000; energy -98868.063975
Cl1 -0.00156 0.00056 -0.00083
Cl2 -0.01182 0.06221 -0.00051
Cl3 -0.00319 -0.00538 0.00759
Cl4 -0.00073 -0.00136 0.00008
Cl5 0.00009 -0.00346 0.00068
Cl6 -0.00015 0.00023 0.00052
Cl7 -0.00103 0.00209 0.00016
Cl8 0.00121 -0.00045 -0.00086
Cl9 0.00021 0.00018 -0.00062
Cl10 -0.00003 -0.00040 0.00114
Cl11 0.00044 -0.00033 0.00032
Cl12 0.00087 0.00078 -0.00121
Br1 0.00008 0.00250 0.00048
Br2 0.00033 -0.00162 -0.00022
Br3 0.00614 -0.00648 0.00026
Br4 0.00145 -0.00070 0.00086
Br5 -0.00173 -0.00176 0.00309
Br6 -0.00208 -0.00802 -0.00139
Br7 -0.00041 -0.00072 0.00033
Br8 0.00362 -0.00034 -0.00242
Br9 -0.00021 -0.00091 -0.00069
Br10 -0.00023 -0.00176 0.00069
Br11 -0.00065 0.00067 -0.00429
Br12 0.00061 0.00006 0.00135
Sr1 -0.00006 0.00348 -0.00227
Sr2 -0.00083 0.00016 -0.00058
Sr3 0.01119 -0.01544 0.00336
Sr4 0.00015 0.00315 -0.00038
Sr5 0.00144 -0.00294 0.00032
Sr6 0.00083 -0.00449 -0.00342
Sr7 0.00001 0.00167 -0.00132
Sr8 0.00142 -0.00035 0.00050
Ba1 0.00052 -0.00233 0.00072
Ba2 0.00026 0.00148 0.00096
Ba3 -0.00412 -0.01728 -0.00328
Ba4 -0.00207 -0.00269 0.00086

Cl2 moved by -0.00267 -0.00591 0.01353; energy -98868.064027
Cl1 -0.00084 0.00112 0.00020
Cl2 0.00640 0.02492 -0.05034
Cl3 -0.00349 -0.01065 0.01029
Cl4 0.00002 -0.00059 -0.00104
Cl5 -0.00045 -0.00151 -0.00021
Cl6 0.00051 -0.00086 0.00080
Cl7 0.00083 0.00112 -0.00175
Cl8 0.00097 -0.00031 0.00030
Cl9 0.00001 0.00150 0.00072
Cl10 0.00016 -0.00091 0.00080
Cl11 0.00041 -0.00054 0.00089
Cl12 0.00032 0.00171 -0.00030
Br1 -0.00046 0.00178 -0.00117
Br2 0.00015 -0.00060 -0.00004
Br3 0.00184 -0.00088 -0.00232
Br4 0.00050 -0.00114 0.00030
Br5 -0.00275 -0.00531 0.00540
Br6 0.00018 -0.00068 -0.00066
Br7 -0.00020 -0.00065 0.00080
Br8 -0.00417 0.00283 0.00339
Br9 -0.00043 -0.00125 0.00056
Br10 0.00060 -0.00114 0.00200
Br11 0.00063 0.00361 0.00584
Br12 0.00026 -0.00047 0.00302
Sr1 -0.00013 0.00352 -0.00332
Sr2 -0.00083 0.00150 -0.00291
Sr3 0.00532 -0.00814 0.00456
Sr4 0.00011 0.00211 -0.00007
Sr5 -0.00694 -0.00128 0.00815
Sr6 0.00222 0.00087 0.01418
Sr7 0.00006 0.00012 -0.00085
Sr8 0.00013 -0.00042 -0.00108
Ba1 0.00201 -0.00037 0.00206
Ba2 0.00043 0.00040 0.00159
Ba3 -0.00208 -0.00527 0.00270
Ba4 -0.00128 -0.00414 -0.00250

Cl2 moved by 0.00267 0.00591 -0.01353; energy -98868.064047
Cl1 -0.00044 0.00091 0.00066
Cl2 -0.00525 -0.02281 0.05001
Cl3 0.00231 0.00921 -0.00984
Cl4 0.00045 0.00016 -0.00005
Cl5 -0.00068 0.00010 0.00156
Cl6 -0.00075 0.00049 -0.00039
Cl7 -0.00203 -0.00077 0.00185
Cl8 0.00130 0.00053 -0.00147
Cl9 0.00046 -0.00064 -0.00099
Cl10 -0.00067 -0.00087 -0.00064
Cl11 0.00059 -0.00048 -0.00040
Cl12 0.00095 0.00016 -0.00138
Br1 -0.00027 -0.00009 0.00188
Br2 -0.00050 0.00071 -0.00010
Br3 -0.00192 0.00241 0.00030
Br4 0.00034 -0.00001 0.00082
Br5 0.00336 0.00642 -0.00873
Br6 0.00055 0.00046 0.00253
Br7 -0.00006 -0.00021 0.00000
Br8 0.00381 -0.00172 -0.00104
Br9 0.00000 -0.00094 -0.00189
Br10 -0.00088 -0.00216 0.00035
Br11 -0.00080 -0.00231 -0.00713
Br12 0.00117 0.00080 -0.00048
Sr1 0.00025 0.00240 -0.00073
Sr2 -0.00116 0.00027 0.00528
Sr3 -0.00480 0.00709 -0.00755
Sr4 0.00156 0.00035 0.00021
Sr5 0.00585 0.00265 -0.00584
Sr6 -0.00184 -0.00311 -0.01719
Sr7 -0.00107 0.00113 -0.00216
Sr8 0.00177 0.00084 0.00109
Ba1 -0.00006 -0.00093 0.00091
Ba2 -0.00052 -0.00321 -0.00031
Ba3 0.00123 0.00570 -0.00074
Ba4 -0.00224 -0.00251 0.00161

Cl3 moved by 0.01500 0.00000 0.00001; energy -98868.064039
Cl1 0.00013 0.00131 0.00032
Cl2 -0.00110 0.00309 -0.00280
Cl3 -0.05499 0.00057 -0.00316
Cl4 0.00054 0.00005 -0.00023
Cl5 -0.00004 -0.00124 0.00028
Cl6 0.00004 -0.00003 0.00014
Cl7 -0.00059 0.00029 0.00090
Cl8 0.00087 0.00032 -0.00047
Cl9 0.00024 0.00027 -0.00036
Cl10 0.01072 0.00202 0.00508
Cl11 0.00056 -0.00074 0.00062
Cl12 0.00061 0.00031 -0.00175
Br1 0.00103 0.00124 0.00037
Br2 0.00384 -0.00639 0.00043
Br3 -0.00062 0.00050 -0.00054
Br4 0.00965 0.00057 0.00303
Br5 0.00012 0.00043 -0.00153
Br6 -0.00082 -0.00014 0.00081
Br7 0.00016 -0.00036 0.00064
Br8 -0.00007 0.00077 0.00049
Br9 0.00467 -0.00319 -0.00511
Br10 0.00004 -0.00162 0.00136
Br11 -0.00074 0.00219 -0.00028
Br12 0.00053 0.00194 -0.00128
Sr1 -0.00249 0.00302 -0.00187
Sr2 0.00262 0.00154 0.00507
Sr3 0.01104 0.00035 -0.00718
Sr4 0.00112 0.00147 0.00092
Sr5 0.01056 -0.00963 0.00497
Sr6 0.00064 -0.00091 -0.00040
Sr7 -0.00073 0.00032 -0.00237
Sr8 -0.00048 -0.00085 -0.00038
Ba1 0.00046 -0.00069 0.00102
Ba2 0.00415 0.00564 0.00249
Ba3 -0.00102 0.00034 0.00161
Ba4 -0.00063 -0.00276 -0.00086

Cl3 moved by -0.01500 0.00000 -0.00001; energy -98868.064058
Cl1 -0.00140 0.00073 0.00055
Cl2 0.00172 -0.00165 0.00211
Cl3 0.05333 -0.00220 0.00400
Cl4 -0.00006 -0.00048 -0.00087
Cl5 -0.00109 -0.00018 0.00104
Cl6 -0.00028 -0.00035 0.00026
Cl7 -0.00067 0.00004 -0.00085
Cl8 0.00141 -0.00013 -0.00071
Cl9 0.00023 0.00062 0.00009
Cl10 -0.01091 -0.00370 -0.00474
Cl11 0.00043 -0.00028 -0.00012
Cl12 0.00066 0.00157 0.00009
Br1 -0.00169 0.00046 0.00036
Br2 -0.00413 0.00636 -0.00053
Br3 0.00052 0.00105 -0.00152
Br4 -0.00905 -0.00177 -0.00198
Br5 0.00040 0.00048 -0.00160
Br6 0.00153 -0.00011 0.00107
Br7 -0.00043 -0.00050 0.00016
Br8 -0.00035 0.00038 0.00185
Br9 -0.00515 0.00106 0.00387
Br10 -0.00031 -0.00168 0.00099
Br11 0.00054 -0.00100 -0.00114
Br12 0.00094 -0.00158 0.00380
Sr1 0.00259 0.00291 -0.00221
Sr2 -0.00463 0.00024 -0.00270
Sr3 -0.00985 -0.00114 0.00357
Sr4 0.00054 0.00100 -0.00075
Sr5 -0.01150 0.01161 -0.00318
Sr6 -0.00004 -0.00104 -0.00168
Sr7 -0.00030 0.00095 -0.00060
Sr8 0.00239 0.00124 0.00037
Ba1 0.00151 -0.00062 0.00199
Ba2 -0.00419 -0.00853 -0.00127
Ba3 0.00019 0.00012 0.00032
Ba4 -0.00289 -0.00389 -0.00004

Cl3 moved by -0.00334 0.01462 0.00000; energy -98868.063943
Cl1 0.00013 0.00218 -0.00017
Cl2 0.00299 0.00556 -0.00781
Cl3 0.01348 -0.06646 -0.00020
Cl4 0.00130 0.00019 0.00081
Cl5 -0.00077 -0.00055 0.00106
Cl6 -0.00006 -0.00049 0.00020
Cl7 -0.00084 -0.00039 -0.00113
Cl8 0.00116 0.00039 -0.00011
Cl9 0.00015 0.00096 0.00021
Cl10 -0.00017 -0.00269 -0.00019
Cl11 0.00059 -0.00090 -0.00004
Cl12 -0.00013 0.00393 -0.00085
Br1 -0.00135 0.00101 0.00011
Br2 -0.00696 0.00787 -0.00098
Br3 -0.00050 0.00221 -0.00081
Br4 -0.00003 -0.00218 0.00044
Br5 0.00034 0.00058 -0.00163
Br6 0.00082 -0.00013 0.00432
Br7 -0.00005 -0.00032 0.00090
Br8 -0.00020 0.00039 0.00123
Br9 -0.00398 -0.00017 0.00290
Br10 0.00011 -0.00137 0.00117
Br11 0.00274 0.00928 0.00191
Br12 0.00266 0.00240 -0.00324
Sr1 0.00050 0.00460 -0.00131
Sr2 -0.00144 0.00431 0.00382
Sr3 -0.00179 0.00318 -0.00068
Sr4 0.00111 0.00063 -0.00123
Sr5 -0.01299 0.01743 -0.00477
Sr6 0.00013 -0.00027 0.00069
Sr7 -0.00093 0.00125 -0.00202
Sr8 0.00035 -0.00079 -0.00023
Ba1 0.00111 -0.00124 0.00171
Ba2 0.00425 0.01774 0.00522
Ba3 -0.00069 -0.00281 0.00069
Ba4 -0.00104 -0.00533 0.00001

Cl3 moved by 0.00334 -0.01462 0.00000; energy -98868.063956
Cl1 -0.00141 -0.00015 0.00105
Cl2 -0.00230 -0.00406 0.00698
Cl3 -0.01330 0.06550 0.00117
Cl4 -0.00084 -0.00061 -0.00194
Cl5 -0.00036 -0.00083 0.00028
Cl6 -0.00018 0.00011 0.00020
Cl7 -0.00042 0.00070 0.00117
Cl8 0.00111 -0.00020 -0.00107
Cl9 0.00031 -0.00008 -0.00048
Cl10 -0.00044 0.00089 0.00033
Cl11 0.00040 -0.00011 0.00053
Cl12 0.00141 -0.00206 -0.00080
Br1 0.00066 0.00067 0.00063
Br2 0.00681 -0.00797 0.00088
Br3 0.00042 -0.00066 -0.00126
Br4 0.00090 0.00104 0.00069
Br5 0.00018 0.00034 -0.00150
Br6 -0.00011 -0.00010 -0.00247
Br7 -0.00023 -0.00054 -0.00011
Br8 -0.00022 0.00076 0.00114
Br9 0.00352 -0.00202 -0.00419
Br10 -0.00038 -0.00193 0.00118
Br11 -0.00284 -0.00785 -0.00324
Br12 -0.00125 -0.00206 0.00583
Sr1 -0.00038 0.00129 -0.00275
Sr2 -0.00055 -0.00257 -0.00144
Sr3 0.00211 -0.00399 -0.00235
Sr4 0.00054 0.00184 0.00140
Sr5 0.01142 -0.01504 0.00633
Sr6 0.00047 -0.00168 -0.00277
Sr7 -0.00008 0.00001 -0.00097
Sr8 0.00155 0.00124 0.00021
Ba1 0.00086 -0.00006 0.00131
Ba2 -0.00477 -0.02174 -0.00429
Ba3 -0.00015 0.00326 0.00126
Ba4 -0.00247 -0.00133 -0.00094

Cl3 moved by -0.00267 -0.00591 0.01353; energy -98868.064032
Cl1 -0.00086 0.00064 -0.00004
Cl2 -0.00256 -0.00909 0.00952
Cl3 0.00507 0.02402 -0.05143
Cl4 -0.00002 -0.00010 -0.00084
Cl5 -0.00089 0.00004 0.00121
Cl6 -0.00023 -0.00020 0.00089
Cl7 -0.00022 0.00018 0.00080
Cl8 0.00085 0.00127 0.00039
Cl9 0.00009 0.00018 0.00076
Cl10 0.00110 -0.00010 -0.00152
Cl11 0.00121 -0.00121 0.00072
Cl12 0.00080 0.00006 -0.00178
Br1 -0.00023 0.00027 0.00010
Br2 0.00176 -0.00154 -0.00152
Br3 0.00027 0.00026 -0.00099
Br4 0.00022 0.00032 -0.00097
Br5 -0.00019 -0.00015 0.00022
Br6 0.00088 0.00276 0.00675
Br7 0.00053 0.00002 0.00125
Br8 -0.00043 0.00042 0.00236
Br9 -0.00421 0.00118 0.00152
Br10 -0.00021 -0.00188 0.00160
Br11 -0.00034 -0.00009 -0.00246
Br12 -0.00239 -0.00578 0.00823
Sr1 0.00102 0.00322 -0.00138
Sr2 0.00163 0.00335 0.01881
Sr3 -0.00666 -0.00225 0.00579
Sr4 0.00133 0.00044 -0.00194
Sr5 0.00551 -0.00758 0.00739
Sr6 0.00043 -0.00038 -0.00508
Sr7 -0.00130 -0.00004 -0.00258
Sr8 0.00151 -0.00030 0.00067
Ba1 0.00078 -0.00007 0.00013
Ba2 -0.00181 -0.00741 0.00211
Ba3 0.00006 0.00201 0.00184
Ba4 -0.00248 -0.00246 -0.00055

Cl3 moved by 0.00267 0.00591 -0.01353; energy -98868.064020
Cl1 -0.00041 0.00140 0.00090
Cl2 0.00331 0.01089 -0.01055
Cl3 -0.00666 -0.02580 0.05112
Cl4 0.00050 -0.00033 -0.00026
Cl5 -0.00023 -0.00143 0.00013
Cl6 -0.00001 -0.00017 -0.00049
Cl7 -0.00104 0.00015 -0.00073
Cl8 0.00142 -0.00105 -0.00156
Cl9 0.00037 0.00070 -0.00104
Cl10 -0.00166 -0.00169 0.00165
Cl11 -0.00021 0.00018 -0.00023
Cl12 0.00047 0.00182 0.00009
Br1 -0.00043 0.00142 0.00064
Br2 -0.00213 0.00167 0.00137
Br3 -0.00037 0.00129 -0.00105
Br4 0.00069 -0.00146 0.00211
Br5 0.00071 0.00107 -0.00333
Br6 -0.00017 -0.00308 -0.00501
Br7 -0.00079 -0.00087 -0.00045
Br8 0.00001 0.00073 0.00000
Br9 0.00373 -0.00333 -0.00284
Br10 -0.00006 -0.00142 0.00075
Br11 0.00014 0.00128 0.00103
Br12 0.00372 0.00593 -0.00547
Sr1 -0.00090 0.00269 -0.00266
Sr2 -0.00336 -0.00127 -0.01545
Sr3 0.00749 0.00142 -0.00907
Sr4 0.00032 0.00203 0.00209
Sr5 -0.00633 0.00919 -0.00536
Sr6 0.00019 -0.00155 0.00299
Sr7 0.00029 0.00130 -0.00042
Sr8 0.00040 0.00071 -0.00066
Ba1 0.00117 -0.00123 0.00285
Ba2 0.00174 0.00461 -0.00088
Ba3 -0.00089 -0.00158 0.00007
Ba4 -0.00106 -0.00418 -0.00032

Cl4 moved by 0.01500 0.00000 0.00001; energy -98868.064015
Cl1 -0.00171 0.00076 -0.00118
Cl2 0.00098 0.00186 0.00002
Cl3 -0.00024 0.00062 0.00035
Cl4 -0.05865 -0.00140 -0.00345
Cl5 0.00916 -0.00593 0.00147
Cl6 0.00040 -0.00023 0.00002
Cl7 -0.00067 -0.00041 -0.00002
Cl8 0.00117 0.00003 -0.00025
Cl9 0.00037 0.00044 -0.00024
Cl10 -0.00026 -0.00096 -0.00016
Cl11 0.00026 -0.00053 -0.00022
Cl12 0.00070 0.00023 -0.00042
Br1 -0.00140 0.00074 0.00036
Br2 0.00129 -0.00038 -0.00046
Br3 0.00914 -0.00198 0.00025
Br4 -0.00033 -0.00171 -0.00037
Br5 0.00338 0.00377 0.00218
Br6 0.00493 0.00412 -0.00023
Br7 -0.00015 0.00028 -0.00305
Br8 -0.00037 0.00015 0.00132
Br9 -0.00012 -0.00116 -0.00061
Br10 -0.00030 -0.00178 0.00130
Br11 0.00004 0.00135 -0.00172
Br12 0.00055 0.00036 0.00248
Sr1 0.00002 0.00316 -0.00174
Sr2 -0.00050 0.00060 0.00040
Sr3 -0.00080 0.00030 -0.00095
Sr4 -0.00148 0.00103 0.00000
Sr5 -0.00021 0.00117 0.00076
Sr6 -0.00015 -0.00217 -0.00082
Sr7 0.00288 -0.00312 0.00094
Sr8 0.00131 -0.00015 0.00043
Ba1 0.00488 -0.00670 -0.00210
Ba2 0.01155 0.00359 0.01298
Ba3 0.01657 0.00703 -0.00659
Ba4 -0.00224 -0.00297 -0.00070

Cl4 moved by -0.01500 0.00000 -0.00001; energy -98868.064005
Cl1 0.00045 0.00127 0.00204
Cl2 -0.00033 -0.00042 -0.00075
Cl3 -0.00084 -0.00172 -0.00021
Cl4 0.05985 0.00127 0.00135
Cl5 -0.01058 0.00471 -0.00017
Cl6 -0.00065 -0.00014 0.00039
Cl7 -0.00061 0.00073 0.00007
Cl8 0.00111 0.00017 -0.00091
Cl9 0.00009 0.00044 -0.00003
Cl10 -0.00024 -0.00082 0.00034
Cl11 0.00074 -0.00049 0.00073
Cl12 0.00057 0.00164 -0.00125
Br1 0.00074 0.00098 0.00036
Br2 -0.00165 0.00050 0.00035
Br3 -0.00900 0.00342 -0.00228
Br4 0.00118 0.00055 0.00147
Br5 -0.00290 -0.00291 -0.00537
Br6 -0.00416 -0.00427 0.00206
Br7 -0.00015 -0.00114 0.00386
Br8 -0.00005 0.00100 0.00104
Br9 -0.00031 -0.00103 -0.00072
Br10 0.00003 -0.00152 0.00106
Br11 -0.00021 -0.00014 0.00033
Br12 0.00088 -0.00002 0.00007
Sr1 0.00009 0.00276 -0.00232
Sr2 -0.00149 0.00117 0.00196
Sr3 0.00108 -0.00114 -0.00206
Sr4 0.00315 0.00144 0.00018
Sr5 -0.00034 0.00023 0.00128
Sr6 0.00077 0.00023 -0.00125
Sr7 -0.00384 0.00437 -0.00392
Sr8 0.00059 0.00057 -0.00044
Ba1 -0.00297 0.00534 0.00508
Ba2 -0.01133 -0.00621 -0.01117
Ba3 -0.01840 -0.00711 0.00907
Ba4 -0.00129 -0.00368 -0.00022

Cl4 moved by -0.00334 0.01462 0.00000; energy -98868.063961
Cl1 -0.00057 -0.00025 -0.00009
Cl2 0.00047 0.00170 -0.00026
Cl3 -0.00034 -0.00036 0.00039
Cl4 0.01210 -0.06454 -0.00145
Cl5 -0.00821 0.00085 0.00027
Cl6 -0.00091 -0.00021 0.00113
Cl7 -0.00120 0.00322 -0.00010
Cl8 0.00051 -0.00057 -0.00161
Cl9 0.00024 0.00054 -0.00047
Cl10 -0.00043 -0.00042 0.00001
Cl11 0.00084 -0.00025 0.00203
Cl12 0.00055 0.00048 -0.00109
Br1 -0.00034 0.00743 -0.00283
Br2 0.00021 -0.00045 0.00014
Br3 -0.00471 0.00099 -0.00145
Br4 -0.00108 0.00539 0.00504
Br5 0.00279 0.00109 0.00083
Br6 0.00404 0.00269 0.00027
Br7 0.00042 -0.00191 -0.00020
Br8 -0.00024 0.00237 0.00105
Br9 -0.00021 -0.00104 -0.00039
Br10 0.00030 -0.00080 -0.00007
Br11 0.00000 0.00081 -0.00122
Br12 0.00074 0.00034 0.00179
Sr1 0.00056 0.00308 -0.00354
Sr2 -0.00120 0.00164 0.00064
Sr3 0.00017 -0.00300 -0.00249
Sr4 0.00112 0.00359 0.00055
Sr5 0.00001 -0.00128 0.00152
Sr6 0.00017 -0.00286 -0.00088
Sr7 -0.00486 0.02094 -0.01190
Sr8 0.00092 0.00044 0.00132
Ba1 -0.00437 0.01730 0.01097
Ba2 0.00139 0.00216 0.00260
Ba3 0.00277 0.00482 -0.00043
Ba4 -0.00164 -0.00392 -0.00010

Cl4 moved by 0.00334 -0.01462 0.00000; energy -98868.063970
Cl1 -0.00069 0.00229 0.00089
Cl2 0.00019 -0.00021 -0.00044
Cl3 -0.00073 -0.00077 -0.00024
Cl4 -0.01165 0.06382 0.00196
Cl5 0.00696 -0.00224 0.00105
Cl6 0.00069 -0.00016 -0.00074
Cl7 -0.00004 -0.00289 0.00017
Cl8 0.00176 0.00076 0.00043
Cl9 0.00022 0.00035 0.00019
Cl10 -0.00008 -0.00136 0.00017
Cl11 0.00015 -0.00077 -0.00156
Cl12 0.00072 0.00140 -0.00059
Br1 -0.00033 -0.00590 0.00365
Br2 -0.00057 0.00055 -0.00027
Br3 0.00469 0.00056 -0.00060
Br4 0.00189 -0.00641 -0.00379
Br5 -0.00228 -0.00015 -0.00394
Br6 -0.00328 -0.00293 0.00158
Br7 -0.00071 0.00105 0.00104
Br8 -0.00021 -0.00122 0.00131
Br9 -0.00022 -0.00115 -0.00095
Br10 -0.00055 -0.00249 0.00238
Br11 -0.00018 0.00042 -0.00022
Br12 0.00068 0.00000 0.00074
Sr1 -0.00046 0.00286 -0.00050
Sr2 -0.00078 0.00013 0.00173
Sr3 0.00016 0.00219 -0.00051
Sr4 0.00054 -0.00112 -0.00040
Sr5 -0.00061 0.00265 0.00051
Sr6 0.00043 0.00091 -0.00120
Sr7 0.00358 -0.01835 0.00801
Sr8 0.00098 -0.00004 -0.00132
Ba1 0.00671 -0.01968 -0.00873
Ba2 -0.00148 -0.00501 -0.00139
Ba3 -0.00362 -0.00435 0.00235
Ba4 -0.00188 -0.00273 -0.00077

Cl4 moved by -0.00267 -0.00591 0.01353; energy -98868.064019
Cl1 -0.00188 0.00097 0.00769
Cl2 -0.00003 -0.00057 -0.00129
Cl3 -0.00041 0.00039 0.00022
Cl4 0.00944 0.02356 -0.05166
Cl5 0.00112 -0.00025 -0.00117
Cl6 -0.00027 0.00007 0.00044
Cl7 -0.00123 -0.00100 -0.00115
Cl8 0.00190 0.00034 0.00040
Cl9 0.00008 0.00005 0.00038
Cl10 -0.00032 -0.00074 0.00127
Cl11 0.00054 -0.00022 0.00078
Cl12 0.00091 0.00043 -0.00027
Br1 -0.00013 -0.00469 0.00171
Br2 0.00022 0.00065 0.00042
Br3 -0.00072 0.00117 -0.00304
Br4 0.00041 0.00060 -0.00003
Br5 0.00193 0.00216 -0.00154
Br6 -0.00337 -0.00292 0.00028
Br7 -0.00378 -0.00171 0.01029
Br8 0.00052 0.00021 0.00098
Br9 -0.00034 -0.00105 0.00002
Br10 -0.00056 -0.00252 0.00293
Br11 -0.00017 -0.00007 0.00055
Br12 0.00079 0.00030 0.00226
Sr1 0.00045 0.00166 -0.00365
Sr2 -0.00173 0.00020 -0.00048
Sr3 0.00091 0.00064 -0.00008
Sr4 0.00173 0.00060 0.00042
Sr5 -0.00086 0.00129 0.00151
Sr6 0.00039 -0.00041 -0.00124
Sr7 0.00238 -0.01526 0.00946
Sr8 0.00112 0.00217 -0.00326
Ba1 -0.00055 0.00269 0.00662
Ba2 0.00711 0.00099 0.01225
Ba3 -0.01361 -0.00676 0.01016
Ba4 -0.00200 -0.00295 -0.00217

Cl4 moved by 0.00267 0.00591 -0.01353; energy -98868.064031
Cl1 0.00056 0.00107 -0.00661
Cl2 0.00068 0.00204 0.00057
Cl3 -0.00067 -0.00150 -0.00008
Cl4 -0.00837 -0.02488 0.05066
Cl5 -0.00219 -0.00118 0.00252
Cl6 0.00003 -0.00045 -0.00003
Cl7 -0.00003 0.00135 0.00121
Cl8 0.00037 -0.00014 -0.00157
Cl9 0.00039 0.00084 -0.00065
Cl10 -0.00019 -0.00104 -0.00110
Cl11 0.00045 -0.00080 -0.00026
Cl12 0.00036 0.00144 -0.00141
Br1 -0.00053 0.00627 -0.00095
Br2 -0.00057 -0.00054 -0.00054
Br3 0.00056 0.00039 0.00097
Br4 0.00044 -0.00177 0.00113
Br5 -0.00139 -0.00124 -0.00155
Br6 0.00413 0.00270 0.00158
Br7 0.00363 0.00088 -0.00981
Br8 -0.00095 0.00095 0.00139
Br9 -0.00008 -0.00114 -0.00135
Br10 0.00029 -0.00077 -0.00058
Br11 -0.00001 0.00129 -0.00197
Br12 0.00064 0.00004 0.00028
Sr1 -0.00035 0.00425 -0.00041
Sr2 -0.00024 0.00159 0.00285
Sr3 -0.00061 -0.00145 -0.00291
Sr4 -0.00008 0.00188 -0.00028
Sr5 0.00029 0.00009 0.00054
Sr6 0.00021 -0.00155 -0.00085
Sr7 -0.00366 0.01756 -0.01292
Sr8 0.00077 -0.00176 0.00327
Ba1 0.00249 -0.00400 -0.00358
Ba2 -0.00697 -0.00365 -0.01083
Ba3 0.01212 0.00694 -0.00801
Ba4 -0.00152 -0.00371 0.00127

Cl5 moved by 0.01500 0.00000 0.00001; energy -98868.064066
Cl1 -0.00059 0.00093 0.00070
Cl2 0.00024 0.00004 -0.00055
Cl3 -0.00001 -0.00065 -0.00023
Cl4 0.01025 -0.00584 0.00083
Cl5 -0.05129 0.00235 -0.00023
Cl6 0.00012 0.00071 0.00052
Cl7 0.00027 0.00073 0.00023
Cl8 0.00014 -0.00015 -0.00456
Cl9 0.00026 -0.00011 0.00038
Cl10 -0.00051 -0.00092 -0.00023
Cl11 0.00052 -0.00060 0.00001
Cl12 0.00073 0.00099 -0.00095
Br1 -0.00043 0.00061 0.00042
Br2 -0.00056 0.00089 -0.00364
Br3 0.00341 0.00442 -0.00218
Br4 0.00454 0.00270 0.00544
Br5 -0.00036 -0.00012 -0.00206
Br6 0.01348 -0.00355 0.00257
Br7 0.00100 -0.00068 0.00017
Br8 -0.00203 0.00088 0.00085
Br9 -0.00034 -0.00090 0.00022
Br10 0.00013 -0.00111 0.00055
Br11 -0.00019 0.00052 -0.00061
Br12 0.00077 0.00009 0.00134
Sr1 0.00064 0.00299 -0.00292
Sr2 -0.00116 0.00129 0.00147
Sr3 0.00409 -0.00430 -0.00420
Sr4 0.00874 0.00459 0.00647
Sr5 -0.00086 -0.00054 0.00145
Sr6 0.00055 -0.00012 -0.00151
Sr7 0.00886 0.00310 -0.00541
Sr8 0.00057 0.00034 -0.00028
Ba1 -0.00010 0.00008 0.00200
Ba2 -0.00269 -0.00169 0.00089
Ba3 0.00321 -0.00311 0.00299
Ba4 -0.00143 -0.00383 0.00004

Cl5 moved by -0.01500 0.00000 -0.00001; energy -98868.064086
Cl1 -0.00070 0.00110 0.00016
Cl2 0.00042 0.00143 -0.00016
Cl3 -0.00106 -0.00046 0.00037
Cl4 -0.00949 0.00522 -0.00190
Cl5 0.04960 -0.00391 0.00231
Cl6 -0.00036 -0.00109 -0.00012
Cl7 -0.00153 -0.00038 -0.00016
Cl8 0.00210 0.00036 0.00342
Cl9 0.00021 0.00100 -0.00065
Cl10 0.00000 -0.00086 0.00040
Cl11 0.00047 -0.00043 0.00048
Cl12 0.00054 0.00089 -0.00072
Br1 -0.00024 0.00108 0.00032
Br2 0.00024 -0.00078 0.00349
Br3 -0.00354 -0.00296 0.00014
Br4 -0.00364 -0.00378 -0.00421
Br5 0.00087 0.00104 -0.00104
Br6 -0.01314 0.00343 -0.00076
Br7 -0.00127 -0.00018 0.00062
Br8 0.00160 0.00022 0.00154
Br9 -0.00008 -0.00128 -0.00156
Br10 -0.00040 -0.00218 0.00178
Br11 0.00001 0.00071 -0.00082
Br12 0.00066 0.00025 0.00121
Sr1 -0.00052 0.00293 -0.00114
Sr2 -0.00082 0.00048 0.00090
Sr3 -0.00375 0.00354 0.00123
Sr4 -0.00734 -0.00232 -0.00675
Sr5 0.00027 0.00192 0.00058
Sr6 0.00003 -0.00184 -0.00058
Sr7 -0.00898 -0.00147 0.00200
Sr8 0.00133 0.00007 0.00028
Ba1 0.00208 -0.00137 0.00101
Ba2 0.00259 -0.00113 0.00033
Ba3 -0.00407 0.00358 -0.00108
Ba4 -0.00210 -0.00283 -0.00093

Cl5 moved by -0.00334 0.01462 0.00000; energy -98868.063993
Cl1 -0.00120 0.00042 -0.00049
Cl2 -0.00025 0.00352 -0.00016
Cl3 -0.00118 -0.00052 0.00084
Cl4 -0.00709 0.00138 -0.00121
Cl5 0.01373 -0.05934 0.00089
Cl6 0.00012 0.00027 0.00056
Cl7 -0.00046 0.00112 0.00013
Cl8 0.00106 -0.00183 0.00057
Cl9 0.00018 -0.00013 -0.00036
Cl10 0.00003 -0.00048 0.00153
Cl11 0.00045 -0.00006 0.00011
Cl12 0.00068 0.00097 -0.00112
Br1 -0.00069 0.00263 0.00038
Br2 0.00022 -0.00160 -0.00045
Br3 0.00296 0.00326 -0.00169
Br4 0.00338 -0.00011 0.00349
Br5 -0.00130 0.00515 0.00139
Br6 -0.00654 0.00005 0.00014
Br7 0.00010 -0.00075 0.00060
Br8 -0.00026 0.01289 -0.00557
Br9 -0.00013 -0.00091 -0.00009
Br10 -0.00003 -0.00158 0.00075
Br11 0.00030 0.00136 -0.00196
Br12 0.00068 0.00027 0.00145
Sr1 -0.00009 0.00355 -0.00271
Sr2 -0.00050 0.00063 -0.00009
Sr3 -0.00315 0.01272 0.00587
Sr4 0.00151 0.00537 0.00156
Sr5 -0.00046 -0.00111 0.00107
Sr6 0.00105 -0.00277 -0.00052
Sr7 0.00060 0.00480 -0.00132
Sr8 0.00115 -0.00023 0.00029
Ba1 0.00071 -0.00347 0.00041
Ba2 0.00020 0.00082 0.00113
Ba3 -0.00386 0.01628 -0.00652
Ba4 -0.00194 -0.00259 0.00111

Cl5 moved by 0.00334 -0.01462 0.00000; energy -98868.064010
Cl1 -0.00007 0.00162 0.00137
Cl2 0.00089 -0.00205 -0.00057
Cl3 0.00009 -0.00060 -0.00070
Cl4 0.00767 -0.00180 0.00011
Cl5 -0.01481 0.05791 -0.00080
Cl6 -0.00035 -0.00063 -0.00016
Cl7 -0.00080 -0.00081 -0.00008
Cl8 0.00118 0.00204 -0.00161
Cl9 0.00029 0.00100 0.00010
Cl10 -0.00052 -0.00130 -0.00133
Cl11 0.00056 -0.00097 0.00038
Cl12 0.00060 0.00091 -0.00054
Br1 0.00005 -0.00094 0.00035
Br2 -0.00057 0.00173 0.00028
Br3 -0.00309 -0.00173 -0.00037
Br4 -0.00254 -0.00107 -0.00237
Br5 0.00184 -0.00434 -0.00458
Br6 0.00719 -0.00033 0.00170
Br7 -0.00037 -0.00010 0.00021
Br8 -0.00014 -0.01141 0.00774
Br9 -0.00030 -0.00127 -0.00123
Br10 -0.00024 -0.00173 0.00162
Br11 -0.00049 -0.00016 0.00057
Br12 0.00075 0.00007 0.00110
Sr1 0.00019 0.00237 -0.00135
Sr2 -0.00147 0.00112 0.00244
Sr3 0.00315 -0.01263 -0.00815
Sr4 0.00010 -0.00291 -0.00142
Sr5 -0.00011 0.00250 0.00096
Sr6 -0.00043 0.00085 -0.00156
Sr7 -0.00157 -0.00353 -0.00166
Sr8 0.00074 0.00063 -0.00032
Ba1 0.00123 0.00215 0.00260
Ba2 -0.00029 -0.00365 0.00013
Ba3 0.00324 -0.01688 0.00914
Ba4 -0.00159 -0.00404 -0.00201

Cl5 moved by -0.00267 -0.00591 0.01353; energy -98868.064042
Cl1 -0.00001 0.00111 0.00134
Cl2 -0.00016 -0.00040 -0.00151
Cl3 -0.00076 -0.00026 0.00043
Cl4 0.00129 0.00045 -0.00245
Cl5 0.00577 0.02297 -0.05093
Cl6 -0.00001 0.00046 0.00032
Cl7 -0.00105 -0.00076 -0.00076
Cl8 -0.00211 0.00102 0.01276
Cl9 0.00054 0.00001 0.00040
Cl10 -0.00016 -0.00055 0.00076
Cl11 0.00028 -0.00042 0.00133
Cl12 0.00056 0.00069 -0.00031
Br1 0.00052 0.00042 0.00012
Br2 -0.00319 -0.00190 0.01027
Br3 -0.00287 -0.00151 -0.00161
Br4 0.00255 0.00126 0.00107
Br5 0.00026 0.00116 -0.00221
Br6 0.00004 0.00041 -0.00126
Br7 -0.00014 -0.00007 0.00073
Br8 0.00017 -0.00923 0.00458
Br9 -0.00002 -0.00088 0.00025
Br10 -0.00033 -0.00221 0.00210
Br11 -0.00055 -0.00019 0.00118
Br12 0.00069 0.00014 0.00191
Sr1 -0.00072 0.00235 -0.00360
Sr2 -0.00040 -0.00067 -0.00061
Sr3 -0.00131 0.00219 0.00356
Sr4 0.00416 0.00235 0.00813
Sr5 -0.00027 0.00096 0.00081
Sr6 -0.00059 -0.00052 -0.00053
Sr7 -0.00622 -0.00228 0.00437
Sr8 0.00069 0.00041 -0.00149
Ba1 0.00192 0.00042 0.00280
Ba2 0.00107 -0.00172 0.00088
Ba3 0.00194 -0.01396 0.01105
Ba4 -0.00156 -0.00124 -0.00387

Cl5 moved by 0.00267 0.00591 -0.01353; energy -98868.064012
Cl1 -0.00126 0.00093 -0.00047
Cl2 0.00081 0.00185 0.00079
Cl3 -0.00031 -0.00085 -0.00030
Cl4 -0.00087 -0.00084 0.00133
Cl5 -0.00744 -0.02377 0.05239
Cl6 -0.00023 -0.00083 0.00009
Cl7 -0.00020 0.00108 0.00082
Cl8 0.00450 -0.00088 -0.01433
Cl9 -0.00007 0.00087 -0.00066
Cl10 -0.00035 -0.00123 -0.00060
Cl11 0.00072 -0.00059 -0.00082
Cl12 0.00071 0.00118 -0.00136
Br1 -0.00117 0.00126 0.00062
Br2 0.00273 0.00196 -0.01006
Br3 0.00274 0.00302 -0.00046
Br4 -0.00172 -0.00240 0.00002
Br5 0.00025 -0.00023 -0.00090
Br6 0.00077 -0.00068 0.00313
Br7 -0.00012 -0.00079 0.00007
Br8 -0.00060 0.01060 -0.00227
Br9 -0.00040 -0.00130 -0.00158
Br10 0.00007 -0.00109 0.00026
Br11 0.00037 0.00142 -0.00260
Br12 0.00073 0.00021 0.00064
Sr1 0.00082 0.00356 -0.00045
Sr2 -0.00158 0.00246 0.00298
Sr3 0.00161 -0.00296 -0.00656
Sr4 -0.00267 -0.00002 -0.00811
Sr5 -0.00031 0.00043 0.00123
Sr6 0.00120 -0.00141 -0.00156
Sr7 0.00569 0.00369 -0.00753
Sr8 0.00120 0.00000 0.00148
Ba1 0.00004 -0.00174 0.00020
Ba2 -0.00114 -0.00112 0.00040
Ba3 -0.00258 0.01362 -0.00876
Ba4 -0.00195 -0.00541 0.00296

Cl6 moved by 0.01500 0.00000 0.00001; energy -98868.064009
Cl1 -0.00088 0.00120 0.00055
Cl2 0.00041 0.00079 0.00038
Cl3 -0.00038 -0.00045 0.00002
Cl4 0.00077 -0.00090 -0.00091
Cl5 -0.00033 -0.00040 0.00096
Cl6 -0.05908 0.00154 0.00073
Cl7 -0.00162 0.00158 -0.00119
Cl8 0.00184 0.00048 -0.00070
Cl9 0.00015 -0.00011 -0.00078
Cl10 -0.00018 -0.00106 0.00037
Cl11 0.00939 0.00165 0.00423
Cl12 0.00064 0.00091 -0.00103
Br1 -0.00022 0.00112 -0.00066
Br2 0.00010 0.00017 0.00018
Br3 -0.00130 0.00078 -0.00107
Br4 0.00024 -0.00063 0.00068
Br5 0.01475 0.00210 0.00289
Br6 -0.00012 -0.00053 0.00130
Br7 0.00322 -0.00538 0.00075
Br8 0.00099 0.00105 0.00126
Br9 -0.00045 0.00099 -0.00389
Br10 -0.00064 -0.00041 0.00151
Br11 0.00012 0.00061 -0.00053
Br12 0.00595 -0.00230 -0.00357
Sr1 0.00381 0.00387 0.00233
Sr2 -0.00332 0.00091 0.00145
Sr3 -0.00034 -0.00051 -0.00188
Sr4 0.00411 0.00488 0.00109
Sr5 0.00006 0.00071 0.00165
Sr6 0.00842 -0.00892 0.00171
Sr7 -0.00109 0.00074 -0.00097
Sr8 0.00197 0.00067 -0.00035
Ba1 0.01661 0.00032 -0.00716
Ba2 0.00026 -0.00119 0.00147
Ba3 -0.00070 -0.00005 -0.00002
Ba4 -0.00315 -0.00421 -0.00082

Cl6 moved by -0.01500 0.00000 -0.00001; energy -98868.064010
Cl1 -0.00040 0.00084 0.00033
Cl2 0.00024 0.00068 -0.00110
Cl3 -0.00070 -0.00065 0.00012
Cl4 -0.00029 0.00050 -0.00018
Cl5 -0.00081 -0.00100 0.00037
Cl6 0.05942 -0.00152 -0.00111
Cl7 0.00039 -0.00125 0.00123
Cl8 0.00043 -0.00028 -0.00047
Cl9 0.00032 0.00099 0.00051
Cl10 -0.00032 -0.00073 -0.00019
Cl11 -0.00866 -0.00275 -0.00387
Cl12 0.00064 0.00095 -0.00064
Br1 -0.00043 0.00056 0.00142
Br2 -0.00045 -0.00006 -0.00030
Br3 0.00121 0.00075 -0.00103
Br4 0.00060 -0.00052 0.00045
Br5 -0.01383 -0.00111 -0.00586
Br6 0.00084 0.00027 0.00055
Br7 -0.00354 0.00463 0.00004
Br8 -0.00142 0.00009 0.00110
Br9 -0.00002 -0.00319 0.00258
Br10 0.00039 -0.00286 0.00084
Br11 -0.00030 0.00061 -0.00089
Br12 -0.00446 0.00258 0.00601
Sr1 -0.00367 0.00204 -0.00640
Sr2 0.00136 0.00084 0.00093
Sr3 0.00064 -0.00031 -0.00113
Sr4 -0.00248 -0.00234 -0.00089
Sr5 -0.00064 0.00067 0.00037
Sr6 -0.00758 0.00653 -0.00362
Sr7 0.00008 0.00050 -0.00202
Sr8 -0.00007 -0.00026 0.00034
Ba1 -0.01565 -0.00166 0.01085
Ba2 -0.00035 -0.00163 -0.00022
Ba3 -0.00012 0.00049 0.00194
Ba4 -0.00038 -0.00242 -0.00008

Cl6 moved by -0.00334 0.01462 0.00000; energy -98868.064052
Cl1 -0.00062 0.00133 0.00096
Cl2 0.00012 0.00026 -0.00149
Cl3 -0.00042 -0.00084 -0.00002
Cl4 0.00007 -0.00010 -0.00021
Cl5 0.00026 -0.00011 0.00177
Cl6 0.01402 -0.05158 -0.00254
Cl7 0.00146 0.00321 -0.00468
Cl8 0.00171 0.00112 -0.00092
Cl9 -0.00035 0.00317 -0.00011
Cl10 -0.00024 -0.00135 -0.00023
Cl11 0.00071 -0.00221 -0.00001
Cl12 0.00053 0.00156 -0.00049
Br1 -0.00037 0.00065 0.00050
Br2 -0.00009 0.00015 0.00037
Br3 0.00026 0.00074 0.00348
Br4 0.00048 -0.00053 0.00049
Br5 -0.00014 -0.00161 -0.00167
Br6 0.00003 0.00142 0.00095
Br7 -0.00680 0.00670 -0.00052
Br8 -0.00112 0.00057 0.00086
Br9 0.00237 0.00182 -0.00689
Br10 0.00219 0.00586 0.00296
Br11 0.00016 0.00094 -0.00067
Br12 -0.00366 0.00127 0.00538
Sr1 -0.00018 0.00681 0.00047
Sr2 -0.00069 0.00257 0.00184
Sr3 0.00031 -0.00084 -0.00122
Sr4 0.00236 0.01261 0.00263
Sr5 -0.00055 0.00142 0.00292
Sr6 -0.00779 0.01231 -0.00456
Sr7 -0.00073 -0.00218 -0.00177
Sr8 0.00165 -0.00180 0.00038
Ba1 -0.00193 0.00266 0.00305
Ba2 0.00026 -0.00213 -0.00068
Ba3 -0.00092 0.00066 0.00046
Ba4 -0.00235 -0.00451 -0.00079

Cl6 moved by 0.00334 -0.01462 0.00000; energy -98868.064056
Cl1 -0.00066 0.00072 -0.00009
Cl2 0.00053 0.00122 0.00078
Cl3 -0.00066 -0.00027 0.00016
Cl4 0.00040 -0.00034 -0.00089
Cl5 -0.00138 -0.00128 -0.00041
Cl6 -0.01531 0.05124 0.00231
Cl7 -0.00275 -0.00291 0.00481
Cl8 0.00056 -0.00092 -0.00026
Cl9 0.00082 -0.00228 -0.00019
Cl10 -0.00026 -0.00044 0.00040
Cl11 0.00037 0.00121 0.00054
Cl12 0.00074 0.00031 -0.00118
Br1 -0.00029 0.00105 0.00022
Br2 -0.00025 -0.00004 -0.00048
Br3 -0.00035 0.00077 -0.00553
Br4 0.00036 -0.00062 0.00065
Br5 0.00061 0.00251 -0.00146
Br6 0.00068 -0.00168 0.00092
Br7 0.00635 -0.00739 0.00130
Br8 0.00072 0.00059 0.00151
Br9 -0.00276 -0.00399 0.00548
Br10 -0.00252 -0.00933 -0.00067
Br11 -0.00034 0.00028 -0.00075
Br12 0.00513 -0.00092 -0.00289
Sr1 0.00030 -0.00086 -0.00454
Sr2 -0.00129 -0.00076 0.00053
Sr3 -0.00002 0.00001 -0.00179
Sr4 -0.00038 -0.00917 -0.00220
Sr5 -0.00002 -0.00004 -0.00089
Sr6 0.00922 -0.01526 0.00290
Sr7 -0.00027 0.00344 -0.00124
Sr8 0.00024 0.00222 -0.00035
Ba1 0.00392 -0.00398 -0.00004
Ba2 -0.00034 -0.00069 0.00193
Ba3 0.00009 -0.00021 0.00148
Ba4 -0.00117 -0.00217 -0.00010

Cl6 moved by -0.00267 -0.00591 0.01353; energy -98868.064026
Cl1 -0.00086 0.00217 0.00127
Cl2 0.00068 0.00069 0.00045
Cl3 -0.00068 -0.00048 0.00080
Cl4 -0.00001 0.00075 -0.00003
Cl5 -0.00067 -0.00062 0.00049
Cl6 0.01094 0.01833 -0.05342
Cl7 -0.00278 -0.00618 0.00581
Cl8 0.00090 -0.00024 -0.00113
Cl9 0.00040 -0.00054 -0.00101
Cl10 0.00045 -0.00156 0.00066
Cl11 0.00232 0.00028 -0.00117
Cl12 0.00047 0.00035 0.00012
Br1 -0.00043 0.00056 0.00171
Br2 0.00048 0.00054 0.00075
Br3 0.00013 0.00430 0.00686
Br4 0.00001 -0.00110 0.00243
Br5 0.00006 0.00176 -0.00363
Br6 0.00056 -0.00067 0.00103
Br7 0.00193 -0.00212 -0.00092
Br8 -0.00014 -0.00003 0.00086
Br9 -0.00397 -0.00800 0.00820
Br10 -0.00046 -0.00264 -0.00041
Br11 -0.00024 0.00031 -0.00032
Br12 -0.00346 0.00272 0.00356
Sr1 0.00261 0.00485 0.01452
Sr2 -0.00004 0.00106 0.00194
Sr3 -0.00006 0.00014 -0.00285
Sr4 -0.00008 -0.00235 0.00270
Sr5 -0.00007 0.00142 -0.00300
Sr6 0.00452 -0.00814 0.00451
Sr7 -0.00016 0.00217 -0.00063
Sr8 0.00019 0.00121 -0.00010
Ba1 -0.01056 -0.00247 0.01143
Ba2 0.00047 -0.00232 -0.00150
Ba3 -0.00125 -0.00041 -0.00032
Ba4 -0.00118 -0.00374 0.00032

Cl6 moved by 0.00267 0.00591 -0.01353; energy -98868.064016
Cl1 -0.00041 -0.00015 -0.00040
Cl2 -0.00003 0.00078 -0.00118
Cl3 -0.00039 -0.00063 -0.00065
Cl4 0.00048 -0.00118 -0.00108
Cl5 -0.00046 -0.00078 0.00084
Cl6 -0.01061 -0.01828 0.05446
Cl7 0.00145 0.00631 -0.00560
Cl8 0.00138 0.00043 -0.00003
Cl9 0.00007 0.00141 0.00075
Cl10 -0.00096 -0.00021 -0.00048
Cl11 -0.00128 -0.00129 0.00170
Cl12 0.00081 0.00154 -0.00180
Br1 -0.00023 0.00113 -0.00099
Br2 -0.00085 -0.00044 -0.00088
Br3 -0.00023 -0.00267 -0.00876
Br4 0.00083 -0.00005 -0.00130
Br5 0.00035 -0.00086 0.00048
Br6 0.00016 0.00041 0.00082
Br7 -0.00219 0.00124 0.00174
Br8 -0.00028 0.00119 0.00150
Br9 0.00367 0.00605 -0.00981
Br10 0.00020 -0.00064 0.00277
Br11 0.00007 0.00092 -0.00109
Br12 0.00494 -0.00242 -0.00103
Sr1 -0.00276 0.00076 -0.01957
Sr2 -0.00194 0.00073 0.00041
Sr3 0.00037 -0.00096 -0.00014
Sr4 0.00174 0.00485 -0.00251
Sr5 -0.00052 -0.00004 0.00505
Sr6 -0.00370 0.00595 -0.00657
Sr7 -0.00085 -0.00089 -0.00234
Sr8 0.00172 -0.00080 0.00007
Ba1 0.01195 0.00117 -0.00815
Ba2 -0.00055 -0.00051 0.00277
Ba3 0.00041 0.00086 0.00227
Ba4 -0.00235 -0.00292 -0.00123

Cl7 moved by 0.01500 0.00000 0.00001; energy -98868.064035
Cl1 -0.00063 0.00099 0.00028
Cl2 0.01259 0.00402 0.00511
Cl3 -0.00050 -0.00076 0.00044
Cl4 0.00020 -0.00081 -0.00148
Cl5 0.00034 -0.00032 0.00054
Cl6 -0.00113 0.00173 -0.00149
Cl7 -0.05540 0.00395 -0.00409
Cl8 0.00146 0.00040 -0.00022
Cl9 0.00070 -0.00003 -0.00048
Cl10 -0.00007 -0.00080 0.00006
Cl11 0.00056 -0.00040 0.00103
Cl12 0.00039 0.00118 -0.00067
Br1 0.00357 -0.00099 -0.00300
Br2 0.00000 0.00008 0.00014
Br3 -0.00053 0.00178 -0.00077
Br4 0.00041 0.00172 -0.00312
Br5 0.00158 0.00086 -0.00160
Br6 0.00525 -0.00761 0.00137
Br7 -0.00073 -0.00096 0.00092
Br8 0.00931 0.00099 0.00404
Br9 -0.00035 -0.00113 -0.00062
Br10 -0.00171 -0.00165 0.00108
Br11 0.00016 0.00069 -0.00046
Br12 0.00086 0.00038 0.00058
Sr1 0.00034 0.00299 -0.00123
Sr2 -0.00146 0.00083 0.00073
Sr3 -0.00248 -0.00014 -0.00143
Sr4 0.00014 0.00141 0.00078
Sr5 0.00331 0.00171 0.00477
Sr6 0.01069 0.00006 -0.00646
Sr7 0.00329 0.00621 0.00003
Sr8 0.00122 0.00040 0.00064
Ba1 0.01127 -0.01123 0.00523
Ba2 0.00113 -0.00095 0.00014
Ba3 -0.00185 -0.00098 0.00062
Ba4 -0.00194 -0.00364 -0.00139

Cl7 moved by -0.01500 0.00000 -0.00001; energy -98868.064058
Cl1 -0.00065 0.00105 0.00059
Cl2 -0.01158 -0.00243 -0.00564
Cl3 -0.00058 -0.00034 -0.00030
Cl4 0.00027 0.00039 0.00038
Cl5 -0.00146 -0.00108 0.00080
Cl6 0.00087 -0.00212 0.00190
Cl7 0.05340 -0.00405 0.00480
Cl8 0.00082 -0.00020 -0.00094
Cl9 -0.00024 0.00089 0.00019
Cl10 -0.00043 -0.00098 0.00011
Cl11 0.00044 -0.00062 -0.00054
Cl12 0.00089 0.00068 -0.00100
Br1 -0.00428 0.00273 0.00380
Br2 -0.00036 0.00003 -0.00026
Br3 0.00043 -0.00026 -0.00128
Br4 0.00048 -0.00286 0.00423
Br5 -0.00105 0.00006 -0.00151
Br6 -0.00447 0.00720 0.00049
Br7 0.00046 0.00011 -0.00013
Br8 -0.01000 0.00013 -0.00177
Br9 -0.00008 -0.00106 -0.00072
Br10 0.00144 -0.00164 0.00133
Br11 -0.00035 0.00053 -0.00096
Br12 0.00056 -0.00004 0.00195
Sr1 -0.00023 0.00293 -0.00282
Sr2 -0.00052 0.00094 0.00165
Sr3 0.00277 -0.00067 -0.00159
Sr4 0.00151 0.00106 -0.00062
Sr5 -0.00393 -0.00032 -0.00274
Sr6 -0.00923 -0.00195 0.00377
Sr7 -0.00427 -0.00505 -0.00306
Sr8 0.00068 0.00001 -0.00064
Ba1 -0.00955 0.01040 -0.00242
Ba2 -0.00121 -0.00188 0.00112
Ba3 0.00102 0.00140 0.00131
Ba4 -0.00160 -0.00301 0.00051

Cl7 moved by -0.00334 0.01462 0.00000; energy -98868.063986
Cl1 -0.00076 0.00153 0.00087
Cl2 0.00109 -0.00111 -0.00035
Cl3 -0.00043 -0.00102 -0.00020
Cl4 -0.00032 0.00285 -0.00043
Cl5 -0.00022 0.00031 0.00029
Cl6 0.00150 0.00277 -0.00446
Cl7 0.01593 -0.06071 -0.00124
Cl8 0.00207 0.00074 0.00064
Cl9 0.00006 0.00057 0.00028
Cl10 -0.00014 -0.00118 0.00002
Cl11 0.00036 -0.00105 -0.00100
Cl12 0.00064 0.00133 -0.00034
Br1 -0.00341 0.00165 0.00329
Br2 0.00003 0.00034 -0.00012
Br3 0.00179 0.00725 0.00041
Br4 0.00281 0.00205 -0.00525
Br5 -0.00105 0.00065 -0.00186
Br6 -0.00827 0.00929 0.00002
Br7 -0.00034 0.00122 0.00030
Br8 -0.00032 -0.00101 0.00112
Br9 -0.00015 -0.00102 -0.00067
Br10 0.00037 -0.00168 0.00598
Br11 0.00002 0.00073 -0.00024
Br12 0.00069 -0.00005 0.00125
Sr1 -0.00016 0.00367 -0.00020
Sr2 -0.00082 0.00034 0.00151
Sr3 0.00044 0.00133 -0.00079
Sr4 0.00076 -0.00167 -0.00045
Sr5 -0.00043 0.00439 0.00386
Sr6 -0.00139 0.00287 -0.00007
Sr7 0.00250 0.01505 0.00237
Sr8 0.00124 -0.00052 -0.00119
Ba1 -0.01140 0.01724 -0.00414
Ba2 0.00054 -0.00336 0.00122
Ba3 -0.00094 -0.00100 0.00054
Ba4 -0.00229 -0.00279 -0.00096

Cl7 moved by 0.00334 -0.01462 0.00000; energy -98868.063977
Cl1 -0.00052 0.00051 0.00001
Cl2 -0.00055 0.00255 -0.00041
Cl3 -0.00065 -0.00008 0.00033
Cl4 0.00079 -0.00328 -0.00065
Cl5 -0.00091 -0.00170 0.00106
Cl6 -0.00171 -0.00312 0.00479
Cl7 -0.01606 0.06124 0.00206
Cl8 0.00019 -0.00054 -0.00184
Cl9 0.00040 0.00033 -0.00054
Cl10 -0.00036 -0.00060 0.00015
Cl11 0.00064 0.00002 0.00148
Cl12 0.00064 0.00053 -0.00133
Br1 0.00272 0.00004 -0.00252
Br2 -0.00038 -0.00024 0.00000
Br3 -0.00184 -0.00556 -0.00241
Br4 -0.00200 -0.00319 0.00643
Br5 0.00153 0.00025 -0.00125
Br6 0.00925 -0.00978 0.00185
Br7 0.00008 -0.00207 0.00048
Br8 -0.00008 0.00216 0.00126
Br9 -0.00027 -0.00116 -0.00068
Br10 -0.00065 -0.00158 -0.00362
Br11 -0.00020 0.00049 -0.00119
Br12 0.00073 0.00039 0.00130
Sr1 0.00026 0.00225 -0.00386
Sr2 -0.00115 0.00144 0.00088
Sr3 -0.00013 -0.00219 -0.00221
Sr4 0.00089 0.00414 0.00064
Sr5 -0.00016 -0.00303 -0.00180
Sr6 0.00201 -0.00480 -0.00205
Sr7 -0.00394 -0.01490 -0.00571
Sr8 0.00066 0.00092 0.00119
Ba1 0.01249 -0.01755 0.00671
Ba2 -0.00062 0.00052 0.00002
Ba3 0.00011 0.00148 0.00138
Ba4 -0.00123 -0.00386 0.00006

Cl7 moved by -0.00267 -0.00591 0.01353; energy -98868.064041
Cl1 -0.00085 0.00053 0.00149
Cl2 0.00169 0.00163 -0.00221
Cl3 0.00020 -0.00119 0.00061
Cl4 0.00043 -0.00142 -0.00159
Cl5 -0.00077 -0.00107 0.00016
Cl6 -0.00157 -0.00644 0.00591
Cl7 0.00324 0.02105 -0.05142
Cl8 0.00103 0.00017 -0.00080
Cl9 -0.00013 0.00121 0.00028
Cl10 -0.00042 -0.00078 0.00081
Cl11 0.00081 -0.00058 0.00104
Cl12 0.00033 0.00217 0.00015
Br1 -0.00365 0.00298 0.00194
Br2 -0.00035 -0.00028 0.00033
Br3 -0.00031 0.00011 -0.00245
Br4 -0.00356 -0.00768 0.00995
Br5 0.00055 -0.00007 -0.00177
Br6 0.00264 -0.00190 -0.00091
Br7 0.00001 -0.00086 0.00054
Br8 -0.00054 0.00144 -0.00035
Br9 -0.00061 -0.00155 0.00111
Br10 0.00032 0.00237 0.01013
Br11 0.00054 0.00107 0.00013
Br12 0.00054 -0.00009 0.00248
Sr1 0.00028 0.00378 -0.00609
Sr2 -0.00121 0.00137 -0.00017
Sr3 0.00132 -0.00030 -0.00083
Sr4 0.00116 0.00273 0.00086
Sr5 0.00202 0.00316 0.01805
Sr6 -0.00609 -0.00286 0.00603
Sr7 -0.00201 -0.00380 0.00062
Sr8 0.00162 -0.00075 -0.00211
Ba1 0.00682 -0.00980 0.00740
Ba2 -0.00082 -0.00038 0.00060
Ba3 0.00007 -0.00006 0.00170
Ba4 -0.00278 -0.00389 -0.00163

Cl7 moved by 0.00267 0.00591 -0.01353; energy -98868.064040
Cl1 -0.00043 0.00150 -0.00062
Cl2 -0.00111 -0.00018 0.00145
Cl3 -0.00127 0.00008 -0.00048
Cl4 0.00004 0.00100 0.00048
Cl5 -0.00036 -0.00032 0.00117
Cl6 0.00138 0.00626 -0.00566
Cl7 -0.00496 -0.02119 0.05093
Cl8 0.00126 0.00003 -0.00035
Cl9 0.00059 -0.00033 -0.00054
Cl10 -0.00009 -0.00100 -0.00063
Cl11 0.00018 -0.00044 -0.00053
Cl12 0.00093 -0.00028 -0.00181
Br1 0.00294 -0.00126 -0.00119
Br2 -0.00001 0.00039 -0.00046
Br3 0.00021 0.00142 0.00040
Br4 0.00427 0.00630 -0.00854
Br5 -0.00003 0.00099 -0.00135
Br6 -0.00195 0.00169 0.00273
Br7 -0.00029 0.00000 0.00027
Br8 0.00019 -0.00029 0.00274
Br9 0.00018 -0.00064 -0.00245
Br10 -0.00060 -0.00578 -0.00796
Br11 -0.00071 0.00015 -0.00155
Br12 0.00089 0.00043 0.00007
Sr1 -0.00016 0.00215 0.00201
Sr2 -0.00077 0.00041 0.00253
Sr3 -0.00100 -0.00054 -0.00215
Sr4 0.00049 -0.00028 -0.00072
Sr5 -0.00237 -0.00145 -0.01508
Sr6 0.00724 0.00093 -0.00841
Sr7 0.00101 0.00506 -0.00364
Sr8 0.00028 0.00117 0.00210
Ba1 -0.00506 0.00872 -0.00439
Ba2 0.00072 -0.00244 0.00068
Ba3 -0.00090 0.00051 0.00025
Ba4 -0.00075 -0.00276 0.00071

Cl8 moved by 0.01500 0.00000 0.00001; energy -98868.064082
Cl1 -0.00051 0.00108 0.00029
Cl2 0.00039 0.00067 -0.00055
Cl3 -0.00080 -0.00059 -0.00031
Cl4 0.00026 -0.00085 0.00003
Cl5 -0.00152 -0.00098 -0.00332
Cl6 0.00058 0.00055 0.00040
Cl7 -0.00031 0.00120 0.00042
Cl8 -0.05071 0.00097 -0.00203
Cl9 0.00815 -0.00404 0.00109
Cl10 0.00034 -0.00102 -0.00023
Cl11 0.00042 -0.00129 0.00006
Cl12 0.00064 0.00085 -0.00053
Br1 -0.00025 0.00077 0.00044
Br2 -0.00027 -0.00005 0.00004
Br3 0.00017 0.00127 -0.00163
Br4 0.00033 -0.00041 0.00139
Br5 -0.00144 0.00102 -0.00198
Br6 0.00153 -0.00041 0.00067
Br7 0.01285 -0.00372 0.00164
Br8 -0.00084 -0.00025 0.00049
Br9 0.00407 0.00257 0.00434
Br10 0.00348 0.00200 0.00012
Br11 -0.00033 0.00145 -0.00427
Br12 0.00062 -0.00005 0.00134
Sr1 -0.00055 0.00172 -0.00161
Sr2 0.00306 -0.00360 -0.00189
Sr3 -0.00004 -0.00001 -0.00118
Sr4 0.01148 0.00445 -0.00431
Sr5 0.00029 0.00068 0.00008
Sr6 -0.00078 -0.00037 -0.00063
Sr7 0.00861 0.00482 0.00671
Sr8 -0.00144 -0.00010 0.00030
Ba1 0.00124 0.00016 0.00107
Ba2 -0.00046 -0.00126 0.00031
Ba3 -0.00004 -0.00027 0.00146
Ba4 0.00176 -0.00698 0.00180

Cl8 moved by -0.01500 0.00000 -0.00001; energy -98868.064045
Cl1 -0.00077 0.00095 0.00058
Cl2 0.00027 0.00080 -0.00016
Cl3 -0.00027 -0.00052 0.00046
Cl4 0.00021 0.00042 -0.00113
Cl5 0.00043 -0.00042 0.00463
Cl6 -0.00082 -0.00095 0.00000
Cl7 -0.00095 -0.00087 -0.00036
Cl8 0.05356 -0.00053 0.00005
Cl9 -0.00792 0.00507 -0.00139
Cl10 -0.00086 -0.00076 0.00041
Cl11 0.00056 0.00027 0.00043
Cl12 0.00064 0.00103 -0.00113
Br1 -0.00041 0.00093 0.00029
Br2 -0.00009 0.00015 -0.00015
Br3 -0.00026 0.00026 -0.00040
Br4 0.00051 -0.00074 -0.00026
Br5 0.00197 -0.00005 -0.00117
Br6 -0.00081 0.00017 0.00119
Br7 -0.01277 0.00274 -0.00082
Br8 0.00043 0.00139 0.00186
Br9 -0.00456 -0.00483 -0.00578
Br10 -0.00372 -0.00522 0.00222
Br11 0.00012 -0.00024 0.00288
Br12 0.00082 0.00038 0.00120
Sr1 0.00066 0.00420 -0.00244
Sr2 -0.00508 0.00530 0.00422
Sr3 0.00034 -0.00082 -0.00182
Sr4 -0.01082 -0.00240 0.00493
Sr5 -0.00088 0.00070 0.00196
Sr6 0.00137 -0.00160 -0.00147
Sr7 -0.00934 -0.00334 -0.00921
Sr8 0.00335 0.00050 -0.00028
Ba1 0.00074 -0.00144 0.00193
Ba2 0.00037 -0.00157 0.00094
Ba3 -0.00080 0.00072 0.00047
Ba4 -0.00525 0.00030 -0.00267

Cl8 moved by -0.00334 0.01462 0.00000; energy -98868.063985
Cl1 -0.00063 0.00106 0.00010
Cl2 0.00023 0.00128 -0.00055
Cl3 -0.00026 -0.00020 0.00159
Cl4 0.00016 -0.00075 -0.00074
Cl5 -0.00058 -0.00264 0.00160
Cl6 0.00009 0.00076 0.00035
Cl7 -0.00041 0.00063 0.00038
Cl8 0.01342 -0.06098 -0.00055
Cl9 -0.00575 0.00149 -0.00078
Cl10 -0.00075 -0.00081 0.00083
Cl11 -0.00005 0.00247 0.00041
Cl12 0.00005 0.00018 -0.00177
Br1 -0.00036 0.00090 0.00052
Br2 0.00027 0.00085 -0.00126
Br3 0.00006 0.00084 -0.00143
Br4 0.00051 -0.00039 0.00107
Br5 0.00058 0.01205 -0.00742
Br6 0.00059 -0.00048 0.00112
Br7 -0.00656 -0.00025 -0.00015
Br8 -0.00199 0.00580 0.00452
Br9 0.00284 -0.00047 0.00235
Br10 0.00280 0.00075 0.00067
Br11 0.00033 -0.00100 -0.00102
Br12 0.00025 0.00191 0.00127
Sr1 -0.00015 0.00117 -0.00200
Sr2 -0.00463 0.01419 0.00877
Sr3 0.00066 -0.00063 -0.00282
Sr4 0.00218 0.00544 0.00012
Sr5 -0.00048 0.00131 0.00036
Sr6 0.00003 -0.00369 -0.00206
Sr7 0.00081 0.00496 0.00059
Sr8 0.00118 0.00239 0.00038
Ba1 0.00166 -0.00257 0.00202
Ba2 0.00018 -0.00189 0.00099
Ba3 -0.00054 0.00089 0.00245
Ba4 -0.00573 0.01543 -0.00993

Cl8 moved by 0.00334 -0.01462 0.00000; energy -98868.063990
Cl1 -0.00065 0.00097 0.00076
Cl2 0.00042 0.00019 -0.00016
Cl3 -0.00082 -0.00091 -0.00148
Cl4 0.00031 0.00033 -0.00038
Cl5 -0.00052 0.00122 -0.00039
Cl6 -0.00034 -0.00112 0.00006
Cl7 -0.00085 -0.00032 -0.00033
Cl8 -0.01123 0.06116 0.00075
Cl9 0.00613 -0.00061 0.00050
Cl10 0.00025 -0.00096 -0.00066
Cl11 0.00106 -0.00348 0.00011
Cl12 0.00122 0.00168 0.00009
Br1 -0.00030 0.00079 0.00021
Br2 -0.00061 -0.00073 0.00111
Br3 -0.00015 0.00071 -0.00063
Br4 0.00033 -0.00075 0.00004
Br5 -0.00009 -0.01145 0.00448
Br6 0.00012 0.00022 0.00073
Br7 0.00636 -0.00059 0.00095
Br8 0.00154 -0.00453 -0.00207
Br9 -0.00327 -0.00168 -0.00368
Br10 -0.00304 -0.00404 0.00169
Br11 -0.00052 0.00220 -0.00035
Br12 0.00115 -0.00157 0.00127
Sr1 0.00025 0.00474 -0.00206
Sr2 0.00299 -0.01335 -0.00716
Sr3 -0.00036 -0.00017 -0.00016
Sr4 -0.00055 -0.00298 0.00003
Sr5 -0.00010 0.00007 0.00168
Sr6 0.00060 0.00176 -0.00002
Sr7 -0.00177 -0.00371 -0.00357
Sr8 0.00072 -0.00198 -0.00040
Ba1 0.00029 0.00124 0.00097
Ba2 -0.00026 -0.00093 0.00029
Ba3 -0.00029 -0.00046 -0.00051
Ba4 0.00198 -0.02097 0.00829

Cl8 moved by -0.00267 -0.00591 0.01353; energy -98868.064002
Cl1 -0.00073 0.00071 0.00094
Cl2 0.00015 0.00073 0.00071
Cl3 -0.00047 -0.00022 0.00076
Cl4 0.00055 -0.00070 0.00002
Cl5 -0.00395 0.00037 0.01445
Cl6 -0.00049 -0.00110 -0.00063
Cl7 -0.00048 0.00091 0.00015
Cl8 0.00948 0.02343 -0.05392
Cl9 0.00121 0.00102 -0.00173
Cl10 -0.00047 -0.00061 0.00043
Cl11 -0.00008 -0.00168 -0.00081
Cl12 0.00128 0.00114 0.00001
Br1 -0.00037 0.00086 0.00099
Br2 -0.00063 -0.00078 0.00178
Br3 -0.00023 0.00025 -0.00013
Br4 0.00061 -0.00040 0.00141
Br5 0.00033 -0.00907 0.00135
Br6 0.00032 0.00027 0.00122
Br7 -0.00083 0.00015 -0.00169
Br8 -0.00020 0.00132 0.00051
Br9 0.00204 0.00089 -0.00014
Br10 -0.00288 -0.00377 0.00051
Br11 -0.00311 -0.00111 0.00875
Br12 0.00156 -0.00029 0.00102
Sr1 0.00011 0.00319 -0.00223
Sr2 -0.00265 0.00404 0.00654
Sr3 0.00066 -0.00196 -0.00328
Sr4 -0.00692 -0.00259 0.00665
Sr5 -0.00094 0.00012 -0.00054
Sr6 0.00127 0.00015 0.00027
Sr7 0.00378 0.00225 0.00733
Sr8 0.00186 -0.00010 0.00031
Ba1 0.00014 -0.00014 0.00207
Ba2 -0.00029 -0.00119 -0.00094
Ba3 -0.00032 0.00227 -0.00236
Ba4 0.00072 -0.01835 0.01023

Cl8 moved by 0.00267 0.00591 -0.01353; energy -98868.064025
Cl1 -0.00054 0.00133 -0.00007
Cl2 0.00050 0.00073 -0.00143
Cl3 -0.00061 -0.00089 -0.00061
Cl4 -0.00008 0.00028 -0.00113
Cl5 0.00271 -0.00171 -0.01271
Cl6 0.00025 0.00072 0.00103
Cl7 -0.00078 -0.00059 -0.00010
Cl8 -0.00662 -0.02389 0.05265
Cl9 -0.00071 -0.00017 0.00147
Cl10 -0.00003 -0.00117 -0.00025
Cl11 0.00109 0.00069 0.00132
Cl12 -0.00001 0.00072 -0.00168
Br1 -0.00029 0.00083 -0.00025
Br2 0.00028 0.00089 -0.00190
Br3 0.00014 0.00129 -0.00193
Br4 0.00023 -0.00074 -0.00029
Br5 0.00018 0.00978 -0.00443
Br6 0.00040 -0.00052 0.00063
Br7 0.00048 -0.00099 0.00248
Br8 -0.00021 -0.00018 0.00184
Br9 -0.00246 -0.00308 -0.00116
Br10 0.00265 0.00050 0.00185
Br11 0.00303 0.00238 -0.01048
Br12 -0.00014 0.00064 0.00153
Sr1 -0.00001 0.00272 -0.00183
Sr2 0.00068 -0.00232 -0.00417
Sr3 -0.00036 0.00113 0.00028
Sr4 0.00805 0.00489 -0.00632
Sr5 0.00037 0.00127 0.00257
Sr6 -0.00066 -0.00209 -0.00235
Sr7 -0.00461 -0.00084 -0.01020
Sr8 0.00003 0.00052 -0.00033
Ba1 0.00183 -0.00118 0.00094
Ba2 0.00021 -0.00164 0.00220
Ba3 -0.00052 -0.00182 0.00431
Ba4 -0.00446 0.01254 -0.01151

Cl9 moved by 0.01500 0.00000 0.00001; energy -98868.064017
Cl1 -0.00055 0.00039 0.00095
Cl2 0.00007 0.00070 -0.00068
Cl3 -0.00054 -0.00063 -0.00012
Cl4 0.00038 -0.00017 -0.00068
Cl5 -0.00054 -0.00075 0.00099
Cl6 -0.00020 -0.00081 0.00010
Cl7 -0.00016 0.00009 -0.00031
Cl8 0.00929 -0.00423 0.00022
Cl9 -0.05864 -0.00316 0.00026
Cl10 0.00001 0.00010 0.00044
Cl11 0.00120 0.00053 0.00060
Cl12 -0.00038 0.00074 -0.00304
Br1 -0.00042 0.00102 0.00118
Br2 -0.00002 0.00074 -0.00093
Br3 -0.00018 0.00069 -0.00093
Br4 0.00051 -0.00064 0.00061
Br5 0.00022 0.00015 -0.00147
Br6 0.00013 0.00070 -0.00316
Br7 0.00500 0.00463 -0.00099
Br8 0.00374 0.00406 0.00555
Br9 -0.00086 -0.00222 -0.00154
Br10 0.01276 -0.00546 0.00239
Br11 0.00113 0.00020 -0.00102
Br12 -0.00048 0.00008 0.00120
Sr1 0.00016 0.00363 -0.00242
Sr2 -0.00202 0.00155 0.00158
Sr3 0.00067 -0.00054 -0.00231
Sr4 0.00448 -0.00182 0.00209
Sr5 -0.00037 0.00094 0.00135
Sr6 0.00398 -0.00428 -0.00301
Sr7 -0.00282 0.00035 -0.00125
Sr8 0.00977 0.00386 0.00832
Ba1 0.00042 -0.00185 0.00191
Ba2 0.00035 -0.00177 0.00104
Ba3 -0.00085 0.00045 0.00072
Ba4 0.01474 0.00272 -0.00765

Cl9 moved by -0.01500 0.00000 -0.00001; energy -98868.064013
Cl1 -0.00072 0.00165 -0.00009
Cl2 0.00058 0.00077 -0.00005
Cl3 -0.00054 -0.00048 0.00026
Cl4 0.00010 -0.00026 -0.00043
Cl5 -0.00060 -0.00065 0.00034
Cl6 -0.00003 0.00043 0.00031
Cl7 -0.00109 0.00023 0.00037
Cl8 -0.00679 0.00429 -0.00136
Cl9 0.05854 0.00375 0.00034
Cl10 -0.00052 -0.00188 -0.00027
Cl11 -0.00021 -0.00153 -0.00010
Cl12 0.00163 0.00113 0.00139
Br1 -0.00024 0.00067 -0.00046
Br2 -0.00034 -0.00062 0.00078
Br3 0.00009 0.00086 -0.00112
Br4 0.00034 -0.00050 0.00052
Br5 0.00028 0.00076 -0.00164
Br6 0.00063 -0.00094 0.00498
Br7 -0.00534 -0.00560 0.00181
Br8 -0.00412 -0.00284 -0.00310
Br9 0.00041 0.00005 0.00022
Br10 -0.01338 0.00231 -0.00007
Br11 -0.00131 0.00101 -0.00041
Br12 0.00190 0.00023 0.00137
Sr1 -0.00008 0.00227 -0.00164
Sr2 0.00006 0.00023 0.00080
Sr3 -0.00036 -0.00028 -0.00068
Sr4 -0.00285 0.00427 -0.00192
Sr5 -0.00021 0.00044 0.00069
Sr6 -0.00335 0.00241 0.00096
Sr7 0.00179 0.00091 -0.00176
Sr8 -0.00815 -0.00366 -0.00883
Ba1 0.00153 0.00054 0.00108
Ba2 -0.00043 -0.00106 0.00023
Ba3 0.00002 0.00000 0.00123
Ba4 -0.01726 -0.00890 0.00625

Cl9 moved by -0.00334 0.01462 0.00000; energy -98868.064046
Cl1 -0.00072 0.00056 0.00014
Cl2 0.00057 0.00105 0.00105
Cl3 -0.00070 -0.00006 0.00000
Cl4 0.00021 -0.00013 -0.00091
Cl5 -0.00111 -0.00137 -0.00027
Cl6 -0.00065 0.00255 0.00020
Cl7 -0.00119 0.00019 0.00086
Cl8 -0.00504 0.00109 -0.00096
Cl9 0.00992 -0.05391 -0.00063
Cl10 0.00001 -0.00052 0.00047
Cl11 0.00063 0.00044 0.00032
Cl12 0.00065 -0.00067 -0.00064
Br1 -0.00027 0.00098 0.00082
Br2 -0.00009 0.00022 -0.00048
Br3 0.00027 0.00139 -0.00201
Br4 0.00042 -0.00047 0.00083
Br5 0.00003 0.00211 -0.00161
Br6 0.00097 -0.00188 0.00031
Br7 0.00440 0.00300 -0.00049
Br8 0.00285 0.00126 0.00398
Br9 -0.00211 0.00494 0.00348
Br10 -0.00739 -0.00106 0.00077
Br11 0.00017 0.00011 -0.00055
Br12 0.00097 0.00894 -0.00327
Sr1 0.00048 0.00086 -0.00152
Sr2 -0.00112 -0.00176 0.00011
Sr3 0.00001 0.00019 -0.00214
Sr4 -0.00245 0.01599 -0.00643
Sr5 0.00019 0.00072 -0.00043
Sr6 -0.00273 0.01041 0.00446
Sr7 -0.00028 0.00304 -0.00114
Sr8 0.00194 0.00456 0.00173
Ba1 0.00083 -0.00262 0.00165
Ba2 -0.00012 -0.00106 0.00207
Ba3 -0.00026 -0.00022 0.00134
Ba4 0.00071 0.00110 -0.00112

Cl9 moved by 0.00334 -0.01462 0.00000; energy -98868.064034
Cl1 -0.00056 0.00146 0.00074
Cl2 0.00010 0.00042 -0.00174
Cl3 -0.00036 -0.00105 0.00013
Cl4 0.00027 -0.00030 -0.00019
Cl5 -0.00001 -0.00002 0.00161
Cl6 0.00039 -0.00293 0.00019
Cl7 -0.00009 0.00012 -0.00079
Cl8 0.00741 -0.00089 -0.00019
Cl9 -0.00941 0.05505 -0.00090
Cl10 -0.00051 -0.00124 -0.00029
Cl11 0.00037 -0.00148 0.00017
Cl12 0.00060 0.00255 -0.00094
Br1 -0.00039 0.00071 -0.00007
Br2 -0.00027 -0.00012 0.00037
Br3 -0.00038 0.00014 -0.00001
Br4 0.00042 -0.00068 0.00029
Br5 0.00051 -0.00119 -0.00150
Br6 -0.00024 0.00164 0.00148
Br7 -0.00472 -0.00388 0.00128
Br8 -0.00326 -0.00013 -0.00162
Br9 0.00172 -0.00727 -0.00493
Br10 0.00703 -0.00226 0.00157
Br11 -0.00035 0.00112 -0.00086
Br12 0.00048 -0.00838 0.00569
Sr1 -0.00034 0.00508 -0.00253
Sr2 -0.00088 0.00352 0.00226
Sr3 0.00029 -0.00101 -0.00086
Sr4 0.00437 -0.01465 0.00734
Sr5 -0.00077 0.00064 0.00246
Sr6 0.00305 -0.01150 -0.00592
Sr7 -0.00074 -0.00178 -0.00184
Sr8 -0.00007 -0.00414 -0.00173
Ba1 0.00114 0.00132 0.00135
Ba2 0.00003 -0.00175 -0.00082
Ba3 -0.00058 0.00066 0.00058
Ba4 -0.00423 -0.00776 0.00025

Cl9 moved by -0.00267 -0.00591 0.01353; energy -98868.064019
Cl1 -0.00036 0.00048 0.00102
Cl2 0.00039 0.00109 0.00023
Cl3 -0.00067 -0.00046 0.00113
Cl4 0.00011 -0.00059 -0.00003
Cl5 0.00012 -0.00051 0.00154
Cl6 -0.00047 -0.00124 -0.00081
Cl7 -0.00083 0.00048 0.00027
Cl8 0.00260 0.00051 -0.00217
Cl9 0.01172 0.02385 -0.05131
Cl10 -0.00013 -0.00016 0.00019
Cl11 0.00018 -0.00170 -0.00052
Cl12 -0.00176 0.00137 0.00877
Br1 -0.00016 0.00105 0.00127
Br2 -0.00025 -0.00057 0.00100
Br3 -0.00037 -0.00002 0.00057
Br4 0.00036 -0.00057 0.00120
Br5 0.00088 0.00001 -0.00180
Br6 -0.00383 -0.00183 0.01342
Br7 -0.00434 -0.00374 -0.00020
Br8 0.00189 0.00243 0.00154
Br9 -0.00025 -0.00011 -0.00126
Br10 -0.00052 -0.00114 -0.00114
Br11 -0.00001 0.00114 -0.00033
Br12 0.00069 -0.00642 0.00333
Sr1 -0.00062 0.00354 -0.00165
Sr2 -0.00011 0.00201 0.00253
Sr3 -0.00062 -0.00107 -0.00310
Sr4 0.00316 -0.01145 0.00938
Sr5 0.00021 -0.00079 -0.00065
Sr6 -0.00078 0.00079 0.00364
Sr7 0.00040 0.00006 -0.00109
Sr8 0.00562 0.00146 0.00939
Ba1 0.00103 -0.00015 0.00135
Ba2 0.00013 0.00066 -0.00274
Ba3 -0.00063 0.00053 -0.00061
Ba4 -0.01278 -0.00893 0.00763

Cl9 moved by 0.00267 0.00591 -0.01353; energy -98868.064030
Cl1 -0.00092 0.00154 -0.00015
Cl2 0.00026 0.00038 -0.00096
Cl3 -0.00040 -0.00064 -0.00098
Cl4 0.00036 0.00016 -0.00108
Cl5 -0.00124 -0.00088 -0.00020
Cl6 0.00023 0.00084 0.00121
Cl7 -0.00043 -0.00015 -0.00022
Cl8 -0.00037 -0.00029 0.00100
Cl9 -0.01179 -0.02225 0.05095
Cl10 -0.00037 -0.00162 -0.00001
Cl11 0.00081 0.00068 0.00102
Cl12 0.00311 0.00047 -0.01073
Br1 -0.00050 0.00064 -0.00054
Br2 -0.00010 0.00068 -0.00112
Br3 0.00028 0.00156 -0.00262
Br4 0.00048 -0.00057 -0.00007
Br5 -0.00035 0.00089 -0.00132
Br6 0.00441 0.00155 -0.01118
Br7 0.00402 0.00285 0.00098
Br8 -0.00233 -0.00127 0.00079
Br9 -0.00018 -0.00205 -0.00006
Br10 0.00034 -0.00218 0.00350
Br11 -0.00017 0.00009 -0.00108
Br12 0.00074 0.00690 -0.00081
Sr1 0.00073 0.00238 -0.00242
Sr2 -0.00186 -0.00024 -0.00017
Sr3 0.00091 0.00024 0.00011
Sr4 -0.00127 0.01308 -0.00883
Sr5 -0.00080 0.00218 0.00269
Sr6 0.00139 -0.00269 -0.00572
Sr7 -0.00140 0.00119 -0.00188
Sr8 -0.00393 -0.00121 -0.00956
Ba1 0.00094 -0.00114 0.00165
Ba2 -0.00021 -0.00348 0.00399
Ba3 -0.00021 -0.00008 0.00254
Ba4 0.00983 0.00248 -0.00871

Cl10 moved by 0.01500 0.00000 0.00001; energy -98868.064056
Cl1 -0.00071 0.00039 -0.00031
Cl2 0.00040 0.00052 0.00003
Cl3 0.01012 0.00200 0.00478
Cl4 0.00023 -0.00040 -0.00071
Cl5 -0.00082 -0.00047 0.00082
Cl6 -0.00005 -0.00016 0.00101
Cl7 -0.00045 0.00032 -0.00005
Cl8 0.00174 -0.00026 -0.00087
Cl9 0.00050 0.00077 0.00019
Cl10 -0.05272 0.00110 -0.00237
Cl11 -0.00071 0.00229 -0.00245
Cl12 0.00144 0.00132 -0.00101
Br1 -0.00068 0.00323 -0.00312
Br2 -0.00064 0.00133 0.00027
Br3 0.00011 0.00079 -0.00085
Br4 0.00532 -0.00294 -0.00409
Br5 0.00044 0.00062 -0.00215
Br6 0.00063 -0.00005 0.00115
Br7 -0.00160 -0.00039 0.00025
Br8 -0.00035 0.00053 0.00122
Br9 0.01145 -0.00003 0.00265
Br10 -0.00061 -0.00192 0.00149
Br11 0.00483 -0.00656 -0.00002
Br12 0.00192 0.00046 0.00127
Sr1 0.00917 -0.00553 0.00105
Sr2 0.00699 0.00182 -0.00249
Sr3 0.00391 0.00027 0.00171
Sr4 0.00070 0.00089 -0.00097
Sr5 -0.00291 0.00075 0.00127
Sr6 -0.00015 -0.00098 -0.00147
Sr7 -0.00025 0.00079 -0.00069
Sr8 0.00474 0.00505 0.00138
Ba1 0.00132 -0.00058 0.00220
Ba2 -0.00153 -0.00243 0.00025
Ba3 0.00072 0.00074 0.00040
Ba4 -0.00250 -0.00329 0.00022

Cl10 moved by -0.01500 0.00000 -0.00001; energy -98868.064061
Cl1 -0.00056 0.00163 0.00118
Cl2 0.00026 0.00095 -0.00074
Cl3 -0.01151 -0.00321 -0.00481
Cl4 0.00024 -0.00003 -0.00040
Cl5 -0.00031 -0.00092 0.00052
Cl6 -0.00019 -0.00022 -0.00060
Cl7 -0.00081 0.00001 0.00011
Cl8 0.00054 0.00049 -0.00029
Cl9 -0.00004 0.00012 -0.00047
Cl10 0.05277 -0.00246 0.00196
Cl11 0.00174 -0.00328 0.00292
Cl12 -0.00017 0.00055 -0.00067
Br1 -0.00002 -0.00156 0.00388
Br2 0.00030 -0.00120 -0.00039
Br3 -0.00021 0.00075 -0.00120
Br4 -0.00442 0.00173 0.00511
Br5 0.00008 0.00028 -0.00094
Br6 0.00009 -0.00020 0.00070
Br7 0.00134 -0.00049 0.00050
Br8 -0.00007 0.00062 0.00115
Br9 -0.01157 -0.00211 -0.00388
Br10 0.00034 -0.00139 0.00086
Br11 -0.00509 0.00794 -0.00141
Br12 -0.00050 -0.00013 0.00128
Sr1 -0.00878 0.01095 -0.00491
Sr2 -0.00979 -0.00009 0.00540
Sr3 -0.00359 -0.00111 -0.00472
Sr4 0.00097 0.00158 0.00112
Sr5 0.00235 0.00061 0.00079
Sr6 0.00075 -0.00096 -0.00062
Sr7 -0.00076 0.00047 -0.00230
Sr8 -0.00287 -0.00456 -0.00135
Ba1 0.00065 -0.00073 0.00079
Ba2 0.00144 -0.00038 0.00101
Ba3 -0.00156 -0.00029 0.00153
Ba4 -0.00103 -0.00338 -0.00112

Cl10 moved by -0.00334 0.01462 0.00000; energy -98868.063978
Cl1 -0.00125 0.00398 0.00042
Cl2 0.00041 0.00031 -0.00064
Cl3 -0.00010 -0.00227 -0.00007
Cl4 0.00017 0.00028 -0.00017
Cl5 -0.00054 -0.00034 0.00118
Cl6 -0.00030 -0.00068 -0.00095
Cl7 -0.00059 -0.00014 0.00006
Cl8 0.00088 0.00022 -0.00022
Cl9 0.00115 0.00095 0.00104
Cl10 0.01269 -0.06139 0.00096
Cl11 0.00353 0.00512 -0.00734
Cl12 0.00113 0.00191 -0.00123
Br1 0.00225 0.00390 -0.00590
Br2 0.00217 0.00744 0.00195
Br3 0.00015 0.00105 -0.00104
Br4 -0.00361 0.00049 0.00437
Br5 0.00024 0.00026 -0.00156
Br6 0.00048 0.00002 0.00146
Br7 0.00038 -0.00037 0.00511
Br8 -0.00015 0.00064 0.00117
Br9 -0.00064 -0.00288 -0.00083
Br10 -0.00044 -0.00033 0.00132
Br11 -0.00888 0.00998 -0.00203
Br12 -0.00018 0.00036 0.00099
Sr1 -0.00887 0.01664 -0.00586
Sr2 -0.00249 0.00477 0.00187
Sr3 -0.00035 0.00329 0.00032
Sr4 0.00027 0.00176 -0.00040
Sr5 0.00010 0.00253 0.00172
Sr6 0.00041 -0.00151 -0.00083
Sr7 -0.00017 -0.00005 -0.00284
Sr8 0.00358 0.01486 0.00363
Ba1 0.00086 0.00017 0.00338
Ba2 -0.00058 -0.00263 0.00033
Ba3 0.00024 -0.00185 0.00157
Ba4 -0.00195 -0.00648 -0.00096

Cl10 moved by 0.00334 -0.01462 0.00000; energy -98868.064002
Cl1 -0.00003 -0.00194 0.00043
Cl2 0.00025 0.00115 -0.00007
Cl3 -0.00087 0.00119 0.00026
Cl4 0.00030 -0.00071 -0.00094
Cl5 -0.00059 -0.00104 0.00017
Cl6 0.00006 0.00032 0.00136
Cl7 -0.00067 0.00047 -0.00001
Cl8 0.00140 -0.00004 -0.00095
Cl9 -0.00067 -0.00007 -0.00129
Cl10 -0.01424 0.05947 -0.00151
Cl11 -0.00259 -0.00619 0.00797
Cl12 0.00014 -0.00005 -0.00045
Br1 -0.00287 -0.00221 0.00657
Br2 -0.00259 -0.00751 -0.00214
Br3 -0.00025 0.00049 -0.00101
Br4 0.00449 -0.00164 -0.00330
Br5 0.00028 0.00066 -0.00157
Br6 0.00024 -0.00027 0.00040
Br7 -0.00064 -0.00051 -0.00431
Br8 -0.00028 0.00051 0.00120
Br9 0.00018 0.00068 -0.00052
Br10 0.00016 -0.00297 0.00105
Br11 0.00844 -0.00852 0.00058
Br12 0.00163 -0.00001 0.00156
Sr1 0.00984 -0.01169 0.00222
Sr2 0.00049 -0.00301 0.00054
Sr3 0.00067 -0.00410 -0.00334
Sr4 0.00138 0.00071 0.00056
Sr5 -0.00069 -0.00112 0.00031
Sr6 0.00019 -0.00043 -0.00128
Sr7 -0.00084 0.00132 -0.00016
Sr8 -0.00129 -0.01335 -0.00332
Ba1 0.00111 -0.00147 -0.00038
Ba2 0.00050 -0.00023 0.00093
Ba3 -0.00108 0.00231 0.00039
Ba4 -0.00157 -0.00018 0.00004

Cl10 moved by -0.00267 -0.00591 0.01353; energy -98868.064032
Cl1 -0.00048 0.00003 -0.00043
Cl2 0.00100 0.00016 0.00017
Cl3 0.00087 0.00022 -0.00150
Cl4 0.00004 -0.00049 0.00042
Cl5 -0.00079 0.00035 0.00160
Cl6 0.00019 -0.00023 0.00097
Cl7 -0.00072 0.00018 0.00072
Cl8 0.00079 0.00077 -0.00010
Cl9 0.00011 0.00057 -0.00035
Cl10 0.00670 0.02401 -0.05112
Cl11 -0.00283 -0.01124 0.00995
Cl12 0.00035 0.00057 -0.00139
Br1 -0.00416 -0.00675 0.00972
Br2 -0.00043 -0.00053 -0.00152
Br3 -0.00011 0.00053 -0.00057
Br4 -0.00357 0.00184 0.00274
Br5 0.00007 0.00028 -0.00045
Br6 0.00098 0.00034 0.00179
Br7 0.00026 0.00311 0.00852
Br8 -0.00058 0.00011 0.00282
Br9 -0.00031 -0.00015 -0.00236
Br10 0.00008 -0.00204 0.00124
Br11 0.00233 -0.00135 -0.00225
Br12 0.00079 -0.00031 0.00100
Sr1 0.00458 -0.00442 0.00370
Sr2 -0.00682 -0.00104 0.00770
Sr3 0.00199 0.00103 0.01204
Sr4 -0.00007 0.00070 -0.00098
Sr5 0.00080 0.00085 0.00162
Sr6 0.00011 -0.00051 -0.00229
Sr7 0.00010 -0.00024 -0.00350
Sr8 -0.00040 -0.00432 0.00222
Ba1 0.00112 0.00003 -0.00270
Ba2 0.00051 -0.00175 0.00126
Ba3 -0.00123 0.00118 0.00081
Ba4 -0.00129 -0.00152 0.00049

Cl10 moved by 0.00267 0.00591 -0.01353; energy -98868.064017
Cl1 -0.00080 0.00199 0.00131
Cl2 -0.00035 0.00132 -0.00088
Cl3 -0.00189 -0.00132 0.00168
Cl4 0.00043 0.00007 -0.00153
Cl5 -0.00034 -0.00176 -0.00026
Cl6 -0.00043 -0.00015 -0.00058
Cl7 -0.00054 0.00014 -0.00067
Cl8 0.00148 -0.00057 -0.00108
Cl9 0.00035 0.00031 0.00007
Cl10 -0.00677 -0.02525 0.05169
Cl11 0.00371 0.00987 -0.00917
Cl12 0.00092 0.00129 -0.00027
Br1 0.00363 0.00870 -0.00928
Br2 0.00009 0.00066 0.00141
Br3 0.00002 0.00101 -0.00148
Br4 0.00447 -0.00303 -0.00163
Br5 0.00045 0.00063 -0.00267
Br6 -0.00027 -0.00059 0.00006
Br7 -0.00053 -0.00388 -0.00757
Br8 0.00016 0.00104 -0.00046
Br9 -0.00020 -0.00204 0.00100
Br10 -0.00034 -0.00126 0.00110
Br11 -0.00249 0.00254 0.00086
Br12 0.00064 0.00065 0.00154
Sr1 -0.00426 0.01011 -0.00775
Sr2 0.00437 0.00279 -0.00509
Sr3 -0.00191 -0.00212 -0.01587
Sr4 0.00173 0.00177 0.00115
Sr5 -0.00139 0.00054 0.00039
Sr6 0.00050 -0.00143 0.00021
Sr7 -0.00111 0.00149 0.00052
Sr8 0.00229 0.00474 -0.00219
Ba1 0.00083 -0.00134 0.00571
Ba2 -0.00061 -0.00108 -0.00001
Ba3 0.00040 -0.00074 0.00111
Ba4 -0.00224 -0.00511 -0.00137

Cl11 moved by 0.01500 0.00000 0.00001; energy -98868.064061
Cl1 -0.00005 0.00046 0.00014
Cl2 0.00047 0.00083 -0.00039
Cl3 -0.00047 -0.00044 0.00092
Cl4 0.00000 0.00008 -0.00042
Cl5 -0.00054 -0.00075 0.00041
Cl6 0.00904 0.00208 0.00503
Cl7 -0.00058 0.00003 0.00033
Cl8 0.00106 -0.00048 -0.00150
Cl9 0.00094 0.00074 -0.00022
Cl10 -0.00150 0.00195 -0.00251
Cl11 -0.05307 -0.00115 -0.00252
Cl12 0.00092 0.00119 -0.00052
Br1 -0.00047 0.00081 0.00053
Br2 -0.00180 -0.00001 -0.00047
Br3 0.00015 0.00081 -0.00086
Br4 0.00057 -0.00035 -0.00026
Br5 0.00418 -0.00106 -0.00513
Br6 0.00055 -0.00012 0.00109
Br7 -0.00081 0.00046 0.00072
Br8 -0.00037 0.00187 -0.00101
Br9 0.00115 -0.00061 -0.00062
Br10 0.00297 -0.00697 0.00197
Br11 -0.00074 0.00023 -0.00015
Br12 0.01153 0.00152 0.00398
Sr1 0.01331 0.00396 -0.00884
Sr2 0.00912 -0.00894 0.00406
Sr3 0.00055 -0.00038 -0.00081
Sr4 -0.00047 0.00028 -0.00023
Sr5 -0.00083 0.00062 0.00061
Sr6 -0.00208 -0.00093 -0.00085
Sr7 0.00056 0.00114 -0.00181
Sr8 0.00036 0.00025 0.00046
Ba1 0.00439 0.00040 0.00648
Ba2 -0.00026 -0.00172 -0.00037
Ba3 -0.00015 0.00050 0.00169
Ba4 0.00236 0.00367 0.00105

Cl11 moved by -0.01500 0.00000 -0.00001; energy -98868.064049
Cl1 -0.00123 0.00154 0.00072
Cl2 0.00019 0.00064 -0.00033
Cl3 -0.00060 -0.00067 -0.00078
Cl4 0.00048 -0.00052 -0.00069
Cl5 -0.00059 -0.00065 0.00093
Cl6 -0.00901 -0.00238 -0.00447
Cl7 -0.00069 0.00030 -0.00028
Cl8 0.00121 0.00070 0.00034
Cl9 -0.00046 0.00015 -0.00005
Cl10 0.00095 -0.00375 0.00271
Cl11 0.05343 -0.00038 0.00380
Cl12 0.00036 0.00068 -0.00114
Br1 -0.00019 0.00088 0.00019
Br2 0.00145 0.00014 0.00040
Br3 -0.00026 0.00072 -0.00120
Br4 0.00026 -0.00079 0.00136
Br5 -0.00371 0.00201 0.00209
Br6 0.00017 -0.00013 0.00076
Br7 0.00052 -0.00135 0.00008
Br8 -0.00002 -0.00071 0.00336
Br9 -0.00157 -0.00157 -0.00071
Br10 -0.00319 0.00356 0.00040
Br11 0.00056 0.00100 -0.00128
Br12 -0.01040 -0.00124 -0.00152
Sr1 -0.01216 0.00201 0.00411
Sr2 -0.01142 0.01129 -0.00190
Sr3 -0.00025 -0.00045 -0.00218
Sr4 0.00213 0.00216 0.00038
Sr5 0.00024 0.00075 0.00144
Sr6 0.00267 -0.00100 -0.00125
Sr7 -0.00157 0.00012 -0.00117
Sr8 0.00154 0.00017 -0.00046
Ba1 -0.00247 -0.00170 -0.00354
Ba2 0.00016 -0.00110 0.00164
Ba3 -0.00068 -0.00005 0.00024
Ba4 -0.00584 -0.01038 -0.00198

Cl11 moved by -0.00334 0.01462 0.00000; energy -98868.063965
Cl1 -0.00085 0.00119 0.00082
Cl2 0.00040 0.00055 -0.00044
Cl3 -0.00078 -0.00103 -0.00111
Cl4 0.00027 -0.00003 -0.00016
Cl5 -0.00065 -0.00025 0.00100
Cl6 -0.00003 -0.00192 -0.00014
Cl7 -0.00054 -0.00031 -0.00032
Cl8 0.00040 0.00303 -0.00057
Cl9 0.00108 0.00157 -0.00068
Cl10 0.00276 0.00478 -0.00754
Cl11 0.01261 -0.06344 -0.00179
Cl12 0.00167 0.00156 0.00054
Br1 -0.00026 0.00105 0.00034
Br2 0.00047 0.00012 0.00481
Br3 0.00012 0.00093 -0.00056
Br4 0.00043 -0.00082 0.00062
Br5 -0.00261 0.00107 0.00136
Br6 0.00060 0.00016 0.00095
Br7 0.00202 0.00644 0.00257
Br8 0.00124 0.00193 -0.00253
Br9 -0.00120 -0.00101 -0.00092
Br10 -0.00573 0.00505 -0.00023
Br11 -0.00061 0.00232 -0.00061
Br12 0.00018 -0.00157 0.00117
Sr1 -0.00231 0.00652 -0.00100
Sr2 -0.01301 0.01747 -0.00347
Sr3 0.00003 0.00049 0.00025
Sr4 0.00029 0.00025 -0.00015
Sr5 -0.00016 0.00013 0.00122
Sr6 0.00079 0.00057 -0.00029
Sr7 0.00006 -0.00116 -0.00096
Sr8 0.00065 -0.00276 -0.00044
Ba1 0.00086 0.00238 0.00473
Ba2 -0.00056 -0.00079 0.00012
Ba3 -0.00007 -0.00054 -0.00025
Ba4 0.00244 0.01610 0.00362

Cl11 moved by 0.00334 -0.01462 0.00000; energy -98868.063984
Cl1 -0.00043 0.00086 0.00005
Cl2 0.00025 0.00092 -0.00028
Cl3 -0.00030 -0.00008 0.00124
Cl4 0.00020 -0.00041 -0.00095
Cl5 -0.00048 -0.00115 0.00035
Cl6 -0.00030 0.00152 0.00050
Cl7 -0.00073 0.00065 0.00037
Cl8 0.00188 -0.00283 -0.00057
Cl9 -0.00062 -0.00068 0.00042
Cl10 -0.00321 -0.00650 0.00757
Cl11 -0.01031 0.06253 0.00310
Cl12 -0.00041 0.00032 -0.00225
Br1 -0.00040 0.00065 0.00037
Br2 -0.00083 0.00002 -0.00493
Br3 -0.00023 0.00061 -0.00150
Br4 0.00041 -0.00033 0.00051
Br5 0.00311 -0.00017 -0.00444
Br6 0.00011 -0.00041 0.00091
Br7 -0.00222 -0.00714 -0.00170
Br8 -0.00168 -0.00078 0.00493
Br9 0.00075 -0.00119 -0.00042
Br10 0.00562 -0.00852 0.00261
Br11 0.00044 -0.00109 -0.00083
Br12 0.00129 0.00192 0.00138
Sr1 0.00243 -0.00058 -0.00310
Sr2 0.01005 -0.01461 0.00542
Sr3 0.00026 -0.00131 -0.00325
Sr4 0.00136 0.00226 0.00029
Sr5 -0.00041 0.00126 0.00084
Sr6 -0.00018 -0.00254 -0.00179
Sr7 -0.00107 0.00241 -0.00206
Sr8 0.00125 0.00317 0.00046
Ba1 0.00108 -0.00372 -0.00177
Ba2 0.00048 -0.00204 0.00113
Ba3 -0.00077 0.00098 0.00220
Ba4 -0.00641 -0.02398 -0.00481

Cl11 moved by -0.00267 -0.00591 0.01353; energy -98868.063999
Cl1 -0.00096 0.00181 0.00082
Cl2 0.00027 0.00072 0.00030
Cl3 -0.00012 -0.00058 0.00078
Cl4 -0.00014 0.00120 0.00037
Cl5 -0.00075 -0.00104 0.00156
Cl6 0.00104 0.00048 -0.00143
Cl7 0.00003 -0.00060 0.00057
Cl8 0.00129 -0.00082 -0.00140
Cl9 0.00002 0.00005 -0.00054
Cl10 -0.00350 -0.01140 0.00945
Cl11 0.00696 0.02179 -0.05674
Cl12 0.00037 0.00094 -0.00115
Br1 -0.00097 0.00002 0.00250
Br2 0.00047 0.00412 0.00857
Br3 0.00102 0.00141 -0.00007
Br4 0.00019 -0.00076 0.00176
Br5 -0.00271 0.00220 -0.00002
Br6 0.00030 -0.00036 0.00128
Br7 -0.00034 -0.00107 -0.00114
Br8 -0.00249 -0.00360 0.00655
Br9 -0.00020 -0.00164 -0.00097
Br10 0.00177 -0.00339 0.00001
Br11 0.00027 -0.00002 -0.00070
Br12 0.00019 0.00114 -0.00037
Sr1 -0.00818 0.00097 0.00559
Sr2 0.00404 -0.00692 0.00660
Sr3 0.00024 0.00031 -0.00530
Sr4 0.00127 0.00080 0.00076
Sr5 -0.00052 0.00135 -0.00027
Sr6 0.00108 -0.00081 -0.00053
Sr7 -0.00104 0.00143 -0.00161
Sr8 0.00138 0.00202 0.00094
Ba1 0.00423 0.00298 0.02449
Ba2 -0.00096 -0.00217 -0.00051
Ba3 0.00017 -0.00070 -0.00102
Ba4 -0.00370 -0.00986 0.00086

Cl11 moved by 0.00267 0.00591 -0.01353; energy -98868.063990
Cl1 -0.00032 0.00023 0.00005
Cl2 0.00038 0.00075 -0.00102
Cl3 -0.00095 -0.00053 -0.00063
Cl4 0.00061 -0.00161 -0.00147
Cl5 -0.00038 -0.00036 -0.00023
Cl6 -0.00133 -0.00087 0.00179
Cl7 -0.00128 0.00091 -0.00052
Cl8 0.00099 0.00103 0.00022
Cl9 0.00045 0.00084 0.00026
Cl10 0.00311 0.00996 -0.00955
Cl11 -0.00662 -0.02347 0.05677
Cl12 0.00091 0.00093 -0.00051
Br1 0.00031 0.00168 -0.00176
Br2 -0.00083 -0.00412 -0.00887
Br3 -0.00109 0.00014 -0.00197
Br4 0.00066 -0.00039 -0.00063
Br5 0.00319 -0.00125 -0.00309
Br6 0.00041 0.00010 0.00057
Br7 0.00006 0.00019 0.00193
Br8 0.00199 0.00461 -0.00403
Br9 -0.00022 -0.00054 -0.00036
Br10 -0.00204 0.00011 0.00231
Br11 -0.00045 0.00124 -0.00070
Br12 0.00132 -0.00079 0.00294
Sr1 0.00885 0.00495 -0.00990
Sr2 -0.00622 0.00889 -0.00421
Sr3 0.00007 -0.00112 0.00229
Sr4 0.00039 0.00167 -0.00059
Sr5 -0.00007 0.00003 0.00229
Sr6 -0.00046 -0.00114 -0.00153
Sr7 0.00002 -0.00017 -0.00135
Sr8 0.00052 -0.00163 -0.00097
Ba1 -0.00201 -0.00396 -0.02042
Ba2 0.00087 -0.00066 0.00174
Ba3 -0.00100 0.00115 0.00295
Ba4 0.00018 0.00319 -0.00180

Cl12 moved by 0.01500 0.00000 0.00001; energy -98868.064090
Cl1 0.00783 -0.00422 0.00102
Cl2 0.00097 0.00064 -0.00062
Cl3 -0.00057 -0.00135 -0.00011
Cl4 0.00030 -0.00029 -0.00027
Cl5 -0.00047 -0.00064 0.00063
Cl6 -0.00012 -0.00029 -0.00003
Cl7 -0.00088 0.00011 -0.00037
Cl8 0.00113 -0.00050 -0.00013
Cl9 -0.00076 0.00024 -0.00313
Cl10 0.00056 -0.00021 0.00023
Cl11 0.00078 0.00062 0.00050
Cl12 -0.04911 0.00199 -0.00639
Br1 0.00512 0.00540 0.00647
Br2 0.00245 0.00280 -0.00083
Br3 -0.00024 0.00179 -0.00467
Br4 0.00025 -0.00084 0.00065
Br5 0.00032 0.00037 -0.00151
Br6 0.00025 -0.00021 0.00104
Br7 0.00010 0.00010 -0.00029
Br8 -0.00040 0.00078 0.00240
Br9 -0.00197 -0.00093 -0.00094
Br10 0.00115 -0.00190 0.00090
Br11 0.01053 -0.00199 0.00125
Br12 0.00007 -0.00040 0.00068
Sr1 -0.00086 0.00372 -0.00145
Sr2 -0.00072 0.00167 0.00082
Sr3 -0.00045 -0.00171 -0.00121
Sr4 0.00111 0.00068 0.00063
Sr5 0.00366 -0.00418 -0.00221
Sr6 0.00018 -0.00062 -0.00074
Sr7 -0.00090 0.00084 -0.00179
Sr8 0.01039 0.00264 -0.00412
Ba1 0.00161 -0.00065 0.00052
Ba2 0.00334 -0.00502 0.00241
Ba3 -0.00317 0.00003 0.00119
Ba4 0.00851 0.00152 0.00943

Cl12 moved by -0.01500 0.00000 -0.00001; energy -98868.064067
Cl1 -0.00935 0.00642 -0.00017
Cl2 -0.00033 0.00083 -0.00010
Cl3 -0.00052 0.00024 0.00024
Cl4 0.00018 -0.00014 -0.00083
Cl5 -0.00066 -0.00076 0.00071
Cl6 -0.00012 -0.00008 0.00044
Cl7 -0.00038 0.00022 0.00044
Cl8 0.00114 0.00070 -0.00104
Cl9 0.00125 0.00064 0.00283
Cl10 -0.00106 -0.00159 -0.00007
Cl11 0.00022 -0.00164 0.00000
Cl12 0.05106 0.00011 0.00391
Br1 -0.00586 -0.00380 -0.00587
Br2 -0.00278 -0.00264 0.00070
Br3 0.00011 -0.00026 0.00263
Br4 0.00060 -0.00031 0.00048
Br5 0.00019 0.00054 -0.00161
Br6 0.00046 -0.00005 0.00082
Br7 -0.00036 -0.00097 0.00111
Br8 -0.00003 0.00037 -0.00003
Br9 0.00155 -0.00120 -0.00043
Br10 -0.00142 -0.00140 0.00146
Br11 -0.01043 0.00312 -0.00262
Br12 0.00136 0.00074 0.00185
Sr1 0.00095 0.00218 -0.00263
Sr2 -0.00123 0.00012 0.00155
Sr3 0.00076 0.00089 -0.00178
Sr4 0.00055 0.00179 -0.00048
Sr5 -0.00428 0.00548 0.00421
Sr6 0.00042 -0.00133 -0.00135
Sr7 -0.00011 0.00042 -0.00121
Sr8 -0.00939 -0.00261 0.00459
Ba1 0.00034 -0.00066 0.00247
Ba2 -0.00339 0.00216 -0.00112
Ba3 0.00234 0.00042 0.00077
Ba4 -0.01179 -0.00796 -0.00987

Cl12 moved by -0.00334 0.01462 0.00000; energy -98868.063995
Cl1 -0.00745 0.00278 0.00024
Cl2 -0.00029 0.00079 0.00045
Cl3 -0.00113 0.00248 0.00029
Cl4 -0.00047 -0.00082 -0.00157
Cl5 -0.00054 -0.00067 0.00044
Cl6 -0.00014 0.00046 -0.00012
Cl7 -0.00034 0.00063 0.00167
Cl8 0.00105 -0.00053 -0.00081
Cl9 0.00027 -0.00117 0.00021
Cl10 -0.00006 0.00003 0.00021
Cl11 0.00069 -0.00009 0.00054
Cl12 0.01265 -0.06068 -0.00167
Br1 0.00356 0.00154 0.00392
Br2 0.00200 0.00195 -0.00049
Br3 0.00039 -0.00073 -0.00148
Br4 0.00004 0.00130 0.00057
Br5 0.00023 0.00053 -0.00140
Br6 0.00079 0.00064 -0.00040
Br7 -0.00004 -0.00041 -0.00003
Br8 -0.00019 0.00077 0.00183
Br9 -0.00033 0.00984 -0.00665
Br10 0.00030 -0.00193 0.00151
Br11 -0.00550 0.00060 -0.00168
Br12 -0.00043 0.00423 0.00390
Sr1 -0.00028 0.00010 -0.00305
Sr2 -0.00024 -0.00084 0.00171
Sr3 -0.00004 -0.00229 -0.00147
Sr4 0.00068 0.00191 0.00155
Sr5 -0.00431 0.01548 0.00892
Sr6 0.00078 -0.00125 -0.00229
Sr7 -0.00032 0.00014 -0.00123
Sr8 0.00217 0.00451 0.00005
Ba1 0.00081 0.00003 0.00084
Ba2 -0.00392 0.01761 -0.00801
Ba3 -0.00017 0.00252 0.00144
Ba4 -0.00025 0.00054 0.00206

Cl12 moved by 0.00334 -0.01462 0.00000; energy -98868.063972
Cl1 0.00606 -0.00074 0.00063
Cl2 0.00096 0.00068 -0.00117
Cl3 0.00008 -0.00358 -0.00013
Cl4 0.00093 0.00038 0.00045
Cl5 -0.00059 -0.00073 0.00090
Cl6 -0.00010 -0.00084 0.00053
Cl7 -0.00093 -0.00030 -0.00165
Cl8 0.00122 0.00074 -0.00036
Cl9 0.00021 0.00204 -0.00058
Cl10 -0.00045 -0.00179 -0.00003
Cl11 0.00031 -0.00095 -0.00005
Cl12 -0.01146 0.06260 0.00137
Br1 -0.00422 0.00020 -0.00317
Br2 -0.00233 -0.00184 0.00038
Br3 -0.00049 0.00225 -0.00053
Br4 0.00077 -0.00245 0.00055
Br5 0.00029 0.00039 -0.00171
Br6 -0.00006 -0.00088 0.00221
Br7 -0.00023 -0.00044 0.00081
Br8 -0.00024 0.00038 0.00052
Br9 -0.00011 -0.01231 0.00550
Br10 -0.00058 -0.00137 0.00084
Br11 0.00538 0.00064 0.00026
Br12 0.00184 -0.00381 -0.00129
Sr1 0.00041 0.00583 -0.00102
Sr2 -0.00175 0.00260 0.00065
Sr3 0.00033 0.00146 -0.00152
Sr4 0.00098 0.00054 -0.00139
Sr5 0.00410 -0.01516 -0.00768
Sr6 -0.00018 -0.00067 0.00022
Sr7 -0.00069 0.00112 -0.00173
Sr8 -0.00031 -0.00411 -0.00006
Ba1 0.00116 -0.00134 0.00216
Ba2 0.00361 -0.01927 0.00857
Ba3 -0.00066 -0.00206 0.00048
Ba4 -0.00325 -0.00720 -0.00297

Cl12 moved by -0.00267 -0.00591 0.01353; energy -98868.064032
Cl1 -0.00007 0.00184 -0.00137
Cl2 0.00011 0.00101 -0.00001
Cl3 -0.00111 -0.00177 -0.00115
Cl4 0.00088 -0.00010 0.00036
Cl5 -0.00070 -0.00102 0.00115
Cl6 -0.00029 -0.00014 0.00144
Cl7 -0.00054 0.00048 0.00070
Cl8 0.00144 -0.00028 -0.00007
Cl9 -0.00154 0.00084 0.00987
Cl10 -0.00070 -0.00184 -0.00076
Cl11 0.00063 0.00037 0.00039
Cl12 0.00481 0.02282 -0.05011
Br1 0.00218 0.00314 0.00070
Br2 -0.00241 -0.00164 -0.00072
Br3 -0.00286 -0.00137 0.00853
Br4 0.00129 -0.00100 0.00025
Br5 0.00018 0.00044 -0.00090
Br6 -0.00009 -0.00088 0.00275
Br7 -0.00033 -0.00102 0.00144
Br8 -0.00010 0.00075 0.00210
Br9 0.00023 -0.01053 0.00248
Br10 0.00012 -0.00129 0.00164
Br11 -0.00071 0.00106 -0.00266
Br12 0.00077 0.00076 0.00062
Sr1 0.00097 0.00406 -0.00080
Sr2 -0.00184 0.00132 0.00170
Sr3 0.00021 -0.00014 -0.00169
Sr4 0.00104 0.00320 -0.00332
Sr5 -0.00200 0.00371 0.00603
Sr6 0.00075 -0.00231 -0.00276
Sr7 -0.00074 0.00089 -0.00300
Sr8 -0.00612 -0.00319 0.00654
Ba1 0.00017 -0.00132 -0.00021
Ba2 0.00204 -0.01599 0.01026
Ba3 0.00085 -0.00005 0.00124
Ba4 0.00347 -0.00083 0.00935

Cl12 moved by 0.00267 0.00591 -0.01353; energy -98868.064069
Cl1 -0.00116 0.00015 0.00225
Cl2 0.00054 0.00046 -0.00070
Cl3 0.00004 0.00068 0.00130
Cl4 -0.00041 -0.00034 -0.00147
Cl5 -0.00042 -0.00038 0.00019
Cl6 0.00004 -0.00024 -0.00104
Cl7 -0.00072 -0.00016 -0.00063
Cl8 0.00083 0.00049 -0.00111
Cl9 0.00194 0.00007 -0.00985
Cl10 0.00019 0.00006 0.00093
Cl11 0.00037 -0.00139 0.00011
Cl12 -0.00300 -0.02157 0.04832
Br1 -0.00282 -0.00144 0.00008
Br2 0.00208 0.00177 0.00061
Br3 0.00286 0.00297 -0.01089
Br4 -0.00046 -0.00013 0.00088
Br5 0.00034 0.00047 -0.00222
Br6 0.00080 0.00063 -0.00090
Br7 0.00005 0.00016 -0.00065
Br8 -0.00032 0.00041 0.00025
Br9 -0.00065 0.00813 -0.00376
Br10 -0.00039 -0.00201 0.00071
Br11 0.00045 0.00017 0.00122
Br12 0.00067 -0.00043 0.00192
Sr1 -0.00086 0.00187 -0.00325
Sr2 -0.00014 0.00045 0.00068
Sr3 0.00008 -0.00070 -0.00131
Sr4 0.00060 -0.00073 0.00349
Sr5 0.00142 -0.00237 -0.00397
Sr6 -0.00014 0.00035 0.00067
Sr7 -0.00027 0.00036 0.00002
Sr8 0.00748 0.00342 -0.00633
Ba1 0.00181 0.00003 0.00320
Ba2 -0.00232 0.01396 -0.00931
Ba3 -0.00170 0.00051 0.00068
Ba4 -0.00683 -0.00567 -0.01014

Br1 moved by 0.01500 0.00000 0.00001; energy -98868.064159
Cl1 -0.00127 -0.00055 -0.00039
Cl2 0.00977 0.00245 0.00212
Cl3 0.00083 -0.00129 0.00014
Cl4 -0.00083 -0.00049 -0.00064
Cl5 -0.00066 -0.00110 0.00141
Cl6 -0.00002 -0.00020 0.00010
Cl7 0.00332 -0.00211 -0.00388
Cl8 0.00122 0.00009 -0.00062
Cl9 0.00014 0.00049 0.00005
Cl10 -0.00057 0.00167 -0.00319
Cl11 0.00036 -0.00047 -0.00047
Cl12 0.00617 0.00623 0.00537
Br1 -0.03909 -0.00171 0.00078
Br2 0.00043 -0.00007 -0.00078
Br3 0.00254 0.00226 -0.00173
Br4 0.00088 -0.00404 0.00098
Br5 0.00026 0.00038 -0.00087
Br6 0.00085 -0.00002 0.00112
Br7 -0.00021 -0.00029 0.00018
Br8 -0.00069 0.00095 0.00246
Br9 -0.00006 -0.00137 0.00015
Br10 -0.00018 -0.00173 0.00081
Br11 0.00245 0.00056 -0.00232
Br12 0.00070 0.00025 0.00142
Sr1 0.00072 0.00317 -0.00205
Sr2 -0.00155 0.00054 0.00129
Sr3 0.00416 0.00162 -0.00127
Sr4 0.00035 0.00090 -0.00006
Sr5 0.00224 0.00071 0.00190
Sr6 -0.00092 -0.00139 -0.00188
Sr7 0.00010 0.00156 -0.00106
Sr8 0.00382 0.00024 0.00026
Ba1 0.00410 -0.00038 -0.00019
Ba2 -0.00014 -0.00248 0.00075
Ba3 0.00348 -0.00100 0.00111
Ba4 -0.00271 -0.00337 -0.00101

Br1 moved by -0.01500 0.00000 -0.00001; energy -98868.064170
Cl1 0.00000 0.00255 0.00124
Cl2 -0.00935 -0.00103 -0.00295
Cl3 -0.00189 0.00016 0.00001
Cl4 0.00131 0.00001 -0.00044
Cl5 -0.00047 -0.00029 -0.00008
Cl6 -0.00023 -0.00018 0.00030
Cl7 -0.00453 0.00239 0.00385
Cl8 0.00106 0.00011 -0.00055
Cl9 0.00032 0.00040 -0.00033
Cl10 0.00010 -0.00343 0.00334
Cl11 0.00064 -0.00055 0.00097
Cl12 -0.00482 -0.00426 -0.00692
Br1 0.03825 0.00352 -0.00008
Br2 -0.00078 0.00018 0.00067
Br3 -0.00260 -0.00069 -0.00035
Br4 -0.00005 0.00287 0.00015
Br5 0.00027 0.00053 -0.00225
Br6 -0.00014 -0.00023 0.00073
Br7 -0.00006 -0.00057 0.00062
Br8 0.00028 0.00021 -0.00008
Br9 -0.00037 -0.00082 -0.00147
Br10 -0.00009 -0.00157 0.00154
Br11 -0.00266 0.00067 0.00094
Br12 0.00073 0.00010 0.00113
Sr1 -0.00060 0.00275 -0.00201
Sr2 -0.00044 0.00124 0.00108
Sr3 -0.00397 -0.00268 -0.00174
Sr4 0.00131 0.00157 0.00023
Sr5 -0.00214 0.00052 0.00025
Sr6 0.00151 -0.00055 -0.00018
Sr7 -0.00111 -0.00029 -0.00193
Sr8 -0.00192 0.00018 -0.00024
Ba1 -0.00214 -0.00093 0.00317
Ba2 0.00007 -0.00034 0.00051
Ba3 -0.00467 0.00174 0.00078
Ba4 -0.00082 -0.00329 0.00010

Br1 moved by -0.00334 0.01462 0.00000; energy -98868.064183
Cl1 -0.00140 0.00623 0.00348
Cl2 -0.00066 -0.00106 -0.00030
Cl3 -0.00046 -0.00013 -0.00038
Cl4 0.00036 0.00656 -0.00363
Cl5 -0.00077 0.00112 0.00075
Cl6 0.00013 -0.00032 -0.00009
Cl7 -0.00330 0.00106 0.00298
Cl8 0.00104 0.00014 -0.00056
Cl9 0.00043 0.00061 0.00015
Cl10 0.00214 0.00212 -0.00547
Cl11 0.00049 -0.00033 -0.00041
Cl12 0.00389 0.00143 0.00189
Br1 0.00593 -0.03663 0.00224
Br2 -0.00047 0.00125 0.00009
Br3 -0.00003 0.00080 -0.00142
Br4 -0.00302 0.00635 -0.00047
Br5 0.00007 0.00039 -0.00228
Br6 0.00069 0.00036 0.00116
Br7 -0.00007 -0.00043 0.00007
Br8 0.00032 0.00114 0.00392
Br9 -0.00040 -0.00111 -0.00140
Br10 -0.00014 -0.00159 0.00160
Br11 -0.00111 0.00005 0.00010
Br12 0.00081 0.00035 0.00128
Sr1 0.00039 0.00123 -0.00129
Sr2 -0.00141 0.00109 0.00210
Sr3 0.00182 0.00536 -0.00154
Sr4 0.00088 0.00080 0.00056
Sr5 -0.00111 0.00349 0.00073
Sr6 0.00053 -0.00048 -0.00141
Sr7 -0.00030 -0.00130 -0.00193
Sr8 0.00006 0.00279 -0.00014
Ba1 0.00062 0.00251 0.00026
Ba2 -0.00070 -0.00422 0.00009
Ba3 -0.00353 0.00401 0.00053
Ba4 -0.00170 -0.00367 -0.00126

Br1 moved by 0.00334 -0.01462 0.00000; energy -98868.064156
Cl1 0.00009 -0.00410 -0.00252
Cl2 0.00135 0.00253 -0.00041
Cl3 -0.00062 -0.00097 0.00052
Cl4 0.00011 -0.00683 0.00242
Cl5 -0.00036 -0.00252 0.00057
Cl6 -0.00037 -0.00005 0.00049
Cl7 0.00207 -0.00073 -0.00295
Cl8 0.00123 0.00006 -0.00061
Cl9 0.00004 0.00028 -0.00042
Cl10 -0.00268 -0.00392 0.00571
Cl11 0.00050 -0.00069 0.00091
Cl12 -0.00263 0.00038 -0.00357
Br1 -0.00616 0.03854 -0.00152
Br2 0.00011 -0.00114 -0.00020
Br3 -0.00008 0.00072 -0.00063
Br4 0.00397 -0.00771 0.00163
Br5 0.00045 0.00052 -0.00084
Br6 0.00002 -0.00061 0.00069
Br7 -0.00020 -0.00043 0.00073
Br8 -0.00075 0.00002 -0.00158
Br9 -0.00003 -0.00108 0.00007
Br10 -0.00013 -0.00171 0.00076
Br11 0.00094 0.00116 -0.00151
Br12 0.00062 -0.00002 0.00127
Sr1 -0.00027 0.00468 -0.00279
Sr2 -0.00057 0.00068 0.00027
Sr3 -0.00181 -0.00661 -0.00149
Sr4 0.00078 0.00167 -0.00040
Sr5 0.00069 -0.00215 0.00134
Sr6 0.00008 -0.00147 -0.00068
Sr7 -0.00071 0.00254 -0.00105
Sr8 0.00183 -0.00238 0.00018
Ba1 0.00134 -0.00383 0.00273
Ba2 0.00060 0.00141 0.00115
Ba3 0.00234 -0.00328 0.00135
Ba4 -0.00181 -0.00298 0.00037

Br1 moved by -0.00267 -0.00591 0.01353; energy -98868.064146
Cl1 -0.00088 0.00252 0.00016
Cl2 0.00066 0.00144 -0.00189
Cl3 -0.00093 -0.00076 -0.00015
Cl4 0.00047 -0.00579 0.00071
Cl5 -0.00041 -0.00130 0.00021
Cl6 -0.00117 -0.00022 0.00147
Cl7 -0.00365 0.00238 0.00170
Cl8 0.00122 0.00025 0.00012
Cl9 0.00092 0.00095 0.00100
Cl10 -0.00436 -0.00941 0.00940
Cl11 0.00068 -0.00059 0.00286
Cl12 0.00340 0.00386 -0.00022
Br1 0.00795 0.01856 -0.03587
Br2 -0.00019 -0.00046 -0.00033
Br3 -0.00149 -0.00010 -0.00119
Br4 0.00202 -0.00324 -0.00020
Br5 0.00098 0.00007 -0.00081
Br6 -0.00005 -0.00014 0.00062
Br7 -0.00034 -0.00145 0.00202
Br8 0.00077 0.00271 0.00400
Br9 0.00045 -0.00156 0.00027
Br10 -0.00034 -0.00129 0.00207
Br11 -0.00198 0.00117 -0.00001
Br12 0.00081 0.00013 0.00177
Sr1 -0.00052 0.00423 -0.00355
Sr2 -0.00016 0.00150 -0.00081
Sr3 -0.00132 -0.00292 0.00189
Sr4 0.00075 0.00201 -0.00108
Sr5 -0.00064 -0.00021 0.00487
Sr6 0.00034 -0.00149 -0.00184
Sr7 -0.00054 0.00058 -0.00191
Sr8 0.00053 -0.00148 -0.00037
Ba1 -0.00135 -0.00407 0.01033
Ba2 0.00012 -0.00056 0.00249
Ba3 0.00015 -0.00115 0.00442
Ba4 -0.00190 -0.00416 -0.00213

Br1 moved by 0.00267 0.00591 -0.01353; energy -98868.064143
Cl1 -0.00039 -0.00051 0.00069
Cl2 0.00004 0.00003 0.00120
Cl3 -0.00015 -0.00034 0.00028
Cl4 0.00000 0.00548 -0.00183
Cl5 -0.00072 -0.00009 0.00114
Cl6 0.00096 -0.00016 -0.00108
Cl7 0.00242 -0.00208 -0.00163
Cl8 0.00105 -0.00004 -0.00128
Cl9 -0.00045 -0.00006 -0.00127
Cl10 0.00372 0.00737 -0.00895
Cl11 0.00030 -0.00046 -0.00240
Cl12 -0.00216 -0.00201 -0.00151
Br1 -0.00868 -0.01688 0.03701
Br2 -0.00016 0.00057 0.00020
Br3 0.00142 0.00165 -0.00086
Br4 -0.00118 0.00210 0.00131
Br5 -0.00047 0.00084 -0.00231
Br6 0.00077 -0.00011 0.00124
Br7 0.00008 0.00061 -0.00123
Br8 -0.00121 -0.00159 -0.00164
Br9 -0.00087 -0.00063 -0.00161
Br10 0.00007 -0.00200 0.00029
Br11 0.00177 0.00005 -0.00141
Br12 0.00062 0.00021 0.00077
Sr1 0.00061 0.00170 -0.00048
Sr2 -0.00181 0.00027 0.00320
Sr3 0.00155 0.00196 -0.00492
Sr4 0.00089 0.00044 0.00124
Sr5 0.00006 0.00159 -0.00282
Sr6 0.00027 -0.00045 -0.00026
Sr7 -0.00046 0.00067 -0.00110
Sr8 0.00134 0.00196 0.00076
Ba1 0.00356 0.00304 -0.00825
Ba2 -0.00020 -0.00227 -0.00124
Ba3 -0.00100 0.00162 -0.00250
Ba4 -0.00161 -0.00248 0.00125

Br2 moved by 0.01500 0.00000 0.00001; energy -98868.064139
Cl1 0.01053 -0.00296 0.00071
Cl2 -0.00028 0.00006 -0.00041
Cl3 0.00342 -0.00665 0.00031
Cl4 0.00169 0.00051 0.00048
Cl5 -0.00098 -0.00039 -0.00253
Cl6 0.00015 -0.00004 0.00106
Cl7 -0.00045 0.00042 -0.00002
Cl8 0.00104 0.00053 -0.00092
Cl9 0.00040 0.00057 -0.00013
Cl10 -0.00073 0.00143 0.00072
Cl11 -0.00113 -0.00023 0.00075
Cl12 0.00324 0.00373 -0.00157
Br1 0.00027 0.00069 0.00040
Br2 -0.04181 0.00607 0.00440
Br3 0.00023 0.00221 0.00093
Br4 0.00384 0.00068 -0.00052
Br5 0.00021 0.00046 -0.00205
Br6 0.00042 -0.00057 0.00168
Br7 -0.00006 -0.00043 0.00065
Br8 -0.00027 0.00060 0.00087
Br9 0.00027 -0.00059 -0.00083
Br10 -0.00016 -0.00194 0.00160
Br11 -0.00073 -0.00015 -0.00041
Br12 0.00275 -0.00018 -0.00015
Sr1 -0.00017 0.00208 -0.00364
Sr2 -0.00030 0.00155 0.00198
Sr3 0.00293 -0.00042 -0.00112
Sr4 0.00136 0.00128 -0.00012
Sr5 -0.00090 0.00006 0.00050
Sr6 0.00009 -0.00079 -0.00077
Sr7 -0.00099 0.00079 -0.00131
Sr8 -0.00015 0.00061 -0.00047
Ba1 0.00052 -0.00095 0.00109
Ba2 0.00928 -0.00163 0.00341
Ba3 0.00525 -0.00425 -0.00291
Ba4 0.00120 -0.00215 -0.00166

Br2 moved by -0.01500 0.00000 -0.00001; energy -98868.064142
Cl1 -0.01154 0.00484 0.00021
Cl2 0.00094 0.00140 -0.00030
Cl3 -0.00455 0.00566 -0.00018
Cl4 -0.00125 -0.00096 -0.00162
Cl5 -0.00019 -0.00102 0.00390
Cl6 -0.00040 -0.00033 -0.00065
Cl7 -0.00081 -0.00009 0.00007
Cl8 0.00123 -0.00033 -0.00025
Cl9 0.00008 0.00032 -0.00014
Cl10 0.00020 -0.00324 -0.00056
Cl11 0.00212 -0.00082 -0.00033
Cl12 -0.00199 -0.00191 -0.00009
Br1 -0.00094 0.00101 0.00033
Br2 0.04196 -0.00576 -0.00422
Br3 -0.00031 -0.00067 -0.00300
Br4 -0.00296 -0.00177 0.00162
Br5 0.00031 0.00046 -0.00106
Br6 0.00030 0.00032 0.00016
Br7 -0.00021 -0.00043 0.00014
Br8 -0.00015 0.00055 0.00149
Br9 -0.00070 -0.00159 -0.00050
Br10 -0.00011 -0.00136 0.00075
Br11 0.00054 0.00139 -0.00102
Br12 -0.00135 0.00052 0.00273
Sr1 0.00052 0.00394 -0.00027
Sr2 -0.00170 0.00022 0.00039
Sr3 -0.00263 -0.00038 -0.00189
Sr4 0.00029 0.00118 0.00028
Sr5 0.00031 0.00131 0.00154
Sr6 0.00052 -0.00115 -0.00132
Sr7 -0.00001 0.00047 -0.00166
Sr8 0.00207 -0.00018 0.00045
Ba1 0.00145 -0.00035 0.00192
Ba2 -0.01034 -0.00122 -0.00242
Ba3 -0.00599 0.00451 0.00468
Ba4 -0.00473 -0.00452 0.00078

Br2 moved by -0.00334 0.01462 0.00000; energy -98868.064144
Cl1 -0.00633 0.00163 0.00004
Cl2 0.00012 0.00248 -0.00043
Cl3 -0.00774 0.00742 -0.00012
Cl4 -0.00051 -0.00097 -0.00049
Cl5 0.00033 -0.00225 -0.00116
Cl6 -0.00007 -0.00010 0.00061
Cl7 -0.00064 0.00040 -0.00019
Cl8 0.00106 0.00077 -0.00110
Cl9 0.00086 0.00074 -0.00054
Cl10 0.00112 0.00644 0.00297
Cl11 0.00079 -0.00057 0.00458
Cl12 0.00270 0.00281 -0.00089
Br1 -0.00058 0.00205 0.00029
Br2 0.01475 -0.03911 -0.00492
Br3 0.00127 0.00139 0.00059
Br4 0.00166 -0.00026 0.00018
Br5 0.00024 0.00051 -0.00075
Br6 -0.00005 -0.00018 0.00022
Br7 -0.00019 -0.00030 0.00057
Br8 -0.00009 0.00059 0.00011
Br9 -0.00020 -0.00071 -0.00036
Br10 -0.00051 -0.00172 0.00074
Br11 -0.00082 0.00491 -0.00209
Br12 0.00035 -0.00032 0.00189
Sr1 -0.00055 0.00544 -0.00285
Sr2 -0.00033 -0.00064 -0.00042
Sr3 -0.00014 0.00070 -0.00127
Sr4 0.00077 0.00153 0.00017
Sr5 0.00004 -0.00184 0.00098
Sr6 0.00034 -0.00104 -0.00082
Sr7 -0.00047 0.00070 -0.00072
Sr8 0.00094 -0.00175 0.00041
Ba1 0.00091 -0.00101 0.00091
Ba2 -0.00142 0.00204 -0.00029
Ba3 -0.00631 0.00975 0.00723
Ba4 -0.00132 0.00046 -0.00310

Br2 moved by 0.00334 -0.01462 0.00000; energy -98868.064142
Cl1 0.00513 0.00042 0.00083
Cl2 0.00052 -0.00101 -0.00029
Cl3 0.00646 -0.00832 0.00024
Cl4 0.00100 0.00055 -0.00061
Cl5 -0.00148 0.00084 0.00254
Cl6 -0.00017 -0.00028 -0.00021
Cl7 -0.00062 -0.00008 0.00024
Cl8 0.00121 -0.00057 -0.00007
Cl9 -0.00040 0.00015 0.00027
Cl10 -0.00156 -0.00804 -0.00273
Cl11 0.00022 -0.00049 -0.00410
Cl12 -0.00145 -0.00094 -0.00077
Br1 -0.00007 -0.00036 0.00045
Br2 -0.01540 0.03917 0.00523
Br3 -0.00137 0.00015 -0.00266
Br4 -0.00081 -0.00090 0.00095
Br5 0.00028 0.00040 -0.00238
Br6 0.00076 -0.00007 0.00163
Br7 -0.00008 -0.00056 0.00023
Br8 -0.00033 0.00056 0.00224
Br9 -0.00023 -0.00148 -0.00098
Br10 0.00023 -0.00158 0.00161
Br11 0.00066 -0.00380 0.00071
Br12 0.00108 0.00066 0.00064
Sr1 0.00069 0.00050 -0.00120
Sr2 -0.00165 0.00243 0.00277
Sr3 0.00048 -0.00119 -0.00196
Sr4 0.00088 0.00094 -0.00001
Sr5 -0.00061 0.00321 0.00107
Sr6 0.00027 -0.00091 -0.00125
Sr7 -0.00054 0.00056 -0.00227
Sr8 0.00095 0.00215 -0.00042
Ba1 0.00104 -0.00030 0.00211
Ba2 0.00134 -0.00489 0.00154
Ba3 0.00582 -0.00972 -0.00574
Ba4 -0.00226 -0.00720 0.00236

Br2 moved by -0.00267 -0.00591 0.01353; energy -98868.064149
Cl1 0.00079 0.00129 -0.00137
Cl2 0.00106 0.00049 -0.00007
Cl3 0.00171 -0.00287 -0.00161
Cl4 -0.00021 0.00001 -0.00040
Cl5 -0.00399 -0.00122 0.01119
Cl6 0.00000 0.00018 0.00086
Cl7 -0.00050 -0.00001 0.00056
Cl8 0.00128 -0.00138 0.00110
Cl9 -0.00085 -0.00028 0.00069
Cl10 -0.00037 -0.00250 -0.00179
Cl11 0.00043 0.00389 0.00901
Cl12 -0.00160 -0.00114 -0.00166
Br1 -0.00104 0.00039 -0.00001
Br2 0.00886 0.01056 -0.03883
Br3 0.00107 0.00198 -0.00014
Br4 -0.00176 -0.00157 0.00052
Br5 0.00001 0.00063 -0.00068
Br6 0.00103 -0.00027 0.00187
Br7 0.00002 -0.00036 0.00075
Br8 -0.00041 0.00030 0.00317
Br9 -0.00016 -0.00112 -0.00094
Br10 0.00059 -0.00193 0.00200
Br11 0.00067 -0.00210 -0.00086
Br12 -0.00081 0.00077 0.00172
Sr1 -0.00041 0.00123 0.00068
Sr2 -0.00059 0.00018 0.00184
Sr3 -0.00026 0.00000 0.00047
Sr4 0.00015 0.00084 -0.00204
Sr5 -0.00034 0.00216 0.00214
Sr6 0.00023 -0.00095 -0.00281
Sr7 0.00031 0.00134 -0.00345
Sr8 0.00111 0.00114 0.00034
Ba1 0.00070 -0.00109 -0.00050
Ba2 0.00053 -0.00337 0.00384
Ba3 -0.00328 0.00237 0.00672
Ba4 -0.00398 -0.00753 0.00767

Br2 moved by 0.00267 0.00591 -0.01353; energy -98868.064152
Cl1 -0.00212 0.00078 0.00222
Cl2 -0.00042 0.00100 -0.00064
Cl3 -0.00276 0.00172 0.00176
Cl4 0.00069 -0.00043 -0.00069
Cl5 0.00296 -0.00016 -0.01016
Cl6 -0.00024 -0.00055 -0.00046
Cl7 -0.00076 0.00034 -0.00049
Cl8 0.00100 0.00154 -0.00226
Cl9 0.00129 0.00116 -0.00096
Cl10 -0.00014 0.00068 0.00195
Cl11 0.00058 -0.00481 -0.00834
Cl12 0.00285 0.00300 -0.00002
Br1 0.00038 0.00131 0.00075
Br2 -0.00918 -0.01031 0.03831
Br3 -0.00116 -0.00044 -0.00190
Br4 0.00263 0.00043 0.00061
Br5 0.00051 0.00029 -0.00243
Br6 -0.00032 0.00002 -0.00002
Br7 -0.00029 -0.00050 0.00005
Br8 -0.00002 0.00086 -0.00080
Br9 -0.00027 -0.00106 -0.00040
Br10 -0.00085 -0.00137 0.00035
Br11 -0.00084 0.00329 -0.00057
Br12 0.00221 -0.00042 0.00082
Sr1 0.00055 0.00471 -0.00470
Sr2 -0.00140 0.00161 0.00055
Sr3 0.00059 -0.00043 -0.00373
Sr4 0.00152 0.00165 0.00220
Sr5 -0.00025 -0.00078 -0.00010
Sr6 0.00038 -0.00100 0.00071
Sr7 -0.00134 -0.00008 0.00044
Sr8 0.00079 -0.00074 -0.00033
Ba1 0.00125 -0.00023 0.00349
Ba2 -0.00057 0.00055 -0.00257
Ba3 0.00250 -0.00203 -0.00483
Ba4 0.00022 0.00042 -0.00781

Br3 moved by 0.01500 0.00000 0.00001; energy -98868.064096
Cl1 0.00068 0.00174 0.00145
Cl2 0.00380 -0.00496 -0.00006
Cl3 -0.00111 -0.00116 0.00005
Cl4 0.00920 -0.00290 -0.00069
Cl5 0.00292 0.00323 -0.00007
Cl6 -0.00137 -0.00014 0.00021
Cl7 -0.00110 0.00193 0.00042
Cl8 0.00135 0.00025 -0.00068
Cl9 0.00010 0.00074 -0.00039
Cl10 -0.00009 -0.00065 0.00015
Cl11 0.00071 -0.00029 0.00155
Cl12 0.00047 0.00135 -0.00387
Br1 0.00223 0.00144 -0.00046
Br2 0.00009 0.00147 0.00185
Br3 -0.04777 0.00289 -0.00307
Br4 0.00103 -0.00072 0.00061
Br5 0.00320 -0.00024 -0.00346
Br6 -0.00028 -0.00128 0.00123
Br7 -0.00002 -0.00087 0.00099
Br8 0.00037 0.00141 0.00093
Br9 -0.00030 -0.00105 -0.00087
Br10 -0.00010 -0.00166 0.00140
Br11 -0.00007 0.00018 0.00001
Br12 0.00068 0.00017 0.00080
Sr1 -0.00027 0.00266 -0.00247
Sr2 -0.00129 0.00109 0.00143
Sr3 -0.00030 -0.00103 -0.00199
Sr4 0.00402 0.00175 -0.00003
Sr5 0.00230 0.00038 0.00153
Sr6 0.00091 -0.00019 -0.00028
Sr7 -0.00171 0.00091 -0.00180
Sr8 0.00045 0.00038 0.00002
Ba1 0.00618 0.00117 0.00372
Ba2 0.00489 -0.00451 -0.00227
Ba3 0.01147 -0.00010 0.00482
Ba4 -0.00125 -0.00338 -0.00071

Br3 moved by -0.01500 0.00000 -0.00001; energy -98868.064100
Cl1 -0.00194 0.00031 -0.00055
Cl2 -0.00311 0.00633 -0.00065
Cl3 0.00003 0.00005 0.00009
Cl4 -0.00894 0.00260 -0.00044
Cl5 -0.00402 -0.00456 0.00139
Cl6 0.00113 -0.00020 0.00027
Cl7 -0.00014 -0.00158 -0.00035
Cl8 0.00092 -0.00005 -0.00049
Cl9 0.00037 0.00014 0.00012
Cl10 -0.00041 -0.00113 0.00003
Cl11 0.00029 -0.00074 -0.00107
Cl12 0.00083 0.00053 0.00218
Br1 -0.00291 0.00021 0.00121
Br2 -0.00045 -0.00136 -0.00196
Br3 0.04721 -0.00141 0.00083
Br4 -0.00018 -0.00042 0.00052
Br5 -0.00264 0.00115 0.00030
Br6 0.00100 0.00100 0.00063
Br7 -0.00024 0.00001 -0.00020
Br8 -0.00080 -0.00026 0.00143
Br9 -0.00013 -0.00113 -0.00046
Br10 -0.00016 -0.00164 0.00096
Br11 -0.00011 0.00104 -0.00142
Br12 0.00075 0.00017 0.00175
Sr1 0.00037 0.00325 -0.00160
Sr2 -0.00069 0.00069 0.00094
Sr3 0.00061 0.00022 -0.00101
Sr4 -0.00234 0.00075 0.00014
Sr5 -0.00288 0.00096 0.00053
Sr6 -0.00029 -0.00175 -0.00181
Sr7 0.00068 0.00033 -0.00118
Sr8 0.00144 0.00003 -0.00003
Ba1 -0.00464 -0.00268 -0.00102
Ba2 -0.00507 0.00184 0.00368
Ba3 -0.01128 0.00056 -0.00256
Ba4 -0.00226 -0.00327 -0.00018

Br3 moved by -0.00334 0.01462 0.00000; energy -98868.064197
Cl1 -0.00129 0.00032 0.00044
Cl2 -0.00592 0.00797 -0.00063
Cl3 -0.00067 0.00095 0.00007
Cl4 -0.00444 0.00001 -0.00079
Cl5 0.00227 0.00176 0.00053
Cl6 0.00017 -0.00019 0.00398
Cl7 0.00044 0.00633 0.00230
Cl8 0.00158 0.00024 -0.00095
Cl9 0.00018 0.00098 -0.00068
Cl10 -0.00027 -0.00066 -0.00006
Cl11 0.00050 -0.00039 0.00073
Cl12 0.00168 -0.00041 -0.00288
Br1 0.00053 0.00108 0.00005
Br2 0.00117 0.00068 0.00152
Br3 0.01271 -0.03317 -0.00839
Br4 0.00020 0.00045 0.00050
Br5 -0.00017 0.00001 -0.00080
Br6 -0.00074 0.00615 -0.00072
Br7 -0.00060 -0.00049 -0.00014
Br8 -0.00023 0.00097 0.00139
Br9 -0.00014 -0.00108 -0.00138
Br10 -0.00020 -0.00150 0.00130
Br11 -0.00041 0.00060 -0.00132
Br12 0.00068 0.00021 0.00205
Sr1 -0.00008 0.00261 -0.00265
Sr2 -0.00090 0.00088 0.00128
Sr3 0.00038 -0.00284 -0.00165
Sr4 0.00043 0.00403 -0.00057
Sr5 -0.00080 -0.00114 0.00308
Sr6 0.00093 -0.00274 -0.00243
Sr7 -0.00043 -0.00112 -0.00104
Sr8 0.00092 0.00022 0.00077
Ba1 0.00179 0.00225 0.00170
Ba2 -0.00508 0.00661 0.00589
Ba3 -0.00238 0.00344 -0.00015
Ba4 -0.00180 -0.00304 -0.00032

Br3 moved by 0.00334 -0.01462 0.00000; energy -98868.064175
Cl1 0.00000 0.00170 0.00042
Cl2 0.00676 -0.00669 -0.00006
Cl3 -0.00039 -0.00206 0.00008
Cl4 0.00485 -0.00044 -0.00031
Cl5 -0.00337 -0.00314 0.00079
Cl6 -0.00042 -0.00015 -0.00356
Cl7 -0.00175 -0.00616 -0.00230
Cl8 0.00069 -0.00004 -0.00021
Cl9 0.00028 -0.00010 0.00041
Cl10 -0.00023 -0.00112 0.00024
Cl11 0.00050 -0.00063 -0.00022
Cl12 -0.00040 0.00230 0.00118
Br1 -0.00120 0.00062 0.00068
Br2 -0.00151 -0.00058 -0.00162
Br3 -0.01260 0.03455 0.00604
Br4 0.00063 -0.00160 0.00062
Br5 0.00069 0.00091 -0.00231
Br6 0.00143 -0.00622 0.00253
Br7 0.00033 -0.00037 0.00094
Br8 -0.00019 0.00019 0.00097
Br9 -0.00029 -0.00111 0.00005
Br10 -0.00007 -0.00180 0.00105
Br11 0.00024 0.00063 -0.00010
Br12 0.00075 0.00013 0.00051
Sr1 0.00019 0.00331 -0.00142
Sr2 -0.00108 0.00090 0.00107
Sr3 -0.00009 0.00203 -0.00135
Sr4 0.00127 -0.00148 0.00059
Sr5 0.00020 0.00233 -0.00092
Sr6 -0.00032 0.00078 0.00036
Sr7 -0.00056 0.00239 -0.00195
Sr8 0.00098 0.00019 -0.00078
Ba1 0.00018 -0.00355 0.00131
Ba2 0.00470 -0.00911 -0.00426
Ba3 0.00153 -0.00298 0.00209
Ba4 -0.00173 -0.00362 -0.00058

Br3 moved by -0.00267 -0.00591 0.01353; energy -98868.064196
Cl1 -0.00104 0.00125 0.00069
Cl2 0.00260 -0.00175 -0.00198
Cl3 0.00012 -0.00070 0.00033
Cl4 0.00085 0.00029 -0.00225
Cl5 -0.00367 -0.00357 -0.00022
Cl6 0.00007 0.00392 0.00823
Cl7 -0.00071 -0.00145 -0.00179
Cl8 0.00036 -0.00049 0.00017
Cl9 0.00037 -0.00075 0.00137
Cl10 -0.00013 -0.00102 0.00063
Cl11 0.00060 -0.00015 0.00089
Cl12 -0.00309 0.00017 0.00948
Br1 -0.00200 0.00008 0.00021
Br2 0.00098 0.00133 0.00085
Br3 0.00579 0.00668 -0.03265
Br4 -0.00026 -0.00090 0.00017
Br5 -0.00160 0.00112 -0.00081
Br6 0.00134 -0.00401 0.00080
Br7 0.00070 -0.00083 0.00144
Br8 -0.00009 0.00069 0.00101
Br9 -0.00038 -0.00149 0.00098
Br10 0.00008 -0.00155 0.00152
Br11 0.00048 0.00044 0.00018
Br12 0.00043 0.00039 0.00221
Sr1 -0.00027 0.00253 -0.00414
Sr2 -0.00111 0.00095 -0.00061
Sr3 0.00012 0.00099 -0.00024
Sr4 0.00022 0.00011 0.00327
Sr5 -0.00050 0.00400 0.00118
Sr6 0.00067 -0.00168 -0.00049
Sr7 -0.00034 0.00146 -0.00114
Sr8 0.00187 0.00098 -0.00200
Ba1 0.00191 -0.00152 0.00522
Ba2 -0.00245 -0.00014 0.00586
Ba3 0.00057 -0.00160 0.00431
Ba4 -0.00248 -0.00378 -0.00268

Br3 moved by 0.00267 0.00591 -0.01353; energy -98868.064231
Cl1 -0.00024 0.00078 0.00016
Cl2 -0.00196 0.00326 0.00124
Cl3 -0.00118 -0.00042 -0.00019
Cl4 -0.00033 -0.00074 0.00116
Cl5 0.00257 0.00219 0.00158
Cl6 -0.00032 -0.00440 -0.00799
Cl7 -0.00054 0.00181 0.00185
Cl8 0.00194 0.00070 -0.00134
Cl9 0.00009 0.00166 -0.00164
Cl10 -0.00038 -0.00076 -0.00046
Cl11 0.00040 -0.00087 -0.00039
Cl12 0.00425 0.00168 -0.01085
Br1 0.00132 0.00161 0.00052
Br2 -0.00134 -0.00122 -0.00098
Br3 -0.00591 -0.00539 0.03093
Br4 0.00110 -0.00026 0.00095
Br5 0.00216 -0.00022 -0.00231
Br6 -0.00063 0.00380 0.00107
Br7 -0.00098 -0.00003 -0.00065
Br8 -0.00034 0.00046 0.00136
Br9 -0.00004 -0.00071 -0.00233
Br10 -0.00035 -0.00175 0.00084
Br11 -0.00065 0.00079 -0.00161
Br12 0.00100 -0.00005 0.00032
Sr1 0.00039 0.00340 0.00009
Sr2 -0.00088 0.00083 0.00298
Sr3 0.00018 -0.00181 -0.00275
Sr4 0.00163 0.00274 -0.00376
Sr5 -0.00010 -0.00284 0.00103
Sr6 -0.00006 -0.00027 -0.00161
Sr7 -0.00067 -0.00020 -0.00187
Sr8 0.00004 -0.00058 0.00200
Ba1 0.00005 0.00020 -0.00223
Ba2 0.00230 -0.00258 -0.00453
Ba3 -0.00144 0.00205 -0.00239
Ba4 -0.00106 -0.00289 0.00179

Br4 moved by 0.01500 0.00000 0.00001; energy -98868.064160
Cl1 -0.00182 0.00085 0.00026
Cl2 0.00167 0.00001 -0.00033
Cl3 0.00893 0.00113 0.00242
Cl4 -0.00053 -0.00189 -0.00145
Cl5 0.00350 0.00324 0.00553
Cl6 -0.00030 -0.00017 -0.00029
Cl7 -0.00068 0.00261 -0.00324
Cl8 0.00105 0.00018 -0.00036
Cl9 0.00032 0.00047 -0.00018
Cl10 0.00459 -0.00390 -0.00469
Cl11 0.00066 -0.00046 0.00004
Cl12 0.00046 0.00051 -0.00008
Br1 0.00014 -0.00262 0.00072
Br2 0.00320 0.00207 -0.00092
Br3 0.00056 0.00069 -0.00170
Br4 -0.03956 -0.00113 0.00167
Br5 0.00024 0.00055 -0.00141
Br6 0.00242 -0.00016 -0.00035
Br7 -0.00023 -0.00050 0.00001
Br8 -0.00008 0.00028 0.00198
Br9 -0.00068 -0.00052 0.00090
Br10 -0.00023 -0.00162 0.00099
Br11 0.00044 0.00071 -0.00049
Br12 0.00085 0.00002 0.00204
Sr1 0.00339 0.00297 -0.00268
Sr2 -0.00234 0.00046 0.00037
Sr3 0.00305 -0.00053 -0.00048
Sr4 -0.00006 0.00113 -0.00057
Sr5 0.00406 0.00322 0.00121
Sr6 -0.00030 -0.00122 -0.00100
Sr7 0.00221 0.00071 -0.00125
Sr8 0.00163 0.00119 0.00049
Ba1 0.00166 -0.00046 0.00151
Ba2 0.00457 -0.00328 0.00090
Ba3 -0.00050 -0.00084 0.00095
Ba4 -0.00229 -0.00370 -0.00055

Br4 moved by -0.01500 0.00000 -0.00001; energy -98868.064147
Cl1 0.00054 0.00124 0.00059
Cl2 -0.00104 0.00148 -0.00039
Cl3 -0.00978 -0.00218 -0.00218
Cl4 0.00099 0.00150 0.00036
Cl5 -0.00468 -0.00470 -0.00428
Cl6 0.00006 -0.00021 0.00068
Cl7 -0.00061 -0.00230 0.00331
Cl8 0.00123 0.00002 -0.00081
Cl9 0.00015 0.00042 -0.00009
Cl10 -0.00516 0.00218 0.00497
Cl11 0.00035 -0.00056 0.00046
Cl12 0.00081 0.00134 -0.00158
Br1 -0.00079 0.00433 0.00002
Br2 -0.00360 -0.00201 0.00082
Br3 -0.00065 0.00085 -0.00036
Br4 0.04063 -0.00020 -0.00055
Br5 0.00028 0.00036 -0.00171
Br6 -0.00169 -0.00010 0.00217
Br7 -0.00004 -0.00035 0.00079
Br8 -0.00034 0.00088 0.00037
Br9 0.00024 -0.00168 -0.00226
Br10 -0.00004 -0.00168 0.00136
Br11 -0.00061 0.00052 -0.00093
Br12 0.00057 0.00032 0.00050
Sr1 -0.00329 0.00294 -0.00133
Sr2 0.00038 0.00131 0.00198
Sr3 -0.00349 -0.00013 -0.00265
Sr4 0.00171 0.00134 0.00075
Sr5 -0.00451 -0.00159 0.00084
Sr6 0.00092 -0.00073 -0.00108
Sr7 -0.00322 0.00054 -0.00177
Sr8 0.00026 -0.00079 -0.00049
Ba1 0.00030 -0.00085 0.00149
Ba2 -0.00427 0.00015 0.00040
Ba3 -0.00036 0.00129 0.00098
Ba4 -0.00123 -0.00295 -0.00036

Br4 moved by -0.00334 0.01462 0.00000; energy -98868.064134
Cl1 -0.00054 0.00906 -0.00305
Cl2 0.00045 0.00112 -0.00080
Cl3 -0.00150 -0.00227 0.00015
Cl4 -0.00068 0.00575 0.00312
Cl5 0.00169 -0.00036 0.00271
Cl6 -0.00013 -0.00016 -0.00026
Cl7 0.00163 0.00275 -0.00502
Cl8 0.00132 0.00030 -0.00032
Cl9 0.00015 0.00053 -0.00010
Cl10 -0.00364 0.00033 0.00360
Cl11 0.00068 -0.00072 0.00005
Cl12 0.00042 0.00284 -0.00072
Br1 -0.00386 0.00799 -0.00054
Br2 0.00027 0.00020 -0.00046
Br3 -0.00033 0.00178 -0.00082
Br4 0.00864 -0.04119 0.00105
Br5 0.00032 0.00062 -0.00154
Br6 -0.00043 -0.00065 0.00158
Br7 -0.00016 -0.00036 0.00078
Br8 -0.00035 0.00061 0.00048
Br9 0.00042 -0.00040 0.00228
Br10 -0.00006 -0.00164 0.00075
Br11 0.00025 0.00110 -0.00049
Br12 0.00043 0.00015 0.00046
Sr1 -0.00071 0.00598 -0.00221
Sr2 -0.00072 0.00142 0.00086
Sr3 -0.00158 0.00253 -0.00207
Sr4 0.00086 0.00092 -0.00073
Sr5 0.00213 0.00753 0.00085
Sr6 -0.00010 -0.00080 -0.00010
Sr7 -0.00125 0.00305 -0.00186
Sr8 0.00117 -0.00181 -0.00044
Ba1 0.00130 -0.00232 0.00218
Ba2 -0.00328 0.00247 0.00012
Ba3 -0.00110 -0.00254 0.00043
Ba4 -0.00171 -0.00382 0.00007

Br4 moved by 0.00334 -0.01462 0.00000; energy -98868.064153
Cl1 -0.00074 -0.00723 0.00404
Cl2 0.00021 0.00034 0.00008
Cl3 0.00038 0.00116 -0.00002
Cl4 0.00119 -0.00631 -0.00434
Cl5 -0.00281 -0.00100 -0.00136
Cl6 -0.00011 -0.00021 0.00065
Cl7 -0.00285 -0.00242 0.00502
Cl8 0.00096 -0.00010 -0.00084
Cl9 0.00032 0.00035 -0.00017
Cl10 0.00309 -0.00211 -0.00339
Cl11 0.00032 -0.00030 0.00044
Cl12 0.00085 -0.00098 -0.00094
Br1 0.00309 -0.00609 0.00124
Br2 -0.00061 -0.00007 0.00034
Br3 0.00024 -0.00024 -0.00124
Br4 -0.00827 0.03993 0.00007
Br5 0.00020 0.00029 -0.00158
Br6 0.00114 0.00040 0.00027
Br7 -0.00011 -0.00050 0.00002
Br8 -0.00007 0.00053 0.00188
Br9 -0.00084 -0.00179 -0.00360
Br10 -0.00021 -0.00166 0.00161
Br11 -0.00043 0.00012 -0.00092
Br12 0.00100 0.00019 0.00209
Sr1 0.00082 -0.00005 -0.00183
Sr2 -0.00126 0.00035 0.00152
Sr3 0.00172 -0.00332 -0.00096
Sr4 0.00079 0.00154 0.00089
Sr5 -0.00241 -0.00572 0.00121
Sr6 0.00071 -0.00114 -0.00198
Sr7 0.00026 -0.00179 -0.00116
Sr8 0.00073 0.00223 0.00042
Ba1 0.00066 0.00102 0.00084
Ba2 0.00357 -0.00559 0.00118
Ba3 0.00028 0.00297 0.00151
Ba4 -0.00182 -0.00284 -0.00097

Br4 moved by -0.00267 -0.00591 0.01353; energy -98868.064191
Cl1 -0.00038 -0.00641 0.00224
Cl2 -0.00009 0.00049 -0.00057
Cl3 -0.00042 0.00009 -0.00151
Cl4 -0.00002 0.00172 -0.00085
Cl5 0.00179 0.00182 0.00156
Cl6 0.00004 -0.00025 0.00239
Cl7 -0.00478 -0.00758 0.00871
Cl8 0.00183 0.00064 0.00053
Cl9 0.00028 0.00066 0.00062
Cl10 -0.00437 0.00205 0.00247
Cl11 -0.00035 -0.00055 0.00139
Cl12 0.00085 0.00030 -0.00138
Br1 0.00132 -0.00195 -0.00043
Br2 -0.00225 -0.00113 -0.00015
Br3 -0.00005 0.00034 -0.00133
Br4 0.00877 0.01661 -0.03074
Br5 0.00040 0.00041 -0.00104
Br6 -0.00109 0.00042 0.00142
Br7 -0.00037 -0.00013 0.00133
Br8 0.00044 0.00013 0.00217
Br9 0.00097 0.00155 0.00264
Br10 -0.00033 -0.00235 0.00267
Br11 -0.00056 0.00063 -0.00108
Br12 0.00154 -0.00031 0.00221
Sr1 -0.00107 0.00065 0.00326
Sr2 -0.00095 0.00044 0.00036
Sr3 -0.00017 -0.00139 0.00235
Sr4 0.00069 0.00048 -0.00172
Sr5 -0.00186 -0.00194 0.00470
Sr6 0.00122 -0.00043 -0.00310
Sr7 -0.00072 -0.00153 -0.00405
Sr8 0.00087 0.00017 -0.00042
Ba1 0.00043 0.00065 -0.00008
Ba2 0.00056 -0.00281 0.00418
Ba3 -0.00031 0.00110 0.00294
Ba4 -0.00188 -0.00261 -0.00169

Br4 moved by 0.00267 0.00591 -0.01353; energy -98868.064173
Cl1 -0.00089 0.00829 -0.00134
Cl2 0.00074 0.00097 -0.00014
Cl3 -0.00070 -0.00121 0.00163
Cl4 0.00048 -0.00211 -0.00023
Cl5 -0.00290 -0.00320 -0.00018
Cl6 -0.00027 -0.00011 -0.00196
Cl7 0.00366 0.00814 -0.00891
Cl8 0.00043 -0.00045 -0.00170
Cl9 0.00018 0.00022 -0.00089
Cl10 0.00382 -0.00379 -0.00230
Cl11 0.00133 -0.00047 -0.00089
Cl12 0.00042 0.00157 -0.00030
Br1 -0.00198 0.00364 0.00118
Br2 0.00186 0.00122 0.00003
Br3 -0.00004 0.00120 -0.00071
Br4 -0.00787 -0.01778 0.03144
Br5 0.00013 0.00051 -0.00207
Br6 0.00182 -0.00068 0.00043
Br7 0.00010 -0.00073 -0.00053
Br8 -0.00087 0.00102 0.00020
Br9 -0.00138 -0.00370 -0.00396
Br10 0.00006 -0.00096 -0.00031
Br11 0.00038 0.00059 -0.00034
Br12 -0.00010 0.00065 0.00033
Sr1 0.00097 0.00503 -0.00651
Sr2 -0.00103 0.00133 0.00202
Sr3 0.00047 0.00056 -0.00535
Sr4 0.00096 0.00198 0.00187
Sr5 0.00135 0.00346 -0.00263
Sr6 -0.00063 -0.00151 0.00101
Sr7 -0.00027 0.00275 0.00075
Sr8 0.00102 0.00026 0.00043
Ba1 0.00154 -0.00197 0.00306
Ba2 -0.00064 -0.00004 -0.00292
Ba3 -0.00053 -0.00065 -0.00100
Ba4 -0.00164 -0.00403 0.00079

Br5 moved by 0.01500 0.00000 0.00001; energy -98868.064136
Cl1 -0.00077 0.00103 0.00048
Cl2 0.00010 0.00274 -0.00292
Cl3 -0.00068 -0.00050 -0.00043
Cl4 0.00339 0.00313 0.00339
Cl5 -0.00118 -0.00246 -0.00022
Cl6 0.01397 0.00264 0.00403
Cl7 0.00069 -0.00088 0.00017
Cl8 -0.00057 0.00001 -0.00084
Cl9 0.00021 0.00020 0.00042
Cl10 -0.00008 -0.00087 -0.00008
Cl11 0.00446 -0.00256 -0.00317
Cl12 0.00070 0.00092 -0.00091
Br1 -0.00034 0.00065 0.00109
Br2 -0.00022 0.00002 -0.00037
Br3 0.00286 0.00100 -0.00241
Br4 0.00040 -0.00051 0.00073
Br5 -0.04273 -0.00168 -0.00411
Br6 0.00090 -0.00012 0.00046
Br7 0.00191 0.00074 -0.00014
Br8 0.00037 -0.00238 0.00159
Br9 -0.00008 -0.00122 0.00010
Br10 0.00033 -0.00148 0.00134
Br11 -0.00015 0.00074 -0.00091
Br12 0.00018 0.00077 0.00273
Sr1 -0.00116 0.00258 -0.00305
Sr2 0.00216 0.00069 0.00097
Sr3 0.00073 -0.00020 -0.00148
Sr4 0.00161 0.00245 -0.00021
Sr5 -0.00083 0.00043 0.00095
Sr6 0.00349 0.00020 -0.00100
Sr7 -0.00046 -0.00003 -0.00133
Sr8 0.00051 -0.00014 -0.00007
Ba1 0.01004 -0.00244 0.00388
Ba2 -0.00077 -0.00137 0.00015
Ba3 0.00225 0.00031 0.00115
Ba4 -0.00125 -0.00240 0.00003

Br5 moved by -0.01500 0.00000 -0.00001; energy -98868.064130
Cl1 -0.00051 0.00100 0.00039
Cl2 0.00059 -0.00126 0.00219
Cl3 -0.00040 -0.00061 0.00058
Cl4 -0.00288 -0.00350 -0.00442
Cl5 0.00006 0.00104 0.00155
Cl6 -0.01460 -0.00311 -0.00379
Cl7 -0.00193 0.00117 -0.00010
Cl8 0.00283 0.00011 -0.00030
Cl9 0.00026 0.00070 -0.00070
Cl10 -0.00044 -0.00091 0.00025
Cl11 -0.00342 0.00150 0.00359
Cl12 0.00057 0.00095 -0.00075
Br1 -0.00033 0.00104 -0.00035
Br2 -0.00013 0.00009 0.00024
Br3 -0.00298 0.00055 0.00041
Br4 0.00044 -0.00063 0.00039
Br5 0.04296 0.00289 0.00101
Br6 -0.00018 -0.00013 0.00140
Br7 -0.00216 -0.00157 0.00092
Br8 -0.00081 0.00352 0.00077
Br9 -0.00034 -0.00096 -0.00144
Br10 -0.00060 -0.00182 0.00101
Br11 -0.00003 0.00048 -0.00051
Br12 0.00126 -0.00041 -0.00015
Sr1 0.00125 0.00334 -0.00099
Sr2 -0.00411 0.00110 0.00135
Sr3 -0.00042 -0.00063 -0.00151
Sr4 -0.00023 0.00024 0.00035
Sr5 0.00024 0.00096 0.00108
Sr6 -0.00300 -0.00235 -0.00109
Sr7 -0.00053 0.00129 -0.00166
Sr8 0.00139 0.00054 0.00007
Ba1 -0.00718 0.00095 -0.00071
Ba2 0.00069 -0.00147 0.00109
Ba3 -0.00308 0.00014 0.00077
Ba4 -0.00227 -0.00424 -0.00093

Br5 moved by -0.00334 0.01462 0.00000; energy -98868.064177
Cl1 -0.00039 0.00125 0.00074
Cl2 0.00205 0.00288 -0.00463
Cl3 -0.00053 -0.00045 -0.00043
Cl4 0.00279 0.00039 0.00165
Cl5 -0.00101 0.00436 0.00356
Cl6 -0.00170 -0.00253 0.00032
Cl7 -0.00054 0.00068 -0.00037
Cl8 0.00206 0.01214 -0.00551
Cl9 -0.00006 0.00208 -0.00010
Cl10 -0.00013 -0.00106 -0.00010
Cl11 -0.00186 0.00023 0.00268
Cl12 0.00053 0.00099 -0.00083
Br1 -0.00040 0.00081 -0.00026
Br2 -0.00016 0.00011 0.00022
Br3 -0.00138 0.00012 -0.00038
Br4 0.00052 -0.00040 0.00057
Br5 0.00769 -0.03652 -0.00070
Br6 0.00010 0.00085 0.00097
Br7 0.00015 -0.00047 0.00023
Br8 -0.00360 0.00643 0.00035
Br9 -0.00056 -0.00114 -0.00151
Br10 0.00035 -0.00113 0.00147
Br11 -0.00005 0.00062 -0.00101
Br12 0.00145 0.00114 0.00489
Sr1 0.00022 0.00345 -0.00230
Sr2 -0.00182 0.00390 0.00127
Sr3 0.00054 -0.00201 -0.00098
Sr4 0.00096 0.00259 0.00005
Sr5 -0.00069 0.00086 0.00199
Sr6 0.00118 0.00353 -0.00131
Sr7 -0.00118 -0.00182 -0.00213
Sr8 0.00101 -0.00018 0.00043
Ba1 -0.00289 0.00268 0.00061
Ba2 -0.00006 -0.00174 -0.00020
Ba3 -0.00120 0.00285 0.00155
Ba4 -0.00140 -0.00550 -0.00080

Br5 moved by 0.00334 -0.01462 0.00000; energy -98868.064166
Cl1 -0.00089 0.00078 0.00012
Cl2 -0.00143 -0.00143 0.00397
Cl3 -0.00054 -0.00066 0.00058
Cl4 -0.00232 -0.00085 -0.00276
Cl5 -0.00015 -0.00566 -0.00214
Cl6 0.00152 0.00215 0.00010
Cl7 -0.00073 -0.00035 0.00043
Cl8 0.00024 -0.01162 0.00417
Cl9 0.00052 -0.00120 -0.00018
Cl10 -0.00038 -0.00072 0.00028
Cl11 0.00288 -0.00124 -0.00220
Cl12 0.00074 0.00088 -0.00085
Br1 -0.00026 0.00089 0.00099
Br2 -0.00019 -0.00001 -0.00034
Br3 0.00129 0.00142 -0.00166
Br4 0.00032 -0.00075 0.00056
Br5 -0.00690 0.03740 -0.00231
Br6 0.00061 -0.00110 0.00089
Br7 -0.00044 -0.00041 0.00057
Br8 0.00328 -0.00546 0.00204
Br9 0.00014 -0.00105 0.00017
Br10 -0.00062 -0.00217 0.00088
Br11 -0.00013 0.00060 -0.00041
Br12 -0.00003 -0.00079 -0.00238
Sr1 -0.00011 0.00247 -0.00177
Sr2 -0.00016 -0.00212 0.00106
Sr3 -0.00023 0.00118 -0.00203
Sr4 0.00042 0.00012 0.00008
Sr5 0.00011 0.00052 0.00004
Sr6 -0.00082 -0.00586 -0.00079
Sr7 0.00015 0.00310 -0.00087
Sr8 0.00090 0.00059 -0.00043
Ba1 0.00502 -0.00401 0.00243
Ba2 -0.00002 -0.00108 0.00146
Ba3 0.00036 -0.00241 0.00039
Ba4 -0.00213 -0.00117 -0.00008

Br5 moved by -0.00267 -0.00591 0.01353; energy -98868.064156
Cl1 0.00034 0.00167 0.00179
Cl2 -0.00264 -0.00561 0.00667
Cl3 -0.00047 -0.00067 0.00216
Cl4 0.00175 0.00162 -0.00053
Cl5 -0.00069 0.00039 0.00015
Cl6 0.00069 0.00080 -0.00179
Cl7 -0.00106 -0.00006 -0.00020
Cl8 0.00086 -0.01016 0.00180
Cl9 0.00043 -0.00019 -0.00054
Cl10 -0.00089 -0.00095 0.00116
Cl11 -0.00284 0.00167 0.00190
Cl12 0.00070 0.00107 -0.00009
Br1 0.00032 0.00039 0.00107
Br2 -0.00062 0.00069 0.00098
Br3 -0.00200 0.00129 -0.00035
Br4 0.00052 -0.00061 0.00107
Br5 0.00647 0.01614 -0.03396
Br6 0.00030 -0.00053 0.00064
Br7 -0.00153 -0.00109 0.00011
Br8 0.00134 -0.00158 0.00031
Br9 0.00067 -0.00152 0.00042
Br10 -0.00062 -0.00178 0.00084
Br11 -0.00033 -0.00043 0.00095
Br12 0.00198 0.00319 0.00513
Sr1 -0.00002 0.00246 -0.00293
Sr2 -0.00151 -0.00046 0.00309
Sr3 -0.00045 0.00075 -0.00275
Sr4 0.00028 0.00052 0.00366
Sr5 0.00057 0.00125 -0.00092
Sr6 -0.00076 -0.00277 0.00253
Sr7 -0.00020 0.00144 0.00043
Sr8 0.00073 0.00094 -0.00117
Ba1 0.00176 -0.00162 0.00538
Ba2 -0.00009 -0.00212 -0.00101
Ba3 -0.00126 -0.00091 0.00501
Ba4 -0.00174 -0.00322 -0.00103

Br5 moved by 0.00267 0.00591 -0.01353; energy -98868.064204
Cl1 -0.00160 0.00037 -0.00091
Cl2 0.00320 0.00689 -0.00718
Cl3 -0.00061 -0.00046 -0.00203
Cl4 -0.00131 -0.00207 -0.00062
Cl5 -0.00044 -0.00181 0.00116
Cl6 -0.00085 -0.00116 0.00224
Cl7 -0.00020 0.00039 0.00024
Cl8 0.00141 0.01058 -0.00301
Cl9 0.00003 0.00107 0.00028
Cl10 0.00040 -0.00083 -0.00099
Cl11 0.00387 -0.00271 -0.00141
Cl12 0.00057 0.00080 -0.00159
Br1 -0.00098 0.00130 -0.00034
Br2 0.00026 -0.00058 -0.00110
Br3 0.00188 0.00026 -0.00170
Br4 0.00032 -0.00054 0.00005
Br5 -0.00598 -0.01540 0.03099
Br6 0.00042 0.00027 0.00121
Br7 0.00129 0.00024 0.00069
Br8 -0.00176 0.00274 0.00204
Br9 -0.00111 -0.00066 -0.00176
Br10 0.00036 -0.00152 0.00152
Br11 0.00015 0.00166 -0.00237
Br12 -0.00057 -0.00290 -0.00261
Sr1 0.00012 0.00346 -0.00115
Sr2 -0.00027 0.00245 -0.00138
Sr3 0.00074 -0.00156 -0.00023
Sr4 0.00135 0.00199 -0.00352
Sr5 -0.00114 0.00013 0.00297
Sr6 0.00130 0.00069 -0.00464
Sr7 -0.00081 -0.00018 -0.00343
Sr8 0.00117 -0.00053 0.00116
Ba1 0.00017 0.00033 -0.00239
Ba2 0.00001 -0.00070 0.00229
Ba3 0.00039 0.00145 -0.00255
Ba4 -0.00178 -0.00344 0.00012

Br6 moved by 0.01500 0.00000 0.00001; energy -98868.064189
Cl1 -0.00048 0.00114 0.00043
Cl2 -0.00036 0.00303 0.00031
Cl3 -0.00171 -0.00036 0.00048
Cl4 0.00475 0.00452 -0.00171
Cl5 0.01293 -0.00478 0.00116
Cl6 -0.00060 -0.00063 0.00014
Cl7 0.00420 -0.00764 0.00009
Cl8 0.00230 0.00060 -0.00019
Cl9 -0.00003 0.00101 -0.00449
Cl10 0.00001 -0.00071 0.00092
Cl11 0.00069 -0.00022 0.00035
Cl12 0.00053 0.00135 -0.00117
Br1 0.00016 0.00130 0.00021
Br2 -0.00012 -0.00035 0.00052
Br3 -0.00069 -0.00048 -0.00062
Br4 0.00246 -0.00091 -0.00077
Br5 0.00080 0.00032 -0.00158
Br6 -0.03571 0.00337 0.00656
Br7 0.00051 0.00152 0.00317
Br8 0.00248 0.00169 0.00015
Br9 -0.00029 -0.00113 -0.00101
Br10 0.00006 -0.00214 0.00204
Br11 0.00001 0.00059 -0.00053
Br12 0.00064 0.00021 0.00098
Sr1 -0.00013 0.00308 -0.00182
Sr2 -0.00150 0.00069 0.00082
Sr3 -0.00097 -0.00198 -0.00394
Sr4 0.00465 0.00014 -0.00099
Sr5 0.00042 0.00151 0.00192
Sr6 0.00322 -0.00106 -0.00073
Sr7 0.00078 -0.00005 -0.00098
Sr8 0.00158 0.00037 -0.00017
Ba1 0.00048 -0.00130 0.00099
Ba2 0.00314 -0.00014 -0.00090
Ba3 -0.00178 0.00078 0.00050
Ba4 -0.00239 -0.00333 -0.00016

Br6 moved by -0.01500 0.00000 -0.00001; energy -98868.064177
Cl1 -0.00079 0.00090 0.00043
Cl2 0.00099 -0.00160 -0.00104
Cl3 0.00064 -0.00077 -0.00040
Cl4 -0.00434 -0.00505 0.00064
Cl5 -0.01370 0.00323 0.00022
Cl6 0.00036 0.00025 0.00027
Cl7 -0.00553 0.00812 -0.00004
Cl8 -0.00004 -0.00042 -0.00100
Cl9 0.00046 -0.00013 0.00424
Cl10 -0.00052 -0.00107 -0.00073
Cl11 0.00031 -0.00080 0.00014
Cl12 0.00074 0.00053 -0.00050
Br1 -0.00082 0.00039 0.00053
Br2 -0.00024 0.00046 -0.00064
Br3 0.00059 0.00204 -0.00144
Br4 -0.00165 -0.00024 0.00194
Br5 -0.00028 0.00059 -0.00154
Br6 0.03661 -0.00343 -0.00450
Br7 -0.00076 -0.00239 -0.00238
Br8 -0.00288 -0.00050 0.00219
Br9 -0.00013 -0.00105 -0.00033
Br10 -0.00032 -0.00115 0.00030
Br11 -0.00019 0.00063 -0.00090
Br12 0.00079 0.00013 0.00157
Sr1 0.00023 0.00284 -0.00224
Sr2 -0.00047 0.00109 0.00156
Sr3 0.00148 0.00124 0.00106
Sr4 -0.00288 0.00217 0.00100
Sr5 -0.00102 -0.00013 0.00011
Sr6 -0.00262 -0.00087 -0.00136
Sr7 -0.00245 0.00130 -0.00218
Sr8 0.00031 0.00003 0.00016
Ba1 0.00147 -0.00001 0.00202
Ba2 -0.00322 -0.00270 0.00217
Ba3 0.00097 -0.00031 0.00142
Ba4 -0.00112 -0.00332 -0.00073

Br6 moved by -0.00334 0.01462 0.00000; energy -98868.064145
Cl1 0.00001 0.00128 -0.00004
Cl2 0.00161 0.00836 0.00265
Cl3 -0.00029 -0.00063 0.00311
Cl4 0.00330 0.00246 -0.00088
Cl5 -0.00688 -0.00038 0.00023
Cl6 -0.00041 0.00137 0.00019
Cl7 -0.00906 0.00992 0.00008
Cl8 0.00060 -0.00043 -0.00048
Cl9 0.00108 -0.00127 -0.00149
Cl10 -0.00024 -0.00077 0.00049
Cl11 0.00046 -0.00029 0.00010
Cl12 0.00058 0.00159 -0.00126
Br1 -0.00034 0.00125 0.00064
Br2 -0.00063 -0.00001 -0.00050
Br3 -0.00100 0.00689 -0.00294
Br4 -0.00006 -0.00104 0.00121
Br5 0.00015 0.00147 -0.00156
Br6 0.01166 -0.03952 0.00140
Br7 0.00169 0.00062 0.00289
Br8 0.00078 0.00081 0.00082
Br9 -0.00026 -0.00102 -0.00018
Br10 -0.00064 -0.00169 0.00030
Br11 -0.00010 0.00074 -0.00060
Br12 0.00083 0.00018 0.00025
Sr1 0.00014 0.00293 -0.00181
Sr2 -0.00127 0.00051 0.00060
Sr3 -0.00063 0.00209 -0.00219
Sr4 -0.00157 0.00595 0.00189
Sr5 0.00037 -0.00103 -0.00058
Sr6 -0.00003 0.00028 -0.00074
Sr7 -0.00057 0.00438 -0.00207
Sr8 0.00092 0.00049 0.00005
Ba1 0.00114 -0.00331 0.00132
Ba2 0.00049 0.00275 -0.00267
Ba3 -0.00021 -0.00169 0.00142
Ba4 -0.00163 -0.00325 0.00036

Br6 moved by 0.00334 -0.01462 0.00000; energy -98868.064151
Cl1 -0.00128 0.00075 0.00091
Cl2 -0.00090 -0.00672 -0.00329
Cl3 -0.00078 -0.00050 -0.00298
Cl4 -0.00286 -0.00289 -0.00021
Cl5 0.00583 -0.00100 0.00111
Cl6 0.00016 -0.00175 0.00021
Cl7 0.00754 -0.00936 -0.00005
Cl8 0.00168 0.00063 -0.00068
Cl9 -0.00063 0.00214 0.00128
Cl10 -0.00027 -0.00101 -0.00032
Cl11 0.00053 -0.00074 0.00039
Cl12 0.00069 0.00029 -0.00041
Br1 -0.00032 0.00044 0.00010
Br2 0.00027 0.00012 0.00038
Br3 0.00094 -0.00553 0.00095
Br4 0.00091 -0.00011 -0.00009
Br5 0.00038 -0.00055 -0.00156
Br6 -0.01105 0.03908 0.00072
Br7 -0.00197 -0.00148 -0.00211
Br8 -0.00121 0.00034 0.00154
Br9 -0.00016 -0.00116 -0.00117
Br10 0.00037 -0.00162 0.00205
Br11 -0.00008 0.00048 -0.00082
Br12 0.00060 0.00016 0.00228
Sr1 -0.00003 0.00299 -0.00223
Sr2 -0.00071 0.00127 0.00179
Sr3 0.00096 -0.00289 -0.00080
Sr4 0.00347 -0.00376 -0.00203
Sr5 -0.00095 0.00243 0.00260
Sr6 0.00067 -0.00190 -0.00157
Sr7 -0.00047 -0.00313 -0.00095
Sr8 0.00098 -0.00008 -0.00005
Ba1 0.00083 0.00199 0.00169
Ba2 -0.00062 -0.00565 0.00407
Ba3 -0.00064 0.00213 0.00050
Ba4 -0.00189 -0.00340 -0.00125

Br6 moved by -0.00267 -0.00591 0.01353; energy -98868.064148
Cl1 -0.00182 0.00022 0.00146
Cl2 0.00030 -0.00078 -0.00232
Cl3 -0.00044 0.00256 0.00599
Cl4 -0.00327 -0.00342 -0.00133
Cl5 -0.00009 -0.00012 -0.00135
Cl6 0.00046 -0.00060 0.00044
Cl7 0.00184 -0.00241 -0.00209
Cl8 0.00081 0.00030 -0.00042
Cl9 -0.00366 -0.00039 0.01238
Cl10 -0.00013 -0.00045 0.00084
Cl11 0.00061 -0.00062 0.00069
Cl12 0.00079 -0.00064 0.00075
Br1 -0.00028 0.00082 0.00013
Br2 0.00068 -0.00030 0.00083
Br3 0.00079 -0.00286 -0.00108
Br4 -0.00108 0.00006 0.00109
Br5 -0.00026 0.00003 -0.00194
Br6 0.01050 0.01644 -0.03710
Br7 0.00149 0.00148 0.00207
Br8 -0.00200 -0.00019 0.00113
Br9 -0.00050 -0.00084 0.00025
Br10 0.00070 -0.00197 0.00238
Br11 0.00007 0.00072 -0.00027
Br12 0.00051 -0.00017 0.00327
Sr1 0.00003 0.00293 -0.00384
Sr2 -0.00142 0.00036 -0.00077
Sr3 -0.00075 -0.00230 0.00093
Sr4 -0.00027 0.00071 0.00390
Sr5 0.00009 -0.00002 0.00155
Sr6 -0.00011 -0.00008 0.00076
Sr7 -0.00096 -0.00144 0.00205
Sr8 0.00022 -0.00014 -0.00242
Ba1 0.00095 0.00076 0.00285
Ba2 -0.00258 -0.00629 0.01043
Ba3 -0.00029 0.00115 0.00132
Ba4 -0.00092 -0.00250 -0.00255

Br6 moved by 0.00267 0.00591 -0.01353; energy -98868.064125
Cl1 0.00051 0.00180 -0.00058
Cl2 0.00034 0.00220 0.00160
Cl3 -0.00063 -0.00360 -0.00574
Cl4 0.00371 0.00298 0.00020
Cl5 -0.00111 -0.00125 0.00268
Cl6 -0.00071 0.00024 -0.00003
Cl7 -0.00306 0.00268 0.00216
Cl8 0.00147 -0.00010 -0.00073
Cl9 0.00426 0.00129 -0.01303
Cl10 -0.00037 -0.00133 -0.00067
Cl11 0.00038 -0.00039 -0.00019
Cl12 0.00049 0.00248 -0.00243
Br1 -0.00038 0.00088 0.00059
Br2 -0.00102 0.00041 -0.00095
Br3 -0.00087 0.00437 -0.00100
Br4 0.00189 -0.00120 0.00004
Br5 0.00079 0.00089 -0.00117
Br6 -0.00969 -0.01643 0.03864
Br7 -0.00176 -0.00235 -0.00126
Br8 0.00160 0.00134 0.00124
Br9 0.00007 -0.00134 -0.00157
Br10 -0.00098 -0.00133 -0.00002
Br11 -0.00025 0.00050 -0.00115
Br12 0.00091 0.00051 -0.00071
Sr1 0.00009 0.00298 -0.00023
Sr2 -0.00057 0.00140 0.00312
Sr3 0.00108 0.00149 -0.00388
Sr4 0.00200 0.00165 -0.00383
Sr5 -0.00068 0.00141 0.00051
Sr6 0.00075 -0.00148 -0.00310
Sr7 -0.00005 0.00270 -0.00504
Sr8 0.00169 0.00057 0.00241
Ba1 0.00100 -0.00206 0.00015
Ba2 0.00224 0.00297 -0.00831
Ba3 -0.00054 -0.00071 0.00064
Ba4 -0.00262 -0.00415 0.00164

Br7 moved by 0.01500 0.00000 0.00001; energy -98868.064184
Cl1 -0.00081 0.00133 0.00018
Cl2 0.00050 0.00105 -0.00026
Cl3 -0.00024 -0.00040 0.00092
Cl4 0.00025 0.00037 -0.00440
Cl5 0.00058 -0.00019 0.00111
Cl6 0.00328 -0.00622 0.00055
Cl7 -0.00123 -0.00019 -0.00008
Cl8 0.01378 -0.00353 -0.00042
Cl9 0.00544 0.00636 -0.00120
Cl10 -0.00173 -0.00068 0.00036
Cl11 -0.00016 0.00153 0.00079
Cl12 0.00086 0.00108 -0.00094
Br1 -0.00041 0.00090 0.00014
Br2 -0.00010 0.00002 0.00011
Br3 0.00006 0.00032 -0.00027
Br4 0.00032 -0.00062 0.00026
Br5 0.00229 0.00121 -0.00238
Br6 0.00099 0.00190 0.00374
Br7 -0.03593 -0.00013 0.00411
Br8 0.00035 0.00043 0.00120
Br9 0.00248 -0.00162 -0.00243
Br10 -0.00082 -0.00337 0.00160
Br11 0.00014 0.00014 0.00005
Br12 0.00120 0.00068 0.00105
Sr1 0.00079 0.00388 -0.00121
Sr2 -0.00159 -0.00036 -0.00089
Sr3 -0.00033 -0.00063 -0.00188
Sr4 0.00324 0.00060 0.00101
Sr5 -0.00052 0.00078 0.00133
Sr6 -0.00001 -0.00162 -0.00160
Sr7 0.00290 0.00021 -0.00203
Sr8 0.00444 0.00106 -0.00084
Ba1 0.00376 -0.00046 0.00155
Ba2 0.00056 -0.00127 0.00048
Ba3 -0.00103 0.00023 0.00111
Ba4 -0.00330 -0.00278 -0.00083

Br7 moved by -0.01500 0.00000 -0.00001; energy -98868.064189
Cl1 -0.00047 0.00069 0.00069
Cl2 0.00016 0.00042 -0.00045
Cl3 -0.00083 -0.00072 -0.00079
Cl4 0.00025 -0.00079 0.00329
Cl5 -0.00169 -0.00119 0.00025
Cl6 -0.00348 0.00573 -0.00013
Cl7 -0.00004 0.00051 0.00013
Cl8 -0.01184 0.00388 -0.00077
Cl9 -0.00490 -0.00535 0.00091
Cl10 0.00122 -0.00106 -0.00011
Cl11 0.00117 -0.00252 -0.00028
Cl12 0.00040 0.00079 -0.00074
Br1 -0.00025 0.00080 0.00059
Br2 -0.00025 0.00009 -0.00023
Br3 -0.00016 0.00122 -0.00177
Br4 0.00052 -0.00053 0.00086
Br5 -0.00178 -0.00033 -0.00072
Br6 -0.00029 -0.00214 -0.00188
Br7 0.03548 -0.00097 -0.00349
Br8 -0.00076 0.00072 0.00117
Br9 -0.00286 -0.00057 0.00105
Br10 0.00056 0.00004 0.00076
Br11 -0.00031 0.00108 -0.00148
Br12 0.00023 -0.00034 0.00149
Sr1 -0.00066 0.00205 -0.00285
Sr2 -0.00064 0.00203 0.00311
Sr3 0.00063 -0.00020 -0.00113
Sr4 -0.00090 0.00187 -0.00066
Sr5 -0.00006 0.00060 0.00072
Sr6 0.00062 -0.00032 -0.00049
Sr7 -0.00402 0.00120 -0.00082
Sr8 -0.00253 -0.00062 0.00079
Ba1 -0.00179 -0.00084 0.00145
Ba2 -0.00064 -0.00155 0.00079
Ba3 0.00019 0.00022 0.00081
Ba4 -0.00025 -0.00389 -0.00006

Br7 moved by -0.00334 0.01462 0.00000; energy -98868.064147
Cl1 -0.00068 0.00159 -0.00006
Cl2 0.00030 0.00096 -0.00048
Cl3 -0.00054 -0.00046 0.00043
Cl4 0.00094 -0.00166 -0.00156
Cl5 -0.00107 -0.00119 0.00075
Cl6 -0.00566 0.00699 -0.00005
Cl7 -0.00101 0.00177 0.00015
Cl8 -0.00489 0.00037 -0.00087
Cl9 0.00409 0.00373 -0.00049
Cl10 0.00011 -0.00083 0.00387
Cl11 0.00150 0.00595 0.00264
Cl12 0.00111 0.00104 -0.00128
Br1 -0.00018 0.00086 -0.00065
Br2 -0.00020 0.00020 0.00003
Br3 -0.00049 0.00072 -0.00178
Br4 0.00037 -0.00051 0.00097
Br5 0.00093 0.00052 -0.00178
Br6 0.00213 0.00091 0.00340
Br7 0.00829 -0.03974 0.00050
Br8 -0.00011 0.00166 0.00135
Br9 -0.00091 -0.00148 0.00005
Br10 -0.00143 0.00613 -0.00071
Br11 -0.00062 0.00060 -0.00136
Br12 0.00071 0.00059 0.00147
Sr1 0.00071 0.00112 -0.00334
Sr2 -0.00141 0.00355 0.00072
Sr3 -0.00016 -0.00083 -0.00208
Sr4 0.00073 0.00476 -0.00055
Sr5 -0.00010 0.00069 0.00121
Sr6 0.00037 -0.00340 -0.00137
Sr7 -0.00277 0.00497 0.00003
Sr8 0.00092 0.00367 -0.00187
Ba1 0.00096 0.00272 0.00017
Ba2 -0.00010 -0.00116 0.00070
Ba3 -0.00035 0.00031 0.00175
Ba4 -0.00150 -0.00510 0.00008

Br7 moved by 0.00334 -0.01462 0.00000; energy -98868.064158
Cl1 -0.00060 0.00044 0.00093
Cl2 0.00035 0.00051 -0.00023
Cl3 -0.00054 -0.00065 -0.00028
Cl4 -0.00045 0.00125 0.00041
Cl5 -0.00007 -0.00021 0.00059
Cl6 0.00560 -0.00753 0.00048
Cl7 -0.00024 -0.00145 -0.00009
Cl8 0.00710 -0.00019 -0.00030
Cl9 -0.00358 -0.00283 0.00020
Cl10 -0.00063 -0.00091 -0.00367
Cl11 -0.00056 -0.00713 -0.00221
Cl12 0.00016 0.00083 -0.00039
Br1 -0.00049 0.00083 0.00140
Br2 -0.00016 -0.00009 -0.00015
Br3 0.00041 0.00083 -0.00027
Br4 0.00047 -0.00064 0.00017
Br5 -0.00042 0.00041 -0.00134
Br6 -0.00140 -0.00117 -0.00153
Br7 -0.00839 0.03895 0.00001
Br8 -0.00032 -0.00051 0.00101
Br9 0.00047 -0.00070 -0.00138
Br10 0.00112 -0.00920 0.00300
Br11 0.00044 0.00062 -0.00006
Br12 0.00072 -0.00024 0.00107
Sr1 -0.00060 0.00477 -0.00070
Sr2 -0.00059 -0.00178 0.00164
Sr3 0.00047 0.00001 -0.00093
Sr4 0.00095 -0.00228 0.00074
Sr5 -0.00048 0.00069 0.00081
Sr6 0.00022 0.00147 -0.00072
Sr7 0.00153 -0.00345 -0.00275
Sr8 0.00103 -0.00318 0.00171
Ba1 0.00095 -0.00438 0.00308
Ba2 0.00002 -0.00167 0.00056
Ba3 -0.00049 0.00013 0.00018
Ba4 -0.00201 -0.00153 -0.00097

Br7 moved by -0.00267 -0.00591 0.01353; energy -98868.064151
Cl1 -0.00049 -0.00031 0.00181
Cl2 0.00047 0.00065 0.00014
Cl3 -0.00040 -0.00012 0.00082
Cl4 -0.00322 -0.00108 0.00990
Cl5 -0.00087 -0.00050 0.00086
Cl6 0.00156 -0.00227 -0.00139
Cl7 0.00017 -0.00038 0.00024
Cl8 0.00128 0.00071 -0.00249
Cl9 -0.00394 -0.00354 -0.00102
Cl10 -0.00013 0.00333 0.00834
Cl11 0.00055 -0.00163 -0.00146
Cl12 -0.00023 0.00033 0.00006
Br1 -0.00057 0.00047 0.00227
Br2 0.00004 0.00021 0.00034
Br3 0.00065 0.00053 0.00006
Br4 0.00012 -0.00031 0.00146
Br5 -0.00105 -0.00004 -0.00175
Br6 0.00198 0.00180 0.00259
Br7 0.00944 0.01631 -0.03638
Br8 -0.00095 -0.00011 0.00066
Br9 -0.00207 -0.00042 0.00003
Br10 0.00089 -0.00598 0.00094
Br11 0.00087 0.00014 0.00046
Br12 0.00075 0.00013 0.00111
Sr1 0.00046 0.00217 -0.00154
Sr2 -0.00162 -0.00086 0.00393
Sr3 -0.00028 -0.00089 -0.00367
Sr4 0.00051 -0.00068 0.00362
Sr5 -0.00043 0.00072 -0.00085
Sr6 0.00031 0.00030 0.00038
Sr7 -0.00152 -0.00012 0.00213
Sr8 -0.00047 -0.00234 0.00586
Ba1 0.00013 -0.00298 0.00545
Ba2 -0.00071 -0.00177 -0.00174
Ba3 0.00043 0.00101 -0.00108
Ba4 -0.00164 -0.00247 -0.00007

Br7 moved by 0.00267 0.00591 -0.01353; energy -98868.064133
Cl1 -0.00080 0.00237 -0.00094
Cl2 0.00018 0.00081 -0.00086
Cl3 -0.00067 -0.00099 -0.00067
Cl4 0.00358 0.00063 -0.01070
Cl5 -0.00026 -0.00090 0.00046
Cl6 -0.00182 0.00194 0.00178
Cl7 -0.00141 0.00069 -0.00019
Cl8 0.00107 -0.00053 0.00133
Cl9 0.00445 0.00445 0.00078
Cl10 -0.00038 -0.00520 -0.00832
Cl11 0.00045 0.00065 0.00196
Cl12 0.00153 0.00155 -0.00173
Br1 -0.00009 0.00122 -0.00154
Br2 -0.00040 -0.00011 -0.00046
Br3 -0.00073 0.00101 -0.00211
Br4 0.00073 -0.00083 -0.00034
Br5 0.00155 0.00095 -0.00137
Br6 -0.00126 -0.00205 -0.00075
Br7 -0.00981 -0.01730 0.03751
Br8 0.00052 0.00125 0.00170
Br9 0.00167 -0.00178 -0.00137
Br10 -0.00117 0.00272 0.00143
Br11 -0.00106 0.00109 -0.00188
Br12 0.00068 0.00021 0.00144
Sr1 -0.00035 0.00375 -0.00254
Sr2 -0.00038 0.00262 -0.00160
Sr3 0.00059 0.00008 0.00068
Sr4 0.00115 0.00315 -0.00345
Sr5 -0.00016 0.00067 0.00290
Sr6 0.00030 -0.00225 -0.00246
Sr7 0.00045 0.00149 -0.00504
Sr8 0.00262 0.00322 -0.00666
Ba1 0.00179 0.00123 -0.00216
Ba2 0.00061 -0.00107 0.00300
Ba3 -0.00125 -0.00057 0.00303
Ba4 -0.00189 -0.00418 -0.00084

Br8 moved by 0.01500 0.00000 0.00001; energy -98868.064187
Cl1 -0.00054 0.00104 0.00031
Cl2 0.00527 -0.00202 -0.00497
Cl3 -0.00040 -0.00051 -0.00012
Cl4 0.00007 -0.00027 0.00021
Cl5 -0.00238 -0.00114 0.00052
Cl6 0.00107 -0.00085 0.00022
Cl7 0.00915 0.00227 0.00249
Cl8 0.00050 -0.00184 -0.00156
Cl9 0.00414 0.00444 0.00470
Cl10 -0.00039 -0.00086 -0.00033
Cl11 0.00031 0.00094 -0.00162
Cl12 0.00045 0.00092 -0.00075
Br1 -0.00082 0.00128 0.00155
Br2 -0.00024 0.00016 -0.00024
Br3 0.00054 0.00088 -0.00072
Br4 0.00055 -0.00069 0.00127
Br5 0.00086 -0.00293 -0.00120
Br6 0.00302 0.00149 0.00018
Br7 0.00042 -0.00020 -0.00021
Br8 -0.03538 -0.00618 0.00175
Br9 -0.00024 -0.00100 -0.00053
Br10 0.00256 -0.00165 -0.00035
Br11 -0.00019 0.00056 -0.00104
Br12 0.00087 -0.00013 0.00214
Sr1 -0.00051 0.00268 -0.00199
Sr2 -0.00040 0.00118 0.00121
Sr3 0.00325 -0.00067 -0.00171
Sr4 0.00084 0.00043 0.00023
Sr5 -0.00161 0.00032 0.00020
Sr6 0.00214 -0.00125 -0.00027
Sr7 -0.00028 0.00249 -0.00190
Sr8 0.00005 0.00023 -0.00053
Ba1 0.00658 0.00473 0.00185
Ba2 -0.00052 -0.00183 0.00052
Ba3 0.00017 0.00129 0.00146
Ba4 0.00111 -0.00332 -0.00077

Br8 moved by -0.01500 0.00000 -0.00001; energy -98868.064192
Cl1 -0.00074 0.00099 0.00055
Cl2 -0.00467 0.00355 0.00435
Cl3 -0.00067 -0.00060 0.00027
Cl4 0.00039 -0.00017 -0.00131
Cl5 0.00125 -0.00017 0.00079
Cl6 -0.00133 0.00050 0.00018
Cl7 -0.01017 -0.00189 -0.00233
Cl8 0.00177 0.00207 0.00040
Cl9 -0.00372 -0.00362 -0.00506
Cl10 -0.00012 -0.00093 0.00050
Cl11 0.00066 -0.00197 0.00213
Cl12 0.00082 0.00095 -0.00092
Br1 0.00015 0.00040 -0.00084
Br2 -0.00012 -0.00006 0.00012
Br3 -0.00063 0.00066 -0.00133
Br4 0.00028 -0.00046 -0.00014
Br5 -0.00032 0.00386 -0.00191
Br6 -0.00234 -0.00178 0.00170
Br7 -0.00069 -0.00066 0.00100
Br8 0.03524 0.00702 0.00059
Br9 -0.00018 -0.00118 -0.00080
Br10 -0.00280 -0.00166 0.00266
Br11 0.00001 0.00066 -0.00037
Br12 0.00056 0.00047 0.00040
Sr1 0.00063 0.00323 -0.00206
Sr2 -0.00158 0.00059 0.00115
Sr3 -0.00296 -0.00017 -0.00125
Sr4 0.00080 0.00204 -0.00008
Sr5 0.00104 0.00106 0.00182
Sr6 -0.00223 -0.00055 -0.00194
Sr7 -0.00046 -0.00142 -0.00106
Sr8 0.00185 0.00019 0.00054
Ba1 -0.00450 -0.00577 0.00117
Ba2 0.00043 -0.00100 0.00073
Ba3 -0.00101 -0.00085 0.00048
Ba4 -0.00464 -0.00333 -0.00012

Br8 moved by -0.00334 0.01462 0.00000; energy -98868.064155
Cl1 -0.00074 0.00105 0.00051
Cl2 -0.00292 0.00178 0.00292
Cl3 -0.00038 -0.00071 -0.00008
Cl4 -0.00014 0.00150 -0.00046
Cl5 0.00015 0.01147 -0.00452
Cl6 0.00009 0.00006 -0.00033
Cl7 -0.00238 -0.00179 -0.00015
Cl8 0.00049 0.00546 0.00242
Cl9 0.00272 0.00103 0.00208
Cl10 -0.00026 -0.00084 -0.00031
Cl11 0.00181 0.00082 -0.00282
Cl12 0.00088 0.00118 -0.00052
Br1 0.00014 0.00138 0.00278
Br2 -0.00014 0.00005 -0.00031
Br3 0.00064 0.00132 -0.00055
Br4 0.00010 -0.00057 -0.00015
Br5 -0.00279 0.00659 -0.00224
Br6 0.00084 0.00000 0.00069
Br7 -0.00040 0.00057 0.00023
Br8 0.00102 -0.04136 0.00017
Br9 -0.00011 -0.00091 -0.00067
Br10 -0.00126 -0.00219 0.00183
Br11 -0.00009 0.00069 -0.00042
Br12 0.00059 0.00018 0.00055
Sr1 -0.00020 0.00315 -0.00114
Sr2 -0.00067 -0.00064 0.00165
Sr3 -0.00070 0.00236 -0.00157
Sr4 0.00011 -0.00119 -0.00044
Sr5 0.00001 0.00120 0.00077
Sr6 -0.00083 0.00195 -0.00149
Sr7 0.00050 0.00089 -0.00130
Sr8 0.00093 -0.00017 -0.00072
Ba1 0.00583 0.01016 0.00161
Ba2 -0.00002 -0.00181 0.00099
Ba3 -0.00015 -0.00184 0.00054
Ba4 -0.00267 -0.00081 0.00043

Br8 moved by 0.00334 -0.01462 0.00000; energy -98868.064137
Cl1 -0.00054 0.00098 0.00036
Cl2 0.00354 -0.00032 -0.00361
Cl3 -0.00069 -0.00040 0.00021
Cl4 0.00062 -0.00193 -0.00064
Cl5 -0.00130 -0.01319 0.00605
Cl6 -0.00032 -0.00044 0.00073
Cl7 0.00108 0.00212 0.00020
Cl8 0.00181 -0.00537 -0.00367
Cl9 -0.00225 -0.00011 -0.00235
Cl10 -0.00024 -0.00094 0.00048
Cl11 -0.00079 -0.00183 0.00328
Cl12 0.00039 0.00069 -0.00114
Br1 -0.00079 0.00030 -0.00204
Br2 -0.00021 0.00006 0.00019
Br3 -0.00073 0.00022 -0.00149
Br4 0.00074 -0.00057 0.00127
Br5 0.00322 -0.00550 -0.00090
Br6 -0.00011 -0.00023 0.00116
Br7 0.00013 -0.00143 0.00056
Br8 -0.00180 0.04239 0.00205
Br9 -0.00031 -0.00127 -0.00067
Br10 0.00099 -0.00111 0.00052
Br11 -0.00009 0.00054 -0.00100
Br12 0.00084 0.00016 0.00200
Sr1 0.00031 0.00277 -0.00292
Sr2 -0.00131 0.00242 0.00073
Sr3 0.00100 -0.00318 -0.00139
Sr4 0.00156 0.00364 0.00061
Sr5 -0.00059 0.00018 0.00127
Sr6 0.00128 -0.00386 -0.00063
Sr7 -0.00127 0.00018 -0.00166
Sr8 0.00097 0.00057 0.00071
Ba1 -0.00352 -0.01097 0.00142
Ba2 -0.00007 -0.00102 0.00026
Ba3 -0.00069 0.00231 0.00138
Ba4 -0.00084 -0.00583 -0.00132

Br8 moved by -0.00267 -0.00591 0.01353; energy -98868.064174
Cl1 -0.00056 0.00118 0.00120
Cl2 -0.00374 0.00347 0.00204
Cl3 -0.00127 -0.00060 0.00120
Cl4 0.00056 -0.00098 -0.00102
Cl5 -0.00068 -0.01189 0.00351
Cl6 -0.00045 -0.00040 -0.00001
Cl7 0.00008 0.00093 -0.00136
Cl8 0.00095 0.00135 -0.00106
Cl9 0.00209 0.00262 0.00035
Cl10 -0.00017 -0.00092 0.00201
Cl11 -0.00192 -0.00526 0.00511
Cl12 0.00168 0.00169 0.00053
Br1 0.00076 0.00333 0.00335
Br2 -0.00045 -0.00102 0.00156
Br3 -0.00071 0.00066 -0.00146
Br4 0.00124 -0.00102 0.00158
Br5 0.00168 -0.00177 -0.00247
Br6 -0.00148 -0.00116 0.00075
Br7 -0.00016 -0.00074 0.00018
Br8 0.00922 0.01863 -0.03246
Br9 -0.00012 -0.00111 -0.00015
Br10 -0.00185 -0.00114 0.00163
Br11 -0.00058 0.00125 0.00038
Br12 0.00146 -0.00041 0.00223
Sr1 0.00073 0.00353 -0.00386
Sr2 -0.00143 0.00194 -0.00005
Sr3 -0.00050 -0.00186 0.00157
Sr4 0.00109 0.00198 0.00206
Sr5 -0.00024 0.00014 -0.00004
Sr6 0.00020 -0.00192 0.00309
Sr7 -0.00110 0.00021 0.00204
Sr8 0.00082 -0.00052 -0.00166
Ba1 -0.00178 -0.00549 0.00482
Ba2 -0.00020 -0.00065 -0.00068
Ba3 -0.00048 0.00024 0.00032
Ba4 -0.00272 -0.00427 0.00479

Br8 moved by 0.00267 0.00591 -0.01353; energy -98868.064149
Cl1 -0.00072 0.00085 -0.00033
Cl2 0.00435 -0.00196 -0.00276
Cl3 0.00017 -0.00050 -0.00105
Cl4 -0.00009 0.00055 -0.00010
Cl5 -0.00044 0.01027 -0.00212
Cl6 0.00021 0.00001 0.00043
Cl7 -0.00139 -0.00061 0.00139
Cl8 0.00132 -0.00113 -0.00008
Cl9 -0.00160 -0.00172 -0.00057
Cl10 -0.00032 -0.00084 -0.00182
Cl11 0.00299 0.00438 -0.00475
Cl12 -0.00042 0.00017 -0.00221
Br1 -0.00141 -0.00160 -0.00260
Br2 0.00010 0.00112 -0.00168
Br3 0.00061 0.00088 -0.00060
Br4 -0.00039 -0.00013 -0.00045
Br5 -0.00116 0.00268 -0.00063
Br6 0.00217 0.00090 0.00110
Br7 -0.00011 -0.00012 0.00062
Br8 -0.00960 -0.01724 0.03464
Br9 -0.00030 -0.00107 -0.00117
Br10 0.00160 -0.00216 0.00073
Br11 0.00041 -0.00004 -0.00180
Br12 -0.00004 0.00075 0.00031
Sr1 -0.00064 0.00240 -0.00021
Sr2 -0.00053 -0.00018 0.00240
Sr3 0.00062 0.00084 -0.00386
Sr4 0.00056 0.00049 -0.00188
Sr5 -0.00034 0.00124 0.00210
Sr6 0.00040 -0.00002 -0.00518
Sr7 0.00012 0.00101 -0.00501
Sr8 0.00107 0.00092 0.00164
Ba1 0.00381 0.00431 -0.00177
Ba2 0.00012 -0.00217 0.00194
Ba3 -0.00036 0.00022 0.00163
Ba4 -0.00076 -0.00250 -0.00628

Br9 moved by 0.01500 0.00000 0.00001; energy -98868.064176
Cl1 -0.00073 0.00091 0.00102
Cl2 0.00046 0.00076 -0.00056
Cl3 0.00440 -0.00331 -0.00460
Cl4 0.00033 -0.00019 -0.00066
Cl5 -0.00069 -0.00064 0.00088
Cl6 -0.00032 0.00239 -0.00295
Cl7 -0.00076 0.00019 -0.00042
Cl8 0.00548 0.00426 0.00461
Cl9 -0.00039 -0.00168 -0.00123
Cl10 0.01111 0.00128 0.00320
Cl11 0.00187 -0.00121 0.00023
Cl12 -0.00112 0.00038 -0.00090
Br1 -0.00017 0.00069 0.00106
Br2 0.00031 0.00018 0.00015
Br3 -0.00013 0.00082 -0.00121
Br4 -0.00003 -0.00003 0.00203
Br5 0.00039 0.00013 -0.00069
Br6 0.00028 -0.00020 0.00056
Br7 0.00252 -0.00052 -0.00117
Br8 -0.00025 0.00067 0.00132
Br9 -0.03687 -0.00549 -0.00049
Br10 0.00037 -0.00158 0.00077
Br11 0.00264 0.00218 -0.00146
Br12 0.00127 -0.00340 0.00170
Sr1 0.00426 0.00532 -0.00192
Sr2 0.00174 0.00076 0.00219
Sr3 -0.00120 -0.00083 -0.00240
Sr4 0.00373 0.00132 0.00038
Sr5 0.00290 0.00055 0.00078
Sr6 0.00094 -0.00075 -0.00103
Sr7 -0.00145 0.00060 -0.00210
Sr8 0.00087 0.00231 -0.00038
Ba1 0.00030 -0.00094 0.00161
Ba2 0.00054 -0.00040 0.00116
Ba3 -0.00086 -0.00014 0.00091
Ba4 -0.00172 -0.00438 -0.00037

Br9 moved by -0.01500 0.00000 -0.00001; energy -98868.064184
Cl1 -0.00054 0.00113 -0.00016
Cl2 0.00019 0.00071 -0.00016
Cl3 -0.00542 0.00214 0.00464
Cl4 0.00014 -0.00024 -0.00044
Cl5 -0.00044 -0.00076 0.00046
Cl6 0.00011 -0.00276 0.00334
Cl7 -0.00049 0.00014 0.00048
Cl8 -0.00315 -0.00399 -0.00568
Cl9 0.00088 0.00253 0.00094
Cl10 -0.01191 -0.00313 -0.00315
Cl11 -0.00086 0.00016 0.00027
Cl12 0.00239 0.00141 -0.00074
Br1 -0.00048 0.00100 -0.00033
Br2 -0.00066 -0.00007 -0.00027
Br3 0.00004 0.00072 -0.00085
Br4 0.00089 -0.00111 -0.00087
Br5 0.00013 0.00078 -0.00242
Br6 0.00044 -0.00006 0.00129
Br7 -0.00282 -0.00032 0.00201
Br8 -0.00018 0.00048 0.00105
Br9 0.03621 0.00361 -0.00083
Br10 -0.00063 -0.00172 0.00159
Br11 -0.00278 -0.00092 0.00001
Br12 0.00014 0.00373 0.00084
Sr1 -0.00428 0.00036 -0.00216
Sr2 -0.00301 0.00088 0.00030
Sr3 0.00149 0.00001 -0.00058
Sr4 -0.00207 0.00116 -0.00020
Sr5 -0.00346 0.00083 0.00121
Sr6 -0.00033 -0.00119 -0.00105
Sr7 0.00044 0.00066 -0.00090
Sr8 0.00077 -0.00170 0.00035
Ba1 0.00165 -0.00036 0.00139
Ba2 -0.00063 -0.00242 0.00009
Ba3 0.00003 0.00059 0.00103
Ba4 -0.00178 -0.00227 -0.00053

Br9 moved by -0.00334 0.01462 0.00000; energy -98868.064141
Cl1 -0.00094 0.00272 0.00055
Cl2 0.00045 0.00059 -0.00051
Cl3 -0.00369 0.00051 0.00331
Cl4 0.00015 -0.00018 -0.00048
Cl5 -0.00035 -0.00049 0.00098
Cl6 0.00195 0.00260 -0.00478
Cl7 -0.00064 0.00022 -0.00034
Cl8 0.00378 0.00059 0.00175
Cl9 -0.00075 0.00683 0.00354
Cl10 -0.00178 -0.00293 -0.00007
Cl11 0.00066 -0.00016 -0.00016
Cl12 0.00117 0.01230 -0.00611
Br1 -0.00063 0.00081 -0.00038
Br2 0.00020 0.00052 0.00017
Br3 0.00001 0.00078 -0.00139
Br4 0.00108 0.00013 0.00354
Br5 0.00011 0.00046 -0.00227
Br6 0.00034 -0.00005 0.00129
Br7 -0.00124 -0.00091 0.00117
Br8 -0.00012 0.00075 0.00124
Br9 0.00363 -0.04099 0.00052
Br10 -0.00034 -0.00082 0.00118
Br11 0.00042 0.00071 -0.00096
Br12 -0.00265 0.00699 0.00031
Sr1 0.00218 0.00970 -0.00204
Sr2 -0.00213 0.00379 0.00081
Sr3 0.00038 0.00007 -0.00178
Sr4 -0.00001 0.00371 -0.00023
Sr5 -0.00109 0.00367 0.00097
Sr6 0.00068 -0.00274 -0.00055
Sr7 -0.00048 0.00023 -0.00234
Sr8 0.00176 0.00077 0.00015
Ba1 0.00062 -0.00043 0.00239
Ba2 0.00027 -0.00353 0.00013
Ba3 -0.00040 -0.00017 0.00140
Ba4 -0.00261 -0.00606 -0.00103

Br9 moved by 0.00334 -0.01462 0.00000; energy -98868.064171
Cl1 -0.00033 -0.00069 0.00031
Cl2 0.00020 0.00088 -0.00021
Cl3 0.00265 -0.00160 -0.00319
Cl4 0.00032 -0.00025 -0.00063
Cl5 -0.00078 -0.00091 0.00035
Cl6 -0.00222 -0.00300 0.00525
Cl7 -0.00062 0.00010 0.00040
Cl8 -0.00152 -0.00043 -0.00293
Cl9 0.00118 -0.00581 -0.00371
Cl10 0.00132 0.00115 0.00025
Cl11 0.00033 -0.00085 0.00066
Cl12 0.00012 -0.01014 0.00427
Br1 -0.00003 0.00089 0.00111
Br2 -0.00056 -0.00042 -0.00030
Br3 -0.00010 0.00076 -0.00066
Br4 -0.00025 -0.00127 -0.00244
Br5 0.00041 0.00046 -0.00085
Br6 0.00038 -0.00020 0.00056
Br7 0.00097 0.00005 -0.00037
Br8 -0.00031 0.00040 0.00113
Br9 -0.00374 0.03894 -0.00180
Br10 0.00006 -0.00248 0.00118
Br11 -0.00062 0.00050 -0.00046
Br12 0.00418 -0.00686 0.00227
Sr1 -0.00237 -0.00421 -0.00205
Sr2 0.00031 -0.00206 0.00159
Sr3 -0.00008 -0.00090 -0.00122
Sr4 0.00166 -0.00124 0.00042
Sr5 0.00051 -0.00229 0.00104
Sr6 -0.00006 0.00078 -0.00156
Sr7 -0.00052 0.00104 -0.00065
Sr8 -0.00010 -0.00017 -0.00018
Ba1 0.00135 -0.00087 0.00061
Ba2 -0.00036 0.00069 0.00114
Ba3 -0.00043 0.00062 0.00054
Ba4 -0.00094 -0.00058 0.00013

Br9 moved by -0.00267 -0.00591 0.01353; energy -98868.064172
Cl1 -0.00040 0.00035 -0.00005
Cl2 -0.00039 0.00066 0.00080
Cl3 -0.00460 0.00209 0.00240
Cl4 0.00029 0.00004 0.00026
Cl5 0.00019 -0.00009 0.00187
Cl6 -0.00389 -0.00852 0.00884
Cl7 -0.00055 0.00013 0.00208
Cl8 0.00346 0.00261 0.00015
Cl9 0.00000 0.00215 -0.00046
Cl10 0.00027 -0.00012 -0.00155
Cl11 0.00011 -0.00069 0.00002
Cl12 0.00066 -0.00902 0.00186
Br1 0.00048 0.00039 0.00134
Br2 -0.00061 0.00008 -0.00040
Br3 -0.00023 0.00005 0.00048
Br4 0.00169 0.00203 0.00387
Br5 0.00099 -0.00008 -0.00055
Br6 0.00008 0.00025 0.00189
Br7 -0.00198 0.00010 0.00104
Br8 -0.00012 0.00050 0.00166
Br9 0.00823 0.01736 -0.03227
Br10 -0.00024 -0.00196 0.00094
Br11 -0.00186 -0.00033 -0.00094
Br12 0.00225 -0.00232 0.00040
Sr1 -0.00172 -0.00006 0.00161
Sr2 -0.00117 -0.00003 0.00526
Sr3 0.00017 -0.00083 -0.00248
Sr4 0.00045 -0.00064 -0.00034
Sr5 -0.00082 -0.00080 0.00357
Sr6 -0.00030 0.00033 -0.00245
Sr7 -0.00063 -0.00011 -0.00329
Sr8 0.00044 -0.00031 0.00354
Ba1 0.00190 -0.00009 -0.00053
Ba2 -0.00009 -0.00147 0.00011
Ba3 -0.00056 0.00087 -0.00031
Ba4 -0.00150 -0.00251 0.00163

Br9 moved by 0.00267 0.00591 -0.01353; energy -98868.064175
Cl1 -0.00088 0.00169 0.00092
Cl2 0.00106 0.00081 -0.00152
Cl3 0.00357 -0.00323 -0.00226
Cl4 0.00018 -0.00046 -0.00136
Cl5 -0.00131 -0.00130 -0.00053
Cl6 0.00353 0.00789 -0.00819
Cl7 -0.00072 0.00017 -0.00205
Cl8 -0.00122 -0.00243 -0.00137
Cl9 0.00047 -0.00130 0.00016
Cl10 -0.00072 -0.00165 0.00175
Cl11 0.00089 -0.00033 0.00047
Cl12 0.00060 0.01111 -0.00358
Br1 -0.00115 0.00130 -0.00061
Br2 0.00026 0.00003 0.00028
Br3 0.00014 0.00150 -0.00253
Br4 -0.00087 -0.00321 -0.00276
Br5 -0.00046 0.00099 -0.00257
Br6 0.00063 -0.00050 -0.00004
Br7 0.00169 -0.00095 -0.00024
Br8 -0.00031 0.00065 0.00069
Br9 -0.00867 -0.01959 0.03120
Br10 -0.00003 -0.00134 0.00141
Br11 0.00171 0.00157 -0.00047
Br12 -0.00083 0.00267 0.00213
Sr1 0.00176 0.00585 -0.00571
Sr2 -0.00080 0.00180 -0.00289
Sr3 0.00013 0.00001 -0.00053
Sr4 0.00117 0.00318 0.00090
Sr5 0.00042 0.00239 -0.00224
Sr6 0.00089 -0.00226 0.00039
Sr7 -0.00037 0.00138 0.00032
Sr8 0.00143 0.00075 -0.00356
Ba1 0.00008 -0.00122 0.00355
Ba2 0.00001 -0.00137 0.00113
Ba3 -0.00028 -0.00043 0.00224
Ba4 -0.00202 -0.00413 -0.00254

Br10 moved by 0.01500 0.00000 0.00001; energy -98868.064130
Cl1 -0.00087 0.00159 -0.00381
Cl2 0.00061 0.00091 0.00060
Cl3 -0.00037 -0.00027 0.00015
Cl4 0.00007 0.00019 -0.00088
Cl5 -0.00029 -0.00053 0.00058
Cl6 -0.00064 0.00209 0.00073
Cl7 -0.00221 0.00031 0.00026
Cl8 0.00472 0.00388 -0.00126
Cl9 0.01348 -0.00406 0.00005
Cl10 -0.00073 -0.00130 0.00004
Cl11 0.00356 -0.00559 0.00073
Cl12 0.00191 0.00167 0.00001
Br1 -0.00037 0.00083 0.00012
Br2 -0.00020 -0.00033 0.00056
Br3 -0.00002 0.00071 -0.00081
Br4 0.00032 -0.00052 0.00036
Br5 0.00073 0.00106 -0.00175
Br6 0.00055 -0.00060 0.00169
Br7 -0.00083 -0.00187 0.00076
Br8 0.00245 0.00004 -0.00042
Br9 0.00028 -0.00119 -0.00072
Br10 -0.04300 -0.00057 0.00062
Br11 0.00030 0.00203 0.00137
Br12 0.00336 0.00092 0.00028
Sr1 0.00262 0.00251 -0.00144
Sr2 -0.00141 0.00024 0.00077
Sr3 -0.00013 -0.00033 -0.00126
Sr4 -0.00050 0.00174 -0.00036
Sr5 -0.00063 0.00040 0.00059
Sr6 0.00211 -0.00088 -0.00127
Sr7 0.00307 0.00148 -0.00232
Sr8 0.00405 -0.00012 -0.00031
Ba1 0.00166 0.00039 0.00235
Ba2 -0.00059 -0.00127 0.00072
Ba3 0.00009 0.00030 0.00078
Ba4 0.00687 -0.00385 0.00246

Br10 moved by -0.01500 0.00000 -0.00001; energy -98868.064133
Cl1 -0.00044 0.00044 0.00470
Cl2 0.00004 0.00057 -0.00130
Cl3 -0.00071 -0.00084 -0.00001
Cl4 0.00040 -0.00061 -0.00022
Cl5 -0.00083 -0.00087 0.00076
Cl6 0.00038 -0.00250 -0.00034
Cl7 0.00095 -0.00002 -0.00029
Cl8 -0.00248 -0.00375 0.00011
Cl9 -0.01267 0.00477 -0.00029
Cl10 0.00023 -0.00047 0.00013
Cl11 -0.00260 0.00465 -0.00024
Cl12 -0.00066 0.00018 -0.00171
Br1 -0.00029 0.00086 0.00061
Br2 -0.00015 0.00044 -0.00068
Br3 -0.00008 0.00083 -0.00124
Br4 0.00052 -0.00063 0.00077
Br5 -0.00020 -0.00014 -0.00137
Br6 0.00016 0.00034 0.00016
Br7 0.00054 0.00105 0.00002
Br8 -0.00291 0.00112 0.00282
Br9 -0.00072 -0.00100 -0.00061
Br10 0.04302 -0.00259 0.00193
Br11 -0.00045 -0.00081 -0.00279
Br12 -0.00191 -0.00054 0.00225
Sr1 -0.00250 0.00344 -0.00264
Sr2 -0.00058 0.00152 0.00160
Sr3 0.00043 -0.00050 -0.00175
Sr4 0.00217 0.00075 0.00051
Sr5 0.00005 0.00099 0.00146
Sr6 -0.00115 -0.00091 -0.00059
Sr7 -0.00409 -0.00026 -0.00062
Sr8 -0.00204 0.00041 0.00018
Ba1 0.00029 -0.00170 0.00065
Ba2 0.00051 -0.00155 0.00055
Ba3 -0.00093 0.00014 0.00115
Ba4 -0.01131 -0.00281 -0.00365

Br10 moved by -0.00334 0.01462 0.00000; energy -98868.064179
Cl1 0.00037 -0.00065 -0.00136
Cl2 0.00035 0.00083 0.00005
Cl3 -0.00054 -0.00033 -0.00006
Cl4 0.00014 0.00051 -0.00110
Cl5 -0.00011 -0.00054 0.00027
Cl6 0.00122 0.00725 0.00270
Cl7 -0.00028 0.00005 0.00433
Cl8 0.00384 0.00244 -0.00064
Cl9 -0.00642 0.00117 -0.00047
Cl10 -0.00041 0.00047 0.00018
Cl11 -0.00541 0.00633 -0.00033
Cl12 0.00011 0.00044 -0.00083
Br1 -0.00039 0.00089 0.00080
Br2 -0.00046 0.00000 -0.00062
Br3 -0.00007 0.00093 -0.00090
Br4 0.00048 -0.00057 -0.00013
Br5 0.00032 0.00088 -0.00138
Br6 -0.00017 -0.00016 0.00025
Br7 -0.00162 0.00706 -0.00151
Br8 -0.00080 0.00015 0.00185
Br9 -0.00025 -0.00022 -0.00060
Br10 0.01032 -0.03365 -0.00040
Br11 0.00144 0.00138 0.00126
Br12 0.00163 0.00040 0.00091
Sr1 -0.00051 0.00127 0.00008
Sr2 -0.00088 -0.00159 0.00091
Sr3 0.00029 -0.00035 -0.00136
Sr4 0.00102 -0.00071 0.00054
Sr5 -0.00056 0.00033 0.00041
Sr6 0.00020 0.00183 -0.00137
Sr7 -0.00046 0.00406 -0.00320
Sr8 -0.00049 0.00386 0.00076
Ba1 0.00184 -0.00284 -0.00011
Ba2 -0.00004 -0.00142 0.00147
Ba3 -0.00043 0.00043 0.00104
Ba4 -0.00329 0.00005 -0.00146

Br10 moved by 0.00334 -0.01462 0.00000; energy -98868.064225
Cl1 -0.00167 0.00266 0.00228
Cl2 0.00030 0.00064 -0.00078
Cl3 -0.00053 -0.00078 0.00020
Cl4 0.00033 -0.00093 -0.00001
Cl5 -0.00102 -0.00085 0.00107
Cl6 -0.00139 -0.00746 -0.00223
Cl7 -0.00097 0.00023 -0.00430
Cl8 -0.00160 -0.00225 -0.00051
Cl9 0.00697 -0.00027 0.00020
Cl10 -0.00010 -0.00224 -0.00001
Cl11 0.00623 -0.00718 0.00079
Cl12 0.00117 0.00144 -0.00084
Br1 -0.00026 0.00080 -0.00008
Br2 0.00010 0.00010 0.00050
Br3 -0.00003 0.00061 -0.00115
Br4 0.00037 -0.00058 0.00125
Br5 0.00020 0.00003 -0.00173
Br6 0.00088 -0.00009 0.00160
Br7 0.00140 -0.00815 0.00236
Br8 0.00038 0.00099 0.00050
Br9 -0.00016 -0.00196 -0.00073
Br10 -0.01078 0.03049 0.00287
Br11 -0.00163 -0.00015 -0.00270
Br12 -0.00019 -0.00006 0.00164
Sr1 0.00064 0.00481 -0.00425
Sr2 -0.00109 0.00336 0.00147
Sr3 0.00002 -0.00047 -0.00163
Sr4 0.00062 0.00316 -0.00038
Sr5 -0.00002 0.00105 0.00165
Sr6 0.00043 -0.00377 -0.00072
Sr7 -0.00061 -0.00290 0.00037
Sr8 0.00259 -0.00369 -0.00102
Ba1 0.00012 0.00155 0.00309
Ba2 -0.00005 -0.00140 -0.00021
Ba3 -0.00041 0.00001 0.00089
Ba4 -0.00022 -0.00672 0.00054

Br10 moved by -0.00267 -0.00591 0.01353; energy -98868.064198
Cl1 -0.00480 0.00006 0.01329
Cl2 0.00050 0.00116 0.00032
Cl3 -0.00041 -0.00069 0.00058
Cl4 0.00042 -0.00174 0.00105
Cl5 -0.00139 -0.00134 0.00143
Cl6 -0.00021 -0.00205 -0.00171
Cl7 -0.00046 0.00462 0.00925
Cl8 -0.00188 -0.00256 -0.00154
Cl9 0.00051 0.00123 -0.00220
Cl10 0.00021 -0.00113 0.00027
Cl11 0.00274 -0.00304 -0.00116
Cl12 0.00025 0.00119 -0.00054
Br1 -0.00063 0.00115 0.00122
Br2 0.00032 -0.00014 0.00077
Br3 0.00015 0.00088 -0.00069
Br4 0.00026 -0.00102 0.00217
Br5 0.00026 0.00043 -0.00175
Br6 0.00131 -0.00062 0.00208
Br7 0.00104 -0.00475 0.00019
Br8 -0.00206 0.00120 0.00166
Br9 -0.00070 -0.00150 -0.00102
Br10 0.00658 0.00956 -0.03447
Br11 0.00120 0.00197 0.00047
Br12 -0.00092 -0.00061 0.00129
Sr1 -0.00004 0.00675 -0.00239
Sr2 -0.00102 0.00226 0.00237
Sr3 0.00003 -0.00039 -0.00322
Sr4 0.00094 0.00204 0.00051
Sr5 -0.00066 0.00016 -0.00113
Sr6 0.00037 -0.00236 0.00243
Sr7 -0.00241 -0.00230 0.00537
Sr8 0.00026 -0.00101 0.00304
Ba1 0.00142 -0.00155 0.00213
Ba2 0.00092 -0.00056 -0.00151
Ba3 -0.00116 -0.00016 -0.00136
Ba4 -0.00096 -0.00514 0.00281

Br10 moved by 0.00267 0.00591 -0.01353; energy -98868.064148
Cl1 0.00366 0.00200 -0.01282
Cl2 0.00015 0.00031 -0.00104
Cl3 -0.00066 -0.00042 -0.00043
Cl4 0.00006 0.00128 -0.00215
Cl5 0.00023 -0.00007 -0.00009
Cl6 -0.00003 0.00163 0.00211
Cl7 -0.00079 -0.00420 -0.00901
Cl8 0.00413 0.00275 0.00035
Cl9 -0.00012 -0.00032 0.00192
Cl10 -0.00073 -0.00064 -0.00009
Cl11 -0.00173 0.00198 0.00167
Cl12 0.00103 0.00068 -0.00111
Br1 -0.00004 0.00055 -0.00048
Br2 -0.00068 0.00024 -0.00088
Br3 -0.00025 0.00066 -0.00137
Br4 0.00058 -0.00012 -0.00104
Br5 0.00026 0.00048 -0.00137
Br6 -0.00058 0.00036 -0.00022
Br7 -0.00130 0.00386 0.00059
Br8 0.00160 -0.00004 0.00070
Br9 0.00027 -0.00068 -0.00030
Br10 -0.00677 -0.01253 0.03641
Br11 -0.00138 -0.00075 -0.00188
Br12 0.00237 0.00096 0.00126
Sr1 0.00017 -0.00063 -0.00184
Sr2 -0.00097 -0.00049 0.00000
Sr3 0.00028 -0.00044 0.00021
Sr4 0.00072 0.00042 -0.00033
Sr5 0.00007 0.00121 0.00315
Sr6 0.00026 0.00043 -0.00448
Sr7 0.00114 0.00309 -0.00756
Sr8 0.00170 0.00133 -0.00313
Ba1 0.00054 0.00025 0.00089
Ba2 -0.00102 -0.00227 0.00276
Ba3 0.00035 0.00062 0.00329
Ba4 -0.00253 -0.00151 -0.00369

Br11 moved by 0.01500 0.00000 0.00001; energy -98868.064182
Cl1 0.00337 0.00578 -0.00058
Cl2 -0.00088 0.00105 0.00036
Cl3 -0.00116 0.00218 0.00087
Cl4 0.00036 -0.00009 -0.00056
Cl5 -0.00066 -0.00032 0.00031
Cl6 0.00009 0.00011 0.00020
Cl7 -0.00037 0.00033 0.00084
Cl8 0.00093 0.00049 -0.00387
Cl9 0.00146 0.00099 0.00044
Cl10 0.00474 -0.00871 0.00036
Cl11 -0.00015 -0.00119 0.00022
Cl12 0.01098 -0.00219 -0.00082
Br1 0.00225 0.00037 -0.00144
Br2 -0.00081 -0.00086 0.00026
Br3 -0.00002 0.00044 -0.00054
Br4 0.00094 -0.00011 0.00035
Br5 0.00020 0.00049 -0.00182
Br6 0.00046 -0.00011 0.00113
Br7 0.00009 -0.00092 0.00130
Br8 -0.00032 0.00056 0.00061
Br9 0.00248 0.00004 -0.00160
Br10 0.00023 0.00002 0.00341
Br11 -0.03626 0.00561 0.00669
Br12 0.00138 0.00000 0.00135
Sr1 -0.00053 0.00236 -0.00267
Sr2 0.00193 0.00102 0.00140
Sr3 0.00094 0.00037 -0.00060
Sr4 0.00025 0.00128 0.00032
Sr5 -0.00191 -0.00100 -0.00162
Sr6 -0.00027 -0.00120 -0.00143
Sr7 0.00011 0.00072 -0.00167
Sr8 0.00416 -0.00023 0.00106
Ba1 0.00082 -0.00050 0.00180
Ba2 -0.00138 -0.00103 0.00023
Ba3 0.00262 0.00151 -0.00040
Ba4 0.00394 -0.00725 -0.00393

Br11 moved by -0.01500 0.00000 -0.00001; energy -98868.064187
Cl1 -0.00460 -0.00365 0.00143
Cl2 0.00153 0.00044 -0.00102
Cl3 0.00011 -0.00325 -0.00072
Cl4 0.00011 -0.00034 -0.00054
Cl5 -0.00047 -0.00109 0.00103
Cl6 -0.00033 -0.00049 0.00020
Cl7 -0.00088 -0.00001 -0.00080
Cl8 0.00138 -0.00028 0.00268
Cl9 -0.00098 -0.00010 -0.00069
Cl10 -0.00518 0.00679 -0.00017
Cl11 0.00114 0.00018 0.00027
Cl12 -0.00997 0.00418 -0.00088
Br1 -0.00287 0.00131 0.00212
Br2 0.00046 0.00095 -0.00038
Br3 -0.00006 0.00110 -0.00152
Br4 -0.00010 -0.00104 0.00077
Br5 0.00032 0.00043 -0.00129
Br6 0.00026 -0.00014 0.00072
Br7 -0.00036 0.00006 -0.00049
Br8 -0.00011 0.00059 0.00175
Br9 -0.00294 -0.00226 0.00028
Br10 -0.00052 -0.00331 -0.00105
Br11 0.03572 -0.00460 -0.00839
Br12 0.00006 0.00034 0.00120
Sr1 0.00065 0.00356 -0.00140
Sr2 -0.00390 0.00074 0.00097
Sr3 -0.00062 -0.00119 -0.00240
Sr4 0.00139 0.00119 -0.00017
Sr5 0.00113 0.00230 0.00354
Sr6 0.00087 -0.00075 -0.00066
Sr7 -0.00111 0.00054 -0.00132
Sr8 -0.00153 0.00066 -0.00086
Ba1 0.00114 -0.00081 0.00121
Ba2 0.00128 -0.00181 0.00104
Ba3 -0.00346 -0.00105 0.00232
Ba4 -0.00757 0.00080 0.00320

Br11 moved by -0.00334 0.01462 0.00000; energy -98868.064129
Cl1 0.00254 0.00387 0.00012
Cl2 0.00058 0.00061 0.00267
Cl3 0.00112 0.00766 0.00331
Cl4 0.00094 0.00012 -0.00098
Cl5 -0.00064 -0.00005 0.00018
Cl6 -0.00017 0.00008 0.00002
Cl7 -0.00061 0.00026 0.00042
Cl8 0.00202 -0.00139 -0.00222
Cl9 -0.00044 -0.00028 -0.00003
Cl10 -0.00830 0.00836 -0.00012
Cl11 0.00027 0.00126 0.00020
Cl12 -0.00421 0.00105 -0.00111
Br1 -0.00096 0.00039 0.00111
Br2 -0.00079 0.00449 -0.00139
Br3 -0.00047 0.00073 -0.00145
Br4 0.00040 -0.00016 0.00087
Br5 0.00040 0.00049 -0.00258
Br6 0.00031 -0.00001 0.00105
Br7 -0.00064 -0.00043 -0.00045
Br8 -0.00024 0.00064 0.00203
Br9 0.00069 -0.00090 -0.00099
Br10 0.00117 -0.00094 0.00290
Br11 0.01299 -0.04209 -0.00401
Br12 0.00048 0.00134 0.00116
Sr1 0.00044 0.00039 -0.00209
Sr2 -0.00127 0.00239 0.00120
Sr3 0.00086 -0.00198 -0.00320
Sr4 0.00091 0.00134 0.00084
Sr5 -0.00104 0.00309 0.00026
Sr6 0.00019 -0.00135 -0.00161
Sr7 -0.00057 0.00096 -0.00139
Sr8 0.00085 0.00382 -0.00059
Ba1 0.00101 -0.00077 0.00173
Ba2 -0.00003 -0.00332 0.00106
Ba3 0.00019 0.00441 -0.00264
Ba4 -0.00799 0.00592 0.00572

Br11 moved by 0.00334 -0.01462 0.00000; energy -98868.064110
Cl1 -0.00377 -0.00183 0.00073
Cl2 0.00006 0.00089 -0.00336
Cl3 -0.00227 -0.00897 -0.00325
Cl4 -0.00047 -0.00055 -0.00012
Cl5 -0.00049 -0.00136 0.00116
Cl6 -0.00007 -0.00045 0.00039
Cl7 -0.00065 0.00006 -0.00036
Cl8 0.00027 0.00160 0.00101
Cl9 0.00090 0.00116 -0.00024
Cl10 0.00804 -0.01037 0.00032
Cl11 0.00074 -0.00228 0.00030
Cl12 0.00542 0.00081 -0.00057
Br1 0.00029 0.00131 -0.00037
Br2 0.00042 -0.00427 0.00123
Br3 0.00038 0.00081 -0.00060
Br4 0.00045 -0.00098 0.00025
Br5 0.00012 0.00042 -0.00052
Br6 0.00040 -0.00024 0.00080
Br7 0.00038 -0.00043 0.00125
Br8 -0.00019 0.00051 0.00035
Br9 -0.00112 -0.00128 -0.00035
Br10 -0.00143 -0.00236 -0.00054
Br11 -0.01297 0.04349 0.00218
Br12 0.00094 -0.00100 0.00138
Sr1 -0.00034 0.00554 -0.00197
Sr2 -0.00075 -0.00097 0.00143
Sr3 -0.00055 0.00113 0.00021
Sr4 0.00074 0.00113 -0.00068
Sr5 0.00042 -0.00173 0.00177
Sr6 0.00042 -0.00059 -0.00049
Sr7 -0.00043 0.00030 -0.00160
Sr8 0.00108 -0.00339 0.00061
Ba1 0.00095 -0.00053 0.00126
Ba2 -0.00004 0.00050 0.00021
Ba3 -0.00097 -0.00388 0.00440
Ba4 0.00412 -0.01219 -0.00620

Br11 moved by -0.00267 -0.00591 0.01353; energy -98868.064129
Cl1 -0.00383 -0.00219 -0.00038
Cl2 0.00046 0.00397 0.00609
Cl3 -0.00066 -0.00215 -0.00205
Cl4 -0.00099 -0.00105 0.00041
Cl5 -0.00042 -0.00220 0.00237
Cl6 0.00000 -0.00030 0.00072
Cl7 -0.00048 0.00057 0.00075
Cl8 -0.00244 -0.00045 0.00962
Cl9 -0.00010 0.00067 0.00002
Cl10 0.00233 -0.00363 -0.00180
Cl11 0.00128 -0.00083 0.00047
Cl12 0.00155 0.00123 -0.00254
Br1 -0.00222 0.00156 0.00113
Br2 0.00051 -0.00270 -0.00025
Br3 0.00076 0.00046 -0.00014
Br4 0.00049 -0.00062 0.00027
Br5 0.00004 0.00011 0.00041
Br6 0.00051 -0.00004 0.00136
Br7 0.00071 -0.00074 0.00162
Br8 -0.00048 0.00076 0.00210
Br9 -0.00198 -0.00186 -0.00082
Br10 0.00112 -0.00012 0.00241
Br11 0.01107 0.01513 -0.03819
Br12 -0.00001 -0.00022 0.00083
Sr1 -0.00004 0.00445 -0.00080
Sr2 -0.00152 0.00039 0.00385
Sr3 0.00049 -0.00115 -0.00093
Sr4 0.00160 0.00195 -0.00189
Sr5 -0.00117 -0.00129 0.00332
Sr6 -0.00008 -0.00142 -0.00302
Sr7 -0.00115 0.00026 -0.00375
Sr8 0.00059 -0.00189 0.00353
Ba1 0.00097 -0.00062 -0.00045
Ba2 0.00015 -0.00041 0.00098
Ba3 -0.00254 -0.00418 0.00957
Ba4 -0.00453 -0.00143 0.00520

Br11 moved by 0.00267 0.00591 -0.01353; energy -98868.064153
Cl1 0.00258 0.00424 0.00128
Cl2 0.00019 -0.00257 -0.00693
Cl3 -0.00041 0.00109 0.00221
Cl4 0.00149 0.00063 -0.00152
Cl5 -0.00072 0.00083 -0.00103
Cl6 -0.00024 -0.00008 -0.00032
Cl7 -0.00078 -0.00024 -0.00069
Cl8 0.00461 0.00063 -0.01049
Cl9 0.00056 0.00022 -0.00030
Cl10 -0.00287 0.00191 0.00196
Cl11 -0.00027 -0.00021 0.00002
Cl12 -0.00023 0.00062 0.00088
Br1 0.00159 0.00012 -0.00040
Br2 -0.00087 0.00283 0.00014
Br3 -0.00087 0.00108 -0.00191
Br4 0.00036 -0.00053 0.00086
Br5 0.00048 0.00080 -0.00354
Br6 0.00020 -0.00021 0.00050
Br7 -0.00096 -0.00011 -0.00082
Br8 0.00005 0.00040 0.00025
Br9 0.00153 -0.00033 -0.00052
Br10 -0.00139 -0.00318 -0.00007
Br11 -0.01133 -0.01412 0.03717
Br12 0.00143 0.00055 0.00171
Sr1 0.00015 0.00147 -0.00326
Sr2 -0.00050 0.00095 -0.00121
Sr3 -0.00018 0.00032 -0.00209
Sr4 0.00007 0.00052 0.00207
Sr5 0.00056 0.00266 -0.00132
Sr6 0.00069 -0.00051 0.00095
Sr7 0.00013 0.00098 0.00077
Sr8 0.00131 0.00230 -0.00353
Ba1 0.00098 -0.00067 0.00346
Ba2 -0.00024 -0.00242 0.00025
Ba3 0.00194 0.00514 -0.00848
Ba4 0.00094 -0.00511 -0.00604

Br12 moved by 0.01500 0.00000 0.00001; energy -98868.064169
Cl1 0.00384 0.00566 0.00567
Cl2 0.00017 0.00081 -0.00086
Cl3 -0.00076 0.00140 -0.00249
Cl4 0.00007 -0.00022 -0.00050
Cl5 -0.00051 -0.00072 0.00065
Cl6 0.00505 -0.00347 -0.00482
Cl7 -0.00048 0.00018 -0.00013
Cl8 0.00104 -0.00039 0.00013
Cl9 -0.00096 0.00045 -0.00042
Cl10 0.00095 -0.00153 0.00012
Cl11 0.01161 0.00145 0.00268
Cl12 -0.00001 -0.00036 -0.00147
Br1 -0.00035 0.00094 0.00050
Br2 0.00188 0.00014 -0.00131
Br3 -0.00008 0.00073 -0.00137
Br4 0.00057 -0.00083 0.00138
Br5 -0.00028 0.00108 0.00001
Br6 0.00029 -0.00002 0.00074
Br7 0.00035 -0.00032 0.00058
Br8 -0.00006 0.00048 0.00200
Br9 0.00036 -0.00446 -0.00032
Br10 0.00248 -0.00013 0.00055
Br11 0.00057 0.00052 -0.00142
Br12 -0.03873 -0.00015 0.00134
Sr1 0.00210 0.00290 -0.00100
Sr2 0.00246 0.00209 0.00123
Sr3 -0.00041 -0.00068 -0.00146
Sr4 0.00148 0.00221 0.00058
Sr5 0.00036 0.00088 0.00100
Sr6 0.00342 -0.00113 -0.00128
Sr7 -0.00101 0.00027 -0.00159
Sr8 0.00087 -0.00065 0.00014
Ba1 -0.00038 -0.00105 0.00062
Ba2 0.00276 -0.00134 0.00043
Ba3 -0.00126 0.00020 0.00039
Ba4 0.00261 -0.00494 -0.00029

Br12 moved by -0.01500 0.00000 -0.00001; energy -98868.064147
Cl1 -0.00518 -0.00372 -0.00490
Cl2 0.00048 0.00066 0.00014
Cl3 -0.00035 -0.00252 0.00264
Cl4 0.00040 -0.00021 -0.00060
Cl5 -0.00062 -0.00068 0.00069
Cl6 -0.00536 0.00316 0.00534
Cl7 -0.00078 0.00015 0.00019
Cl8 0.00123 0.00058 -0.00129
Cl9 0.00143 0.00050 0.00013
Cl10 -0.00147 -0.00023 0.00005
Cl11 -0.01033 -0.00241 -0.00208
Cl12 0.00128 0.00226 -0.00019
Br1 -0.00031 0.00076 0.00023
Br2 -0.00221 -0.00004 0.00115
Br3 -0.00002 0.00082 -0.00068
Br4 0.00028 -0.00031 -0.00026
Br5 0.00079 -0.00019 -0.00316
Br6 0.00043 -0.00023 0.00112
Br7 -0.00062 -0.00053 0.00022
Br8 -0.00037 0.00067 0.00036
Br9 -0.00077 0.00229 -0.00101
Br10 -0.00279 -0.00320 0.00182
Br11 -0.00075 0.00070 -0.00001
Br12 0.04033 0.00035 0.00117
Sr1 -0.00268 0.00317 -0.00319
Sr2 -0.00433 -0.00011 0.00115
Sr3 0.00072 -0.00014 -0.00153
Sr4 0.00017 0.00024 -0.00042
Sr5 -0.00095 0.00050 0.00103
Sr6 -0.00283 -0.00083 -0.00075
Sr7 0.00000 0.00099 -0.00140
Sr8 0.00101 0.00106 -0.00015
Ba1 0.00236 -0.00026 0.00236
Ba2 -0.00286 -0.00148 0.00084
Ba3 0.00043 0.00025 0.00156
Ba4 -0.00578 -0.00201 -0.00057

Br12 moved by -0.00334 0.01462 0.00000; energy -98868.064169
Cl1 0.00229 0.00163 0.00298
Cl2 0.00035 0.00083 -0.00089
Cl3 0.00124 0.00164 -0.00423
Cl4 0.00046 0.00000 -0.00029
Cl5 -0.00066 -0.00061 0.00066
Cl6 -0.00368 0.00110 0.00390
Cl7 -0.00046 -0.00001 -0.00025
Cl8 0.00095 0.00190 -0.00054
Cl9 0.00043 0.00898 -0.00346
Cl10 -0.00023 -0.00050 -0.00028
Cl11 -0.00062 -0.00238 0.00040
Cl12 0.00023 0.00508 0.00151
Br1 -0.00025 0.00103 0.00039
Br2 -0.00097 -0.00053 0.00054
Br3 -0.00004 0.00083 -0.00069
Br4 0.00024 -0.00057 -0.00019
Br5 0.00096 0.00140 0.00199
Br6 0.00041 -0.00013 0.00062
Br7 0.00026 0.00008 0.00064
Br8 -0.00054 0.00054 0.00029
Br9 -0.00387 0.00589 -0.00146
Br10 0.00000 -0.00159 0.00078
Br11 -0.00040 0.00176 -0.00051
Br12 0.00908 -0.03689 -0.00073
Sr1 -0.00093 0.00580 -0.00257
Sr2 0.00006 0.00539 0.00087
Sr3 -0.00023 -0.00023 -0.00054
Sr4 0.00110 -0.00083 -0.00030
Sr5 0.00003 -0.00087 0.00169
Sr6 -0.00052 0.00194 -0.00090
Sr7 -0.00045 0.00019 -0.00097
Sr8 0.00052 -0.00230 -0.00057
Ba1 0.00122 -0.00011 0.00119
Ba2 -0.00090 0.00129 0.00170
Ba3 -0.00042 -0.00009 0.00014
Ba4 -0.00467 0.00034 -0.00091

Br12 moved by 0.00334 -0.01462 0.00000; energy -98868.064169
Cl1 -0.00356 0.00045 -0.00210
Cl2 0.00030 0.00064 0.00017
Cl3 -0.00229 -0.00273 0.00432
Cl4 0.00001 -0.00043 -0.00081
Cl5 -0.00047 -0.00078 0.00068
Cl6 0.00340 -0.00149 -0.00346
Cl7 -0.00080 0.00034 0.00030
Cl8 0.00132 -0.00170 -0.00062
Cl9 0.00003 -0.00831 0.00331
Cl10 -0.00027 -0.00129 0.00045
Cl11 0.00157 0.00135 0.00009
Cl12 0.00106 -0.00329 -0.00325
Br1 -0.00041 0.00067 0.00034
Br2 0.00061 0.00064 -0.00067
Br3 -0.00006 0.00072 -0.00136
Br4 0.00060 -0.00058 0.00132
Br5 -0.00043 -0.00050 -0.00508
Br6 0.00030 -0.00012 0.00124
Br7 -0.00052 -0.00094 0.00016
Br8 0.00011 0.00061 0.00208
Br9 0.00333 -0.00788 0.00010
Br10 -0.00025 -0.00169 0.00157
Br11 0.00023 -0.00054 -0.00092
Br12 -0.00800 0.03714 0.00317
Sr1 0.00088 0.00016 -0.00152
Sr2 -0.00180 -0.00324 0.00152
Sr3 0.00053 -0.00059 -0.00245
Sr4 0.00056 0.00332 0.00044
Sr5 -0.00062 0.00226 0.00037
Sr6 0.00113 -0.00389 -0.00114
Sr7 -0.00056 0.00107 -0.00203
Sr8 0.00140 0.00269 0.00058
Ba1 0.00073 -0.00120 0.00181
Ba2 0.00082 -0.00411 -0.00045
Ba3 -0.00042 0.00053 0.00180
Ba4 0.00151 -0.00728 0.00006

Br12 moved by -0.00267 -0.00591 0.01353; energy -98868.064189
Cl1 0.00126 0.00333 0.00058
Cl2 0.00040 0.00062 0.00173
Cl3 -0.00344 -0.00659 0.00673
Cl4 0.00127 0.00043 0.00085
Cl5 -0.00048 -0.00055 0.00140
Cl6 -0.00443 0.00303 0.00276
Cl7 -0.00137 0.00006 0.00120
Cl8 0.00130 -0.00048 -0.00103
Cl9 0.00040 -0.00728 0.00156
Cl10 -0.00059 -0.00114 -0.00015
Cl11 0.00046 0.00019 -0.00142
Cl12 0.00045 0.00188 -0.00137
Br1 -0.00023 0.00079 0.00086
Br2 -0.00169 0.00055 0.00034
Br3 -0.00046 0.00137 0.00006
Br4 0.00115 -0.00110 0.00146
Br5 0.00143 0.00359 0.00233
Br6 0.00009 -0.00115 0.00261
Br7 -0.00062 -0.00052 0.00011
Br8 0.00067 0.00012 0.00223
Br9 0.00148 -0.00379 -0.00158
Br10 -0.00179 -0.00263 0.00111
Br11 -0.00007 0.00008 -0.00106
Br12 0.00797 0.01345 -0.03292
Sr1 -0.00014 0.00193 0.00194
Sr2 -0.00193 -0.00062 0.00481
Sr3 0.00095 0.00015 -0.00344
Sr4 0.00080 0.00122 -0.00045
Sr5 -0.00084 0.00191 -0.00031
Sr6 -0.00034 -0.00266 0.00191
Sr7 -0.00071 0.00145 -0.00278
Sr8 0.00113 0.00106 0.00187
Ba1 0.00094 -0.00121 0.00057
Ba2 -0.00095 -0.00245 0.00509
Ba3 -0.00053 -0.00050 -0.00064
Ba4 -0.00151 -0.00456 0.00304

Br12 moved by 0.00267 0.00591 -0.01353; energy -98868.064161
Cl1 -0.00250 -0.00127 0.00034
Cl2 0.00026 0.00086 -0.00243
Cl3 0.00246 0.00566 -0.00678
Cl4 -0.00081 -0.00087 -0.00196
Cl5 -0.00065 -0.00085 -0.00006
Cl6 0.00414 -0.00337 -0.00235
Cl7 0.00009 0.00026 -0.00114
Cl8 0.00097 0.00068 -0.00015
Cl9 0.00007 0.00801 -0.00180
Cl10 0.00008 -0.00065 0.00034
Cl11 0.00048 -0.00122 0.00190
Cl12 0.00082 0.00001 -0.00028
Br1 -0.00043 0.00091 -0.00012
Br2 0.00136 -0.00044 -0.00046
Br3 0.00038 0.00017 -0.00211
Br4 -0.00031 -0.00004 -0.00033
Br5 -0.00089 -0.00262 -0.00542
Br6 0.00063 0.00090 -0.00075
Br7 0.00035 -0.00034 0.00068
Br8 -0.00108 0.00102 0.00014
Br9 -0.00190 0.00160 0.00026
Br10 0.00149 -0.00068 0.00124
Br11 -0.00011 0.00114 -0.00035
Br12 -0.00647 -0.01302 0.03537
Sr1 0.00024 0.00399 -0.00600
Sr2 0.00002 0.00252 -0.00242
Sr3 -0.00066 -0.00097 0.00043
Sr4 0.00085 0.00126 0.00062
Sr5 0.00028 -0.00054 0.00232
Sr6 0.00076 0.00050 -0.00331
Sr7 -0.00030 -0.00018 -0.00021
Sr8 0.00077 -0.00065 -0.00186
Ba1 0.00103 -0.00010 0.00245
Ba2 0.00091 -0.00048 -0.00440
Ba3 -0.00031 0.00094 0.00256
Ba4 -0.00200 -0.00212 -0.00393

Sr1 moved by 0.01500 0.00000 0.00001; energy -98868.064064
Cl1 0.00284 -0.00131 -0.00111
Cl2 -0.00016 0.00073 -0.00066
Cl3 -0.00308 -0.00069 0.00058
Cl4 0.00020 0.00030 0.00011
Cl5 0.00001 -0.00071 -0.00008
Cl6 0.00360 0.00041 0.00417
Cl7 -0.00034 0.00002 0.00026
Cl8 0.00053 -0.00024 -0.00079
Cl9 0.00036 0.00090 -0.00066
Cl10 0.00857 -0.00820 0.00338
Cl11 0.01270 -0.00006 -0.00616
Cl12 -0.00027 0.00039 -0.00023
Br1 0.00033 0.00133 0.00008
Br2 -0.00064 -0.00070 -0.00103
Br3 -0.00037 0.00056 -0.00154
Br4 0.00376 -0.00059 0.00006
Br5 -0.00094 0.00035 -0.00193
Br6 0.00018 -0.00008 0.00088
Br7 0.00059 0.00040 0.00136
Br8 -0.00078 0.00018 0.00165
Br9 0.00412 0.00232 -0.00031
Br10 0.00242 -0.00166 0.00157
Br11 -0.00068 0.00088 -0.00081
Br12 0.00346 -0.00031 0.00144
Sr1 -0.05194 0.01150 0.00068
Sr2 0.00821 0.00015 0.00112
Sr3 0.00037 -0.00172 0.00302
Sr4 0.00068 0.00212 0.00235
Sr5 0.00073 0.00190 -0.00083
Sr6 0.00038 -0.00264 0.00326
Sr7 -0.00016 0.00021 -0.00268
Sr8 -0.00215 -0.00370 -0.00021
Ba1 -0.00070 -0.00141 -0.00250
Ba2 0.00608 -0.00314 -0.00432
Ba3 -0.00272 0.00126 0.00153
Ba4 0.00481 0.00125 -0.00165

Sr1 moved by -0.01500 0.00000 -0.00001; energy -98868.064058
Cl1 -0.00413 0.00330 0.00196
Cl2 0.00082 0.00073 -0.00005
Cl3 0.00201 -0.00043 -0.00042
Cl4 0.00027 -0.00074 -0.00122
Cl5 -0.00115 -0.00069 0.00142
Cl6 -0.00389 -0.00080 -0.00380
Cl7 -0.00092 0.00031 -0.00021
Cl8 0.00174 0.00044 -0.00038
Cl9 0.00011 0.00000 0.00039
Cl10 -0.00938 0.00690 -0.00337
Cl11 -0.01277 -0.00100 0.00730
Cl12 0.00155 0.00150 -0.00143
Br1 -0.00099 0.00035 0.00065
Br2 0.00006 0.00072 0.00079
Br3 0.00027 0.00098 -0.00050
Br4 -0.00292 -0.00054 0.00102
Br5 0.00147 0.00056 -0.00120
Br6 0.00054 -0.00018 0.00098
Br7 -0.00087 -0.00127 -0.00057
Br8 0.00036 0.00097 0.00070
Br9 -0.00442 -0.00429 -0.00101
Br10 -0.00270 -0.00165 0.00079
Br11 0.00049 0.00035 -0.00060
Br12 -0.00132 0.00047 0.00124
Sr1 0.05289 -0.00590 -0.00516
Sr2 -0.01021 0.00169 0.00126
Sr3 -0.00004 0.00092 -0.00604
Sr4 0.00097 0.00032 -0.00219
Sr5 -0.00133 -0.00053 0.00287
Sr6 0.00018 0.00069 -0.00531
Sr7 -0.00084 0.00107 -0.00030
Sr8 0.00403 0.00414 0.00020
Ba1 0.00269 0.00011 0.00552
Ba2 -0.00617 0.00028 0.00550
Ba3 0.00191 -0.00081 0.00041
Ba4 -0.00834 -0.00799 0.00077

Sr1 moved by -0.00334 0.01462 0.00000; energy -98868.064085
Cl1 -0.00484 0.01295 0.00670
Cl2 0.00039 0.00020 0.00007
Cl3 0.00009 0.00115 0.00099
Cl4 0.00044 -0.00017 -0.00199
Cl5 -0.00066 -0.00010 0.00045
Cl6 -0.00006 0.00369 0.00345
Cl7 -0.00066 0.00091 0.00117
Cl8 0.00007 -0.00189 -0.00143
Cl9 0.00086 -0.00162 -0.00012
Cl10 -0.01071 0.01362 -0.00493
Cl11 -0.00137 0.00315 0.00141
Cl12 0.00158 -0.00164 -0.00082
Br1 -0.00027 -0.00094 0.00111
Br2 -0.00101 0.00247 -0.00093
Br3 -0.00027 0.00041 -0.00161
Br4 -0.00031 0.00244 -0.00037
Br5 0.00016 0.00089 -0.00191
Br6 0.00051 -0.00014 0.00093
Br7 0.00060 -0.00224 -0.00122
Br8 -0.00035 0.00079 0.00169
Br9 0.00139 0.00591 -0.00017
Br10 -0.00116 -0.00361 0.00422
Br11 -0.00054 -0.00215 -0.00037
Br12 0.00011 0.00303 0.00134
Sr1 0.02025 -0.04884 -0.00785
Sr2 -0.00339 -0.00134 0.00375
Sr3 -0.00140 -0.00207 -0.00675
Sr4 0.00143 0.00276 0.00328
Sr5 0.00068 0.00257 -0.00203
Sr6 -0.00106 -0.00236 -0.00487
Sr7 0.00016 0.00255 -0.00395
Sr8 -0.00098 0.01292 -0.00023
Ba1 0.00062 -0.00122 0.00285
Ba2 -0.00350 -0.00354 0.00471
Ba3 0.00195 0.00250 0.00465
Ba4 0.00126 -0.00102 -0.00123

Sr1 moved by 0.00334 -0.01462 0.00000; energy -98868.064000
Cl1 0.00388 -0.01193 -0.00648
Cl2 0.00027 0.00127 -0.00078
Cl3 -0.00115 -0.00225 -0.00084
Cl4 0.00003 -0.00025 0.00090
Cl5 -0.00047 -0.00130 0.00089
Cl6 -0.00017 -0.00411 -0.00307
Cl7 -0.00060 -0.00059 -0.00112
Cl8 0.00222 0.00209 0.00026
Cl9 -0.00041 0.00250 -0.00016
Cl10 0.00935 -0.01440 0.00468
Cl11 0.00239 -0.00417 -0.00094
Cl12 -0.00032 0.00351 -0.00085
Br1 -0.00039 0.00263 -0.00036
Br2 0.00065 -0.00237 0.00080
Br3 0.00017 0.00114 -0.00043
Br4 0.00115 -0.00360 0.00150
Br5 0.00037 0.00003 -0.00120
Br6 0.00020 -0.00011 0.00092
Br7 -0.00086 0.00138 0.00198
Br8 -0.00007 0.00036 0.00068
Br9 -0.00155 -0.00764 -0.00114
Br10 0.00089 0.00013 -0.00178
Br11 0.00037 0.00339 -0.00104
Br12 0.00143 -0.00273 0.00122
Sr1 -0.02003 0.05461 0.00482
Sr2 0.00140 0.00307 -0.00135
Sr3 0.00171 0.00123 0.00372
Sr4 0.00023 -0.00033 -0.00310
Sr5 -0.00126 -0.00119 0.00405
Sr6 0.00167 0.00046 0.00279
Sr7 -0.00118 -0.00129 0.00100
Sr8 0.00289 -0.01251 0.00022
Ba1 0.00136 -0.00010 0.00010
Ba2 0.00345 0.00074 -0.00346
Ba3 -0.00281 -0.00205 -0.00274
Ba4 -0.00482 -0.00558 0.00033

Sr1 moved by -0.00267 -0.00591 0.01353; energy -98868.063993
Cl1 -0.00169 0.00138 0.00432
Cl2 0.00006 0.00107 -0.00177
Cl3 0.00004 -0.00050 0.00054
Cl4 0.00043 -0.00171 -0.00231
Cl5 -0.00148 -0.00175 -0.00113
Cl6 0.00291 0.00143 0.01754
Cl7 0.00002 0.00175 -0.00360
Cl8 0.00211 0.00111 -0.00027
Cl9 -0.00041 0.00154 0.00049
Cl10 0.00399 -0.00755 0.00600
Cl11 -0.00825 -0.00247 0.00815
Cl12 0.00103 0.00130 -0.00003
Br1 -0.00055 0.00212 -0.00110
Br2 -0.00129 -0.00184 0.00242
Br3 -0.00027 0.00032 -0.00312
Br4 -0.00069 -0.00200 0.00528
Br5 -0.00031 -0.00014 -0.00258
Br6 0.00053 0.00011 -0.00073
Br7 0.00012 -0.00098 0.00097
Br8 0.00004 0.00143 -0.00060
Br9 -0.00182 -0.00464 0.00274
Br10 0.00013 0.00116 0.00070
Br11 -0.00032 0.00148 0.00022
Br12 0.00133 -0.00115 0.00528
Sr1 0.00874 0.01594 -0.05629
Sr2 -0.00259 0.00444 -0.00360
Sr3 0.00475 -0.00206 0.00356
Sr4 0.00241 0.00531 0.00042
Sr5 -0.00264 -0.00361 0.00290
Sr6 0.00484 -0.00413 0.00367
Sr7 -0.00175 -0.00039 0.00574
Sr8 0.00223 -0.00345 -0.00444
Ba1 -0.00196 0.00019 0.00896
Ba2 -0.00417 0.00219 0.00190
Ba3 0.00061 0.00178 0.00323
Ba4 -0.00614 -0.00767 -0.00348

Sr1 moved by 0.00267 0.00591 -0.01353; energy -98868.064085
Cl1 0.00040 0.00066 -0.00343
Cl2 0.00060 0.00039 0.00105
Cl3 -0.00113 -0.00060 -0.00041
Cl4 0.00004 0.00130 0.00120
Cl5 0.00036 0.00036 0.00247
Cl6 -0.00291 -0.00152 -0.01614
Cl7 -0.00128 -0.00143 0.00365
Cl8 0.00017 -0.00090 -0.00090
Cl9 0.00087 -0.00066 -0.00075
Cl10 -0.00468 0.00597 -0.00585
Cl11 0.00872 0.00146 -0.00738
Cl12 0.00025 0.00056 -0.00164
Br1 -0.00010 -0.00044 0.00182
Br2 0.00091 0.00195 -0.00257
Br3 0.00017 0.00122 0.00107
Br4 0.00173 0.00106 -0.00499
Br5 0.00082 0.00106 -0.00053
Br6 0.00018 -0.00035 0.00258
Br7 -0.00039 0.00012 -0.00017
Br8 -0.00045 -0.00028 0.00297
Br9 0.00145 0.00254 -0.00406
Br10 -0.00042 -0.00462 0.00181
Br11 0.00014 -0.00025 -0.00164
Br12 0.00010 0.00149 -0.00272
Sr1 -0.00834 -0.01067 0.05160
Sr2 0.00060 -0.00268 0.00596
Sr3 -0.00450 0.00125 -0.00657
Sr4 -0.00075 -0.00283 -0.00026
Sr5 0.00208 0.00503 -0.00084
Sr6 -0.00418 0.00217 -0.00573
Sr7 0.00074 0.00164 -0.00874
Sr8 -0.00032 0.00386 0.00440
Ba1 0.00390 -0.00148 -0.00593
Ba2 0.00413 -0.00507 -0.00062
Ba3 -0.00145 -0.00132 -0.00126
Ba4 0.00258 0.00103 0.00255

Sr2 moved by 0.01500 0.00000 0.00001; energy -98868.064076
Cl1 -0.00119 0.00074 0.00026
Cl2 0.00062 0.00065 -0.00015
Cl3 0.00311 -0.00018 0.00374
Cl4 0.00073 -0.00032 -0.00133
Cl5 -0.00074 -0.00024 0.00149
Cl6 -0.00247 -0.00040 0.00069
Cl7 -0.00110 0.00023 -0.00028
Cl8 0.00522 -0.00285 -0.00291
Cl9 -0.00081 0.00007 0.00047
Cl10 0.00855 -0.00049 -0.00455
Cl11 0.01094 -0.01027 0.00391
Cl12 0.00089 0.00176 -0.00136
Br1 -0.00088 0.00028 0.00093
Br2 0.00052 0.00090 0.00090
Br3 -0.00035 0.00079 -0.00121
Br4 -0.00094 -0.00061 0.00033
Br5 0.00339 0.00032 -0.00165
Br6 -0.00016 -0.00053 0.00017
Br7 -0.00049 -0.00092 -0.00055
Br8 0.00038 0.00105 0.00101
Br9 0.00180 -0.00172 -0.00077
Br10 -0.00055 -0.00164 0.00107
Br11 0.00283 0.00101 -0.00053
Br12 0.00405 0.00181 0.00161
Sr1 0.00927 0.00256 -0.00215
Sr2 -0.04952 0.01458 0.00118
Sr3 -0.00157 -0.00121 -0.00513
Sr4 0.00668 -0.00028 -0.00418
Sr5 0.00004 -0.00079 0.00544
Sr6 0.00145 0.00033 -0.00266
Sr7 -0.00311 0.00143 -0.00118
Sr8 0.00737 0.00439 -0.00122
Ba1 0.00128 -0.00220 0.00653
Ba2 -0.00015 -0.00055 0.00290
Ba3 -0.00020 -0.00018 -0.00037
Ba4 -0.00490 -0.00754 -0.00043

Sr2 moved by -0.01500 0.00000 -0.00001; energy -98868.064109
Cl1 -0.00009 0.00130 0.00061
Cl2 0.00003 0.00082 -0.00056
Cl3 -0.00414 -0.00092 -0.00356
Cl4 -0.00025 -0.00011 0.00022
Cl5 -0.00039 -0.00115 -0.00014
Cl6 0.00222 0.00005 -0.00030
Cl7 -0.00016 0.00010 0.00034
Cl8 -0.00293 0.00310 0.00177
Cl9 0.00127 0.00079 -0.00075
Cl10 -0.00823 -0.00126 0.00421
Cl11 -0.00959 0.00869 -0.00324
Cl12 0.00038 0.00009 -0.00030
Br1 0.00023 0.00140 -0.00019
Br2 -0.00087 -0.00078 -0.00101
Br3 0.00025 0.00075 -0.00085
Br4 0.00178 -0.00054 0.00081
Br5 -0.00288 0.00058 -0.00141
Br6 0.00087 0.00028 0.00167
Br7 0.00046 0.00014 0.00147
Br8 -0.00081 0.00011 0.00136
Br9 -0.00295 -0.00030 -0.00068
Br10 0.00029 -0.00167 0.00128
Br11 -0.00300 0.00021 -0.00090
Br12 -0.00273 -0.00164 0.00093
Sr1 -0.00915 0.00328 -0.00193
Sr2 0.04689 -0.01243 0.00143
Sr3 0.00184 0.00038 0.00210
Sr4 -0.00502 0.00278 0.00441
Sr5 -0.00058 0.00217 -0.00344
Sr6 -0.00082 -0.00227 0.00059
Sr7 0.00207 -0.00017 -0.00182
Sr8 -0.00547 -0.00390 0.00119
Ba1 0.00066 0.00088 -0.00350
Ba2 0.00008 -0.00225 -0.00164
Ba3 -0.00065 0.00062 0.00230
Ba4 0.00140 0.00088 -0.00046

Sr2 moved by -0.00334 0.01462 0.00000; energy -98868.064015
Cl1 -0.00178 -0.00119 -0.00025
Cl2 0.00033 0.00151 0.00060
Cl3 -0.00072 0.00297 0.00346
Cl4 -0.00015 0.00050 -0.00088
Cl5 -0.00013 -0.00096 -0.00120
Cl6 0.00043 0.00153 0.00100
Cl7 -0.00058 -0.00041 0.00036
Cl8 -0.00428 0.01401 0.00847
Cl9 0.00112 -0.00197 -0.00001
Cl10 -0.00120 0.00313 0.00097
Cl11 -0.01116 0.01483 -0.00481
Cl12 0.00134 -0.00079 -0.00077
Br1 -0.00055 0.00110 0.00090
Br2 0.00031 -0.00152 -0.00151
Br3 0.00022 0.00080 -0.00087
Br4 0.00031 -0.00013 0.00025
Br5 -0.00063 0.00345 -0.00184
Br6 0.00028 -0.00046 0.00031
Br7 -0.00119 0.00209 -0.00043
Br8 -0.00005 -0.00099 0.00178
Br9 -0.00085 0.00200 -0.00039
Br10 -0.00067 -0.00427 0.00142
Br11 -0.00059 0.00242 -0.00039
Br12 0.00094 0.00416 0.00170
Sr1 -0.00274 0.00068 0.00064
Sr2 0.02274 -0.05605 -0.00431
Sr3 -0.00027 -0.00082 -0.00011
Sr4 -0.00233 -0.00105 0.00368
Sr5 -0.00157 -0.00093 -0.00278
Sr6 0.00119 0.00100 -0.00378
Sr7 0.00206 0.00305 0.00215
Sr8 0.00398 0.00203 -0.00076
Ba1 -0.00079 -0.00207 -0.00428
Ba2 0.00075 0.00032 0.00381
Ba3 0.00014 0.00206 -0.00167
Ba4 -0.00390 0.00996 -0.00043

Sr2 moved by 0.00334 -0.01462 0.00000; energy -98868.063981
Cl1 0.00049 0.00322 0.00113
Cl2 0.00033 -0.00003 -0.00131
Cl3 -0.00037 -0.00404 -0.00330
Cl4 0.00062 -0.00093 -0.00022
Cl5 -0.00100 -0.00045 0.00252
Cl6 -0.00068 -0.00191 -0.00061
Cl7 -0.00069 0.00074 -0.00031
Cl8 0.00621 -0.01287 -0.00891
Cl9 -0.00063 0.00286 -0.00026
Cl10 0.00067 -0.00491 -0.00078
Cl11 0.01313 -0.01696 0.00573
Cl12 -0.00005 0.00267 -0.00089
Br1 -0.00011 0.00060 -0.00017
Br2 -0.00068 0.00163 0.00142
Br3 -0.00031 0.00074 -0.00118
Br4 0.00053 -0.00102 0.00087
Br5 0.00116 -0.00253 -0.00126
Br6 0.00044 0.00021 0.00154
Br7 0.00093 -0.00294 0.00124
Br8 -0.00037 0.00214 0.00057
Br9 0.00031 -0.00415 -0.00095
Br10 0.00039 0.00097 0.00093
Br11 0.00044 -0.00083 -0.00125
Br12 0.00030 -0.00420 0.00083
Sr1 0.00286 0.00528 -0.00473
Sr2 -0.02504 0.05790 0.00569
Sr3 0.00055 0.00001 -0.00285
Sr4 0.00395 0.00350 -0.00352
Sr5 0.00099 0.00227 0.00482
Sr6 -0.00058 -0.00295 0.00171
Sr7 -0.00304 -0.00179 -0.00511
Sr8 -0.00205 -0.00167 0.00076
Ba1 0.00274 0.00079 0.00732
Ba2 -0.00084 -0.00312 -0.00257
Ba3 -0.00097 -0.00162 0.00358
Ba4 0.00036 -0.01661 -0.00046

Sr2 moved by -0.00267 -0.00591 0.01353; energy -98868.064059
Cl1 0.00025 0.00222 0.00078
Cl2 0.00083 0.00222 -0.00400
Cl3 0.00194 0.00102 0.01646
Cl4 -0.00044 -0.00115 -0.00231
Cl5 -0.00044 -0.00183 -0.00102
Cl6 0.00053 -0.00017 0.00085
Cl7 -0.00094 0.00058 -0.00136
Cl8 -0.00059 0.00222 0.00429
Cl9 0.00051 0.00060 0.00068
Cl10 -0.00546 -0.00281 0.00638
Cl11 0.00543 -0.00798 0.00582
Cl12 -0.00004 0.00183 -0.00010
Br1 0.00000 0.00176 -0.00161
Br2 0.00015 -0.00085 0.00049
Br3 0.00015 0.00090 -0.00273
Br4 0.00011 -0.00122 -0.00043
Br5 -0.00048 -0.00076 0.00116
Br6 0.00020 -0.00051 -0.00091
Br7 -0.00138 -0.00214 0.00307
Br8 -0.00041 0.00152 -0.00004
Br9 0.00024 -0.00231 0.00339
Br10 -0.00018 -0.00094 0.00206
Br11 -0.00045 -0.00002 0.00147
Br12 -0.00032 -0.00232 0.00450
Sr1 -0.00134 0.00634 -0.00685
Sr2 0.00204 0.01581 -0.05200
Sr3 -0.00259 0.00053 0.00552
Sr4 -0.00303 0.00440 0.00111
Sr5 0.00438 -0.00223 0.00559
Sr6 -0.00181 -0.00500 0.00078
Sr7 0.00073 0.00204 0.00079
Sr8 -0.00344 -0.00372 -0.00320
Ba1 0.00591 -0.00260 0.00726
Ba2 0.00152 0.00261 0.00103
Ba3 -0.00140 -0.00088 0.00833
Ba4 -0.00017 -0.00718 -0.00525

Sr2 moved by 0.00267 0.00591 -0.01353; energy -98868.064029
Cl1 -0.00154 -0.00020 0.00008
Cl2 -0.00018 -0.00075 0.00330
Cl3 -0.00325 -0.00242 -0.01732
Cl4 0.00091 0.00071 0.00120
Cl5 -0.00069 0.00043 0.00237
Cl6 -0.00075 -0.00021 -0.00043
Cl7 -0.00032 -0.00025 0.00142
Cl8 0.00287 -0.00198 -0.00546
Cl9 -0.00004 0.00029 -0.00094
Cl10 0.00539 0.00103 -0.00648
Cl11 -0.00425 0.00678 -0.00533
Cl12 0.00132 0.00004 -0.00159
Br1 -0.00067 -0.00007 0.00234
Br2 -0.00051 0.00096 -0.00061
Br3 -0.00024 0.00064 0.00068
Br4 0.00074 0.00007 0.00155
Br5 0.00081 0.00148 -0.00359
Br6 0.00053 0.00026 0.00277
Br7 0.00113 0.00128 -0.00224
Br8 -0.00002 -0.00035 0.00241
Br9 -0.00066 0.00012 -0.00474
Br10 -0.00009 -0.00236 0.00029
Br11 0.00031 0.00163 -0.00317
Br12 0.00169 0.00257 -0.00196
Sr1 0.00145 -0.00041 0.00280
Sr2 -0.00427 -0.01370 0.05522
Sr3 0.00292 -0.00137 -0.00854
Sr4 0.00465 -0.00188 -0.00098
Sr5 -0.00501 0.00362 -0.00357
Sr6 0.00240 0.00301 -0.00289
Sr7 -0.00174 -0.00079 -0.00381
Sr8 0.00539 0.00412 0.00323
Ba1 -0.00388 0.00127 -0.00424
Ba2 -0.00161 -0.00544 0.00023
Ba3 0.00057 0.00135 -0.00638
Ba4 -0.00337 0.00053 0.00438

Sr3 moved by 0.01500 0.00000 0.00001; energy -98868.064078
Cl1 -0.00048 0.00156 -0.00007
Cl2 0.01005 -0.00759 0.00336
Cl3 0.00945 -0.00018 -0.00526
Cl4 -0.00070 -0.00042 0.00002
Cl5 0.00335 -0.00305 -0.00121
Cl6 -0.00061 -0.00013 -0.00011
Cl7 -0.00326 -0.00015 0.00067
Cl8 0.00095 0.00058 0.00015
Cl9 0.00075 0.00041 -0.00089
Cl10 0.00348 -0.00056 0.00312
Cl11 0.00090 -0.00053 0.00041
Cl12 0.00003 0.00061 -0.00103
Br1 0.00379 0.00373 0.00080
Br2 0.00260 0.00037 0.00016
Br3 -0.00051 0.00091 -0.00109
Br4 0.00407 -0.00162 0.00050
Br5 0.00083 0.00098 -0.00188
Br6 -0.00096 -0.00125 -0.00085
Br7 -0.00061 -0.00086 -0.00036
Br8 0.00289 0.00042 0.00109
Br9 -0.00156 -0.00116 -0.00095
Br10 -0.00042 -0.00157 0.00102
Br11 0.00069 0.00150 0.00021
Br12 0.00015 -0.00034 0.00183
Sr1 0.00024 0.00141 0.00248
Sr2 -0.00268 0.00008 -0.00255
Sr3 -0.05018 0.01028 0.00082
Sr4 -0.00159 0.00205 0.00040
Sr5 0.00912 0.00028 0.00088
Sr6 0.00060 -0.00221 0.00354
Sr7 0.00503 -0.00081 -0.00577
Sr8 0.00085 0.00105 0.00226
Ba1 0.00203 0.00066 -0.00026
Ba2 0.00668 0.00317 -0.00065
Ba3 -0.00353 -0.00385 0.00080
Ba4 -0.00146 -0.00373 -0.00159

Sr3 moved by -0.01500 0.00000 -0.00001; energy -98868.064070
Cl1 -0.00079 0.00049 0.00093
Cl2 -0.00976 0.00959 -0.00427
Cl3 -0.01143 -0.00094 0.00599
Cl4 0.00118 0.00001 -0.00111
Cl5 -0.00450 0.00162 0.00252
Cl6 0.00037 -0.00025 0.00052
Cl7 0.00200 0.00046 -0.00060
Cl8 0.00132 -0.00038 -0.00133
Cl9 -0.00029 0.00047 0.00063
Cl10 -0.00402 -0.00123 -0.00297
Cl11 0.00010 -0.00048 0.00009
Cl12 0.00124 0.00126 -0.00065
Br1 -0.00434 -0.00184 -0.00005
Br2 -0.00296 -0.00026 -0.00027
Br3 0.00041 0.00064 -0.00096
Br4 -0.00247 0.00029 0.00076
Br5 -0.00032 -0.00007 -0.00124
Br6 0.00149 0.00094 0.00262
Br7 0.00034 0.00001 0.00117
Br8 -0.00331 0.00074 0.00123
Br9 0.00114 -0.00103 -0.00040
Br10 0.00015 -0.00173 0.00134
Br11 -0.00087 -0.00030 -0.00163
Br12 0.00128 0.00069 0.00071
Sr1 -0.00017 0.00451 -0.00650
Sr2 0.00073 0.00170 0.00494
Sr3 0.05114 -0.01151 -0.00421
Sr4 0.00327 0.00042 -0.00023
Sr5 -0.00972 0.00117 0.00117
Sr6 0.00003 0.00028 -0.00565
Sr7 -0.00605 0.00204 0.00271
Sr8 0.00104 -0.00066 -0.00227
Ba1 -0.00009 -0.00197 0.00325
Ba2 -0.00677 -0.00608 0.00193
Ba3 0.00268 0.00432 0.00113
Ba4 -0.00206 -0.00290 0.00070

Sr3 moved by -0.00334 0.01462 0.00000; energy -98868.064010
Cl1 0.00003 -0.00099 0.00049
Cl2 -0.01129 0.01564 -0.00597
Cl3 -0.00212 0.00311 0.00111
Cl4 0.00114 -0.00260 -0.00047
Cl5 -0.00511 0.01117 0.00793
Cl6 -0.00011 -0.00065 0.00066
Cl7 0.00022 0.00205 0.00087
Cl8 0.00157 -0.00015 -0.00240
Cl9 -0.00001 0.00102 -0.00045
Cl10 -0.00041 0.00287 0.00292
Cl11 0.00044 0.00040 0.00138
Cl12 -0.00049 -0.00116 -0.00168
Br1 0.00098 0.00691 0.00088
Br2 -0.00082 0.00075 0.00063
Br3 -0.00055 -0.00183 -0.00074
Br4 -0.00044 0.00250 0.00077
Br5 0.00034 -0.00121 -0.00087
Br6 -0.00094 0.00224 -0.00012
Br7 -0.00024 -0.00080 -0.00019
Br8 -0.00115 0.00332 0.00087
Br9 -0.00032 -0.00068 -0.00097
Br10 0.00001 -0.00159 0.00128
Br11 0.00050 -0.00097 -0.00218
Br12 0.00058 0.00040 0.00176
Sr1 -0.00127 0.00138 -0.00592
Sr2 -0.00137 0.00047 0.00262
Sr3 0.02215 -0.05529 -0.00477
Sr4 0.00327 0.00361 0.00366
Sr5 -0.00289 -0.00167 0.00363
Sr6 -0.00120 -0.00263 -0.00632
Sr7 -0.00358 -0.00160 0.00209
Sr8 0.00162 0.00180 0.00311
Ba1 0.00196 0.00141 -0.00146
Ba2 0.00326 0.00085 -0.00027
Ba3 -0.00260 0.01339 0.00100
Ba4 -0.00115 -0.00147 -0.00289

Sr3 moved by 0.00334 -0.01462 0.00000; energy -98868.064024
Cl1 -0.00132 0.00302 0.00037
Cl2 0.01105 -0.01318 0.00481
Cl3 0.00106 -0.00422 -0.00098
Cl4 -0.00069 0.00217 -0.00063
Cl5 0.00428 -0.01348 -0.00728
Cl6 -0.00013 0.00027 -0.00025
Cl7 -0.00147 -0.00172 -0.00080
Cl8 0.00070 0.00035 0.00124
Cl9 0.00048 -0.00014 0.00018
Cl10 -0.00008 -0.00467 -0.00275
Cl11 0.00055 -0.00143 -0.00089
Cl12 0.00177 0.00303 0.00001
Br1 -0.00140 -0.00478 -0.00012
Br2 0.00045 -0.00099 -0.00055
Br3 0.00047 0.00338 -0.00131
Br4 0.00140 -0.00368 0.00037
Br5 0.00018 0.00212 -0.00223
Br6 0.00165 -0.00251 0.00196
Br7 -0.00004 -0.00005 0.00100
Br8 0.00072 -0.00218 0.00148
Br9 -0.00010 -0.00150 -0.00036
Br10 -0.00028 -0.00171 0.00107
Br11 -0.00067 0.00219 0.00073
Br12 0.00085 -0.00007 0.00079
Sr1 0.00139 0.00458 0.00186
Sr2 -0.00059 0.00129 -0.00029
Sr3 -0.02163 0.05440 0.00273
Sr4 -0.00164 -0.00114 -0.00353
Sr5 0.00229 0.00301 -0.00156
Sr6 0.00181 0.00066 0.00421
Sr7 0.00261 0.00288 -0.00509
Sr8 0.00029 -0.00142 -0.00310
Ba1 0.00001 -0.00272 0.00444
Ba2 -0.00338 -0.00363 0.00153
Ba3 0.00178 -0.01294 0.00093
Ba4 -0.00239 -0.00518 0.00202

Sr3 moved by -0.00267 -0.00591 0.01353; energy -98868.064036
Cl1 -0.00131 0.00211 0.00099
Cl2 0.00511 -0.00628 0.00587
Cl3 -0.00778 -0.00246 0.00763
Cl4 0.00062 0.00000 0.00042
Cl5 -0.00217 0.00085 0.00526
Cl6 -0.00033 0.00016 -0.00124
Cl7 -0.00020 0.00016 0.00048
Cl8 0.00130 -0.00109 -0.00228
Cl9 -0.00053 -0.00054 -0.00188
Cl10 0.00181 -0.00002 0.01410
Cl11 0.00103 0.00088 -0.00316
Cl12 0.00151 0.00196 -0.00055
Br1 -0.00166 -0.00219 0.00351
Br2 -0.00033 -0.00016 0.00211
Br3 -0.00016 0.00155 -0.00006
Br4 0.00089 -0.00186 0.00444
Br5 0.00009 0.00147 -0.00279
Br6 -0.00106 -0.00195 0.00325
Br7 -0.00031 -0.00077 -0.00167
Br8 -0.00079 -0.00053 0.00358
Br9 -0.00063 -0.00168 -0.00180
Br10 0.00010 -0.00152 -0.00042
Br11 0.00028 -0.00038 -0.00023
Br12 0.00096 0.00110 -0.00061
Sr1 0.00465 0.00011 0.00251
Sr2 -0.00365 0.00180 0.00823
Sr3 0.00733 0.01570 -0.05232
Sr4 0.00200 0.00265 0.00244
Sr5 -0.00185 0.00422 -0.00390
Sr6 0.00475 -0.00252 0.00404
Sr7 -0.00423 0.00381 -0.00038
Sr8 0.00252 0.00419 0.00041
Ba1 -0.00130 -0.00486 0.00354
Ba2 -0.00478 -0.00585 -0.00248
Ba3 0.00105 -0.00372 -0.00394
Ba4 -0.00296 -0.00433 0.00688

Sr3 moved by 0.00267 0.00591 -0.01353; energy -98868.064075
Cl1 0.00002 -0.00007 -0.00011
Cl2 -0.00466 0.00795 -0.00661
Cl3 0.00621 0.00136 -0.00719
Cl4 -0.00015 -0.00044 -0.00153
Cl5 0.00104 -0.00229 -0.00392
Cl6 0.00009 -0.00055 0.00164
Cl7 -0.00107 0.00017 -0.00044
Cl8 0.00097 0.00130 0.00111
Cl9 0.00101 0.00144 0.00162
Cl10 -0.00211 -0.00151 -0.01309
Cl11 -0.00004 -0.00191 0.00365
Cl12 -0.00024 -0.00008 -0.00112
Br1 0.00105 0.00397 -0.00277
Br2 -0.00005 -0.00008 -0.00198
Br3 0.00007 -0.00001 -0.00199
Br4 -0.00005 0.00071 -0.00330
Br5 0.00044 -0.00057 -0.00033
Br6 0.00175 0.00170 -0.00143
Br7 0.00004 -0.00009 0.00246
Br8 0.00054 0.00187 -0.00193
Br9 0.00020 -0.00050 0.00047
Br10 -0.00037 -0.00178 0.00277
Br11 -0.00046 0.00160 -0.00118
Br12 0.00048 -0.00077 0.00316
Sr1 -0.00449 0.00580 -0.00655
Sr2 0.00164 -0.00001 -0.00583
Sr3 -0.00667 -0.01688 0.04865
Sr4 -0.00034 -0.00018 -0.00225
Sr5 0.00125 -0.00285 0.00592
Sr6 -0.00420 0.00059 -0.00613
Sr7 0.00326 -0.00259 -0.00258
Sr8 -0.00062 -0.00377 -0.00041
Ba1 0.00328 0.00360 -0.00052
Ba2 0.00465 0.00302 0.00371
Ba3 -0.00188 0.00416 0.00584
Ba4 -0.00057 -0.00233 -0.00780

Sr4 moved by 0.01500 0.00000 0.00001; energy -98868.064089
Cl1 -0.00105 0.00109 0.00013
Cl2 0.00143 0.00168 -0.00053
Cl3 -0.00024 -0.00020 0.00084
Cl4 -0.00208 -0.00045 -0.00012
Cl5 0.00761 0.00197 0.00737
Cl6 0.00318 0.00194 0.00077
Cl7 -0.00132 -0.00006 0.00017
Cl8 0.01279 0.00425 -0.00519
Cl9 0.00392 -0.00223 0.00189
Cl10 -0.00039 -0.00149 -0.00119
Cl11 -0.00080 -0.00135 0.00011
Cl12 0.00092 0.00085 -0.00058
Br1 -0.00082 0.00079 0.00017
Br2 0.00036 0.00012 -0.00068
Br3 0.00313 0.00105 -0.00102
Br4 -0.00047 -0.00074 0.00016
Br5 0.00131 0.00085 -0.00174
Br6 0.00407 -0.00178 -0.00028
Br7 0.00159 -0.00008 0.00050
Br8 -0.00019 -0.00017 0.00116
Br9 0.00269 -0.00129 -0.00059
Br10 -0.00148 -0.00176 0.00100
Br11 -0.00066 0.00057 0.00001
Br12 0.00138 0.00060 0.00156
Sr1 -0.00008 0.00355 -0.00004
Sr2 0.00486 -0.00102 -0.00278
Sr3 -0.00228 0.00156 0.00019
Sr4 -0.04967 -0.00593 -0.00469
Sr5 0.00002 0.00142 0.00008
Sr6 -0.00269 -0.00398 -0.00127
Sr7 0.00874 0.00140 -0.00095
Sr8 0.00118 -0.00169 0.00439
Ba1 0.00776 0.00409 -0.00007
Ba2 0.00080 -0.00120 -0.00154
Ba3 -0.00019 -0.00238 0.00540
Ba4 -0.00332 0.00001 -0.00264

Sr4 moved by -0.01500 0.00000 -0.00001; energy -98868.064068
Cl1 -0.00023 0.00094 0.00074
Cl2 -0.00077 -0.00021 -0.00019
Cl3 -0.00082 -0.00091 -0.00070
Cl4 0.00255 0.00002 -0.00101
Cl5 -0.00847 -0.00315 -0.00563
Cl6 -0.00342 -0.00237 -0.00039
Cl7 0.00005 0.00038 -0.00012
Cl8 -0.00951 -0.00364 0.00358
Cl9 -0.00341 0.00310 -0.00215
Cl10 -0.00012 -0.00028 0.00138
Cl11 0.00179 0.00034 0.00039
Cl12 0.00035 0.00102 -0.00109
Br1 0.00015 0.00090 0.00056
Br2 -0.00071 -0.00002 0.00056
Br3 -0.00323 0.00046 -0.00098
Br4 0.00131 -0.00041 0.00096
Br5 -0.00053 -0.00012 -0.00136
Br6 -0.00346 0.00166 0.00226
Br7 -0.00256 -0.00080 0.00008
Br8 -0.00023 0.00132 0.00120
Br9 -0.00311 -0.00090 -0.00076
Br10 0.00120 -0.00156 0.00136
Br11 0.00048 0.00065 -0.00142
Br12 0.00006 -0.00025 0.00099
Sr1 0.00021 0.00238 -0.00401
Sr2 -0.00684 0.00275 0.00508
Sr3 0.00258 -0.00238 -0.00318
Sr4 0.05055 0.00796 0.00493
Sr5 -0.00061 -0.00004 0.00197
Sr6 0.00327 0.00202 -0.00083
Sr7 -0.00973 -0.00008 -0.00199
Sr8 0.00076 0.00213 -0.00443
Ba1 -0.00579 -0.00547 0.00310
Ba2 -0.00087 -0.00163 0.00280
Ba3 -0.00067 0.00282 -0.00344
Ba4 -0.00023 -0.00664 0.00172

Sr4 moved by -0.00334 0.01462 0.00000; energy -98868.064065
Cl1 -0.00030 0.00056 0.00072
Cl2 0.00056 -0.00127 -0.00006
Cl3 -0.00037 -0.00119 -0.00116
Cl4 0.00056 0.00214 -0.00038
Cl5 0.00102 0.00363 0.00333
Cl6 0.00252 0.01054 0.00185
Cl7 -0.00031 -0.00265 0.00040
Cl8 0.00198 0.00419 -0.00082
Cl9 -0.00369 0.01625 -0.00840
Cl10 -0.00056 -0.00031 -0.00007
Cl11 -0.00013 -0.00154 -0.00089
Cl12 0.00003 0.00152 0.00138
Br1 -0.00055 0.00035 0.00097
Br2 -0.00025 0.00035 -0.00021
Br3 -0.00029 0.00353 -0.00103
Br4 0.00052 -0.00087 -0.00032
Br5 0.00126 0.00170 -0.00144
Br6 -0.00159 0.00504 0.00266
Br7 -0.00121 0.00286 -0.00037
Br8 -0.00101 -0.00186 0.00070
Br9 -0.00078 0.00144 -0.00166
Br10 0.00065 -0.00345 0.00139
Br11 0.00008 0.00074 -0.00004
Br12 0.00153 -0.00178 0.00058
Sr1 0.00096 0.00458 0.00284
Sr2 -0.00378 -0.00128 0.00401
Sr3 0.00149 0.00169 0.00093
Sr4 0.00551 -0.05312 0.00579
Sr5 -0.00077 0.00223 0.00099
Sr6 -0.00263 0.01145 -0.00071
Sr7 -0.00198 0.00088 -0.00148
Sr8 -0.00164 -0.00165 -0.00494
Ba1 0.00384 0.00122 -0.00038
Ba2 -0.00003 -0.00440 0.00213
Ba3 -0.00255 -0.00147 -0.00311
Ba4 0.00191 -0.00005 -0.00320

Sr4 moved by 0.00334 -0.01462 0.00000; energy -98868.064035
Cl1 -0.00098 0.00148 0.00015
Cl2 0.00009 0.00274 -0.00067
Cl3 -0.00070 0.00008 0.00129
Cl4 -0.00008 -0.00258 -0.00073
Cl5 -0.00213 -0.00505 -0.00196
Cl6 -0.00306 -0.01189 -0.00170
Cl7 -0.00095 0.00298 -0.00036
Cl8 0.00026 -0.00400 -0.00034
Cl9 0.00388 -0.01421 0.00740
Cl10 0.00005 -0.00148 0.00025
Cl11 0.00113 0.00051 0.00140
Cl12 0.00124 0.00036 -0.00303
Br1 -0.00011 0.00134 -0.00024
Br2 -0.00011 -0.00024 0.00010
Br3 0.00015 -0.00207 -0.00091
Br4 0.00033 -0.00028 0.00145
Br5 -0.00048 -0.00105 -0.00165
Br6 0.00207 -0.00498 -0.00054
Br7 0.00095 -0.00373 0.00116
Br8 0.00056 0.00300 0.00165
Br9 0.00035 -0.00364 0.00031
Br10 -0.00091 0.00015 0.00096
Br11 -0.00026 0.00049 -0.00138
Br12 -0.00010 0.00212 0.00198
Sr1 -0.00086 0.00135 -0.00694
Sr2 0.00181 0.00311 -0.00165
Sr3 -0.00117 -0.00254 -0.00392
Sr4 -0.00322 0.05551 -0.00505
Sr5 0.00018 -0.00085 0.00106
Sr6 0.00323 -0.01340 -0.00137
Sr7 0.00092 0.00034 -0.00152
Sr8 0.00352 0.00203 0.00492
Ba1 -0.00188 -0.00250 0.00341
Ba2 -0.00005 0.00157 -0.00088
Ba3 0.00171 0.00196 0.00506
Ba4 -0.00540 -0.00662 0.00228

Sr4 moved by -0.00267 -0.00591 0.01353; energy -98868.064047
Cl1 -0.00089 0.00141 -0.00106
Cl2 -0.00044 0.00166 -0.00049
Cl3 0.00007 -0.00144 -0.00196
Cl4 0.00065 -0.00069 -0.00022
Cl5 0.00268 -0.00035 0.00842
Cl6 -0.00123 -0.00286 0.00317
Cl7 0.00005 0.00101 0.00060
Cl8 -0.00611 -0.00342 0.00586
Cl9 0.00248 -0.01054 0.00917
Cl10 -0.00103 -0.00162 -0.00104
Cl11 0.00082 -0.00014 0.00125
Cl12 0.00131 0.00220 -0.00446
Br1 -0.00024 0.00148 -0.00083
Br2 -0.00048 -0.00005 -0.00197
Br3 -0.00098 -0.00120 0.00258
Br4 0.00003 -0.00129 -0.00127
Br5 -0.00058 -0.00031 0.00197
Br6 -0.00083 -0.00005 0.00504
Br7 0.00050 -0.00228 0.00414
Br8 0.00024 0.00129 0.00317
Br9 -0.00048 -0.00232 -0.00115
Br10 -0.00048 -0.00056 0.00162
Br11 0.00022 0.00133 -0.00278
Br12 0.00066 0.00061 0.00092
Sr1 0.00177 0.00556 -0.00229
Sr2 -0.00528 0.00472 0.00246
Sr3 0.00054 0.00159 0.00094
Sr4 0.00801 0.02869 -0.04543
Sr5 -0.00128 -0.00271 0.00733
Sr6 0.00213 -0.00517 -0.00591
Sr7 -0.00200 0.00036 -0.00721
Sr8 0.00569 -0.00111 0.00542
Ba1 -0.00321 -0.00374 -0.00125
Ba2 -0.00214 0.00064 0.00573
Ba3 0.00460 -0.00206 0.00644
Ba4 -0.00478 -0.00861 0.00307

Sr4 moved by 0.00267 0.00591 -0.01353; energy -98868.064061
Cl1 -0.00039 0.00062 0.00193
Cl2 0.00108 -0.00017 -0.00022
Cl3 -0.00115 0.00033 0.00211
Cl4 -0.00016 0.00025 -0.00088
Cl5 -0.00365 -0.00094 -0.00694
Cl6 0.00100 0.00248 -0.00278
Cl7 -0.00131 -0.00067 -0.00053
Cl8 0.00888 0.00381 -0.00721
Cl9 -0.00223 0.01226 -0.00985
Cl10 0.00053 -0.00016 0.00121
Cl11 0.00017 -0.00089 -0.00076
Cl12 -0.00003 -0.00033 0.00279
Br1 -0.00041 0.00022 0.00157
Br2 0.00011 0.00014 0.00184
Br3 0.00070 0.00233 -0.00400
Br4 0.00082 0.00015 0.00240
Br5 0.00113 0.00120 -0.00507
Br6 0.00150 -0.00014 -0.00313
Br7 -0.00077 0.00143 -0.00336
Br8 -0.00066 -0.00015 -0.00082
Br9 0.00009 0.00011 -0.00054
Br10 0.00021 -0.00274 0.00073
Br11 -0.00040 -0.00010 0.00135
Br12 0.00077 -0.00026 0.00161
Sr1 -0.00167 0.00035 -0.00174
Sr2 0.00334 -0.00296 -0.00006
Sr3 -0.00024 -0.00242 -0.00395
Sr4 -0.00663 -0.02697 0.04571
Sr5 0.00070 0.00406 -0.00529
Sr6 -0.00153 0.00326 0.00382
Sr7 0.00100 0.00088 0.00421
Sr8 -0.00385 0.00153 -0.00544
Ba1 0.00513 0.00242 0.00419
Ba2 0.00203 -0.00343 -0.00446
Ba3 -0.00537 0.00250 -0.00448
Ba4 0.00128 0.00200 -0.00397

Sr5 moved by 0.01500 0.00000 0.00001; energy -98868.064076
Cl1 -0.00159 0.00061 0.00102
Cl2 0.01033 0.00114 -0.00567
Cl3 0.01069 -0.01084 0.00455
Cl4 0.00030 0.00011 -0.00103
Cl5 -0.00112 -0.00101 0.00044
Cl6 0.00023 -0.00038 0.00044
Cl7 0.00302 0.00086 0.00350
Cl8 0.00172 0.00004 -0.00123
Cl9 0.00015 0.00092 0.00062
Cl10 -0.00288 -0.00107 0.00069
Cl11 -0.00004 -0.00050 -0.00011
Cl12 0.00462 -0.00244 -0.00342
Br1 0.00151 0.00051 0.00017
Br2 -0.00077 0.00025 -0.00014
Br3 0.00255 0.00086 -0.00071
Br4 0.00464 0.00262 0.00106
Br5 -0.00028 -0.00008 -0.00094
Br6 0.00108 0.00072 0.00186
Br7 -0.00037 -0.00028 0.00027
Br8 -0.00154 0.00058 0.00098
Br9 0.00297 -0.00119 -0.00074
Br10 -0.00048 -0.00201 0.00054
Br11 -0.00152 -0.00046 -0.00241
Br12 0.00137 0.00066 0.00099
Sr1 0.00109 0.00419 -0.00390
Sr2 -0.00069 -0.00036 0.00592
Sr3 0.00958 -0.00096 -0.00159
Sr4 0.00114 0.00081 -0.00114
Sr5 -0.05021 0.01395 0.00200
Sr6 -0.00147 -0.00180 -0.00472
Sr7 -0.00060 0.00143 0.00069
Sr8 0.00652 -0.00118 -0.00431
Ba1 0.00137 -0.00232 0.00612
Ba2 -0.00323 -0.00569 0.00050
Ba3 0.00610 0.00481 -0.00018
Ba4 -0.00419 -0.00247 -0.00014

Sr5 moved by -0.01500 0.00000 -0.00001; energy -98868.064089
Cl1 0.00031 0.00141 -0.00016
Cl2 -0.00881 0.00036 0.00440
Cl3 -0.01138 0.00916 -0.00420
Cl4 0.00017 -0.00055 -0.00007
Cl5 0.00000 -0.00039 0.00090
Cl6 -0.00047 0.00000 -0.00003
Cl7 -0.00423 -0.00052 -0.00341
Cl8 0.00056 0.00016 0.00005
Cl9 0.00032 -0.00003 -0.00088
Cl10 0.00238 -0.00069 -0.00053
Cl11 0.00103 -0.00051 0.00061
Cl12 -0.00332 0.00436 0.00178
Br1 -0.00287 0.00136 0.00045
Br2 0.00043 -0.00015 0.00002
Br3 -0.00263 0.00070 -0.00136
Br4 -0.00393 -0.00398 0.00005
Br5 0.00080 0.00098 -0.00216
Br6 -0.00036 -0.00096 0.00000
Br7 0.00009 -0.00057 0.00053
Br8 0.00111 0.00057 0.00139
Br9 -0.00340 -0.00100 -0.00054
Br10 0.00020 -0.00130 0.00180
Br11 0.00153 0.00173 0.00107
Br12 0.00006 -0.00031 0.00155
Sr1 -0.00096 0.00173 -0.00015
Sr2 -0.00131 0.00213 -0.00353
Sr3 -0.00926 0.00006 -0.00142
Sr4 0.00051 0.00164 0.00129
Sr5 0.04893 -0.01212 0.00033
Sr6 0.00205 -0.00015 0.00261
Sr7 -0.00040 -0.00015 -0.00367
Sr8 -0.00461 0.00163 0.00437
Ba1 0.00064 0.00102 -0.00316
Ba2 0.00316 0.00284 0.00076
Ba3 -0.00694 -0.00428 0.00209
Ba4 0.00064 -0.00418 -0.00077

Sr5 moved by -0.00334 0.01462 0.00000; energy -98868.064007
Cl1 0.00034 -0.00154 0.00049
Cl2 -0.00086 0.00449 0.00051
Cl3 -0.01286 0.01503 -0.00571
Cl4 0.00069 -0.00214 -0.00051
Cl5 -0.00164 -0.00271 -0.00014
Cl6 -0.00018 0.00059 0.00127
Cl7 -0.00046 0.00396 0.00366
Cl8 0.00099 0.00073 -0.00080
Cl9 0.00050 0.00044 -0.00182
Cl10 0.00039 0.00099 0.00093
Cl11 0.00055 -0.00109 0.00077
Cl12 -0.00515 0.01646 0.00871
Br1 -0.00078 0.00380 0.00068
Br2 -0.00066 -0.00266 0.00026
Br3 -0.00091 -0.00095 0.00171
Br4 0.00169 0.00563 0.00111
Br5 0.00012 0.00069 -0.00109
Br6 0.00099 -0.00186 -0.00056
Br7 0.00000 -0.00044 0.00048
Br8 -0.00028 0.00100 0.00075
Br9 -0.00105 0.00188 -0.00110
Br10 -0.00035 -0.00200 0.00050
Br11 -0.00135 0.00290 -0.00187
Br12 0.00076 -0.00146 0.00202
Sr1 0.00101 0.00484 -0.00510
Sr2 -0.00250 -0.00075 -0.00413
Sr3 -0.00237 -0.00272 0.00118
Sr4 0.00148 0.00303 -0.00244
Sr5 0.02334 -0.05660 -0.00662
Sr6 -0.00018 -0.00134 0.00034
Sr7 0.00014 0.00225 0.00152
Sr8 -0.00228 -0.00197 0.00381
Ba1 -0.00055 -0.00206 -0.00267
Ba2 -0.00209 0.01185 0.00051
Ba3 0.00279 0.00261 0.00010
Ba4 0.00072 -0.00088 0.00324

Sr5 moved by 0.00334 -0.01462 0.00000; energy -98868.063984
Cl1 -0.00160 0.00357 0.00037
Cl2 0.00150 -0.00302 -0.00121
Cl3 0.01276 -0.01717 0.00633
Cl4 -0.00020 0.00172 -0.00058
Cl5 0.00051 0.00131 0.00148
Cl6 -0.00006 -0.00096 -0.00086
Cl7 -0.00082 -0.00360 -0.00361
Cl8 0.00128 -0.00053 -0.00037
Cl9 -0.00003 0.00045 0.00154
Cl10 -0.00091 -0.00278 -0.00077
Cl11 0.00044 0.00007 -0.00028
Cl12 0.00605 -0.01353 -0.00961
Br1 0.00001 -0.00207 0.00005
Br2 0.00029 0.00276 -0.00039
Br3 0.00081 0.00269 -0.00385
Br4 -0.00110 -0.00723 0.00000
Br5 0.00040 0.00023 -0.00203
Br6 -0.00029 0.00161 0.00244
Br7 -0.00027 -0.00042 0.00032
Br8 -0.00015 0.00014 0.00160
Br9 0.00063 -0.00406 -0.00023
Br10 0.00008 -0.00131 0.00184
Br11 0.00118 -0.00167 0.00047
Br12 0.00067 0.00181 0.00051
Sr1 -0.00090 0.00108 0.00106
Sr2 0.00052 0.00255 0.00653
Sr3 0.00269 0.00193 -0.00421
Sr4 0.00019 -0.00057 0.00257
Sr5 -0.02412 0.05811 0.00748
Sr6 0.00077 -0.00060 -0.00238
Sr7 -0.00115 -0.00095 -0.00453
Sr8 0.00415 0.00236 -0.00381
Ba1 0.00251 0.00071 0.00566
Ba2 0.00200 -0.01469 0.00075
Ba3 -0.00359 -0.00221 0.00183
Ba4 -0.00422 -0.00577 -0.00411

Sr5 moved by -0.00267 -0.00591 0.01353; energy -98868.064073
Cl1 -0.00028 0.00127 0.00117
Cl2 -0.00570 -0.00118 0.00654
Cl3 0.00546 -0.00877 0.00656
Cl4 -0.00019 0.00089 0.00018
Cl5 0.00041 0.00033 0.00098
Cl6 0.00039 0.00145 -0.00336
Cl7 0.00160 0.00169 0.01587
Cl8 0.00019 -0.00095 -0.00240
Cl9 0.00045 -0.00096 -0.00182
Cl10 0.00041 -0.00090 0.00055
Cl11 0.00025 -0.00018 -0.00118
Cl12 -0.00105 0.00281 0.00364
Br1 -0.00001 -0.00034 0.00421
Br2 -0.00029 0.00094 0.00079
Br3 0.00007 0.00352 -0.00130
Br4 -0.00115 -0.00423 0.00383
Br5 0.00040 0.00139 -0.00348
Br6 0.00072 -0.00093 0.00140
Br7 0.00015 -0.00022 -0.00131
Br8 -0.00056 0.00000 0.00002
Br9 -0.00100 -0.00244 0.00273
Br10 -0.00035 -0.00208 -0.00089
Br11 -0.00149 -0.00125 0.00157
Br12 0.00050 0.00132 0.00000
Sr1 -0.00229 -0.00134 -0.00015
Sr2 0.00357 -0.00072 0.00631
Sr3 -0.00147 0.00304 -0.00646
Sr4 -0.00037 0.00040 0.00747
Sr5 0.00399 0.01433 -0.05004
Sr6 -0.00232 -0.00025 0.00607
Sr7 0.00120 0.00481 -0.00100
Sr8 -0.00279 0.00347 0.00111
Ba1 0.00570 -0.00384 0.00660
Ba2 0.00134 -0.00519 -0.00401
Ba3 -0.00494 -0.00415 -0.00208
Ba4 -0.00053 -0.00174 0.00188

Sr5 moved by 0.00267 0.00591 -0.01353; energy -98868.064050
Cl1 -0.00100 0.00076 -0.00030
Cl2 0.00684 0.00264 -0.00755
Cl3 -0.00632 0.00746 -0.00640
Cl4 0.00067 -0.00132 -0.00129
Cl5 -0.00154 -0.00173 0.00035
Cl6 -0.00063 -0.00182 0.00378
Cl7 -0.00308 -0.00167 -0.01677
Cl8 0.00208 0.00113 0.00123
Cl9 0.00002 0.00183 0.00156
Cl10 -0.00090 -0.00088 -0.00036
Cl11 0.00075 -0.00084 0.00168
Cl12 0.00233 -0.00092 -0.00534
Br1 -0.00065 0.00203 -0.00349
Br2 -0.00006 -0.00084 -0.00092
Br3 -0.00014 -0.00180 -0.00091
Br4 0.00193 0.00299 -0.00272
Br5 0.00012 -0.00048 0.00036
Br6 -0.00001 0.00069 0.00045
Br7 -0.00042 -0.00065 0.00211
Br8 0.00014 0.00115 0.00234
Br9 0.00041 0.00007 -0.00334
Br10 0.00008 -0.00122 0.00324
Br11 0.00133 0.00247 -0.00296
Br12 0.00091 -0.00096 0.00256
Sr1 0.00237 0.00722 -0.00393
Sr2 -0.00549 0.00248 -0.00393
Sr3 0.00178 -0.00385 0.00347
Sr4 0.00202 0.00209 -0.00729
Sr5 -0.00490 -0.01235 0.05280
Sr6 0.00295 -0.00171 -0.00818
Sr7 -0.00222 -0.00355 -0.00199
Sr8 0.00466 -0.00301 -0.00114
Ba1 -0.00379 0.00255 -0.00363
Ba2 -0.00144 0.00236 0.00530
Ba3 0.00415 0.00460 0.00405
Ba4 -0.00300 -0.00492 -0.00282

Sr6 moved by 0.01500 0.00000 0.00001; energy -98868.064084
Cl1 -0.00005 0.00102 -0.00047
Cl2 0.00403 0.00105 0.00276
Cl3 -0.00020 -0.00065 0.00023
Cl4 -0.00023 -0.00045 -0.00065
Cl5 -0.00030 0.00013 0.00008
Cl6 0.00776 -0.00687 0.00325
Cl7 0.00890 0.00066 -0.00489
Cl8 0.00006 -0.00043 0.00004
Cl9 0.00390 -0.00170 -0.00155
Cl10 -0.00070 -0.00088 -0.00022
Cl11 -0.00187 -0.00057 0.00062
Cl12 0.00052 0.00140 -0.00017
Br1 -0.00154 0.00080 0.00014
Br2 -0.00039 0.00004 -0.00019
Br3 0.00055 0.00154 -0.00017
Br4 -0.00019 -0.00112 0.00122
Br5 0.00356 0.00231 -0.00128
Br6 0.00327 0.00018 0.00116
Br7 -0.00046 -0.00042 0.00035
Br8 0.00233 -0.00009 0.00131
Br9 0.00042 -0.00057 -0.00097
Br10 0.00133 -0.00147 0.00157
Br11 -0.00066 0.00037 -0.00135
Br12 0.00384 0.00004 0.00120
Sr1 0.00016 0.00159 0.00238
Sr2 0.00014 0.00205 -0.00042
Sr3 0.00042 -0.00189 0.00290
Sr4 -0.00216 -0.00244 -0.00009
Sr5 -0.00203 -0.00020 -0.00262
Sr6 -0.04952 0.00754 -0.00065
Sr7 0.00607 0.00486 -0.00278
Sr8 -0.00155 0.00120 0.00050
Ba1 0.01035 -0.00133 0.00132
Ba2 0.00009 -0.00179 -0.00062
Ba3 -0.00043 0.00106 0.00316
Ba4 0.00458 -0.00496 -0.00510

Sr6 moved by -0.01500 0.00000 -0.00001; energy -98868.064072
Cl1 -0.00123 0.00100 0.00135
Cl2 -0.00342 0.00042 -0.00350
Cl3 -0.00088 -0.00046 -0.00008
Cl4 0.00070 0.00002 -0.00045
Cl5 -0.00082 -0.00151 0.00125
Cl6 -0.00825 0.00692 -0.00300
Cl7 -0.01102 -0.00039 0.00551
Cl8 0.00222 0.00065 -0.00120
Cl9 -0.00344 0.00254 0.00126
Cl10 0.00020 -0.00090 0.00039
Cl11 0.00287 -0.00047 -0.00011
Cl12 0.00076 0.00047 -0.00151
Br1 0.00089 0.00089 0.00058
Br2 0.00004 0.00006 0.00007
Br3 -0.00065 -0.00001 -0.00189
Br4 0.00103 -0.00002 -0.00010
Br5 -0.00293 -0.00123 -0.00183
Br6 -0.00256 -0.00043 0.00070
Br7 0.00018 -0.00043 0.00045
Br8 -0.00204 0.00108 0.00118
Br9 -0.00085 -0.00162 -0.00036
Br10 -0.00193 -0.00197 0.00058
Br11 0.00048 0.00086 -0.00006
Br12 -0.00240 0.00031 0.00130
Sr1 -0.00003 0.00435 -0.00646
Sr2 -0.00213 -0.00028 0.00278
Sr3 -0.00016 0.00107 -0.00585
Sr4 0.00380 0.00493 0.00024
Sr5 0.00148 0.00158 0.00469
Sr6 0.05081 -0.00967 -0.00170
Sr7 -0.00709 -0.00368 -0.00018
Sr8 0.00348 -0.00079 -0.00050
Ba1 -0.00841 0.00011 0.00169
Ba2 -0.00017 -0.00102 0.00188
Ba3 -0.00041 -0.00064 -0.00123
Ba4 -0.00810 -0.00173 0.00413

Sr6 moved by -0.00334 0.01462 0.00000; energy -98868.064036
Cl1 -0.00087 0.00169 0.00010
Cl2 0.00016 0.00432 0.00282
Cl3 -0.00055 0.00018 0.00099
Cl4 -0.00083 -0.00231 -0.00109
Cl5 0.00021 -0.00250 0.00073
Cl6 -0.00984 0.01393 -0.00454
Cl7 -0.00185 0.00410 0.00108
Cl8 0.00197 -0.00237 -0.00052
Cl9 -0.00370 0.01069 0.00558
Cl10 -0.00016 -0.00143 0.00042
Cl11 0.00107 0.00107 0.00104
Cl12 0.00101 0.00062 -0.00244
Br1 -0.00047 0.00127 -0.00005
Br2 0.00004 0.00003 0.00002
Br3 0.00059 -0.00099 -0.00254
Br4 0.00032 -0.00034 0.00100
Br5 0.00088 0.00524 -0.00106
Br6 -0.00039 0.00071 0.00218
Br7 -0.00069 -0.00301 0.00054
Br8 -0.00098 0.00352 0.00132
Br9 -0.00014 -0.00292 0.00010
Br10 -0.00049 0.00110 0.00078
Br11 -0.00019 0.00024 -0.00128
Br12 -0.00013 0.00308 0.00081
Sr1 -0.00159 0.00147 -0.00753
Sr2 0.00003 0.00289 -0.00156
Sr3 -0.00112 -0.00198 -0.00523
Sr4 -0.00143 0.01381 0.00011
Sr5 -0.00070 0.00033 0.00220
Sr6 0.01994 -0.05163 -0.00493
Sr7 0.00249 0.00250 -0.00227
Sr8 0.00341 0.00251 0.00371
Ba1 -0.00185 -0.00257 0.00414
Ba2 0.00055 0.00030 -0.00208
Ba3 0.00034 0.00199 0.00413
Ba4 -0.00503 -0.00551 0.00331

Sr6 moved by 0.00334 -0.01462 0.00000; energy -98868.064067
Cl1 -0.00040 0.00035 0.00076
Cl2 0.00051 -0.00289 -0.00355
Cl3 -0.00053 -0.00130 -0.00086
Cl4 0.00131 0.00188 -0.00002
Cl5 -0.00135 0.00110 0.00060
Cl6 0.00879 -0.01328 0.00452
Cl7 0.00062 -0.00378 -0.00105
Cl8 0.00029 0.00257 -0.00064
Cl9 0.00446 -0.01068 -0.00645
Cl10 -0.00034 -0.00034 -0.00024
Cl11 -0.00006 -0.00208 -0.00054
Cl12 0.00026 0.00125 0.00078
Br1 -0.00019 0.00043 0.00079
Br2 -0.00040 0.00007 -0.00014
Br3 -0.00067 0.00253 0.00046
Br4 0.00052 -0.00081 0.00013
Br5 -0.00016 -0.00393 -0.00203
Br6 0.00109 -0.00130 -0.00013
Br7 0.00044 0.00216 0.00026
Br8 0.00067 -0.00240 0.00106
Br9 -0.00029 0.00073 -0.00142
Br10 0.00022 -0.00440 0.00156
Br11 0.00001 0.00099 -0.00013
Br12 0.00155 -0.00274 0.00173
Sr1 0.00170 0.00442 0.00344
Sr2 -0.00201 -0.00112 0.00391
Sr3 0.00143 0.00120 0.00224
Sr4 0.00310 -0.01134 0.00004
Sr5 0.00013 0.00104 -0.00020
Sr6 -0.01915 0.04957 0.00374
Sr7 -0.00353 -0.00119 -0.00072
Sr8 -0.00154 -0.00210 -0.00374
Ba1 0.00379 0.00122 -0.00111
Ba2 -0.00064 -0.00313 0.00336
Ba3 -0.00117 -0.00157 -0.00218
Ba4 0.00154 -0.00112 -0.00421

Sr6 moved by -0.00267 -0.00591 0.01353; energy -98868.064040
Cl1 -0.00143 0.00003 -0.00133
Cl2 0.00272 0.00226 0.01559
Cl3 -0.00005 0.00090 -0.00351
Cl4 0.00099 0.00089 -0.00038
Cl5 -0.00137 0.00019 0.00141
Cl6 0.00380 -0.00663 0.00592
Cl7 -0.00766 -0.00170 0.00740
Cl8 0.00147 0.00038 0.00024
Cl9 -0.00089 0.00107 0.00406
Cl10 -0.00055 -0.00055 -0.00124
Cl11 0.00108 -0.00040 0.00068
Cl12 0.00079 -0.00016 -0.00251
Br1 -0.00072 0.00018 -0.00057
Br2 0.00004 0.00032 -0.00166
Br3 0.00023 0.00014 -0.00045
Br4 0.00067 0.00036 -0.00145
Br5 -0.00075 -0.00205 0.00167
Br6 0.00014 -0.00033 0.00270
Br7 -0.00032 0.00020 0.00150
Br8 0.00029 -0.00069 0.00530
Br9 -0.00040 -0.00003 -0.00211
Br10 -0.00075 -0.00320 0.00443
Br11 -0.00025 0.00023 -0.00262
Br12 0.00007 -0.00082 0.00371
Sr1 0.00453 0.00127 0.00330
Sr2 -0.00316 -0.00309 0.00302
Sr3 0.00476 -0.00330 0.00304
Sr4 0.00235 -0.00260 -0.00470
Sr5 -0.00298 0.00158 0.00822
Sr6 0.00649 0.01305 -0.05372
Sr7 -0.00492 -0.00338 -0.00484
Sr8 0.00208 0.00161 0.00221
Ba1 -0.00049 0.00268 -0.00350
Ba2 -0.00110 -0.00246 0.00802
Ba3 0.00114 0.00411 0.00135
Ba4 -0.00583 -0.00006 0.00082

Sr6 moved by 0.00267 0.00591 -0.01353; energy -98868.064061
Cl1 0.00016 0.00202 0.00220
Cl2 -0.00185 -0.00051 -0.01536
Cl3 -0.00103 -0.00202 0.00364
Cl4 -0.00051 -0.00131 -0.00072
Cl5 0.00023 -0.00159 -0.00006
Cl6 -0.00424 0.00647 -0.00556
Cl7 0.00589 0.00202 -0.00703
Cl8 0.00081 -0.00019 -0.00141
Cl9 0.00136 -0.00021 -0.00433
Cl10 0.00004 -0.00123 0.00141
Cl11 -0.00010 -0.00062 -0.00019
Cl12 0.00048 0.00204 0.00083
Br1 0.00005 0.00152 0.00131
Br2 -0.00040 -0.00021 0.00154
Br3 -0.00032 0.00140 -0.00160
Br4 0.00018 -0.00150 0.00258
Br5 0.00132 0.00306 -0.00478
Br6 0.00054 -0.00025 -0.00061
Br7 0.00005 -0.00106 -0.00070
Br8 -0.00071 0.00184 -0.00293
Br9 -0.00002 -0.00217 0.00076
Br10 0.00045 -0.00010 -0.00209
Br11 0.00006 0.00099 0.00120
Br12 0.00154 0.00136 -0.00186
Sr1 -0.00447 0.00466 -0.00737
Sr2 0.00120 0.00491 -0.00063
Sr3 -0.00440 0.00247 -0.00602
Sr4 -0.00068 0.00507 0.00482
Sr5 0.00237 -0.00019 -0.00615
Sr6 -0.00555 -0.01543 0.05085
Sr7 0.00387 0.00464 0.00182
Sr8 -0.00018 -0.00119 -0.00218
Ba1 0.00245 -0.00400 0.00649
Ba2 0.00102 -0.00038 -0.00678
Ba3 -0.00197 -0.00366 0.00058
Ba4 0.00235 -0.00664 -0.00169

Sr7 moved by 0.01500 0.00000 0.00001; energy -98868.064095
Cl1 -0.00038 0.00100 0.00080
Cl2 -0.00111 -0.00013 -0.00039
Cl3 -0.00075 -0.00104 -0.00107
Cl4 0.00356 -0.00376 0.00189
Cl5 0.00790 0.00227 -0.00261
Cl6 -0.00070 -0.00056 0.00031
Cl7 0.00315 0.00436 0.00093
Cl8 0.00996 0.00335 0.00709
Cl9 -0.00207 0.00015 0.00030
Cl10 0.00000 -0.00048 0.00099
Cl11 0.00156 0.00031 0.00023
Cl12 0.00024 0.00104 -0.00113
Br1 0.00027 0.00119 0.00059
Br2 -0.00067 -0.00002 0.00072
Br3 -0.00124 0.00058 -0.00117
Br4 0.00313 -0.00073 0.00079
Br5 0.00029 -0.00021 -0.00150
Br6 0.00231 0.00020 0.00097
Br7 0.00338 -0.00191 -0.00069
Br8 -0.00024 0.00158 0.00092
Br9 -0.00116 -0.00129 -0.00108
Br10 0.00345 -0.00073 0.00028
Br11 0.00052 0.00068 -0.00127
Br12 0.00022 0.00011 0.00092
Sr1 0.00040 0.00372 -0.00301
Sr2 -0.00358 0.00291 0.00293
Sr3 0.00569 -0.00230 -0.00536
Sr4 0.01006 0.00182 0.00048
Sr5 -0.00040 0.00132 0.00317
Sr6 0.00688 0.00365 -0.00263
Sr7 -0.04725 -0.00796 -0.00966
Sr8 0.00183 0.00042 -0.00214
Ba1 -0.00219 -0.00342 0.00129
Ba2 0.00033 -0.00340 0.00504
Ba3 -0.00190 0.00334 -0.00110
Ba4 -0.00150 -0.00605 0.00417

Sr7 moved by -0.01500 0.00000 -0.00001; energy -98868.064107
Cl1 -0.00090 0.00102 0.00006
Cl2 0.00177 0.00159 -0.00033
Cl3 -0.00032 -0.00007 0.00120
Cl4 -0.00315 0.00338 -0.00302
Cl5 -0.00993 -0.00403 0.00434
Cl6 0.00047 0.00019 0.00010
Cl7 -0.00442 -0.00397 -0.00085
Cl8 -0.00799 -0.00339 -0.00870
Cl9 0.00254 0.00073 -0.00054
Cl10 -0.00052 -0.00129 -0.00082
Cl11 -0.00057 -0.00133 0.00027
Cl12 0.00103 0.00084 -0.00054
Br1 -0.00094 0.00050 0.00014
Br2 0.00031 0.00013 -0.00085
Br3 0.00115 0.00099 -0.00089
Br4 -0.00230 -0.00042 0.00035
Br5 0.00022 0.00113 -0.00161
Br6 -0.00091 -0.00043 0.00107
Br7 -0.00354 0.00092 0.00137
Br8 -0.00043 -0.00028 0.00142
Br9 0.00073 -0.00090 -0.00025
Br10 -0.00371 -0.00253 0.00202
Br11 -0.00070 0.00055 -0.00015
Br12 0.00122 0.00023 0.00163
Sr1 -0.00028 0.00220 -0.00106
Sr2 0.00160 -0.00114 -0.00056
Sr3 -0.00539 0.00152 0.00243
Sr4 -0.00842 0.00059 -0.00037
Sr5 -0.00021 0.00005 -0.00115
Sr6 -0.00628 -0.00552 0.00052
Sr7 0.04697 0.00959 0.00670
Sr8 0.00005 -0.00001 0.00214
Ba1 0.00417 0.00213 0.00172
Ba2 -0.00046 0.00054 -0.00376
Ba3 0.00110 -0.00291 0.00305
Ba4 -0.00200 -0.00059 -0.00510

Sr7 moved by -0.00334 0.01462 0.00000; energy -98868.064001
Cl1 -0.00113 0.00126 0.00269
Cl2 -0.00049 -0.00038 -0.00170
Cl3 -0.00080 0.00011 -0.00022
Cl4 -0.00402 0.01871 -0.01090
Cl5 -0.00030 0.00327 0.00069
Cl6 0.00013 -0.00289 0.00065
Cl7 0.00423 0.01602 0.00337
Cl8 0.00311 0.00461 0.00239
Cl9 0.00047 0.00286 0.00013
Cl10 -0.00015 -0.00163 -0.00130
Cl11 0.00075 -0.00237 0.00049
Cl12 0.00093 0.00047 -0.00064
Br1 0.00044 -0.00094 -0.00031
Br2 0.00009 0.00017 0.00061
Br3 0.00050 -0.00087 -0.00078
Br4 -0.00010 0.00190 -0.00072
Br5 -0.00037 -0.00199 -0.00195
Br6 -0.00066 0.00341 0.00015
Br7 -0.00128 0.00385 0.00134
Br8 0.00157 0.00127 0.00151
Br9 -0.00004 -0.00146 -0.00157
Br10 -0.00005 0.00187 0.00017
Br11 -0.00013 0.00095 -0.00081
Br12 0.00048 -0.00034 0.00194
Sr1 -0.00044 0.00462 -0.00220
Sr2 0.00036 0.00305 0.00362
Sr3 -0.00247 -0.00257 0.00144
Sr4 -0.00048 0.00155 0.00004
Sr5 0.00050 0.00232 0.00600
Sr6 0.00300 0.00080 -0.00300
Sr7 0.00103 -0.06243 0.00634
Sr8 0.00099 -0.00297 0.00140
Ba1 -0.00220 0.01229 0.00196
Ba2 -0.00271 -0.00306 -0.00443
Ba3 0.00325 0.00360 -0.00173
Ba4 -0.00398 -0.00504 -0.00467

Sr7 moved by 0.00334 -0.01462 0.00000; energy -98868.063978
Cl1 -0.00014 0.00077 -0.00183
Cl2 0.00113 0.00186 0.00097
Cl3 -0.00028 -0.00121 0.00036
Cl4 0.00477 -0.02049 0.01068
Cl5 -0.00079 -0.00467 0.00064
Cl6 -0.00037 0.00251 -0.00023
Cl7 -0.00508 -0.01459 -0.00299
Cl8 -0.00086 -0.00438 -0.00359
Cl9 -0.00001 -0.00197 -0.00040
Cl10 -0.00036 -0.00015 0.00148
Cl11 0.00024 0.00135 0.00002
Cl12 0.00034 0.00140 -0.00103
Br1 -0.00110 0.00263 0.00103
Br2 -0.00045 -0.00007 -0.00073
Br3 -0.00061 0.00241 -0.00127
Br4 0.00094 -0.00304 0.00186
Br5 0.00092 0.00292 -0.00116
Br6 0.00137 -0.00365 0.00171
Br7 0.00122 -0.00499 -0.00077
Br8 -0.00221 0.00010 0.00082
Br9 -0.00040 -0.00073 0.00023
Br10 -0.00016 -0.00508 0.00206
Br11 -0.00004 0.00028 -0.00062
Br12 0.00095 0.00068 0.00061
Sr1 0.00055 0.00130 -0.00187
Sr2 -0.00236 -0.00125 -0.00125
Sr3 0.00277 0.00169 -0.00443
Sr4 0.00218 0.00095 0.00013
Sr5 -0.00108 -0.00094 -0.00393
Sr6 -0.00239 -0.00276 0.00089
Sr7 -0.00281 0.06384 -0.01016
Sr8 0.00091 0.00339 -0.00140
Ba1 0.00418 -0.01358 0.00103
Ba2 0.00265 0.00026 0.00571
Ba3 -0.00412 -0.00313 0.00368
Ba4 0.00046 -0.00165 0.00375

Sr7 moved by -0.00267 -0.00591 0.01353; energy -98868.063998
Cl1 -0.00008 0.00226 -0.00331
Cl2 0.00065 0.00118 0.00067
Cl3 -0.00117 -0.00136 -0.00104
Cl4 0.00343 -0.01640 0.01122
Cl5 -0.00661 -0.00384 0.00671
Cl6 0.00041 0.00086 0.00088
Cl7 -0.00213 -0.00309 0.00269
Cl8 0.00503 0.00089 0.00777
Cl9 0.00097 -0.00007 0.00024
Cl10 0.00036 -0.00177 -0.00194
Cl11 -0.00018 0.00046 0.00017
Cl12 0.00036 0.00127 -0.00232
Br1 -0.00041 0.00116 0.00012
Br2 0.00001 0.00077 -0.00212
Br3 -0.00023 0.00185 -0.00062
Br4 0.00013 -0.00179 -0.00131
Br5 0.00066 0.00109 0.00031
Br6 0.00088 -0.00203 0.00474
Br7 -0.00107 -0.00070 0.00420
Br8 -0.00139 0.00018 0.00458
Br9 -0.00058 -0.00180 -0.00251
Br10 -0.00176 -0.00487 0.00692
Br11 -0.00039 0.00053 -0.00278
Br12 0.00086 0.00086 0.00000
Sr1 -0.00091 -0.00044 0.00422
Sr2 -0.00056 0.00291 0.00359
Sr3 -0.00412 0.00341 -0.00024
Sr4 -0.00064 0.00108 -0.00558
Sr5 0.00139 0.00311 0.00072
Sr6 -0.00370 -0.00389 -0.00380
Sr7 0.00403 0.03488 -0.04988
Sr8 -0.00108 0.00225 0.00492
Ba1 0.00308 -0.00539 -0.00350
Ba2 0.00486 -0.00282 0.00649
Ba3 -0.00344 -0.00501 0.00462
Ba4 0.00335 -0.00570 0.00516

Sr7 moved by 0.00267 0.00591 -0.01353; energy -98868.064045
Cl1 -0.00120 -0.00022 0.00417
Cl2 0.00001 0.00030 -0.00138
Cl3 0.00009 0.00025 0.00118
Cl4 -0.00271 0.01494 -0.01182
Cl5 0.00503 0.00226 -0.00519
Cl6 -0.00065 -0.00125 -0.00049
Cl7 0.00086 0.00339 -0.00262
Cl8 -0.00292 -0.00080 -0.00906
Cl9 -0.00052 0.00097 -0.00052
Cl10 -0.00086 -0.00001 0.00210
Cl11 0.00118 -0.00149 0.00033
Cl12 0.00091 0.00061 0.00065
Br1 -0.00025 0.00053 0.00063
Br2 -0.00036 -0.00067 0.00201
Br3 0.00013 -0.00030 -0.00143
Br4 0.00069 0.00065 0.00270
Br5 -0.00014 -0.00016 -0.00342
Br6 -0.00016 0.00178 -0.00288
Br7 0.00086 -0.00021 -0.00347
Br8 0.00095 0.00099 -0.00224
Br9 0.00015 -0.00039 0.00116
Br10 0.00174 0.00208 -0.00535
Br11 0.00022 0.00070 0.00136
Br12 0.00057 -0.00052 0.00254
Sr1 0.00102 0.00638 -0.00827
Sr2 -0.00142 -0.00112 -0.00120
Sr3 0.00438 -0.00422 -0.00279
Sr4 0.00229 0.00140 0.00575
Sr5 -0.00196 -0.00172 0.00128
Sr6 0.00434 0.00196 0.00177
Sr7 -0.00490 -0.03273 0.04691
Sr8 0.00301 -0.00188 -0.00494
Ba1 -0.00111 0.00406 0.00651
Ba2 -0.00489 -0.00002 -0.00521
Ba3 0.00258 0.00542 -0.00269
Ba4 -0.00695 -0.00095 -0.00609

Sr8 moved by 0.01500 0.00000 0.00001; energy -98868.064093
Cl1 0.00303 -0.00188 0.00229
Cl2 0.00016 0.00021 -0.00152
Cl3 -0.00198 -0.00149 -0.00001
Cl4 0.00060 -0.00016 -0.00026
Cl5 -0.00095 -0.00058 0.00037
Cl6 0.00091 0.00077 -0.00003
Cl7 -0.00036 0.00052 0.00099
Cl8 -0.00126 -0.00021 -0.00019
Cl9 0.00934 0.00363 0.00851
Cl10 0.00356 0.00245 0.00081
Cl11 -0.00010 -0.00096 0.00042
Cl12 0.01098 0.00465 -0.00511
Br1 0.00254 0.00060 0.00037
Br2 -0.00129 -0.00021 -0.00021
Br3 -0.00054 0.00062 -0.00017
Br4 0.00111 -0.00019 0.00078
Br5 -0.00019 0.00041 -0.00191
Br6 0.00099 -0.00001 0.00029
Br7 0.00335 0.00029 -0.00028
Br8 -0.00111 0.00035 0.00076
Br9 -0.00004 -0.00020 -0.00077
Br10 0.00286 -0.00248 0.00064
Br11 0.00238 0.00112 -0.00042
Br12 0.00065 -0.00030 0.00126
Sr1 -0.00305 0.00026 -0.00242
Sr2 0.00543 0.00541 -0.00045
Sr3 0.00007 0.00025 0.00052
Sr4 0.00103 -0.00137 0.00429
Sr5 0.00527 -0.00135 -0.00294
Sr6 -0.00221 0.00099 0.00057
Sr7 0.00039 0.00087 -0.00348
Sr8 -0.04924 -0.00950 -0.00724
Ba1 0.00125 -0.00003 0.00055
Ba2 -0.00158 0.00185 -0.00131
Ba3 0.00006 -0.00178 0.00539
Ba4 0.00793 -0.00257 -0.00010

Sr8 moved by -0.01500 0.00000 -0.00001; energy -98868.064068
Cl1 -0.00426 0.00389 -0.00142
Cl2 0.00049 0.00126 0.00082
Cl3 0.00090 0.00040 0.00016
Cl4 -0.00013 -0.00026 -0.00084
Cl5 -0.00018 -0.00083 0.00097
Cl6 -0.00114 -0.00115 0.00043
Cl7 -0.00089 -0.00020 -0.00093
Cl8 0.00353 0.00041 -0.00100
Cl9 -0.00857 -0.00253 -0.00831
Cl10 -0.00406 -0.00428 -0.00065
Cl11 0.00108 -0.00007 0.00008
Cl12 -0.00880 -0.00241 0.00299
Br1 -0.00320 0.00110 0.00036
Br2 0.00093 0.00030 0.00009
Br3 0.00045 0.00092 -0.00187
Br4 -0.00026 -0.00095 0.00035
Br5 0.00070 0.00050 -0.00121
Br6 -0.00027 -0.00024 0.00157
Br7 -0.00362 -0.00118 0.00112
Br8 0.00068 0.00080 0.00159
Br9 -0.00014 -0.00213 -0.00054
Br10 -0.00323 -0.00072 0.00181
Br11 -0.00331 0.00006 -0.00121
Br12 0.00079 0.00064 0.00129
Sr1 0.00313 0.00564 -0.00166
Sr2 -0.00740 -0.00371 0.00284
Sr3 0.00026 -0.00107 -0.00351
Sr4 0.00060 0.00383 -0.00411
Sr5 -0.00586 0.00270 0.00491
Sr6 0.00282 -0.00294 -0.00266
Sr7 -0.00139 0.00038 0.00049
Sr8 0.05046 0.00951 0.00729
Ba1 0.00071 -0.00127 0.00245
Ba2 0.00146 -0.00466 0.00256
Ba3 -0.00085 0.00226 -0.00348
Ba4 -0.01143 -0.00401 -0.00075

Sr8 moved by -0.00334 0.01462 0.00000; energy -98868.064036
Cl1 -0.00474 0.01749 -0.00766
Cl2 0.00006 0.00134 -0.00063
Cl3 -0.00124 -0.00159 -0.00120
Cl4 -0.00020 -0.00006 0.00152
Cl5 -0.00035 -0.00113 0.00081
Cl6 0.00011 -0.00231 0.00058
Cl7 -0.00049 -0.00059 -0.00148
Cl8 0.00138 0.00228 -0.00014
Cl9 0.00190 0.00492 0.00243
Cl10 0.00340 0.01299 0.00242
Cl11 0.00067 -0.00337 0.00089
Cl12 0.00097 0.00504 -0.00086
Br1 -0.00094 0.00349 -0.00036
Br2 0.00046 -0.00175 0.00025
Br3 0.00023 0.00086 -0.00032
Br4 0.00123 -0.00246 -0.00012
Br5 0.00002 0.00001 -0.00095
Br6 0.00038 0.00017 0.00086
Br7 -0.00012 0.00298 -0.00064
Br8 0.00001 0.00026 0.00034
Br9 0.00184 -0.00050 -0.00041
Br10 -0.00116 0.00240 0.00173
Br11 -0.00114 0.00399 -0.00162
Br12 -0.00012 -0.00241 0.00086
Sr1 -0.00308 0.01539 -0.00147
Sr2 0.00163 0.00266 -0.00067
Sr3 0.00100 0.00125 0.00329
Sr4 -0.00108 -0.00044 -0.00363
Sr5 -0.00290 -0.00132 0.00403
Sr6 0.00184 0.00111 0.00141
Sr7 -0.00050 -0.00257 -0.00015
Sr8 0.00312 -0.05656 0.00625
Ba1 0.00051 0.00115 0.00117
Ba2 0.00356 0.00186 -0.00220
Ba3 -0.00300 -0.00144 -0.00400
Ba4 -0.00330 -0.00314 -0.00033

Sr8 moved by 0.00334 -0.01462 0.00000; energy -98868.064037
Cl1 0.00318 -0.01421 0.00780
Cl2 0.00059 0.00013 -0.00009
Cl3 0.00017 0.00048 0.00135
Cl4 0.00066 -0.00036 -0.00260
Cl5 -0.00078 -0.00027 0.00053
Cl6 -0.00034 0.00193 -0.00020
Cl7 -0.00076 0.00091 0.00153
Cl8 0.00090 -0.00209 -0.00103
Cl9 -0.00144 -0.00408 -0.00270
Cl10 -0.00428 -0.01586 -0.00255
Cl11 0.00033 0.00236 -0.00041
Cl12 0.00026 -0.00318 -0.00080
Br1 0.00027 -0.00181 0.00108
Br2 -0.00081 0.00186 -0.00037
Br3 -0.00032 0.00069 -0.00174
Br4 -0.00040 0.00131 0.00126
Br5 0.00049 0.00091 -0.00217
Br6 0.00033 -0.00043 0.00100
Br7 -0.00020 -0.00392 0.00157
Br8 -0.00042 0.00090 0.00203
Br9 -0.00205 -0.00191 -0.00090
Br10 0.00071 -0.00543 0.00084
Br11 0.00098 -0.00278 0.00020
Br12 0.00152 0.00274 0.00168
Sr1 0.00318 -0.00949 -0.00258
Sr2 -0.00361 -0.00086 0.00307
Sr3 -0.00071 -0.00206 -0.00632
Sr4 0.00273 0.00294 0.00381
Sr5 0.00232 0.00275 -0.00201
Sr6 -0.00122 -0.00308 -0.00349
Sr7 -0.00051 0.00382 -0.00284
Sr8 -0.00050 0.05694 -0.00557
Ba1 0.00145 -0.00245 0.00184
Ba2 -0.00361 -0.00470 0.00343
Ba3 0.00214 0.00185 0.00592
Ba4 -0.00027 -0.00355 -0.00058

Sr8 moved by -0.00267 -0.00591 0.01353; energy -98868.064033
Cl1 0.00151 -0.00991 0.00929
Cl2 -0.00037 -0.00003 -0.00148
Cl3 -0.00021 -0.00017 0.00107
Cl4 0.00071 0.00102 -0.00408
Cl5 -0.00080 -0.00034 -0.00075
Cl6 -0.00080 0.00069 0.00007
Cl7 -0.00018 -0.00060 -0.00203
Cl8 0.00195 -0.00028 -0.00031
Cl9 0.00499 0.00122 0.00913
Cl10 -0.00159 -0.00412 0.00285
Cl11 0.00100 0.00045 0.00084
Cl12 -0.00582 -0.00241 0.00544
Br1 -0.00061 -0.00027 -0.00009
Br2 -0.00055 0.00113 0.00023
Br3 -0.00001 0.00150 -0.00322
Br4 0.00035 -0.00021 0.00031
Br5 0.00041 0.00104 -0.00272
Br6 0.00002 -0.00027 -0.00131
Br7 -0.00194 -0.00410 0.00675
Br8 -0.00054 0.00000 -0.00044
Br9 -0.00134 -0.00156 0.00280
Br10 -0.00082 -0.00220 0.00456
Br11 0.00044 -0.00126 0.00309
Br12 0.00119 0.00083 0.00311
Sr1 0.00196 -0.00158 -0.00672
Sr2 -0.00487 -0.00200 -0.00149
Sr3 0.00187 0.00208 -0.00169
Sr4 0.00555 -0.00105 0.00509
Sr5 -0.00462 0.00468 0.00236
Sr6 0.00081 0.00120 0.00136
Sr7 -0.00269 0.00272 0.00343
Sr8 0.00687 0.02931 -0.04788
Ba1 -0.00006 -0.00420 0.00779
Ba2 -0.00280 -0.00665 0.00434
Ba3 0.00423 -0.00133 0.00658
Ba4 -0.00326 -0.00334 -0.00629

Sr8 moved by 0.00267 0.00591 -0.01353; energy -98868.064039
Cl1 -0.00298 0.01276 -0.00877
Cl2 0.00103 0.00150 0.00076
Cl3 -0.00087 -0.00095 -0.00094
Cl4 -0.00024 -0.00146 0.00298
Cl5 -0.00033 -0.00106 0.00209
Cl6 0.00055 -0.00105 0.00034
Cl7 -0.00109 0.00093 0.00209
Cl8 0.00034 0.00048 -0.00084
Cl9 -0.00432 -0.00022 -0.00924
Cl10 0.00109 0.00234 -0.00270
Cl11 -0.00001 -0.00146 -0.00033
Cl12 0.00761 0.00449 -0.00733
Br1 -0.00002 0.00193 0.00046
Br2 0.00020 -0.00103 -0.00036
Br3 -0.00009 0.00004 0.00117
Br4 0.00050 -0.00093 0.00080
Br5 0.00011 -0.00012 -0.00039
Br6 0.00068 0.00001 0.00316
Br7 0.00144 0.00274 -0.00516
Br8 0.00012 0.00116 0.00282
Br9 0.00093 -0.00064 -0.00411
Br10 0.00050 -0.00105 -0.00214
Br11 -0.00062 0.00249 -0.00451
Br12 0.00024 -0.00050 -0.00057
Sr1 -0.00186 0.00753 0.00265
Sr2 0.00285 0.00376 0.00381
Sr3 -0.00157 -0.00291 -0.00127
Sr4 -0.00383 0.00351 -0.00490
Sr5 0.00408 -0.00331 -0.00030
Sr6 -0.00020 -0.00316 -0.00346
Sr7 0.00166 -0.00143 -0.00640
Sr8 -0.00527 -0.02958 0.04779
Ba1 0.00202 0.00287 -0.00479
Ba2 0.00274 0.00386 -0.00308
Ba3 -0.00513 0.00179 -0.00466
Ba4 -0.00026 -0.00333 0.00538

Ba1 moved by 0.01500 0.00000 0.00001; energy -98868.063933
Cl1 -0.00068 0.00148 0.00116
Cl2 -0.00238 0.00060 0.00017
Cl3 -0.00106 -0.00054 -0.00024
Cl4 0.00418 -0.00496 -0.00353
Cl5 -0.00166 -0.00122 0.00127
Cl6 0.01653 0.00051 -0.00914
Cl7 0.00992 -0.00996 0.00444
Cl8 0.00138 0.00085 -0.00114
Cl9 -0.00032 0.00016 -0.00032
Cl10 0.00008 -0.00095 0.00029
Cl11 0.00395 0.00016 0.00471
Cl12 0.00127 0.00090 -0.00164
Br1 0.00280 0.00118 -0.00155
Br2 -0.00065 -0.00012 -0.00054
Br3 0.00558 0.00293 0.00212
Br4 0.00110 -0.00009 0.00029
Br5 0.00840 -0.00153 0.00001
Br6 -0.00013 -0.00008 0.00082
Br7 0.00265 0.00021 0.00030
Br8 0.00526 0.00651 0.00181
Br9 -0.00088 -0.00162 -0.00002
Br10 0.00056 -0.00060 0.00225
Br11 -0.00025 0.00060 -0.00075
Br12 -0.00066 0.00011 0.00094
Sr1 -0.00166 0.00219 -0.00596
Sr2 -0.00066 -0.00085 0.00589
Sr3 0.00122 0.00083 -0.00328
Sr4 0.00760 0.00576 -0.00127
Sr5 0.00006 -0.00080 0.00572
Sr6 0.00969 -0.00177 -0.00116
Sr7 -0.00368 -0.00338 -0.00154
Sr8 0.00122 -0.00022 -0.00128
Ba1 -0.07067 0.00807 0.00219
Ba2 -0.00250 -0.00037 0.00124
Ba3 0.00634 -0.00158 -0.00411
Ba4 -0.00195 -0.00239 0.00186

Ba1 moved by -0.01500 0.00000 -0.00001; energy -98868.063907
Cl1 -0.00060 0.00056 -0.00028
Cl2 0.00303 0.00090 -0.00091
Cl3 -0.00001 -0.00057 0.00038
Cl4 -0.00368 0.00461 0.00246
Cl5 0.00052 -0.00020 0.00006
Cl6 -0.01573 -0.00085 0.00887
Cl7 -0.01089 0.00980 -0.00422
Cl8 0.00088 -0.00067 -0.00002
Cl9 0.00079 0.00073 0.00005
Cl10 -0.00059 -0.00084 -0.00012
Cl11 -0.00290 -0.00118 -0.00416
Cl12 0.00001 0.00097 -0.00004
Br1 -0.00344 0.00050 0.00234
Br2 0.00029 0.00022 0.00041
Br3 -0.00525 -0.00119 -0.00389
Br4 -0.00026 -0.00105 0.00084
Br5 -0.00882 0.00267 -0.00332
Br6 0.00086 -0.00018 0.00103
Br7 -0.00291 -0.00107 0.00048
Br8 -0.00581 -0.00561 0.00053
Br9 0.00046 -0.00057 -0.00130
Br10 -0.00082 -0.00268 0.00011
Br11 0.00007 0.00062 -0.00067
Br12 0.00208 0.00023 0.00163
Sr1 0.00173 0.00372 0.00187
Sr2 -0.00127 0.00263 -0.00357
Sr3 -0.00090 -0.00165 0.00029
Sr4 -0.00594 -0.00320 0.00141
Sr5 -0.00067 0.00217 -0.00366
Sr6 -0.00906 -0.00027 -0.00093
Sr7 0.00269 0.00462 -0.00144
Sr8 0.00067 0.00062 0.00127
Ba1 0.07181 -0.00919 0.00111
Ba2 0.00238 -0.00246 0.00001
Ba3 -0.00717 0.00207 0.00613
Ba4 -0.00157 -0.00423 -0.00275

Ba1 moved by -0.00334 0.01462 0.00000; energy -98868.063883
Cl1 -0.00039 0.00098 -0.00111
Cl2 0.00097 0.00247 0.00057
Cl3 -0.00046 -0.00116 0.00049
Cl4 -0.00671 0.01855 0.01044
Cl5 0.00040 -0.00323 0.00069
Cl6 -0.00275 0.00320 0.00197
Cl7 -0.01305 0.01683 -0.00625
Cl8 0.00187 -0.00179 -0.00049
Cl9 -0.00081 -0.00173 -0.00076
Cl10 -0.00025 -0.00003 0.00116
Cl11 0.00075 0.00265 0.00467
Cl12 0.00050 0.00163 -0.00109
Br1 -0.00076 0.00401 -0.00158
Br2 -0.00037 -0.00033 -0.00066
Br3 0.00063 0.00364 -0.00079
Br4 0.00046 -0.00230 0.00136
Br5 -0.00338 0.00391 -0.00201
Br6 -0.00017 -0.00293 0.00113
Br7 -0.00055 0.00322 -0.00037
Br8 0.00351 0.01069 0.00186
Br9 -0.00035 -0.00082 -0.00019
Br10 0.00072 -0.00383 -0.00067
Br11 0.00010 0.00053 -0.00068
Br12 0.00063 0.00064 0.00087
Sr1 -0.00032 0.00241 -0.00069
Sr2 -0.00256 -0.00052 -0.00303
Sr3 0.00120 0.00167 -0.00438
Sr4 0.00400 0.00314 -0.00075
Sr5 -0.00200 -0.00073 -0.00454
Sr6 -0.00247 -0.00283 0.00154
Sr7 -0.00251 0.01384 -0.00174
Sr8 0.00150 0.00223 -0.00259
Ba1 0.02525 -0.07145 -0.00508
Ba2 0.00242 0.00091 0.00455
Ba3 -0.00417 -0.00204 0.00519
Ba4 -0.00089 -0.00142 0.00298

Ba1 moved by 0.00334 -0.01462 0.00000; energy -98868.063909
Cl1 -0.00089 0.00105 0.00197
Cl2 -0.00033 -0.00101 -0.00130
Cl3 -0.00062 0.00005 -0.00036
Cl4 0.00679 -0.01787 -0.01079
Cl5 -0.00151 0.00184 0.00065
Cl6 0.00249 -0.00357 -0.00155
Cl7 0.01267 -0.01755 0.00676
Cl8 0.00042 0.00200 -0.00067
Cl9 0.00127 0.00262 0.00050
Cl10 -0.00025 -0.00173 -0.00098
Cl11 0.00023 -0.00362 -0.00413
Cl12 0.00077 0.00024 -0.00058
Br1 0.00010 -0.00230 0.00231
Br2 0.00001 0.00043 0.00053
Br3 -0.00072 -0.00210 -0.00124
Br4 0.00039 0.00116 -0.00025
Br5 0.00375 -0.00297 -0.00111
Br6 0.00087 0.00267 0.00072
Br7 0.00031 -0.00369 0.00092
Br8 -0.00427 -0.01008 0.00047
Br9 -0.00008 -0.00136 -0.00115
Br10 -0.00101 0.00055 0.00307
Br11 -0.00027 0.00070 -0.00073
Br12 0.00079 -0.00030 0.00167
Sr1 0.00040 0.00352 -0.00332
Sr2 0.00058 0.00224 0.00539
Sr3 -0.00089 -0.00249 0.00141
Sr4 -0.00231 -0.00072 0.00092
Sr5 0.00142 0.00214 0.00662
Sr6 0.00310 0.00093 -0.00366
Sr7 0.00148 -0.01258 -0.00124
Sr8 0.00041 -0.00183 0.00255
Ba1 -0.02327 0.07010 0.00704
Ba2 -0.00247 -0.00374 -0.00325
Ba3 0.00329 0.00246 -0.00325
Ba4 -0.00265 -0.00520 -0.00390

Ba1 moved by -0.00267 -0.00591 0.01353; energy -98868.063916
Cl1 -0.00044 -0.00034 -0.00132
Cl2 0.00091 0.00081 0.00005
Cl3 -0.00087 -0.00023 -0.00143
Cl4 -0.00132 0.00209 0.00407
Cl5 -0.00021 -0.00044 0.00150
Cl6 -0.01121 -0.00217 0.00974
Cl7 0.00533 -0.00848 0.00623
Cl8 0.00039 0.00106 0.00018
Cl9 0.00118 0.00162 0.00019
Cl10 0.00030 0.00067 -0.00365
Cl11 0.00387 0.00193 0.02184
Cl12 -0.00036 -0.00015 -0.00275
Br1 -0.00263 -0.00214 0.01049
Br2 -0.00034 -0.00038 -0.00204
Br3 0.00038 -0.00027 0.00253
Br4 0.00023 0.00063 -0.00098
Br5 0.00147 -0.00074 0.00231
Br6 0.00024 0.00072 0.00201
Br7 -0.00064 -0.00313 0.00376
Br8 -0.00299 -0.00514 0.00414
Br9 0.00012 -0.00022 -0.00269
Br10 0.00010 -0.00235 0.00184
Br11 0.00015 0.00093 -0.00249
Br12 0.00033 -0.00047 0.00023
Sr1 -0.00295 0.00383 0.00540
Sr2 0.00405 -0.00241 0.00635
Sr3 -0.00215 -0.00470 0.00051
Sr4 -0.00366 -0.00282 -0.00312
Sr5 0.00452 -0.00125 0.00670
Sr6 -0.00123 0.00239 -0.00604
Sr7 0.00095 -0.00325 -0.00624
Sr8 -0.00020 -0.00100 0.00729
Ba1 0.01058 0.02039 -0.07009
Ba2 0.00114 0.00033 0.00299
Ba3 -0.00496 0.00392 0.00256
Ba4 -0.00006 0.00078 -0.00005

Ba1 moved by 0.00267 0.00591 -0.01353; energy -98868.063870
Cl1 -0.00084 0.00236 0.00219
Cl2 -0.00024 0.00065 -0.00075
Cl3 -0.00021 -0.00087 0.00157
Cl4 0.00180 -0.00250 -0.00520
Cl5 -0.00092 -0.00095 -0.00015
Cl6 0.01154 0.00178 -0.00966
Cl7 -0.00638 0.00859 -0.00616
Cl8 0.00189 -0.00086 -0.00136
Cl9 -0.00072 -0.00074 -0.00047
Cl10 -0.00080 -0.00245 0.00384
Cl11 -0.00312 -0.00326 -0.02245
Cl12 0.00162 0.00201 0.00108
Br1 0.00174 0.00358 -0.00880
Br2 0.00000 0.00049 0.00192
Br3 -0.00045 0.00181 -0.00457
Br4 0.00060 -0.00175 0.00212
Br5 -0.00094 0.00166 -0.00543
Br6 0.00048 -0.00097 -0.00016
Br7 0.00041 0.00268 -0.00326
Br8 0.00250 0.00618 -0.00181
Br9 -0.00055 -0.00197 0.00135
Br10 -0.00037 -0.00095 0.00051
Br11 -0.00032 0.00029 0.00107
Br12 0.00110 0.00081 0.00231
Sr1 0.00309 0.00208 -0.00950
Sr2 -0.00610 0.00421 -0.00401
Sr3 0.00243 0.00382 -0.00353
Sr4 0.00537 0.00529 0.00331
Sr5 -0.00503 0.00261 -0.00465
Sr6 0.00185 -0.00432 0.00397
Sr7 -0.00197 0.00451 0.00329
Sr8 0.00210 0.00143 -0.00727
Ba1 -0.00896 -0.02120 0.07393
Ba2 -0.00123 -0.00316 -0.00177
Ba3 0.00408 -0.00342 -0.00066
Ba4 -0.00347 -0.00744 -0.00084

Ba2 moved by 0.01500 0.00000 0.00001; energy -98868.063924
Cl1 0.01311 0.00625 -0.00563
Cl2 -0.00021 0.00031 -0.00013
Cl3 0.00363 0.00505 0.00137
Cl4 0.01150 0.00375 0.01102
Cl5 -0.00320 -0.00105 0.00124
Cl6 0.00018 0.00019 0.00099
Cl7 0.00053 0.00102 -0.00022
Cl8 0.00073 0.00023 -0.00088
Cl9 0.00063 0.00045 0.00013
Cl10 -0.00173 -0.00179 0.00002
Cl11 0.00029 -0.00110 -0.00107
Cl12 0.00398 -0.00215 0.00088
Br1 -0.00044 0.00016 0.00023
Br2 0.01013 0.00090 0.00300
Br3 0.00498 -0.00319 -0.00445
Br4 0.00465 -0.00294 0.00099
Br5 -0.00047 0.00027 -0.00184
Br6 0.00353 0.00118 -0.00057
Br7 0.00047 -0.00035 -0.00018
Br8 -0.00069 0.00049 0.00087
Br9 0.00037 -0.00064 -0.00041
Br10 -0.00069 -0.00177 0.00209
Br11 -0.00142 0.00033 -0.00089
Br12 0.00352 -0.00008 0.00069
Sr1 0.00618 0.00082 -0.00633
Sr2 -0.00111 0.00167 0.00324
Sr3 0.00687 0.00457 -0.00326
Sr4 0.00165 0.00143 -0.00198
Sr5 -0.00347 -0.00213 0.00070
Sr6 0.00044 -0.00034 -0.00191
Sr7 -0.00010 -0.00203 0.00281
Sr8 -0.00056 0.00352 -0.00191
Ba1 -0.00146 0.00130 0.00319
Ba2 -0.07050 -0.00958 -0.00753
Ba3 0.00982 0.00084 0.00122
Ba4 -0.00115 -0.00563 0.00450

Ba2 moved by -0.01500 0.00000 -0.00001; energy -98868.063922
Cl1 -0.01532 -0.00465 0.00699
Cl2 0.00087 0.00118 -0.00059
Cl3 -0.00472 -0.00609 -0.00120
Cl4 -0.01138 -0.00441 -0.01268
Cl5 0.00207 -0.00035 0.00013
Cl6 -0.00043 -0.00056 -0.00059
Cl7 -0.00181 -0.00070 0.00028
Cl8 0.00155 -0.00003 -0.00028
Cl9 -0.00016 0.00043 -0.00041
Cl10 0.00123 -0.00001 0.00014
Cl11 0.00072 0.00007 0.00155
Cl12 -0.00276 0.00404 -0.00257
Br1 -0.00023 0.00154 0.00051
Br2 -0.00949 -0.00074 -0.00281
Br3 -0.00497 0.00457 0.00225
Br4 -0.00419 0.00207 0.00009
Br5 0.00099 0.00065 -0.00127
Br6 -0.00283 -0.00140 0.00238
Br7 -0.00074 -0.00051 0.00098
Br8 0.00027 0.00065 0.00149
Br9 -0.00080 -0.00156 -0.00092
Br10 0.00042 -0.00153 0.00025
Br11 0.00125 0.00092 -0.00054
Br12 -0.00210 0.00041 0.00186
Sr1 -0.00607 0.00515 0.00235
Sr2 -0.00089 0.00009 -0.00088
Sr3 -0.00658 -0.00531 0.00023
Sr4 -0.00002 0.00104 0.00214
Sr5 0.00292 0.00353 0.00135
Sr6 0.00018 -0.00162 -0.00018
Sr7 -0.00089 0.00330 -0.00583
Sr8 0.00249 -0.00314 0.00192
Ba1 0.00342 -0.00261 -0.00019
Ba2 0.07109 0.00710 0.00876
Ba3 -0.01068 -0.00048 0.00065
Ba4 -0.00242 -0.00105 -0.00537

Ba2 moved by -0.00334 0.01462 0.00000; energy -98868.063883
Cl1 0.00104 0.00547 -0.00053
Cl2 0.00048 -0.00207 0.00030
Cl3 0.00566 0.02013 0.00412
Cl4 0.00248 0.00358 0.00231
Cl5 -0.00025 0.00155 0.00112
Cl6 0.00002 -0.00094 -0.00120
Cl7 -0.00044 -0.00186 0.00050
Cl8 0.00138 -0.00038 -0.00044
Cl9 -0.00020 0.00071 0.00208
Cl10 -0.00093 -0.00211 -0.00108
Cl11 0.00025 0.00018 -0.00009
Cl12 -0.00349 0.01866 -0.01004
Br1 -0.00133 -0.00205 -0.00021
Br2 -0.00257 0.00330 -0.00137
Br3 -0.00411 0.00860 0.00337
Br4 -0.00243 0.00380 0.00021
Br5 0.00047 0.00018 -0.00239
Br6 0.00093 0.00411 -0.00161
Br7 -0.00013 -0.00016 0.00029
Br8 -0.00051 0.00011 0.00178
Br9 0.00065 -0.00308 -0.00142
Br10 0.00012 -0.00160 0.00193
Br11 0.00058 -0.00115 -0.00031
Br12 0.00016 0.00294 0.00154
Sr1 -0.00298 0.00089 0.00144
Sr2 -0.00014 0.00262 0.00610
Sr3 0.00317 0.00174 -0.00361
Sr4 0.00086 -0.00174 0.00150
Sr5 -0.00373 0.01365 0.00157
Sr6 -0.00010 0.00051 -0.00134
Sr7 -0.00251 -0.00090 -0.00527
Sr8 0.00444 0.00348 -0.00288
Ba1 0.00253 0.00148 0.00432
Ba2 0.00721 -0.07508 0.00385
Ba3 -0.00203 0.00037 0.00127
Ba4 -0.00456 -0.00495 -0.00579

Ba2 moved by 0.00334 -0.01462 0.00000; energy -98868.063924
Cl1 -0.00230 -0.00342 0.00140
Cl2 0.00017 0.00353 -0.00099
Cl3 -0.00630 -0.02003 -0.00366
Cl4 -0.00199 -0.00395 -0.00340
Cl5 -0.00088 -0.00294 0.00022
Cl6 -0.00027 0.00057 0.00161
Cl7 -0.00082 0.00219 -0.00042
Cl8 0.00089 0.00057 -0.00073
Cl9 0.00067 0.00017 -0.00237
Cl10 0.00041 0.00034 0.00125
Cl11 0.00075 -0.00120 0.00059
Cl12 0.00500 -0.01800 0.00908
Br1 0.00070 0.00376 0.00096
Br2 0.00219 -0.00317 0.00125
Br3 0.00430 -0.00743 -0.00578
Br4 0.00288 -0.00461 0.00087
Br5 0.00005 0.00073 -0.00072
Br6 -0.00016 -0.00428 0.00332
Br7 -0.00013 -0.00070 0.00049
Br8 0.00009 0.00104 0.00059
Br9 -0.00107 0.00089 0.00006
Br10 -0.00040 -0.00170 0.00043
Br11 -0.00077 0.00237 -0.00112
Br12 0.00128 -0.00260 0.00102
Sr1 0.00308 0.00497 -0.00548
Sr2 -0.00184 -0.00085 -0.00368
Sr3 -0.00286 -0.00259 0.00058
Sr4 0.00080 0.00422 -0.00133
Sr5 0.00316 -0.01225 0.00046
Sr6 0.00071 -0.00246 -0.00076
Sr7 0.00151 0.00211 0.00227
Sr8 -0.00259 -0.00305 0.00290
Ba1 -0.00059 -0.00276 -0.00133
Ba2 -0.00800 0.07208 -0.00314
Ba3 0.00125 0.00013 0.00067
Ba4 0.00106 -0.00166 0.00492

Ba2 moved by -0.00267 -0.00591 0.01353; energy -98868.063934
Cl1 -0.01118 -0.00430 0.00871
Cl2 0.00095 0.00178 0.00029
Cl3 -0.00238 -0.00536 0.00209
Cl4 0.00704 0.00143 0.01061
Cl5 0.00025 -0.00099 0.00085
Cl6 0.00050 -0.00102 -0.00188
Cl7 -0.00145 0.00120 -0.00002
Cl8 0.00087 0.00052 -0.00208
Cl9 0.00067 0.00176 -0.00378
Cl10 0.00007 -0.00050 0.00099
Cl11 -0.00025 -0.00131 -0.00086
Cl12 0.00313 -0.01336 0.00965
Br1 0.00022 0.00174 0.00233
Br2 0.00078 -0.00173 0.00331
Br3 -0.00234 0.00260 0.00443
Br4 0.00053 -0.00203 0.00398
Br5 -0.00006 -0.00024 -0.00326
Br6 -0.00198 -0.00534 0.00949
Br7 -0.00043 -0.00052 -0.00178
Br8 -0.00006 0.00110 -0.00017
Br9 -0.00023 -0.00077 -0.00100
Br10 -0.00001 -0.00084 -0.00115
Br11 -0.00037 0.00172 -0.00039
Br12 -0.00002 0.00011 0.00672
Sr1 -0.00482 0.00714 -0.00068
Sr2 0.00074 0.00340 0.00094
Sr3 -0.00400 -0.00370 -0.00396
Sr4 -0.00135 0.00331 0.00517
Sr5 0.00184 -0.00394 -0.00385
Sr6 -0.00070 -0.00450 0.00527
Sr7 0.00413 -0.00184 0.00384
Sr8 -0.00182 -0.00503 0.00373
Ba1 0.00156 0.00171 0.00403
Ba2 0.00872 0.03246 -0.06243
Ba3 -0.00212 0.00054 -0.00496
Ba4 0.00356 -0.00519 0.00581

Ba2 moved by 0.00267 0.00591 -0.01353; energy -98868.063902
Cl1 0.00932 0.00608 -0.00759
Cl2 -0.00029 -0.00033 -0.00102
Cl3 0.00129 0.00426 -0.00192
Cl4 -0.00680 -0.00199 -0.01189
Cl5 -0.00141 -0.00040 0.00048
Cl6 -0.00074 0.00064 0.00228
Cl7 0.00021 -0.00089 0.00007
Cl8 0.00141 -0.00031 0.00091
Cl9 -0.00020 -0.00086 0.00350
Cl10 -0.00058 -0.00126 -0.00081
Cl11 0.00124 0.00028 0.00136
Cl12 -0.00168 0.01440 -0.01097
Br1 -0.00088 -0.00004 -0.00159
Br2 -0.00114 0.00182 -0.00343
Br3 0.00230 -0.00116 -0.00656
Br4 0.00029 0.00090 -0.00286
Br5 0.00057 0.00115 0.00013
Br6 0.00294 0.00562 -0.00850
Br7 0.00017 -0.00033 0.00259
Br8 -0.00037 0.00004 0.00252
Br9 -0.00019 -0.00142 -0.00032
Br10 -0.00025 -0.00246 0.00350
Br11 0.00019 -0.00049 -0.00102
Br12 0.00141 0.00031 -0.00363
Sr1 0.00487 -0.00120 -0.00341
Sr2 -0.00272 -0.00161 0.00140
Sr3 0.00435 0.00289 0.00102
Sr4 0.00303 -0.00089 -0.00503
Sr5 -0.00241 0.00528 0.00590
Sr6 0.00130 0.00259 -0.00736
Sr7 -0.00521 0.00310 -0.00685
Sr8 0.00369 0.00539 -0.00373
Ba1 0.00040 -0.00300 -0.00102
Ba2 -0.00837 -0.03458 0.06362
Ba3 0.00127 -0.00008 0.00690
Ba4 -0.00701 -0.00148 -0.00668

Ba3 moved by 0.01500 0.00000 0.00001; energy -98868.063897
Cl1 0.00856 0.00399 0.00940
Cl2 0.00435 0.00562 0.00073
Cl3 -0.00115 -0.00097 0.00030
Cl4 0.01824 0.00732 -0.00847
Cl5 0.00310 -0.00352 0.00267
Cl6 -0.00042 -0.00077 -0.00102
Cl7 -0.00207 -0.00070 -0.00009
Cl8 0.00152 0.00006 -0.00041
Cl9 -0.00021 0.00051 -0.00043
Cl10 0.00089 0.00005 -0.00018
Cl11 0.00077 -0.00009 0.00114
Cl12 -0.00211 0.00056 -0.00014
Br1 0.00392 -0.00137 0.00092
Br2 0.00540 -0.00479 -0.00424
Br3 0.01080 0.00134 0.00241
Br4 0.00036 -0.00130 0.00036
Br5 0.00293 0.00027 -0.00203
Br6 -0.00102 -0.00023 0.00075
Br7 -0.00075 -0.00050 0.00119
Br8 0.00038 0.00099 0.00141
Br9 -0.00066 -0.00118 -0.00095
Br10 0.00037 -0.00154 0.00048
Br11 0.00296 0.00188 -0.00201
Br12 -0.00013 -0.00003 0.00089
Sr1 -0.00226 0.00487 -0.00051
Sr2 -0.00077 0.00151 0.00041
Sr3 -0.00297 -0.00337 -0.00178
Sr4 0.00109 -0.00088 0.00471
Sr5 0.00623 0.00541 -0.00065
Sr6 0.00030 -0.00020 0.00102
Sr7 -0.00202 0.00407 -0.00364
Sr8 0.00139 -0.00233 0.00419
Ba1 0.00773 -0.00296 -0.00323
Ba2 0.01022 -0.00071 0.00108
Ba3 -0.07400 -0.00784 -0.00163
Ba4 -0.00099 -0.00317 -0.00266

Ba3 moved by -0.01500 0.00000 -0.00001; energy -98868.063913
Cl1 -0.00956 -0.00178 -0.00810
Cl2 -0.00368 -0.00422 -0.00148
Cl3 0.00006 -0.00015 -0.00016
Cl4 -0.01673 -0.00722 0.00682
Cl5 -0.00418 0.00210 -0.00132
Cl6 0.00017 0.00040 0.00145
Cl7 0.00080 0.00104 0.00015
Cl8 0.00076 0.00015 -0.00075
Cl9 0.00067 0.00037 0.00016
Cl10 -0.00139 -0.00183 0.00035
Cl11 0.00024 -0.00093 -0.00063
Cl12 0.00339 0.00131 -0.00156
Br1 -0.00422 0.00279 -0.00014
Br2 -0.00585 0.00508 0.00427
Br3 -0.01195 0.00016 -0.00482
Br4 0.00049 0.00015 0.00076
Br5 -0.00240 0.00065 -0.00109
Br6 0.00173 -0.00004 0.00111
Br7 0.00048 -0.00036 -0.00038
Br8 -0.00080 0.00017 0.00095
Br9 0.00023 -0.00101 -0.00039
Br10 -0.00064 -0.00175 0.00187
Br11 -0.00312 -0.00069 0.00063
Br12 0.00156 0.00036 0.00164
Sr1 0.00237 0.00104 -0.00355
Sr2 -0.00122 0.00027 0.00196
Sr3 0.00325 0.00253 -0.00123
Sr4 0.00061 0.00338 -0.00459
Sr5 -0.00681 -0.00411 0.00271
Sr6 0.00033 -0.00174 -0.00309
Sr7 0.00098 -0.00279 0.00063
Sr8 0.00048 0.00273 -0.00416
Ba1 -0.00577 0.00161 0.00614
Ba2 -0.01028 -0.00203 0.00024
Ba3 0.07252 0.00780 0.00383
Ba4 -0.00252 -0.00348 0.00176

Ba3 moved by -0.00334 0.01462 0.00000; energy -98868.063922
Cl1 0.00102 0.00512 0.00315
Cl2 0.00546 0.01855 0.00305
Cl3 -0.00030 -0.00346 0.00066
Cl4 0.00323 0.00432 -0.00222
Cl5 -0.00475 0.01631 -0.00876
Cl6 -0.00032 0.00032 -0.00010
Cl7 -0.00147 -0.00115 -0.00113
Cl8 0.00056 0.00068 0.00175
Cl9 0.00055 0.00004 0.00013
Cl10 -0.00001 -0.00307 0.00041
Cl11 0.00071 -0.00130 -0.00120
Cl12 0.00106 0.00326 -0.00036
Br1 -0.00239 0.00448 -0.00003
Br2 -0.00587 0.01015 0.00647
Br3 -0.00289 0.00376 -0.00249
Br4 -0.00062 -0.00341 0.00004
Br5 -0.00025 0.00314 -0.00156
Br6 0.00121 -0.00189 0.00130
Br7 0.00001 -0.00032 0.00111
Br8 0.00070 -0.00135 0.00055
Br9 -0.00047 -0.00155 -0.00019
Br10 -0.00017 -0.00145 0.00103
Br11 0.00045 0.00471 -0.00319
Br12 0.00088 -0.00010 0.00044
Sr1 0.00159 0.00503 0.00061
Sr2 -0.00143 0.00250 0.00085
Sr3 -0.00315 0.01250 -0.00112
Sr4 -0.00177 -0.00060 -0.00493
Sr5 0.00269 0.00306 -0.00096
Sr6 0.00113 0.00083 0.00370
Sr7 0.00290 0.00392 -0.00429
Sr8 -0.00112 -0.00131 -0.00391
Ba1 -0.00230 -0.00277 0.00499
Ba2 -0.00170 -0.00131 0.00111
Ba3 0.00860 -0.07120 0.00414
Ba4 -0.00177 -0.00641 0.00094

Ba3 moved by 0.00334 -0.01462 0.00000; energy -98868.063912
Cl1 -0.00230 -0.00312 -0.00227
Cl2 -0.00521 -0.01823 -0.00408
Cl3 -0.00077 0.00237 -0.00054
Cl4 -0.00277 -0.00476 0.00110
Cl5 0.00339 -0.01662 0.00941
Cl6 0.00008 -0.00070 0.00050
Cl7 0.00022 0.00147 0.00120
Cl8 0.00171 -0.00047 -0.00290
Cl9 -0.00008 0.00085 -0.00040
Cl10 -0.00050 0.00129 -0.00026
Cl11 0.00029 0.00028 0.00169
Cl12 0.00021 -0.00140 -0.00132
Br1 0.00209 -0.00311 0.00082
Br2 0.00517 -0.00958 -0.00616
Br3 0.00281 -0.00225 0.00044
Br4 0.00143 0.00225 0.00107
Br5 0.00076 -0.00223 -0.00157
Br6 -0.00047 0.00165 0.00056
Br7 -0.00027 -0.00053 -0.00033
Br8 -0.00113 0.00250 0.00183
Br9 0.00004 -0.00064 -0.00116
Br10 -0.00010 -0.00186 0.00134
Br11 -0.00069 -0.00358 0.00193
Br12 0.00056 0.00044 0.00211
Sr1 -0.00146 0.00087 -0.00466
Sr2 -0.00055 -0.00073 0.00154
Sr3 0.00344 -0.01333 -0.00187
Sr4 0.00340 0.00303 0.00507
Sr5 -0.00328 -0.00166 0.00302
Sr6 -0.00053 -0.00277 -0.00583
Sr7 -0.00387 -0.00268 0.00128
Sr8 0.00302 0.00176 0.00392
Ba1 0.00427 0.00153 -0.00201
Ba2 0.00157 -0.00156 0.00014
Ba3 -0.00872 0.07180 -0.00180
Ba4 -0.00175 -0.00025 -0.00184

Ba3 moved by -0.00267 -0.00591 0.01353; energy -98868.063933
Cl1 0.00449 0.00204 0.01013
Cl2 -0.00138 -0.00360 0.00183
Cl3 0.00011 0.00061 0.00072
Cl4 -0.01238 -0.00674 0.00847
Cl5 0.00185 -0.01302 0.01090
Cl6 -0.00084 -0.00091 -0.00111
Cl7 -0.00022 0.00046 0.00099
Cl8 0.00172 0.00135 -0.00416
Cl9 -0.00001 0.00089 -0.00165
Cl10 -0.00118 0.00018 -0.00003
Cl11 0.00099 -0.00129 -0.00169
Cl12 0.00140 0.00058 -0.00068
Br1 -0.00035 -0.00049 0.00374
Br2 -0.00291 0.00265 0.00593
Br3 0.00139 -0.00088 0.00248
Br4 0.00084 0.00026 0.00257
Br5 -0.00006 -0.00003 0.00238
Br6 -0.00002 0.00094 0.00122
Br7 0.00010 0.00031 -0.00180
Br8 -0.00030 0.00096 0.00067
Br9 -0.00004 -0.00050 -0.00190
Br10 -0.00042 -0.00173 -0.00093
Br11 -0.00247 -0.00523 0.00833
Br12 0.00035 -0.00055 -0.00038
Sr1 0.00056 0.00513 0.00038
Sr2 -0.00208 -0.00265 0.00747
Sr3 0.00216 -0.00483 -0.00650
Sr4 0.00576 -0.00033 0.00583
Sr5 -0.00428 -0.00258 -0.00147
Sr6 0.00195 0.00146 -0.00126
Sr7 -0.00333 -0.00453 0.00221
Sr8 0.00570 -0.00218 0.00528
Ba1 -0.00409 0.00367 0.00330
Ba2 -0.00186 -0.00131 -0.00542
Ba3 0.01299 0.03304 -0.06091
Ba4 -0.00414 -0.00117 0.00505

Ba3 moved by 0.00267 0.00591 -0.01353; energy -98868.063905
Cl1 -0.00556 0.00011 -0.00908
Cl2 0.00204 0.00506 -0.00258
Cl3 -0.00119 -0.00170 -0.00056
Cl4 0.01352 0.00661 -0.00982
Cl5 -0.00317 0.01243 -0.00995
Cl6 0.00061 0.00053 0.00151
Cl7 -0.00105 -0.00014 -0.00094
Cl8 0.00056 -0.00115 0.00300
Cl9 0.00047 -0.00001 0.00138
Cl10 0.00066 -0.00194 0.00022
Cl11 0.00000 0.00027 0.00219
Cl12 -0.00011 0.00129 -0.00098
Br1 -0.00028 0.00216 -0.00299
Br2 0.00250 -0.00245 -0.00600
Br3 -0.00147 0.00243 -0.00454
Br4 0.00000 -0.00141 -0.00146
Br5 0.00061 0.00088 -0.00600
Br6 0.00075 -0.00120 0.00062
Br7 -0.00038 -0.00116 0.00259
Br8 -0.00012 0.00020 0.00167
Br9 -0.00038 -0.00169 0.00057
Br10 0.00015 -0.00158 0.00327
Br11 0.00207 0.00590 -0.00891
Br12 0.00108 0.00090 0.00293
Sr1 -0.00046 0.00077 -0.00445
Sr2 0.00010 0.00440 -0.00510
Sr3 -0.00187 0.00404 0.00349
Sr4 -0.00417 0.00281 -0.00570
Sr5 0.00366 0.00395 0.00345
Sr6 -0.00135 -0.00342 -0.00079
Sr7 0.00235 0.00583 -0.00520
Sr8 -0.00373 0.00258 -0.00526
Ba1 0.00610 -0.00499 -0.00027
Ba2 0.00179 -0.00153 0.00666
Ba3 -0.01433 -0.03330 0.06295
Ba4 0.00059 -0.00544 -0.00592

Ba4 moved by 0.01500 0.00000 0.00001; energy -98868.063908
Cl1 -0.00335 0.00069 0.00119
Cl2 0.00057 0.00111 0.00038
Cl3 0.00059 0.00044 -0.00005
Cl4 -0.00024 -0.00019 -0.00090
Cl5 -0.00023 -0.00081 0.00090
Cl6 -0.00150 -0.00112 0.00018
Cl7 -0.00080 -0.00043 -0.00140
Cl8 0.00462 -0.00305 0.00159
Cl9 0.01572 0.00639 -0.00657
Cl10 -0.00098 -0.00125 0.00031
Cl11 0.00459 0.00500 0.00131
Cl12 0.01064 0.00468 0.00834
Br1 -0.00127 0.00069 -0.00005
Br2 0.00279 0.00123 -0.00132
Br3 0.00046 0.00085 -0.00168
Br4 -0.00010 -0.00064 0.00030
Br5 0.00077 0.00094 -0.00122
Br6 -0.00028 -0.00013 0.00173
Br7 -0.00165 -0.00050 0.00019
Br8 0.00266 0.00029 0.00054
Br9 -0.00019 -0.00194 -0.00074
Br10 0.00943 -0.00113 0.00422
Br11 0.00573 -0.00438 -0.00482
Br12 0.00473 -0.00191 0.00139
Sr1 0.00663 0.00762 -0.00357
Sr2 -0.00413 -0.00200 0.00108
Sr3 0.00046 0.00029 -0.00246
Sr4 -0.00070 0.00462 -0.00209
Sr5 -0.00271 0.00268 0.00278
Sr6 0.00664 -0.00287 -0.00512
Sr7 -0.00028 -0.00161 0.00332
Sr8 0.01062 0.00082 0.00050
Ba1 0.00078 0.00020 0.00372
Ba2 0.00061 -0.00415 0.00541
Ba3 0.00034 0.00039 -0.00143
Ba4 -0.07093 -0.01080 -0.00593

Ba4 moved by -0.01500 0.00000 -0.00001; energy -98868.063957
Cl1 0.00207 0.00134 -0.00029
Cl2 0.00007 0.00036 -0.00111
Cl3 -0.00168 -0.00155 0.00020
Cl4 0.00071 -0.00023 -0.00020
Cl5 -0.00090 -0.00060 0.00044
Cl6 0.00127 0.00072 0.00022
Cl7 -0.00045 0.00074 0.00144
Cl8 -0.00239 0.00327 -0.00278
Cl9 -0.01629 -0.00598 0.00679
Cl10 0.00049 -0.00052 -0.00013
Cl11 -0.00361 -0.00595 -0.00079
Cl12 -0.00966 -0.00304 -0.01046
Br1 0.00061 0.00101 0.00079
Br2 -0.00315 -0.00109 0.00115
Br3 -0.00055 0.00069 -0.00037
Br4 0.00095 -0.00051 0.00083
Br5 -0.00025 -0.00004 -0.00189
Br6 0.00099 -0.00011 0.00011
Br7 0.00140 -0.00033 0.00060
Br8 -0.00309 0.00085 0.00182
Br9 -0.00025 -0.00024 -0.00059
Br10 -0.00875 -0.00213 -0.00154
Br11 -0.00579 0.00541 0.00323
Br12 -0.00366 0.00252 0.00112
Sr1 -0.00653 -0.00162 -0.00052
Sr2 0.00217 0.00379 0.00131
Sr3 -0.00014 -0.00112 -0.00055
Sr4 0.00239 -0.00217 0.00227
Sr5 0.00213 -0.00130 -0.00074
Sr6 -0.00604 0.00097 0.00312
Sr7 -0.00078 0.00283 -0.00627
Sr8 -0.00874 -0.00049 -0.00056
Ba1 0.00116 -0.00152 -0.00074
Ba2 -0.00067 0.00133 -0.00418
Ba3 -0.00119 0.00006 0.00336
Ba4 0.06815 0.00461 0.00490

Ba4 moved by -0.00334 0.01462 0.00000; energy -98868.063851
Cl1 -0.00022 0.00354 0.00072
Cl2 0.00051 0.00008 -0.00161
Cl3 -0.00024 -0.00265 0.00033
Cl4 0.00069 -0.00074 -0.00022
Cl5 -0.00112 -0.00007 0.00304
Cl6 -0.00069 -0.00135 -0.00101
Cl7 -0.00090 0.00076 -0.00013
Cl8 -0.00306 0.01762 -0.01051
Cl9 0.00235 0.00479 -0.00120
Cl10 -0.00005 -0.00396 0.00062
Cl11 0.00666 0.02050 0.00389
Cl12 0.00299 0.00503 0.00274
Br1 -0.00016 0.00053 -0.00061
Br2 0.00035 0.00394 -0.00213
Br3 -0.00021 0.00103 -0.00126
Br4 0.00017 -0.00113 0.00107
Br5 0.00104 -0.00162 -0.00220
Br6 0.00049 -0.00005 0.00168
Br7 0.00073 -0.00208 0.00075
Br8 -0.00084 0.00315 0.00147
Br9 -0.00123 -0.00387 -0.00127
Br10 -0.00266 0.00153 -0.00009
Br11 -0.00513 0.00964 0.00477
Br12 -0.00183 0.00432 0.00114
Sr1 0.00310 0.00523 -0.00408
Sr2 -0.00439 0.01388 0.00162
Sr3 -0.00032 0.00119 -0.00169
Sr4 0.00439 0.00452 -0.00276
Sr5 0.00106 0.00290 0.00365
Sr6 -0.00269 -0.00313 0.00200
Sr7 -0.00321 -0.00116 -0.00664
Sr8 -0.00048 0.00045 0.00018
Ba1 0.00192 0.00125 0.00656
Ba2 -0.00241 -0.00298 -0.00383
Ba3 -0.00044 -0.00285 0.00251
Ba4 0.00581 -0.07824 0.00250

Ba4 moved by 0.00334 -0.01462 0.00000; energy -98868.063937
Cl1 -0.00106 -0.00150 0.00015
Cl2 0.00014 0.00140 0.00090
Cl3 -0.00084 0.00155 -0.00017
Cl4 -0.00022 0.00031 -0.00089
Cl5 0.00000 -0.00134 -0.00172
Cl6 0.00044 0.00098 0.00140
Cl7 -0.00036 -0.00043 0.00019
Cl8 0.00559 -0.01857 0.01008
Cl9 -0.00186 -0.00389 0.00093
Cl10 -0.00046 0.00216 -0.00043
Cl11 -0.00523 -0.02027 -0.00311
Cl12 -0.00174 -0.00312 -0.00444
Br1 -0.00051 0.00116 0.00134
Br2 -0.00064 -0.00374 0.00187
Br3 0.00012 0.00051 -0.00081
Br4 0.00067 -0.00002 0.00006
Br5 -0.00052 0.00253 -0.00093
Br6 0.00022 -0.00021 0.00018
Br7 -0.00102 0.00121 0.00005
Br8 0.00043 -0.00200 0.00090
Br9 0.00084 0.00170 -0.00005
Br10 0.00238 -0.00479 0.00245
Br11 0.00529 -0.00884 -0.00659
Br12 0.00289 -0.00364 0.00136
Sr1 -0.00298 0.00067 -0.00001
Sr2 0.00242 -0.01210 0.00074
Sr3 0.00063 -0.00202 -0.00133
Sr4 -0.00278 -0.00203 0.00294
Sr5 -0.00167 -0.00149 -0.00163
Sr6 0.00329 0.00113 -0.00408
Sr7 0.00222 0.00246 0.00368
Sr8 0.00243 0.00000 -0.00017
Ba1 0.00005 -0.00256 -0.00351
Ba2 0.00233 0.00011 0.00507
Ba3 -0.00040 0.00331 -0.00057
Ba4 -0.01008 0.07137 -0.00386

Ba4 moved by -0.00267 -0.00591 0.01353; energy -98868.063933
Cl1 0.00006 0.00056 0.00076
Cl2 0.00090 -0.00015 -0.00242
Cl3 -0.00133 0.00037 -0.00003
Cl4 -0.00004 0.00026 -0.00224
Cl5 0.00001 0.00062 -0.00302
Cl6 0.00015 0.00014 0.00124
Cl7 -0.00134 -0.00059 -0.00116
Cl8 0.00406 -0.01476 0.01099
Cl9 -0.01145 -0.00515 0.00821
Cl10 0.00046 0.00011 0.00071
Cl11 -0.00163 -0.00598 0.00202
Cl12 0.00558 0.00251 0.00848
Br1 -0.00065 0.00015 -0.00130
Br2 -0.00216 -0.00433 0.00701
Br3 -0.00035 0.00071 -0.00301
Br4 0.00058 0.00013 -0.00063
Br5 0.00024 0.00092 -0.00198
Br6 0.00074 0.00065 -0.00128
Br7 -0.00043 0.00066 0.00081
Br8 -0.00105 0.00040 0.00733
Br9 0.00027 -0.00026 0.00147
Br10 0.00120 -0.00336 0.00459
Br11 -0.00272 0.00292 0.00512
Br12 0.00066 -0.00126 0.00460
Sr1 -0.00400 -0.00016 -0.00443
Sr2 0.00125 -0.00358 -0.00377
Sr3 -0.00077 -0.00374 0.00487
Sr4 -0.00219 -0.00400 0.00365
Sr5 0.00009 0.00275 0.00341
Sr6 -0.00437 0.00294 0.00036
Sr7 0.00474 -0.00099 0.00449
Sr8 -0.00076 0.00013 -0.00591
Ba1 0.00274 0.00201 0.00125
Ba2 0.00516 -0.00399 0.00654
Ba3 -0.00260 0.00223 0.00643
Ba4 0.00896 0.03114 -0.06316

Ba4 moved by 0.00267 0.00591 -0.01353; energy -98868.063900
Cl1 -0.00136 0.00148 0.00010
Cl2 -0.00025 0.00162 0.00170
Cl3 0.00026 -0.00150 0.00017
Cl4 0.00051 -0.00068 0.00114
Cl5 -0.00114 -0.00201 0.00435
Cl6 -0.00038 -0.00051 -0.00083
Cl7 0.00007 0.00091 0.00122
Cl8 -0.00158 0.01410 -0.01174
Cl9 0.01134 0.00580 -0.00828
Cl10 -0.00097 -0.00190 -0.00055
Cl11 0.00263 0.00499 -0.00148
Cl12 -0.00448 -0.00077 -0.01028
Br1 -0.00002 0.00154 0.00202
Br2 0.00203 0.00495 -0.00789
Br3 0.00026 0.00084 0.00097
Br4 0.00026 -0.00128 0.00175
Br5 0.00028 -0.00001 -0.00113
Br6 -0.00001 -0.00090 0.00314
Br7 0.00016 -0.00152 0.00000
Br8 0.00057 0.00084 -0.00438
Br9 -0.00069 -0.00192 -0.00280
Br10 -0.00148 0.00005 -0.00223
Br11 0.00260 -0.00179 -0.00659
Br12 0.00075 0.00161 -0.00206
Sr1 0.00415 0.00610 0.00042
Sr2 -0.00322 0.00532 0.00614
Sr3 0.00108 0.00294 -0.00787
Sr4 0.00381 0.00642 -0.00349
Sr5 -0.00067 -0.00135 -0.00136
Sr6 0.00493 -0.00487 -0.00247
Sr7 -0.00568 0.00224 -0.00744
Sr8 0.00265 0.00029 0.00591
Ba1 -0.00077 -0.00331 0.00171
Ba2 -0.00532 0.00117 -0.00531
Ba3 0.00179 -0.00183 -0.00452
Ba4 -0.01210 -0.03708 0.06197
```

The force constants are Φ(iα, jβ) = −ΔF(jβ)/Δu(iα), with the forces at rest taken off. In the first cell the force on Cl1 changes by -0.05480 eV/Å along its shift, so its spring that way is 0.05480/0.015 = 3.653 eV/Å² from this one sense. The two senses are averaged, and symmetry supplies the other atoms.

An exact Φ is symmetric, and each row sums to zero over the atoms, since moving the whole crystal costs nothing. The raw one is asymmetric by 7.1e-05 eV/Å² in root mean square and 0.00085 at most, and its sums miss zero by up to 0.00013. Both faults were taken out. That repair, weighted by the masses and applied to a mode's eigenvector, measures the mode's noise, which is taken as no less than the root-mean-square asymmetry divided by the mode's mean mass, weighted by the squared displacements. For the lowest mode its size is 4e-06 eV/Å²/amu, which is worth 521.47 × √4e-06 = 1.0 cm⁻¹. A mode whose frequency is under its own noise can't be told from zero.

Each site's own block of Φ gives the springs that hold it when all other atoms stand still, and the frequencies at which it would rattle alone:

| Site | Atoms | Principal springs (eV/Å²) | Lone frequencies (cm⁻¹) |
| --- | --- | --- | --- |
| Cl1 | 1 | 3.44 3.72 3.94 | 162 169 174 |
| Cl2 | 1 | 3.36 3.94 4.23 | 160 174 180 |
| Cl3 | 1 | 3.46 4.02 4.51 | 163 176 186 |
| Cl4 | 1 | 3.75 4.01 4.48 | 170 175 185 |
| Cl5 | 1 | 3.29 3.81 4.04 | 159 171 176 |
| Cl6 | 1 | 3.44 3.92 4.13 | 162 173 178 |
| Cl7 | 1 | 3.31 4.10 4.24 | 159 177 180 |
| Cl8 | 1 | 3.46 3.97 4.18 | 163 175 179 |
| Cl9 | 1 | 3.60 3.78 4.08 | 166 170 177 |
| Cl10 | 1 | 3.44 3.83 4.15 | 163 172 178 |
| Cl11 | 1 | 3.50 4.13 4.57 | 164 178 187 |
| Cl12 | 1 | 3.13 3.92 4.27 | 155 173 181 |
| Br1 | 1 | 2.39 2.58 2.84 | 90 94 98 |
| Br2 | 1 | 2.28 2.60 3.42 | 88 94 108 |
| Br3 | 1 | 1.87 2.99 3.20 | 80 101 104 |
| Br4 | 1 | 2.24 2.67 2.80 | 87 95 98 |
| Br5 | 1 | 2.34 2.54 2.96 | 89 93 100 |
| Br6 | 1 | 2.05 2.73 2.95 | 83 96 100 |
| Br7 | 1 | 2.22 2.67 2.82 | 87 95 98 |
| Br8 | 1 | 2.11 2.50 3.20 | 85 92 104 |
| Br9 | 1 | 2.25 2.32 2.98 | 87 89 101 |
| Br10 | 1 | 2.14 2.70 2.88 | 85 96 99 |
| Br11 | 1 | 1.97 2.72 3.29 | 82 96 106 |
| Br12 | 1 | 2.42 2.64 2.69 | 91 95 96 |
| Sr1 | 1 | 2.85 3.68 4.49 | 94 107 118 |
| Sr2 | 1 | 2.49 3.97 4.56 | 88 111 119 |
| Sr3 | 1 | 2.75 3.66 4.35 | 92 107 116 |
| Sr4 | 1 | 2.73 3.61 4.11 | 92 106 113 |
| Sr5 | 1 | 2.57 3.78 4.66 | 89 108 120 |
| Sr6 | 1 | 2.74 3.73 4.19 | 92 108 114 |
| Sr7 | 1 | 2.47 3.89 4.72 | 88 110 121 |
| Sr8 | 1 | 2.60 3.86 4.40 | 90 109 117 |
| Ba1 | 1 | 4.10 5.10 5.75 | 90 100 107 |
| Ba2 | 1 | 3.97 5.02 5.60 | 89 100 105 |
| Ba3 | 1 | 4.23 4.73 5.47 | 92 97 104 |
| Ba4 | 1 | 4.08 4.89 5.53 | 90 98 105 |

### The modes

Dividing Φ by the square roots of the two masses gives the dynamical matrix, whose eigenvalues are the squared frequencies. Three are the crystal's rigid translations, which leaves 105 optical modes. The matrix was first split by the point group's representations, so that each mode has a label however close two frequencies lie. By symmetry the optical modes are 105A, allowed in both Raman and infrared spectra.

For the highest mode the eigenvalue is 0.1597 eV/Å²/amu, and 521.47 × √0.1597 = 208.4 cm⁻¹. These are transverse frequencies, without the field of a long polar wave. The number of atoms that take part is the inverse of the sum of the squares of their shares of the kinetic energy.

| Mode | cm⁻¹ | THz | Symmetry | Allowed in | Atoms taking part | Kinetic energy and motion |
| --- | --- | --- | --- | --- | --- | --- |
| 1 | 44.8 | 1.34 | A | Raman and infrared | 21.4 | Br 36%, Sr 34%, Cl 17% |
| 2 | 47.1 | 1.41 | A | Raman and infrared | 18.9 | Br 36%, Ba 28%, Sr 21% |
| 3 | 54.0 | 1.62 | A | Raman and infrared | 18.4 | Br 37%, Sr 32%, Ba 18% |
| 4 | 55.0 | 1.65 | A | Raman and infrared | 17.2 | Sr 43%, Br 26%, Ba 20% |
| 5 | 55.0 | 1.65 | A | Raman and infrared | 17.3 | Sr 37%, Br 36%, Ba 18% |
| 6 | 56.8 | 1.70 | A | Raman and infrared | 20.2 | Sr 42%, Br 28%, Ba 18% |
| 7 | 58.6 | 1.76 | A | Raman and infrared | 14.6 | Sr 34%, Ba 33%, Br 24% |
| 8 | 59.9 | 1.80 | A | Raman and infrared | 22.5 | Br 38%, Sr 29%, Ba 20% |
| 9 | 61.4 | 1.84 | A | Raman and infrared | 14.7 | Sr 41%, Ba 33%, Br 18% |
| 10 | 62.0 | 1.86 | A | Raman and infrared | 17.2 | Ba 34%, Sr 30%, Br 28% |
| 11 | 63.5 | 1.90 | A | Raman and infrared | 20.1 | Br 38%, Sr 29%, Ba 23% |
| 12 | 65.2 | 1.95 | A | Raman and infrared | 19.2 | Br 43%, Ba 24%, Sr 21% |
| 13 | 66.1 | 1.98 | A | Raman and infrared | 15.7 | Br 42%, Ba 25%, Sr 21% |
| 14 | 66.6 | 2.00 | A | Raman and infrared | 11.2 | Br 34%, Ba 34%, Sr 22% |
| 15 | 67.5 | 2.02 | A | Raman and infrared | 16.4 | Sr 44%, Ba 24%, Br 24% |
| 16 | 68.3 | 2.05 | A | Raman and infrared | 13.6 | Ba 39%, Sr 35%, Br 18% |
| 17 | 70.2 | 2.11 | A | Raman and infrared | 17.6 | Sr 40%, Br 32%, Ba 17% |
| 18 | 70.3 | 2.11 | A | Raman and infrared | 17.6 | Sr 44%, Br 32% |
| 19 | 71.8 | 2.15 | A | Raman and infrared | 18.7 | Sr 40%, Br 29%, Ba 21% |
| 20 | 73.3 | 2.20 | A | Raman and infrared | 19.0 | Br 48%, Sr 33% |
| 21 | 73.5 | 2.20 | A | Raman and infrared | 14.3 | Br 57%, Sr 28% |
| 22 | 75.1 | 2.25 | A | Raman and infrared | 15.1 | Br 53%, Sr 29% |
| 23 | 76.1 | 2.28 | A | Raman and infrared | 18.8 | Br 53%, Sr 35% |
| 24 | 77.6 | 2.33 | A | Raman and infrared | 18.4 | Br 57%, Sr 25% |
| 25 | 78.3 | 2.35 | A | Raman and infrared | 11.6 | Br 63%, Sr 19% |
| 26 | 78.8 | 2.36 | A | Raman and infrared | 13.1 | Br 66%, Sr 21% |
| 27 | 79.4 | 2.38 | A | Raman and infrared | 10.5 | Br 71%, Sr 16% |
| 28 | 82.2 | 2.47 | A | Raman and infrared | 11.9 | Br 72%, Sr 16% |
| 29 | 82.7 | 2.48 | A | Raman and infrared | 10.0 | Br 76%, Sr 17% |
| 30 | 83.8 | 2.51 | A | Raman and infrared | 14.4 | Br 68%, Sr 19% |
| 31 | 84.3 | 2.53 | A | Raman and infrared | 16.8 | Br 68%, Sr 20% |
| 32 | 84.9 | 2.54 | A | Raman and infrared | 11.1 | Br 72%, Sr 17% |
| 33 | 86.3 | 2.59 | A | Raman and infrared | 11.9 | Br 73%, Sr 18% |
| 34 | 87.5 | 2.62 | A | Raman and infrared | 18.9 | Br 63%, Sr 18% |
| 35 | 87.7 | 2.63 | A | Raman and infrared | 7.5 | Br 76%, Sr 15% |
| 36 | 89.5 | 2.68 | A | Raman and infrared | 16.1 | Br 59%, Sr 22% |
| 37 | 90.7 | 2.72 | A | Raman and infrared | 10.2 | Br 79% |
| 38 | 91.6 | 2.75 | A | Raman and infrared | 13.8 | Br 72%, Sr 16% |
| 39 | 92.2 | 2.76 | A | Raman and infrared | 15.9 | Br 76%, Sr 17% |
| 40 | 93.3 | 2.80 | A | Raman and infrared | 8.4 | Br 80% |
| 41 | 94.9 | 2.85 | A | Raman and infrared | 14.7 | Br 70%, Sr 17% |
| 42 | 95.5 | 2.86 | A | Raman and infrared | 13.7 | Br 69%, Sr 24% |
| 43 | 96.2 | 2.88 | A | Raman and infrared | 11.4 | Br 76% |
| 44 | 96.5 | 2.89 | A | Raman and infrared | 14.8 | Br 53%, Sr 27%, Ba 16% |
| 45 | 97.7 | 2.93 | A | Raman and infrared | 10.6 | Br 78% |
| 46 | 98.7 | 2.96 | A | Raman and infrared | 13.9 | Br 52%, Sr 33% |
| 47 | 99.3 | 2.98 | A | Raman and infrared | 17.0 | Br 62%, Sr 21% |
| 48 | 100.1 | 3.00 | A | Raman and infrared | 13.0 | Br 61%, Sr 25% |
| 49 | 100.6 | 3.02 | A | Raman and infrared | 13.9 | Br 75% |
| 50 | 101.1 | 3.03 | A | Raman and infrared | 14.5 | Br 70%, Sr 22% |
| 51 | 101.7 | 3.05 | A | Raman and infrared | 10.2 | Br 70%, Sr 18% |
| 52 | 102.5 | 3.07 | A | Raman and infrared | 13.6 | Br 60%, Sr 23% |
| 53 | 103.3 | 3.10 | A | Raman and infrared | 11.0 | Br 68%, Sr 19% |
| 54 | 105.4 | 3.16 | A | Raman and infrared | 13.1 | Br 61%, Sr 27% |
| 55 | 107.0 | 3.21 | A | Raman and infrared | 9.8 | Br 59%, Sr 20%, Ba 18% |
| 56 | 107.6 | 3.23 | A | Raman and infrared | 8.0 | Br 71%, Sr 16% |
| 57 | 109.7 | 3.29 | A | Raman and infrared | 6.0 | Br 64%, Ba 19% |
| 58 | 111.0 | 3.33 | A | Raman and infrared | 16.6 | Ba 34%, Br 33%, Sr 27% |
| 59 | 113.2 | 3.39 | A | Raman and infrared | 10.5 | Br 45%, Sr 28%, Ba 22% |
| 60 | 114.1 | 3.42 | A | Raman and infrared | 11.2 | Sr 61%, Ba 27% |
| 61 | 115.7 | 3.47 | A | Raman and infrared | 14.7 | Sr 53%, Ba 29% |
| 62 | 116.9 | 3.50 | A | Raman and infrared | 13.5 | Sr 62%, Ba 17%, Br 16% |
| 63 | 117.7 | 3.53 | A | Raman and infrared | 16.7 | Sr 53%, Br 25%, Ba 17% |
| 64 | 120.6 | 3.62 | A | Raman and infrared | 15.4 | Sr 46%, Ba 26%, Cl 17% |
| 65 | 122.9 | 3.68 | A | Raman and infrared | 11.5 | Sr 66% |
| 66 | 123.7 | 3.71 | A | Raman and infrared | 14.0 | Sr 67% |
| 67 | 126.5 | 3.79 | A | Raman and infrared | 13.4 | Sr 67%, Ba 20% |
| 68 | 128.0 | 3.84 | A | Raman and infrared | 10.3 | Sr 72%, Ba 16% |
| 69 | 139.5 | 4.18 | A | Raman and infrared | 14.8 | Sr 67%, Ba 19% |
| 70 | 152.1 | 4.56 | A | Raman and infrared | 5.8 | Cl 81%; stretches Sr–Cl |
| 71 | 153.2 | 4.59 | A | Raman and infrared | 4.6 | Cl 79%; stretches Sr–Cl |
| 72 | 154.1 | 4.62 | A | Raman and infrared | 6.4 | Cl 82%; stretches Sr–Cl |
| 73 | 155.5 | 4.66 | A | Raman and infrared | 5.8 | Cl 82%; stretches Sr–Cl |
| 74 | 158.3 | 4.75 | A | Raman and infrared | 8.9 | Cl 83%; stretches Sr–Cl |
| 75 | 158.9 | 4.76 | A | Raman and infrared | 11.4 | Cl 81%; stretches Sr–Cl |
| 76 | 162.1 | 4.86 | A | Raman and infrared | 7.5 | Cl 81%; stretches Sr–Cl |
| 77 | 164.0 | 4.92 | A | Raman and infrared | 7.2 | Cl 82%; stretches Sr–Cl and Ba–Cl |
| 78 | 165.0 | 4.95 | A | Raman and infrared | 11.0 | Cl 83%; stretches Sr–Cl |
| 79 | 166.9 | 5.00 | A | Raman and infrared | 12.5 | Cl 83%; stretches Sr–Cl |
| 80 | 168.3 | 5.04 | A | Raman and infrared | 9.4 | Cl 82%; stretches Ba–Cl and Sr–Cl |
| 81 | 171.0 | 5.13 | A | Raman and infrared | 13.8 | Cl 82%; stretches Sr–Cl |
| 82 | 175.0 | 5.25 | A | Raman and infrared | 9.9 | Cl 93%; stretches Sr–Cl and Ba–Cl |
| 83 | 177.0 | 5.31 | A | Raman and infrared | 11.9 | Cl 85%; stretches Sr–Cl |
| 84 | 179.9 | 5.39 | A | Raman and infrared | 5.5 | Cl 87%; stretches Ba–Cl and Sr–Cl |
| 85 | 181.3 | 5.43 | A | Raman and infrared | 6.2 | Cl 86%; stretches Sr–Cl |
| 86 | 181.7 | 5.45 | A | Raman and infrared | 7.6 | Cl 86%; stretches Sr–Cl |
| 87 | 182.7 | 5.48 | A | Raman and infrared | 6.5 | Cl 86%; stretches Sr–Cl |
| 88 | 186.4 | 5.59 | A | Raman and infrared | 13.0 | Cl 85%; stretches Sr–Cl |
| 89 | 188.2 | 5.64 | A | Raman and infrared | 7.5 | Cl 87%; stretches Sr–Cl |
| 90 | 189.1 | 5.67 | A | Raman and infrared | 6.4 | Cl 84%; stretches Sr–Cl |
| 91 | 190.9 | 5.72 | A | Raman and infrared | 8.5 | Cl 84%; stretches Sr–Cl |
| 92 | 191.9 | 5.75 | A | Raman and infrared | 6.9 | Cl 85%; stretches Sr–Cl |
| 93 | 193.2 | 5.79 | A | Raman and infrared | 5.1 | Cl 88%; stretches Ba–Cl and Sr–Cl |
| 94 | 194.0 | 5.82 | A | Raman and infrared | 9.3 | Cl 87%; stretches Sr–Cl |
| 95 | 195.7 | 5.87 | A | Raman and infrared | 10.3 | Cl 87%; stretches Ba–Cl and Sr–Cl |
| 96 | 196.0 | 5.88 | A | Raman and infrared | 10.4 | Cl 87%; stretches Ba–Cl and Sr–Cl |
| 97 | 197.0 | 5.91 | A | Raman and infrared | 6.8 | Cl 87%; stretches Ba–Cl and Sr–Cl |
| 98 | 198.9 | 5.96 | A | Raman and infrared | 3.9 | Cl 90%; stretches Sr–Cl and Ba–Cl |
| 99 | 199.5 | 5.98 | A | Raman and infrared | 8.2 | Cl 86%; stretches Ba–Cl and Sr–Cl |
| 100 | 201.7 | 6.05 | A | Raman and infrared | 9.7 | Cl 87%; stretches Sr–Cl and Ba–Cl |
| 101 | 202.2 | 6.06 | A | Raman and infrared | 5.9 | Cl 89%; stretches Sr–Cl |
| 102 | 202.9 | 6.08 | A | Raman and infrared | 9.6 | Cl 91%; stretches Sr–Cl |
| 103 | 205.0 | 6.15 | A | Raman and infrared | 10.6 | Cl 88%; stretches Sr–Cl and Ba–Cl |
| 104 | 206.5 | 6.19 | A | Raman and infrared | 7.2 | Cl 87%; stretches Sr–Cl |
| 105 | 208.4 | 6.25 | A | Raman and infrared | 6.2 | Cl 87%; stretches Sr–Cl and Ba–Cl |

The eigenvectors of the lowest and highest modes follow, weighted by mass and of unit length, with one partner of any degenerate set:

| Atom | 45 cm⁻¹ (A) | 47 cm⁻¹ (A) | 54 cm⁻¹ (A) | 207 cm⁻¹ (A) | 208 cm⁻¹ (A) |
| --- | --- | --- | --- | --- | --- |
| Cl1 | -0.133 0.090 0.053 | 0.042 -0.025 -0.035 | 0.009 0.023 -0.025 | 0.021 -0.006 -0.036 | 0.054 0.086 0.070 |
| Cl2 | 0.053 -0.005 -0.032 | 0.091 -0.079 0.020 | -0.045 0.026 -0.025 | -0.127 -0.331 0.279 | 0.021 0.053 -0.129 |
| Cl3 | -0.104 0.077 -0.032 | 0.031 -0.033 0.015 | 0.123 0.023 0.023 | -0.026 0.419 -0.273 | 0.058 -0.267 0.148 |
| Cl4 | 0.056 -0.047 0.002 | 0.115 -0.057 -0.034 | 0.034 -0.042 0.044 | 0.065 0.026 0.173 | 0.086 0.093 0.078 |
| Cl5 | 0.084 -0.049 -0.064 | 0.098 -0.074 0.014 | 0.077 0.101 -0.026 | -0.061 0.064 0.305 | -0.039 0.060 0.109 |
| Cl6 | 0.069 -0.063 0.031 | -0.047 0.092 -0.023 | -0.048 -0.100 0.075 | 0.090 0.006 -0.148 | 0.164 -0.017 -0.219 |
| Cl7 | 0.080 -0.085 0.027 | 0.070 -0.062 0.009 | -0.104 -0.113 0.044 | 0.119 -0.049 0.276 | 0.055 -0.116 0.023 |
| Cl8 | 0.066 -0.038 -0.068 | -0.109 0.083 -0.007 | 0.033 0.087 -0.042 | 0.049 -0.027 -0.312 | -0.001 0.027 -0.193 |
| Cl9 | 0.040 -0.021 0.036 | -0.131 0.083 0.031 | -0.055 -0.075 -0.020 | -0.024 0.016 -0.120 | 0.061 0.050 -0.119 |
| Cl10 | -0.112 0.093 -0.021 | -0.037 0.023 -0.014 | 0.098 0.057 0.032 | -0.003 0.064 -0.094 | -0.021 -0.387 0.235 |
| Cl11 | 0.046 -0.009 -0.015 | -0.106 0.099 -0.025 | 0.004 0.010 -0.023 | -0.032 -0.113 -0.119 | -0.011 0.096 -0.551 |
| Cl12 | -0.149 0.084 0.070 | -0.027 -0.003 0.038 | -0.052 -0.045 -0.031 | -0.028 -0.035 -0.009 | 0.026 0.120 0.134 |
| Br1 | -0.021 0.018 0.000 | 0.136 -0.122 -0.026 | -0.069 0.005 -0.029 | 0.016 -0.020 0.044 | -0.003 0.008 -0.035 |
| Br2 | -0.154 0.117 -0.124 | 0.114 -0.089 -0.011 | 0.064 0.098 -0.027 | 0.036 -0.009 -0.017 | -0.018 0.080 0.080 |
| Br3 | 0.005 -0.094 0.158 | 0.137 -0.188 0.078 | -0.029 0.006 -0.030 | -0.014 0.014 0.048 | 0.009 0.033 0.024 |
| Br4 | -0.100 0.103 0.029 | 0.101 -0.069 0.022 | 0.152 -0.009 0.233 | -0.002 0.019 -0.019 | -0.002 -0.032 0.015 |
| Br5 | 0.131 -0.072 -0.036 | -0.001 0.047 0.005 | -0.094 0.140 -0.051 | -0.006 -0.010 -0.041 | -0.044 -0.023 -0.019 |
| Br6 | 0.175 -0.124 0.068 | 0.136 -0.088 0.075 | 0.044 -0.065 -0.033 | -0.003 0.039 0.060 | -0.016 -0.004 0.024 |
| Br7 | 0.144 -0.116 0.052 | -0.150 0.115 -0.047 | 0.004 -0.122 0.011 | 0.003 0.027 -0.032 | -0.008 0.006 -0.035 |
| Br8 | 0.128 -0.094 -0.032 | 0.006 -0.055 0.011 | -0.270 0.081 -0.146 | -0.009 0.007 0.011 | -0.024 -0.024 0.009 |
| Br9 | -0.095 0.091 0.035 | -0.116 0.065 -0.009 | 0.197 -0.077 0.206 | 0.011 0.016 -0.015 | 0.004 -0.032 0.037 |
| Br10 | 0.014 -0.108 0.071 | -0.184 0.221 -0.079 | -0.088 -0.047 -0.044 | -0.005 -0.015 -0.045 | 0.004 0.005 -0.029 |
| Br11 | -0.216 0.093 -0.150 | -0.105 0.076 0.026 | -0.052 0.090 -0.081 | -0.016 -0.059 -0.006 | -0.038 0.043 0.055 |
| Br12 | -0.012 0.026 0.002 | -0.143 0.120 -0.002 | 0.010 -0.030 0.053 | -0.015 -0.018 0.024 | -0.005 0.009 -0.024 |
| Sr1 | -0.039 0.275 -0.032 | -0.120 -0.038 -0.051 | 0.093 -0.006 0.085 | 0.008 -0.016 0.092 | -0.069 0.060 0.053 |
| Sr2 | -0.071 -0.107 -0.058 | -0.139 0.179 -0.016 | 0.144 0.111 0.031 | -0.007 0.041 0.154 | 0.039 0.007 0.020 |
| Sr3 | -0.075 -0.105 -0.064 | 0.111 -0.161 0.022 | 0.165 0.176 -0.004 | -0.021 -0.014 -0.061 | 0.016 0.012 -0.085 |
| Sr4 | 0.122 -0.098 -0.033 | -0.083 0.124 0.081 | 0.135 -0.132 -0.060 | -0.026 -0.053 -0.004 | -0.016 -0.040 0.040 |
| Sr5 | -0.014 0.276 -0.013 | 0.114 0.012 0.049 | 0.058 -0.088 0.065 | 0.068 -0.071 -0.080 | -0.053 0.051 -0.081 |
| Sr6 | 0.114 -0.096 0.031 | -0.022 0.192 0.010 | -0.137 -0.171 0.043 | 0.000 0.019 -0.060 | -0.009 0.029 0.089 |
| Sr7 | 0.127 -0.126 -0.060 | 0.070 -0.077 -0.078 | 0.167 -0.211 -0.124 | 0.018 0.009 -0.021 | 0.027 0.021 0.040 |
| Sr8 | -0.168 0.134 0.112 | -0.075 0.019 -0.010 | -0.104 0.100 -0.010 | 0.016 0.011 0.067 | 0.012 0.041 0.006 |
| Ba1 | 0.153 -0.178 0.048 | 0.054 -0.181 -0.040 | -0.172 -0.171 0.036 | -0.043 0.033 -0.003 | -0.024 0.029 0.164 |
| Ba2 | -0.207 0.130 0.101 | 0.129 -0.085 -0.001 | 0.123 0.065 0.035 | -0.053 -0.088 -0.068 | -0.025 -0.004 -0.059 |
| Ba3 | 0.046 0.015 -0.050 | 0.250 -0.190 -0.057 | -0.094 0.149 -0.068 | 0.018 0.089 -0.039 | -0.015 -0.054 -0.051 |
| Ba4 | 0.015 0.018 -0.055 | -0.261 0.207 0.067 | -0.213 0.104 -0.084 | 0.016 0.015 0.071 | -0.018 -0.067 0.013 |

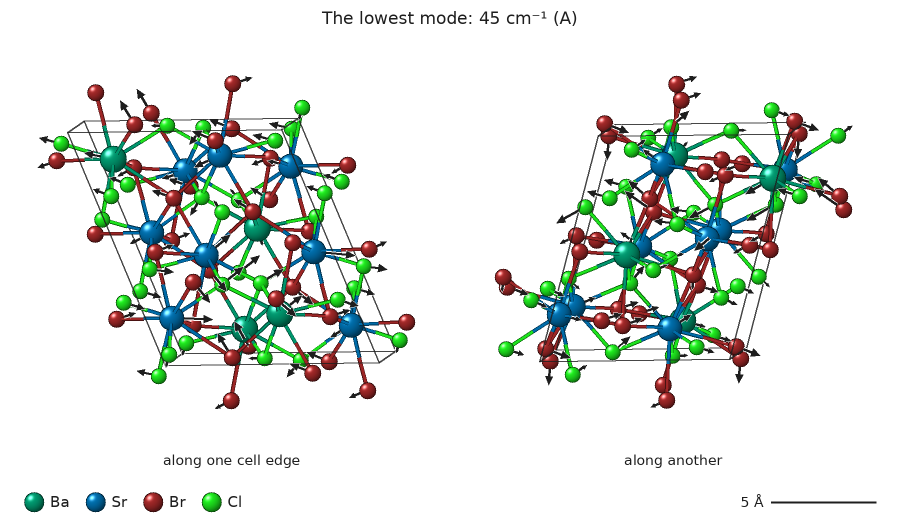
The lowest mode of ordering F1-22 (P1), at 45 cm⁻¹ (A). Its kinetic energy and motion: Br 36%, Sr 34%, Cl 17%. The arrows give the atoms' displacements, much enlarged and seen along two edges of the cell. Those under 15% of the largest are left out.

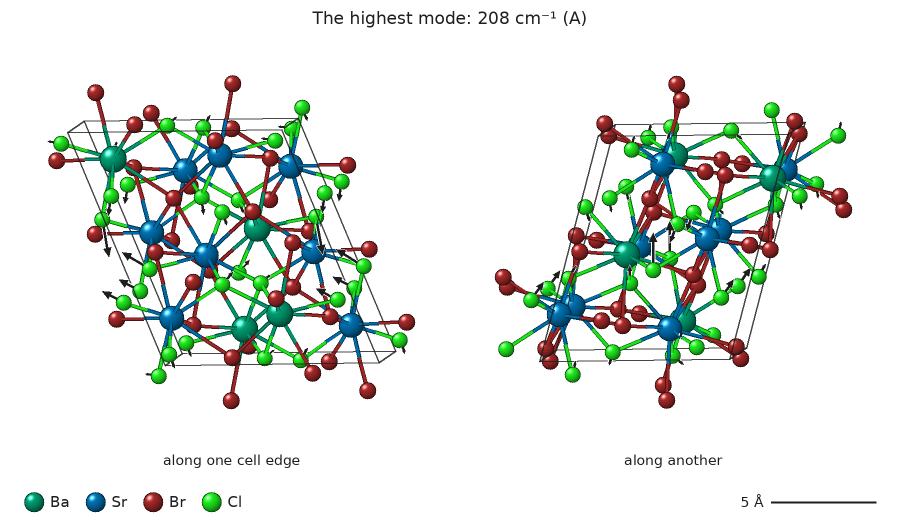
The highest mode of ordering F1-22 (P1), at 208 cm⁻¹ (A). Its kinetic energy and motion: Cl 87%; stretches Sr–Cl and Ba–Cl. The arrows give the atoms' displacements, much enlarged and seen along two edges of the cell. Those under 15% of the largest are left out.

### Convergence and error bars

To test the settings, a mode was frozen in, by 0.03 Å for the atom that moves most, in both senses. The table has its normal coordinate Q in Å √amu, and the returned forces projected on it, in eV/(Å √amu). The frequency is 521.47 times the root of (F₋ − F₊)/2Q.

| Mode | k-mesh | Cutoff (eV) | Q | F₊ | F₋ | cm⁻¹ |
| --- | --- | --- | --- | --- | --- | --- |
| 95 cm⁻¹ (A) | 3×3×2 | 500 | 0.73705 | -0.025193 | 0.024268 | 95.52 |
| 95 cm⁻¹ (A) | 4×4×3 | 500 | 0.73705 | -0.025194 | 0.024267 | 95.52 |
| 95 cm⁻¹ (A) | 3×3×2 | 650 | 0.73705 | -0.025216 | 0.024267 | 95.54 |
| 208 cm⁻¹ (A) | 3×3×2 | 500 | 0.31904 | -0.051249 | 0.050707 | 208.45 |
| 208 cm⁻¹ (A) | 4×4×3 | 500 | 0.31904 | -0.051249 | 0.050707 | 208.45 |
| 208 cm⁻¹ (A) | 3×3×2 | 650 | 0.31904 | -0.051245 | 0.050687 | 208.42 |

So the mode at 95 cm⁻¹ (A) moves by 0.00 for the finer mesh, 0.02 for the higher cutoff, 0.06 for freezing the mode in place of single atoms and 0.01 for the noise in the force constants, which add in quadrature to ±0.1 cm⁻¹.

So the mode at 208 cm⁻¹ (A) moves by 0.00 for the finer mesh, 0.02 for the higher cutoff, 0.06 for freezing the mode in place of single atoms and 0.01 for the noise in the force constants, which add in quadrature to ±0.1 cm⁻¹.

The error bars are numerical, and rounded up. They leave out the functional's own error, which is usually the larger, and all effects of temperature.

### Against the learned potential

The search for structures calculated the same modes in its learned interatomic potential, which is neither PET-MAD nor PET-OMat, and returned the frequencies in the last column.

| Place | DFT (cm⁻¹) | Potential (cm⁻¹) |
| --- | --- | --- |
| 1 | 45 | 44 |
| 2 | 47 | 47 |
| 3 | 54 | 53 |
| 4 | 55 | 54 |
| 5 | 55 | 54 |
| 6 | 57 | 56 |
| 7 | 59 | 58 |
| 8 | 60 | 59 |
| 9 | 61 | 62 |
| 10 | 62 | 62 |
| 11 | 63 | 64 |
| 12 | 65 | 65 |
| 13 | 66 | 66 |
| 14 | 67 | 67 |
| 15 | 68 | 67 |
| 16 | 68 | 69 |
| 17 | 70 | 70 |
| 18 | 70 | 70 |
| 19 | 72 | 72 |
| 20 | 73 | 73 |
| 21 | 73 | 73 |
| 22 | 75 | 75 |
| 23 | 76 | 76 |
| 24 | 78 | 78 |
| 25 | 78 | 78 |
| 26 | 79 | 79 |
| 27 | 79 | 79 |
| 28 | 82 | 82 |
| 29 | 83 | 83 |
| 30 | 84 | 84 |
| 31 | 84 | 85 |
| 32 | 85 | 85 |
| 33 | 86 | 86 |
| 34 | 88 | 88 |
| 35 | 88 | 88 |
| 36 | 89 | 90 |
| 37 | 91 | 91 |
| 38 | 92 | 92 |
| 39 | 92 | 92 |
| 40 | 93 | 93 |
| 41 | 95 | 95 |
| 42 | 95 | 96 |
| 43 | 96 | 97 |
| 44 | 97 | 97 |
| 45 | 98 | 98 |
| 46 | 99 | 99 |
| 47 | 99 | 100 |
| 48 | 100 | 101 |
| 49 | 101 | 101 |
| 50 | 101 | 102 |
| 51 | 102 | 102 |
| 52 | 102 | 103 |
| 53 | 103 | 105 |
| 54 | 105 | 106 |
| 55 | 107 | 108 |
| 56 | 108 | 109 |
| 57 | 110 | 111 |
| 58 | 111 | 113 |
| 59 | 113 | 115 |
| 60 | 114 | 116 |
| 61 | 116 | 117 |
| 62 | 117 | 119 |
| 63 | 118 | 119 |
| 64 | 121 | 122 |
| 65 | 123 | 124 |
| 66 | 124 | 126 |
| 67 | 126 | 128 |
| 68 | 128 | 130 |
| 69 | 139 | 142 |
| 70 | 152 | 154 |
| 71 | 153 | 155 |
| 72 | 154 | 156 |
| 73 | 156 | 158 |
| 74 | 158 | 160 |
| 75 | 159 | 161 |
| 76 | 162 | 164 |
| 77 | 164 | 166 |
| 78 | 165 | 167 |
| 79 | 167 | 169 |
| 80 | 168 | 171 |
| 81 | 171 | 173 |
| 82 | 175 | 177 |
| 83 | 177 | 179 |
| 84 | 180 | 182 |
| 85 | 181 | 184 |
| 86 | 182 | 184 |
| 87 | 183 | 185 |
| 88 | 186 | 189 |
| 89 | 188 | 191 |
| 90 | 189 | 192 |
| 91 | 191 | 193 |
| 92 | 192 | 194 |
| 93 | 193 | 196 |
| 94 | 194 | 197 |
| 95 | 196 | 198 |
| 96 | 196 | 198 |
| 97 | 197 | 200 |
| 98 | 199 | 201 |
| 99 | 199 | 202 |
| 100 | 202 | 204 |
| 101 | 202 | 205 |
| 102 | 203 | 205 |
| 103 | 205 | 207 |
| 104 | 207 | 209 |
| 105 | 208 | 211 |

Paired in order of frequency, the learned potential's 105 optical modes differ from DFT's by 2 cm⁻¹ in root mean square, and by 3 at most. Above 100 cm⁻¹ the potential is 1.3% higher at the median. Its lowest is 44 cm⁻¹ and its highest 211. Each method is on its own relaxed cell.

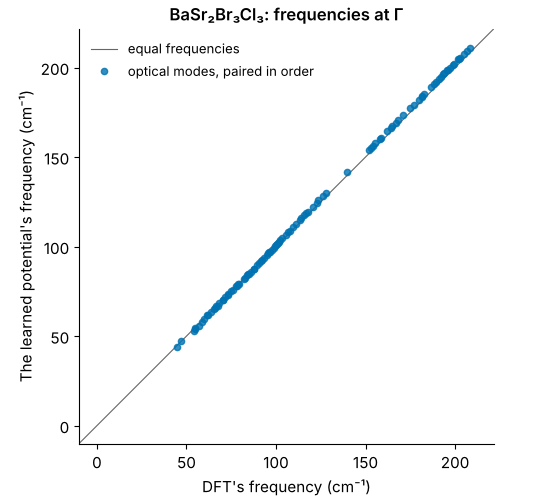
The optical frequencies at Γ of ordering F1-22 (P1), in the learned potential against DFT, paired in order of frequency and not by symmetry. An imaginary frequency is drawn as negative.


```
Our DFT code, r²SCAN+rVV10, a relaxation of the cell and the atoms: 36 atoms (P1 at rest), 3×3×2 k-points, 500 eV, 10 s on one NVIDIA GB200 GPU
Our DFT code, r²SCAN+rVV10, the forces and stress at rest: 36 atoms (P1 at rest), 3×3×2 k-points, 500 eV, 4 s on one NVIDIA GB200 GPU
Our DFT code, r²SCAN+rVV10, the forces of a displaced cell: 36 atoms (P1 at rest), 3×3×2 k-points, 500 eV, 4 s (median of 216 runs) on one NVIDIA GB200 GPU
Our DFT code, r²SCAN+rVV10, the forces of a frozen mode: 36 atoms (P1 at rest), 3×3×2 k-points, 500 eV, 4 s (median of 4 runs) on one NVIDIA GB200 GPU
Our DFT code, r²SCAN+rVV10, the forces of a frozen mode: 36 atoms (P1 at rest), 4×4×3 k-points, 500 eV, 6 s (median of 4 runs) on one NVIDIA GB200 GPU
Our DFT code, r²SCAN+rVV10, the forces of a frozen mode: 36 atoms (P1 at rest), 3×3×2 k-points, 650 eV, 5 s (median of 4 runs) on one NVIDIA GB200 GPU
```

### Limits

Only Γ was calculated, so these modes say nothing of distortions that enlarge the cell. They are harmonic, at 0 K.

## The vibrations under pressure: polymorph F1 of BaSr2Br3Cl3

### Ordering F1-22 (P1)

It stands for 92% of the polymorph at 300 K. Its modes are its own, so what follows isn't averaged with other orderings.

The modes are from r²SCAN+rVV10, in our DFT code.

Pressure shortens bonds and usually raises their frequencies, and a mode that falls instead may point to a coming distortion. The elastic constants and the atoms' shifts under strain, from strained cells, gave the cell and the atoms for a small pressure of each sign. Each of those cells then had its force constants calculated as the relaxed one had, by displacements of 0.015 Å in r²SCAN+rVV10, in our DFT code.

### The squeezed cell

Its vectors, as rows in Å, are:

```
 9.1535  -0.0013   0.0035
-2.2863  10.0319   0.0048
-2.1608  -4.7910  10.9705
```

It returned this stress in GPa, positive in tension:

```
-0.4856   0.0011  -0.0013
 0.0011  -0.4847  -0.0001
-0.0013  -0.0001  -0.4835
```

So its pressure is +0.4817 GPa from the relaxed cell's 0.0028, at a volume -1.20% from it. The largest force left on an atom is 4.0 meV/Å. Its displaced cells returned these forces in eV/Å, with the shifts in Å:

```
at rest
Cl1 -0.00046 0.00089 0.00038
Cl2 0.00026 0.00053 -0.00041
Cl3 -0.00051 -0.00035 0.00013
Cl4 0.00018 -0.00006 -0.00053
Cl5 -0.00049 -0.00075 0.00053
Cl6 -0.00030 -0.00051 0.00008
Cl7 -0.00044 0.00036 0.00011
Cl8 0.00105 0.00014 -0.00042
Cl9 0.00028 0.00029 -0.00026
Cl10 -0.00035 -0.00110 0.00008
Cl11 0.00061 -0.00032 0.00024
Cl12 0.00047 0.00094 -0.00075
Br1 -0.00050 0.00066 0.00023
Br2 -0.00034 -0.00014 -0.00031
Br3 -0.00006 0.00097 -0.00107
Br4 0.00062 -0.00037 0.00086
Br5 0.00017 0.00039 -0.00136
Br6 0.00038 -0.00020 0.00075
Br7 -0.00027 -0.00034 0.00053
Br8 -0.00019 0.00075 0.00094
Br9 -0.00029 -0.00136 -0.00067
Br10 -0.00010 -0.00199 0.00133
Br11 0.00001 0.00077 -0.00050
Br12 0.00099 0.00028 0.00104
Sr1 0.00013 0.00356 -0.00185
Sr2 -0.00092 0.00065 0.00085
Sr3 0.00004 -0.00008 -0.00123
Sr4 0.00093 0.00166 0.00019
Sr5 -0.00028 0.00018 0.00083
Sr6 0.00024 -0.00075 -0.00066
Sr7 -0.00045 0.00024 -0.00179
Sr8 0.00090 0.00060 0.00015
Ba1 0.00092 -0.00087 0.00134
Ba2 -0.00001 -0.00160 0.00064
Ba3 -0.00041 0.00045 0.00094
Ba4 -0.00182 -0.00352 -0.00036

Cl1 moved by 0.01500 0.00000 0.00001
Cl1 -0.05733 -0.00119 -0.00188
Cl2 0.00051 0.00157 -0.00014
Cl3 0.00025 0.00063 0.00046
Cl4 -0.00091 -0.00024 -0.00221
Cl5 -0.00043 -0.00132 0.00099
Cl6 -0.00054 -0.00055 -0.00024
Cl7 -0.00043 0.00023 -0.00018
Cl8 0.00118 0.00018 -0.00048
Cl9 0.00036 0.00023 0.00002
Cl10 -0.00041 -0.00174 -0.00004
Cl11 0.00121 -0.00040 -0.00003
Cl12 0.00946 -0.00425 -0.00061
Br1 -0.00113 -0.00028 -0.00058
Br2 0.01087 -0.00359 0.00205
Br3 0.00125 0.00061 -0.00142
Br4 -0.00056 -0.00057 0.00084
Br5 0.00003 0.00062 -0.00020
Br6 0.00053 0.00052 -0.00025
Br7 -0.00044 -0.00042 0.00064
Br8 -0.00009 0.00067 0.00101
Br9 -0.00039 -0.00169 -0.00057
Br10 -0.00029 -0.00097 -0.00313
Br11 0.00406 0.00496 -0.00145
Br12 0.00563 0.00445 0.00592
Sr1 0.00365 -0.00045 -0.00413
Sr2 -0.00147 -0.00064 0.00117
Sr3 0.00018 0.00064 -0.00162
Sr4 0.00052 0.00192 -0.00005
Sr5 -0.00122 0.00097 0.00139
Sr6 0.00084 -0.00086 -0.00147
Sr7 -0.00018 -0.00021 -0.00131
Sr8 0.00447 -0.00288 0.00207
Ba1 0.00088 -0.00062 0.00165
Ba2 0.01550 0.00397 -0.00645
Ba3 0.00898 0.00443 0.01043
Ba4 -0.00453 -0.00371 -0.00021

Cl1 moved by -0.01500 0.00000 -0.00001
Cl1 0.05575 0.00268 0.00352
Cl2 0.00000 -0.00050 -0.00068
Cl3 -0.00128 -0.00131 -0.00019
Cl4 0.00124 0.00013 0.00116
Cl5 -0.00054 -0.00018 0.00007
Cl6 -0.00006 -0.00048 0.00039
Cl7 -0.00045 0.00048 0.00040
Cl8 0.00093 0.00010 -0.00036
Cl9 0.00020 0.00035 -0.00055
Cl10 -0.00027 -0.00045 0.00021
Cl11 0.00002 -0.00025 0.00051
Cl12 -0.00827 0.00596 -0.00087
Br1 0.00012 0.00161 0.00106
Br2 -0.01184 0.00344 -0.00273
Br3 -0.00137 0.00134 -0.00073
Br4 0.00179 -0.00021 0.00090
Br5 0.00031 0.00016 -0.00253
Br6 0.00024 -0.00090 0.00172
Br7 -0.00010 -0.00026 0.00042
Br8 -0.00028 0.00083 0.00087
Br9 -0.00020 -0.00102 -0.00077
Br10 0.00013 -0.00300 0.00577
Br11 -0.00409 -0.00350 0.00047
Br12 -0.00358 -0.00382 -0.00374
Sr1 -0.00336 0.00764 0.00045
Sr2 -0.00038 0.00194 0.00052
Sr3 -0.00013 -0.00081 -0.00084
Sr4 0.00135 0.00140 0.00044
Sr5 0.00069 -0.00059 0.00028
Sr6 -0.00035 -0.00064 0.00017
Sr7 -0.00071 0.00069 -0.00226
Sr8 -0.00271 0.00406 -0.00177
Ba1 0.00096 -0.00111 0.00102
Ba2 -0.01460 -0.00672 0.00721
Ba3 -0.01003 -0.00371 -0.00901
Ba4 0.00088 -0.00333 -0.00054

Cl1 moved by -0.00333 0.01462 0.00001
Cl1 0.01023 -0.05754 -0.00034
Cl2 0.00044 0.00083 -0.00009
Cl3 -0.00041 0.00067 0.00024
Cl4 0.00016 -0.00135 -0.00082
Cl5 -0.00058 -0.00126 0.00025
Cl6 -0.00006 -0.00015 0.00162
Cl7 -0.00047 0.00089 -0.00014
Cl8 0.00109 0.00019 -0.00070
Cl9 -0.00034 -0.00029 -0.00127
Cl10 -0.00095 0.00189 0.00015
Cl11 -0.00006 -0.00026 0.00108
Cl12 -0.00676 0.00269 -0.00064
Br1 -0.00188 0.00575 0.00388
Br2 -0.00684 0.00041 -0.00144
Br3 0.00037 0.00052 -0.00083
Br4 0.00069 0.00801 -0.00369
Br5 0.00021 0.00058 -0.00079
Br6 0.00046 -0.00006 0.00027
Br7 0.00008 0.00032 -0.00060
Br8 -0.00019 0.00081 0.00112
Br9 -0.00038 0.00040 -0.00071
Br10 0.00052 -0.00375 0.00066
Br11 0.00374 0.00381 -0.00116
Br12 0.00462 0.00105 0.00416
Sr1 -0.00339 0.01791 0.00480
Sr2 -0.00107 -0.00134 0.00104
Sr3 0.00054 -0.00212 -0.00067
Sr4 0.00110 0.00116 0.00048
Sr5 -0.00046 -0.00264 -0.00026
Sr6 0.00012 -0.00005 -0.00127
Sr7 -0.00051 0.00060 -0.00045
Sr8 -0.00280 0.01688 -0.00660
Ba1 0.00138 -0.00087 -0.00009
Ba2 0.00237 0.00297 -0.00012
Ba3 0.00055 0.00437 0.00281
Ba4 -0.00154 -0.00101 0.00012

Cl1 moved by 0.00333 -0.01462 -0.00001
Cl1 -0.01113 0.05952 -0.00026
Cl2 0.00007 0.00026 -0.00074
Cl3 -0.00062 -0.00138 0.00002
Cl4 0.00018 0.00124 -0.00017
Cl5 -0.00040 -0.00026 0.00082
Cl6 -0.00053 -0.00087 -0.00143
Cl7 -0.00040 -0.00018 0.00035
Cl8 0.00102 0.00009 -0.00014
Cl9 0.00091 0.00088 0.00076
Cl10 0.00024 -0.00409 -0.00001
Cl11 0.00126 -0.00039 -0.00059
Cl12 0.00782 -0.00082 -0.00085
Br1 0.00091 -0.00455 -0.00352
Br2 0.00607 -0.00071 0.00081
Br3 -0.00048 0.00143 -0.00130
Br4 0.00056 -0.00855 0.00528
Br5 0.00013 0.00020 -0.00192
Br6 0.00030 -0.00034 0.00125
Br7 -0.00063 -0.00101 0.00169
Br8 -0.00019 0.00069 0.00076
Br9 -0.00018 -0.00311 -0.00063
Br10 -0.00071 -0.00021 0.00194
Br11 -0.00377 -0.00228 0.00016
Br12 -0.00263 -0.00053 -0.00208
Sr1 0.00331 -0.00972 -0.00780
Sr2 -0.00077 0.00265 0.00065
Sr3 -0.00044 0.00198 -0.00178
Sr4 0.00076 0.00216 -0.00012
Sr5 -0.00012 0.00299 0.00193
Sr6 0.00036 -0.00145 -0.00005
Sr7 -0.00038 -0.00010 -0.00313
Sr8 0.00487 -0.01696 0.00767
Ba1 0.00046 -0.00089 0.00275
Ba2 -0.00237 -0.00619 0.00141
Ba3 -0.00138 -0.00346 -0.00091
Ba4 -0.00211 -0.00603 -0.00083

Cl1 moved by -0.00266 -0.00591 0.01353
Cl1 0.00767 0.02484 -0.04980
Cl2 0.00039 0.00141 -0.00024
Cl3 -0.00086 -0.00162 -0.00075
Cl4 -0.00100 -0.00029 0.00662
Cl5 -0.00023 -0.00121 0.00113
Cl6 -0.00023 -0.00014 0.00062
Cl7 -0.00057 0.00055 0.00149
Cl8 0.00088 -0.00023 0.00004
Cl9 0.00097 0.00038 0.00067
Cl10 -0.00077 -0.00230 -0.00100
Cl11 0.00046 -0.00003 0.00044
Cl12 0.00157 0.00154 -0.00257
Br1 -0.00052 0.00150 -0.00028
Br2 -0.00049 0.00025 -0.00239
Br3 0.00035 0.00147 -0.00054
Br4 0.00076 -0.00697 0.00301
Br5 0.00023 0.00054 -0.00040
Br6 0.00032 -0.00088 0.00205
Br7 -0.00060 -0.00110 0.00207
Br8 -0.00033 0.00079 0.00161
Br9 0.00032 -0.00175 -0.00095
Br10 -0.00434 -0.00418 0.01459
Br11 -0.00354 -0.00211 -0.00121
Br12 0.00313 0.00238 0.00111
Sr1 -0.00101 0.00544 0.00260
Sr2 -0.00087 0.00113 0.00071
Sr3 -0.00065 0.00052 -0.00091
Sr4 0.00070 0.00200 -0.00133
Sr5 0.00057 0.00128 0.00204
Sr6 -0.00070 -0.00151 -0.00233
Sr7 -0.00015 0.00241 -0.00520
Sr8 0.00338 -0.01302 0.00926
Ba1 0.00140 -0.00222 -0.00037
Ba2 -0.01078 -0.00713 0.00886
Ba3 0.00508 0.00235 0.01128
Ba4 -0.00053 -0.00407 0.00007

Cl1 moved by 0.00266 0.00591 -0.01353
Cl1 -0.00911 -0.02234 0.05049
Cl2 0.00013 -0.00034 -0.00058
Cl3 -0.00016 0.00092 0.00102
Cl4 0.00140 0.00017 -0.00790
Cl5 -0.00075 -0.00030 -0.00005
Cl6 -0.00037 -0.00089 -0.00048
Cl7 -0.00031 0.00017 -0.00126
Cl8 0.00123 0.00050 -0.00089
Cl9 -0.00040 0.00021 -0.00118
Cl10 0.00008 0.00009 0.00116
Cl11 0.00076 -0.00062 0.00003
Cl12 -0.00069 0.00036 0.00107
Br1 -0.00049 -0.00017 0.00076
Br2 -0.00010 -0.00056 0.00180
Br3 -0.00047 0.00048 -0.00161
Br4 0.00049 0.00637 -0.00132
Br5 0.00011 0.00023 -0.00232
Br6 0.00045 0.00049 -0.00054
Br7 0.00007 0.00041 -0.00102
Br8 -0.00005 0.00071 0.00027
Br9 -0.00089 -0.00097 -0.00038
Br10 0.00400 0.00016 -0.01152
Br11 0.00351 0.00362 0.00020
Br12 -0.00117 -0.00183 0.00092
Sr1 0.00127 0.00170 -0.00633
Sr2 -0.00097 0.00018 0.00099
Sr3 0.00072 -0.00066 -0.00156
Sr4 0.00116 0.00133 0.00171
Sr5 -0.00113 -0.00092 -0.00039
Sr6 0.00118 -0.00001 0.00103
Sr7 -0.00073 -0.00192 0.00161
Sr8 -0.00136 0.01337 -0.00862
Ba1 0.00043 0.00050 0.00305
Ba2 0.01137 0.00415 -0.00782
Ba3 -0.00609 -0.00160 -0.00958
Ba4 -0.00310 -0.00298 -0.00077

Cl2 moved by 0.01500 0.00000 0.00001
Cl1 -0.00021 0.00114 0.00068
Cl2 -0.05417 0.00070 -0.00489
Cl3 -0.00189 0.00210 -0.00244
Cl4 0.00083 0.00023 -0.00067
Cl5 -0.00058 -0.00136 -0.00030
Cl6 -0.00021 -0.00070 0.00040
Cl7 0.01182 0.00398 0.00566
Cl8 0.00111 0.00005 -0.00064
Cl9 0.00003 0.00049 -0.00015
Cl10 -0.00028 -0.00099 0.00088
Cl11 0.00074 -0.00022 0.00026
Cl12 0.00112 0.00045 -0.00106
Br1 0.00942 0.00185 0.00311
Br2 -0.00095 -0.00049 0.00026
Br3 0.00347 -0.00481 -0.00037
Br4 0.00198 0.00005 0.00086
Br5 -0.00010 0.00217 -0.00395
Br6 -0.00028 0.00100 0.00110
Br7 -0.00010 -0.00033 0.00073
Br8 0.00496 -0.00155 -0.00367
Br9 -0.00015 -0.00119 -0.00137
Br10 0.00019 -0.00190 0.00161
Br11 -0.00120 0.00077 -0.00061
Br12 0.00084 0.00026 0.00108
Sr1 -0.00037 0.00351 -0.00228
Sr2 -0.00063 0.00072 0.00149
Sr3 0.01055 -0.01023 0.00249
Sr4 0.00204 0.00215 -0.00022
Sr5 0.00954 0.00117 -0.00399
Sr6 0.00393 -0.00002 0.00315
Sr7 -0.00190 -0.00091 -0.00222
Sr8 0.00074 0.00029 -0.00081
Ba1 -0.00179 -0.00083 0.00147
Ba2 -0.00054 -0.00158 0.00124
Ba3 0.00361 0.00731 0.00276
Ba4 -0.00157 -0.00327 0.00044

Cl2 moved by -0.01500 0.00000 -0.00001
Cl1 -0.00072 0.00064 0.00007
Cl2 0.05532 0.00092 0.00341
Cl3 0.00090 -0.00278 0.00267
Cl4 -0.00048 -0.00034 -0.00040
Cl5 -0.00040 -0.00015 0.00136
Cl6 -0.00038 -0.00033 -0.00023
Cl7 -0.01307 -0.00339 -0.00563
Cl8 0.00100 0.00022 -0.00020
Cl9 0.00053 0.00010 -0.00036
Cl10 -0.00041 -0.00120 -0.00071
Cl11 0.00047 -0.00043 0.00023
Cl12 -0.00018 0.00145 -0.00042
Br1 -0.01016 -0.00049 -0.00255
Br2 0.00027 0.00020 -0.00086
Br3 -0.00365 0.00688 -0.00179
Br4 -0.00073 -0.00080 0.00086
Br5 0.00039 -0.00141 0.00125
Br6 0.00106 -0.00136 0.00040
Br7 -0.00044 -0.00036 0.00033
Br8 -0.00527 0.00299 0.00545
Br9 -0.00042 -0.00153 0.00006
Br10 -0.00038 -0.00207 0.00105
Br11 0.00122 0.00077 -0.00042
Br12 0.00114 0.00029 0.00100
Sr1 0.00062 0.00362 -0.00143
Sr2 -0.00122 0.00058 0.00020
Sr3 -0.01013 0.00952 -0.00472
Sr4 -0.00017 0.00116 0.00060
Sr5 -0.01097 -0.00084 0.00626
Sr6 -0.00342 -0.00149 -0.00446
Sr7 0.00100 0.00142 -0.00135
Sr8 0.00107 0.00090 0.00109
Ba1 0.00364 -0.00093 0.00122
Ba2 0.00052 -0.00164 0.00004
Ba3 -0.00447 -0.00635 -0.00085
Ba4 -0.00207 -0.00377 -0.00115

Cl2 moved by -0.00333 0.01462 0.00001
Cl1 0.00050 0.00135 0.00169
Cl2 0.01168 -0.06378 -0.00136
Cl3 0.00214 0.00457 -0.00743
Cl4 0.00116 0.00110 -0.00118
Cl5 -0.00116 0.00204 0.00049
Cl6 -0.00026 -0.00095 -0.00022
Cl7 0.00009 -0.00156 0.00002
Cl8 0.00098 0.00070 -0.00015
Cl9 0.00031 0.00057 0.00023
Cl10 -0.00057 -0.00159 -0.00096
Cl11 0.00067 -0.00051 0.00017
Cl12 0.00024 0.00108 -0.00038
Br1 -0.00096 -0.00101 0.00010
Br2 -0.00086 0.00154 -0.00013
Br3 -0.00656 0.00858 -0.00239
Br4 -0.00041 -0.00024 0.00056
Br5 0.00224 0.00270 -0.00619
Br6 0.00279 0.00769 0.00304
Br7 0.00001 -0.00005 0.00059
Br8 -0.00409 0.00173 0.00459
Br9 -0.00029 -0.00153 -0.00064
Br10 0.00000 -0.00187 0.00183
Br11 0.00058 0.00071 0.00315
Br12 0.00109 0.00039 0.00098
Sr1 0.00023 0.00303 -0.00164
Sr2 -0.00107 0.00139 0.00262
Sr3 -0.01078 0.01480 -0.00597
Sr4 0.00161 -0.00025 0.00068
Sr5 -0.00219 0.00373 0.00168
Sr6 -0.00021 0.00274 0.00191
Sr7 -0.00097 -0.00085 -0.00195
Sr8 0.00042 0.00115 -0.00036
Ba1 0.00137 0.00087 0.00212
Ba2 -0.00033 -0.00453 0.00029
Ba3 0.00411 0.02039 0.00587
Ba4 -0.00151 -0.00415 -0.00169

Cl2 moved by 0.00333 -0.01462 -0.00001
Cl1 -0.00140 0.00043 -0.00091
Cl2 -0.01241 0.06467 -0.00027
Cl3 -0.00321 -0.00531 0.00781
Cl4 -0.00080 -0.00121 0.00011
Cl5 0.00018 -0.00354 0.00055
Cl6 -0.00034 -0.00009 0.00038
Cl7 -0.00085 0.00231 0.00024
Cl8 0.00113 -0.00042 -0.00070
Cl9 0.00026 0.00002 -0.00074
Cl10 -0.00012 -0.00060 0.00114
Cl11 0.00054 -0.00014 0.00031
Cl12 0.00070 0.00078 -0.00112
Br1 -0.00008 0.00231 0.00035
Br2 0.00018 -0.00182 -0.00047
Br3 0.00625 -0.00644 0.00021
Br4 0.00168 -0.00050 0.00116
Br5 -0.00187 -0.00192 0.00341
Br6 -0.00210 -0.00828 -0.00162
Br7 -0.00054 -0.00064 0.00046
Br8 0.00375 -0.00023 -0.00274
Br9 -0.00028 -0.00118 -0.00070
Br10 -0.00020 -0.00210 0.00084
Br11 -0.00056 0.00081 -0.00415
Br12 0.00088 0.00016 0.00111
Sr1 0.00001 0.00409 -0.00208
Sr2 -0.00077 -0.00010 -0.00092
Sr3 0.01180 -0.01595 0.00397
Sr4 0.00025 0.00357 -0.00028
Sr5 0.00162 -0.00338 0.00002
Sr6 0.00071 -0.00422 -0.00324
Sr7 0.00007 0.00130 -0.00162
Sr8 0.00137 0.00004 0.00066
Ba1 0.00046 -0.00256 0.00055
Ba2 0.00031 0.00132 0.00096
Ba3 -0.00450 -0.01831 -0.00366
Ba4 -0.00213 -0.00288 0.00096

Cl2 moved by -0.00266 -0.00591 0.01353
Cl1 -0.00067 0.00099 0.00014
Cl2 0.00656 0.02551 -0.05218
Cl3 -0.00355 -0.01068 0.01061
Cl4 -0.00004 -0.00043 -0.00103
Cl5 -0.00038 -0.00156 -0.00036
Cl6 0.00032 -0.00118 0.00066
Cl7 0.00105 0.00133 -0.00168
Cl8 0.00089 -0.00029 0.00047
Cl9 0.00005 0.00136 0.00059
Cl10 0.00006 -0.00111 0.00079
Cl11 0.00052 -0.00035 0.00088
Cl12 0.00016 0.00171 -0.00021
Br1 -0.00063 0.00160 -0.00132
Br2 -0.00001 -0.00080 -0.00028
Br3 0.00185 -0.00072 -0.00238
Br4 0.00071 -0.00093 0.00059
Br5 -0.00291 -0.00556 0.00582
Br6 0.00020 -0.00079 -0.00085
Br7 -0.00034 -0.00056 0.00093
Br8 -0.00425 0.00308 0.00323
Br9 -0.00050 -0.00151 0.00056
Br10 0.00065 -0.00148 0.00216
Br11 0.00073 0.00384 0.00622
Br12 0.00053 -0.00037 0.00280
Sr1 -0.00006 0.00412 -0.00314
Sr2 -0.00076 0.00126 -0.00326
Sr3 0.00561 -0.00825 0.00492
Sr4 0.00021 0.00254 0.00004
Sr5 -0.00750 -0.00178 0.00827
Sr6 0.00236 0.00136 0.01545
Sr7 0.00012 -0.00027 -0.00113
Sr8 0.00007 -0.00004 -0.00093
Ba1 0.00195 -0.00058 0.00191
Ba2 0.00047 0.00023 0.00160
Ba3 -0.00214 -0.00534 0.00250
Ba4 -0.00134 -0.00434 -0.00241

Cl2 moved by 0.00266 0.00591 -0.01353
Cl1 -0.00025 0.00079 0.00061
Cl2 -0.00553 -0.02378 0.05177
Cl3 0.00242 0.00964 -0.01002
Cl4 0.00039 0.00032 -0.00003
Cl5 -0.00060 0.00006 0.00143
Cl6 -0.00093 0.00016 -0.00050
Cl7 -0.00186 -0.00060 0.00194
Cl8 0.00122 0.00057 -0.00131
Cl9 0.00052 -0.00080 -0.00112
Cl10 -0.00075 -0.00108 -0.00064
Cl11 0.00070 -0.00030 -0.00040
Cl12 0.00077 0.00016 -0.00130
Br1 -0.00045 -0.00029 0.00176
Br2 -0.00066 0.00052 -0.00034
Br3 -0.00197 0.00265 0.00026
Br4 0.00053 0.00019 0.00112
Br5 0.00334 0.00653 -0.00877
Br6 0.00058 0.00042 0.00236
Br7 -0.00020 -0.00012 0.00013
Br8 0.00393 -0.00162 -0.00136
Br9 -0.00008 -0.00120 -0.00190
Br10 -0.00086 -0.00250 0.00050
Br11 -0.00070 -0.00222 -0.00709
Br12 0.00145 0.00092 -0.00073
Sr1 0.00032 0.00300 -0.00055
Sr2 -0.00110 0.00003 0.00496
Sr3 -0.00530 0.00787 -0.00737
Sr4 0.00167 0.00077 0.00031
Sr5 0.00642 0.00214 -0.00633
Sr6 -0.00212 -0.00317 -0.01772
Sr7 -0.00102 0.00075 -0.00247
Sr8 0.00172 0.00123 0.00125
Ba1 -0.00013 -0.00114 0.00074
Ba2 -0.00049 -0.00341 -0.00030
Ba3 0.00131 0.00621 -0.00060
Ba4 -0.00230 -0.00270 0.00170

Cl3 moved by 0.01500 0.00000 0.00001
Cl1 0.00031 0.00117 0.00026
Cl2 -0.00116 0.00294 -0.00291
Cl3 -0.05685 0.00080 -0.00316
Cl4 0.00048 0.00021 -0.00021
Cl5 0.00003 -0.00129 0.00015
Cl6 -0.00014 -0.00035 0.00003
Cl7 -0.00040 0.00049 0.00097
Cl8 0.00079 0.00037 -0.00030
Cl9 0.00029 0.00012 -0.00048
Cl10 0.01094 0.00189 0.00521
Cl11 0.00066 -0.00055 0.00060
Cl12 0.00044 0.00032 -0.00168
Br1 0.00086 0.00105 0.00024
Br2 0.00378 -0.00670 0.00018
Br3 -0.00064 0.00070 -0.00057
Br4 0.01006 0.00080 0.00342
Br5 0.00003 0.00036 -0.00133
Br6 -0.00080 -0.00021 0.00063
Br7 0.00002 -0.00028 0.00076
Br8 -0.00005 0.00095 0.00023
Br9 0.00471 -0.00353 -0.00520
Br10 0.00007 -0.00195 0.00151
Br11 -0.00064 0.00240 -0.00005
Br12 0.00082 0.00210 -0.00158
Sr1 -0.00242 0.00363 -0.00169
Sr2 0.00263 0.00135 0.00497
Sr3 0.01165 0.00071 -0.00741
Sr4 0.00123 0.00189 0.00103
Sr5 0.01099 -0.01080 0.00501
Sr6 0.00058 -0.00068 -0.00001
Sr7 -0.00067 -0.00007 -0.00267
Sr8 -0.00054 -0.00047 -0.00023
Ba1 0.00039 -0.00091 0.00085
Ba2 0.00422 0.00592 0.00263
Ba3 -0.00100 0.00056 0.00158
Ba4 -0.00068 -0.00295 -0.00077

Cl3 moved by -0.01500 0.00000 -0.00001
Cl1 -0.00122 0.00061 0.00049
Cl2 0.00164 -0.00190 0.00212
Cl3 0.05521 -0.00204 0.00415
Cl4 -0.00012 -0.00032 -0.00084
Cl5 -0.00102 -0.00023 0.00090
Cl6 -0.00046 -0.00068 0.00013
Cl7 -0.00047 0.00023 -0.00076
Cl8 0.00132 -0.00010 -0.00055
Cl9 0.00028 0.00047 -0.00003
Cl10 -0.01131 -0.00398 -0.00487
Cl11 0.00054 -0.00009 -0.00012
Cl12 0.00049 0.00157 0.00019
Br1 -0.00186 0.00028 0.00023
Br2 -0.00439 0.00628 -0.00078
Br3 0.00051 0.00126 -0.00158
Br4 -0.00907 -0.00160 -0.00178
Br5 0.00031 0.00041 -0.00141
Br6 0.00156 -0.00018 0.00090
Br7 -0.00057 -0.00041 0.00030
Br8 -0.00033 0.00055 0.00163
Br9 -0.00535 0.00087 0.00397
Br10 -0.00027 -0.00202 0.00114
Br11 0.00063 -0.00089 -0.00095
Br12 0.00120 -0.00154 0.00364
Sr1 0.00266 0.00351 -0.00203
Sr2 -0.00451 -0.00005 -0.00328
Sr3 -0.01066 -0.00083 0.00432
Sr4 0.00064 0.00143 -0.00065
Sr5 -0.01191 0.01178 -0.00361
Sr6 -0.00010 -0.00082 -0.00129
Sr7 -0.00024 0.00056 -0.00089
Sr8 0.00235 0.00164 0.00053
Ba1 0.00145 -0.00083 0.00183
Ba2 -0.00418 -0.00919 -0.00140
Ba3 0.00019 0.00035 0.00029
Ba4 -0.00296 -0.00409 0.00005

Cl3 moved by -0.00333 0.01462 0.00001
Cl1 0.00032 0.00207 -0.00023
Cl2 0.00297 0.00549 -0.00802
Cl3 0.01397 -0.06898 -0.00046
Cl4 0.00126 0.00035 0.00086
Cl5 -0.00069 -0.00060 0.00092
Cl6 -0.00024 -0.00081 0.00008
Cl7 -0.00065 -0.00020 -0.00104
Cl8 0.00108 0.00043 0.00006
Cl9 0.00020 0.00082 0.00009
Cl10 -0.00025 -0.00292 -0.00020
Cl11 0.00071 -0.00072 -0.00003
Cl12 -0.00031 0.00396 -0.00077
Br1 -0.00155 0.00082 -0.00003
Br2 -0.00724 0.00783 -0.00124
Br3 -0.00052 0.00242 -0.00086
Br4 0.00017 -0.00198 0.00074
Br5 0.00025 0.00051 -0.00143
Br6 0.00085 -0.00018 0.00420
Br7 -0.00018 -0.00023 0.00103
Br8 -0.00018 0.00056 0.00100
Br9 -0.00414 -0.00038 0.00297
Br10 0.00014 -0.00170 0.00133
Br11 0.00290 0.00970 0.00219
Br12 0.00298 0.00259 -0.00359
Sr1 0.00056 0.00521 -0.00112
Sr2 -0.00131 0.00403 0.00370
Sr3 -0.00207 0.00345 -0.00030
Sr4 0.00122 0.00104 -0.00114
Sr5 -0.01369 0.01775 -0.00530
Sr6 0.00007 -0.00003 0.00108
Sr7 -0.00087 0.00087 -0.00232
Sr8 0.00029 -0.00042 -0.00007
Ba1 0.00105 -0.00146 0.00154
Ba2 0.00469 0.01885 0.00560
Ba3 -0.00069 -0.00261 0.00067
Ba4 -0.00110 -0.00553 0.00011

Cl3 moved by 0.00333 -0.01462 -0.00001
Cl1 -0.00124 -0.00029 0.00100
Cl2 -0.00241 -0.00439 0.00708
Cl3 -0.01368 0.06844 0.00159
Cl4 -0.00092 -0.00046 -0.00195
Cl5 -0.00029 -0.00088 0.00014
Cl6 -0.00036 -0.00021 0.00008
Cl7 -0.00023 0.00090 0.00125
Cl8 0.00103 -0.00017 -0.00091
Cl9 0.00036 -0.00024 -0.00060
Cl10 -0.00054 0.00070 0.00032
Cl11 0.00050 0.00009 0.00051
Cl12 0.00125 -0.00209 -0.00070
Br1 0.00052 0.00048 0.00049
Br2 0.00678 -0.00832 0.00064
Br3 0.00041 -0.00047 -0.00130
Br4 0.00111 0.00124 0.00100
Br5 0.00009 0.00027 -0.00131
Br6 -0.00009 -0.00019 -0.00270
Br7 -0.00036 -0.00046 0.00002
Br8 -0.00020 0.00094 0.00089
Br9 0.00352 -0.00234 -0.00426
Br10 -0.00034 -0.00227 0.00134
Br11 -0.00280 -0.00793 -0.00310
Br12 -0.00103 -0.00204 0.00571
Sr1 -0.00031 0.00188 -0.00258
Sr2 -0.00055 -0.00276 -0.00199
Sr3 0.00217 -0.00359 -0.00220
Sr4 0.00065 0.00227 0.00152
Sr5 0.01211 -0.01633 0.00646
Sr6 0.00040 -0.00147 -0.00239
Sr7 -0.00001 -0.00038 -0.00126
Sr8 0.00150 0.00164 0.00036
Ba1 0.00079 -0.00027 0.00115
Ba2 -0.00517 -0.02328 -0.00467
Ba3 -0.00012 0.00351 0.00123
Ba4 -0.00254 -0.00151 -0.00085

Cl3 moved by -0.00266 -0.00591 0.01353
Cl1 -0.00068 0.00051 -0.00010
Cl2 -0.00271 -0.00952 0.00971
Cl3 0.00535 0.02500 -0.05311
Cl4 -0.00009 0.00006 -0.00082
Cl5 -0.00082 -0.00001 0.00108
Cl6 -0.00041 -0.00052 0.00077
Cl7 -0.00004 0.00038 0.00087
Cl8 0.00076 0.00132 0.00056
Cl9 0.00014 0.00002 0.00065
Cl10 0.00103 -0.00029 -0.00153
Cl11 0.00131 -0.00101 0.00070
Cl12 0.00063 0.00005 -0.00169
Br1 -0.00038 0.00009 -0.00004
Br2 0.00163 -0.00178 -0.00177
Br3 0.00026 0.00045 -0.00103
Br4 0.00042 0.00053 -0.00069
Br5 -0.00029 -0.00024 0.00043
Br6 0.00090 0.00275 0.00671
Br7 0.00040 0.00010 0.00139
Br8 -0.00040 0.00060 0.00213
Br9 -0.00436 0.00097 0.00159
Br10 -0.00018 -0.00222 0.00175
Br11 -0.00025 0.00003 -0.00227
Br12 -0.00220 -0.00584 0.00820
Sr1 0.00109 0.00382 -0.00119
Sr2 0.00191 0.00340 0.01939
Sr3 -0.00735 -0.00190 0.00637
Sr4 0.00144 0.00087 -0.00183
Sr5 0.00591 -0.00852 0.00729
Sr6 0.00036 -0.00016 -0.00471
Sr7 -0.00124 -0.00043 -0.00288
Sr8 0.00145 0.00009 0.00083
Ba1 0.00072 -0.00028 -0.00003
Ba2 -0.00185 -0.00790 0.00194
Ba3 0.00008 0.00225 0.00181
Ba4 -0.00254 -0.00266 -0.00046

Cl3 moved by 0.00266 0.00591 -0.01353
Cl1 -0.00023 0.00127 0.00085
Cl2 0.00333 0.01093 -0.01085
Cl3 -0.00690 -0.02640 0.05290
Cl4 0.00045 -0.00017 -0.00023
Cl5 -0.00016 -0.00149 -0.00001
Cl6 -0.00019 -0.00050 -0.00061
Cl7 -0.00083 0.00034 -0.00064
Cl8 0.00134 -0.00103 -0.00140
Cl9 0.00042 0.00055 -0.00117
Cl10 -0.00178 -0.00191 0.00165
Cl11 -0.00009 0.00036 -0.00022
Cl12 0.00031 0.00183 0.00019
Br1 -0.00062 0.00123 0.00051
Br2 -0.00232 0.00152 0.00113
Br3 -0.00038 0.00149 -0.00110
Br4 0.00090 -0.00127 0.00243
Br5 0.00063 0.00101 -0.00315
Br6 -0.00014 -0.00322 -0.00532
Br7 -0.00093 -0.00079 -0.00032
Br8 0.00002 0.00090 -0.00024
Br9 0.00373 -0.00364 -0.00291
Br10 -0.00003 -0.00176 0.00090
Br11 0.00025 0.00148 0.00126
Br12 0.00407 0.00620 -0.00591
Sr1 -0.00083 0.00329 -0.00249
Sr2 -0.00349 -0.00178 -0.01667
Sr3 0.00797 0.00175 -0.00911
Sr4 0.00043 0.00245 0.00221
Sr5 -0.00671 0.00912 -0.00563
Sr6 0.00014 -0.00133 0.00339
Sr7 0.00035 0.00091 -0.00072
Sr8 0.00035 0.00111 -0.00051
Ba1 0.00110 -0.00145 0.00269
Ba2 0.00185 0.00473 -0.00070
Ba3 -0.00089 -0.00137 0.00004
Ba4 -0.00112 -0.00438 -0.00023

Cl4 moved by 0.01500 0.00000 0.00001
Cl1 -0.00152 0.00064 -0.00128
Cl2 0.00092 0.00167 -0.00002
Cl3 -0.00021 0.00084 0.00041
Cl4 -0.06074 -0.00130 -0.00351
Cl5 0.00950 -0.00610 0.00135
Cl6 0.00022 -0.00056 -0.00010
Cl7 -0.00047 -0.00023 0.00006
Cl8 0.00108 0.00007 -0.00010
Cl9 0.00042 0.00028 -0.00036
Cl10 -0.00035 -0.00116 -0.00017
Cl11 0.00037 -0.00034 -0.00023
Cl12 0.00053 0.00023 -0.00033
Br1 -0.00156 0.00053 0.00023
Br2 0.00114 -0.00058 -0.00070
Br3 0.00936 -0.00188 0.00025
Br4 -0.00013 -0.00156 -0.00010
Br5 0.00334 0.00377 0.00244
Br6 0.00506 0.00415 -0.00041
Br7 -0.00028 0.00038 -0.00303
Br8 -0.00034 0.00032 0.00109
Br9 -0.00020 -0.00142 -0.00061
Br10 -0.00026 -0.00212 0.00145
Br11 0.00013 0.00153 -0.00153
Br12 0.00082 0.00047 0.00226
Sr1 0.00009 0.00376 -0.00156
Sr2 -0.00043 0.00036 0.00006
Sr3 -0.00092 0.00064 -0.00068
Sr4 -0.00137 0.00145 0.00010
Sr5 -0.00020 0.00066 0.00057
Sr6 -0.00021 -0.00195 -0.00044
Sr7 0.00287 -0.00375 0.00078
Sr8 0.00126 0.00024 0.00058
Ba1 0.00483 -0.00731 -0.00249
Ba2 0.01207 0.00370 0.01372
Ba3 0.01749 0.00771 -0.00709
Ba4 -0.00230 -0.00315 -0.00061

Cl4 moved by -0.01500 0.00000 -0.00001
Cl1 0.00062 0.00115 0.00201
Cl2 -0.00040 -0.00063 -0.00081
Cl3 -0.00081 -0.00154 -0.00015
Cl4 0.06185 0.00150 0.00141
Cl5 -0.01077 0.00478 -0.00032
Cl6 -0.00084 -0.00047 0.00026
Cl7 -0.00042 0.00093 0.00015
Cl8 0.00104 0.00020 -0.00073
Cl9 0.00015 0.00029 -0.00015
Cl10 -0.00034 -0.00103 0.00033
Cl11 0.00085 -0.00031 0.00073
Cl12 0.00040 0.00164 -0.00116
Br1 0.00057 0.00080 0.00022
Br2 -0.00181 0.00030 0.00010
Br3 -0.00924 0.00373 -0.00237
Br4 0.00138 0.00079 0.00179
Br5 -0.00305 -0.00306 -0.00524
Br6 -0.00424 -0.00444 0.00189
Br7 -0.00030 -0.00107 0.00411
Br8 -0.00002 0.00118 0.00080
Br9 -0.00039 -0.00129 -0.00072
Br10 0.00006 -0.00186 0.00122
Br11 -0.00011 0.00000 0.00056
Br12 0.00116 0.00008 -0.00018
Sr1 0.00016 0.00336 -0.00214
Sr2 -0.00142 0.00093 0.00162
Sr3 0.00098 -0.00081 -0.00179
Sr4 0.00325 0.00186 0.00030
Sr5 -0.00033 -0.00028 0.00109
Sr6 0.00070 0.00045 -0.00087
Sr7 -0.00371 0.00422 -0.00435
Sr8 0.00053 0.00096 -0.00029
Ba1 -0.00306 0.00552 0.00514
Ba2 -0.01177 -0.00669 -0.01187
Ba3 -0.01932 -0.00736 0.00952
Ba4 -0.00134 -0.00388 -0.00012

Cl4 moved by -0.00333 0.01462 0.00001
Cl1 -0.00039 -0.00039 -0.00016
Cl2 0.00039 0.00151 -0.00031
Cl3 -0.00032 -0.00016 0.00045
Cl4 0.01242 -0.06713 -0.00164
Cl5 -0.00831 0.00085 0.00012
Cl6 -0.00110 -0.00053 0.00102
Cl7 -0.00102 0.00345 -0.00002
Cl8 0.00043 -0.00054 -0.00144
Cl9 0.00029 0.00038 -0.00059
Cl10 -0.00053 -0.00062 0.00001
Cl11 0.00096 -0.00006 0.00205
Cl12 0.00039 0.00048 -0.00099
Br1 -0.00051 0.00734 -0.00299
Br2 0.00006 -0.00064 -0.00010
Br3 -0.00485 0.00125 -0.00150
Br4 -0.00091 0.00576 0.00543
Br5 0.00273 0.00105 0.00105
Br6 0.00412 0.00270 0.00009
Br7 0.00029 -0.00184 -0.00007
Br8 -0.00022 0.00255 0.00081
Br9 -0.00028 -0.00130 -0.00039
Br10 0.00033 -0.00114 0.00008
Br11 0.00010 0.00098 -0.00101
Br12 0.00102 0.00045 0.00156
Sr1 0.00064 0.00368 -0.00338
Sr2 -0.00113 0.00141 0.00030
Sr3 0.00006 -0.00267 -0.00224
Sr4 0.00122 0.00403 0.00066
Sr5 0.00002 -0.00179 0.00134
Sr6 0.00011 -0.00265 -0.00049
Sr7 -0.00502 0.02163 -0.01284
Sr8 0.00087 0.00083 0.00148
Ba1 -0.00481 0.01822 0.01155
Ba2 0.00158 0.00194 0.00277
Ba3 0.00307 0.00508 -0.00059
Ba4 -0.00169 -0.00412 -0.00001

Cl4 moved by 0.00333 -0.01462 -0.00001
Cl1 -0.00051 0.00217 0.00084
Cl2 0.00012 -0.00042 -0.00050
Cl3 -0.00070 -0.00056 -0.00019
Cl4 -0.01209 0.06672 0.00226
Cl5 0.00721 -0.00235 0.00093
Cl6 0.00051 -0.00048 -0.00087
Cl7 0.00016 -0.00273 0.00026
Cl8 0.00167 0.00080 0.00059
Cl9 0.00027 0.00019 0.00007
Cl10 -0.00017 -0.00157 0.00016
Cl11 0.00024 -0.00059 -0.00160
Cl12 0.00055 0.00141 -0.00051
Br1 -0.00050 -0.00619 0.00354
Br2 -0.00075 0.00035 -0.00052
Br3 0.00480 0.00071 -0.00063
Br4 0.00212 -0.00637 -0.00359
Br5 -0.00240 -0.00025 -0.00377
Br6 -0.00331 -0.00309 0.00142
Br7 -0.00085 0.00114 0.00118
Br8 -0.00018 -0.00106 0.00108
Br9 -0.00029 -0.00141 -0.00095
Br10 -0.00052 -0.00283 0.00255
Br11 -0.00008 0.00058 0.00000
Br12 0.00096 0.00010 0.00050
Sr1 -0.00040 0.00347 -0.00031
Sr2 -0.00071 -0.00012 0.00141
Sr3 0.00004 0.00253 -0.00023
Sr4 0.00065 -0.00071 -0.00029
Sr5 -0.00060 0.00215 0.00031
Sr6 0.00036 0.00114 -0.00081
Sr7 0.00385 -0.01976 0.00832
Sr8 0.00093 0.00035 -0.00117
Ba1 0.00703 -0.02108 -0.00967
Ba2 -0.00161 -0.00517 -0.00155
Ba3 -0.00389 -0.00417 0.00245
Ba4 -0.00194 -0.00291 -0.00068

Cl4 moved by -0.00266 -0.00591 0.01353
Cl1 -0.00174 0.00083 0.00781
Cl2 -0.00009 -0.00079 -0.00135
Cl3 -0.00039 0.00061 0.00028
Cl4 0.00973 0.02461 -0.05341
Cl5 0.00122 -0.00030 -0.00132
Cl6 -0.00045 -0.00025 0.00032
Cl7 -0.00105 -0.00082 -0.00108
Cl8 0.00180 0.00038 0.00055
Cl9 0.00013 -0.00010 0.00025
Cl10 -0.00042 -0.00095 0.00127
Cl11 0.00065 -0.00003 0.00076
Cl12 0.00073 0.00044 -0.00019
Br1 -0.00030 -0.00497 0.00160
Br2 0.00008 0.00045 0.00017
Br3 -0.00075 0.00138 -0.00311
Br4 0.00061 0.00083 0.00028
Br5 0.00186 0.00212 -0.00132
Br6 -0.00341 -0.00307 0.00011
Br7 -0.00402 -0.00166 0.01075
Br8 0.00056 0.00039 0.00074
Br9 -0.00042 -0.00132 0.00001
Br10 -0.00053 -0.00286 0.00310
Br11 -0.00006 0.00009 0.00077
Br12 0.00106 0.00040 0.00203
Sr1 0.00053 0.00225 -0.00348
Sr2 -0.00167 -0.00004 -0.00082
Sr3 0.00079 0.00097 0.00020
Sr4 0.00184 0.00102 0.00054
Sr5 -0.00085 0.00079 0.00132
Sr6 0.00033 -0.00018 -0.00086
Sr7 0.00266 -0.01658 0.00958
Sr8 0.00107 0.00257 -0.00312
Ba1 -0.00066 0.00277 0.00652
Ba2 0.00761 0.00106 0.01271
Ba3 -0.01440 -0.00688 0.01045
Ba4 -0.00205 -0.00314 -0.00209

Cl4 moved by 0.00266 0.00591 -0.01353
Cl1 0.00078 0.00096 -0.00683
Cl2 0.00061 0.00186 0.00052
Cl3 -0.00064 -0.00132 -0.00002
Cl4 -0.00875 -0.02565 0.05246
Cl5 -0.00214 -0.00123 0.00240
Cl6 -0.00016 -0.00077 -0.00015
Cl7 0.00018 0.00155 0.00130
Cl8 0.00030 -0.00011 -0.00139
Cl9 0.00044 0.00068 -0.00077
Cl10 -0.00028 -0.00125 -0.00112
Cl11 0.00057 -0.00061 -0.00026
Cl12 0.00021 0.00144 -0.00131
Br1 -0.00070 0.00616 -0.00111
Br2 -0.00075 -0.00073 -0.00079
Br3 0.00055 0.00059 0.00095
Br4 0.00064 -0.00160 0.00142
Br5 -0.00150 -0.00134 -0.00138
Br6 0.00423 0.00271 0.00140
Br7 0.00360 0.00100 -0.01002
Br8 -0.00094 0.00113 0.00114
Br9 -0.00016 -0.00140 -0.00135
Br10 0.00033 -0.00111 -0.00044
Br11 0.00008 0.00146 -0.00177
Br12 0.00092 0.00015 0.00004
Sr1 -0.00028 0.00486 -0.00022
Sr2 -0.00017 0.00135 0.00252
Sr3 -0.00072 -0.00111 -0.00266
Sr4 0.00002 0.00231 -0.00018
Sr5 0.00029 -0.00042 0.00035
Sr6 0.00015 -0.00133 -0.00045
Sr7 -0.00383 0.01814 -0.01364
Sr8 0.00072 -0.00138 0.00343
Ba1 0.00247 -0.00450 -0.00380
Ba2 -0.00740 -0.00410 -0.01127
Ba3 0.01291 0.00751 -0.00835
Ba4 -0.00158 -0.00390 0.00137

Cl5 moved by 0.01500 0.00000 0.00001
Cl1 -0.00041 0.00081 0.00064
Cl2 0.00017 -0.00017 -0.00061
Cl3 0.00002 -0.00044 -0.00017
Cl4 0.01046 -0.00580 0.00088
Cl5 -0.05309 0.00236 -0.00045
Cl6 -0.00006 0.00040 0.00040
Cl7 0.00047 0.00092 0.00031
Cl8 0.00008 -0.00010 -0.00453
Cl9 0.00031 -0.00026 0.00024
Cl10 -0.00060 -0.00113 -0.00024
Cl11 0.00063 -0.00041 0.00000
Cl12 0.00056 0.00099 -0.00086
Br1 -0.00060 0.00043 0.00028
Br2 -0.00073 0.00071 -0.00398
Br3 0.00347 0.00472 -0.00224
Br4 0.00486 0.00300 0.00584
Br5 -0.00045 -0.00021 -0.00188
Br6 0.01391 -0.00377 0.00245
Br7 0.00087 -0.00060 0.00031
Br8 -0.00202 0.00106 0.00060
Br9 -0.00042 -0.00117 0.00023
Br10 0.00016 -0.00145 0.00070
Br11 -0.00009 0.00067 -0.00039
Br12 0.00105 0.00019 0.00111
Sr1 0.00072 0.00360 -0.00274
Sr2 -0.00110 0.00106 0.00113
Sr3 0.00399 -0.00429 -0.00415
Sr4 0.00921 0.00529 0.00715
Sr5 -0.00083 -0.00106 0.00126
Sr6 0.00050 0.00010 -0.00112
Sr7 0.00958 0.00301 -0.00603
Sr8 0.00051 0.00073 -0.00012
Ba1 -0.00017 -0.00013 0.00185
Ba2 -0.00266 -0.00188 0.00090
Ba3 0.00319 -0.00314 0.00311
Ba4 -0.00148 -0.00403 0.00013

Cl5 moved by -0.01500 0.00000 -0.00001
Cl1 -0.00052 0.00097 0.00011
Cl2 0.00036 0.00124 -0.00021
Cl3 -0.00103 -0.00026 0.00043
Cl4 -0.00981 0.00550 -0.00190
Cl5 0.05153 -0.00404 0.00229
Cl6 -0.00054 -0.00143 -0.00024
Cl7 -0.00135 -0.00018 -0.00009
Cl8 0.00199 0.00038 0.00371
Cl9 0.00026 0.00085 -0.00076
Cl10 -0.00010 -0.00107 0.00039
Cl11 0.00058 -0.00024 0.00048
Cl12 0.00038 0.00089 -0.00063
Br1 -0.00041 0.00089 0.00018
Br2 0.00010 -0.00098 0.00334
Br3 -0.00364 -0.00285 0.00012
Br4 -0.00355 -0.00368 -0.00402
Br5 0.00077 0.00099 -0.00083
Br6 -0.01353 0.00351 -0.00100
Br7 -0.00140 -0.00010 0.00074
Br8 0.00163 0.00038 0.00132
Br9 -0.00015 -0.00155 -0.00157
Br10 -0.00037 -0.00252 0.00193
Br11 0.00011 0.00088 -0.00061
Br12 0.00094 0.00036 0.00097
Sr1 -0.00046 0.00353 -0.00095
Sr2 -0.00075 0.00024 0.00057
Sr3 -0.00386 0.00420 0.00171
Sr4 -0.00760 -0.00218 -0.00723
Sr5 0.00027 0.00142 0.00039
Sr6 -0.00004 -0.00162 -0.00019
Sr7 -0.00955 -0.00214 0.00201
Sr8 0.00128 0.00046 0.00044
Ba1 0.00202 -0.00159 0.00084
Ba2 0.00262 -0.00132 0.00034
Ba3 -0.00403 0.00406 -0.00126
Ba4 -0.00216 -0.00302 -0.00084

Cl5 moved by -0.00333 0.01462 0.00001
Cl1 -0.00102 0.00029 -0.00055
Cl2 -0.00032 0.00334 -0.00021
Cl3 -0.00116 -0.00031 0.00091
Cl4 -0.00732 0.00160 -0.00121
Cl5 0.01428 -0.06202 0.00053
Cl6 -0.00007 -0.00005 0.00044
Cl7 -0.00027 0.00133 0.00021
Cl8 0.00098 -0.00182 0.00075
Cl9 0.00023 -0.00028 -0.00047
Cl10 -0.00006 -0.00068 0.00154
Cl11 0.00056 0.00014 0.00010
Cl12 0.00051 0.00097 -0.00104
Br1 -0.00088 0.00244 0.00024
Br2 0.00007 -0.00180 -0.00069
Br3 0.00299 0.00354 -0.00174
Br4 0.00364 0.00013 0.00385
Br5 -0.00141 0.00517 0.00163
Br6 -0.00675 0.00005 -0.00005
Br7 -0.00002 -0.00066 0.00073
Br8 -0.00023 0.01339 -0.00592
Br9 -0.00020 -0.00117 -0.00009
Br10 0.00000 -0.00191 0.00090
Br11 0.00041 0.00154 -0.00177
Br12 0.00096 0.00037 0.00121
Sr1 -0.00002 0.00416 -0.00254
Sr2 -0.00043 0.00039 -0.00043
Sr3 -0.00355 0.01400 0.00684
Sr4 0.00181 0.00581 0.00188
Sr5 -0.00045 -0.00163 0.00088
Sr6 0.00099 -0.00255 -0.00013
Sr7 0.00081 0.00441 -0.00166
Sr8 0.00110 0.00016 0.00045
Ba1 0.00065 -0.00370 0.00023
Ba2 0.00023 0.00065 0.00114
Ba3 -0.00407 0.01751 -0.00717
Ba4 -0.00200 -0.00277 0.00122

Cl5 moved by 0.00333 -0.01462 -0.00001
Cl1 0.00011 0.00150 0.00132
Cl2 0.00082 -0.00229 -0.00063
Cl3 0.00012 -0.00040 -0.00064
Cl4 0.00779 -0.00170 0.00015
Cl5 -0.01520 0.06049 -0.00078
Cl6 -0.00053 -0.00096 -0.00028
Cl7 -0.00060 -0.00063 0.00000
Cl8 0.00109 0.00212 -0.00147
Cl9 0.00034 0.00085 -0.00003
Cl10 -0.00062 -0.00151 -0.00135
Cl11 0.00067 -0.00078 0.00037
Cl12 0.00043 0.00091 -0.00045
Br1 -0.00010 -0.00113 0.00022
Br2 -0.00073 0.00154 0.00003
Br3 -0.00316 -0.00160 -0.00040
Br4 -0.00239 -0.00090 -0.00214
Br5 0.00177 -0.00451 -0.00444
Br6 0.00745 -0.00047 0.00154
Br7 -0.00052 -0.00002 0.00034
Br8 -0.00012 -0.01155 0.00761
Br9 -0.00037 -0.00154 -0.00123
Br10 -0.00021 -0.00207 0.00178
Br11 -0.00041 -0.00001 0.00081
Br12 0.00102 0.00018 0.00086
Sr1 0.00027 0.00297 -0.00116
Sr2 -0.00141 0.00089 0.00212
Sr3 0.00331 -0.01321 -0.00854
Sr4 0.00002 -0.00250 -0.00152
Sr5 -0.00010 0.00201 0.00077
Sr6 -0.00049 0.00107 -0.00118
Sr7 -0.00166 -0.00391 -0.00191
Sr8 0.00068 0.00103 -0.00017
Ba1 0.00116 0.00195 0.00245
Ba2 -0.00026 -0.00386 0.00015
Ba3 0.00349 -0.01770 0.00976
Ba4 -0.00165 -0.00424 -0.00194

Cl5 moved by -0.00266 -0.00591 0.01353
Cl1 0.00017 0.00099 0.00128
Cl2 -0.00024 -0.00063 -0.00158
Cl3 -0.00073 -0.00006 0.00050
Cl4 0.00124 0.00061 -0.00244
Cl5 0.00605 0.02381 -0.05298
Cl6 -0.00019 0.00015 0.00020
Cl7 -0.00086 -0.00058 -0.00069
Cl8 -0.00231 0.00106 0.01334
Cl9 0.00058 -0.00014 0.00027
Cl10 -0.00026 -0.00076 0.00075
Cl11 0.00038 -0.00023 0.00133
Cl12 0.00040 0.00070 -0.00023
Br1 0.00037 0.00022 -0.00001
Br2 -0.00340 -0.00213 0.01035
Br3 -0.00295 -0.00138 -0.00164
Br4 0.00278 0.00150 0.00139
Br5 0.00016 0.00111 -0.00200
Br6 0.00008 0.00035 -0.00148
Br7 -0.00026 0.00001 0.00086
Br8 0.00019 -0.00931 0.00443
Br9 -0.00010 -0.00115 0.00024
Br10 -0.00029 -0.00255 0.00225
Br11 -0.00046 -0.00004 0.00141
Br12 0.00097 0.00024 0.00167
Sr1 -0.00066 0.00295 -0.00343
Sr2 -0.00034 -0.00092 -0.00095
Sr3 -0.00149 0.00286 0.00395
Sr4 0.00461 0.00300 0.00856
Sr5 -0.00026 0.00046 0.00062
Sr6 -0.00065 -0.00031 -0.00014
Sr7 -0.00666 -0.00284 0.00424
Sr8 0.00064 0.00081 -0.00134
Ba1 0.00185 0.00021 0.00265
Ba2 0.00111 -0.00192 0.00089
Ba3 0.00219 -0.01469 0.01150
Ba4 -0.00163 -0.00141 -0.00379

Cl5 moved by 0.00266 0.00591 -0.01353
Cl1 -0.00108 0.00080 -0.00053
Cl2 0.00075 0.00167 0.00075
Cl3 -0.00029 -0.00064 -0.00024
Cl4 -0.00095 -0.00068 0.00136
Cl5 -0.00759 -0.02468 0.05417
Cl6 -0.00041 -0.00117 -0.00004
Cl7 -0.00001 0.00128 0.00091
Cl8 0.00454 -0.00083 -0.01460
Cl9 -0.00001 0.00071 -0.00077
Cl10 -0.00044 -0.00144 -0.00060
Cl11 0.00084 -0.00041 -0.00084
Cl12 0.00054 0.00118 -0.00127
Br1 -0.00136 0.00108 0.00048
Br2 0.00263 0.00180 -0.01063
Br3 0.00279 0.00330 -0.00052
Br4 -0.00155 -0.00224 0.00029
Br5 0.00017 -0.00031 -0.00072
Br6 0.00079 -0.00077 0.00299
Br7 -0.00027 -0.00070 0.00020
Br8 -0.00057 0.01104 -0.00259
Br9 -0.00048 -0.00156 -0.00158
Br10 0.00009 -0.00142 0.00041
Br11 0.00047 0.00159 -0.00241
Br12 0.00101 0.00031 0.00041
Sr1 0.00090 0.00417 -0.00027
Sr2 -0.00151 0.00223 0.00265
Sr3 0.00157 -0.00295 -0.00641
Sr4 -0.00291 0.00017 -0.00832
Sr5 -0.00029 -0.00008 0.00105
Sr6 0.00114 -0.00119 -0.00118
Sr7 0.00627 0.00349 -0.00800
Sr8 0.00115 0.00039 0.00164
Ba1 -0.00002 -0.00195 0.00002
Ba2 -0.00111 -0.00130 0.00040
Ba3 -0.00280 0.01477 -0.00925
Ba4 -0.00200 -0.00563 0.00306

Cl6 moved by 0.01500 0.00000 0.00001
Cl1 -0.00070 0.00108 0.00050
Cl2 0.00034 0.00059 0.00032
Cl3 -0.00036 -0.00025 0.00008
Cl4 0.00071 -0.00075 -0.00089
Cl5 -0.00025 -0.00046 0.00082
Cl6 -0.06137 0.00120 0.00064
Cl7 -0.00142 0.00181 -0.00115
Cl8 0.00176 0.00051 -0.00053
Cl9 0.00020 -0.00027 -0.00092
Cl10 -0.00028 -0.00126 0.00035
Cl11 0.00974 0.00190 0.00432
Cl12 0.00047 0.00092 -0.00094
Br1 -0.00040 0.00094 -0.00081
Br2 -0.00006 -0.00002 -0.00007
Br3 -0.00131 0.00099 -0.00111
Br4 0.00044 -0.00043 0.00098
Br5 0.01511 0.00210 0.00325
Br6 -0.00010 -0.00061 0.00114
Br7 0.00317 -0.00541 0.00087
Br8 0.00101 0.00123 0.00103
Br9 -0.00051 0.00080 -0.00398
Br10 -0.00060 -0.00071 0.00168
Br11 0.00021 0.00077 -0.00032
Br12 0.00637 -0.00229 -0.00393
Sr1 0.00384 0.00453 0.00277
Sr2 -0.00325 0.00068 0.00112
Sr3 -0.00045 -0.00018 -0.00161
Sr4 0.00425 0.00570 0.00131
Sr5 0.00007 0.00021 0.00146
Sr6 0.00870 -0.00928 0.00229
Sr7 -0.00103 0.00036 -0.00126
Sr8 0.00192 0.00106 -0.00020
Ba1 0.01739 0.00014 -0.00790
Ba2 0.00030 -0.00138 0.00148
Ba3 -0.00069 0.00018 -0.00005
Ba4 -0.00322 -0.00441 -0.00073

Cl6 moved by -0.01500 0.00000 -0.00001
Cl1 -0.00022 0.00071 0.00027
Cl2 0.00017 0.00047 -0.00114
Cl3 -0.00067 -0.00045 0.00018
Cl4 -0.00035 0.00066 -0.00016
Cl5 -0.00073 -0.00104 0.00024
Cl6 0.06136 -0.00181 -0.00130
Cl7 0.00057 -0.00108 0.00135
Cl8 0.00035 -0.00024 -0.00031
Cl9 0.00037 0.00084 0.00039
Cl10 -0.00041 -0.00094 -0.00018
Cl11 -0.00879 -0.00263 -0.00398
Cl12 0.00047 0.00095 -0.00055
Br1 -0.00060 0.00036 0.00131
Br2 -0.00061 -0.00026 -0.00054
Br3 0.00119 0.00095 -0.00108
Br4 0.00080 -0.00032 0.00075
Br5 -0.01436 -0.00125 -0.00582
Br6 0.00086 0.00020 0.00037
Br7 -0.00376 0.00483 0.00017
Br8 -0.00139 0.00026 0.00085
Br9 -0.00011 -0.00353 0.00267
Br10 0.00042 -0.00323 0.00098
Br11 -0.00020 0.00077 -0.00067
Br12 -0.00432 0.00277 0.00590
Sr1 -0.00355 0.00258 -0.00647
Sr2 0.00142 0.00060 0.00060
Sr3 0.00053 0.00003 -0.00086
Sr4 -0.00240 -0.00232 -0.00089
Sr5 -0.00063 0.00016 0.00018
Sr6 -0.00798 0.00731 -0.00342
Sr7 0.00014 0.00012 -0.00231
Sr8 -0.00013 0.00013 0.00049
Ba1 -0.01659 -0.00191 0.01128
Ba2 -0.00032 -0.00182 -0.00021
Ba3 -0.00010 0.00071 0.00191
Ba4 -0.00043 -0.00261 0.00002

Cl6 moved by -0.00333 0.01462 0.00001
Cl1 -0.00044 0.00121 0.00091
Cl2 0.00006 0.00006 -0.00153
Cl3 -0.00039 -0.00064 0.00005
Cl4 0.00002 0.00006 -0.00020
Cl5 0.00036 -0.00016 0.00166
Cl6 0.01424 -0.05440 -0.00307
Cl7 0.00169 0.00351 -0.00472
Cl8 0.00163 0.00117 -0.00077
Cl9 -0.00031 0.00304 -0.00023
Cl10 -0.00032 -0.00157 -0.00022
Cl11 0.00084 -0.00204 -0.00002
Cl12 0.00037 0.00157 -0.00040
Br1 -0.00053 0.00046 0.00038
Br2 -0.00025 -0.00004 0.00012
Br3 0.00025 0.00096 0.00350
Br4 0.00068 -0.00033 0.00079
Br5 -0.00024 -0.00169 -0.00148
Br6 0.00005 0.00135 0.00077
Br7 -0.00705 0.00695 -0.00039
Br8 -0.00112 0.00075 0.00061
Br9 0.00236 0.00167 -0.00704
Br10 0.00225 0.00569 0.00317
Br11 0.00026 0.00111 -0.00046
Br12 -0.00349 0.00144 0.00524
Sr1 -0.00005 0.00737 0.00088
Sr2 -0.00062 0.00234 0.00151
Sr3 0.00020 -0.00050 -0.00096
Sr4 0.00283 0.01427 0.00308
Sr5 -0.00054 0.00092 0.00274
Sr6 -0.00844 0.01326 -0.00444
Sr7 -0.00069 -0.00258 -0.00207
Sr8 0.00161 -0.00142 0.00054
Ba1 -0.00216 0.00237 0.00301
Ba2 0.00029 -0.00232 -0.00069
Ba3 -0.00092 0.00089 0.00042
Ba4 -0.00242 -0.00473 -0.00069

Cl6 moved by 0.00333 -0.01462 -0.00001
Cl1 -0.00048 0.00059 -0.00015
Cl2 0.00046 0.00102 0.00072
Cl3 -0.00063 -0.00007 0.00022
Cl4 0.00034 -0.00019 -0.00087
Cl5 -0.00132 -0.00134 -0.00057
Cl6 -0.01595 0.05339 0.00257
Cl7 -0.00260 -0.00282 0.00502
Cl8 0.00048 -0.00089 -0.00009
Cl9 0.00087 -0.00246 -0.00031
Cl10 -0.00036 -0.00064 0.00039
Cl11 0.00047 0.00142 0.00054
Cl12 0.00057 0.00030 -0.00110
Br1 -0.00047 0.00086 0.00008
Br2 -0.00042 -0.00024 -0.00073
Br3 -0.00037 0.00096 -0.00564
Br4 0.00056 -0.00042 0.00094
Br5 0.00052 0.00246 -0.00127
Br6 0.00070 -0.00175 0.00075
Br7 0.00633 -0.00746 0.00143
Br8 0.00076 0.00076 0.00127
Br9 -0.00290 -0.00437 0.00563
Br10 -0.00252 -0.00985 -0.00057
Br11 -0.00024 0.00044 -0.00054
Br12 0.00552 -0.00088 -0.00322
Sr1 0.00031 -0.00021 -0.00458
Sr2 -0.00123 -0.00101 0.00019
Sr3 -0.00013 0.00035 -0.00152
Sr4 -0.00062 -0.00992 -0.00242
Sr5 -0.00001 -0.00056 -0.00108
Sr6 0.00977 -0.01580 0.00356
Sr7 -0.00020 0.00307 -0.00153
Sr8 0.00018 0.00262 -0.00021
Ba1 0.00403 -0.00412 -0.00032
Ba2 -0.00031 -0.00087 0.00195
Ba3 0.00010 0.00001 0.00146
Ba4 -0.00122 -0.00235 -0.00001

Cl6 moved by -0.00266 -0.00591 0.01353
Cl1 -0.00068 0.00206 0.00122
Cl2 0.00060 0.00050 0.00038
Cl3 -0.00065 -0.00027 0.00085
Cl4 -0.00006 0.00092 -0.00001
Cl5 -0.00061 -0.00067 0.00035
Cl6 0.01120 0.01869 -0.05535
Cl7 -0.00265 -0.00617 0.00607
Cl8 0.00082 -0.00020 -0.00097
Cl9 0.00045 -0.00069 -0.00114
Cl10 0.00035 -0.00176 0.00065
Cl11 0.00246 0.00048 -0.00118
Cl12 0.00029 0.00034 0.00022
Br1 -0.00060 0.00037 0.00159
Br2 0.00034 0.00035 0.00051
Br3 0.00011 0.00458 0.00700
Br4 0.00020 -0.00091 0.00273
Br5 -0.00003 0.00172 -0.00348
Br6 0.00059 -0.00074 0.00085
Br7 0.00183 -0.00208 -0.00080
Br8 -0.00011 0.00014 0.00063
Br9 -0.00414 -0.00847 0.00846
Br10 -0.00043 -0.00301 -0.00027
Br11 -0.00015 0.00047 -0.00011
Br12 -0.00328 0.00289 0.00341
Sr1 0.00287 0.00573 0.01557
Sr2 0.00002 0.00081 0.00162
Sr3 -0.00017 0.00048 -0.00258
Sr4 -0.00004 -0.00221 0.00266
Sr5 -0.00006 0.00091 -0.00320
Sr6 0.00480 -0.00832 0.00496
Sr7 -0.00009 0.00179 -0.00092
Sr8 0.00014 0.00160 0.00005
Ba1 -0.01133 -0.00268 0.01165
Ba2 0.00049 -0.00251 -0.00150
Ba3 -0.00124 -0.00019 -0.00035
Ba4 -0.00124 -0.00393 0.00042

Cl6 moved by 0.00266 0.00591 -0.01353
Cl1 -0.00023 -0.00029 -0.00046
Cl2 -0.00008 0.00057 -0.00122
Cl3 -0.00037 -0.00043 -0.00059
Cl4 0.00041 -0.00103 -0.00106
Cl5 -0.00038 -0.00083 0.00070
Cl6 -0.01121 -0.01927 0.05616
Cl7 0.00170 0.00668 -0.00568
Cl8 0.00129 0.00047 0.00013
Cl9 0.00012 0.00126 0.00063
Cl10 -0.00104 -0.00042 -0.00048
Cl11 -0.00119 -0.00112 0.00169
Cl12 0.00064 0.00155 -0.00172
Br1 -0.00041 0.00094 -0.00113
Br2 -0.00102 -0.00063 -0.00113
Br3 -0.00024 -0.00253 -0.00899
Br4 0.00104 0.00016 -0.00101
Br5 0.00026 -0.00095 0.00072
Br6 0.00019 0.00034 0.00064
Br7 -0.00235 0.00138 0.00188
Br8 -0.00027 0.00136 0.00125
Br9 0.00369 0.00600 -0.01008
Br10 0.00024 -0.00095 0.00294
Br11 0.00017 0.00108 -0.00088
Br12 0.00532 -0.00239 -0.00135
Sr1 -0.00289 0.00108 -0.02028
Sr2 -0.00188 0.00049 0.00006
Sr3 0.00026 -0.00063 0.00013
Sr4 0.00191 0.00556 -0.00225
Sr5 -0.00050 -0.00055 0.00487
Sr6 -0.00410 0.00657 -0.00626
Sr7 -0.00080 -0.00129 -0.00264
Sr8 0.00167 -0.00041 0.00023
Ba1 0.01257 0.00095 -0.00869
Ba2 -0.00051 -0.00069 0.00278
Ba3 0.00043 0.00109 0.00225
Ba4 -0.00241 -0.00311 -0.00115

Cl7 moved by 0.01500 0.00000 0.00001
Cl1 -0.00045 0.00086 0.00022
Cl2 0.01289 0.00391 0.00519
Cl3 -0.00048 -0.00056 0.00048
Cl4 0.00015 -0.00066 -0.00148
Cl5 0.00042 -0.00037 0.00040
Cl6 -0.00131 0.00145 -0.00166
Cl7 -0.05724 0.00419 -0.00412
Cl8 0.00138 0.00044 -0.00006
Cl9 0.00075 -0.00018 -0.00059
Cl10 -0.00017 -0.00101 0.00006
Cl11 0.00067 -0.00021 0.00102
Cl12 0.00022 0.00119 -0.00058
Br1 0.00348 -0.00122 -0.00320
Br2 -0.00016 -0.00011 -0.00011
Br3 -0.00054 0.00202 -0.00081
Br4 0.00063 0.00201 -0.00293
Br5 0.00149 0.00079 -0.00140
Br6 0.00541 -0.00787 0.00120
Br7 -0.00087 -0.00088 0.00106
Br8 0.00959 0.00119 0.00389
Br9 -0.00042 -0.00139 -0.00062
Br10 -0.00168 -0.00197 0.00123
Br11 0.00026 0.00085 -0.00025
Br12 0.00114 0.00050 0.00032
Sr1 0.00042 0.00359 -0.00105
Sr2 -0.00139 0.00059 0.00039
Sr3 -0.00259 0.00021 -0.00116
Sr4 0.00026 0.00184 0.00089
Sr5 0.00327 0.00126 0.00480
Sr6 0.01133 0.00031 -0.00656
Sr7 0.00341 0.00633 -0.00013
Sr8 0.00117 0.00079 0.00080
Ba1 0.01167 -0.01217 0.00532
Ba2 0.00117 -0.00114 0.00015
Ba3 -0.00185 -0.00077 0.00059
Ba4 -0.00200 -0.00383 -0.00130

Cl7 moved by -0.01500 0.00000 -0.00001
Cl1 -0.00047 0.00092 0.00053
Cl2 -0.01200 -0.00272 -0.00583
Cl3 -0.00055 -0.00014 -0.00023
Cl4 0.00020 0.00056 0.00043
Cl5 -0.00139 -0.00113 0.00066
Cl6 0.00069 -0.00249 0.00183
Cl7 0.05560 -0.00393 0.00502
Cl8 0.00073 -0.00016 -0.00078
Cl9 -0.00019 0.00074 0.00006
Cl10 -0.00052 -0.00118 0.00010
Cl11 0.00055 -0.00044 -0.00055
Cl12 0.00072 0.00067 -0.00092
Br1 -0.00452 0.00258 0.00374
Br2 -0.00052 -0.00017 -0.00051
Br3 0.00041 -0.00009 -0.00133
Br4 0.00066 -0.00275 0.00464
Br5 -0.00115 -0.00001 -0.00132
Br6 -0.00457 0.00732 0.00032
Br7 0.00033 0.00020 -0.00001
Br8 -0.01023 0.00028 -0.00210
Br9 -0.00015 -0.00132 -0.00073
Br10 0.00148 -0.00199 0.00148
Br11 -0.00025 0.00069 -0.00075
Br12 0.00084 0.00006 0.00173
Sr1 -0.00016 0.00353 -0.00264
Sr2 -0.00045 0.00070 0.00132
Sr3 0.00266 -0.00034 -0.00132
Sr4 0.00161 0.00149 -0.00051
Sr5 -0.00386 -0.00089 -0.00316
Sr6 -0.00996 -0.00176 0.00463
Sr7 -0.00427 -0.00594 -0.00350
Sr8 0.00063 0.00040 -0.00049
Ba1 -0.01009 0.01092 -0.00284
Ba2 -0.00119 -0.00207 0.00112
Ba3 0.00104 0.00164 0.00128
Ba4 -0.00165 -0.00320 0.00060

Cl7 moved by -0.00333 0.01462 0.00001
Cl1 -0.00058 0.00141 0.00082
Cl2 0.00103 -0.00134 -0.00040
Cl3 -0.00040 -0.00082 -0.00013
Cl4 -0.00038 0.00304 -0.00041
Cl5 -0.00015 0.00027 0.00015
Cl6 0.00135 0.00255 -0.00471
Cl7 0.01664 -0.06329 -0.00143
Cl8 0.00200 0.00078 0.00083
Cl9 0.00011 0.00043 0.00015
Cl10 -0.00023 -0.00139 0.00001
Cl11 0.00047 -0.00087 -0.00101
Cl12 0.00047 0.00133 -0.00025
Br1 -0.00363 0.00150 0.00321
Br2 -0.00012 0.00015 -0.00036
Br3 0.00180 0.00762 0.00042
Br4 0.00308 0.00237 -0.00511
Br5 -0.00117 0.00058 -0.00167
Br6 -0.00842 0.00946 -0.00017
Br7 -0.00047 0.00132 0.00042
Br8 -0.00029 -0.00084 0.00088
Br9 -0.00023 -0.00128 -0.00067
Br10 0.00042 -0.00199 0.00622
Br11 0.00012 0.00090 -0.00002
Br12 0.00097 0.00005 0.00102
Sr1 -0.00009 0.00429 -0.00001
Sr2 -0.00076 0.00009 0.00118
Sr3 0.00032 0.00167 -0.00051
Sr4 0.00086 -0.00127 -0.00035
Sr5 -0.00035 0.00384 0.00392
Sr6 -0.00158 0.00302 0.00041
Sr7 0.00298 0.01588 0.00244
Sr8 0.00119 -0.00013 -0.00104
Ba1 -0.01227 0.01798 -0.00468
Ba2 0.00058 -0.00355 0.00123
Ba3 -0.00094 -0.00079 0.00050
Ba4 -0.00236 -0.00298 -0.00088

Cl7 moved by 0.00333 -0.01462 -0.00001
Cl1 -0.00034 0.00037 -0.00006
Cl2 -0.00063 0.00237 -0.00047
Cl3 -0.00064 0.00013 0.00039
Cl4 0.00074 -0.00315 -0.00063
Cl5 -0.00083 -0.00177 0.00093
Cl6 -0.00192 -0.00355 0.00480
Cl7 -0.01633 0.06423 0.00244
Cl8 0.00009 -0.00051 -0.00170
Cl9 0.00045 0.00017 -0.00067
Cl10 -0.00046 -0.00080 0.00015
Cl11 0.00075 0.00021 0.00148
Cl12 0.00047 0.00053 -0.00125
Br1 0.00259 -0.00019 -0.00271
Br2 -0.00055 -0.00043 -0.00025
Br3 -0.00188 -0.00552 -0.00251
Br4 -0.00188 -0.00312 0.00689
Br5 0.00147 0.00018 -0.00105
Br6 0.00946 -0.01011 0.00169
Br7 -0.00006 -0.00199 0.00062
Br8 -0.00006 0.00234 0.00102
Br9 -0.00035 -0.00143 -0.00068
Br10 -0.00063 -0.00194 -0.00355
Br11 -0.00011 0.00065 -0.00098
Br12 0.00101 0.00050 0.00106
Sr1 0.00033 0.00284 -0.00368
Sr2 -0.00108 0.00120 0.00054
Sr3 -0.00024 -0.00186 -0.00195
Sr4 0.00101 0.00459 0.00075
Sr5 -0.00022 -0.00350 -0.00225
Sr6 0.00207 -0.00451 -0.00175
Sr7 -0.00433 -0.01656 -0.00639
Sr8 0.00061 0.00131 0.00135
Ba1 0.01320 -0.01868 0.00690
Ba2 -0.00059 0.00033 0.00002
Ba3 0.00013 0.00172 0.00136
Ba4 -0.00128 -0.00406 0.00016

Cl7 moved by -0.00266 -0.00591 0.01353
Cl1 -0.00067 0.00040 0.00144
Cl2 0.00165 0.00145 -0.00226
Cl3 0.00021 -0.00099 0.00066
Cl4 0.00037 -0.00127 -0.00159
Cl5 -0.00069 -0.00112 0.00002
Cl6 -0.00180 -0.00694 0.00595
Cl7 0.00365 0.02207 -0.05311
Cl8 0.00094 0.00021 -0.00065
Cl9 -0.00007 0.00106 0.00016
Cl10 -0.00051 -0.00098 0.00080
Cl11 0.00092 -0.00039 0.00102
Cl12 0.00016 0.00218 0.00024
Br1 -0.00387 0.00283 0.00187
Br2 -0.00052 -0.00048 0.00009
Br3 -0.00033 0.00029 -0.00251
Br4 -0.00348 -0.00772 0.01053
Br5 0.00048 -0.00014 -0.00157
Br6 0.00271 -0.00203 -0.00110
Br7 -0.00012 -0.00078 0.00067
Br8 -0.00053 0.00162 -0.00062
Br9 -0.00069 -0.00182 0.00112
Br10 0.00035 0.00211 0.01047
Br11 0.00065 0.00124 0.00035
Br12 0.00082 0.00001 0.00225
Sr1 0.00034 0.00437 -0.00592
Sr2 -0.00114 0.00113 -0.00050
Sr3 0.00121 0.00004 -0.00055
Sr4 0.00128 0.00316 0.00097
Sr5 0.00224 0.00295 0.01876
Sr6 -0.00673 -0.00264 0.00673
Sr7 -0.00203 -0.00447 0.00015
Sr8 0.00157 -0.00037 -0.00196
Ba1 0.00719 -0.01050 0.00733
Ba2 -0.00079 -0.00058 0.00061
Ba3 0.00008 0.00017 0.00168
Ba4 -0.00284 -0.00409 -0.00154

Cl7 moved by 0.00266 0.00591 -0.01353
Cl1 -0.00024 0.00138 -0.00069
Cl2 -0.00120 -0.00040 0.00140
Cl3 -0.00123 0.00028 -0.00040
Cl4 -0.00001 0.00118 0.00051
Cl5 -0.00029 -0.00038 0.00104
Cl6 0.00125 0.00612 -0.00596
Cl7 -0.00500 -0.02185 0.05276
Cl8 0.00118 0.00007 -0.00018
Cl9 0.00064 -0.00048 -0.00067
Cl10 -0.00019 -0.00121 -0.00064
Cl11 0.00030 -0.00026 -0.00053
Cl12 0.00077 -0.00029 -0.00173
Br1 0.00283 -0.00148 -0.00139
Br2 -0.00016 0.00019 -0.00071
Br3 0.00020 0.00165 0.00036
Br4 0.00459 0.00673 -0.00851
Br5 -0.00014 0.00092 -0.00116
Br6 -0.00197 0.00168 0.00258
Br7 -0.00042 0.00009 0.00040
Br8 0.00023 -0.00012 0.00253
Br9 0.00011 -0.00089 -0.00245
Br10 -0.00056 -0.00620 -0.00800
Br11 -0.00062 0.00031 -0.00134
Br12 0.00116 0.00053 -0.00018
Sr1 -0.00008 0.00276 0.00221
Sr2 -0.00071 0.00016 0.00219
Sr3 -0.00112 -0.00020 -0.00189
Sr4 0.00059 0.00013 -0.00062
Sr5 -0.00255 -0.00225 -0.01614
Sr6 0.00778 0.00115 -0.00835
Sr7 0.00114 0.00497 -0.00377
Sr8 0.00023 0.00156 0.00225
Ba1 -0.00556 0.00899 -0.00464
Ba2 0.00076 -0.00263 0.00068
Ba3 -0.00089 0.00074 0.00021
Ba4 -0.00080 -0.00295 0.00080

Cl8 moved by 0.01500 0.00000 0.00001
Cl1 -0.00034 0.00095 0.00023
Cl2 0.00032 0.00047 -0.00061
Cl3 -0.00078 -0.00038 -0.00025
Cl4 0.00020 -0.00069 0.00003
Cl5 -0.00143 -0.00102 -0.00358
Cl6 0.00041 0.00022 0.00028
Cl7 -0.00011 0.00141 0.00050
Cl8 -0.05260 0.00110 -0.00192
Cl9 0.00842 -0.00430 0.00099
Cl10 0.00025 -0.00122 -0.00023
Cl11 0.00053 -0.00111 0.00004
Cl12 0.00047 0.00085 -0.00045
Br1 -0.00042 0.00058 0.00031
Br2 -0.00043 -0.00025 -0.00020
Br3 0.00015 0.00148 -0.00168
Br4 0.00053 -0.00021 0.00171
Br5 -0.00154 0.00097 -0.00180
Br6 0.00155 -0.00048 0.00050
Br7 0.01312 -0.00377 0.00181
Br8 -0.00081 -0.00010 0.00023
Br9 0.00409 0.00239 0.00443
Br10 0.00358 0.00172 0.00026
Br11 -0.00023 0.00162 -0.00416
Br12 0.00090 0.00006 0.00110
Sr1 -0.00046 0.00232 -0.00143
Sr2 0.00314 -0.00420 -0.00247
Sr3 -0.00015 0.00033 -0.00091
Sr4 0.01226 0.00517 -0.00452
Sr5 0.00031 0.00017 -0.00012
Sr6 -0.00085 -0.00014 -0.00023
Sr7 0.00904 0.00474 0.00701
Sr8 -0.00148 0.00029 0.00045
Ba1 0.00118 -0.00006 0.00090
Ba2 -0.00043 -0.00144 0.00031
Ba3 -0.00002 -0.00005 0.00143
Ba4 0.00166 -0.00742 0.00203

Cl8 moved by -0.01500 0.00000 -0.00001
Cl1 -0.00058 0.00083 0.00052
Cl2 0.00020 0.00060 -0.00021
Cl3 -0.00024 -0.00032 0.00052
Cl4 0.00015 0.00057 -0.00109
Cl5 0.00049 -0.00048 0.00462
Cl6 -0.00100 -0.00127 -0.00013
Cl7 -0.00076 -0.00069 -0.00028
Cl8 0.05531 -0.00056 0.00023
Cl9 -0.00809 0.00504 -0.00154
Cl10 -0.00095 -0.00097 0.00040
Cl11 0.00068 0.00046 0.00043
Cl12 0.00048 0.00103 -0.00103
Br1 -0.00058 0.00074 0.00016
Br2 -0.00025 -0.00004 -0.00040
Br3 -0.00027 0.00046 -0.00044
Br4 0.00071 -0.00054 0.00002
Br5 0.00189 -0.00014 -0.00095
Br6 -0.00078 0.00009 0.00102
Br7 -0.01329 0.00296 -0.00072
Br8 0.00045 0.00159 0.00164
Br9 -0.00473 -0.00518 -0.00588
Br10 -0.00374 -0.00562 0.00238
Br11 0.00021 -0.00008 0.00318
Br12 0.00110 0.00048 0.00097
Sr1 0.00072 0.00481 -0.00227
Sr2 -0.00504 0.00542 0.00413
Sr3 0.00022 -0.00048 -0.00155
Sr4 -0.01141 -0.00229 0.00537
Sr5 -0.00087 0.00019 0.00177
Sr6 0.00131 -0.00138 -0.00109
Sr7 -0.00965 -0.00402 -0.01008
Sr8 0.00329 0.00090 -0.00012
Ba1 0.00067 -0.00166 0.00177
Ba2 0.00041 -0.00176 0.00094
Ba3 -0.00079 0.00095 0.00044
Ba4 -0.00526 0.00035 -0.00271

Cl8 moved by -0.00333 0.01462 0.00001
Cl1 -0.00045 0.00093 0.00005
Cl2 0.00016 0.00109 -0.00060
Cl3 -0.00023 0.00001 0.00167
Cl4 0.00010 -0.00059 -0.00071
Cl5 -0.00050 -0.00272 0.00148
Cl6 -0.00009 0.00044 0.00024
Cl7 -0.00022 0.00083 0.00046
Cl8 0.01380 -0.06362 -0.00061
Cl9 -0.00586 0.00140 -0.00093
Cl10 -0.00084 -0.00101 0.00083
Cl11 0.00006 0.00269 0.00041
Cl12 -0.00013 0.00018 -0.00169
Br1 -0.00053 0.00071 0.00039
Br2 0.00012 0.00067 -0.00154
Br3 0.00004 0.00104 -0.00148
Br4 0.00072 -0.00019 0.00138
Br5 0.00049 0.01228 -0.00731
Br6 0.00063 -0.00055 0.00094
Br7 -0.00691 -0.00011 -0.00002
Br8 -0.00200 0.00609 0.00435
Br9 0.00281 -0.00071 0.00241
Br10 0.00286 0.00047 0.00082
Br11 0.00042 -0.00084 -0.00080
Br12 0.00052 0.00202 0.00104
Sr1 -0.00008 0.00175 -0.00182
Sr2 -0.00487 0.01490 0.00914
Sr3 0.00055 -0.00030 -0.00256
Sr4 0.00243 0.00586 0.00018
Sr5 -0.00047 0.00081 0.00017
Sr6 -0.00003 -0.00348 -0.00169
Sr7 0.00107 0.00459 0.00052
Sr8 0.00113 0.00280 0.00053
Ba1 0.00160 -0.00279 0.00186
Ba2 0.00022 -0.00209 0.00100
Ba3 -0.00053 0.00112 0.00243
Ba4 -0.00602 0.01632 -0.01052

Cl8 moved by 0.00333 -0.01462 -0.00001
Cl1 -0.00047 0.00085 0.00070
Cl2 0.00035 -0.00002 -0.00021
Cl3 -0.00080 -0.00071 -0.00144
Cl4 0.00024 0.00050 -0.00037
Cl5 -0.00045 0.00120 -0.00054
Cl6 -0.00051 -0.00145 -0.00007
Cl7 -0.00066 -0.00013 -0.00025
Cl8 -0.01179 0.06388 0.00120
Cl9 0.00633 -0.00082 0.00040
Cl10 0.00016 -0.00117 -0.00067
Cl11 0.00118 -0.00333 0.00009
Cl12 0.00105 0.00169 0.00019
Br1 -0.00047 0.00060 0.00008
Br2 -0.00078 -0.00094 0.00089
Br3 -0.00016 0.00092 -0.00068
Br4 0.00053 -0.00056 0.00033
Br5 -0.00019 -0.01183 0.00477
Br6 0.00014 0.00015 0.00055
Br7 0.00643 -0.00056 0.00109
Br8 0.00159 -0.00446 -0.00237
Br9 -0.00339 -0.00198 -0.00374
Br10 -0.00303 -0.00443 0.00185
Br11 -0.00042 0.00237 -0.00015
Br12 0.00144 -0.00147 0.00104
Sr1 0.00032 0.00537 -0.00188
Sr2 0.00337 -0.01458 -0.00824
Sr3 -0.00048 0.00017 0.00012
Sr4 -0.00059 -0.00254 0.00018
Sr5 -0.00008 -0.00045 0.00149
Sr6 0.00054 0.00199 0.00038
Sr7 -0.00192 -0.00411 -0.00409
Sr8 0.00067 -0.00160 -0.00024
Ba1 0.00022 0.00103 0.00080
Ba2 -0.00023 -0.00111 0.00030
Ba3 -0.00028 -0.00025 -0.00055
Ba4 0.00214 -0.02221 0.00903

Cl8 moved by -0.00266 -0.00591 0.01353
Cl1 -0.00055 0.00059 0.00088
Cl2 0.00008 0.00053 0.00066
Cl3 -0.00044 -0.00002 0.00082
Cl4 0.00048 -0.00054 0.00003
Cl5 -0.00401 0.00032 0.01475
Cl6 -0.00067 -0.00143 -0.00076
Cl7 -0.00029 0.00112 0.00024
Cl8 0.00967 0.02429 -0.05565
Cl9 0.00128 0.00086 -0.00186
Cl10 -0.00056 -0.00082 0.00043
Cl11 0.00001 -0.00152 -0.00084
Cl12 0.00111 0.00115 0.00010
Br1 -0.00054 0.00067 0.00085
Br2 -0.00080 -0.00099 0.00156
Br3 -0.00024 0.00045 -0.00017
Br4 0.00081 -0.00021 0.00171
Br5 0.00023 -0.00939 0.00162
Br6 0.00035 0.00019 0.00104
Br7 -0.00098 0.00025 -0.00159
Br8 -0.00019 0.00151 0.00029
Br9 0.00200 0.00067 -0.00011
Br10 -0.00289 -0.00416 0.00068
Br11 -0.00307 -0.00097 0.00923
Br12 0.00185 -0.00019 0.00079
Sr1 0.00018 0.00380 -0.00206
Sr2 -0.00267 0.00415 0.00635
Sr3 0.00055 -0.00164 -0.00302
Sr4 -0.00734 -0.00235 0.00692
Sr5 -0.00093 -0.00039 -0.00074
Sr6 0.00121 0.00037 0.00067
Sr7 0.00417 0.00210 0.00734
Sr8 0.00180 0.00029 0.00047
Ba1 0.00007 -0.00035 0.00190
Ba2 -0.00025 -0.00138 -0.00094
Ba3 -0.00032 0.00251 -0.00239
Ba4 0.00089 -0.01951 0.01081

Cl8 moved by 0.00266 0.00591 -0.01353
Cl1 -0.00036 0.00120 -0.00012
Cl2 0.00043 0.00053 -0.00150
Cl3 -0.00058 -0.00068 -0.00054
Cl4 -0.00013 0.00043 -0.00110
Cl5 0.00291 -0.00176 -0.01326
Cl6 0.00007 0.00041 0.00091
Cl7 -0.00059 -0.00041 -0.00002
Cl8 -0.00695 -0.02471 0.05470
Cl9 -0.00068 -0.00032 0.00136
Cl10 -0.00013 -0.00137 -0.00026
Cl11 0.00121 0.00090 0.00133
Cl12 -0.00018 0.00071 -0.00159
Br1 -0.00046 0.00064 -0.00039
Br2 0.00013 0.00070 -0.00217
Br3 0.00011 0.00150 -0.00198
Br4 0.00043 -0.00054 0.00000
Br5 0.00011 0.00995 -0.00430
Br6 0.00041 -0.00059 0.00046
Br7 0.00035 -0.00092 0.00264
Br8 -0.00018 -0.00003 0.00159
Br9 -0.00257 -0.00339 -0.00119
Br10 0.00272 0.00021 0.00199
Br11 0.00319 0.00256 -0.01054
Br12 0.00012 0.00075 0.00129
Sr1 0.00006 0.00332 -0.00164
Sr2 0.00083 -0.00292 -0.00464
Sr3 -0.00047 0.00147 0.00056
Sr4 0.00867 0.00550 -0.00637
Sr5 0.00039 0.00077 0.00239
Sr6 -0.00072 -0.00187 -0.00198
Sr7 -0.00489 -0.00146 -0.01080
Sr8 -0.00002 0.00092 -0.00019
Ba1 0.00176 -0.00139 0.00077
Ba2 0.00024 -0.00183 0.00222
Ba3 -0.00050 -0.00161 0.00428
Ba4 -0.00475 0.01335 -0.01192

Cl9 moved by 0.01500 0.00000 0.00001
Cl1 -0.00037 0.00027 0.00088
Cl2 0.00000 0.00050 -0.00074
Cl3 -0.00051 -0.00043 -0.00006
Cl4 0.00031 -0.00001 -0.00066
Cl5 -0.00047 -0.00080 0.00084
Cl6 -0.00038 -0.00113 -0.00003
Cl7 0.00003 0.00029 -0.00022
Cl8 0.00943 -0.00431 0.00040
Cl9 -0.06067 -0.00340 0.00019
Cl10 -0.00008 -0.00010 0.00044
Cl11 0.00131 0.00073 0.00060
Cl12 -0.00054 0.00075 -0.00301
Br1 -0.00059 0.00084 0.00106
Br2 -0.00018 0.00056 -0.00119
Br3 -0.00019 0.00089 -0.00098
Br4 0.00071 -0.00044 0.00090
Br5 0.00013 0.00008 -0.00128
Br6 0.00016 0.00064 -0.00347
Br7 0.00500 0.00484 -0.00087
Br8 0.00385 0.00431 0.00540
Br9 -0.00092 -0.00252 -0.00156
Br10 0.01316 -0.00596 0.00260
Br11 0.00122 0.00036 -0.00080
Br12 -0.00021 0.00018 0.00096
Sr1 0.00023 0.00424 -0.00224
Sr2 -0.00196 0.00132 0.00125
Sr3 0.00057 -0.00021 -0.00204
Sr4 0.00454 -0.00162 0.00232
Sr5 -0.00036 0.00044 0.00116
Sr6 0.00394 -0.00438 -0.00283
Sr7 -0.00275 -0.00003 -0.00156
Sr8 0.01008 0.00452 0.00905
Ba1 0.00037 -0.00207 0.00175
Ba2 0.00039 -0.00196 0.00105
Ba3 -0.00085 0.00067 0.00069
Ba4 0.01559 0.00294 -0.00800

Cl9 moved by -0.01500 0.00000 -0.00001
Cl1 -0.00054 0.00152 -0.00013
Cl2 0.00051 0.00056 -0.00010
Cl3 -0.00052 -0.00027 0.00032
Cl4 0.00004 -0.00010 -0.00041
Cl5 -0.00052 -0.00070 0.00022
Cl6 -0.00021 0.00011 0.00019
Cl7 -0.00090 0.00042 0.00044
Cl8 -0.00708 0.00444 -0.00121
Cl9 0.06064 0.00367 0.00020
Cl10 -0.00061 -0.00210 -0.00027
Cl11 -0.00010 -0.00135 -0.00011
Cl12 0.00145 0.00113 0.00154
Br1 -0.00041 0.00048 -0.00060
Br2 -0.00050 -0.00083 0.00055
Br3 0.00007 0.00106 -0.00117
Br4 0.00054 -0.00030 0.00081
Br5 0.00019 0.00069 -0.00144
Br6 0.00065 -0.00103 0.00494
Br7 -0.00560 -0.00564 0.00195
Br8 -0.00418 -0.00273 -0.00342
Br9 0.00033 -0.00018 0.00024
Br10 -0.01373 0.00214 0.00003
Br11 -0.00120 0.00118 -0.00020
Br12 0.00218 0.00034 0.00113
Sr1 -0.00001 0.00287 -0.00146
Sr2 0.00013 -0.00001 0.00047
Sr3 -0.00048 0.00006 -0.00041
Sr4 -0.00270 0.00492 -0.00195
Sr5 -0.00019 -0.00007 0.00050
Sr6 -0.00343 0.00295 0.00155
Sr7 0.00184 0.00052 -0.00204
Sr8 -0.00857 -0.00355 -0.00927
Ba1 0.00146 0.00033 0.00091
Ba2 -0.00040 -0.00125 0.00024
Ba3 0.00004 0.00022 0.00120
Ba4 -0.01820 -0.00948 0.00677

Cl9 moved by -0.00333 0.01462 0.00001
Cl1 -0.00053 0.00042 0.00009
Cl2 0.00051 0.00086 0.00102
Cl3 -0.00068 0.00015 0.00006
Cl4 0.00014 0.00003 -0.00089
Cl5 -0.00103 -0.00142 -0.00040
Cl6 -0.00083 0.00225 0.00008
Cl7 -0.00100 0.00039 0.00094
Cl8 -0.00528 0.00118 -0.00082
Cl9 0.01034 -0.05653 -0.00102
Cl10 -0.00009 -0.00072 0.00046
Cl11 0.00073 0.00064 0.00031
Cl12 0.00048 -0.00069 -0.00055
Br1 -0.00044 0.00080 0.00069
Br2 -0.00025 0.00003 -0.00073
Br3 0.00026 0.00160 -0.00207
Br4 0.00063 -0.00027 0.00113
Br5 -0.00007 0.00205 -0.00142
Br6 0.00100 -0.00197 0.00014
Br7 0.00435 0.00319 -0.00037
Br8 0.00291 0.00146 0.00379
Br9 -0.00221 0.00481 0.00356
Br10 -0.00758 -0.00131 0.00092
Br11 0.00028 0.00027 -0.00034
Br12 0.00124 0.00924 -0.00356
Sr1 0.00055 0.00146 -0.00133
Sr2 -0.00105 -0.00201 -0.00024
Sr3 -0.00011 0.00053 -0.00188
Sr4 -0.00253 0.01731 -0.00687
Sr5 0.00021 0.00021 -0.00063
Sr6 -0.00310 0.01160 0.00551
Sr7 -0.00022 0.00267 -0.00144
Sr8 0.00206 0.00495 0.00206
Ba1 0.00076 -0.00286 0.00148
Ba2 -0.00009 -0.00124 0.00209
Ba3 -0.00025 0.00000 0.00131
Ba4 0.00086 0.00092 -0.00112

Cl9 moved by 0.00333 -0.01462 -0.00001
Cl1 -0.00038 0.00135 0.00067
Cl2 0.00002 0.00021 -0.00181
Cl3 -0.00034 -0.00086 0.00019
Cl4 0.00021 -0.00014 -0.00017
Cl5 0.00006 -0.00007 0.00147
Cl6 0.00021 -0.00328 0.00007
Cl7 0.00011 0.00031 -0.00072
Cl8 0.00749 -0.00091 -0.00001
Cl9 -0.00972 0.05737 -0.00082
Cl10 -0.00060 -0.00145 -0.00030
Cl11 0.00049 -0.00130 0.00016
Cl12 0.00043 0.00257 -0.00085
Br1 -0.00056 0.00052 -0.00021
Br2 -0.00042 -0.00032 0.00013
Br3 -0.00040 0.00034 -0.00005
Br4 0.00062 -0.00048 0.00059
Br5 0.00042 -0.00127 -0.00131
Br6 -0.00022 0.00158 0.00130
Br7 -0.00495 -0.00390 0.00143
Br8 -0.00328 0.00001 -0.00191
Br9 0.00167 -0.00767 -0.00502
Br10 0.00728 -0.00268 0.00173
Br11 -0.00026 0.00128 -0.00065
Br12 0.00076 -0.00846 0.00551
Sr1 -0.00028 0.00569 -0.00236
Sr2 -0.00082 0.00329 0.00194
Sr3 0.00018 -0.00068 -0.00058
Sr4 0.00467 -0.01516 0.00802
Sr5 -0.00076 0.00013 0.00228
Sr6 0.00327 -0.01220 -0.00616
Sr7 -0.00068 -0.00218 -0.00214
Sr8 -0.00029 -0.00374 -0.00175
Ba1 0.00107 0.00113 0.00118
Ba2 0.00007 -0.00195 -0.00082
Ba3 -0.00057 0.00089 0.00055
Ba4 -0.00451 -0.00798 0.00043

Cl9 moved by -0.00266 -0.00591 0.01353
Cl1 -0.00019 0.00036 0.00095
Cl2 0.00032 0.00088 0.00018
Cl3 -0.00065 -0.00026 0.00120
Cl4 0.00006 -0.00043 -0.00001
Cl5 0.00018 -0.00056 0.00140
Cl6 -0.00066 -0.00158 -0.00094
Cl7 -0.00063 0.00067 0.00035
Cl8 0.00255 0.00054 -0.00202
Cl9 0.01219 0.02455 -0.05325
Cl10 -0.00022 -0.00035 0.00019
Cl11 0.00030 -0.00152 -0.00053
Cl12 -0.00200 0.00137 0.00913
Br1 -0.00034 0.00086 0.00114
Br2 -0.00040 -0.00077 0.00076
Br3 -0.00039 0.00018 0.00054
Br4 0.00056 -0.00037 0.00150
Br5 0.00079 -0.00006 -0.00160
Br6 -0.00392 -0.00194 0.01365
Br7 -0.00456 -0.00376 -0.00006
Br8 0.00195 0.00264 0.00134
Br9 -0.00033 -0.00035 -0.00124
Br10 -0.00048 -0.00147 -0.00102
Br11 0.00010 0.00130 -0.00012
Br12 0.00096 -0.00647 0.00314
Sr1 -0.00055 0.00415 -0.00147
Sr2 -0.00005 0.00177 0.00221
Sr3 -0.00074 -0.00074 -0.00284
Sr4 0.00347 -0.01187 0.00988
Sr5 0.00023 -0.00130 -0.00085
Sr6 -0.00090 0.00128 0.00411
Sr7 0.00046 -0.00033 -0.00138
Sr8 0.00593 0.00209 0.00990
Ba1 0.00096 -0.00036 0.00118
Ba2 0.00016 0.00048 -0.00274
Ba3 -0.00062 0.00076 -0.00064
Ba4 -0.01354 -0.00939 0.00797

Cl9 moved by 0.00266 0.00591 -0.01353
Cl1 -0.00072 0.00142 -0.00019
Cl2 0.00019 0.00018 -0.00101
Cl3 -0.00038 -0.00044 -0.00093
Cl4 0.00029 0.00031 -0.00106
Cl5 -0.00116 -0.00093 -0.00033
Cl6 0.00006 0.00053 0.00110
Cl7 -0.00024 0.00004 -0.00014
Cl8 -0.00048 -0.00024 0.00117
Cl9 -0.01218 -0.02322 0.05265
Cl10 -0.00047 -0.00184 -0.00002
Cl11 0.00092 0.00088 0.00102
Cl12 0.00302 0.00048 -0.01093
Br1 -0.00067 0.00046 -0.00067
Br2 -0.00027 0.00049 -0.00137
Br3 0.00026 0.00177 -0.00268
Br4 0.00069 -0.00037 0.00022
Br5 -0.00045 0.00082 -0.00112
Br6 0.00455 0.00151 -0.01174
Br7 0.00397 0.00303 0.00110
Br8 -0.00235 -0.00114 0.00052
Br9 -0.00026 -0.00234 -0.00007
Br10 0.00038 -0.00253 0.00370
Br11 -0.00008 0.00025 -0.00087
Br12 0.00102 0.00716 -0.00110
Sr1 0.00080 0.00298 -0.00224
Sr2 -0.00180 -0.00048 -0.00052
Sr3 0.00081 0.00057 0.00038
Sr4 -0.00136 0.01432 -0.00911
Sr5 -0.00078 0.00168 0.00251
Sr6 0.00138 -0.00275 -0.00543
Sr7 -0.00134 0.00081 -0.00218
Sr8 -0.00435 -0.00106 -0.00977
Ba1 0.00087 -0.00137 0.00149
Ba2 -0.00017 -0.00369 0.00400
Ba3 -0.00020 0.00015 0.00252
Ba4 0.01049 0.00256 -0.00887

Cl10 moved by 0.01500 0.00000 0.00001
Cl1 -0.00053 0.00026 -0.00039
Cl2 0.00033 0.00032 -0.00004
Cl3 0.01045 0.00228 0.00497
Cl4 0.00017 -0.00024 -0.00069
Cl5 -0.00074 -0.00052 0.00069
Cl6 -0.00024 -0.00048 0.00088
Cl7 -0.00026 0.00051 0.00004
Cl8 0.00166 -0.00023 -0.00070
Cl9 0.00055 0.00061 0.00007
Cl10 -0.05469 0.00086 -0.00245
Cl11 -0.00058 0.00255 -0.00255
Cl12 0.00128 0.00132 -0.00092
Br1 -0.00085 0.00314 -0.00336
Br2 -0.00079 0.00118 0.00004
Br3 0.00009 0.00099 -0.00089
Br4 0.00562 -0.00280 -0.00389
Br5 0.00035 0.00056 -0.00197
Br6 0.00066 -0.00012 0.00097
Br7 -0.00174 -0.00029 0.00037
Br8 -0.00033 0.00071 0.00099
Br9 0.01170 -0.00025 0.00277
Br10 -0.00058 -0.00226 0.00166
Br11 0.00506 -0.00655 0.00019
Br12 0.00220 0.00056 0.00104
Sr1 0.00960 -0.00553 0.00144
Sr2 0.00767 0.00161 -0.00324
Sr3 0.00377 0.00066 0.00222
Sr4 0.00081 0.00131 -0.00087
Sr5 -0.00289 0.00025 0.00107
Sr6 -0.00021 -0.00076 -0.00109
Sr7 -0.00019 0.00041 -0.00099
Sr8 0.00472 0.00587 0.00166
Ba1 0.00126 -0.00079 0.00204
Ba2 -0.00150 -0.00263 0.00026
Ba3 0.00074 0.00097 0.00037
Ba4 -0.00255 -0.00348 0.00031

Cl10 moved by -0.01500 0.00000 -0.00001
Cl1 -0.00038 0.00151 0.00113
Cl2 0.00020 0.00074 -0.00078
Cl3 -0.01180 -0.00308 -0.00487
Cl4 0.00018 0.00013 -0.00037
Cl5 -0.00024 -0.00098 0.00038
Cl6 -0.00037 -0.00055 -0.00072
Cl7 -0.00062 0.00020 0.00018
Cl8 0.00046 0.00053 -0.00013
Cl9 0.00001 -0.00004 -0.00059
Cl10 0.05458 -0.00262 0.00201
Cl11 0.00184 -0.00316 0.00300
Cl12 -0.00035 0.00056 -0.00058
Br1 -0.00020 -0.00184 0.00385
Br2 0.00014 -0.00144 -0.00065
Br3 -0.00022 0.00096 -0.00125
Br4 -0.00432 0.00199 0.00550
Br5 -0.00001 0.00021 -0.00074
Br6 0.00012 -0.00027 0.00053
Br7 0.00121 -0.00040 0.00064
Br8 -0.00005 0.00079 0.00091
Br9 -0.01196 -0.00242 -0.00399
Br10 0.00038 -0.00172 0.00101
Br11 -0.00512 0.00826 -0.00121
Br12 -0.00022 -0.00002 0.00104
Sr1 -0.00907 0.01215 -0.00493
Sr2 -0.01037 -0.00036 0.00550
Sr3 -0.00367 -0.00082 -0.00469
Sr4 0.00107 0.00200 0.00123
Sr5 0.00236 0.00009 0.00061
Sr6 0.00069 -0.00074 -0.00023
Sr7 -0.00071 0.00008 -0.00260
Sr8 -0.00296 -0.00460 -0.00131
Ba1 0.00058 -0.00094 0.00062
Ba2 0.00148 -0.00055 0.00102
Ba3 -0.00156 -0.00007 0.00150
Ba4 -0.00109 -0.00357 -0.00103

Cl10 moved by -0.00333 0.01462 0.00001
Cl1 -0.00107 0.00388 0.00036
Cl2 0.00035 0.00010 -0.00069
Cl3 -0.00007 -0.00209 -0.00001
Cl4 0.00011 0.00045 -0.00015
Cl5 -0.00047 -0.00039 0.00104
Cl6 -0.00047 -0.00102 -0.00106
Cl7 -0.00039 0.00005 0.00015
Cl8 0.00080 0.00027 -0.00006
Cl9 0.00121 0.00080 0.00094
Cl10 0.01294 -0.06429 0.00073
Cl11 0.00370 0.00548 -0.00755
Cl12 0.00096 0.00193 -0.00114
Br1 0.00216 0.00385 -0.00621
Br2 0.00205 0.00746 0.00177
Br3 0.00014 0.00126 -0.00109
Br4 -0.00347 0.00074 0.00474
Br5 0.00015 0.00018 -0.00135
Br6 0.00051 -0.00005 0.00129
Br7 0.00025 -0.00025 0.00533
Br8 -0.00013 0.00082 0.00094
Br9 -0.00072 -0.00314 -0.00083
Br10 -0.00040 -0.00066 0.00146
Br11 -0.00895 0.01036 -0.00183
Br12 0.00008 0.00046 0.00075
Sr1 -0.00942 0.01799 -0.00596
Sr2 -0.00255 0.00448 0.00162
Sr3 -0.00041 0.00359 0.00079
Sr4 0.00037 0.00219 -0.00029
Sr5 0.00011 0.00203 0.00155
Sr6 0.00035 -0.00129 -0.00044
Sr7 -0.00011 -0.00045 -0.00314
Sr8 0.00391 0.01645 0.00413
Ba1 0.00080 -0.00003 0.00322
Ba2 -0.00056 -0.00283 0.00034
Ba3 0.00025 -0.00164 0.00155
Ba4 -0.00203 -0.00670 -0.00087

Cl10 moved by 0.00333 -0.01462 -0.00001
Cl1 0.00016 -0.00209 0.00037
Cl2 0.00017 0.00095 -0.00013
Cl3 -0.00085 0.00142 0.00031
Cl4 0.00024 -0.00056 -0.00092
Cl5 -0.00052 -0.00110 0.00003
Cl6 -0.00013 0.00000 0.00124
Cl7 -0.00048 0.00067 0.00008
Cl8 0.00131 -0.00001 -0.00079
Cl9 -0.00063 -0.00023 -0.00143
Cl10 -0.01472 0.06194 -0.00132
Cl11 -0.00255 -0.00618 0.00817
Cl12 -0.00003 -0.00006 -0.00036
Br1 -0.00312 -0.00253 0.00660
Br2 -0.00280 -0.00793 -0.00245
Br3 -0.00026 0.00069 -0.00106
Br4 0.00476 -0.00149 -0.00307
Br5 0.00019 0.00059 -0.00138
Br6 0.00027 -0.00034 0.00022
Br7 -0.00079 -0.00047 -0.00427
Br8 -0.00025 0.00068 0.00096
Br9 0.00010 0.00042 -0.00052
Br10 0.00019 -0.00332 0.00121
Br11 0.00870 -0.00857 0.00081
Br12 0.00193 0.00010 0.00132
Sr1 0.01057 -0.01187 0.00269
Sr2 0.00068 -0.00319 0.00012
Sr3 0.00050 -0.00373 -0.00327
Sr4 0.00150 0.00113 0.00067
Sr5 -0.00067 -0.00163 0.00011
Sr6 0.00013 -0.00021 -0.00089
Sr7 -0.00078 0.00094 -0.00044
Sr8 -0.00171 -0.01411 -0.00349
Ba1 0.00104 -0.00171 -0.00055
Ba2 0.00054 -0.00041 0.00094
Ba3 -0.00107 0.00255 0.00035
Ba4 -0.00161 -0.00034 0.00013

Cl10 moved by -0.00266 -0.00591 0.01353
Cl1 -0.00030 -0.00010 -0.00050
Cl2 0.00092 -0.00004 0.00011
Cl3 0.00093 0.00044 -0.00144
Cl4 -0.00002 -0.00033 0.00045
Cl5 -0.00072 0.00031 0.00146
Cl6 -0.00001 -0.00054 0.00084
Cl7 -0.00052 0.00037 0.00080
Cl8 0.00071 0.00081 0.00007
Cl9 0.00016 0.00042 -0.00047
Cl10 0.00691 0.02473 -0.05290
Cl11 -0.00283 -0.01136 0.01024
Cl12 0.00019 0.00058 -0.00130
Br1 -0.00445 -0.00719 0.00986
Br2 -0.00060 -0.00075 -0.00178
Br3 -0.00013 0.00073 -0.00062
Br4 -0.00344 0.00209 0.00312
Br5 -0.00002 0.00021 -0.00025
Br6 0.00101 0.00027 0.00162
Br7 0.00012 0.00328 0.00883
Br8 -0.00056 0.00027 0.00260
Br9 -0.00038 -0.00040 -0.00239
Br10 0.00011 -0.00238 0.00140
Br11 0.00247 -0.00125 -0.00204
Br12 0.00108 -0.00020 0.00077
Sr1 0.00500 -0.00421 0.00394
Sr2 -0.00727 -0.00127 0.00763
Sr3 0.00207 0.00162 0.01312
Sr4 0.00003 0.00113 -0.00087
Sr5 0.00081 0.00034 0.00144
Sr6 0.00005 -0.00029 -0.00190
Sr7 0.00016 -0.00063 -0.00381
Sr8 -0.00052 -0.00422 0.00222
Ba1 0.00104 -0.00020 -0.00289
Ba2 0.00055 -0.00194 0.00127
Ba3 -0.00122 0.00140 0.00078
Ba4 -0.00134 -0.00170 0.00059

Cl10 moved by 0.00266 0.00591 -0.01353
Cl1 -0.00062 0.00187 0.00126
Cl2 -0.00041 0.00112 -0.00092
Cl3 -0.00190 -0.00113 0.00174
Cl4 0.00037 0.00023 -0.00152
Cl5 -0.00026 -0.00182 -0.00040
Cl6 -0.00060 -0.00048 -0.00069
Cl7 -0.00035 0.00034 -0.00058
Cl8 0.00139 -0.00054 -0.00092
Cl9 0.00040 0.00016 -0.00005
Cl10 -0.00714 -0.02635 0.05348
Cl11 0.00393 0.01036 -0.00947
Cl12 0.00075 0.00129 -0.00018
Br1 0.00359 0.00878 -0.00971
Br2 -0.00007 0.00049 0.00117
Br3 0.00001 0.00122 -0.00153
Br4 0.00474 -0.00288 -0.00142
Br5 0.00035 0.00057 -0.00248
Br6 -0.00025 -0.00067 -0.00012
Br7 -0.00066 -0.00387 -0.00761
Br8 0.00018 0.00123 -0.00071
Br9 -0.00028 -0.00232 0.00103
Br10 -0.00031 -0.00160 0.00125
Br11 -0.00244 0.00276 0.00108
Br12 0.00090 0.00075 0.00130
Sr1 -0.00454 0.01111 -0.00764
Sr2 0.00493 0.00255 -0.00568
Sr3 -0.00222 -0.00205 -0.01644
Sr4 0.00184 0.00219 0.00127
Sr5 -0.00138 0.00003 0.00019
Sr6 0.00044 -0.00121 0.00060
Sr7 -0.00105 0.00111 0.00023
Sr8 0.00231 0.00541 -0.00188
Ba1 0.00077 -0.00154 0.00557
Ba2 -0.00057 -0.00127 -0.00002
Ba3 0.00042 -0.00051 0.00107
Ba4 -0.00230 -0.00532 -0.00128

Cl11 moved by 0.01500 0.00000 0.00001
Cl1 0.00013 0.00034 0.00008
Cl2 0.00040 0.00063 -0.00044
Cl3 -0.00045 -0.00023 0.00097
Cl4 -0.00006 0.00025 -0.00040
Cl5 -0.00046 -0.00080 0.00027
Cl6 0.00910 0.00182 0.00501
Cl7 -0.00038 0.00023 0.00040
Cl8 0.00098 -0.00045 -0.00136
Cl9 0.00099 0.00058 -0.00034
Cl10 -0.00158 0.00182 -0.00261
Cl11 -0.05486 -0.00087 -0.00259
Cl12 0.00075 0.00119 -0.00043
Br1 -0.00064 0.00062 0.00040
Br2 -0.00198 -0.00021 -0.00073
Br3 0.00014 0.00101 -0.00091
Br4 0.00077 -0.00015 0.00004
Br5 0.00419 -0.00118 -0.00501
Br6 0.00057 -0.00019 0.00092
Br7 -0.00093 0.00057 0.00086
Br8 -0.00035 0.00208 -0.00130
Br9 0.00107 -0.00088 -0.00062
Br10 0.00310 -0.00743 0.00212
Br11 -0.00064 0.00039 0.00007
Br12 0.01211 0.00167 0.00384
Sr1 0.01412 0.00459 -0.00916
Sr2 0.00963 -0.00989 0.00394
Sr3 0.00044 -0.00004 -0.00053
Sr4 -0.00037 0.00070 -0.00012
Sr5 -0.00082 0.00011 0.00042
Sr6 -0.00214 -0.00071 -0.00046
Sr7 0.00063 0.00075 -0.00211
Sr8 0.00031 0.00065 0.00062
Ba1 0.00426 0.00025 0.00660
Ba2 -0.00023 -0.00190 -0.00036
Ba3 -0.00013 0.00073 0.00166
Ba4 0.00233 0.00394 0.00126

Cl11 moved by -0.01500 0.00000 -0.00001
Cl1 -0.00105 0.00142 0.00065
Cl2 0.00012 0.00044 -0.00038
Cl3 -0.00057 -0.00047 -0.00071
Cl4 0.00042 -0.00037 -0.00067
Cl5 -0.00052 -0.00070 0.00080
Cl6 -0.00943 -0.00277 -0.00469
Cl7 -0.00050 0.00049 -0.00019
Cl8 0.00113 0.00074 0.00052
Cl9 -0.00042 0.00000 -0.00018
Cl10 0.00084 -0.00404 0.00279
Cl11 0.05542 -0.00030 0.00388
Cl12 0.00019 0.00068 -0.00105
Br1 -0.00036 0.00069 0.00005
Br2 0.00130 -0.00006 0.00018
Br3 -0.00027 0.00093 -0.00124
Br4 0.00047 -0.00059 0.00166
Br5 -0.00390 0.00200 0.00236
Br6 0.00020 -0.00020 0.00058
Br7 0.00038 -0.00129 0.00020
Br8 -0.00001 -0.00057 0.00317
Br9 -0.00164 -0.00182 -0.00071
Br10 -0.00326 0.00335 0.00056
Br11 0.00066 0.00117 -0.00108
Br12 -0.01044 -0.00118 -0.00186
Sr1 -0.01280 0.00258 0.00477
Sr2 -0.01181 0.01178 -0.00245
Sr3 -0.00036 -0.00011 -0.00192
Sr4 0.00224 0.00259 0.00049
Sr5 0.00026 0.00024 0.00125
Sr6 0.00261 -0.00077 -0.00087
Sr7 -0.00151 -0.00026 -0.00147
Sr8 0.00148 0.00056 -0.00031
Ba1 -0.00247 -0.00199 -0.00399
Ba2 0.00019 -0.00129 0.00165
Ba3 -0.00068 0.00017 0.00021
Ba4 -0.00591 -0.01104 -0.00200

Cl11 moved by -0.00333 0.01462 0.00001
Cl1 -0.00067 0.00107 0.00076
Cl2 0.00033 0.00035 -0.00049
Cl3 -0.00075 -0.00084 -0.00105
Cl4 0.00022 0.00013 -0.00014
Cl5 -0.00058 -0.00030 0.00087
Cl6 -0.00019 -0.00226 -0.00026
Cl7 -0.00034 -0.00012 -0.00023
Cl8 0.00030 0.00311 -0.00042
Cl9 0.00114 0.00143 -0.00081
Cl10 0.00274 0.00475 -0.00775
Cl11 0.01325 -0.06599 -0.00214
Cl12 0.00152 0.00156 0.00067
Br1 -0.00043 0.00086 0.00022
Br2 0.00032 -0.00005 0.00468
Br3 0.00011 0.00114 -0.00061
Br4 0.00063 -0.00062 0.00093
Br5 -0.00277 0.00105 0.00161
Br6 0.00063 0.00009 0.00077
Br7 0.00190 0.00665 0.00274
Br8 0.00129 0.00216 -0.00285
Br9 -0.00130 -0.00127 -0.00092
Br10 -0.00582 0.00487 -0.00007
Br11 -0.00051 0.00248 -0.00040
Br12 0.00044 -0.00147 0.00094
Sr1 -0.00241 0.00705 -0.00070
Sr2 -0.01373 0.01814 -0.00412
Sr3 -0.00008 0.00084 0.00052
Sr4 0.00040 0.00065 -0.00004
Sr5 -0.00015 -0.00038 0.00103
Sr6 0.00073 0.00080 0.00010
Sr7 0.00012 -0.00155 -0.00125
Sr8 0.00058 -0.00239 -0.00029
Ba1 0.00087 0.00210 0.00481
Ba2 -0.00054 -0.00097 0.00012
Ba3 -0.00005 -0.00032 -0.00030
Ba4 0.00279 0.01725 0.00404

Cl11 moved by 0.00333 -0.01462 -0.00001
Cl1 -0.00025 0.00073 -0.00001
Cl2 0.00018 0.00072 -0.00034
Cl3 -0.00028 0.00012 0.00129
Cl4 0.00014 -0.00026 -0.00093
Cl5 -0.00040 -0.00120 0.00020
Cl6 -0.00050 0.00121 0.00038
Cl7 -0.00054 0.00085 0.00044
Cl8 0.00181 -0.00283 -0.00040
Cl9 -0.00058 -0.00085 0.00030
Cl10 -0.00337 -0.00688 0.00777
Cl11 -0.01068 0.06547 0.00347
Cl12 -0.00061 0.00031 -0.00219
Br1 -0.00057 0.00046 0.00023
Br2 -0.00099 -0.00020 -0.00529
Br3 -0.00025 0.00081 -0.00155
Br4 0.00061 -0.00013 0.00080
Br5 0.00308 -0.00028 -0.00430
Br6 0.00014 -0.00048 0.00074
Br7 -0.00238 -0.00718 -0.00161
Br8 -0.00169 -0.00066 0.00477
Br9 0.00069 -0.00145 -0.00041
Br10 0.00578 -0.00901 0.00276
Br11 0.00054 -0.00093 -0.00062
Br12 0.00158 0.00203 0.00115
Sr1 0.00268 0.00010 -0.00303
Sr2 0.01086 -0.01572 0.00538
Sr3 0.00015 -0.00099 -0.00298
Sr4 0.00147 0.00270 0.00040
Sr5 -0.00040 0.00076 0.00065
Sr6 -0.00024 -0.00234 -0.00142
Sr7 -0.00101 0.00203 -0.00236
Sr8 0.00121 0.00359 0.00062
Ba1 0.00094 -0.00388 -0.00218
Ba2 0.00052 -0.00224 0.00115
Ba3 -0.00076 0.00121 0.00218
Ba4 -0.00689 -0.02558 -0.00507

Cl11 moved by -0.00266 -0.00591 0.01353
Cl1 -0.00077 0.00169 0.00077
Cl2 0.00020 0.00052 0.00024
Cl3 -0.00011 -0.00037 0.00083
Cl4 -0.00021 0.00138 0.00040
Cl5 -0.00068 -0.00110 0.00143
Cl6 0.00088 0.00017 -0.00155
Cl7 0.00022 -0.00041 0.00064
Cl8 0.00120 -0.00079 -0.00124
Cl9 0.00007 -0.00010 -0.00066
Cl10 -0.00370 -0.01190 0.00973
Cl11 0.00728 0.02273 -0.05876
Cl12 0.00019 0.00094 -0.00107
Br1 -0.00115 -0.00019 0.00239
Br2 0.00030 0.00403 0.00856
Br3 0.00102 0.00162 -0.00012
Br4 0.00039 -0.00056 0.00206
Br5 -0.00286 0.00217 0.00023
Br6 0.00033 -0.00043 0.00111
Br7 -0.00048 -0.00101 -0.00102
Br8 -0.00250 -0.00353 0.00646
Br9 -0.00026 -0.00190 -0.00097
Br10 0.00184 -0.00377 0.00015
Br11 0.00037 0.00014 -0.00049
Br12 0.00046 0.00126 -0.00063
Sr1 -0.00866 0.00158 0.00605
Sr2 0.00449 -0.00758 0.00631
Sr3 0.00013 0.00064 -0.00504
Sr4 0.00137 0.00122 0.00088
Sr5 -0.00051 0.00085 -0.00046
Sr6 0.00101 -0.00059 -0.00013
Sr7 -0.00099 0.00104 -0.00190
Sr8 0.00133 0.00242 0.00109
Ba1 0.00440 0.00310 0.02551
Ba2 -0.00093 -0.00237 -0.00051
Ba3 0.00018 -0.00048 -0.00106
Ba4 -0.00384 -0.01042 0.00077

Cl11 moved by 0.00266 0.00591 -0.01353
Cl1 -0.00014 0.00010 -0.00001
Cl2 0.00031 0.00055 -0.00106
Cl3 -0.00091 -0.00034 -0.00056
Cl4 0.00056 -0.00147 -0.00146
Cl5 -0.00030 -0.00041 -0.00037
Cl6 -0.00153 -0.00120 0.00167
Cl7 -0.00109 0.00111 -0.00043
Cl8 0.00090 0.00108 0.00039
Cl9 0.00050 0.00069 0.00014
Cl10 0.00313 0.01006 -0.00986
Cl11 -0.00674 -0.02406 0.05875
Cl12 0.00075 0.00094 -0.00041
Br1 0.00015 0.00150 -0.00193
Br2 -0.00098 -0.00443 -0.00936
Br3 -0.00113 0.00034 -0.00202
Br4 0.00085 -0.00019 -0.00034
Br5 0.00315 -0.00137 -0.00294
Br6 0.00044 0.00003 0.00039
Br7 -0.00007 0.00030 0.00206
Br8 0.00205 0.00489 -0.00440
Br9 -0.00031 -0.00081 -0.00036
Br10 -0.00204 -0.00019 0.00248
Br11 -0.00036 0.00140 -0.00050
Br12 0.00160 -0.00070 0.00273
Sr1 0.00949 0.00554 -0.01000
Sr2 -0.00654 0.00908 -0.00459
Sr3 -0.00004 -0.00078 0.00257
Sr4 0.00050 0.00210 -0.00049
Sr5 -0.00005 -0.00048 0.00210
Sr6 -0.00052 -0.00092 -0.00115
Sr7 0.00008 -0.00055 -0.00165
Sr8 0.00046 -0.00124 -0.00081
Ba1 -0.00231 -0.00449 -0.02174
Ba2 0.00091 -0.00084 0.00176
Ba3 -0.00099 0.00138 0.00292
Ba4 0.00021 0.00338 -0.00153

Cl12 moved by 0.01500 0.00000 0.00001
Cl1 0.00828 -0.00448 0.00098
Cl2 0.00090 0.00044 -0.00066
Cl3 -0.00055 -0.00116 -0.00005
Cl4 0.00024 -0.00012 -0.00025
Cl5 -0.00040 -0.00069 0.00050
Cl6 -0.00030 -0.00062 -0.00016
Cl7 -0.00068 0.00030 -0.00029
Cl8 0.00105 -0.00047 0.00003
Cl9 -0.00070 0.00009 -0.00333
Cl10 0.00047 -0.00042 0.00023
Cl11 0.00089 0.00084 0.00049
Cl12 -0.05124 0.00201 -0.00654
Br1 0.00510 0.00535 0.00648
Br2 0.00234 0.00266 -0.00108
Br3 -0.00026 0.00202 -0.00483
Br4 0.00046 -0.00063 0.00094
Br5 0.00023 0.00030 -0.00131
Br6 0.00028 -0.00029 0.00087
Br7 -0.00004 0.00019 -0.00017
Br8 -0.00038 0.00096 0.00218
Br9 -0.00205 -0.00119 -0.00095
Br10 0.00119 -0.00223 0.00105
Br11 0.01092 -0.00194 0.00152
Br12 0.00036 -0.00031 0.00043
Sr1 -0.00080 0.00433 -0.00126
Sr2 -0.00065 0.00143 0.00048
Sr3 -0.00055 -0.00137 -0.00094
Sr4 0.00122 0.00110 0.00074
Sr5 0.00369 -0.00510 -0.00266
Sr6 0.00012 -0.00039 -0.00036
Sr7 -0.00085 0.00046 -0.00209
Sr8 0.01104 0.00334 -0.00433
Ba1 0.00155 -0.00086 0.00035
Ba2 0.00332 -0.00545 0.00254
Ba3 -0.00316 0.00025 0.00116
Ba4 0.00896 0.00169 0.01029

Cl12 moved by -0.01500 0.00000 -0.00001
Cl1 -0.00945 0.00644 -0.00024
Cl2 -0.00040 0.00062 -0.00016
Cl3 -0.00049 0.00046 0.00031
Cl4 0.00012 0.00001 -0.00080
Cl5 -0.00058 -0.00081 0.00057
Cl6 -0.00030 -0.00041 0.00032
Cl7 -0.00019 0.00041 0.00052
Cl8 0.00106 0.00074 -0.00087
Cl9 0.00129 0.00049 0.00279
Cl10 -0.00116 -0.00180 -0.00008
Cl11 0.00033 -0.00147 -0.00001
Cl12 0.05288 0.00011 0.00421
Br1 -0.00619 -0.00413 -0.00615
Br2 -0.00299 -0.00288 0.00045
Br3 0.00009 -0.00007 0.00271
Br4 0.00080 -0.00012 0.00078
Br5 0.00010 0.00047 -0.00141
Br6 0.00049 -0.00011 0.00064
Br7 -0.00049 -0.00089 0.00125
Br8 0.00000 0.00054 -0.00029
Br9 0.00148 -0.00146 -0.00041
Br10 -0.00140 -0.00173 0.00162
Br11 -0.01062 0.00339 -0.00247
Br12 0.00163 0.00086 0.00163
Sr1 0.00104 0.00278 -0.00245
Sr2 -0.00117 -0.00012 0.00122
Sr3 0.00064 0.00122 -0.00151
Sr4 0.00065 0.00222 -0.00037
Sr5 -0.00429 0.00539 0.00428
Sr6 0.00036 -0.00111 -0.00095
Sr7 -0.00005 0.00003 -0.00150
Sr8 -0.01017 -0.00254 0.00512
Ba1 0.00027 -0.00088 0.00231
Ba2 -0.00330 0.00221 -0.00124
Ba3 0.00236 0.00064 0.00075
Ba4 -0.01234 -0.00851 -0.01053

Cl12 moved by -0.00333 0.01462 0.00001
Cl1 -0.00746 0.00273 0.00016
Cl2 -0.00036 0.00060 0.00040
Cl3 -0.00111 0.00272 0.00036
Cl4 -0.00053 -0.00067 -0.00155
Cl5 -0.00047 -0.00073 0.00030
Cl6 -0.00032 0.00014 -0.00024
Cl7 -0.00014 0.00083 0.00177
Cl8 0.00097 -0.00050 -0.00064
Cl9 0.00033 -0.00134 0.00009
Cl10 -0.00016 -0.00016 0.00020
Cl11 0.00079 0.00009 0.00054
Cl12 0.01292 -0.06347 -0.00184
Br1 0.00348 0.00140 0.00387
Br2 0.00186 0.00180 -0.00073
Br3 0.00037 -0.00054 -0.00152
Br4 0.00023 0.00151 0.00087
Br5 0.00014 0.00045 -0.00121
Br6 0.00083 0.00058 -0.00061
Br7 -0.00018 -0.00032 0.00010
Br8 -0.00016 0.00095 0.00160
Br9 -0.00041 0.00984 -0.00675
Br10 0.00036 -0.00227 0.00166
Br11 -0.00557 0.00082 -0.00148
Br12 -0.00016 0.00440 0.00370
Sr1 -0.00020 0.00069 -0.00289
Sr2 -0.00017 -0.00108 0.00138
Sr3 -0.00016 -0.00198 -0.00120
Sr4 0.00079 0.00234 0.00167
Sr5 -0.00463 0.01602 0.00946
Sr6 0.00072 -0.00104 -0.00192
Sr7 -0.00025 -0.00025 -0.00153
Sr8 0.00228 0.00490 0.00015
Ba1 0.00074 -0.00018 0.00067
Ba2 -0.00412 0.01860 -0.00869
Ba3 -0.00015 0.00276 0.00141
Ba4 -0.00008 0.00036 0.00241

Cl12 moved by 0.00333 -0.01462 -0.00001
Cl1 0.00643 -0.00094 0.00059
Cl2 0.00090 0.00048 -0.00123
Cl3 0.00010 -0.00341 -0.00008
Cl4 0.00087 0.00055 0.00048
Cl5 -0.00052 -0.00078 0.00076
Cl6 -0.00029 -0.00117 0.00041
Cl7 -0.00075 -0.00011 -0.00159
Cl8 0.00114 0.00078 -0.00021
Cl9 0.00026 0.00191 -0.00071
Cl10 -0.00054 -0.00201 -0.00004
Cl11 0.00042 -0.00076 -0.00005
Cl12 -0.01206 0.06540 0.00178
Br1 -0.00448 -0.00004 -0.00340
Br2 -0.00250 -0.00207 0.00013
Br3 -0.00051 0.00247 -0.00057
Br4 0.00099 -0.00225 0.00085
Br5 0.00020 0.00032 -0.00151
Br6 -0.00005 -0.00096 0.00207
Br7 -0.00036 -0.00036 0.00095
Br8 -0.00021 0.00055 0.00027
Br9 -0.00018 -0.01285 0.00560
Br10 -0.00056 -0.00172 0.00099
Br11 0.00565 0.00075 0.00049
Br12 0.00213 -0.00376 -0.00155
Sr1 0.00047 0.00644 -0.00082
Sr2 -0.00169 0.00236 0.00031
Sr3 0.00022 0.00181 -0.00126
Sr4 0.00108 0.00096 -0.00129
Sr5 0.00447 -0.01676 -0.00864
Sr6 -0.00025 -0.00044 0.00062
Sr7 -0.00063 0.00074 -0.00203
Sr8 -0.00052 -0.00371 0.00015
Ba1 0.00110 -0.00156 0.00200
Ba2 0.00387 -0.02058 0.00922
Ba3 -0.00065 -0.00186 0.00045
Ba4 -0.00355 -0.00741 -0.00315

Cl12 moved by -0.00266 -0.00591 0.01353
Cl1 0.00012 0.00172 -0.00144
Cl2 0.00005 0.00081 -0.00006
Cl3 -0.00110 -0.00159 -0.00111
Cl4 0.00081 0.00007 0.00038
Cl5 -0.00063 -0.00107 0.00101
Cl6 -0.00047 -0.00047 0.00133
Cl7 -0.00034 0.00068 0.00078
Cl8 0.00135 -0.00025 0.00008
Cl9 -0.00156 0.00068 0.01003
Cl10 -0.00079 -0.00205 -0.00077
Cl11 0.00074 0.00058 0.00039
Cl12 0.00479 0.02364 -0.05192
Br1 0.00206 0.00301 0.00059
Br2 -0.00260 -0.00187 -0.00097
Br3 -0.00296 -0.00122 0.00881
Br4 0.00151 -0.00081 0.00055
Br5 0.00009 0.00037 -0.00071
Br6 -0.00007 -0.00095 0.00261
Br7 -0.00045 -0.00093 0.00158
Br8 -0.00008 0.00092 0.00187
Br9 0.00015 -0.01103 0.00255
Br10 0.00018 -0.00162 0.00179
Br11 -0.00061 0.00124 -0.00247
Br12 0.00104 0.00087 0.00039
Sr1 0.00104 0.00465 -0.00061
Sr2 -0.00178 0.00108 0.00136
Sr3 0.00010 0.00021 -0.00143
Sr4 0.00114 0.00364 -0.00322
Sr5 -0.00207 0.00356 0.00595
Sr6 0.00068 -0.00209 -0.00237
Sr7 -0.00068 0.00050 -0.00330
Sr8 -0.00678 -0.00301 0.00691
Ba1 0.00009 -0.00154 -0.00038
Ba2 0.00229 -0.01717 0.01071
Ba3 0.00087 0.00017 0.00122
Ba4 0.00385 -0.00073 0.00988

Cl12 moved by 0.00266 0.00591 -0.01353
Cl1 -0.00099 0.00003 0.00220
Cl2 0.00047 0.00026 -0.00075
Cl3 0.00008 0.00091 0.00138
Cl4 -0.00047 -0.00019 -0.00144
Cl5 -0.00035 -0.00043 0.00006
Cl6 -0.00013 -0.00057 -0.00118
Cl7 -0.00053 0.00004 -0.00054
Cl8 0.00076 0.00053 -0.00094
Cl9 0.00206 -0.00007 -0.01024
Cl10 0.00010 -0.00014 0.00093
Cl11 0.00048 -0.00123 0.00009
Cl12 -0.00330 -0.02241 0.05031
Br1 -0.00303 -0.00169 -0.00008
Br2 0.00195 0.00161 0.00037
Br3 0.00293 0.00323 -0.01128
Br4 -0.00027 0.00008 0.00117
Br5 0.00025 0.00040 -0.00202
Br6 0.00084 0.00056 -0.00110
Br7 -0.00009 0.00025 -0.00052
Br8 -0.00030 0.00058 0.00001
Br9 -0.00072 0.00809 -0.00384
Br10 -0.00038 -0.00235 0.00087
Br11 0.00055 0.00032 0.00146
Br12 0.00095 -0.00034 0.00168
Sr1 -0.00079 0.00248 -0.00309
Sr2 -0.00007 0.00021 0.00034
Sr3 -0.00003 -0.00038 -0.00103
Sr4 0.00071 -0.00032 0.00361
Sr5 0.00151 -0.00323 -0.00426
Sr6 -0.00020 0.00058 0.00106
Sr7 -0.00021 -0.00002 -0.00027
Sr8 0.00801 0.00402 -0.00639
Ba1 0.00175 -0.00018 0.00304
Ba2 -0.00251 0.01479 -0.00977
Ba3 -0.00170 0.00075 0.00064
Ba4 -0.00732 -0.00616 -0.01048

Br1 moved by 0.01500 0.00000 0.00001
Cl1 -0.00108 -0.00070 -0.00046
Cl2 0.00993 0.00229 0.00214
Cl3 0.00086 -0.00111 0.00020
Cl4 -0.00089 -0.00033 -0.00063
Cl5 -0.00058 -0.00116 0.00128
Cl6 -0.00021 -0.00053 -0.00001
Cl7 0.00358 -0.00194 -0.00385
Cl8 0.00114 0.00013 -0.00045
Cl9 0.00019 0.00033 -0.00008
Cl10 -0.00065 0.00155 -0.00329
Cl11 0.00047 -0.00028 -0.00049
Cl12 0.00615 0.00635 0.00560
Br1 -0.04126 -0.00176 0.00070
Br2 0.00027 -0.00027 -0.00103
Br3 0.00257 0.00249 -0.00179
Br4 0.00111 -0.00389 0.00127
Br5 0.00016 0.00032 -0.00069
Br6 0.00087 -0.00010 0.00095
Br7 -0.00034 -0.00020 0.00031
Br8 -0.00066 0.00113 0.00223
Br9 -0.00013 -0.00163 0.00015
Br10 -0.00014 -0.00206 0.00096
Br11 0.00260 0.00072 -0.00213
Br12 0.00097 0.00035 0.00118
Sr1 0.00079 0.00377 -0.00187
Sr2 -0.00149 0.00030 0.00095
Sr3 0.00415 0.00222 -0.00098
Sr4 0.00046 0.00132 0.00004
Sr5 0.00313 0.00000 0.00188
Sr6 -0.00097 -0.00117 -0.00150
Sr7 0.00016 0.00118 -0.00136
Sr8 0.00375 0.00061 0.00037
Ba1 0.00404 -0.00053 -0.00060
Ba2 -0.00010 -0.00265 0.00077
Ba3 0.00391 -0.00116 0.00113
Ba4 -0.00276 -0.00356 -0.00092

Br1 moved by -0.01500 0.00000 -0.00001
Cl1 0.00018 0.00245 0.00120
Cl2 -0.00965 -0.00128 -0.00307
Cl3 -0.00186 0.00038 0.00007
Cl4 0.00124 0.00017 -0.00042
Cl5 -0.00039 -0.00032 -0.00023
Cl6 -0.00040 -0.00050 0.00017
Cl7 -0.00441 0.00261 0.00399
Cl8 0.00097 0.00015 -0.00039
Cl9 0.00037 0.00025 -0.00044
Cl10 0.00000 -0.00372 0.00343
Cl11 0.00075 -0.00036 0.00097
Cl12 -0.00514 -0.00438 -0.00696
Br1 0.04006 0.00320 -0.00027
Br2 -0.00094 -0.00001 0.00043
Br3 -0.00266 -0.00051 -0.00038
Br4 0.00012 0.00313 0.00045
Br5 0.00018 0.00046 -0.00204
Br6 -0.00011 -0.00030 0.00055
Br7 -0.00019 -0.00049 0.00074
Br8 0.00029 0.00038 -0.00032
Br9 -0.00045 -0.00108 -0.00148
Br10 -0.00006 -0.00191 0.00169
Br11 -0.00262 0.00083 0.00118
Br12 0.00101 0.00020 0.00090
Sr1 -0.00053 0.00335 -0.00182
Sr2 -0.00037 0.00100 0.00075
Sr3 -0.00419 -0.00261 -0.00150
Sr4 0.00142 0.00200 0.00035
Sr5 -0.00296 0.00020 -0.00010
Sr6 0.00144 -0.00033 0.00021
Sr7 -0.00105 -0.00068 -0.00223
Sr8 -0.00195 0.00058 -0.00004
Ba1 -0.00221 -0.00120 0.00325
Ba2 0.00010 -0.00055 0.00051
Ba3 -0.00509 0.00237 0.00069
Ba4 -0.00088 -0.00349 0.00019

Br1 moved by -0.00333 0.01462 0.00001
Cl1 -0.00125 0.00623 0.00349
Cl2 -0.00075 -0.00126 -0.00035
Cl3 -0.00044 0.00007 -0.00031
Cl4 0.00029 0.00682 -0.00366
Cl5 -0.00070 0.00108 0.00061
Cl6 -0.00004 -0.00065 -0.00021
Cl7 -0.00316 0.00129 0.00312
Cl8 0.00096 0.00018 -0.00040
Cl9 0.00048 0.00046 0.00002
Cl10 0.00213 0.00206 -0.00565
Cl11 0.00060 -0.00014 -0.00043
Cl12 0.00383 0.00149 0.00208
Br1 0.00633 -0.03827 0.00224
Br2 -0.00063 0.00106 -0.00016
Br3 -0.00004 0.00101 -0.00148
Br4 -0.00288 0.00670 -0.00017
Br5 -0.00001 0.00032 -0.00208
Br6 0.00072 0.00029 0.00099
Br7 -0.00020 -0.00035 0.00021
Br8 0.00035 0.00134 0.00371
Br9 -0.00048 -0.00137 -0.00141
Br10 -0.00011 -0.00193 0.00175
Br11 -0.00103 0.00022 0.00031
Br12 0.00108 0.00046 0.00105
Sr1 0.00046 0.00183 -0.00111
Sr2 -0.00135 0.00086 0.00176
Sr3 0.00195 0.00604 -0.00124
Sr4 0.00099 0.00123 0.00068
Sr5 -0.00148 0.00302 0.00047
Sr6 0.00046 -0.00025 -0.00103
Sr7 -0.00025 -0.00168 -0.00223
Sr8 0.00000 0.00319 0.00016
Ba1 0.00062 0.00231 -0.00012
Ba2 -0.00066 -0.00440 0.00011
Ba3 -0.00402 0.00462 0.00045
Ba4 -0.00176 -0.00386 -0.00117

Br1 moved by 0.00333 -0.01462 -0.00001
Cl1 0.00031 -0.00434 -0.00264
Cl2 0.00131 0.00233 -0.00046
Cl3 -0.00059 -0.00077 0.00058
Cl4 0.00007 -0.00676 0.00250
Cl5 -0.00028 -0.00258 0.00044
Cl6 -0.00056 -0.00038 0.00037
Cl7 0.00233 -0.00057 -0.00293
Cl8 0.00115 0.00010 -0.00045
Cl9 0.00009 0.00012 -0.00055
Cl10 -0.00287 -0.00427 0.00588
Cl11 0.00061 -0.00051 0.00092
Cl12 -0.00291 0.00032 -0.00359
Br1 -0.00688 0.03981 -0.00178
Br2 -0.00005 -0.00134 -0.00044
Br3 -0.00010 0.00092 -0.00067
Br4 0.00423 -0.00766 0.00193
Br5 0.00035 0.00045 -0.00065
Br6 0.00004 -0.00068 0.00051
Br7 -0.00033 -0.00034 0.00085
Br8 -0.00073 0.00017 -0.00184
Br9 -0.00010 -0.00135 0.00007
Br10 -0.00010 -0.00205 0.00091
Br11 0.00105 0.00132 -0.00130
Br12 0.00090 0.00009 0.00103
Sr1 -0.00020 0.00528 -0.00261
Sr2 -0.00050 0.00044 -0.00006
Sr3 -0.00217 -0.00663 -0.00126
Sr4 0.00089 0.00209 -0.00029
Sr5 0.00110 -0.00269 0.00122
Sr6 0.00002 -0.00125 -0.00029
Sr7 -0.00064 0.00215 -0.00133
Sr8 0.00179 -0.00200 0.00018
Ba1 0.00120 -0.00406 0.00279
Ba2 0.00062 0.00121 0.00115
Ba3 0.00283 -0.00343 0.00138
Ba4 -0.00187 -0.00317 0.00046

Br1 moved by -0.00266 -0.00591 0.01353
Cl1 -0.00071 0.00242 0.00011
Cl2 0.00064 0.00125 -0.00196
Cl3 -0.00090 -0.00056 -0.00009
Cl4 0.00041 -0.00570 0.00076
Cl5 -0.00034 -0.00135 0.00008
Cl6 -0.00138 -0.00054 0.00135
Cl7 -0.00351 0.00260 0.00183
Cl8 0.00114 0.00029 0.00028
Cl9 0.00098 0.00080 0.00089
Cl10 -0.00459 -0.00989 0.00968
Cl11 0.00080 -0.00039 0.00290
Cl12 0.00328 0.00392 -0.00010
Br1 0.00812 0.01906 -0.03801
Br2 -0.00035 -0.00065 -0.00058
Br3 -0.00153 0.00009 -0.00122
Br4 0.00224 -0.00308 0.00009
Br5 0.00088 0.00001 -0.00063
Br6 -0.00003 -0.00020 0.00044
Br7 -0.00048 -0.00139 0.00216
Br8 0.00080 0.00290 0.00380
Br9 0.00038 -0.00183 0.00028
Br10 -0.00030 -0.00163 0.00222
Br11 -0.00191 0.00134 0.00022
Br12 0.00108 0.00023 0.00153
Sr1 -0.00045 0.00483 -0.00337
Sr2 -0.00009 0.00126 -0.00115
Sr3 -0.00154 -0.00275 0.00211
Sr4 0.00086 0.00245 -0.00098
Sr5 -0.00057 -0.00070 0.00466
Sr6 0.00028 -0.00127 -0.00146
Sr7 -0.00049 0.00018 -0.00219
Sr8 0.00044 -0.00096 0.00038
Ba1 -0.00168 -0.00457 0.01112
Ba2 0.00015 -0.00076 0.00250
Ba3 0.00032 -0.00103 0.00438
Ba4 -0.00197 -0.00436 -0.00204

Br1 moved by 0.00266 0.00591 -0.01353
Cl1 -0.00020 -0.00066 0.00062
Cl2 -0.00006 -0.00018 0.00116
Cl3 -0.00013 -0.00014 0.00034
Cl4 -0.00007 0.00570 -0.00185
Cl5 -0.00064 -0.00015 0.00100
Cl6 0.00080 -0.00049 -0.00121
Cl7 0.00267 -0.00191 -0.00161
Cl8 0.00097 -0.00001 -0.00112
Cl9 -0.00041 -0.00022 -0.00140
Cl10 0.00376 0.00742 -0.00924
Cl11 0.00040 -0.00028 -0.00245
Cl12 -0.00238 -0.00207 -0.00145
Br1 -0.00920 -0.01777 0.03889
Br2 -0.00032 0.00037 -0.00004
Br3 0.00143 0.00187 -0.00092
Br4 -0.00100 0.00234 0.00161
Br5 -0.00055 0.00077 -0.00210
Br6 0.00080 -0.00019 0.00107
Br7 -0.00006 0.00071 -0.00110
Br8 -0.00119 -0.00143 -0.00193
Br9 -0.00095 -0.00089 -0.00162
Br10 0.00010 -0.00234 0.00044
Br11 0.00190 0.00021 -0.00122
Br12 0.00090 0.00032 0.00054
Sr1 0.00069 0.00230 -0.00030
Sr2 -0.00174 0.00003 0.00287
Sr3 0.00154 0.00247 -0.00460
Sr4 0.00100 0.00086 0.00135
Sr5 0.00002 0.00107 -0.00300
Sr6 0.00020 -0.00022 0.00013
Sr7 -0.00040 0.00029 -0.00140
Sr8 0.00132 0.00222 0.00034
Ba1 0.00377 0.00313 -0.00941
Ba2 -0.00017 -0.00244 -0.00124
Ba3 -0.00115 0.00195 -0.00251
Ba4 -0.00167 -0.00267 0.00133

Br2 moved by 0.01500 0.00000 0.00001
Cl1 0.01104 -0.00322 0.00066
Cl2 -0.00035 -0.00014 -0.00047
Cl3 0.00354 -0.00655 0.00039
Cl4 0.00164 0.00069 0.00053
Cl5 -0.00092 -0.00044 -0.00273
Cl6 -0.00003 -0.00036 0.00096
Cl7 -0.00026 0.00061 0.00006
Cl8 0.00096 0.00058 -0.00076
Cl9 0.00045 0.00041 -0.00025
Cl10 -0.00082 0.00127 0.00073
Cl11 -0.00103 -0.00004 0.00072
Cl12 0.00312 0.00375 -0.00150
Br1 0.00010 0.00049 0.00026
Br2 -0.04399 0.00581 0.00413
Br3 0.00023 0.00242 0.00090
Br4 0.00412 0.00092 -0.00026
Br5 0.00012 0.00040 -0.00185
Br6 0.00044 -0.00064 0.00150
Br7 -0.00020 -0.00035 0.00078
Br8 -0.00025 0.00077 0.00064
Br9 0.00020 -0.00085 -0.00084
Br10 -0.00013 -0.00229 0.00175
Br11 -0.00062 0.00002 -0.00020
Br12 0.00304 -0.00007 -0.00038
Sr1 0.00031 0.00290 -0.00314
Sr2 -0.00023 0.00129 0.00163
Sr3 0.00278 -0.00004 -0.00087
Sr4 0.00146 0.00170 -0.00002
Sr5 -0.00087 -0.00045 0.00031
Sr6 0.00002 -0.00057 -0.00039
Sr7 -0.00092 0.00041 -0.00161
Sr8 -0.00020 0.00101 -0.00031
Ba1 0.00045 -0.00117 0.00092
Ba2 0.01023 -0.00181 0.00369
Ba3 0.00540 -0.00431 -0.00318
Ba4 0.00116 -0.00219 -0.00180

Br2 moved by -0.01500 0.00000 -0.00001
Cl1 -0.01168 0.00485 0.00014
Cl2 0.00087 0.00120 -0.00035
Cl3 -0.00462 0.00597 -0.00013
Cl4 -0.00131 -0.00082 -0.00163
Cl5 -0.00010 -0.00107 0.00383
Cl6 -0.00058 -0.00066 -0.00078
Cl7 -0.00062 0.00010 0.00016
Cl8 0.00115 -0.00030 -0.00008
Cl9 0.00013 0.00017 -0.00027
Cl10 0.00011 -0.00349 -0.00058
Cl11 0.00225 -0.00064 -0.00032
Cl12 -0.00221 -0.00193 0.00002
Br1 -0.00111 0.00082 0.00020
Br2 0.04384 -0.00589 -0.00444
Br3 -0.00035 -0.00048 -0.00305
Br4 -0.00284 -0.00161 0.00195
Br5 0.00021 0.00038 -0.00087
Br6 0.00033 0.00025 -0.00001
Br7 -0.00034 -0.00034 0.00027
Br8 -0.00013 0.00073 0.00125
Br9 -0.00077 -0.00186 -0.00050
Br10 -0.00008 -0.00169 0.00091
Br11 0.00063 0.00154 -0.00080
Br12 -0.00109 0.00062 0.00249
Sr1 0.00020 0.00433 -0.00039
Sr2 -0.00163 0.00000 0.00006
Sr3 -0.00271 -0.00010 -0.00160
Sr4 0.00040 0.00161 0.00039
Sr5 0.00031 0.00080 0.00135
Sr6 0.00046 -0.00093 -0.00093
Sr7 0.00005 0.00007 -0.00196
Sr8 0.00200 0.00021 0.00061
Ba1 0.00138 -0.00056 0.00176
Ba2 -0.01126 -0.00143 -0.00271
Ba3 -0.00612 0.00501 0.00489
Ba4 -0.00480 -0.00487 0.00110

Br2 moved by -0.00333 0.01462 0.00001
Cl1 -0.00636 0.00157 -0.00001
Cl2 0.00005 0.00229 -0.00048
Cl3 -0.00786 0.00777 -0.00008
Cl4 -0.00058 -0.00081 -0.00048
Cl5 0.00041 -0.00231 -0.00132
Cl6 -0.00025 -0.00043 0.00049
Cl7 -0.00045 0.00059 -0.00011
Cl8 0.00097 0.00082 -0.00094
Cl9 0.00093 0.00060 -0.00067
Cl10 0.00107 0.00645 0.00304
Cl11 0.00091 -0.00035 0.00471
Cl12 0.00256 0.00285 -0.00081
Br1 -0.00076 0.00186 0.00016
Br2 0.01497 -0.04102 -0.00498
Br3 0.00125 0.00162 0.00055
Br4 0.00189 -0.00005 0.00047
Br5 0.00015 0.00044 -0.00055
Br6 -0.00002 -0.00026 0.00006
Br7 -0.00032 -0.00021 0.00070
Br8 -0.00007 0.00077 -0.00015
Br9 -0.00028 -0.00097 -0.00036
Br10 -0.00047 -0.00206 0.00090
Br11 -0.00072 0.00509 -0.00188
Br12 0.00063 -0.00021 0.00166
Sr1 -0.00036 0.00608 -0.00260
Sr2 -0.00027 -0.00085 -0.00074
Sr3 -0.00019 0.00155 -0.00135
Sr4 0.00088 0.00195 0.00028
Sr5 0.00005 -0.00234 0.00078
Sr6 0.00028 -0.00081 -0.00043
Sr7 -0.00041 0.00031 -0.00101
Sr8 0.00088 -0.00137 0.00056
Ba1 0.00086 -0.00122 0.00075
Ba2 -0.00153 0.00180 -0.00034
Ba3 -0.00663 0.01040 0.00762
Ba4 -0.00122 0.00047 -0.00343

Br2 moved by 0.00333 -0.01462 -0.00001
Cl1 0.00553 0.00022 0.00077
Cl2 0.00045 -0.00122 -0.00035
Cl3 0.00662 -0.00827 0.00032
Cl4 0.00094 0.00071 -0.00058
Cl5 -0.00141 0.00080 0.00243
Cl6 -0.00035 -0.00060 -0.00034
Cl7 -0.00043 0.00012 0.00032
Cl8 0.00113 -0.00054 0.00009
Cl9 -0.00036 -0.00001 0.00015
Cl10 -0.00170 -0.00846 -0.00280
Cl11 0.00033 -0.00034 -0.00424
Cl12 -0.00165 -0.00098 -0.00067
Br1 -0.00023 -0.00054 0.00031
Br2 -0.01595 0.04068 0.00482
Br3 -0.00139 0.00034 -0.00271
Br4 -0.00064 -0.00071 0.00125
Br5 0.00019 0.00033 -0.00219
Br6 0.00079 -0.00014 0.00144
Br7 -0.00021 -0.00048 0.00037
Br8 -0.00031 0.00074 0.00202
Br9 -0.00030 -0.00174 -0.00098
Br10 0.00027 -0.00191 0.00176
Br11 0.00075 -0.00366 0.00093
Br12 0.00136 0.00076 0.00041
Sr1 0.00065 0.00107 -0.00109
Sr2 -0.00158 0.00217 0.00242
Sr3 0.00031 -0.00135 -0.00136
Sr4 0.00099 0.00136 0.00009
Sr5 -0.00059 0.00270 0.00089
Sr6 0.00021 -0.00069 -0.00087
Sr7 -0.00048 0.00018 -0.00257
Sr8 0.00090 0.00255 -0.00026
Ba1 0.00097 -0.00051 0.00194
Ba2 0.00153 -0.00503 0.00160
Ba3 0.00617 -0.00993 -0.00620
Ba4 -0.00248 -0.00760 0.00288

Br2 moved by -0.00266 -0.00591 0.01353
Cl1 0.00103 0.00117 -0.00145
Cl2 0.00100 0.00028 -0.00012
Cl3 0.00177 -0.00271 -0.00155
Cl4 -0.00027 0.00017 -0.00038
Cl5 -0.00400 -0.00129 0.01137
Cl6 -0.00018 -0.00015 0.00073
Cl7 -0.00030 0.00018 0.00064
Cl8 0.00121 -0.00137 0.00128
Cl9 -0.00082 -0.00045 0.00057
Cl10 -0.00047 -0.00275 -0.00181
Cl11 0.00052 0.00416 0.00924
Cl12 -0.00179 -0.00116 -0.00157
Br1 -0.00121 0.00020 -0.00015
Br2 0.00907 0.01124 -0.04102
Br3 0.00105 0.00218 -0.00018
Br4 -0.00162 -0.00141 0.00085
Br5 -0.00008 0.00055 -0.00048
Br6 0.00105 -0.00034 0.00169
Br7 -0.00011 -0.00028 0.00087
Br8 -0.00038 0.00048 0.00295
Br9 -0.00024 -0.00139 -0.00094
Br10 0.00062 -0.00226 0.00215
Br11 0.00076 -0.00195 -0.00064
Br12 -0.00053 0.00087 0.00149
Sr1 -0.00021 0.00189 0.00094
Sr2 -0.00052 -0.00005 0.00152
Sr3 -0.00041 -0.00020 0.00105
Sr4 0.00025 0.00126 -0.00193
Sr5 -0.00032 0.00166 0.00195
Sr6 0.00017 -0.00074 -0.00243
Sr7 0.00037 0.00096 -0.00375
Sr8 0.00106 0.00154 0.00051
Ba1 0.00064 -0.00130 -0.00067
Ba2 0.00064 -0.00356 0.00380
Ba3 -0.00340 0.00282 0.00682
Ba4 -0.00432 -0.00827 0.00866

Br2 moved by 0.00266 0.00591 -0.01353
Cl1 -0.00201 0.00065 0.00219
Cl2 -0.00050 0.00080 -0.00070
Cl3 -0.00276 0.00196 0.00183
Cl4 0.00063 -0.00028 -0.00067
Cl5 0.00313 -0.00019 -0.01063
Cl6 -0.00042 -0.00088 -0.00058
Cl7 -0.00057 0.00054 -0.00042
Cl8 0.00091 0.00162 -0.00212
Cl9 0.00136 0.00101 -0.00108
Cl10 -0.00023 0.00051 0.00196
Cl11 0.00070 -0.00470 -0.00857
Cl12 0.00271 0.00302 0.00006
Br1 0.00022 0.00113 0.00062
Br2 -0.00970 -0.01139 0.03999
Br3 -0.00117 -0.00023 -0.00195
Br4 0.00289 0.00068 0.00088
Br5 0.00042 0.00022 -0.00223
Br6 -0.00029 -0.00006 -0.00019
Br7 -0.00043 -0.00041 0.00018
Br8 0.00001 0.00103 -0.00106
Br9 -0.00034 -0.00133 -0.00040
Br10 -0.00081 -0.00171 0.00051
Br11 -0.00074 0.00347 -0.00036
Br12 0.00249 -0.00031 0.00059
Sr1 0.00050 0.00525 -0.00459
Sr2 -0.00133 0.00136 0.00020
Sr3 0.00052 0.00046 -0.00378
Sr4 0.00163 0.00208 0.00231
Sr5 -0.00023 -0.00129 -0.00030
Sr6 0.00032 -0.00078 0.00111
Sr7 -0.00128 -0.00047 0.00015
Sr8 0.00074 -0.00035 -0.00018
Ba1 0.00118 -0.00045 0.00332
Ba2 -0.00061 0.00035 -0.00251
Ba3 0.00264 -0.00204 -0.00499
Ba4 0.00043 0.00074 -0.00858

Br3 moved by 0.01500 0.00000 0.00001
Cl1 0.00087 0.00164 0.00143
Cl2 0.00384 -0.00528 -0.00010
Cl3 -0.00109 -0.00096 0.00011
Cl4 0.00936 -0.00282 -0.00067
Cl5 0.00308 0.00325 -0.00023
Cl6 -0.00155 -0.00046 0.00008
Cl7 -0.00090 0.00215 0.00051
Cl8 0.00126 0.00029 -0.00051
Cl9 0.00015 0.00060 -0.00051
Cl10 -0.00019 -0.00086 0.00014
Cl11 0.00082 -0.00010 0.00156
Cl12 0.00031 0.00135 -0.00387
Br1 0.00211 0.00127 -0.00061
Br2 -0.00005 0.00128 0.00161
Br3 -0.05018 0.00296 -0.00333
Br4 0.00123 -0.00053 0.00091
Br5 0.00315 -0.00032 -0.00329
Br6 -0.00024 -0.00135 0.00105
Br7 -0.00016 -0.00078 0.00112
Br8 0.00039 0.00159 0.00068
Br9 -0.00037 -0.00132 -0.00087
Br10 -0.00007 -0.00200 0.00156
Br11 0.00002 0.00034 0.00022
Br12 0.00096 0.00028 0.00057
Sr1 -0.00019 0.00326 -0.00230
Sr2 -0.00122 0.00085 0.00110
Sr3 -0.00041 -0.00070 -0.00172
Sr4 0.00414 0.00230 -0.00010
Sr5 0.00230 -0.00008 0.00132
Sr6 0.00085 0.00001 0.00010
Sr7 -0.00164 0.00053 -0.00209
Sr8 0.00039 0.00077 0.00017
Ba1 0.00667 0.00125 0.00398
Ba2 0.00507 -0.00497 -0.00251
Ba3 0.01262 0.00013 0.00515
Ba4 -0.00131 -0.00358 -0.00062

Br3 moved by -0.01500 0.00000 -0.00001
Cl1 -0.00176 0.00016 -0.00064
Cl2 -0.00328 0.00624 -0.00071
Cl3 0.00006 0.00026 0.00015
Cl4 -0.00924 0.00284 -0.00043
Cl5 -0.00403 -0.00468 0.00127
Cl6 0.00095 -0.00053 0.00015
Cl7 0.00005 -0.00141 -0.00028
Cl8 0.00084 -0.00001 -0.00033
Cl9 0.00042 -0.00002 -0.00001
Cl10 -0.00050 -0.00134 0.00002
Cl11 0.00041 -0.00055 -0.00110
Cl12 0.00066 0.00052 0.00235
Br1 -0.00313 0.00001 0.00109
Br2 -0.00063 -0.00156 -0.00221
Br3 0.04956 -0.00107 0.00100
Br4 0.00002 -0.00022 0.00081
Br5 -0.00277 0.00109 0.00052
Br6 0.00102 0.00093 0.00046
Br7 -0.00037 0.00010 -0.00006
Br8 -0.00078 -0.00010 0.00120
Br9 -0.00021 -0.00139 -0.00046
Br10 -0.00013 -0.00197 0.00111
Br11 -0.00001 0.00120 -0.00121
Br12 0.00102 0.00027 0.00151
Sr1 0.00044 0.00386 -0.00141
Sr2 -0.00062 0.00044 0.00061
Sr3 0.00049 0.00055 -0.00074
Sr4 -0.00225 0.00105 0.00043
Sr5 -0.00286 0.00041 0.00036
Sr6 -0.00035 -0.00151 -0.00142
Sr7 0.00073 -0.00006 -0.00148
Sr8 0.00139 0.00042 0.00013
Ba1 -0.00528 -0.00320 -0.00162
Ba2 -0.00518 0.00194 0.00395
Ba3 -0.01236 0.00079 -0.00293
Ba4 -0.00232 -0.00346 -0.00009

Br3 moved by -0.00333 0.01462 0.00001
Cl1 -0.00111 0.00019 0.00037
Cl2 -0.00613 0.00793 -0.00070
Cl3 -0.00065 0.00117 0.00013
Cl4 -0.00466 0.00021 -0.00077
Cl5 0.00243 0.00179 0.00038
Cl6 -0.00001 -0.00049 0.00395
Cl7 0.00067 0.00669 0.00243
Cl8 0.00150 0.00028 -0.00079
Cl9 0.00023 0.00083 -0.00081
Cl10 -0.00037 -0.00086 -0.00006
Cl11 0.00060 -0.00020 0.00072
Cl12 0.00153 -0.00042 -0.00283
Br1 0.00038 0.00090 -0.00009
Br2 0.00102 0.00050 0.00128
Br3 0.01309 -0.03440 -0.00845
Br4 0.00040 0.00065 0.00080
Br5 -0.00027 -0.00005 -0.00059
Br6 -0.00072 0.00612 -0.00091
Br7 -0.00073 -0.00040 -0.00001
Br8 -0.00021 0.00114 0.00115
Br9 -0.00022 -0.00134 -0.00140
Br10 -0.00016 -0.00183 0.00145
Br11 -0.00031 0.00076 -0.00110
Br12 0.00096 0.00032 0.00182
Sr1 0.00000 0.00321 -0.00247
Sr2 -0.00084 0.00064 0.00095
Sr3 0.00026 -0.00251 -0.00139
Sr4 0.00065 0.00460 -0.00076
Sr5 -0.00074 -0.00129 0.00265
Sr6 0.00086 -0.00250 -0.00203
Sr7 -0.00038 -0.00151 -0.00133
Sr8 0.00086 0.00061 0.00093
Ba1 0.00188 0.00207 0.00164
Ba2 -0.00537 0.00682 0.00632
Ba3 -0.00258 0.00362 -0.00025
Ba4 -0.00186 -0.00323 -0.00023

Br3 moved by 0.00333 -0.01462 -0.00001
Cl1 0.00019 0.00159 0.00038
Cl2 0.00685 -0.00706 -0.00010
Cl3 -0.00036 -0.00187 0.00014
Cl4 0.00495 -0.00033 -0.00029
Cl5 -0.00337 -0.00327 0.00067
Cl6 -0.00061 -0.00049 -0.00378
Cl7 -0.00160 -0.00613 -0.00227
Cl8 0.00061 -0.00001 -0.00005
Cl9 0.00034 -0.00026 0.00029
Cl10 -0.00033 -0.00133 0.00023
Cl11 0.00061 -0.00045 -0.00023
Cl12 -0.00058 0.00231 0.00130
Br1 -0.00139 0.00042 0.00055
Br2 -0.00168 -0.00079 -0.00188
Br3 -0.01300 0.03620 0.00598
Br4 0.00084 -0.00140 0.00092
Br5 0.00060 0.00083 -0.00213
Br6 0.00145 -0.00634 0.00236
Br7 0.00020 -0.00029 0.00107
Br8 -0.00016 0.00037 0.00073
Br9 -0.00036 -0.00137 0.00007
Br10 -0.00004 -0.00214 0.00121
Br11 0.00034 0.00079 0.00011
Br12 0.00102 0.00023 0.00027
Sr1 0.00026 0.00391 -0.00125
Sr2 -0.00101 0.00066 0.00073
Sr3 -0.00020 0.00236 -0.00108
Sr4 0.00127 -0.00119 0.00099
Sr5 0.00016 0.00146 -0.00086
Sr6 -0.00037 0.00097 0.00074
Sr7 -0.00050 0.00201 -0.00224
Sr8 0.00093 0.00058 -0.00063
Ba1 -0.00005 -0.00379 0.00105
Ba2 0.00506 -0.00968 -0.00465
Ba3 0.00174 -0.00270 0.00214
Ba4 -0.00179 -0.00381 -0.00049

Br3 moved by -0.00266 -0.00591 0.01353
Cl1 -0.00086 0.00112 0.00063
Cl2 0.00256 -0.00199 -0.00204
Cl3 0.00016 -0.00050 0.00039
Cl4 0.00084 0.00045 -0.00225
Cl5 -0.00366 -0.00368 -0.00035
Cl6 -0.00011 0.00365 0.00828
Cl7 -0.00053 -0.00128 -0.00172
Cl8 0.00027 -0.00046 0.00033
Cl9 0.00042 -0.00092 0.00126
Cl10 -0.00022 -0.00123 0.00062
Cl11 0.00070 0.00003 0.00088
Cl12 -0.00338 0.00015 0.00992
Br1 -0.00221 -0.00013 0.00009
Br2 0.00082 0.00113 0.00061
Br3 0.00605 0.00747 -0.03431
Br4 -0.00006 -0.00070 0.00046
Br5 -0.00171 0.00105 -0.00059
Br6 0.00135 -0.00412 0.00064
Br7 0.00056 -0.00074 0.00157
Br8 -0.00006 0.00087 0.00077
Br9 -0.00046 -0.00174 0.00100
Br10 0.00011 -0.00189 0.00167
Br11 0.00057 0.00061 0.00039
Br12 0.00070 0.00049 0.00197
Sr1 -0.00020 0.00313 -0.00395
Sr2 -0.00104 0.00072 -0.00095
Sr3 0.00001 0.00133 0.00003
Sr4 0.00013 0.00016 0.00401
Sr5 -0.00052 0.00309 0.00123
Sr6 0.00060 -0.00145 -0.00011
Sr7 -0.00028 0.00108 -0.00144
Sr8 0.00183 0.00138 -0.00184
Ba1 0.00201 -0.00164 0.00512
Ba2 -0.00257 -0.00009 0.00603
Ba3 0.00071 -0.00137 0.00424
Ba4 -0.00255 -0.00398 -0.00260

Br3 moved by 0.00266 0.00591 -0.01353
Cl1 -0.00006 0.00066 0.00011
Cl2 -0.00206 0.00309 0.00120
Cl3 -0.00117 -0.00021 -0.00014
Cl4 -0.00044 -0.00059 0.00119
Cl5 0.00271 0.00220 0.00143
Cl6 -0.00050 -0.00477 -0.00829
Cl7 -0.00034 0.00203 0.00194
Cl8 0.00186 0.00074 -0.00117
Cl9 0.00013 0.00152 -0.00177
Cl10 -0.00047 -0.00096 -0.00046
Cl11 0.00051 -0.00068 -0.00040
Cl12 0.00420 0.00171 -0.01110
Br1 0.00118 0.00144 0.00038
Br2 -0.00150 -0.00141 -0.00124
Br3 -0.00621 -0.00578 0.03252
Br4 0.00131 -0.00005 0.00126
Br5 0.00209 -0.00029 -0.00214
Br6 -0.00060 0.00376 0.00088
Br7 -0.00111 0.00005 -0.00051
Br8 -0.00032 0.00063 0.00112
Br9 -0.00012 -0.00097 -0.00234
Br10 -0.00031 -0.00209 0.00099
Br11 -0.00055 0.00094 -0.00139
Br12 0.00128 0.00006 0.00009
Sr1 0.00046 0.00400 0.00026
Sr2 -0.00081 0.00059 0.00266
Sr3 0.00007 -0.00148 -0.00249
Sr4 0.00195 0.00357 -0.00430
Sr5 -0.00005 -0.00297 0.00061
Sr6 -0.00012 -0.00006 -0.00123
Sr7 -0.00062 -0.00059 -0.00216
Sr8 -0.00002 -0.00019 0.00216
Ba1 -0.00019 -0.00010 -0.00246
Ba2 0.00249 -0.00300 -0.00469
Ba3 -0.00157 0.00227 -0.00239
Ba4 -0.00111 -0.00308 0.00189

Br4 moved by 0.01500 0.00000 0.00001
Cl1 -0.00163 0.00072 0.00020
Cl2 0.00160 -0.00022 -0.00038
Cl3 0.00917 0.00137 0.00254
Cl4 -0.00058 -0.00176 -0.00144
Cl5 0.00369 0.00327 0.00549
Cl6 -0.00048 -0.00049 -0.00041
Cl7 -0.00047 0.00289 -0.00325
Cl8 0.00096 0.00021 -0.00020
Cl9 0.00037 0.00031 -0.00030
Cl10 0.00459 -0.00415 -0.00477
Cl11 0.00076 -0.00028 0.00004
Cl12 0.00029 0.00049 0.00002
Br1 0.00001 -0.00287 0.00058
Br2 0.00312 0.00193 -0.00119
Br3 0.00054 0.00088 -0.00176
Br4 -0.04141 -0.00065 0.00202
Br5 0.00014 0.00048 -0.00122
Br6 0.00248 -0.00023 -0.00054
Br7 -0.00037 -0.00041 0.00015
Br8 -0.00005 0.00045 0.00175
Br9 -0.00074 -0.00078 0.00090
Br10 -0.00020 -0.00195 0.00115
Br11 0.00053 0.00087 -0.00028
Br12 0.00113 0.00013 0.00181
Sr1 0.00347 0.00362 -0.00270
Sr2 -0.00227 0.00022 0.00003
Sr3 0.00383 -0.00039 -0.00003
Sr4 0.00006 0.00156 -0.00046
Sr5 0.00415 0.00294 0.00104
Sr6 -0.00037 -0.00099 -0.00062
Sr7 0.00227 0.00031 -0.00159
Sr8 0.00158 0.00159 0.00064
Ba1 0.00160 -0.00067 0.00134
Ba2 0.00506 -0.00390 0.00097
Ba3 -0.00048 -0.00061 0.00093
Ba4 -0.00235 -0.00390 -0.00046

Br4 moved by -0.01500 0.00000 -0.00001
Cl1 0.00072 0.00113 0.00054
Cl2 -0.00111 0.00131 -0.00045
Cl3 -0.00996 -0.00202 -0.00218
Cl4 0.00092 0.00169 0.00040
Cl5 -0.00472 -0.00483 -0.00452
Cl6 -0.00012 -0.00054 0.00056
Cl7 -0.00044 -0.00219 0.00348
Cl8 0.00115 0.00006 -0.00065
Cl9 0.00020 0.00026 -0.00022
Cl10 -0.00535 0.00202 0.00504
Cl11 0.00046 -0.00037 0.00044
Cl12 0.00064 0.00136 -0.00150
Br1 -0.00099 0.00420 -0.00011
Br2 -0.00384 -0.00226 0.00061
Br3 -0.00067 0.00106 -0.00040
Br4 0.04290 -0.00027 -0.00030
Br5 0.00019 0.00029 -0.00151
Br6 -0.00170 -0.00017 0.00201
Br7 -0.00017 -0.00027 0.00092
Br8 -0.00032 0.00105 0.00013
Br9 0.00015 -0.00195 -0.00227
Br10 0.00000 -0.00202 0.00151
Br11 -0.00051 0.00068 -0.00072
Br12 0.00085 0.00042 0.00027
Sr1 -0.00322 0.00350 -0.00096
Sr2 0.00043 0.00107 0.00165
Sr3 -0.00453 0.00041 -0.00258
Sr4 0.00181 0.00177 0.00085
Sr5 -0.00458 -0.00232 0.00063
Sr6 0.00086 -0.00051 -0.00069
Sr7 -0.00316 0.00017 -0.00202
Sr8 0.00021 -0.00040 -0.00033
Ba1 0.00023 -0.00106 0.00133
Ba2 -0.00469 0.00037 0.00035
Ba3 -0.00035 0.00150 0.00094
Ba4 -0.00129 -0.00314 -0.00027

Br4 moved by -0.00333 0.01462 0.00001
Cl1 -0.00037 0.00907 -0.00317
Cl2 0.00037 0.00092 -0.00085
Cl3 -0.00149 -0.00207 0.00021
Cl4 -0.00078 0.00606 0.00323
Cl5 0.00184 -0.00037 0.00264
Cl6 -0.00031 -0.00048 -0.00039
Cl7 0.00190 0.00307 -0.00509
Cl8 0.00124 0.00034 -0.00016
Cl9 0.00020 0.00038 -0.00022
Cl10 -0.00381 0.00017 0.00367
Cl11 0.00079 -0.00053 0.00004
Cl12 0.00025 0.00285 -0.00064
Br1 -0.00409 0.00795 -0.00068
Br2 0.00013 0.00002 -0.00072
Br3 -0.00034 0.00199 -0.00087
Br4 0.00955 -0.04244 0.00146
Br5 0.00023 0.00055 -0.00135
Br6 -0.00041 -0.00072 0.00141
Br7 -0.00029 -0.00027 0.00091
Br8 -0.00033 0.00079 0.00024
Br9 0.00035 -0.00064 0.00231
Br10 -0.00003 -0.00198 0.00091
Br11 0.00035 0.00126 -0.00028
Br12 0.00071 0.00026 0.00023
Sr1 -0.00059 0.00658 -0.00219
Sr2 -0.00066 0.00118 0.00052
Sr3 -0.00211 0.00290 -0.00188
Sr4 0.00097 0.00135 -0.00062
Sr5 0.00235 0.00730 0.00068
Sr6 -0.00016 -0.00058 0.00029
Sr7 -0.00121 0.00268 -0.00203
Sr8 0.00111 -0.00141 -0.00029
Ba1 0.00124 -0.00254 0.00202
Ba2 -0.00375 0.00267 0.00008
Ba3 -0.00109 -0.00230 0.00041
Ba4 -0.00177 -0.00401 0.00017

Br4 moved by 0.00333 -0.01462 -0.00001
Cl1 -0.00055 -0.00749 0.00405
Cl2 0.00015 0.00013 0.00002
Cl3 0.00042 0.00137 0.00004
Cl4 0.00117 -0.00631 -0.00441
Cl5 -0.00280 -0.00109 -0.00156
Cl6 -0.00029 -0.00054 0.00054
Cl7 -0.00274 -0.00235 0.00525
Cl8 0.00087 -0.00006 -0.00068
Cl9 0.00037 0.00020 -0.00029
Cl10 0.00308 -0.00237 -0.00347
Cl11 0.00043 -0.00012 0.00044
Cl12 0.00068 -0.00098 -0.00084
Br1 0.00298 -0.00642 0.00111
Br2 -0.00079 -0.00028 0.00011
Br3 0.00022 -0.00004 -0.00128
Br4 -0.00879 0.04158 0.00025
Br5 0.00011 0.00023 -0.00138
Br6 0.00118 0.00033 0.00009
Br7 -0.00025 -0.00041 0.00015
Br8 -0.00005 0.00070 0.00165
Br9 -0.00092 -0.00208 -0.00363
Br10 -0.00018 -0.00199 0.00175
Br11 -0.00033 0.00028 -0.00071
Br12 0.00127 0.00029 0.00185
Sr1 0.00085 0.00055 -0.00149
Sr2 -0.00119 0.00011 0.00118
Sr3 0.00202 -0.00302 -0.00062
Sr4 0.00089 0.00196 0.00100
Sr5 -0.00260 -0.00650 0.00101
Sr6 0.00064 -0.00092 -0.00160
Sr7 0.00033 -0.00219 -0.00158
Sr8 0.00069 0.00262 0.00058
Ba1 0.00059 0.00081 0.00067
Ba2 0.00412 -0.00617 0.00124
Ba3 0.00029 0.00319 0.00147
Ba4 -0.00188 -0.00303 -0.00089

Br4 moved by -0.00266 -0.00591 0.01353
Cl1 -0.00020 -0.00663 0.00224
Cl2 -0.00015 0.00029 -0.00063
Cl3 -0.00037 0.00030 -0.00146
Cl4 -0.00008 0.00190 -0.00082
Cl5 0.00191 0.00181 0.00145
Cl6 -0.00014 -0.00057 0.00228
Cl7 -0.00472 -0.00762 0.00905
Cl8 0.00176 0.00069 0.00070
Cl9 0.00034 0.00051 0.00050
Cl10 -0.00454 0.00188 0.00255
Cl11 -0.00025 -0.00036 0.00139
Cl12 0.00067 0.00030 -0.00128
Br1 0.00116 -0.00219 -0.00057
Br2 -0.00247 -0.00136 -0.00037
Br3 -0.00006 0.00054 -0.00138
Br4 0.00928 0.01746 -0.03211
Br5 0.00030 0.00034 -0.00085
Br6 -0.00109 0.00035 0.00126
Br7 -0.00050 -0.00005 0.00146
Br8 0.00047 0.00030 0.00193
Br9 0.00089 0.00130 0.00269
Br10 -0.00029 -0.00270 0.00283
Br11 -0.00046 0.00079 -0.00087
Br12 0.00181 -0.00021 0.00198
Sr1 -0.00120 0.00105 0.00417
Sr2 -0.00088 0.00020 0.00002
Sr3 -0.00020 -0.00104 0.00261
Sr4 0.00079 0.00090 -0.00161
Sr5 -0.00193 -0.00260 0.00446
Sr6 0.00116 -0.00021 -0.00272
Sr7 -0.00069 -0.00183 -0.00386
Sr8 0.00082 0.00055 -0.00026
Ba1 0.00036 0.00045 -0.00025
Ba2 0.00074 -0.00308 0.00417
Ba3 -0.00029 0.00131 0.00292
Ba4 -0.00194 -0.00279 -0.00161

Br4 moved by 0.00266 0.00591 -0.01353
Cl1 -0.00070 0.00826 -0.00145
Cl2 0.00067 0.00076 -0.00018
Cl3 -0.00071 -0.00101 0.00170
Cl4 0.00043 -0.00198 -0.00021
Cl5 -0.00286 -0.00330 -0.00034
Cl6 -0.00045 -0.00044 -0.00210
Cl7 0.00398 0.00859 -0.00910
Cl8 0.00034 -0.00042 -0.00155
Cl9 0.00023 0.00007 -0.00102
Cl10 0.00380 -0.00404 -0.00238
Cl11 0.00144 -0.00028 -0.00090
Cl12 0.00026 0.00157 -0.00022
Br1 -0.00216 0.00350 0.00105
Br2 0.00175 0.00106 -0.00025
Br3 -0.00006 0.00141 -0.00076
Br4 -0.00798 -0.01822 0.03339
Br5 0.00003 0.00044 -0.00187
Br6 0.00187 -0.00075 0.00024
Br7 -0.00003 -0.00064 -0.00040
Br8 -0.00086 0.00121 -0.00005
Br9 -0.00145 -0.00398 -0.00401
Br10 0.00009 -0.00128 -0.00017
Br11 0.00048 0.00075 -0.00013
Br12 0.00019 0.00075 0.00010
Sr1 0.00123 0.00583 -0.00702
Sr2 -0.00096 0.00109 0.00170
Sr3 0.00029 0.00088 -0.00507
Sr4 0.00107 0.00241 0.00198
Sr5 0.00146 0.00311 -0.00277
Sr6 -0.00069 -0.00128 0.00140
Sr7 -0.00018 0.00227 -0.00005
Sr8 0.00097 0.00066 0.00058
Ba1 0.00149 -0.00219 0.00290
Ba2 -0.00075 -0.00014 -0.00290
Ba3 -0.00052 -0.00042 -0.00103
Ba4 -0.00170 -0.00424 0.00090

Br5 moved by 0.01500 0.00000 0.00001
Cl1 -0.00059 0.00090 0.00042
Cl2 0.00003 0.00259 -0.00303
Cl3 -0.00065 -0.00030 -0.00038
Cl4 0.00340 0.00333 0.00347
Cl5 -0.00109 -0.00253 -0.00037
Cl6 0.01423 0.00241 0.00403
Cl7 0.00089 -0.00072 0.00025
Cl8 -0.00066 0.00005 -0.00069
Cl9 0.00026 0.00004 0.00031
Cl10 -0.00017 -0.00108 -0.00008
Cl11 0.00467 -0.00242 -0.00324
Cl12 0.00053 0.00092 -0.00083
Br1 -0.00051 0.00047 0.00095
Br2 -0.00038 -0.00018 -0.00061
Br3 0.00288 0.00121 -0.00247
Br4 0.00060 -0.00032 0.00103
Br5 -0.04506 -0.00169 -0.00392
Br6 0.00092 -0.00019 0.00028
Br7 0.00180 0.00084 -0.00002
Br8 0.00042 -0.00223 0.00135
Br9 -0.00015 -0.00148 0.00010
Br10 0.00036 -0.00183 0.00150
Br11 -0.00005 0.00091 -0.00070
Br12 0.00047 0.00090 0.00252
Sr1 -0.00108 0.00318 -0.00287
Sr2 0.00226 0.00052 0.00036
Sr3 0.00061 0.00014 -0.00121
Sr4 0.00206 0.00253 -0.00006
Sr5 -0.00082 -0.00008 0.00075
Sr6 0.00357 0.00074 -0.00059
Sr7 -0.00040 -0.00038 -0.00162
Sr8 0.00045 0.00025 0.00008
Ba1 0.01102 -0.00289 0.00395
Ba2 -0.00073 -0.00156 0.00016
Ba3 0.00222 0.00053 0.00109
Ba4 -0.00130 -0.00259 0.00012

Br5 moved by -0.01500 0.00000 -0.00001
Cl1 -0.00032 0.00088 0.00033
Cl2 0.00052 -0.00151 0.00219
Cl3 -0.00037 -0.00040 0.00065
Cl4 -0.00300 -0.00338 -0.00445
Cl5 0.00012 0.00101 0.00142
Cl6 -0.01524 -0.00353 -0.00404
Cl7 -0.00175 0.00140 -0.00003
Cl8 0.00276 0.00014 -0.00012
Cl9 0.00032 0.00056 -0.00083
Cl10 -0.00053 -0.00111 0.00024
Cl11 -0.00341 0.00173 0.00365
Cl12 0.00041 0.00095 -0.00066
Br1 -0.00050 0.00085 -0.00047
Br2 -0.00029 -0.00011 -0.00001
Br3 -0.00304 0.00075 0.00038
Br4 0.00065 -0.00043 0.00069
Br5 0.04510 0.00277 0.00121
Br6 -0.00015 -0.00020 0.00123
Br7 -0.00231 -0.00150 0.00106
Br8 -0.00082 0.00371 0.00053
Br9 -0.00042 -0.00123 -0.00144
Br10 -0.00056 -0.00215 0.00117
Br11 0.00007 0.00064 -0.00030
Br12 0.00153 -0.00033 -0.00041
Sr1 0.00132 0.00395 -0.00080
Sr2 -0.00409 0.00079 0.00128
Sr3 -0.00053 -0.00029 -0.00124
Sr4 -0.00048 0.00102 0.00040
Sr5 0.00025 0.00045 0.00090
Sr6 -0.00320 -0.00245 -0.00073
Sr7 -0.00047 0.00087 -0.00196
Sr8 0.00134 0.00093 0.00023
Ba1 -0.00824 0.00096 -0.00109
Ba2 0.00071 -0.00166 0.00110
Ba3 -0.00303 0.00037 0.00078
Ba4 -0.00233 -0.00444 -0.00084

Br5 moved by -0.00333 0.01462 0.00001
Cl1 -0.00020 0.00113 0.00068
Cl2 0.00204 0.00278 -0.00481
Cl3 -0.00051 -0.00025 -0.00038
Cl4 0.00280 0.00059 0.00173
Cl5 -0.00095 0.00440 0.00348
Cl6 -0.00191 -0.00287 0.00021
Cl7 -0.00035 0.00089 -0.00029
Cl8 0.00199 0.01249 -0.00547
Cl9 -0.00001 0.00194 -0.00023
Cl10 -0.00022 -0.00126 -0.00011
Cl11 -0.00183 0.00046 0.00274
Cl12 0.00037 0.00099 -0.00074
Br1 -0.00057 0.00062 -0.00039
Br2 -0.00032 -0.00008 -0.00004
Br3 -0.00141 0.00032 -0.00043
Br4 0.00072 -0.00020 0.00087
Br5 0.00815 -0.03814 -0.00036
Br6 0.00012 0.00078 0.00080
Br7 0.00002 -0.00037 0.00036
Br8 -0.00361 0.00665 0.00010
Br9 -0.00064 -0.00140 -0.00151
Br10 0.00039 -0.00147 0.00162
Br11 0.00005 0.00078 -0.00080
Br12 0.00174 0.00129 0.00474
Sr1 0.00029 0.00405 -0.00212
Sr2 -0.00169 0.00368 0.00075
Sr3 0.00042 -0.00167 -0.00071
Sr4 0.00064 0.00336 0.00011
Sr5 -0.00068 0.00036 0.00181
Sr6 0.00141 0.00419 -0.00090
Sr7 -0.00111 -0.00219 -0.00243
Sr8 0.00095 0.00021 0.00059
Ba1 -0.00343 0.00251 0.00035
Ba2 -0.00003 -0.00193 -0.00018
Ba3 -0.00119 0.00306 0.00166
Ba4 -0.00146 -0.00569 -0.00071

Br5 moved by 0.00333 -0.01462 -0.00001
Cl1 -0.00072 0.00065 0.00006
Cl2 -0.00156 -0.00173 0.00404
Cl3 -0.00052 -0.00046 0.00065
Cl4 -0.00244 -0.00073 -0.00279
Cl5 -0.00005 -0.00580 -0.00233
Cl6 0.00137 0.00185 -0.00003
Cl7 -0.00054 -0.00016 0.00051
Cl8 0.00014 -0.01189 0.00445
Cl9 0.00057 -0.00136 -0.00030
Cl10 -0.00048 -0.00093 0.00028
Cl11 0.00307 -0.00109 -0.00228
Cl12 0.00057 0.00089 -0.00076
Br1 -0.00043 0.00070 0.00085
Br2 -0.00035 -0.00021 -0.00058
Br3 0.00129 0.00162 -0.00171
Br4 0.00052 -0.00054 0.00086
Br5 -0.00752 0.03888 -0.00226
Br6 0.00064 -0.00118 0.00072
Br7 -0.00057 -0.00032 0.00070
Br8 0.00333 -0.00533 0.00181
Br9 0.00006 -0.00132 0.00017
Br10 -0.00059 -0.00250 0.00103
Br11 -0.00003 0.00076 -0.00020
Br12 0.00023 -0.00073 -0.00270
Sr1 -0.00003 0.00307 -0.00159
Sr2 -0.00015 -0.00239 0.00091
Sr3 -0.00034 0.00151 -0.00177
Sr4 0.00093 0.00020 0.00024
Sr5 0.00012 0.00000 -0.00015
Sr6 -0.00118 -0.00609 -0.00043
Sr7 0.00020 0.00269 -0.00116
Sr8 0.00084 0.00098 -0.00028
Ba1 0.00543 -0.00427 0.00235
Ba2 0.00001 -0.00127 0.00146
Ba3 0.00037 -0.00218 0.00023
Ba4 -0.00218 -0.00136 0.00001

Br5 moved by -0.00266 -0.00591 0.01353
Cl1 0.00053 0.00156 0.00174
Cl2 -0.00280 -0.00600 0.00684
Cl3 -0.00045 -0.00046 0.00224
Cl4 0.00171 0.00179 -0.00049
Cl5 -0.00062 0.00035 0.00003
Cl6 0.00055 0.00049 -0.00195
Cl7 -0.00087 0.00014 -0.00011
Cl8 0.00076 -0.01034 0.00204
Cl9 0.00048 -0.00034 -0.00066
Cl10 -0.00099 -0.00115 0.00115
Cl11 -0.00279 0.00188 0.00194
Cl12 0.00054 0.00107 0.00000
Br1 0.00014 0.00021 0.00092
Br2 -0.00078 0.00050 0.00074
Br3 -0.00204 0.00150 -0.00037
Br4 0.00072 -0.00041 0.00137
Br5 0.00674 0.01682 -0.03565
Br6 0.00033 -0.00060 0.00047
Br7 -0.00168 -0.00101 0.00025
Br8 0.00137 -0.00142 0.00009
Br9 0.00059 -0.00179 0.00042
Br10 -0.00059 -0.00211 0.00100
Br11 -0.00023 -0.00029 0.00117
Br12 0.00227 0.00335 0.00499
Sr1 0.00005 0.00306 -0.00275
Sr2 -0.00171 -0.00097 0.00361
Sr3 -0.00057 0.00108 -0.00248
Sr4 0.00050 0.00086 0.00376
Sr5 0.00059 0.00074 -0.00111
Sr6 -0.00096 -0.00278 0.00287
Sr7 -0.00014 0.00105 0.00013
Sr8 0.00068 0.00134 -0.00102
Ba1 0.00181 -0.00182 0.00518
Ba2 -0.00006 -0.00231 -0.00100
Ba3 -0.00129 -0.00055 0.00559
Ba4 -0.00180 -0.00342 -0.00094

Br5 moved by 0.00266 0.00591 -0.01353
Cl1 -0.00144 0.00023 -0.00098
Cl2 0.00322 0.00687 -0.00745
Cl3 -0.00059 -0.00026 -0.00200
Cl4 -0.00139 -0.00192 -0.00061
Cl5 -0.00036 -0.00188 0.00101
Cl6 -0.00107 -0.00150 0.00216
Cl7 -0.00001 0.00058 0.00032
Cl8 0.00135 0.01084 -0.00293
Cl9 0.00008 0.00092 0.00015
Cl10 0.00032 -0.00105 -0.00100
Cl11 0.00404 -0.00256 -0.00146
Cl12 0.00040 0.00080 -0.00150
Br1 -0.00114 0.00111 -0.00046
Br2 0.00010 -0.00078 -0.00135
Br3 0.00189 0.00046 -0.00177
Br4 0.00052 -0.00034 0.00035
Br5 -0.00644 -0.01623 0.03308
Br6 0.00044 0.00020 0.00103
Br7 0.00117 0.00033 0.00081
Br8 -0.00175 0.00293 0.00179
Br9 -0.00118 -0.00092 -0.00176
Br10 0.00040 -0.00186 0.00167
Br11 0.00025 0.00184 -0.00217
Br12 -0.00031 -0.00285 -0.00294
Sr1 0.00020 0.00407 -0.00097
Sr2 0.00007 0.00249 -0.00262
Sr3 0.00064 -0.00123 0.00004
Sr4 0.00134 0.00250 -0.00340
Sr5 -0.00113 -0.00038 0.00279
Sr6 0.00137 0.00114 -0.00421
Sr7 -0.00075 -0.00056 -0.00372
Sr8 0.00111 -0.00015 0.00132
Ba1 -0.00002 0.00010 -0.00253
Ba2 0.00005 -0.00089 0.00229
Ba3 0.00045 0.00155 -0.00317
Ba4 -0.00183 -0.00363 0.00021

Br6 moved by 0.01500 0.00000 0.00001
Cl1 -0.00031 0.00101 0.00038
Cl2 -0.00042 0.00287 0.00026
Cl3 -0.00169 -0.00015 0.00055
Cl4 0.00479 0.00476 -0.00171
Cl5 0.01341 -0.00499 0.00105
Cl6 -0.00078 -0.00096 0.00002
Cl7 0.00452 -0.00760 0.00018
Cl8 0.00221 0.00065 -0.00001
Cl9 0.00002 0.00086 -0.00473
Cl10 -0.00008 -0.00091 0.00092
Cl11 0.00079 -0.00003 0.00035
Cl12 0.00036 0.00136 -0.00109
Br1 -0.00001 0.00112 0.00007
Br2 -0.00028 -0.00055 0.00027
Br3 -0.00069 -0.00027 -0.00067
Br4 0.00270 -0.00071 -0.00050
Br5 0.00070 0.00024 -0.00138
Br6 -0.03756 0.00327 0.00652
Br7 0.00042 0.00164 0.00334
Br8 0.00257 0.00189 -0.00010
Br9 -0.00037 -0.00139 -0.00100
Br10 0.00010 -0.00248 0.00219
Br11 0.00011 0.00075 -0.00031
Br12 0.00092 0.00031 0.00074
Sr1 -0.00006 0.00368 -0.00165
Sr2 -0.00144 0.00045 0.00048
Sr3 -0.00082 -0.00149 -0.00346
Sr4 0.00487 0.00036 -0.00106
Sr5 0.00043 0.00098 0.00172
Sr6 0.00312 -0.00080 -0.00036
Sr7 0.00156 -0.00044 -0.00106
Sr8 0.00152 0.00077 -0.00002
Ba1 0.00042 -0.00152 0.00083
Ba2 0.00317 -0.00018 -0.00113
Ba3 -0.00176 0.00101 0.00047
Ba4 -0.00245 -0.00352 -0.00007

Br6 moved by -0.01500 0.00000 -0.00001
Cl1 -0.00060 0.00078 0.00037
Cl2 0.00092 -0.00184 -0.00110
Cl3 0.00067 -0.00058 -0.00034
Cl4 -0.00450 -0.00498 0.00068
Cl5 -0.01402 0.00333 0.00006
Cl6 0.00018 -0.00007 0.00015
Cl7 -0.00547 0.00847 0.00003
Cl8 -0.00012 -0.00039 -0.00086
Cl9 0.00051 -0.00029 0.00424
Cl10 -0.00062 -0.00128 -0.00075
Cl11 0.00042 -0.00062 0.00013
Cl12 0.00057 0.00052 -0.00041
Br1 -0.00099 0.00020 0.00040
Br2 -0.00040 0.00026 -0.00088
Br3 0.00056 0.00224 -0.00149
Br4 -0.00148 -0.00003 0.00226
Br5 -0.00037 0.00053 -0.00134
Br6 0.03853 -0.00347 -0.00481
Br7 -0.00094 -0.00233 -0.00229
Br8 -0.00292 -0.00035 0.00197
Br9 -0.00021 -0.00132 -0.00033
Br10 -0.00029 -0.00149 0.00046
Br11 -0.00009 0.00080 -0.00068
Br12 0.00106 0.00024 0.00133
Sr1 0.00031 0.00344 -0.00206
Sr2 -0.00041 0.00085 0.00123
Sr3 0.00112 0.00143 0.00112
Sr4 -0.00289 0.00280 0.00129
Sr5 -0.00100 -0.00062 -0.00007
Sr6 -0.00265 -0.00069 -0.00095
Sr7 -0.00315 0.00092 -0.00271
Sr8 0.00026 0.00042 0.00032
Ba1 0.00140 -0.00022 0.00185
Ba2 -0.00319 -0.00304 0.00241
Ba3 0.00097 -0.00010 0.00140
Ba4 -0.00118 -0.00352 -0.00064

Br6 moved by -0.00333 0.01462 0.00001
Cl1 0.00020 0.00117 -0.00010
Cl2 0.00159 0.00835 0.00265
Cl3 -0.00026 -0.00041 0.00325
Cl4 0.00331 0.00271 -0.00088
Cl5 -0.00704 -0.00037 0.00009
Cl6 -0.00059 0.00105 0.00007
Cl7 -0.00908 0.01036 0.00016
Cl8 0.00052 -0.00039 -0.00033
Cl9 0.00114 -0.00143 -0.00163
Cl10 -0.00033 -0.00097 0.00048
Cl11 0.00057 -0.00010 0.00009
Cl12 0.00041 0.00160 -0.00118
Br1 -0.00051 0.00106 0.00050
Br2 -0.00079 -0.00021 -0.00074
Br3 -0.00102 0.00714 -0.00300
Br4 0.00013 -0.00083 0.00152
Br5 0.00005 0.00140 -0.00136
Br6 0.01206 -0.04121 0.00155
Br7 0.00157 0.00075 0.00305
Br8 0.00083 0.00099 0.00058
Br9 -0.00034 -0.00129 -0.00018
Br10 -0.00061 -0.00202 0.00046
Br11 0.00000 0.00090 -0.00039
Br12 0.00111 0.00029 0.00000
Sr1 0.00021 0.00354 -0.00162
Sr2 -0.00120 0.00027 0.00027
Sr3 -0.00066 0.00245 -0.00187
Sr4 -0.00169 0.00662 0.00228
Sr5 0.00037 -0.00153 -0.00076
Sr6 -0.00004 0.00096 -0.00066
Sr7 -0.00066 0.00397 -0.00241
Sr8 0.00087 0.00088 0.00020
Ba1 0.00108 -0.00352 0.00115
Ba2 0.00067 0.00275 -0.00309
Ba3 -0.00020 -0.00147 0.00139
Ba4 -0.00169 -0.00344 0.00046

Br6 moved by 0.00333 -0.01462 -0.00001
Cl1 -0.00112 0.00062 0.00085
Cl2 -0.00101 -0.00710 -0.00340
Cl3 -0.00075 -0.00032 -0.00301
Cl4 -0.00300 -0.00283 -0.00017
Cl5 0.00615 -0.00112 0.00098
Cl6 -0.00002 -0.00207 0.00009
Cl7 0.00794 -0.00940 0.00004
Cl8 0.00160 0.00067 -0.00051
Cl9 -0.00059 0.00200 0.00117
Cl10 -0.00036 -0.00122 -0.00033
Cl11 0.00064 -0.00055 0.00038
Cl12 0.00053 0.00028 -0.00032
Br1 -0.00049 0.00025 -0.00003
Br2 0.00011 -0.00007 0.00013
Br3 0.00093 -0.00537 0.00092
Br4 0.00112 0.00008 0.00019
Br5 0.00029 -0.00062 -0.00136
Br6 -0.01140 0.04061 0.00023
Br7 -0.00213 -0.00143 -0.00202
Br8 -0.00120 0.00050 0.00131
Br9 -0.00024 -0.00143 -0.00117
Br10 0.00040 -0.00196 0.00220
Br11 0.00001 0.00064 -0.00060
Br12 0.00087 0.00027 0.00207
Sr1 0.00004 0.00359 -0.00206
Sr2 -0.00065 0.00103 0.00145
Sr3 0.00077 -0.00259 -0.00058
Sr4 0.00381 -0.00360 -0.00221
Sr5 -0.00093 0.00191 0.00240
Sr6 0.00056 -0.00212 -0.00089
Sr7 -0.00026 -0.00350 -0.00119
Sr8 0.00092 0.00031 0.00010
Ba1 0.00076 0.00178 0.00153
Ba2 -0.00074 -0.00603 0.00452
Ba3 -0.00062 0.00236 0.00048
Ba4 -0.00195 -0.00360 -0.00117

Br6 moved by -0.00266 -0.00591 0.01353
Cl1 -0.00167 0.00009 0.00140
Cl2 0.00023 -0.00101 -0.00239
Cl3 -0.00042 0.00280 0.00617
Cl4 -0.00340 -0.00333 -0.00130
Cl5 0.00002 -0.00016 -0.00152
Cl6 0.00028 -0.00093 0.00032
Cl7 0.00208 -0.00228 -0.00202
Cl8 0.00073 0.00034 -0.00026
Cl9 -0.00374 -0.00057 0.01265
Cl10 -0.00023 -0.00065 0.00084
Cl11 0.00072 -0.00044 0.00068
Cl12 0.00063 -0.00067 0.00086
Br1 -0.00045 0.00063 0.00000
Br2 0.00052 -0.00049 0.00058
Br3 0.00077 -0.00268 -0.00110
Br4 -0.00090 0.00026 0.00139
Br5 -0.00036 -0.00004 -0.00174
Br6 0.01100 0.01736 -0.03920
Br7 0.00137 0.00159 0.00224
Br8 -0.00202 -0.00003 0.00090
Br9 -0.00057 -0.00111 0.00024
Br10 0.00073 -0.00231 0.00253
Br11 0.00017 0.00088 -0.00006
Br12 0.00079 -0.00005 0.00306
Sr1 0.00010 0.00353 -0.00367
Sr2 -0.00135 0.00013 -0.00110
Sr3 -0.00078 -0.00192 0.00125
Sr4 -0.00027 0.00129 0.00410
Sr5 0.00010 -0.00051 0.00137
Sr6 -0.00020 -0.00032 0.00141
Sr7 -0.00086 -0.00182 0.00173
Sr8 0.00017 0.00025 -0.00227
Ba1 0.00088 0.00055 0.00269
Ba2 -0.00284 -0.00703 0.01141
Ba3 -0.00028 0.00138 0.00129
Ba4 -0.00098 -0.00268 -0.00247

Br6 moved by 0.00266 0.00591 -0.01353
Cl1 0.00072 0.00168 -0.00064
Cl2 0.00028 0.00203 0.00155
Cl3 -0.00060 -0.00344 -0.00580
Cl4 0.00371 0.00321 0.00021
Cl5 -0.00108 -0.00132 0.00257
Cl6 -0.00090 -0.00008 -0.00015
Cl7 -0.00292 0.00293 0.00226
Cl8 0.00138 -0.00006 -0.00057
Cl9 0.00444 0.00117 -0.01356
Cl10 -0.00046 -0.00154 -0.00068
Cl11 0.00049 -0.00021 -0.00020
Cl12 0.00032 0.00251 -0.00236
Br1 -0.00055 0.00068 0.00046
Br2 -0.00118 0.00021 -0.00119
Br3 -0.00088 0.00460 -0.00106
Br4 0.00212 -0.00099 0.00033
Br5 0.00070 0.00082 -0.00097
Br6 -0.01013 -0.01749 0.04038
Br7 -0.00191 -0.00228 -0.00116
Br8 0.00166 0.00154 0.00099
Br9 -0.00001 -0.00160 -0.00157
Br10 -0.00094 -0.00166 0.00013
Br11 -0.00016 0.00066 -0.00094
Br12 0.00119 0.00061 -0.00097
Sr1 0.00016 0.00358 -0.00003
Sr2 -0.00051 0.00116 0.00279
Sr3 0.00088 0.00178 -0.00367
Sr4 0.00221 0.00192 -0.00381
Sr5 -0.00066 0.00089 0.00031
Sr6 0.00072 -0.00078 -0.00298
Sr7 -0.00004 0.00232 -0.00532
Sr8 0.00165 0.00096 0.00256
Ba1 0.00094 -0.00228 -0.00002
Ba2 0.00255 0.00331 -0.00923
Ba3 -0.00053 -0.00049 0.00060
Ba4 -0.00268 -0.00435 0.00173

Br7 moved by 0.01500 0.00000 0.00001
Cl1 -0.00063 0.00122 0.00012
Cl2 0.00043 0.00085 -0.00031
Cl3 -0.00021 -0.00019 0.00099
Cl4 0.00020 0.00054 -0.00450
Cl5 0.00065 -0.00023 0.00099
Cl6 0.00319 -0.00664 0.00043
Cl7 -0.00104 0.00001 0.00001
Cl8 0.01408 -0.00362 -0.00025
Cl9 0.00562 0.00633 -0.00135
Cl10 -0.00182 -0.00088 0.00035
Cl11 -0.00004 0.00174 0.00078
Cl12 0.00069 0.00108 -0.00084
Br1 -0.00058 0.00071 0.00001
Br2 -0.00026 -0.00018 -0.00013
Br3 0.00004 0.00052 -0.00032
Br4 0.00052 -0.00041 0.00056
Br5 0.00222 0.00115 -0.00219
Br6 0.00105 0.00186 0.00360
Br7 -0.03807 -0.00022 0.00428
Br8 0.00037 0.00060 0.00096
Br9 0.00244 -0.00189 -0.00246
Br10 -0.00077 -0.00372 0.00175
Br11 0.00024 0.00030 0.00027
Br12 0.00147 0.00079 0.00082
Sr1 0.00086 0.00446 -0.00104
Sr2 -0.00121 -0.00043 -0.00099
Sr3 -0.00044 -0.00029 -0.00162
Sr4 0.00421 0.00102 0.00139
Sr5 -0.00051 0.00027 0.00114
Sr6 -0.00006 -0.00140 -0.00121
Sr7 0.00304 -0.00034 -0.00248
Sr8 0.00441 0.00160 -0.00092
Ba1 0.00366 -0.00062 0.00135
Ba2 0.00060 -0.00146 0.00048
Ba3 -0.00102 0.00046 0.00108
Ba4 -0.00335 -0.00297 -0.00074

Br7 moved by -0.01500 0.00000 -0.00001
Cl1 -0.00029 0.00056 0.00064
Cl2 0.00009 0.00021 -0.00051
Cl3 -0.00081 -0.00052 -0.00074
Cl4 0.00018 -0.00064 0.00342
Cl5 -0.00162 -0.00126 0.00009
Cl6 -0.00374 0.00551 -0.00026
Cl7 0.00016 0.00070 0.00021
Cl8 -0.01233 0.00405 -0.00062
Cl9 -0.00498 -0.00562 0.00080
Cl10 0.00113 -0.00128 -0.00011
Cl11 0.00127 -0.00235 -0.00029
Cl12 0.00024 0.00079 -0.00065
Br1 -0.00042 0.00061 0.00046
Br2 -0.00041 -0.00010 -0.00048
Br3 -0.00017 0.00142 -0.00181
Br4 0.00072 -0.00033 0.00116
Br5 -0.00190 -0.00040 -0.00052
Br6 -0.00030 -0.00224 -0.00209
Br7 0.03733 -0.00072 -0.00340
Br8 -0.00074 0.00090 0.00093
Br9 -0.00298 -0.00083 0.00107
Br10 0.00057 -0.00029 0.00092
Br11 -0.00022 0.00125 -0.00127
Br12 0.00051 -0.00024 0.00126
Sr1 -0.00059 0.00267 -0.00266
Sr2 -0.00090 0.00161 0.00252
Sr3 0.00052 0.00013 -0.00085
Sr4 -0.00162 0.00230 -0.00080
Sr5 -0.00004 0.00009 0.00053
Sr6 0.00055 -0.00009 -0.00011
Sr7 -0.00405 0.00098 -0.00096
Sr8 -0.00261 -0.00038 0.00119
Ba1 -0.00183 -0.00111 0.00131
Ba2 -0.00061 -0.00174 0.00080
Ba3 0.00020 0.00044 0.00079
Ba4 -0.00031 -0.00409 0.00004

Br7 moved by -0.00333 0.01462 0.00001
Cl1 -0.00050 0.00146 -0.00012
Cl2 0.00023 0.00076 -0.00053
Cl3 -0.00051 -0.00026 0.00049
Cl4 0.00088 -0.00151 -0.00155
Cl5 -0.00099 -0.00124 0.00060
Cl6 -0.00597 0.00681 -0.00019
Cl7 -0.00083 0.00197 0.00023
Cl8 -0.00519 0.00046 -0.00070
Cl9 0.00424 0.00368 -0.00063
Cl10 0.00003 -0.00100 0.00398
Cl11 0.00163 0.00627 0.00267
Cl12 0.00095 0.00105 -0.00120
Br1 -0.00034 0.00067 -0.00081
Br2 -0.00036 0.00000 -0.00022
Br3 -0.00051 0.00092 -0.00182
Br4 0.00057 -0.00031 0.00127
Br5 0.00085 0.00045 -0.00158
Br6 0.00218 0.00087 0.00327
Br7 0.00844 -0.04115 0.00097
Br8 -0.00009 0.00184 0.00111
Br9 -0.00099 -0.00174 0.00006
Br10 -0.00140 0.00589 -0.00058
Br11 -0.00052 0.00077 -0.00115
Br12 0.00098 0.00069 0.00123
Sr1 0.00077 0.00174 -0.00314
Sr2 -0.00125 0.00334 0.00045
Sr3 -0.00028 -0.00050 -0.00181
Sr4 0.00066 0.00515 -0.00050
Sr5 -0.00009 0.00019 0.00103
Sr6 0.00031 -0.00318 -0.00099
Sr7 -0.00290 0.00478 -0.00003
Sr8 0.00101 0.00423 -0.00210
Ba1 0.00096 0.00299 -0.00032
Ba2 -0.00007 -0.00134 0.00071
Ba3 -0.00034 0.00054 0.00173
Ba4 -0.00156 -0.00529 0.00017

Br7 moved by 0.00333 -0.01462 -0.00001
Cl1 -0.00041 0.00031 0.00087
Cl2 0.00028 0.00031 -0.00028
Cl3 -0.00051 -0.00044 -0.00022
Cl4 -0.00052 0.00141 0.00044
Cl5 0.00000 -0.00026 0.00046
Cl6 0.00555 -0.00802 0.00037
Cl7 -0.00004 -0.00126 -0.00001
Cl8 0.00723 -0.00020 -0.00014
Cl9 -0.00362 -0.00308 0.00010
Cl10 -0.00073 -0.00115 -0.00379
Cl11 -0.00047 -0.00707 -0.00225
Cl12 -0.00001 0.00083 -0.00030
Br1 -0.00066 0.00064 0.00129
Br2 -0.00032 -0.00028 -0.00039
Br3 0.00039 0.00103 -0.00032
Br4 0.00067 -0.00044 0.00046
Br5 -0.00052 0.00033 -0.00115
Br6 -0.00139 -0.00127 -0.00175
Br7 -0.00880 0.04054 -0.00021
Br8 -0.00030 -0.00034 0.00077
Br9 0.00041 -0.00097 -0.00139
Br10 0.00116 -0.00963 0.00318
Br11 0.00054 0.00077 0.00015
Br12 0.00100 -0.00014 0.00084
Sr1 -0.00052 0.00536 -0.00054
Sr2 -0.00063 -0.00205 0.00124
Sr3 0.00036 0.00035 -0.00066
Sr4 0.00123 -0.00183 0.00091
Sr5 -0.00047 0.00018 0.00061
Sr6 0.00016 0.00169 -0.00033
Sr7 0.00178 -0.00403 -0.00327
Sr8 0.00084 -0.00296 0.00224
Ba1 0.00082 -0.00510 0.00326
Ba2 0.00005 -0.00186 0.00056
Ba3 -0.00047 0.00036 0.00014
Ba4 -0.00207 -0.00173 -0.00088

Br7 moved by -0.00266 -0.00591 0.01353
Cl1 -0.00030 -0.00045 0.00176
Cl2 0.00040 0.00045 0.00009
Cl3 -0.00038 0.00008 0.00088
Cl4 -0.00339 -0.00095 0.01027
Cl5 -0.00079 -0.00055 0.00073
Cl6 0.00140 -0.00263 -0.00152
Cl7 0.00037 -0.00019 0.00033
Cl8 0.00121 0.00077 -0.00235
Cl9 -0.00397 -0.00378 -0.00113
Cl10 -0.00023 0.00318 0.00850
Cl11 0.00066 -0.00146 -0.00147
Cl12 -0.00042 0.00032 0.00015
Br1 -0.00074 0.00029 0.00215
Br2 -0.00012 0.00002 0.00009
Br3 0.00063 0.00074 0.00001
Br4 0.00032 -0.00012 0.00176
Br5 -0.00115 -0.00012 -0.00155
Br6 0.00202 0.00174 0.00244
Br7 0.00976 0.01738 -0.03812
Br8 -0.00093 0.00006 0.00042
Br9 -0.00217 -0.00068 0.00005
Br10 0.00092 -0.00638 0.00112
Br11 0.00096 0.00030 0.00067
Br12 0.00103 0.00024 0.00087
Sr1 0.00053 0.00279 -0.00136
Sr2 -0.00146 -0.00105 0.00365
Sr3 -0.00039 -0.00055 -0.00340
Sr4 0.00069 -0.00025 0.00371
Sr5 -0.00042 0.00021 -0.00105
Sr6 0.00025 0.00052 0.00077
Sr7 -0.00156 -0.00036 0.00191
Sr8 -0.00079 -0.00244 0.00685
Ba1 0.00001 -0.00373 0.00561
Ba2 -0.00069 -0.00196 -0.00174
Ba3 0.00045 0.00124 -0.00111
Ba4 -0.00170 -0.00266 0.00002

Br7 moved by 0.00266 0.00591 -0.01353
Cl1 -0.00062 0.00226 -0.00100
Cl2 0.00012 0.00061 -0.00091
Cl3 -0.00064 -0.00079 -0.00061
Cl4 0.00363 0.00082 -0.01101
Cl5 -0.00019 -0.00095 0.00032
Cl6 -0.00203 0.00166 0.00167
Cl7 -0.00124 0.00089 -0.00011
Cl8 0.00097 -0.00051 0.00152
Cl9 0.00458 0.00439 0.00064
Cl10 -0.00047 -0.00547 -0.00849
Cl11 0.00056 0.00086 0.00196
Cl12 0.00137 0.00156 -0.00164
Br1 -0.00026 0.00102 -0.00170
Br2 -0.00056 -0.00030 -0.00071
Br3 -0.00074 0.00121 -0.00215
Br4 0.00092 -0.00063 -0.00004
Br5 0.00147 0.00089 -0.00118
Br6 -0.00125 -0.00213 -0.00096
Br7 -0.01041 -0.01821 0.03954
Br8 0.00055 0.00143 0.00146
Br9 0.00162 -0.00204 -0.00139
Br10 -0.00113 0.00244 0.00156
Br11 -0.00096 0.00125 -0.00168
Br12 0.00095 0.00032 0.00121
Sr1 -0.00028 0.00433 -0.00236
Sr2 -0.00041 0.00234 -0.00199
Sr3 0.00048 0.00041 0.00095
Sr4 0.00118 0.00357 -0.00333
Sr5 -0.00015 0.00017 0.00272
Sr6 0.00024 -0.00203 -0.00208
Sr7 0.00060 0.00096 -0.00541
Sr8 0.00285 0.00412 -0.00740
Ba1 0.00177 0.00153 -0.00264
Ba2 0.00065 -0.00126 0.00301
Ba3 -0.00124 -0.00035 0.00300
Ba4 -0.00195 -0.00437 -0.00076

Br8 moved by 0.01500 0.00000 0.00001
Cl1 -0.00036 0.00092 0.00025
Cl2 0.00534 -0.00229 -0.00513
Cl3 -0.00037 -0.00031 -0.00006
Cl4 0.00001 -0.00012 0.00025
Cl5 -0.00231 -0.00118 0.00037
Cl6 0.00089 -0.00119 0.00010
Cl7 0.00960 0.00253 0.00263
Cl8 0.00042 -0.00183 -0.00141
Cl9 0.00427 0.00434 0.00466
Cl10 -0.00049 -0.00106 -0.00035
Cl11 0.00043 0.00116 -0.00166
Cl12 0.00028 0.00092 -0.00067
Br1 -0.00098 0.00110 0.00143
Br2 -0.00039 -0.00003 -0.00048
Br3 0.00052 0.00108 -0.00077
Br4 0.00076 -0.00049 0.00157
Br5 0.00079 -0.00302 -0.00101
Br6 0.00310 0.00145 -0.00001
Br7 0.00028 -0.00011 -0.00008
Br8 -0.03731 -0.00603 0.00163
Br9 -0.00032 -0.00127 -0.00053
Br10 0.00261 -0.00199 -0.00021
Br11 -0.00010 0.00073 -0.00083
Br12 0.00115 -0.00002 0.00190
Sr1 -0.00043 0.00329 -0.00182
Sr2 -0.00033 0.00095 0.00088
Sr3 0.00316 -0.00028 -0.00168
Sr4 0.00095 0.00087 0.00035
Sr5 -0.00159 -0.00019 0.00001
Sr6 0.00285 -0.00121 0.00027
Sr7 0.00017 0.00175 -0.00215
Sr8 0.00001 0.00062 -0.00037
Ba1 0.00670 0.00495 0.00172
Ba2 -0.00049 -0.00202 0.00053
Ba3 0.00019 0.00153 0.00142
Ba4 0.00101 -0.00353 -0.00075

Br8 moved by -0.01500 0.00000 -0.00001
Cl1 -0.00055 0.00086 0.00050
Cl2 -0.00489 0.00342 0.00441
Cl3 -0.00064 -0.00039 0.00032
Cl4 0.00033 0.00000 -0.00130
Cl5 0.00134 -0.00023 0.00066
Cl6 -0.00151 0.00019 0.00005
Cl7 -0.01022 -0.00175 -0.00230
Cl8 0.00168 0.00213 0.00058
Cl9 -0.00376 -0.00383 -0.00526
Cl10 -0.00021 -0.00113 0.00051
Cl11 0.00077 -0.00181 0.00215
Cl12 0.00066 0.00096 -0.00082
Br1 -0.00003 0.00020 -0.00099
Br2 -0.00028 -0.00025 -0.00013
Br3 -0.00065 0.00087 -0.00138
Br4 0.00048 -0.00026 0.00015
Br5 -0.00045 0.00381 -0.00172
Br6 -0.00238 -0.00188 0.00154
Br7 -0.00082 -0.00058 0.00114
Br8 0.03723 0.00720 0.00024
Br9 -0.00025 -0.00145 -0.00080
Br10 -0.00279 -0.00200 0.00282
Br11 0.00011 0.00082 -0.00016
Br12 0.00084 0.00057 0.00016
Sr1 0.00070 0.00384 -0.00188
Sr2 -0.00152 0.00035 0.00082
Sr3 -0.00310 0.00012 -0.00074
Sr4 0.00090 0.00244 0.00002
Sr5 0.00105 0.00055 0.00163
Sr6 -0.00310 -0.00014 -0.00172
Sr7 -0.00078 -0.00147 -0.00140
Sr8 0.00178 0.00058 0.00070
Ba1 -0.00475 -0.00641 0.00097
Ba2 0.00047 -0.00119 0.00074
Ba3 -0.00100 -0.00064 0.00046
Ba4 -0.00466 -0.00351 0.00005

Br8 moved by -0.00333 0.01462 0.00001
Cl1 -0.00056 0.00092 0.00045
Cl2 -0.00311 0.00164 0.00297
Cl3 -0.00035 -0.00050 -0.00002
Cl4 -0.00020 0.00167 -0.00044
Cl5 0.00024 0.01173 -0.00479
Cl6 -0.00009 -0.00027 -0.00045
Cl7 -0.00221 -0.00161 -0.00006
Cl8 0.00038 0.00560 0.00265
Cl9 0.00283 0.00091 0.00202
Cl10 -0.00036 -0.00104 -0.00032
Cl11 0.00195 0.00106 -0.00290
Cl12 0.00071 0.00119 -0.00043
Br1 -0.00003 0.00122 0.00268
Br2 -0.00031 -0.00015 -0.00055
Br3 0.00064 0.00153 -0.00059
Br4 0.00030 -0.00037 0.00015
Br5 -0.00291 0.00656 -0.00205
Br6 0.00088 -0.00006 0.00051
Br7 -0.00053 0.00066 0.00036
Br8 0.00144 -0.04287 0.00000
Br9 -0.00019 -0.00118 -0.00067
Br10 -0.00123 -0.00252 0.00199
Br11 0.00002 0.00085 -0.00021
Br12 0.00087 0.00028 0.00032
Sr1 -0.00013 0.00376 -0.00095
Sr2 -0.00060 -0.00087 0.00132
Sr3 -0.00076 0.00271 -0.00148
Sr4 0.00022 -0.00074 -0.00034
Sr5 0.00002 0.00070 0.00058
Sr6 -0.00125 0.00221 -0.00117
Sr7 0.00014 0.00083 -0.00164
Sr8 0.00088 0.00022 -0.00056
Ba1 0.00617 0.01056 0.00148
Ba2 0.00002 -0.00200 0.00101
Ba3 -0.00014 -0.00162 0.00051
Ba4 -0.00274 -0.00102 0.00067

Br8 moved by 0.00333 -0.01462 -0.00001
Cl1 -0.00036 0.00086 0.00031
Cl2 0.00359 -0.00058 -0.00377
Cl3 -0.00067 -0.00020 0.00027
Cl4 0.00056 -0.00178 -0.00062
Cl5 -0.00124 -0.01357 0.00605
Cl6 -0.00050 -0.00077 0.00061
Cl7 0.00130 0.00232 0.00027
Cl8 0.00175 -0.00545 -0.00358
Cl9 -0.00226 -0.00029 -0.00253
Cl10 -0.00034 -0.00115 0.00048
Cl11 -0.00071 -0.00170 0.00335
Cl12 0.00022 0.00068 -0.00106
Br1 -0.00097 0.00008 -0.00220
Br2 -0.00037 -0.00013 -0.00006
Br3 -0.00075 0.00042 -0.00154
Br4 0.00094 -0.00038 0.00158
Br5 0.00315 -0.00561 -0.00070
Br6 -0.00009 -0.00032 0.00100
Br7 0.00000 -0.00135 0.00069
Br8 -0.00221 0.04425 0.00174
Br9 -0.00039 -0.00153 -0.00067
Br10 0.00103 -0.00144 0.00067
Br11 0.00000 0.00070 -0.00079
Br12 0.00112 0.00026 0.00176
Sr1 0.00038 0.00337 -0.00274
Sr2 -0.00125 0.00217 0.00040
Sr3 0.00084 -0.00286 -0.00095
Sr4 0.00167 0.00404 0.00072
Sr5 -0.00058 -0.00033 0.00109
Sr6 0.00157 -0.00367 -0.00017
Sr7 -0.00078 -0.00055 -0.00191
Sr8 0.00091 0.00096 0.00086
Ba1 -0.00397 -0.01178 0.00123
Ba2 -0.00004 -0.00121 0.00026
Ba3 -0.00067 0.00253 0.00135
Ba4 -0.00090 -0.00600 -0.00138

Br8 moved by -0.00266 -0.00591 0.01353
Cl1 -0.00038 0.00105 0.00115
Cl2 -0.00389 0.00332 0.00206
Cl3 -0.00125 -0.00039 0.00126
Cl4 0.00050 -0.00083 -0.00100
Cl5 -0.00062 -0.01219 0.00346
Cl6 -0.00062 -0.00072 -0.00013
Cl7 0.00030 0.00113 -0.00129
Cl8 0.00086 0.00141 -0.00089
Cl9 0.00217 0.00251 0.00026
Cl10 -0.00026 -0.00112 0.00203
Cl11 -0.00186 -0.00519 0.00523
Cl12 0.00153 0.00170 0.00063
Br1 0.00059 0.00315 0.00326
Br2 -0.00061 -0.00124 0.00132
Br3 -0.00073 0.00086 -0.00151
Br4 0.00145 -0.00083 0.00188
Br5 0.00160 -0.00187 -0.00227
Br6 -0.00150 -0.00125 0.00059
Br7 -0.00029 -0.00065 0.00032
Br8 0.00971 0.01961 -0.03462
Br9 -0.00020 -0.00137 -0.00015
Br10 -0.00183 -0.00148 0.00180
Br11 -0.00048 0.00142 0.00059
Br12 0.00173 -0.00030 0.00199
Sr1 0.00081 0.00413 -0.00369
Sr2 -0.00137 0.00170 -0.00039
Sr3 -0.00086 -0.00179 0.00277
Sr4 0.00120 0.00239 0.00216
Sr5 -0.00023 -0.00037 -0.00023
Sr6 0.00021 -0.00169 0.00346
Sr7 -0.00093 -0.00025 0.00174
Sr8 0.00077 -0.00013 -0.00151
Ba1 -0.00202 -0.00600 0.00459
Ba2 -0.00017 -0.00083 -0.00068
Ba3 -0.00047 0.00046 0.00029
Ba4 -0.00284 -0.00433 0.00551

Br8 moved by 0.00266 0.00591 -0.01353
Cl1 -0.00054 0.00073 -0.00039
Cl2 0.00436 -0.00222 -0.00288
Cl3 0.00021 -0.00030 -0.00099
Cl4 -0.00015 0.00072 -0.00008
Cl5 -0.00035 0.01045 -0.00235
Cl6 0.00002 -0.00031 0.00030
Cl7 -0.00123 -0.00042 0.00148
Cl8 0.00124 -0.00111 0.00007
Cl9 -0.00158 -0.00190 -0.00073
Cl10 -0.00042 -0.00106 -0.00184
Cl11 0.00316 0.00469 -0.00490
Cl12 -0.00060 0.00016 -0.00213
Br1 -0.00158 -0.00181 -0.00278
Br2 -0.00006 0.00095 -0.00194
Br3 0.00060 0.00108 -0.00064
Br4 -0.00019 0.00008 -0.00016
Br5 -0.00126 0.00263 -0.00045
Br6 0.00223 0.00084 0.00091
Br7 -0.00024 -0.00004 0.00075
Br8 -0.01003 -0.01784 0.03630
Br9 -0.00038 -0.00134 -0.00117
Br10 0.00165 -0.00250 0.00086
Br11 0.00050 0.00012 -0.00159
Br12 0.00024 0.00086 0.00008
Sr1 -0.00057 0.00300 -0.00002
Sr2 -0.00047 -0.00042 0.00206
Sr3 0.00074 0.00143 -0.00448
Sr4 0.00067 0.00093 -0.00177
Sr5 -0.00033 0.00074 0.00191
Sr6 0.00027 0.00019 -0.00477
Sr7 0.00007 0.00070 -0.00530
Sr8 0.00102 0.00132 0.00179
Ba1 0.00392 0.00439 -0.00187
Ba2 0.00016 -0.00237 0.00196
Ba3 -0.00034 0.00045 0.00160
Ba4 -0.00075 -0.00283 -0.00685

Br9 moved by 0.01500 0.00000 0.00001
Cl1 -0.00055 0.00078 0.00097
Cl2 0.00039 0.00056 -0.00061
Cl3 0.00455 -0.00316 -0.00463
Cl4 0.00027 -0.00003 -0.00064
Cl5 -0.00062 -0.00069 0.00074
Cl6 -0.00049 0.00214 -0.00315
Cl7 -0.00057 0.00039 -0.00035
Cl8 0.00549 0.00436 0.00486
Cl9 -0.00034 -0.00186 -0.00137
Cl10 0.01133 0.00114 0.00328
Cl11 0.00197 -0.00105 0.00023
Cl12 -0.00130 0.00037 -0.00083
Br1 -0.00034 0.00050 0.00093
Br2 0.00015 -0.00002 -0.00010
Br3 -0.00014 0.00103 -0.00125
Br4 0.00018 0.00018 0.00233
Br5 0.00030 0.00006 -0.00049
Br6 0.00031 -0.00027 0.00039
Br7 0.00243 -0.00044 -0.00106
Br8 -0.00022 0.00085 0.00108
Br9 -0.03890 -0.00560 -0.00042
Br10 0.00040 -0.00192 0.00092
Br11 0.00280 0.00237 -0.00126
Br12 0.00158 -0.00335 0.00147
Sr1 0.00442 0.00615 -0.00172
Sr2 0.00263 0.00034 0.00202
Sr3 -0.00131 -0.00050 -0.00214
Sr4 0.00382 0.00172 0.00045
Sr5 0.00293 0.00009 0.00038
Sr6 0.00088 -0.00053 -0.00065
Sr7 -0.00138 0.00021 -0.00240
Sr8 0.00116 0.00238 -0.00019
Ba1 0.00023 -0.00115 0.00143
Ba2 0.00058 -0.00058 0.00116
Ba3 -0.00085 0.00008 0.00088
Ba4 -0.00177 -0.00455 -0.00027

Br9 moved by -0.01500 0.00000 -0.00001
Cl1 -0.00036 0.00102 -0.00022
Cl2 0.00012 0.00051 -0.00022
Cl3 -0.00551 0.00240 0.00479
Cl4 0.00008 -0.00008 -0.00042
Cl5 -0.00036 -0.00081 0.00033
Cl6 -0.00008 -0.00315 0.00329
Cl7 -0.00030 0.00033 0.00057
Cl8 -0.00333 -0.00401 -0.00560
Cl9 0.00092 0.00241 0.00083
Cl10 -0.01233 -0.00341 -0.00325
Cl11 -0.00074 0.00038 0.00026
Cl12 0.00223 0.00142 -0.00064
Br1 -0.00066 0.00081 -0.00047
Br2 -0.00082 -0.00027 -0.00052
Br3 0.00002 0.00092 -0.00089
Br4 0.00107 -0.00091 -0.00058
Br5 0.00003 0.00071 -0.00223
Br6 0.00046 -0.00013 0.00111
Br7 -0.00299 -0.00024 0.00216
Br8 -0.00016 0.00066 0.00081
Br9 0.03807 0.00319 -0.00090
Br10 -0.00060 -0.00205 0.00175
Br11 -0.00274 -0.00079 0.00024
Br12 0.00038 0.00388 0.00060
Sr1 -0.00429 0.00072 -0.00199
Sr2 -0.00373 0.00080 -0.00019
Sr3 0.00137 0.00035 -0.00031
Sr4 -0.00194 0.00160 -0.00005
Sr5 -0.00347 0.00028 0.00123
Sr6 -0.00039 -0.00098 -0.00066
Sr7 0.00049 0.00027 -0.00120
Sr8 0.00036 -0.00098 0.00047
Ba1 0.00158 -0.00057 0.00123
Ba2 -0.00060 -0.00262 0.00010
Ba3 0.00004 0.00081 0.00101
Ba4 -0.00185 -0.00248 -0.00044

Br9 moved by -0.00333 0.01462 0.00001
Cl1 -0.00076 0.00260 0.00049
Cl2 0.00039 0.00039 -0.00056
Cl3 -0.00376 0.00077 0.00345
Cl4 0.00009 -0.00002 -0.00046
Cl5 -0.00028 -0.00054 0.00084
Cl6 0.00183 0.00239 -0.00504
Cl7 -0.00044 0.00042 -0.00027
Cl8 0.00376 0.00066 0.00198
Cl9 -0.00074 0.00682 0.00350
Cl10 -0.00189 -0.00314 -0.00007
Cl11 0.00076 0.00004 -0.00017
Cl12 0.00100 0.01258 -0.00616
Br1 -0.00080 0.00062 -0.00052
Br2 0.00005 0.00033 -0.00007
Br3 -0.00001 0.00098 -0.00143
Br4 0.00129 0.00036 0.00387
Br5 0.00001 0.00039 -0.00208
Br6 0.00037 -0.00012 0.00111
Br7 -0.00139 -0.00082 0.00130
Br8 -0.00009 0.00092 0.00100
Br9 0.00413 -0.04271 0.00067
Br10 -0.00030 -0.00115 0.00133
Br11 0.00054 0.00088 -0.00076
Br12 -0.00242 0.00721 0.00006
Sr1 0.00246 0.01059 -0.00184
Sr2 -0.00241 0.00358 0.00041
Sr3 0.00027 0.00041 -0.00151
Sr4 0.00008 0.00413 0.00000
Sr5 -0.00104 0.00317 0.00062
Sr6 0.00061 -0.00252 -0.00015
Sr7 -0.00042 -0.00016 -0.00263
Sr8 0.00130 0.00150 0.00026
Ba1 0.00055 -0.00065 0.00223
Ba2 0.00030 -0.00372 0.00014
Ba3 -0.00039 0.00006 0.00138
Ba4 -0.00267 -0.00624 -0.00095

Br9 moved by 0.00333 -0.01462 -0.00001
Cl1 -0.00016 -0.00082 0.00026
Cl2 0.00013 0.00068 -0.00026
Cl3 0.00277 -0.00146 -0.00322
Cl4 0.00026 -0.00009 -0.00061
Cl5 -0.00071 -0.00097 0.00022
Cl6 -0.00247 -0.00344 0.00527
Cl7 -0.00043 0.00030 0.00049
Cl8 -0.00166 -0.00043 -0.00283
Cl9 0.00126 -0.00610 -0.00391
Cl10 0.00125 0.00095 0.00025
Cl11 0.00045 -0.00067 0.00065
Cl12 -0.00005 -0.01041 0.00448
Br1 -0.00020 0.00069 0.00097
Br2 -0.00073 -0.00061 -0.00055
Br3 -0.00012 0.00096 -0.00072
Br4 -0.00005 -0.00110 -0.00217
Br5 0.00032 0.00038 -0.00065
Br6 0.00040 -0.00028 0.00039
Br7 0.00085 0.00013 -0.00024
Br8 -0.00028 0.00057 0.00089
Br9 -0.00437 0.04013 -0.00195
Br10 0.00010 -0.00282 0.00134
Br11 -0.00054 0.00065 -0.00024
Br12 0.00451 -0.00687 0.00205
Sr1 -0.00251 -0.00391 -0.00189
Sr2 0.00073 -0.00232 0.00132
Sr3 -0.00019 -0.00056 -0.00095
Sr4 0.00177 -0.00082 0.00040
Sr5 0.00048 -0.00281 0.00101
Sr6 -0.00013 0.00100 -0.00118
Sr7 -0.00047 0.00065 -0.00095
Sr8 0.00024 -0.00010 0.00001
Ba1 0.00128 -0.00109 0.00044
Ba2 -0.00032 0.00050 0.00115
Ba3 -0.00042 0.00085 0.00050
Ba4 -0.00099 -0.00078 0.00022

Br9 moved by -0.00266 -0.00591 0.01353
Cl1 -0.00022 0.00022 -0.00010
Cl2 -0.00047 0.00046 0.00075
Cl3 -0.00465 0.00233 0.00253
Cl4 0.00024 0.00019 0.00028
Cl5 0.00027 -0.00013 0.00174
Cl6 -0.00419 -0.00908 0.00898
Cl7 -0.00036 0.00033 0.00218
Cl8 0.00342 0.00269 0.00035
Cl9 0.00005 0.00202 -0.00057
Cl10 0.00020 -0.00032 -0.00158
Cl11 0.00022 -0.00050 0.00001
Cl12 0.00048 -0.00922 0.00203
Br1 0.00031 0.00020 0.00121
Br2 -0.00077 -0.00011 -0.00065
Br3 -0.00025 0.00024 0.00044
Br4 0.00189 0.00224 0.00422
Br5 0.00090 -0.00015 -0.00035
Br6 0.00011 0.00018 0.00172
Br7 -0.00214 0.00019 0.00119
Br8 -0.00010 0.00068 0.00143
Br9 0.00850 0.01780 -0.03401
Br10 -0.00020 -0.00229 0.00109
Br11 -0.00180 -0.00019 -0.00071
Br12 0.00254 -0.00225 0.00018
Sr1 -0.00174 0.00040 0.00174
Sr2 -0.00105 -0.00025 0.00491
Sr3 0.00006 -0.00050 -0.00222
Sr4 0.00052 -0.00011 0.00026
Sr5 -0.00101 -0.00152 0.00414
Sr6 -0.00037 0.00055 -0.00206
Sr7 -0.00058 -0.00050 -0.00359
Sr8 0.00050 0.00001 0.00370
Ba1 0.00183 -0.00031 -0.00071
Ba2 -0.00006 -0.00166 0.00012
Ba3 -0.00054 0.00110 -0.00035
Ba4 -0.00155 -0.00272 0.00172

Br9 moved by 0.00266 0.00591 -0.01353
Cl1 -0.00069 0.00156 0.00086
Cl2 0.00100 0.00060 -0.00158
Cl3 0.00367 -0.00306 -0.00227
Cl4 0.00012 -0.00030 -0.00134
Cl5 -0.00125 -0.00136 -0.00067
Cl6 0.00346 0.00780 -0.00856
Cl7 -0.00053 0.00036 -0.00198
Cl8 -0.00134 -0.00244 -0.00124
Cl9 0.00052 -0.00147 0.00002
Cl10 -0.00083 -0.00187 0.00177
Cl11 0.00099 -0.00014 0.00046
Cl12 0.00045 0.01132 -0.00358
Br1 -0.00132 0.00112 -0.00075
Br2 0.00010 -0.00017 0.00004
Br3 0.00012 0.00172 -0.00258
Br4 -0.00066 -0.00302 -0.00251
Br5 -0.00055 0.00092 -0.00237
Br6 0.00066 -0.00057 -0.00022
Br7 0.00158 -0.00087 -0.00013
Br8 -0.00028 0.00082 0.00045
Br9 -0.00911 -0.02058 0.03295
Br10 0.00000 -0.00168 0.00156
Br11 0.00185 0.00175 -0.00028
Br12 -0.00056 0.00281 0.00189
Sr1 0.00192 0.00660 -0.00548
Sr2 -0.00080 0.00155 -0.00321
Sr3 0.00002 0.00036 -0.00026
Sr4 0.00131 0.00350 0.00054
Sr5 0.00065 0.00211 -0.00322
Sr6 0.00083 -0.00204 0.00077
Sr7 -0.00031 0.00100 0.00002
Sr8 0.00127 0.00121 -0.00341
Ba1 0.00001 -0.00143 0.00339
Ba2 0.00005 -0.00156 0.00114
Ba3 -0.00027 -0.00021 0.00222
Ba4 -0.00208 -0.00431 -0.00245

Br10 moved by 0.01500 0.00000 0.00001
Cl1 -0.00069 0.00147 -0.00401
Cl2 0.00054 0.00071 0.00056
Cl3 -0.00034 -0.00006 0.00020
Cl4 0.00002 0.00035 -0.00086
Cl5 -0.00022 -0.00058 0.00044
Cl6 -0.00082 0.00180 0.00062
Cl7 -0.00202 0.00052 0.00034
Cl8 0.00469 0.00395 -0.00112
Cl9 0.01391 -0.00436 -0.00006
Cl10 -0.00082 -0.00151 0.00004
Cl11 0.00377 -0.00550 0.00073
Cl12 0.00175 0.00169 0.00014
Br1 -0.00054 0.00064 -0.00001
Br2 -0.00036 -0.00053 0.00031
Br3 -0.00004 0.00092 -0.00086
Br4 0.00053 -0.00032 0.00065
Br5 0.00063 0.00100 -0.00155
Br6 0.00057 -0.00067 0.00152
Br7 -0.00094 -0.00179 0.00089
Br8 0.00249 0.00021 -0.00067
Br9 0.00021 -0.00145 -0.00072
Br10 -0.04523 -0.00105 0.00057
Br11 0.00042 0.00220 0.00160
Br12 0.00370 0.00105 0.00002
Sr1 0.00269 0.00314 -0.00126
Sr2 -0.00134 0.00000 0.00044
Sr3 -0.00025 0.00001 -0.00100
Sr4 -0.00038 0.00217 -0.00025
Sr5 -0.00062 -0.00011 0.00039
Sr6 0.00249 -0.00041 -0.00053
Sr7 0.00314 0.00122 -0.00281
Sr8 0.00407 0.00011 -0.00030
Ba1 0.00159 0.00016 0.00218
Ba2 -0.00056 -0.00146 0.00072
Ba3 0.00010 0.00053 0.00074
Ba4 0.00786 -0.00405 0.00289

Br10 moved by -0.01500 0.00000 -0.00001
Cl1 -0.00027 0.00030 0.00479
Cl2 -0.00003 0.00037 -0.00137
Cl3 -0.00068 -0.00064 0.00006
Cl4 0.00034 -0.00046 -0.00020
Cl5 -0.00075 -0.00092 0.00062
Cl6 0.00020 -0.00286 -0.00047
Cl7 0.00114 0.00016 -0.00021
Cl8 -0.00262 -0.00375 0.00029
Cl9 -0.01299 0.00476 -0.00042
Cl10 0.00014 -0.00068 0.00013
Cl11 -0.00259 0.00495 -0.00026
Cl12 -0.00084 0.00016 -0.00166
Br1 -0.00046 0.00067 0.00047
Br2 -0.00030 0.00025 -0.00093
Br3 -0.00009 0.00103 -0.00129
Br4 0.00072 -0.00043 0.00107
Br5 -0.00029 -0.00022 -0.00117
Br6 0.00019 0.00027 -0.00001
Br7 0.00040 0.00114 0.00016
Br8 -0.00291 0.00130 0.00260
Br9 -0.00079 -0.00126 -0.00062
Br10 0.04535 -0.00278 0.00230
Br11 -0.00038 -0.00066 -0.00260
Br12 -0.00170 -0.00046 0.00203
Sr1 -0.00243 0.00401 -0.00245
Sr2 -0.00052 0.00128 0.00126
Sr3 0.00032 -0.00016 -0.00147
Sr4 0.00227 0.00117 0.00062
Sr5 0.00006 0.00049 0.00128
Sr6 -0.00165 -0.00092 -0.00054
Sr7 -0.00405 -0.00077 -0.00072
Sr8 -0.00217 0.00095 0.00048
Ba1 0.00022 -0.00190 0.00049
Ba2 0.00055 -0.00175 0.00056
Ba3 -0.00092 0.00037 0.00112
Ba4 -0.01247 -0.00301 -0.00391

Br10 moved by -0.00333 0.01462 0.00001
Cl1 0.00057 -0.00079 -0.00143
Cl2 0.00028 0.00063 0.00000
Cl3 -0.00052 -0.00012 0.00000
Cl4 0.00008 0.00067 -0.00108
Cl5 -0.00003 -0.00059 0.00013
Cl6 0.00107 0.00711 0.00263
Cl7 -0.00007 0.00027 0.00452
Cl8 0.00380 0.00254 -0.00049
Cl9 -0.00661 0.00109 -0.00060
Cl10 -0.00051 0.00027 0.00017
Cl11 -0.00544 0.00667 -0.00035
Cl12 -0.00006 0.00044 -0.00075
Br1 -0.00056 0.00070 0.00067
Br2 -0.00062 -0.00020 -0.00086
Br3 -0.00008 0.00113 -0.00095
Br4 0.00068 -0.00037 0.00014
Br5 0.00022 0.00080 -0.00118
Br6 -0.00014 -0.00023 0.00008
Br7 -0.00177 0.00724 -0.00139
Br8 -0.00078 0.00033 0.00162
Br9 -0.00033 -0.00048 -0.00060
Br10 0.01070 -0.03526 -0.00006
Br11 0.00155 0.00157 0.00150
Br12 0.00193 0.00051 0.00067
Sr1 -0.00040 0.00224 0.00003
Sr2 -0.00081 -0.00184 0.00056
Sr3 0.00018 -0.00002 -0.00108
Sr4 0.00112 -0.00029 0.00065
Sr5 -0.00055 -0.00018 0.00022
Sr6 0.00028 0.00208 -0.00090
Sr7 -0.00028 0.00379 -0.00377
Sr8 -0.00070 0.00443 0.00112
Ba1 0.00177 -0.00303 -0.00027
Ba2 0.00000 -0.00161 0.00148
Ba3 -0.00042 0.00066 0.00101
Ba4 -0.00355 -0.00018 -0.00144

Br10 moved by 0.00333 -0.01462 -0.00001
Cl1 -0.00150 0.00255 0.00224
Cl2 0.00024 0.00043 -0.00083
Cl3 -0.00051 -0.00058 0.00026
Cl4 0.00027 -0.00078 0.00001
Cl5 -0.00095 -0.00091 0.00093
Cl6 -0.00161 -0.00796 -0.00241
Cl7 -0.00079 0.00040 -0.00433
Cl8 -0.00173 -0.00228 -0.00034
Cl9 0.00726 -0.00050 0.00008
Cl10 -0.00019 -0.00246 -0.00001
Cl11 0.00648 -0.00714 0.00080
Cl12 0.00100 0.00144 -0.00074
Br1 -0.00044 0.00061 -0.00021
Br2 -0.00006 -0.00009 0.00025
Br3 -0.00004 0.00081 -0.00119
Br4 0.00057 -0.00037 0.00157
Br5 0.00011 -0.00003 -0.00154
Br6 0.00091 -0.00016 0.00143
Br7 0.00127 -0.00816 0.00252
Br8 0.00041 0.00116 0.00026
Br9 -0.00024 -0.00223 -0.00073
Br10 -0.01110 0.03142 0.00286
Br11 -0.00155 -0.00002 -0.00251
Br12 0.00006 0.00003 0.00141
Sr1 0.00067 0.00507 -0.00384
Sr2 -0.00102 0.00312 0.00114
Sr3 -0.00010 -0.00013 -0.00137
Sr4 0.00073 0.00359 -0.00028
Sr5 -0.00001 0.00054 0.00145
Sr6 0.00023 -0.00358 -0.00041
Sr7 -0.00067 -0.00340 0.00036
Sr8 0.00271 -0.00349 -0.00108
Ba1 0.00006 0.00131 0.00292
Ba2 -0.00001 -0.00159 -0.00021
Ba3 -0.00040 0.00024 0.00086
Ba4 -0.00007 -0.00687 0.00071

Br10 moved by -0.00266 -0.00591 0.01353
Cl1 -0.00477 -0.00009 0.01370
Cl2 0.00043 0.00096 0.00027
Cl3 -0.00039 -0.00049 0.00064
Cl4 0.00037 -0.00159 0.00108
Cl5 -0.00131 -0.00140 0.00129
Cl6 -0.00040 -0.00240 -0.00184
Cl7 -0.00027 0.00487 0.00951
Cl8 -0.00201 -0.00257 -0.00136
Cl9 0.00061 0.00110 -0.00235
Cl10 0.00013 -0.00135 0.00027
Cl11 0.00288 -0.00288 -0.00118
Cl12 0.00008 0.00119 -0.00046
Br1 -0.00079 0.00095 0.00108
Br2 0.00016 -0.00033 0.00052
Br3 0.00014 0.00108 -0.00073
Br4 0.00046 -0.00081 0.00248
Br5 0.00017 0.00036 -0.00156
Br6 0.00133 -0.00069 0.00191
Br7 0.00091 -0.00473 0.00035
Br8 -0.00205 0.00137 0.00144
Br9 -0.00078 -0.00177 -0.00103
Br10 0.00689 0.00992 -0.03597
Br11 0.00130 0.00213 0.00069
Br12 -0.00069 -0.00053 0.00107
Sr1 0.00000 0.00700 -0.00198
Sr2 -0.00095 0.00203 0.00203
Sr3 -0.00008 -0.00006 -0.00296
Sr4 0.00105 0.00247 0.00061
Sr5 -0.00064 -0.00035 -0.00131
Sr6 0.00043 -0.00208 0.00287
Sr7 -0.00258 -0.00307 0.00571
Sr8 0.00011 -0.00048 0.00328
Ba1 0.00135 -0.00176 0.00197
Ba2 0.00096 -0.00074 -0.00151
Ba3 -0.00117 0.00006 -0.00140
Ba4 -0.00089 -0.00532 0.00287

Br10 moved by 0.00266 0.00591 -0.01353
Cl1 0.00399 0.00190 -0.01335
Cl2 0.00009 0.00011 -0.00109
Cl3 -0.00064 -0.00021 -0.00037
Cl4 -0.00001 0.00145 -0.00214
Cl5 0.00031 -0.00011 -0.00023
Cl6 -0.00021 0.00133 0.00200
Cl7 -0.00059 -0.00406 -0.00911
Cl8 0.00409 0.00283 0.00050
Cl9 -0.00012 -0.00048 0.00183
Cl10 -0.00084 -0.00083 -0.00010
Cl11 -0.00165 0.00220 0.00168
Cl12 0.00086 0.00069 -0.00102
Br1 -0.00021 0.00036 -0.00061
Br2 -0.00084 0.00004 -0.00112
Br3 -0.00026 0.00087 -0.00141
Br4 0.00078 0.00007 -0.00076
Br5 0.00016 0.00041 -0.00117
Br6 -0.00055 0.00029 -0.00040
Br7 -0.00143 0.00401 0.00069
Br8 0.00164 0.00014 0.00045
Br9 0.00020 -0.00094 -0.00030
Br10 -0.00701 -0.01356 0.03821
Br11 -0.00128 -0.00059 -0.00167
Br12 0.00270 0.00109 0.00101
Sr1 0.00027 0.00035 -0.00189
Sr2 -0.00090 -0.00074 -0.00034
Sr3 0.00017 -0.00010 0.00049
Sr4 0.00083 0.00084 -0.00021
Sr5 0.00008 0.00070 0.00295
Sr6 0.00007 0.00059 -0.00415
Sr7 0.00141 0.00307 -0.00847
Sr8 0.00174 0.00157 -0.00306
Ba1 0.00047 0.00003 0.00073
Ba2 -0.00100 -0.00246 0.00277
Ba3 0.00037 0.00086 0.00327
Ba4 -0.00271 -0.00171 -0.00358

Br11 moved by 0.01500 0.00000 0.00001
Cl1 0.00364 0.00572 -0.00065
Cl2 -0.00095 0.00085 0.00031
Cl3 -0.00114 0.00244 0.00095
Cl4 0.00029 0.00006 -0.00053
Cl5 -0.00059 -0.00035 0.00017
Cl6 -0.00009 -0.00021 0.00008
Cl7 -0.00018 0.00053 0.00094
Cl8 0.00085 0.00052 -0.00378
Cl9 0.00150 0.00085 0.00033
Cl10 0.00478 -0.00906 0.00036
Cl11 -0.00004 -0.00101 0.00021
Cl12 0.01110 -0.00230 -0.00073
Br1 0.00213 0.00018 -0.00160
Br2 -0.00096 -0.00105 0.00001
Br3 -0.00004 0.00065 -0.00059
Br4 0.00114 0.00010 0.00065
Br5 0.00011 0.00041 -0.00163
Br6 0.00048 -0.00018 0.00096
Br7 -0.00004 -0.00084 0.00143
Br8 -0.00029 0.00074 0.00037
Br9 0.00246 -0.00020 -0.00162
Br10 0.00029 -0.00030 0.00358
Br11 -0.03800 0.00575 0.00704
Br12 0.00165 0.00010 0.00112
Sr1 -0.00045 0.00296 -0.00248
Sr2 0.00196 0.00084 0.00104
Sr3 0.00083 0.00068 -0.00034
Sr4 0.00036 0.00171 0.00043
Sr5 -0.00160 -0.00134 -0.00159
Sr6 -0.00033 -0.00098 -0.00105
Sr7 0.00016 0.00033 -0.00197
Sr8 0.00487 0.00018 0.00144
Ba1 0.00075 -0.00071 0.00163
Ba2 -0.00134 -0.00122 0.00023
Ba3 0.00263 0.00188 -0.00064
Ba4 0.00405 -0.00773 -0.00409

Br11 moved by -0.01500 0.00000 -0.00001
Cl1 -0.00451 -0.00384 0.00139
Cl2 0.00147 0.00024 -0.00107
Cl3 0.00014 -0.00311 -0.00067
Cl4 0.00005 -0.00017 -0.00053
Cl5 -0.00039 -0.00115 0.00089
Cl6 -0.00051 -0.00082 0.00008
Cl7 -0.00069 0.00018 -0.00073
Cl8 0.00130 -0.00024 0.00291
Cl9 -0.00092 -0.00026 -0.00083
Cl10 -0.00540 0.00672 -0.00019
Cl11 0.00126 0.00037 0.00027
Cl12 -0.01044 0.00430 -0.00080
Br1 -0.00309 0.00113 0.00201
Br2 0.00029 0.00075 -0.00062
Br3 -0.00008 0.00131 -0.00156
Br4 0.00010 -0.00085 0.00107
Br5 0.00023 0.00036 -0.00110
Br6 0.00029 -0.00021 0.00054
Br7 -0.00050 0.00015 -0.00036
Br8 -0.00009 0.00076 0.00151
Br9 -0.00307 -0.00256 0.00030
Br10 -0.00051 -0.00366 -0.00091
Br11 0.03763 -0.00442 -0.00832
Br12 0.00033 0.00045 0.00096
Sr1 0.00071 0.00417 -0.00122
Sr2 -0.00380 0.00044 0.00067
Sr3 -0.00073 -0.00083 -0.00212
Sr4 0.00150 0.00161 -0.00006
Sr5 0.00083 0.00162 0.00312
Sr6 0.00081 -0.00053 -0.00027
Sr7 -0.00104 0.00016 -0.00161
Sr8 -0.00230 0.00104 -0.00092
Ba1 0.00108 -0.00103 0.00105
Ba2 0.00131 -0.00201 0.00105
Ba3 -0.00345 -0.00097 0.00250
Ba4 -0.00779 0.00089 0.00355

Br11 moved by -0.00333 0.01462 0.00001
Cl1 0.00278 0.00382 0.00005
Cl2 0.00052 0.00043 0.00270
Cl3 0.00120 0.00811 0.00344
Cl4 0.00089 0.00029 -0.00096
Cl5 -0.00057 -0.00009 0.00004
Cl6 -0.00035 -0.00025 -0.00010
Cl7 -0.00042 0.00046 0.00050
Cl8 0.00194 -0.00136 -0.00206
Cl9 -0.00039 -0.00043 -0.00016
Cl10 -0.00857 0.00835 -0.00015
Cl11 0.00038 0.00145 0.00020
Cl12 -0.00455 0.00111 -0.00102
Br1 -0.00114 0.00020 0.00099
Br2 -0.00095 0.00432 -0.00163
Br3 -0.00049 0.00094 -0.00149
Br4 0.00060 0.00003 0.00117
Br5 0.00031 0.00042 -0.00241
Br6 0.00034 -0.00008 0.00087
Br7 -0.00078 -0.00034 -0.00032
Br8 -0.00021 0.00082 0.00180
Br9 0.00064 -0.00115 -0.00100
Br10 0.00121 -0.00125 0.00307
Br11 0.01347 -0.04374 -0.00355
Br12 0.00075 0.00144 0.00092
Sr1 0.00051 0.00099 -0.00192
Sr2 -0.00114 0.00266 0.00051
Sr3 0.00074 -0.00162 -0.00292
Sr4 0.00102 0.00176 0.00095
Sr5 -0.00094 0.00261 0.00011
Sr6 0.00013 -0.00113 -0.00123
Sr7 -0.00052 0.00057 -0.00168
Sr8 0.00066 0.00417 -0.00049
Ba1 0.00094 -0.00099 0.00157
Ba2 0.00000 -0.00351 0.00107
Ba3 0.00036 0.00485 -0.00313
Ba4 -0.00839 0.00614 0.00623

Br11 moved by 0.00333 -0.01462 -0.00001
Cl1 -0.00366 -0.00203 0.00069
Cl2 -0.00001 0.00067 -0.00351
Cl3 -0.00230 -0.00902 -0.00327
Cl4 -0.00054 -0.00040 -0.00010
Cl5 -0.00041 -0.00142 0.00102
Cl6 -0.00025 -0.00078 0.00027
Cl7 -0.00046 0.00026 -0.00028
Cl8 0.00019 0.00165 0.00117
Cl9 0.00094 0.00100 -0.00036
Cl10 0.00813 -0.01079 0.00034
Cl11 0.00085 -0.00210 0.00029
Cl12 0.00543 0.00075 -0.00048
Br1 0.00013 0.00112 -0.00052
Br2 0.00026 -0.00448 0.00098
Br3 0.00036 0.00101 -0.00065
Br4 0.00065 -0.00078 0.00055
Br5 0.00002 0.00035 -0.00031
Br6 0.00043 -0.00032 0.00063
Br7 0.00024 -0.00034 0.00138
Br8 -0.00017 0.00068 0.00011
Br9 -0.00122 -0.00156 -0.00034
Br10 -0.00140 -0.00273 -0.00039
Br11 -0.01325 0.04549 0.00212
Br12 0.00122 -0.00090 0.00115
Sr1 -0.00026 0.00614 -0.00178
Sr2 -0.00076 -0.00174 0.00146
Sr3 -0.00066 0.00145 0.00047
Sr4 0.00085 0.00155 -0.00058
Sr5 0.00035 -0.00226 0.00153
Sr6 0.00035 -0.00037 -0.00010
Sr7 -0.00037 -0.00008 -0.00190
Sr8 0.00115 -0.00296 0.00082
Ba1 0.00089 -0.00075 0.00109
Ba2 -0.00001 0.00032 0.00021
Ba3 -0.00112 -0.00386 0.00483
Ba4 0.00440 -0.01278 -0.00652

Br11 moved by -0.00266 -0.00591 0.01353
Cl1 -0.00370 -0.00237 -0.00043
Cl2 0.00038 0.00382 0.00619
Cl3 -0.00064 -0.00198 -0.00201
Cl4 -0.00108 -0.00090 0.00043
Cl5 -0.00034 -0.00228 0.00225
Cl6 -0.00018 -0.00063 0.00060
Cl7 -0.00029 0.00076 0.00083
Cl8 -0.00261 -0.00042 0.01005
Cl9 -0.00004 0.00052 -0.00011
Cl10 0.00228 -0.00390 -0.00181
Cl11 0.00140 -0.00065 0.00047
Cl12 0.00143 0.00124 -0.00247
Br1 -0.00242 0.00137 0.00101
Br2 0.00034 -0.00290 -0.00048
Br3 0.00074 0.00066 -0.00020
Br4 0.00069 -0.00041 0.00057
Br5 -0.00005 0.00005 0.00063
Br6 0.00054 -0.00011 0.00118
Br7 0.00057 -0.00066 0.00175
Br8 -0.00045 0.00092 0.00186
Br9 -0.00209 -0.00215 -0.00080
Br10 0.00115 -0.00045 0.00257
Br11 0.01162 0.01631 -0.03987
Br12 0.00026 -0.00011 0.00060
Sr1 0.00003 0.00506 -0.00061
Sr2 -0.00150 -0.00043 0.00385
Sr3 0.00037 -0.00080 -0.00065
Sr4 0.00170 0.00237 -0.00178
Sr5 -0.00107 -0.00176 0.00319
Sr6 -0.00014 -0.00119 -0.00263
Sr7 -0.00110 -0.00013 -0.00404
Sr8 0.00059 -0.00150 0.00366
Ba1 0.00091 -0.00084 -0.00063
Ba2 0.00019 -0.00059 0.00100
Ba3 -0.00280 -0.00450 0.01044
Ba4 -0.00472 -0.00140 0.00542

Br11 moved by 0.00266 0.00591 -0.01353
Cl1 0.00281 0.00416 0.00121
Cl2 0.00013 -0.00282 -0.00714
Cl3 -0.00038 0.00133 0.00229
Cl4 0.00146 0.00080 -0.00150
Cl5 -0.00065 0.00082 -0.00118
Cl6 -0.00043 -0.00040 -0.00045
Cl7 -0.00058 -0.00005 -0.00061
Cl8 0.00461 0.00069 -0.01059
Cl9 0.00061 0.00007 -0.00043
Cl10 -0.00301 0.00177 0.00196
Cl11 -0.00017 -0.00002 0.00001
Cl12 -0.00044 0.00062 0.00099
Br1 0.00145 -0.00007 -0.00055
Br2 -0.00102 0.00265 -0.00012
Br3 -0.00088 0.00129 -0.00195
Br4 0.00056 -0.00033 0.00116
Br5 0.00039 0.00072 -0.00336
Br6 0.00022 -0.00028 0.00033
Br7 -0.00110 -0.00003 -0.00069
Br8 0.00008 0.00058 0.00001
Br9 0.00149 -0.00057 -0.00054
Br10 -0.00136 -0.00352 0.00007
Br11 -0.01170 -0.01498 0.03930
Br12 0.00171 0.00065 0.00147
Sr1 0.00023 0.00207 -0.00308
Sr2 -0.00039 0.00127 -0.00186
Sr3 -0.00029 0.00064 -0.00184
Sr4 0.00018 0.00094 0.00218
Sr5 0.00048 0.00211 -0.00157
Sr6 0.00063 -0.00030 0.00133
Sr7 0.00019 0.00060 0.00047
Sr8 0.00121 0.00269 -0.00335
Ba1 0.00091 -0.00088 0.00331
Ba2 -0.00021 -0.00262 0.00025
Ba3 0.00223 0.00593 -0.00945
Ba4 0.00102 -0.00552 -0.00608

Br12 moved by 0.01500 0.00000 0.00001
Cl1 0.00411 0.00561 0.00570
Cl2 0.00010 0.00061 -0.00092
Cl3 -0.00072 0.00166 -0.00249
Cl4 0.00001 -0.00006 -0.00049
Cl5 -0.00044 -0.00077 0.00051
Cl6 0.00501 -0.00387 -0.00505
Cl7 -0.00029 0.00037 -0.00005
Cl8 0.00095 -0.00037 0.00031
Cl9 -0.00091 0.00029 -0.00055
Cl10 0.00085 -0.00176 0.00012
Cl11 0.01204 0.00170 0.00275
Cl12 -0.00017 -0.00037 -0.00139
Br1 -0.00052 0.00075 0.00037
Br2 0.00174 -0.00005 -0.00155
Br3 -0.00009 0.00094 -0.00141
Br4 0.00076 -0.00062 0.00167
Br5 -0.00037 0.00104 0.00024
Br6 0.00031 -0.00009 0.00056
Br7 0.00022 -0.00024 0.00071
Br8 -0.00004 0.00066 0.00176
Br9 0.00032 -0.00476 -0.00032
Br10 0.00258 -0.00043 0.00069
Br11 0.00067 0.00068 -0.00122
Br12 -0.04054 0.00007 0.00120
Sr1 0.00303 0.00331 -0.00064
Sr2 0.00264 0.00214 0.00091
Sr3 -0.00052 -0.00034 -0.00120
Sr4 0.00159 0.00264 0.00068
Sr5 0.00038 0.00037 0.00081
Sr6 0.00340 -0.00083 -0.00116
Sr7 -0.00095 -0.00011 -0.00189
Sr8 0.00082 -0.00024 0.00030
Ba1 -0.00045 -0.00127 0.00045
Ba2 0.00275 -0.00154 0.00038
Ba3 -0.00124 0.00042 0.00036
Ba4 0.00296 -0.00552 -0.00015

Br12 moved by -0.01500 0.00000 -0.00001
Cl1 -0.00510 -0.00392 -0.00505
Cl2 0.00041 0.00046 0.00010
Cl3 -0.00033 -0.00237 0.00277
Cl4 0.00035 -0.00004 -0.00057
Cl5 -0.00054 -0.00073 0.00055
Cl6 -0.00569 0.00292 0.00533
Cl7 -0.00058 0.00034 0.00026
Cl8 0.00115 0.00062 -0.00114
Cl9 0.00148 0.00035 0.00001
Cl10 -0.00156 -0.00041 0.00004
Cl11 -0.01052 -0.00228 -0.00216
Cl12 0.00110 0.00227 -0.00009
Br1 -0.00048 0.00057 0.00009
Br2 -0.00239 -0.00025 0.00090
Br3 -0.00003 0.00102 -0.00073
Br4 0.00049 -0.00012 0.00004
Br5 0.00069 -0.00028 -0.00300
Br6 0.00045 -0.00030 0.00094
Br7 -0.00075 -0.00044 0.00035
Br8 -0.00035 0.00084 0.00013
Br9 -0.00088 0.00207 -0.00101
Br10 -0.00282 -0.00358 0.00200
Br11 -0.00065 0.00086 0.00021
Br12 0.04271 0.00034 0.00084
Sr1 -0.00351 0.00399 -0.00320
Sr2 -0.00438 -0.00063 0.00080
Sr3 0.00061 0.00019 -0.00126
Sr4 0.00027 0.00066 -0.00030
Sr5 -0.00093 -0.00001 0.00084
Sr6 -0.00293 -0.00068 -0.00010
Sr7 0.00006 0.00060 -0.00170
Sr8 0.00096 0.00143 0.00000
Ba1 0.00229 -0.00047 0.00221
Ba2 -0.00278 -0.00166 0.00091
Ba3 0.00043 0.00048 0.00153
Ba4 -0.00623 -0.00183 -0.00053

Br12 moved by -0.00333 0.01462 0.00001
Cl1 0.00255 0.00157 0.00300
Cl2 0.00028 0.00063 -0.00095
Cl3 0.00132 0.00193 -0.00428
Cl4 0.00041 0.00017 -0.00027
Cl5 -0.00058 -0.00067 0.00052
Cl6 -0.00398 0.00084 0.00388
Cl7 -0.00026 0.00018 -0.00017
Cl8 0.00087 0.00194 -0.00038
Cl9 0.00047 0.00902 -0.00366
Cl10 -0.00032 -0.00071 -0.00028
Cl11 -0.00053 -0.00220 0.00039
Cl12 0.00005 0.00514 0.00163
Br1 -0.00043 0.00084 0.00026
Br2 -0.00114 -0.00072 0.00029
Br3 -0.00005 0.00103 -0.00074
Br4 0.00045 -0.00037 0.00011
Br5 0.00089 0.00139 0.00227
Br6 0.00044 -0.00020 0.00045
Br7 0.00013 0.00016 0.00078
Br8 -0.00051 0.00072 0.00006
Br9 -0.00400 0.00574 -0.00147
Br10 0.00004 -0.00192 0.00093
Br11 -0.00030 0.00193 -0.00030
Br12 0.00992 -0.03826 -0.00091
Sr1 -0.00127 0.00645 -0.00248
Sr2 0.00039 0.00553 0.00056
Sr3 -0.00034 0.00011 -0.00027
Sr4 0.00120 -0.00041 -0.00019
Sr5 0.00005 -0.00137 0.00150
Sr6 -0.00052 0.00219 -0.00073
Sr7 -0.00039 -0.00020 -0.00126
Sr8 0.00048 -0.00189 -0.00042
Ba1 0.00116 -0.00032 0.00103
Ba2 -0.00087 0.00109 0.00187
Ba3 -0.00041 0.00014 0.00011
Ba4 -0.00518 0.00051 -0.00088

Br12 moved by 0.00333 -0.01462 -0.00001
Cl1 -0.00346 0.00026 -0.00224
Cl2 0.00023 0.00044 0.00012
Cl3 -0.00231 -0.00262 0.00448
Cl4 -0.00005 -0.00028 -0.00079
Cl5 -0.00040 -0.00084 0.00055
Cl6 0.00334 -0.00187 -0.00369
Cl7 -0.00062 0.00053 0.00039
Cl8 0.00124 -0.00167 -0.00045
Cl9 0.00009 -0.00866 0.00327
Cl10 -0.00036 -0.00149 0.00044
Cl11 0.00170 0.00155 0.00008
Cl12 0.00091 -0.00335 -0.00320
Br1 -0.00058 0.00048 0.00021
Br2 0.00046 0.00045 -0.00090
Br3 -0.00007 0.00093 -0.00140
Br4 0.00080 -0.00038 0.00161
Br5 -0.00054 -0.00062 -0.00496
Br6 0.00033 -0.00019 0.00105
Br7 -0.00066 -0.00085 0.00029
Br8 0.00013 0.00078 0.00183
Br9 0.00331 -0.00825 0.00010
Br10 -0.00022 -0.00204 0.00174
Br11 0.00033 -0.00038 -0.00071
Br12 -0.00831 0.03871 0.00288
Sr1 0.00136 0.00072 -0.00126
Sr2 -0.00199 -0.00385 0.00116
Sr3 0.00041 -0.00026 -0.00219
Sr4 0.00067 0.00374 0.00055
Sr5 -0.00060 0.00175 0.00017
Sr6 0.00100 -0.00370 -0.00055
Sr7 -0.00050 0.00069 -0.00233
Sr8 0.00133 0.00306 0.00073
Ba1 0.00067 -0.00142 0.00164
Ba2 0.00086 -0.00428 -0.00060
Ba3 -0.00041 0.00075 0.00176
Ba4 0.00192 -0.00784 0.00020

Br12 moved by -0.00266 -0.00591 0.01353
Cl1 0.00147 0.00325 0.00055
Cl2 0.00033 0.00043 0.00170
Cl3 -0.00351 -0.00655 0.00698
Cl4 0.00122 0.00060 0.00088
Cl5 -0.00041 -0.00060 0.00126
Cl6 -0.00471 0.00277 0.00272
Cl7 -0.00119 0.00026 0.00129
Cl8 0.00121 -0.00045 -0.00087
Cl9 0.00045 -0.00756 0.00149
Cl10 -0.00068 -0.00134 -0.00016
Cl11 0.00058 0.00038 -0.00145
Cl12 0.00027 0.00189 -0.00128
Br1 -0.00040 0.00060 0.00073
Br2 -0.00185 0.00035 0.00010
Br3 -0.00048 0.00158 0.00001
Br4 0.00134 -0.00090 0.00176
Br5 0.00135 0.00357 0.00262
Br6 0.00011 -0.00125 0.00244
Br7 -0.00076 -0.00044 0.00023
Br8 0.00069 0.00030 0.00198
Br9 0.00142 -0.00410 -0.00158
Br10 -0.00180 -0.00299 0.00128
Br11 0.00003 0.00024 -0.00085
Br12 0.00866 0.01421 -0.03516
Sr1 0.00002 0.00254 0.00211
Sr2 -0.00198 -0.00105 0.00443
Sr3 0.00084 0.00049 -0.00318
Sr4 0.00091 0.00164 -0.00033
Sr5 -0.00083 0.00140 -0.00050
Sr6 -0.00069 -0.00274 0.00325
Sr7 -0.00065 0.00107 -0.00308
Sr8 0.00107 0.00144 0.00202
Ba1 0.00087 -0.00143 0.00041
Ba2 -0.00097 -0.00251 0.00573
Ba3 -0.00053 -0.00028 -0.00067
Ba4 -0.00144 -0.00483 0.00311

Br12 moved by 0.00266 0.00591 -0.01353
Cl1 -0.00235 -0.00144 0.00025
Cl2 0.00019 0.00065 -0.00251
Cl3 0.00258 0.00604 -0.00692
Cl4 -0.00088 -0.00072 -0.00196
Cl5 -0.00057 -0.00090 -0.00020
Cl6 0.00406 -0.00375 -0.00256
Cl7 0.00030 0.00045 -0.00106
Cl8 0.00089 0.00072 0.00001
Cl9 0.00012 0.00799 -0.00198
Cl10 -0.00001 -0.00086 0.00033
Cl11 0.00057 -0.00104 0.00191
Cl12 0.00066 0.00000 -0.00019
Br1 -0.00060 0.00072 -0.00026
Br2 0.00120 -0.00064 -0.00071
Br3 0.00036 0.00036 -0.00216
Br4 -0.00011 0.00016 -0.00004
Br5 -0.00099 -0.00275 -0.00532
Br6 0.00065 0.00085 -0.00094
Br7 0.00022 -0.00025 0.00082
Br8 -0.00105 0.00120 -0.00009
Br9 -0.00200 0.00138 0.00025
Br10 0.00156 -0.00100 0.00137
Br11 -0.00001 0.00130 -0.00014
Br12 -0.00660 -0.01356 0.03711
Sr1 0.00023 0.00458 -0.00581
Sr2 0.00020 0.00247 -0.00270
Sr3 -0.00078 -0.00063 0.00070
Sr4 0.00096 0.00169 0.00073
Sr5 0.00029 -0.00104 0.00213
Sr6 0.00096 0.00100 -0.00383
Sr7 -0.00024 -0.00058 -0.00049
Sr8 0.00072 -0.00025 -0.00170
Ba1 0.00096 -0.00031 0.00228
Ba2 0.00099 -0.00081 -0.00505
Ba3 -0.00029 0.00117 0.00253
Ba4 -0.00219 -0.00222 -0.00382

Sr1 moved by 0.01500 0.00000 0.00001
Cl1 0.00304 -0.00176 -0.00136
Cl2 -0.00024 0.00053 -0.00072
Cl3 -0.00305 -0.00049 0.00065
Cl4 0.00014 0.00047 0.00013
Cl5 0.00009 -0.00077 -0.00023
Cl6 0.00337 0.00014 0.00428
Cl7 -0.00015 0.00021 0.00033
Cl8 0.00046 -0.00020 -0.00062
Cl9 0.00041 0.00075 -0.00078
Cl10 0.00883 -0.00898 0.00358
Cl11 0.01353 0.00012 -0.00663
Cl12 -0.00045 0.00039 -0.00015
Br1 0.00016 0.00115 -0.00005
Br2 -0.00040 -0.00069 -0.00097
Br3 -0.00038 0.00077 -0.00159
Br4 0.00396 -0.00034 0.00017
Br5 -0.00103 0.00027 -0.00173
Br6 0.00020 -0.00015 0.00071
Br7 0.00046 0.00048 0.00148
Br8 -0.00076 0.00036 0.00142
Br9 0.00413 0.00229 -0.00028
Br10 0.00245 -0.00196 0.00171
Br11 -0.00058 0.00104 -0.00061
Br12 0.00464 -0.00042 0.00138
Sr1 -0.05451 0.01264 0.00082
Sr2 0.00828 -0.00007 0.00078
Sr3 0.00026 -0.00142 0.00333
Sr4 0.00079 0.00255 0.00245
Sr5 0.00073 0.00140 -0.00102
Sr6 0.00033 -0.00244 0.00371
Sr7 -0.00011 -0.00018 -0.00298
Sr8 -0.00220 -0.00333 -0.00006
Ba1 -0.00076 -0.00163 -0.00267
Ba2 0.00621 -0.00337 -0.00440
Ba3 -0.00272 0.00150 0.00151
Ba4 0.00484 0.00114 -0.00159

Sr1 moved by -0.01500 0.00000 -0.00001
Cl1 -0.00397 0.00350 0.00209
Cl2 0.00075 0.00053 -0.00010
Cl3 0.00203 -0.00023 -0.00037
Cl4 0.00021 -0.00058 -0.00120
Cl5 -0.00108 -0.00073 0.00130
Cl6 -0.00402 -0.00117 -0.00415
Cl7 -0.00073 0.00051 -0.00012
Cl8 0.00164 0.00048 -0.00022
Cl9 0.00017 -0.00016 0.00026
Cl10 -0.00984 0.00727 -0.00359
Cl11 -0.01340 -0.00080 0.00779
Cl12 0.00139 0.00150 -0.00133
Br1 -0.00116 0.00016 0.00052
Br2 -0.00052 0.00032 0.00023
Br3 0.00025 0.00118 -0.00055
Br4 -0.00272 -0.00039 0.00151
Br5 0.00137 0.00049 -0.00101
Br6 0.00057 -0.00025 0.00080
Br7 -0.00100 -0.00118 -0.00043
Br8 0.00037 0.00115 0.00046
Br9 -0.00458 -0.00479 -0.00104
Br10 -0.00267 -0.00203 0.00097
Br11 0.00058 0.00051 -0.00039
Br12 -0.00190 0.00079 0.00084
Sr1 0.05562 -0.00583 -0.00495
Sr2 -0.01014 0.00144 0.00092
Sr3 -0.00016 0.00128 -0.00582
Sr4 0.00107 0.00074 -0.00208
Sr5 -0.00131 -0.00104 0.00267
Sr6 0.00012 0.00094 -0.00499
Sr7 -0.00077 0.00068 -0.00060
Sr8 0.00398 0.00455 0.00036
Ba1 0.00262 -0.00010 0.00537
Ba2 -0.00624 0.00012 0.00559
Ba3 0.00193 -0.00060 0.00038
Ba4 -0.00848 -0.00826 0.00089

Sr1 moved by -0.00333 0.01462 0.00001
Cl1 -0.00501 0.01386 0.00731
Cl2 0.00032 0.00000 0.00002
Cl3 0.00012 0.00136 0.00106
Cl4 0.00038 -0.00002 -0.00198
Cl5 -0.00059 -0.00014 0.00031
Cl6 -0.00016 0.00333 0.00359
Cl7 -0.00047 0.00112 0.00125
Cl8 -0.00002 -0.00187 -0.00127
Cl9 0.00091 -0.00178 -0.00024
Cl10 -0.01148 0.01419 -0.00525
Cl11 -0.00139 0.00327 0.00150
Cl12 0.00142 -0.00164 -0.00073
Br1 -0.00044 -0.00113 0.00098
Br2 -0.00105 0.00231 -0.00111
Br3 -0.00029 0.00061 -0.00166
Br4 -0.00006 0.00264 -0.00023
Br5 0.00006 0.00082 -0.00172
Br6 0.00054 -0.00021 0.00075
Br7 0.00045 -0.00214 -0.00107
Br8 -0.00033 0.00097 0.00145
Br9 0.00153 0.00594 -0.00014
Br10 -0.00109 -0.00360 0.00414
Br11 -0.00045 -0.00199 -0.00015
Br12 0.00000 0.00318 0.00104
Sr1 0.02142 -0.05081 -0.00803
Sr2 -0.00333 -0.00156 0.00342
Sr3 -0.00154 -0.00175 -0.00651
Sr4 0.00155 0.00322 0.00341
Sr5 0.00071 0.00208 -0.00223
Sr6 -0.00115 -0.00217 -0.00453
Sr7 0.00022 0.00218 -0.00428
Sr8 -0.00104 0.01338 -0.00006
Ba1 0.00054 -0.00143 0.00272
Ba2 -0.00352 -0.00375 0.00477
Ba3 0.00198 0.00275 0.00465
Ba4 0.00129 -0.00120 -0.00116

Sr1 moved by 0.00333 -0.01462 -0.00001
Cl1 0.00444 -0.01314 -0.00723
Cl2 0.00020 0.00107 -0.00084
Cl3 -0.00113 -0.00206 -0.00078
Cl4 -0.00003 -0.00009 0.00093
Cl5 -0.00039 -0.00136 0.00075
Cl6 -0.00043 -0.00440 -0.00346
Cl7 -0.00040 -0.00041 -0.00104
Cl8 0.00214 0.00215 0.00042
Cl9 -0.00036 0.00235 -0.00029
Cl10 0.00990 -0.01535 0.00498
Cl11 0.00263 -0.00392 -0.00105
Cl12 -0.00050 0.00352 -0.00076
Br1 -0.00056 0.00244 -0.00050
Br2 0.00037 -0.00260 0.00048
Br3 0.00016 0.00135 -0.00047
Br4 0.00130 -0.00340 0.00196
Br5 0.00028 -0.00004 -0.00100
Br6 0.00023 -0.00019 0.00075
Br7 -0.00097 0.00145 0.00209
Br8 -0.00005 0.00053 0.00044
Br9 -0.00183 -0.00819 -0.00117
Br10 0.00089 -0.00057 -0.00139
Br11 0.00048 0.00355 -0.00084
Br12 0.00211 -0.00267 0.00105
Sr1 -0.02106 0.05781 0.00540
Sr2 0.00147 0.00281 -0.00169
Sr3 0.00162 0.00157 0.00402
Sr4 0.00033 0.00006 -0.00301
Sr5 -0.00126 -0.00172 0.00387
Sr6 0.00164 0.00071 0.00323
Sr7 -0.00113 -0.00169 0.00073
Sr8 0.00285 -0.01219 0.00036
Ba1 0.00131 -0.00032 -0.00009
Ba2 0.00354 0.00057 -0.00350
Ba3 -0.00282 -0.00185 -0.00280
Ba4 -0.00496 -0.00579 0.00044

Sr1 moved by -0.00266 -0.00591 0.01353
Cl1 -0.00156 0.00149 0.00431
Cl2 -0.00001 0.00087 -0.00182
Cl3 0.00006 -0.00029 0.00061
Cl4 0.00037 -0.00156 -0.00229
Cl5 -0.00141 -0.00180 -0.00127
Cl6 0.00295 0.00137 0.01830
Cl7 0.00022 0.00195 -0.00353
Cl8 0.00203 0.00115 -0.00011
Cl9 -0.00036 0.00140 0.00037
Cl10 0.00425 -0.00814 0.00607
Cl11 -0.00873 -0.00225 0.00843
Cl12 0.00087 0.00129 0.00007
Br1 -0.00072 0.00193 -0.00123
Br2 -0.00132 -0.00198 0.00225
Br3 -0.00029 0.00052 -0.00317
Br4 -0.00068 -0.00200 0.00627
Br5 -0.00041 -0.00021 -0.00239
Br6 0.00055 0.00004 -0.00091
Br7 -0.00002 -0.00088 0.00111
Br8 0.00005 0.00160 -0.00085
Br9 -0.00198 -0.00506 0.00269
Br10 0.00014 0.00044 0.00110
Br11 -0.00022 0.00163 0.00044
Br12 0.00170 -0.00105 0.00503
Sr1 0.00905 0.01711 -0.05849
Sr2 -0.00251 0.00420 -0.00394
Sr3 0.00468 -0.00175 0.00387
Sr4 0.00252 0.00574 0.00054
Sr5 -0.00262 -0.00412 0.00270
Sr6 0.00483 -0.00390 0.00412
Sr7 -0.00169 -0.00079 0.00550
Sr8 0.00217 -0.00307 -0.00430
Ba1 -0.00203 -0.00001 0.00882
Ba2 -0.00420 0.00204 0.00194
Ba3 0.00063 0.00202 0.00322
Ba4 -0.00629 -0.00791 -0.00342

Sr1 moved by 0.00266 0.00591 -0.01353
Cl1 0.00063 0.00030 -0.00353
Cl2 0.00053 0.00019 0.00100
Cl3 -0.00110 -0.00041 -0.00036
Cl4 -0.00001 0.00147 0.00123
Cl5 0.00044 0.00031 0.00234
Cl6 -0.00330 -0.00209 -0.01711
Cl7 -0.00109 -0.00124 0.00374
Cl8 0.00008 -0.00087 -0.00073
Cl9 0.00092 -0.00082 -0.00087
Cl10 -0.00513 0.00614 -0.00593
Cl11 0.00940 0.00161 -0.00766
Cl12 0.00007 0.00058 -0.00157
Br1 -0.00027 -0.00063 0.00169
Br2 0.00062 0.00170 -0.00289
Br3 0.00016 0.00143 0.00102
Br4 0.00213 0.00147 -0.00542
Br5 0.00073 0.00099 -0.00033
Br6 0.00021 -0.00043 0.00241
Br7 -0.00052 0.00019 -0.00004
Br8 -0.00042 -0.00010 0.00274
Br9 0.00146 0.00244 -0.00400
Br10 -0.00036 -0.00459 0.00173
Br11 0.00023 -0.00008 -0.00143
Br12 0.00028 0.00160 -0.00295
Sr1 -0.00849 -0.01065 0.05415
Sr2 0.00066 -0.00292 0.00563
Sr3 -0.00466 0.00162 -0.00635
Sr4 -0.00065 -0.00242 -0.00016
Sr5 0.00208 0.00454 -0.00102
Sr6 -0.00429 0.00239 -0.00540
Sr7 0.00080 0.00126 -0.00909
Sr8 -0.00037 0.00427 0.00457
Ba1 0.00383 -0.00171 -0.00611
Ba2 0.00423 -0.00530 -0.00064
Ba3 -0.00144 -0.00112 -0.00131
Ba4 0.00260 0.00088 0.00267

Sr2 moved by 0.01500 0.00000 0.00001
Cl1 -0.00100 0.00062 0.00021
Cl2 0.00055 0.00044 -0.00021
Cl3 0.00309 0.00007 0.00404
Cl4 0.00068 -0.00016 -0.00132
Cl5 -0.00067 -0.00028 0.00135
Cl6 -0.00264 -0.00073 0.00057
Cl7 -0.00091 0.00042 -0.00020
Cl8 0.00516 -0.00313 -0.00298
Cl9 -0.00076 -0.00008 0.00034
Cl10 0.00910 -0.00068 -0.00500
Cl11 0.01151 -0.01077 0.00412
Cl12 0.00073 0.00177 -0.00127
Br1 -0.00106 0.00009 0.00080
Br2 0.00036 0.00070 0.00064
Br3 -0.00037 0.00100 -0.00125
Br4 -0.00073 -0.00040 0.00063
Br5 0.00334 0.00031 -0.00172
Br6 -0.00014 -0.00060 0.00000
Br7 -0.00030 -0.00065 -0.00017
Br8 0.00040 0.00122 0.00076
Br9 0.00251 -0.00216 -0.00063
Br10 -0.00051 -0.00198 0.00123
Br11 0.00290 0.00124 -0.00035
Br12 0.00444 0.00220 0.00140
Sr1 0.00934 0.00316 -0.00196
Sr2 -0.05195 0.01491 0.00094
Sr3 -0.00168 -0.00087 -0.00486
Sr4 0.00686 0.00011 -0.00414
Sr5 0.00005 -0.00132 0.00529
Sr6 0.00138 0.00057 -0.00228
Sr7 -0.00304 0.00105 -0.00148
Sr8 0.00739 0.00484 -0.00109
Ba1 0.00123 -0.00244 0.00642
Ba2 -0.00012 -0.00074 0.00291
Ba3 -0.00019 0.00004 -0.00040
Ba4 -0.00496 -0.00777 -0.00034

Sr2 moved by -0.01500 0.00000 -0.00001
Cl1 0.00009 0.00117 0.00055
Cl2 -0.00004 0.00062 -0.00062
Cl3 -0.00406 -0.00077 -0.00373
Cl4 -0.00032 0.00005 0.00024
Cl5 -0.00032 -0.00121 -0.00028
Cl6 0.00204 -0.00028 -0.00043
Cl7 0.00003 0.00030 0.00041
Cl8 -0.00302 0.00345 0.00216
Cl9 0.00133 0.00064 -0.00087
Cl10 -0.00894 -0.00148 0.00463
Cl11 -0.00993 0.00955 -0.00347
Cl12 0.00020 0.00009 -0.00021
Br1 0.00006 0.00121 -0.00032
Br2 -0.00103 -0.00097 -0.00125
Br3 0.00024 0.00095 -0.00089
Br4 0.00197 -0.00034 0.00110
Br5 -0.00301 0.00045 -0.00095
Br6 0.00090 0.00020 0.00149
Br7 0.00001 0.00005 0.00136
Br8 -0.00078 0.00029 0.00112
Br9 -0.00385 -0.00038 -0.00083
Br10 0.00032 -0.00200 0.00143
Br11 -0.00287 0.00031 -0.00065
Br12 -0.00258 -0.00183 0.00067
Sr1 -0.00908 0.00389 -0.00175
Sr2 0.04943 -0.01323 0.00101
Sr3 0.00173 0.00071 0.00237
Sr4 -0.00499 0.00324 0.00459
Sr5 -0.00056 0.00168 -0.00368
Sr6 -0.00088 -0.00207 0.00098
Sr7 0.00212 -0.00057 -0.00211
Sr8 -0.00560 -0.00356 0.00138
Ba1 0.00058 0.00069 -0.00372
Ba2 0.00011 -0.00244 -0.00163
Ba3 -0.00063 0.00084 0.00228
Ba4 0.00134 0.00071 -0.00037

Sr2 moved by -0.00333 0.01462 0.00001
Cl1 -0.00160 -0.00133 -0.00031
Cl2 0.00026 0.00132 0.00055
Cl3 -0.00063 0.00313 0.00377
Cl4 -0.00021 0.00067 -0.00086
Cl5 -0.00005 -0.00102 -0.00135
Cl6 0.00025 0.00122 0.00088
Cl7 -0.00039 -0.00022 0.00044
Cl8 -0.00473 0.01503 0.00941
Cl9 0.00117 -0.00213 -0.00014
Cl10 -0.00140 0.00287 0.00106
Cl11 -0.01183 0.01588 -0.00513
Cl12 0.00117 -0.00080 -0.00069
Br1 -0.00072 0.00092 0.00076
Br2 0.00013 -0.00169 -0.00174
Br3 0.00020 0.00100 -0.00091
Br4 0.00050 0.00007 0.00054
Br5 -0.00067 0.00341 -0.00185
Br6 0.00030 -0.00053 0.00013
Br7 -0.00123 0.00220 -0.00024
Br8 -0.00003 -0.00081 0.00154
Br9 -0.00128 0.00176 -0.00044
Br10 -0.00064 -0.00461 0.00158
Br11 -0.00042 0.00312 -0.00055
Br12 0.00146 0.00463 0.00149
Sr1 -0.00265 0.00131 0.00083
Sr2 0.02388 -0.05921 -0.00485
Sr3 -0.00039 -0.00048 0.00018
Sr4 -0.00225 -0.00064 0.00383
Sr5 -0.00159 -0.00145 -0.00303
Sr6 0.00114 0.00124 -0.00341
Sr7 0.00212 0.00269 0.00187
Sr8 0.00398 0.00244 -0.00063
Ba1 -0.00088 -0.00229 -0.00451
Ba2 0.00079 0.00016 0.00384
Ba3 0.00016 0.00230 -0.00171
Ba4 -0.00395 0.00985 -0.00034

Sr2 moved by 0.00333 -0.01462 -0.00001
Cl1 0.00068 0.00311 0.00107
Cl2 0.00026 -0.00024 -0.00137
Cl3 -0.00041 -0.00379 -0.00349
Cl4 0.00057 -0.00078 -0.00020
Cl5 -0.00093 -0.00049 0.00240
Cl6 -0.00087 -0.00225 -0.00073
Cl7 -0.00049 0.00094 -0.00023
Cl8 0.00648 -0.01377 -0.00949
Cl9 -0.00059 0.00272 -0.00038
Cl10 0.00069 -0.00506 -0.00088
Cl11 0.01406 -0.01767 0.00605
Cl12 -0.00022 0.00268 -0.00080
Br1 -0.00029 0.00041 -0.00030
Br2 -0.00082 0.00141 0.00116
Br3 -0.00033 0.00095 -0.00123
Br4 0.00074 -0.00082 0.00118
Br5 0.00100 -0.00263 -0.00086
Br6 0.00047 0.00014 0.00136
Br7 0.00070 -0.00289 0.00132
Br8 -0.00035 0.00231 0.00033
Br9 0.00058 -0.00444 -0.00090
Br10 0.00043 0.00063 0.00107
Br11 0.00046 -0.00117 -0.00069
Br12 0.00032 -0.00447 0.00056
Sr1 0.00292 0.00586 -0.00455
Sr2 -0.02607 0.06056 0.00551
Sr3 0.00045 0.00034 -0.00260
Sr4 0.00409 0.00394 -0.00344
Sr5 0.00103 0.00178 0.00468
Sr6 -0.00065 -0.00274 0.00212
Sr7 -0.00299 -0.00220 -0.00542
Sr8 -0.00215 -0.00129 0.00093
Ba1 0.00271 0.00058 0.00721
Ba2 -0.00081 -0.00333 -0.00258
Ba3 -0.00097 -0.00140 0.00356
Ba4 0.00030 -0.01689 -0.00037

Sr2 moved by -0.00266 -0.00591 0.01353
Cl1 0.00043 0.00211 0.00072
Cl2 0.00077 0.00202 -0.00407
Cl3 0.00217 0.00146 0.01739
Cl4 -0.00051 -0.00100 -0.00229
Cl5 -0.00037 -0.00189 -0.00116
Cl6 0.00034 -0.00049 0.00075
Cl7 -0.00075 0.00078 -0.00129
Cl8 -0.00075 0.00257 0.00456
Cl9 0.00056 0.00044 0.00056
Cl10 -0.00605 -0.00301 0.00663
Cl11 0.00594 -0.00821 0.00587
Cl12 -0.00021 0.00184 0.00000
Br1 -0.00018 0.00157 -0.00175
Br2 -0.00001 -0.00103 0.00025
Br3 0.00013 0.00111 -0.00279
Br4 0.00030 -0.00102 -0.00014
Br5 -0.00086 -0.00109 0.00227
Br6 0.00022 -0.00058 -0.00108
Br7 -0.00141 -0.00201 0.00325
Br8 -0.00039 0.00170 -0.00028
Br9 0.00024 -0.00256 0.00338
Br10 -0.00014 -0.00128 0.00222
Br11 -0.00040 -0.00041 0.00200
Br12 -0.00015 -0.00242 0.00421
Sr1 -0.00127 0.00694 -0.00667
Sr2 0.00240 0.01647 -0.05504
Sr3 -0.00270 0.00088 0.00580
Sr4 -0.00299 0.00487 0.00123
Sr5 0.00443 -0.00275 0.00546
Sr6 -0.00188 -0.00481 0.00117
Sr7 0.00079 0.00166 0.00050
Sr8 -0.00356 -0.00337 -0.00305
Ba1 0.00592 -0.00285 0.00717
Ba2 0.00156 0.00243 0.00105
Ba3 -0.00139 -0.00068 0.00835
Ba4 -0.00023 -0.00740 -0.00518

Sr2 moved by 0.00266 0.00591 -0.01353
Cl1 -0.00135 -0.00033 0.00003
Cl2 -0.00025 -0.00095 0.00326
Cl3 -0.00344 -0.00246 -0.01816
Cl4 0.00085 0.00087 0.00123
Cl5 -0.00061 0.00038 0.00223
Cl6 -0.00093 -0.00054 -0.00057
Cl7 -0.00012 -0.00006 0.00151
Cl8 0.00287 -0.00226 -0.00542
Cl9 0.00001 0.00015 -0.00108
Cl10 0.00581 0.00082 -0.00675
Cl11 -0.00453 0.00738 -0.00539
Cl12 0.00115 0.00004 -0.00150
Br1 -0.00083 -0.00026 0.00221
Br2 -0.00067 0.00076 -0.00087
Br3 -0.00025 0.00084 0.00064
Br4 0.00095 0.00027 0.00186
Br5 0.00100 0.00166 -0.00426
Br6 0.00056 0.00018 0.00259
Br7 0.00090 0.00132 -0.00216
Br8 0.00000 -0.00018 0.00218
Br9 -0.00081 -0.00015 -0.00472
Br10 -0.00006 -0.00269 0.00044
Br11 0.00045 0.00237 -0.00329
Br12 0.00208 0.00288 -0.00214
Sr1 0.00153 0.00020 0.00299
Sr2 -0.00450 -0.01484 0.05760
Sr3 0.00280 -0.00105 -0.00829
Sr4 0.00482 -0.00150 -0.00088
Sr5 -0.00504 0.00312 -0.00383
Sr6 0.00234 0.00326 -0.00250
Sr7 -0.00168 -0.00118 -0.00411
Sr8 0.00540 0.00455 0.00339
Ba1 -0.00402 0.00110 -0.00448
Ba2 -0.00158 -0.00565 0.00023
Ba3 0.00058 0.00159 -0.00646
Ba4 -0.00342 0.00036 0.00449

Sr3 moved by 0.01500 0.00000 0.00001
Cl1 -0.00030 0.00144 -0.00012
Cl2 0.01042 -0.00842 0.00356
Cl3 0.01018 0.00001 -0.00570
Cl4 -0.00077 -0.00025 0.00003
Cl5 0.00342 -0.00339 -0.00154
Cl6 -0.00079 -0.00046 -0.00023
Cl7 -0.00306 0.00004 0.00076
Cl8 0.00087 0.00062 0.00032
Cl9 0.00080 0.00026 -0.00102
Cl10 0.00335 -0.00072 0.00335
Cl11 0.00101 -0.00035 0.00040
Cl12 -0.00013 0.00061 -0.00093
Br1 0.00373 0.00382 0.00069
Br2 0.00241 0.00023 -0.00012
Br3 -0.00052 0.00111 -0.00114
Br4 0.00520 -0.00164 0.00098
Br5 0.00074 0.00091 -0.00169
Br6 -0.00068 -0.00118 -0.00082
Br7 -0.00074 -0.00077 -0.00023
Br8 0.00294 0.00065 0.00061
Br9 -0.00163 -0.00143 -0.00095
Br10 -0.00038 -0.00191 0.00117
Br11 0.00078 0.00166 0.00041
Br12 0.00043 -0.00024 0.00159
Sr1 0.00032 0.00199 0.00271
Sr2 -0.00261 -0.00017 -0.00288
Sr3 -0.05288 0.01118 0.00121
Sr4 -0.00148 0.00248 0.00051
Sr5 0.00914 -0.00023 0.00069
Sr6 0.00054 -0.00201 0.00396
Sr7 0.00517 -0.00124 -0.00616
Sr8 0.00080 0.00144 0.00242
Ba1 0.00196 0.00046 -0.00042
Ba2 0.00680 0.00307 -0.00067
Ba3 -0.00352 -0.00366 0.00076
Ba4 -0.00152 -0.00393 -0.00150

Sr3 moved by -0.01500 0.00000 -0.00001
Cl1 -0.00061 0.00036 0.00087
Cl2 -0.01027 0.01003 -0.00458
Cl3 -0.01214 -0.00073 0.00657
Cl4 0.00113 0.00016 -0.00109
Cl5 -0.00443 0.00185 0.00259
Cl6 0.00019 -0.00057 0.00039
Cl7 0.00219 0.00065 -0.00052
Cl8 0.00124 -0.00035 -0.00117
Cl9 -0.00024 0.00032 0.00051
Cl10 -0.00408 -0.00148 -0.00321
Cl11 0.00021 -0.00030 0.00009
Cl12 0.00106 0.00127 -0.00056
Br1 -0.00461 -0.00230 -0.00021
Br2 -0.00309 -0.00051 -0.00049
Br3 0.00038 0.00084 -0.00101
Br4 -0.00316 0.00070 0.00089
Br5 -0.00040 -0.00014 -0.00103
Br6 0.00125 0.00072 0.00223
Br7 0.00021 0.00009 0.00130
Br8 -0.00332 0.00086 0.00123
Br9 0.00105 -0.00129 -0.00040
Br10 0.00019 -0.00206 0.00149
Br11 -0.00077 -0.00013 -0.00141
Br12 0.00155 0.00079 0.00047
Sr1 -0.00011 0.00513 -0.00637
Sr2 0.00079 0.00147 0.00461
Sr3 0.05362 -0.01175 -0.00407
Sr4 0.00338 0.00084 -0.00012
Sr5 -0.00971 0.00067 0.00098
Sr6 -0.00003 0.00052 -0.00529
Sr7 -0.00607 0.00169 0.00250
Sr8 0.00099 -0.00027 -0.00212
Ba1 -0.00014 -0.00220 0.00309
Ba2 -0.00682 -0.00636 0.00196
Ba3 0.00269 0.00458 0.00111
Ba4 -0.00211 -0.00309 0.00079

Sr3 moved by -0.00333 0.01462 0.00001
Cl1 0.00021 -0.00112 0.00043
Cl2 -0.01213 0.01627 -0.00640
Cl3 -0.00224 0.00325 0.00127
Cl4 0.00108 -0.00245 -0.00045
Cl5 -0.00535 0.01202 0.00850
Cl6 -0.00029 -0.00097 0.00053
Cl7 0.00042 0.00226 0.00095
Cl8 0.00149 -0.00012 -0.00225
Cl9 0.00003 0.00087 -0.00057
Cl10 -0.00044 0.00263 0.00315
Cl11 0.00055 0.00060 0.00138
Cl12 -0.00066 -0.00117 -0.00160
Br1 0.00105 0.00707 0.00079
Br2 -0.00093 0.00105 0.00005
Br3 -0.00057 -0.00163 -0.00078
Br4 -0.00063 0.00274 0.00100
Br5 0.00025 -0.00128 -0.00067
Br6 -0.00083 0.00220 -0.00024
Br7 -0.00037 -0.00072 -0.00006
Br8 -0.00108 0.00351 0.00044
Br9 -0.00040 -0.00095 -0.00098
Br10 0.00005 -0.00193 0.00144
Br11 0.00058 -0.00079 -0.00195
Br12 0.00086 0.00051 0.00152
Sr1 -0.00123 0.00197 -0.00579
Sr2 -0.00131 0.00024 0.00230
Sr3 0.02316 -0.05770 -0.00462
Sr4 0.00339 0.00405 0.00378
Sr5 -0.00288 -0.00215 0.00344
Sr6 -0.00128 -0.00242 -0.00596
Sr7 -0.00355 -0.00201 0.00184
Sr8 0.00157 0.00221 0.00329
Ba1 0.00190 0.00121 -0.00164
Ba2 0.00336 0.00068 -0.00029
Ba3 -0.00259 0.01371 0.00096
Ba4 -0.00120 -0.00165 -0.00281

Sr3 moved by 0.00333 -0.01462 -0.00001
Cl1 -0.00113 0.00290 0.00031
Cl2 0.01172 -0.01419 0.00512
Cl3 0.00123 -0.00396 -0.00103
Cl4 -0.00075 0.00234 -0.00061
Cl5 0.00468 -0.01447 -0.00815
Cl6 -0.00031 -0.00005 -0.00037
Cl7 -0.00128 -0.00153 -0.00072
Cl8 0.00061 0.00040 0.00142
Cl9 0.00053 -0.00029 0.00005
Cl10 -0.00024 -0.00485 -0.00299
Cl11 0.00066 -0.00126 -0.00090
Cl12 0.00160 0.00305 0.00010
Br1 -0.00181 -0.00531 -0.00030
Br2 0.00024 -0.00170 -0.00044
Br3 0.00045 0.00358 -0.00136
Br4 0.00200 -0.00352 0.00074
Br5 0.00008 0.00205 -0.00204
Br6 0.00159 -0.00261 0.00173
Br7 -0.00017 0.00003 0.00113
Br8 0.00069 -0.00202 0.00145
Br9 -0.00017 -0.00176 -0.00035
Br10 -0.00025 -0.00205 0.00122
Br11 -0.00055 0.00234 0.00092
Br12 0.00113 0.00003 0.00056
Sr1 0.00149 0.00520 0.00210
Sr2 -0.00052 0.00104 -0.00064
Sr3 -0.02286 0.05749 0.00314
Sr4 -0.00154 -0.00073 -0.00343
Sr5 0.00231 0.00247 -0.00175
Sr6 0.00177 0.00089 0.00462
Sr7 0.00270 0.00251 -0.00542
Sr8 0.00023 -0.00105 -0.00297
Ba1 -0.00007 -0.00295 0.00429
Ba2 -0.00341 -0.00384 0.00156
Ba3 0.00179 -0.01280 0.00090
Ba4 -0.00246 -0.00538 0.00212

Sr3 moved by -0.00266 -0.00591 0.01353
Cl1 -0.00113 0.00199 0.00093
Cl2 0.00545 -0.00691 0.00592
Cl3 -0.00834 -0.00223 0.00802
Cl4 0.00057 0.00015 0.00046
Cl5 -0.00216 0.00109 0.00523
Cl6 -0.00051 -0.00016 -0.00137
Cl7 -0.00002 0.00036 0.00058
Cl8 0.00122 -0.00106 -0.00213
Cl9 -0.00049 -0.00070 -0.00201
Cl10 0.00192 0.00000 0.01492
Cl11 0.00115 0.00107 -0.00318
Cl12 0.00135 0.00197 -0.00046
Br1 -0.00193 -0.00256 0.00332
Br2 -0.00052 -0.00091 0.00219
Br3 -0.00018 0.00175 -0.00010
Br4 0.00118 -0.00165 0.00473
Br5 0.00000 0.00140 -0.00260
Br6 -0.00095 -0.00198 0.00313
Br7 -0.00045 -0.00069 -0.00153
Br8 -0.00101 -0.00059 0.00424
Br9 -0.00071 -0.00195 -0.00180
Br10 0.00013 -0.00185 -0.00027
Br11 0.00037 -0.00022 -0.00001
Br12 0.00123 0.00121 -0.00085
Sr1 0.00477 0.00070 0.00275
Sr2 -0.00358 0.00158 0.00791
Sr3 0.00757 0.01693 -0.05474
Sr4 0.00211 0.00309 0.00256
Sr5 -0.00183 0.00371 -0.00410
Sr6 0.00474 -0.00233 0.00448
Sr7 -0.00424 0.00347 -0.00066
Sr8 0.00248 0.00459 0.00056
Ba1 -0.00137 -0.00511 0.00338
Ba2 -0.00482 -0.00609 -0.00249
Ba3 0.00105 -0.00351 -0.00398
Ba4 -0.00302 -0.00455 0.00701

Sr3 moved by 0.00266 0.00591 -0.01353
Cl1 0.00020 -0.00021 -0.00017
Cl2 -0.00514 0.00818 -0.00676
Cl3 0.00680 0.00154 -0.00745
Cl4 -0.00021 -0.00027 -0.00153
Cl5 0.00118 -0.00262 -0.00416
Cl6 -0.00009 -0.00087 0.00152
Cl7 -0.00087 0.00036 -0.00037
Cl8 0.00089 0.00134 0.00128
Cl9 0.00106 0.00129 0.00150
Cl10 -0.00240 -0.00194 -0.01388
Cl11 0.00007 -0.00172 0.00365
Cl12 -0.00040 -0.00009 -0.00102
Br1 0.00098 0.00396 -0.00285
Br2 -0.00018 0.00025 -0.00253
Br3 0.00005 0.00020 -0.00204
Br4 0.00006 0.00091 -0.00300
Br5 0.00035 -0.00065 -0.00013
Br6 0.00169 0.00159 -0.00165
Br7 -0.00009 0.00000 0.00259
Br8 0.00081 0.00228 -0.00311
Br9 0.00013 -0.00076 0.00047
Br10 -0.00034 -0.00212 0.00293
Br11 -0.00036 0.00176 -0.00098
Br12 0.00076 -0.00066 0.00293
Sr1 -0.00446 0.00642 -0.00643
Sr2 0.00171 -0.00026 -0.00618
Sr3 -0.00712 -0.01744 0.05160
Sr4 -0.00024 0.00024 -0.00215
Sr5 0.00126 -0.00336 0.00574
Sr6 -0.00431 0.00084 -0.00580
Sr7 0.00339 -0.00303 -0.00289
Sr8 -0.00068 -0.00339 -0.00026
Ba1 0.00322 0.00342 -0.00068
Ba2 0.00476 0.00289 0.00373
Ba3 -0.00185 0.00441 0.00583
Ba4 -0.00062 -0.00251 -0.00775

Sr4 moved by 0.01500 0.00000 0.00001
Cl1 -0.00088 0.00097 0.00007
Cl2 0.00137 0.00149 -0.00059
Cl3 -0.00021 0.00000 0.00090
Cl4 -0.00213 -0.00029 -0.00009
Cl5 0.00806 0.00219 0.00781
Cl6 0.00303 0.00199 0.00075
Cl7 -0.00112 0.00012 0.00025
Cl8 0.01340 0.00460 -0.00534
Cl9 0.00392 -0.00259 0.00189
Cl10 -0.00048 -0.00170 -0.00120
Cl11 -0.00070 -0.00116 0.00010
Cl12 0.00075 0.00086 -0.00049
Br1 -0.00098 0.00060 0.00004
Br2 0.00019 -0.00007 -0.00094
Br3 0.00313 0.00137 -0.00125
Br4 -0.00026 -0.00054 0.00046
Br5 0.00157 0.00043 -0.00150
Br6 0.00421 -0.00206 -0.00064
Br7 0.00227 0.00001 0.00088
Br8 -0.00016 0.00001 0.00092
Br9 0.00260 -0.00157 -0.00063
Br10 -0.00143 -0.00210 0.00115
Br11 -0.00056 0.00073 0.00022
Br12 0.00166 0.00070 0.00133
Sr1 0.00000 0.00416 0.00014
Sr2 0.00500 -0.00127 -0.00318
Sr3 -0.00239 0.00190 0.00046
Sr4 -0.05212 -0.00584 -0.00495
Sr5 0.00003 0.00092 -0.00011
Sr6 -0.00275 -0.00377 -0.00089
Sr7 0.00879 0.00101 -0.00125
Sr8 0.00113 -0.00133 0.00461
Ba1 0.00777 0.00396 -0.00026
Ba2 0.00082 -0.00139 -0.00154
Ba3 -0.00015 -0.00217 0.00543
Ba4 -0.00338 -0.00017 -0.00255

Sr4 moved by -0.01500 0.00000 -0.00001
Cl1 -0.00004 0.00081 0.00068
Cl2 -0.00084 -0.00042 -0.00024
Cl3 -0.00080 -0.00071 -0.00064
Cl4 0.00248 0.00018 -0.00100
Cl5 -0.00876 -0.00348 -0.00632
Cl6 -0.00362 -0.00306 -0.00061
Cl7 0.00023 0.00059 -0.00004
Cl8 -0.01026 -0.00390 0.00404
Cl9 -0.00331 0.00315 -0.00240
Cl10 -0.00022 -0.00049 0.00138
Cl11 0.00191 0.00053 0.00039
Cl12 0.00018 0.00102 -0.00100
Br1 -0.00002 0.00072 0.00042
Br2 -0.00086 -0.00021 0.00033
Br3 -0.00326 0.00055 -0.00085
Br4 0.00150 -0.00021 0.00126
Br5 -0.00097 0.00015 -0.00120
Br6 -0.00355 0.00180 0.00227
Br7 -0.00356 -0.00072 -0.00005
Br8 -0.00021 0.00148 0.00096
Br9 -0.00316 -0.00114 -0.00071
Br10 0.00122 -0.00190 0.00152
Br11 0.00058 0.00081 -0.00120
Br12 0.00033 -0.00014 0.00075
Sr1 0.00028 0.00297 -0.00383
Sr2 -0.00685 0.00252 0.00480
Sr3 0.00247 -0.00205 -0.00292
Sr4 0.05319 0.00871 0.00541
Sr5 -0.00059 -0.00055 0.00177
Sr6 0.00322 0.00225 -0.00044
Sr7 -0.00967 -0.00046 -0.00228
Sr8 0.00070 0.00255 -0.00433
Ba1 -0.00594 -0.00578 0.00296
Ba2 -0.00083 -0.00182 0.00281
Ba3 -0.00068 0.00306 -0.00353
Ba4 -0.00029 -0.00685 0.00182

Sr4 moved by -0.00333 0.01462 0.00001
Cl1 -0.00011 0.00043 0.00066
Cl2 0.00050 -0.00148 -0.00012
Cl3 -0.00035 -0.00099 -0.00110
Cl4 0.00049 0.00232 -0.00036
Cl5 0.00130 0.00359 0.00341
Cl6 0.00271 0.01140 0.00204
Cl7 -0.00011 -0.00247 0.00048
Cl8 0.00204 0.00421 -0.00070
Cl9 -0.00385 0.01704 -0.00912
Cl10 -0.00065 -0.00051 -0.00008
Cl11 -0.00002 -0.00137 -0.00092
Cl12 -0.00014 0.00153 0.00148
Br1 -0.00073 0.00016 0.00084
Br2 -0.00041 0.00015 -0.00046
Br3 -0.00019 0.00387 -0.00136
Br4 0.00072 -0.00067 -0.00003
Br5 0.00076 0.00196 -0.00129
Br6 -0.00179 0.00523 0.00276
Br7 -0.00154 0.00291 -0.00030
Br8 -0.00097 -0.00165 0.00046
Br9 -0.00087 0.00118 -0.00153
Br10 0.00069 -0.00379 0.00155
Br11 0.00018 0.00090 0.00017
Br12 0.00181 -0.00167 0.00034
Sr1 0.00104 0.00521 0.00305
Sr2 -0.00377 -0.00154 0.00372
Sr3 0.00139 0.00205 0.00122
Sr4 0.00586 -0.05566 0.00603
Sr5 -0.00076 0.00174 0.00079
Sr6 -0.00271 0.01174 -0.00031
Sr7 -0.00192 0.00052 -0.00177
Sr8 -0.00170 -0.00127 -0.00483
Ba1 0.00383 0.00102 -0.00057
Ba2 -0.00001 -0.00461 0.00216
Ba3 -0.00257 -0.00126 -0.00319
Ba4 0.00186 -0.00021 -0.00312

Sr4 moved by 0.00333 -0.01462 -0.00001
Cl1 -0.00080 0.00135 0.00010
Cl2 0.00002 0.00254 -0.00072
Cl3 -0.00067 0.00028 0.00136
Cl4 -0.00013 -0.00244 -0.00071
Cl5 -0.00225 -0.00512 -0.00231
Cl6 -0.00364 -0.01345 -0.00215
Cl7 -0.00076 0.00320 -0.00028
Cl8 0.00003 -0.00395 -0.00013
Cl9 0.00413 -0.01526 0.00785
Cl10 -0.00004 -0.00169 0.00024
Cl11 0.00124 0.00072 0.00141
Cl12 0.00107 0.00035 -0.00296
Br1 -0.00028 0.00115 -0.00038
Br2 -0.00026 -0.00043 -0.00014
Br3 0.00002 -0.00201 -0.00067
Br4 0.00053 -0.00008 0.00175
Br5 -0.00015 -0.00147 -0.00140
Br6 0.00232 -0.00531 -0.00098
Br7 0.00101 -0.00362 0.00136
Br8 0.00057 0.00315 0.00141
Br9 0.00029 -0.00390 0.00019
Br10 -0.00087 -0.00018 0.00111
Br11 -0.00016 0.00065 -0.00118
Br12 0.00017 0.00222 0.00175
Sr1 -0.00079 0.00192 -0.00679
Sr2 0.00193 0.00289 -0.00203
Sr3 -0.00129 -0.00223 -0.00367
Sr4 -0.00334 0.05892 -0.00504
Sr5 0.00020 -0.00137 0.00089
Sr6 0.00318 -0.01325 -0.00099
Sr7 0.00099 -0.00007 -0.00183
Sr8 0.00347 0.00243 0.00512
Ba1 -0.00201 -0.00273 0.00327
Ba2 -0.00001 0.00140 -0.00090
Ba3 0.00175 0.00220 0.00508
Ba4 -0.00547 -0.00685 0.00238

Sr4 moved by -0.00266 -0.00591 0.01353
Cl1 -0.00071 0.00128 -0.00112
Cl2 -0.00051 0.00146 -0.00053
Cl3 0.00010 -0.00124 -0.00191
Cl4 0.00058 -0.00054 -0.00019
Cl5 0.00311 -0.00017 0.00860
Cl6 -0.00148 -0.00344 0.00290
Cl7 0.00025 0.00121 0.00068
Cl8 -0.00672 -0.00357 0.00618
Cl9 0.00274 -0.01148 0.00944
Cl10 -0.00113 -0.00183 -0.00105
Cl11 0.00093 0.00006 0.00126
Cl12 0.00114 0.00220 -0.00438
Br1 -0.00042 0.00129 -0.00097
Br2 -0.00064 -0.00024 -0.00221
Br3 -0.00122 -0.00141 0.00319
Br4 0.00023 -0.00109 -0.00096
Br5 -0.00055 -0.00046 0.00216
Br6 -0.00091 0.00005 0.00496
Br7 0.00045 -0.00219 0.00426
Br8 0.00026 0.00145 0.00293
Br9 -0.00058 -0.00248 -0.00068
Br10 -0.00045 -0.00089 0.00177
Br11 0.00031 0.00149 -0.00257
Br12 0.00093 0.00071 0.00069
Sr1 0.00183 0.00617 -0.00210
Sr2 -0.00527 0.00451 0.00213
Sr3 0.00043 0.00192 0.00121
Sr4 0.00836 0.03044 -0.04745
Sr5 -0.00127 -0.00324 0.00718
Sr6 0.00207 -0.00498 -0.00553
Sr7 -0.00193 -0.00002 -0.00750
Sr8 0.00569 -0.00076 0.00563
Ba1 -0.00335 -0.00401 -0.00142
Ba2 -0.00211 0.00047 0.00577
Ba3 0.00467 -0.00186 0.00648
Ba4 -0.00484 -0.00883 0.00316

Sr4 moved by 0.00266 0.00591 -0.01353
Cl1 -0.00021 0.00050 0.00187
Cl2 0.00101 -0.00038 -0.00028
Cl3 -0.00112 0.00054 0.00218
Cl4 -0.00022 0.00042 -0.00086
Cl5 -0.00392 -0.00122 -0.00740
Cl6 0.00088 0.00241 -0.00276
Cl7 -0.00112 -0.00048 -0.00045
Cl8 0.00934 0.00404 -0.00720
Cl9 -0.00240 0.01292 -0.01039
Cl10 0.00045 -0.00036 0.00121
Cl11 0.00028 -0.00071 -0.00079
Cl12 -0.00021 -0.00034 0.00289
Br1 -0.00058 0.00003 0.00144
Br2 -0.00004 -0.00006 0.00160
Br3 0.00089 0.00293 -0.00466
Br4 0.00102 0.00035 0.00269
Br5 0.00091 0.00122 -0.00486
Br6 0.00163 -0.00039 -0.00340
Br7 -0.00098 0.00151 -0.00321
Br8 -0.00064 0.00004 -0.00105
Br9 0.00004 -0.00027 -0.00104
Br10 0.00025 -0.00308 0.00088
Br11 -0.00030 0.00006 0.00157
Br12 0.00105 -0.00015 0.00137
Sr1 -0.00159 0.00095 -0.00156
Sr2 0.00347 -0.00323 -0.00040
Sr3 -0.00035 -0.00209 -0.00369
Sr4 -0.00677 -0.02790 0.04795
Sr5 0.00071 0.00359 -0.00552
Sr6 -0.00160 0.00350 0.00422
Sr7 0.00105 0.00049 0.00391
Sr8 -0.00396 0.00196 -0.00535
Ba1 0.00514 0.00226 0.00404
Ba2 0.00207 -0.00364 -0.00448
Ba3 -0.00542 0.00275 -0.00457
Ba4 0.00123 0.00183 -0.00388

Sr5 moved by 0.01500 0.00000 0.00001
Cl1 -0.00142 0.00049 0.00096
Cl2 0.01096 0.00093 -0.00623
Cl3 0.01114 -0.01127 0.00486
Cl4 0.00024 0.00027 -0.00100
Cl5 -0.00104 -0.00106 0.00031
Cl6 0.00005 -0.00071 0.00031
Cl7 0.00316 0.00110 0.00382
Cl8 0.00165 0.00008 -0.00107
Cl9 0.00020 0.00077 0.00050
Cl10 -0.00297 -0.00128 0.00068
Cl11 0.00007 -0.00032 -0.00012
Cl12 0.00447 -0.00279 -0.00356
Br1 0.00218 0.00012 0.00017
Br2 -0.00092 0.00005 -0.00039
Br3 0.00252 0.00111 -0.00078
Br4 0.00492 0.00304 0.00138
Br5 -0.00036 -0.00015 -0.00074
Br6 0.00111 0.00064 0.00168
Br7 -0.00050 -0.00020 0.00040
Br8 -0.00151 0.00076 0.00075
Br9 0.00291 -0.00141 -0.00095
Br10 -0.00044 -0.00235 0.00070
Br11 -0.00111 -0.00013 -0.00196
Br12 0.00165 0.00076 0.00075
Sr1 0.00115 0.00481 -0.00371
Sr2 -0.00063 -0.00063 0.00562
Sr3 0.00947 -0.00062 -0.00132
Sr4 0.00124 0.00123 -0.00103
Sr5 -0.05273 0.01411 0.00190
Sr6 -0.00153 -0.00159 -0.00434
Sr7 -0.00053 0.00104 0.00040
Sr8 0.00655 -0.00082 -0.00422
Ba1 0.00133 -0.00256 0.00602
Ba2 -0.00319 -0.00591 0.00050
Ba3 0.00620 0.00513 -0.00024
Ba4 -0.00426 -0.00266 -0.00004

Sr5 moved by -0.01500 0.00000 -0.00001
Cl1 0.00049 0.00128 -0.00021
Cl2 -0.00955 0.00016 0.00483
Cl3 -0.01176 0.00997 -0.00438
Cl4 0.00011 -0.00039 -0.00005
Cl5 0.00006 -0.00044 0.00076
Cl6 -0.00065 -0.00033 -0.00015
Cl7 -0.00398 -0.00038 -0.00356
Cl8 0.00047 0.00020 0.00022
Cl9 0.00036 -0.00019 -0.00101
Cl10 0.00228 -0.00089 -0.00054
Cl11 0.00115 -0.00032 0.00060
Cl12 -0.00351 0.00471 0.00210
Br1 -0.00392 0.00138 0.00017
Br2 0.00026 -0.00034 -0.00022
Br3 -0.00264 0.00086 -0.00138
Br4 -0.00381 -0.00401 0.00033
Br5 0.00070 0.00091 -0.00197
Br6 -0.00033 -0.00102 -0.00017
Br7 -0.00004 -0.00049 0.00066
Br8 0.00113 0.00074 0.00115
Br9 -0.00349 -0.00131 -0.00034
Br10 0.00024 -0.00163 0.00195
Br11 0.00132 0.00174 0.00105
Br12 0.00034 -0.00021 0.00132
Sr1 -0.00088 0.00232 0.00002
Sr2 -0.00124 0.00192 -0.00390
Sr3 -0.00938 0.00040 -0.00116
Sr4 0.00062 0.00207 0.00140
Sr5 0.05146 -0.01329 0.00006
Sr6 0.00198 0.00008 0.00300
Sr7 -0.00035 -0.00053 -0.00398
Sr8 -0.00474 0.00205 0.00460
Ba1 0.00055 0.00083 -0.00339
Ba2 0.00319 0.00268 0.00078
Ba3 -0.00701 -0.00415 0.00209
Ba4 0.00059 -0.00438 -0.00068

Sr5 moved by -0.00333 0.01462 0.00001
Cl1 0.00052 -0.00166 0.00043
Cl2 -0.00105 0.00422 0.00055
Cl3 -0.01356 0.01601 -0.00601
Cl4 0.00063 -0.00199 -0.00049
Cl5 -0.00158 -0.00278 -0.00027
Cl6 -0.00036 0.00028 0.00115
Cl7 -0.00019 0.00412 0.00402
Cl8 0.00091 0.00078 -0.00063
Cl9 0.00055 0.00028 -0.00195
Cl10 0.00031 0.00079 0.00093
Cl11 0.00066 -0.00091 0.00077
Cl12 -0.00574 0.01755 0.00961
Br1 -0.00133 0.00365 0.00049
Br2 -0.00082 -0.00285 0.00003
Br3 -0.00087 -0.00038 0.00142
Br4 0.00209 0.00610 0.00142
Br5 0.00003 0.00063 -0.00090
Br6 0.00100 -0.00192 -0.00071
Br7 -0.00013 -0.00035 0.00061
Br8 -0.00026 0.00118 0.00050
Br9 -0.00109 0.00163 -0.00128
Br10 -0.00032 -0.00234 0.00065
Br11 -0.00117 0.00309 -0.00161
Br12 0.00103 -0.00135 0.00179
Sr1 0.00109 0.00546 -0.00492
Sr2 -0.00245 -0.00101 -0.00450
Sr3 -0.00249 -0.00235 0.00145
Sr4 0.00159 0.00347 -0.00236
Sr5 0.02455 -0.05977 -0.00721
Sr6 -0.00025 -0.00111 0.00075
Sr7 0.00020 0.00189 0.00125
Sr8 -0.00236 -0.00160 0.00400
Ba1 -0.00065 -0.00230 -0.00290
Ba2 -0.00206 0.01175 0.00053
Ba3 0.00288 0.00285 0.00005
Ba4 0.00068 -0.00105 0.00336

Sr5 moved by 0.00333 -0.01462 -0.00001
Cl1 -0.00142 0.00345 0.00032
Cl2 0.00155 -0.00316 -0.00136
Cl3 0.01354 -0.01778 0.00676
Cl4 -0.00026 0.00189 -0.00056
Cl5 0.00059 0.00128 0.00134
Cl6 -0.00025 -0.00130 -0.00098
Cl7 -0.00070 -0.00337 -0.00381
Cl8 0.00120 -0.00050 -0.00021
Cl9 0.00002 0.00030 0.00143
Cl10 -0.00101 -0.00299 -0.00078
Cl11 0.00055 0.00026 -0.00029
Cl12 0.00628 -0.01457 -0.01030
Br1 0.00021 -0.00230 -0.00003
Br2 0.00014 0.00256 -0.00064
Br3 0.00075 0.00254 -0.00366
Br4 -0.00110 -0.00730 0.00028
Br5 0.00031 0.00015 -0.00183
Br6 -0.00024 0.00153 0.00225
Br7 -0.00041 -0.00033 0.00045
Br8 -0.00012 0.00032 0.00138
Br9 0.00051 -0.00433 -0.00006
Br10 0.00012 -0.00164 0.00200
Br11 0.00119 -0.00154 0.00063
Br12 0.00095 0.00190 0.00027
Sr1 -0.00084 0.00167 0.00124
Sr2 0.00060 0.00232 0.00623
Sr3 0.00258 0.00224 -0.00394
Sr4 0.00029 -0.00015 0.00270
Sr5 -0.02531 0.06024 0.00765
Sr6 0.00071 -0.00038 -0.00202
Sr7 -0.00110 -0.00136 -0.00485
Sr8 0.00412 0.00277 -0.00369
Ba1 0.00247 0.00052 0.00556
Ba2 0.00203 -0.01497 0.00075
Ba3 -0.00366 -0.00200 0.00183
Ba4 -0.00430 -0.00598 -0.00405

Sr5 moved by -0.00266 -0.00591 0.01353
Cl1 -0.00009 0.00113 0.00112
Cl2 -0.00633 -0.00135 0.00680
Cl3 0.00590 -0.00899 0.00672
Cl4 -0.00025 0.00106 0.00020
Cl5 0.00049 0.00029 0.00084
Cl6 0.00021 0.00112 -0.00350
Cl7 0.00198 0.00215 0.01681
Cl8 0.00010 -0.00091 -0.00225
Cl9 0.00049 -0.00112 -0.00195
Cl10 0.00031 -0.00110 0.00055
Cl11 0.00035 0.00001 -0.00119
Cl12 -0.00130 0.00311 0.00381
Br1 -0.00011 -0.00052 0.00407
Br2 -0.00045 0.00074 0.00054
Br3 0.00002 0.00335 -0.00112
Br4 -0.00103 -0.00419 0.00408
Br5 0.00030 0.00133 -0.00329
Br6 0.00075 -0.00100 0.00123
Br7 0.00002 -0.00012 -0.00119
Br8 -0.00054 0.00017 -0.00022
Br9 -0.00130 -0.00291 0.00353
Br10 -0.00032 -0.00241 -0.00073
Br11 -0.00131 -0.00105 0.00184
Br12 0.00078 0.00143 -0.00024
Sr1 -0.00221 -0.00076 0.00002
Sr2 0.00369 -0.00100 0.00603
Sr3 -0.00158 0.00337 -0.00620
Sr4 -0.00026 0.00080 0.00762
Sr5 0.00426 0.01441 -0.05274
Sr6 -0.00238 -0.00002 0.00647
Sr7 0.00127 0.00443 -0.00129
Sr8 -0.00291 0.00390 0.00128
Ba1 0.00569 -0.00407 0.00651
Ba2 0.00137 -0.00540 -0.00402
Ba3 -0.00502 -0.00397 -0.00213
Ba4 -0.00058 -0.00191 0.00199

Sr5 moved by 0.00266 0.00591 -0.01353
Cl1 -0.00083 0.00065 -0.00037
Cl2 0.00735 0.00241 -0.00792
Cl3 -0.00669 0.00808 -0.00644
Cl4 0.00061 -0.00117 -0.00127
Cl5 -0.00147 -0.00180 0.00022
Cl6 -0.00081 -0.00215 0.00367
Cl7 -0.00308 -0.00176 -0.01757
Cl8 0.00200 0.00118 0.00140
Cl9 0.00007 0.00168 0.00144
Cl10 -0.00098 -0.00110 -0.00038
Cl11 0.00086 -0.00064 0.00168
Cl12 0.00224 -0.00122 -0.00533
Br1 -0.00089 0.00184 -0.00362
Br2 -0.00022 -0.00103 -0.00116
Br3 -0.00012 -0.00120 -0.00121
Br4 0.00222 0.00334 -0.00238
Br5 0.00003 -0.00055 0.00056
Br6 0.00002 0.00061 0.00027
Br7 -0.00055 -0.00057 0.00225
Br8 0.00017 0.00133 0.00210
Br9 0.00054 0.00001 -0.00410
Br10 0.00012 -0.00156 0.00339
Br11 0.00135 0.00260 -0.00280
Br12 0.00119 -0.00086 0.00232
Sr1 0.00244 0.00784 -0.00374
Sr2 -0.00547 0.00228 -0.00433
Sr3 0.00167 -0.00351 0.00375
Sr4 0.00213 0.00253 -0.00723
Sr5 -0.00516 -0.01343 0.05513
Sr6 0.00289 -0.00150 -0.00781
Sr7 -0.00216 -0.00395 -0.00229
Sr8 0.00466 -0.00266 -0.00100
Ba1 -0.00392 0.00235 -0.00387
Ba2 -0.00140 0.00219 0.00533
Ba3 0.00425 0.00487 0.00405
Ba4 -0.00306 -0.00513 -0.00274

Sr6 moved by 0.01500 0.00000 0.00001
Cl1 0.00013 0.00090 -0.00054
Cl2 0.00391 0.00089 0.00294
Cl3 -0.00017 -0.00044 0.00028
Cl4 -0.00028 -0.00029 -0.00063
Cl5 -0.00022 0.00008 -0.00005
Cl6 0.00791 -0.00773 0.00334
Cl7 0.00976 0.00089 -0.00530
Cl8 -0.00002 -0.00039 0.00020
Cl9 0.00396 -0.00216 -0.00187
Cl10 -0.00080 -0.00108 -0.00022
Cl11 -0.00176 -0.00038 0.00061
Cl12 0.00035 0.00140 -0.00008
Br1 -0.00170 0.00061 0.00001
Br2 -0.00055 -0.00016 -0.00044
Br3 0.00053 0.00174 -0.00022
Br4 0.00001 -0.00092 0.00152
Br5 0.00360 0.00257 -0.00106
Br6 0.00327 0.00015 0.00096
Br7 -0.00058 -0.00033 0.00048
Br8 0.00316 -0.00011 0.00122
Br9 0.00035 -0.00084 -0.00098
Br10 0.00180 -0.00156 0.00205
Br11 -0.00056 0.00053 -0.00114
Br12 0.00416 0.00022 0.00070
Sr1 0.00024 0.00216 0.00261
Sr2 0.00020 0.00182 -0.00075
Sr3 0.00030 -0.00158 0.00321
Sr4 -0.00206 -0.00203 0.00001
Sr5 -0.00202 -0.00071 -0.00281
Sr6 -0.05215 0.00805 -0.00022
Sr7 0.00620 0.00451 -0.00310
Sr8 -0.00160 0.00160 0.00066
Ba1 0.01032 -0.00154 0.00117
Ba2 0.00012 -0.00198 -0.00061
Ba3 -0.00042 0.00129 0.00314
Ba4 0.00461 -0.00519 -0.00509

Sr6 moved by -0.01500 0.00000 -0.00001
Cl1 -0.00106 0.00088 0.00130
Cl2 -0.00344 0.00016 -0.00380
Cl3 -0.00085 -0.00026 -0.00002
Cl4 0.00063 0.00018 -0.00044
Cl5 -0.00076 -0.00156 0.00111
Cl6 -0.00877 0.00715 -0.00333
Cl7 -0.01153 -0.00023 0.00611
Cl8 0.00214 0.00069 -0.00104
Cl9 -0.00341 0.00269 0.00133
Cl10 0.00011 -0.00111 0.00038
Cl11 0.00298 -0.00029 -0.00011
Cl12 0.00059 0.00047 -0.00142
Br1 0.00071 0.00070 0.00044
Br2 -0.00012 -0.00013 -0.00017
Br3 -0.00067 0.00020 -0.00193
Br4 0.00124 0.00018 0.00019
Br5 -0.00316 -0.00163 -0.00165
Br6 -0.00251 -0.00054 0.00054
Br7 0.00003 -0.00035 0.00058
Br8 -0.00278 0.00143 0.00080
Br9 -0.00092 -0.00188 -0.00036
Br10 -0.00234 -0.00256 0.00040
Br11 0.00058 0.00102 0.00015
Br12 -0.00217 0.00034 0.00133
Sr1 0.00003 0.00498 -0.00633
Sr2 -0.00206 -0.00053 0.00245
Sr3 -0.00027 0.00142 -0.00563
Sr4 0.00391 0.00537 0.00036
Sr5 0.00149 0.00108 0.00450
Sr6 0.05335 -0.00973 -0.00136
Sr7 -0.00710 -0.00411 -0.00046
Sr8 0.00342 -0.00041 -0.00035
Ba1 -0.00851 -0.00011 0.00152
Ba2 -0.00013 -0.00121 0.00189
Ba3 -0.00040 -0.00042 -0.00127
Ba4 -0.00825 -0.00189 0.00429

Sr6 moved by -0.00333 0.01462 0.00001
Cl1 -0.00069 0.00156 0.00004
Cl2 0.00016 0.00408 0.00302
Cl3 -0.00052 0.00040 0.00106
Cl4 -0.00089 -0.00217 -0.00107
Cl5 0.00028 -0.00256 0.00059
Cl6 -0.01066 0.01436 -0.00498
Cl7 -0.00178 0.00423 0.00126
Cl8 0.00189 -0.00234 -0.00037
Cl9 -0.00396 0.01145 0.00610
Cl10 -0.00025 -0.00164 0.00041
Cl11 0.00117 0.00127 0.00104
Cl12 0.00084 0.00061 -0.00236
Br1 -0.00064 0.00108 -0.00019
Br2 -0.00011 -0.00016 -0.00023
Br3 0.00055 -0.00077 -0.00257
Br4 0.00052 -0.00014 0.00130
Br5 0.00108 0.00562 -0.00083
Br6 -0.00032 0.00107 0.00171
Br7 -0.00083 -0.00292 0.00067
Br8 -0.00131 0.00373 0.00102
Br9 -0.00021 -0.00319 0.00010
Br10 -0.00031 0.00079 0.00101
Br11 -0.00009 0.00040 -0.00107
Br12 0.00021 0.00321 0.00035
Sr1 -0.00154 0.00205 -0.00737
Sr2 0.00011 0.00267 -0.00192
Sr3 -0.00126 -0.00166 -0.00501
Sr4 -0.00133 0.01431 0.00023
Sr5 -0.00069 -0.00018 0.00203
Sr6 0.02071 -0.05409 -0.00475
Sr7 0.00259 0.00212 -0.00259
Sr8 0.00337 0.00293 0.00388
Ba1 -0.00190 -0.00278 0.00399
Ba2 0.00059 0.00012 -0.00208
Ba3 0.00036 0.00224 0.00413
Ba4 -0.00515 -0.00572 0.00345

Sr6 moved by 0.00333 -0.01462 -0.00001
Cl1 -0.00022 0.00022 0.00071
Cl2 0.00037 -0.00305 -0.00386
Cl3 -0.00050 -0.00111 -0.00080
Cl4 0.00125 0.00206 0.00000
Cl5 -0.00127 0.00105 0.00046
Cl6 0.00922 -0.01432 0.00470
Cl7 0.00093 -0.00351 -0.00107
Cl8 0.00020 0.00262 -0.00048
Cl9 0.00484 -0.01179 -0.00725
Cl10 -0.00043 -0.00055 -0.00024
Cl11 0.00005 -0.00191 -0.00055
Cl12 0.00009 0.00126 0.00088
Br1 -0.00036 0.00025 0.00066
Br2 -0.00056 -0.00013 -0.00038
Br3 -0.00067 0.00271 0.00039
Br4 0.00072 -0.00062 0.00043
Br5 -0.00053 -0.00443 -0.00187
Br6 0.00107 -0.00183 0.00000
Br7 0.00031 0.00224 0.00039
Br8 0.00105 -0.00226 0.00088
Br9 -0.00037 0.00047 -0.00142
Br10 0.00011 -0.00477 0.00163
Br11 0.00010 0.00115 0.00008
Br12 0.00177 -0.00267 0.00172
Sr1 0.00179 0.00505 0.00364
Sr2 -0.00196 -0.00138 0.00359
Sr3 0.00134 0.00155 0.00256
Sr4 0.00321 -0.01099 0.00015
Sr5 0.00015 0.00053 -0.00041
Sr6 -0.02006 0.05247 0.00437
Sr7 -0.00351 -0.00159 -0.00100
Sr8 -0.00160 -0.00173 -0.00361
Ba1 0.00371 0.00100 -0.00129
Ba2 -0.00062 -0.00332 0.00339
Ba3 -0.00116 -0.00137 -0.00223
Ba4 0.00154 -0.00129 -0.00417

Sr6 moved by -0.00266 -0.00591 0.01353
Cl1 -0.00126 -0.00011 -0.00139
Cl2 0.00286 0.00230 0.01643
Cl3 -0.00002 0.00111 -0.00346
Cl4 0.00093 0.00106 -0.00037
Cl5 -0.00130 0.00015 0.00127
Cl6 0.00395 -0.00732 0.00588
Cl7 -0.00805 -0.00151 0.00781
Cl8 0.00139 0.00041 0.00041
Cl9 -0.00090 0.00117 0.00402
Cl10 -0.00065 -0.00076 -0.00125
Cl11 0.00119 -0.00021 0.00069
Cl12 0.00062 -0.00016 -0.00242
Br1 -0.00089 -0.00001 -0.00071
Br2 -0.00013 0.00013 -0.00191
Br3 0.00022 0.00035 -0.00049
Br4 0.00086 0.00055 -0.00116
Br5 -0.00097 -0.00236 0.00182
Br6 0.00014 -0.00088 0.00280
Br7 -0.00045 0.00028 0.00163
Br8 0.00039 -0.00052 0.00504
Br9 -0.00048 -0.00029 -0.00211
Br10 -0.00058 -0.00347 0.00464
Br11 -0.00015 0.00039 -0.00241
Br12 0.00007 -0.00098 0.00439
Sr1 0.00466 0.00186 0.00353
Sr2 -0.00311 -0.00336 0.00268
Sr3 0.00468 -0.00298 0.00337
Sr4 0.00245 -0.00219 -0.00459
Sr5 -0.00296 0.00110 0.00804
Sr6 0.00682 0.01410 -0.05605
Sr7 -0.00492 -0.00380 -0.00514
Sr8 0.00203 0.00201 0.00237
Ba1 -0.00057 0.00248 -0.00369
Ba2 -0.00107 -0.00266 0.00807
Ba3 0.00115 0.00435 0.00133
Ba4 -0.00595 -0.00021 0.00094

Sr6 moved by 0.00266 0.00591 -0.01353
Cl1 0.00035 0.00190 0.00214
Cl2 -0.00212 -0.00095 -0.01628
Cl3 -0.00101 -0.00181 0.00371
Cl4 -0.00057 -0.00116 -0.00069
Cl5 0.00031 -0.00165 -0.00020
Cl6 -0.00476 0.00652 -0.00576
Cl7 0.00664 0.00222 -0.00726
Cl8 0.00072 -0.00014 -0.00126
Cl9 0.00146 -0.00062 -0.00452
Cl10 -0.00005 -0.00144 0.00140
Cl11 0.00001 -0.00044 -0.00022
Cl12 0.00032 0.00205 0.00092
Br1 -0.00012 0.00133 0.00118
Br2 -0.00055 -0.00041 0.00130
Br3 -0.00034 0.00160 -0.00165
Br4 0.00039 -0.00130 0.00289
Br5 0.00136 0.00323 -0.00453
Br6 0.00059 0.00013 -0.00104
Br7 -0.00009 -0.00096 -0.00057
Br8 -0.00077 0.00201 -0.00314
Br9 -0.00009 -0.00244 0.00076
Br10 0.00035 -0.00050 -0.00200
Br11 0.00016 0.00115 0.00141
Br12 0.00210 0.00175 -0.00306
Sr1 -0.00447 0.00529 -0.00724
Sr2 0.00128 0.00470 -0.00096
Sr3 -0.00455 0.00282 -0.00581
Sr4 -0.00057 0.00551 0.00494
Sr5 0.00238 -0.00072 -0.00636
Sr6 -0.00600 -0.01605 0.05395
Sr7 0.00399 0.00430 0.00153
Sr8 -0.00023 -0.00081 -0.00203
Ba1 0.00240 -0.00423 0.00635
Ba2 0.00105 -0.00055 -0.00682
Ba3 -0.00196 -0.00345 0.00054
Ba4 0.00235 -0.00688 -0.00162

Sr7 moved by 0.01500 0.00000 0.00001
Cl1 -0.00019 0.00088 0.00075
Cl2 -0.00118 -0.00034 -0.00045
Cl3 -0.00072 -0.00084 -0.00101
Cl4 0.00344 -0.00383 0.00204
Cl5 0.00862 0.00251 -0.00304
Cl6 -0.00088 -0.00089 0.00019
Cl7 0.00339 0.00501 0.00114
Cl8 0.01024 0.00368 0.00781
Cl9 -0.00201 0.00000 0.00017
Cl10 -0.00009 -0.00069 0.00098
Cl11 0.00167 0.00050 0.00022
Cl12 0.00007 0.00104 -0.00104
Br1 0.00010 0.00099 0.00045
Br2 -0.00082 -0.00022 0.00047
Br3 -0.00124 0.00077 -0.00121
Br4 0.00333 -0.00054 0.00104
Br5 0.00020 -0.00027 -0.00131
Br6 0.00310 0.00015 0.00101
Br7 0.00334 -0.00200 -0.00072
Br8 0.00015 0.00142 0.00073
Br9 -0.00122 -0.00155 -0.00108
Br10 0.00350 -0.00095 0.00025
Br11 0.00061 0.00084 -0.00107
Br12 0.00049 0.00022 0.00069
Sr1 0.00046 0.00433 -0.00283
Sr2 -0.00351 0.00268 0.00260
Sr3 0.00566 -0.00198 -0.00516
Sr4 0.01016 0.00224 0.00059
Sr5 -0.00038 0.00082 0.00299
Sr6 0.00689 0.00393 -0.00227
Sr7 -0.04961 -0.00875 -0.01037
Sr8 0.00178 0.00080 -0.00199
Ba1 -0.00227 -0.00364 0.00111
Ba2 0.00038 -0.00362 0.00511
Ba3 -0.00190 0.00358 -0.00113
Ba4 -0.00154 -0.00627 0.00433

Sr7 moved by -0.01500 0.00000 -0.00001
Cl1 -0.00072 0.00090 0.00000
Cl2 0.00171 0.00139 -0.00038
Cl3 -0.00029 0.00014 0.00126
Cl4 -0.00315 0.00378 -0.00313
Cl5 -0.01052 -0.00439 0.00452
Cl6 0.00029 -0.00013 -0.00003
Cl7 -0.00428 -0.00423 -0.00090
Cl8 -0.00844 -0.00364 -0.00912
Cl9 0.00258 0.00058 -0.00066
Cl10 -0.00061 -0.00150 -0.00082
Cl11 -0.00047 -0.00115 0.00026
Cl12 0.00087 0.00084 -0.00045
Br1 -0.00111 0.00032 0.00001
Br2 0.00015 -0.00006 -0.00110
Br3 0.00113 0.00119 -0.00094
Br4 -0.00210 -0.00021 0.00069
Br5 0.00013 0.00105 -0.00142
Br6 -0.00161 -0.00052 0.00070
Br7 -0.00376 0.00118 0.00166
Br8 -0.00079 0.00025 0.00114
Br9 0.00065 -0.00117 -0.00025
Br10 -0.00370 -0.00298 0.00236
Br11 -0.00060 0.00071 0.00007
Br12 0.00150 0.00033 0.00139
Sr1 -0.00020 0.00279 -0.00088
Sr2 0.00166 -0.00138 -0.00090
Sr3 -0.00558 0.00186 0.00277
Sr4 -0.00831 0.00102 -0.00027
Sr5 -0.00020 -0.00047 -0.00134
Sr6 -0.00642 -0.00536 0.00093
Sr7 0.04946 0.00961 0.00682
Sr8 0.00001 0.00039 0.00229
Ba1 0.00412 0.00192 0.00157
Ba2 -0.00044 0.00039 -0.00381
Ba3 0.00112 -0.00269 0.00302
Ba4 -0.00207 -0.00076 -0.00508

Sr7 moved by -0.00333 0.01462 0.00001
Cl1 -0.00095 0.00114 0.00264
Cl2 -0.00056 -0.00060 -0.00177
Cl3 -0.00077 0.00032 -0.00016
Cl4 -0.00429 0.01991 -0.01152
Cl5 -0.00009 0.00322 0.00051
Cl6 -0.00005 -0.00323 0.00053
Cl7 0.00492 0.01749 0.00381
Cl8 0.00324 0.00467 0.00278
Cl9 0.00052 0.00272 0.00001
Cl10 -0.00025 -0.00184 -0.00131
Cl11 0.00086 -0.00218 0.00048
Cl12 0.00077 0.00047 -0.00055
Br1 0.00027 -0.00113 -0.00045
Br2 -0.00006 -0.00002 0.00037
Br3 0.00048 -0.00068 -0.00083
Br4 0.00009 0.00212 -0.00031
Br5 -0.00044 -0.00204 -0.00175
Br6 -0.00080 0.00332 -0.00008
Br7 -0.00160 0.00412 0.00170
Br8 0.00116 0.00179 0.00123
Br9 -0.00011 -0.00173 -0.00157
Br10 0.00010 0.00165 0.00005
Br11 -0.00004 0.00110 -0.00061
Br12 0.00075 -0.00024 0.00171
Sr1 -0.00037 0.00522 -0.00203
Sr2 0.00043 0.00284 0.00330
Sr3 -0.00264 -0.00226 0.00176
Sr4 -0.00038 0.00200 0.00016
Sr5 0.00051 0.00184 0.00583
Sr6 0.00297 0.00102 -0.00264
Sr7 0.00120 -0.06594 0.00621
Sr8 0.00093 -0.00259 0.00158
Ba1 -0.00229 0.01216 0.00181
Ba2 -0.00270 -0.00325 -0.00448
Ba3 0.00326 0.00387 -0.00177
Ba4 -0.00406 -0.00526 -0.00464

Sr7 moved by 0.00333 -0.01462 -0.00001
Cl1 0.00004 0.00064 -0.00191
Cl2 0.00106 0.00167 0.00093
Cl3 -0.00025 -0.00102 0.00042
Cl4 0.00493 -0.02141 0.01138
Cl5 -0.00085 -0.00472 0.00055
Cl6 -0.00055 0.00220 -0.00035
Cl7 -0.00536 -0.01562 -0.00325
Cl8 -0.00115 -0.00436 -0.00365
Cl9 0.00004 -0.00214 -0.00053
Cl10 -0.00045 -0.00034 0.00148
Cl11 0.00035 0.00153 0.00002
Cl12 0.00017 0.00141 -0.00095
Br1 -0.00127 0.00244 0.00090
Br2 -0.00061 -0.00027 -0.00098
Br3 -0.00062 0.00262 -0.00132
Br4 0.00116 -0.00286 0.00204
Br5 0.00080 0.00282 -0.00096
Br6 0.00156 -0.00370 0.00159
Br7 0.00127 -0.00510 -0.00088
Br8 -0.00177 -0.00006 0.00063
Br9 -0.00047 -0.00099 0.00023
Br10 -0.00025 -0.00553 0.00248
Br11 0.00006 0.00045 -0.00040
Br12 0.00123 0.00079 0.00037
Sr1 0.00062 0.00190 -0.00168
Sr2 -0.00230 -0.00152 -0.00161
Sr3 0.00271 0.00206 -0.00421
Sr4 0.00229 0.00136 0.00023
Sr5 -0.00107 -0.00148 -0.00414
Sr6 -0.00248 -0.00254 0.00130
Sr7 -0.00288 0.06657 -0.01066
Sr8 0.00087 0.00379 -0.00127
Ba1 0.00414 -0.01389 0.00086
Ba2 0.00270 0.00008 0.00577
Ba3 -0.00411 -0.00295 0.00366
Ba4 0.00043 -0.00182 0.00391

Sr7 moved by -0.00266 -0.00591 0.01353
Cl1 0.00010 0.00214 -0.00338
Cl2 0.00058 0.00099 0.00064
Cl3 -0.00116 -0.00116 -0.00098
Cl4 0.00360 -0.01719 0.01168
Cl5 -0.00706 -0.00409 0.00674
Cl6 0.00023 0.00054 0.00076
Cl7 -0.00202 -0.00315 0.00261
Cl8 0.00529 0.00116 0.00824
Cl9 0.00101 -0.00024 0.00012
Cl10 0.00027 -0.00199 -0.00195
Cl11 -0.00006 0.00065 0.00017
Cl12 0.00019 0.00128 -0.00224
Br1 -0.00058 0.00096 -0.00001
Br2 -0.00016 0.00059 -0.00237
Br3 -0.00024 0.00206 -0.00067
Br4 0.00030 -0.00149 -0.00051
Br5 0.00056 0.00100 0.00050
Br6 0.00097 -0.00210 0.00455
Br7 -0.00130 -0.00047 0.00441
Br8 -0.00126 0.00028 0.00434
Br9 -0.00065 -0.00206 -0.00250
Br10 -0.00195 -0.00558 0.00767
Br11 -0.00029 0.00069 -0.00256
Br12 0.00113 0.00097 -0.00024
Sr1 -0.00084 0.00013 0.00444
Sr2 -0.00050 0.00267 0.00326
Sr3 -0.00431 0.00378 0.00003
Sr4 -0.00053 0.00151 -0.00547
Sr5 0.00140 0.00262 0.00053
Sr6 -0.00381 -0.00371 -0.00341
Sr7 0.00431 0.03599 -0.05229
Sr8 -0.00113 0.00266 0.00509
Ba1 0.00302 -0.00564 -0.00368
Ba2 0.00495 -0.00306 0.00656
Ba3 -0.00343 -0.00481 0.00459
Ba4 0.00336 -0.00592 0.00534

Sr7 moved by 0.00266 0.00591 -0.01353
Cl1 -0.00102 -0.00035 0.00413
Cl2 -0.00006 0.00009 -0.00145
Cl3 0.00013 0.00046 0.00125
Cl4 -0.00299 0.01601 -0.01224
Cl5 0.00561 0.00239 -0.00550
Cl6 -0.00083 -0.00158 -0.00061
Cl7 0.00113 0.00384 -0.00238
Cl8 -0.00335 -0.00100 -0.00921
Cl9 -0.00046 0.00083 -0.00065
Cl10 -0.00096 -0.00021 0.00210
Cl11 0.00129 -0.00131 0.00031
Cl12 0.00075 0.00060 0.00075
Br1 -0.00042 0.00035 0.00049
Br2 -0.00051 -0.00087 0.00176
Br3 0.00011 -0.00010 -0.00147
Br4 0.00092 0.00075 0.00252
Br5 -0.00023 -0.00022 -0.00322
Br6 -0.00021 0.00170 -0.00304
Br7 0.00081 -0.00028 -0.00341
Br8 0.00086 0.00124 -0.00248
Br9 0.00007 -0.00066 0.00116
Br10 0.00201 0.00214 -0.00583
Br11 0.00032 0.00086 0.00157
Br12 0.00084 -0.00043 0.00231
Sr1 0.00109 0.00702 -0.00814
Sr2 -0.00135 -0.00136 -0.00155
Sr3 0.00434 -0.00392 -0.00252
Sr4 0.00240 0.00182 0.00585
Sr5 -0.00195 -0.00224 0.00109
Sr6 0.00433 0.00222 0.00216
Sr7 -0.00506 -0.03458 0.04872
Sr8 0.00295 -0.00150 -0.00480
Ba1 -0.00118 0.00388 0.00636
Ba2 -0.00491 -0.00016 -0.00526
Ba3 0.00259 0.00567 -0.00271
Ba4 -0.00707 -0.00111 -0.00609

Sr8 moved by 0.01500 0.00000 0.00001
Cl1 0.00316 -0.00224 0.00236
Cl2 0.00009 0.00001 -0.00158
Cl3 -0.00196 -0.00129 0.00005
Cl4 0.00054 0.00000 -0.00024
Cl5 -0.00088 -0.00062 0.00023
Cl6 0.00073 0.00045 -0.00015
Cl7 -0.00016 0.00072 0.00106
Cl8 -0.00134 -0.00017 -0.00003
Cl9 0.00976 0.00373 0.00898
Cl10 0.00350 0.00263 0.00090
Cl11 0.00002 -0.00078 0.00041
Cl12 0.01154 0.00499 -0.00540
Br1 0.00235 0.00039 0.00019
Br2 -0.00144 -0.00041 -0.00045
Br3 -0.00056 0.00082 -0.00021
Br4 0.00131 0.00000 0.00107
Br5 -0.00028 0.00034 -0.00171
Br6 0.00102 -0.00008 0.00011
Br7 0.00324 0.00053 -0.00038
Br8 -0.00107 0.00053 0.00053
Br9 0.00024 -0.00080 -0.00073
Br10 0.00297 -0.00297 0.00064
Br11 0.00320 0.00132 -0.00001
Br12 0.00093 -0.00018 0.00102
Sr1 -0.00298 0.00085 -0.00224
Sr2 0.00558 0.00523 -0.00081
Sr3 -0.00004 0.00059 0.00080
Sr4 0.00114 -0.00095 0.00446
Sr5 0.00537 -0.00187 -0.00318
Sr6 -0.00227 0.00122 0.00096
Sr7 0.00045 0.00048 -0.00377
Sr8 -0.05176 -0.00954 -0.00737
Ba1 0.00118 -0.00023 0.00039
Ba2 -0.00155 0.00167 -0.00131
Ba3 0.00008 -0.00159 0.00542
Ba4 0.00790 -0.00277 0.00000

Sr8 moved by -0.01500 0.00000 -0.00001
Cl1 -0.00403 0.00400 -0.00159
Cl2 0.00042 0.00106 0.00078
Cl3 0.00093 0.00061 0.00022
Cl4 -0.00019 -0.00011 -0.00082
Cl5 -0.00011 -0.00088 0.00083
Cl6 -0.00132 -0.00148 0.00030
Cl7 -0.00070 0.00000 -0.00084
Cl8 0.00344 0.00045 -0.00084
Cl9 -0.00889 -0.00293 -0.00901
Cl10 -0.00418 -0.00487 -0.00076
Cl11 0.00119 0.00013 0.00007
Cl12 -0.00967 -0.00273 0.00345
Br1 -0.00335 0.00093 0.00027
Br2 0.00076 0.00011 -0.00015
Br3 0.00043 0.00112 -0.00193
Br4 -0.00006 -0.00074 0.00065
Br5 0.00061 0.00043 -0.00101
Br6 -0.00024 -0.00031 0.00140
Br7 -0.00378 -0.00124 0.00149
Br8 0.00069 0.00097 0.00135
Br9 -0.00056 -0.00207 -0.00059
Br10 -0.00327 -0.00090 0.00212
Br11 -0.00397 0.00019 -0.00122
Br12 0.00106 0.00073 0.00105
Sr1 0.00321 0.00625 -0.00148
Sr2 -0.00741 -0.00401 0.00253
Sr3 0.00014 -0.00074 -0.00324
Sr4 0.00071 0.00427 -0.00405
Sr5 -0.00592 0.00220 0.00477
Sr6 0.00275 -0.00273 -0.00227
Sr7 -0.00132 0.00001 0.00019
Sr8 0.05286 0.01034 0.00773
Ba1 0.00065 -0.00149 0.00229
Ba2 0.00150 -0.00486 0.00257
Ba3 -0.00086 0.00252 -0.00357
Ba4 -0.01152 -0.00421 -0.00067

Sr8 moved by -0.00333 0.01462 0.00001
Cl1 -0.00478 0.01838 -0.00831
Cl2 -0.00001 0.00114 -0.00068
Cl3 -0.00121 -0.00141 -0.00115
Cl4 -0.00026 0.00010 0.00155
Cl5 -0.00027 -0.00118 0.00068
Cl6 -0.00008 -0.00264 0.00046
Cl7 -0.00030 -0.00040 -0.00141
Cl8 0.00129 0.00234 0.00002
Cl9 0.00215 0.00477 0.00251
Cl10 0.00372 0.01394 0.00272
Cl11 0.00078 -0.00320 0.00088
Cl12 0.00095 0.00503 -0.00083
Br1 -0.00112 0.00331 -0.00035
Br2 0.00031 -0.00195 0.00001
Br3 0.00022 0.00107 -0.00036
Br4 0.00144 -0.00225 0.00017
Br5 -0.00007 -0.00007 -0.00075
Br6 0.00041 0.00010 0.00069
Br7 -0.00011 0.00323 -0.00088
Br8 0.00003 0.00043 0.00010
Br9 0.00138 -0.00044 -0.00045
Br10 -0.00130 0.00225 0.00211
Br11 -0.00120 0.00411 -0.00146
Br12 0.00018 -0.00229 0.00062
Sr1 -0.00303 0.01607 -0.00129
Sr2 0.00173 0.00243 -0.00102
Sr3 0.00089 0.00160 0.00358
Sr4 -0.00100 -0.00003 -0.00359
Sr5 -0.00293 -0.00185 0.00388
Sr6 0.00179 0.00135 0.00182
Sr7 -0.00045 -0.00296 -0.00043
Sr8 0.00319 -0.05910 0.00667
Ba1 0.00044 0.00094 0.00100
Ba2 0.00360 0.00171 -0.00220
Ba3 -0.00301 -0.00122 -0.00409
Ba4 -0.00337 -0.00332 -0.00023

Sr8 moved by 0.00333 -0.01462 -0.00001
Cl1 0.00357 -0.01531 0.00831
Cl2 0.00052 -0.00007 -0.00014
Cl3 0.00020 0.00070 0.00142
Cl4 0.00061 -0.00020 -0.00260
Cl5 -0.00070 -0.00031 0.00039
Cl6 -0.00052 0.00162 -0.00032
Cl7 -0.00057 0.00111 0.00162
Cl8 0.00082 -0.00207 -0.00087
Cl9 -0.00158 -0.00424 -0.00303
Cl10 -0.00480 -0.01728 -0.00288
Cl11 0.00044 0.00257 -0.00042
Cl12 -0.00006 -0.00317 -0.00065
Br1 0.00011 -0.00200 0.00080
Br2 -0.00096 0.00167 -0.00062
Br3 -0.00034 0.00089 -0.00179
Br4 -0.00020 0.00150 0.00157
Br5 0.00040 0.00084 -0.00198
Br6 0.00035 -0.00050 0.00083
Br7 -0.00048 -0.00400 0.00207
Br8 -0.00040 0.00107 0.00179
Br9 -0.00172 -0.00250 -0.00085
Br10 0.00091 -0.00595 0.00077
Br11 0.00123 -0.00258 0.00047
Br12 0.00177 0.00283 0.00144
Sr1 0.00327 -0.00895 -0.00240
Sr2 -0.00358 -0.00111 0.00275
Sr3 -0.00082 -0.00175 -0.00608
Sr4 0.00286 0.00338 0.00398
Sr5 0.00239 0.00227 -0.00223
Sr6 -0.00129 -0.00288 -0.00312
Sr7 -0.00045 0.00344 -0.00315
Sr8 -0.00065 0.06028 -0.00566
Ba1 0.00138 -0.00267 0.00169
Ba2 -0.00358 -0.00493 0.00345
Ba3 0.00218 0.00209 0.00595
Ba4 -0.00032 -0.00376 -0.00050

Sr8 moved by -0.00266 -0.00591 0.01353
Cl1 0.00189 -0.01086 0.00959
Cl2 -0.00044 -0.00024 -0.00154
Cl3 -0.00019 0.00004 0.00115
Cl4 0.00065 0.00119 -0.00407
Cl5 -0.00073 -0.00038 -0.00089
Cl6 -0.00098 0.00037 -0.00005
Cl7 0.00001 -0.00041 -0.00195
Cl8 0.00187 -0.00026 -0.00015
Cl9 0.00540 0.00128 0.00935
Cl10 -0.00175 -0.00457 0.00271
Cl11 0.00111 0.00064 0.00083
Cl12 -0.00656 -0.00262 0.00575
Br1 -0.00081 -0.00033 0.00035
Br2 -0.00071 0.00094 -0.00001
Br3 -0.00003 0.00171 -0.00327
Br4 0.00054 -0.00002 0.00061
Br5 0.00032 0.00097 -0.00253
Br6 0.00004 -0.00034 -0.00149
Br7 -0.00236 -0.00454 0.00776
Br8 -0.00052 0.00018 -0.00068
Br9 -0.00131 -0.00190 0.00280
Br10 -0.00086 -0.00240 0.00480
Br11 0.00061 -0.00109 0.00328
Br12 0.00146 0.00092 0.00287
Sr1 0.00204 -0.00099 -0.00655
Sr2 -0.00486 -0.00228 -0.00184
Sr3 0.00176 0.00243 -0.00142
Sr4 0.00572 -0.00065 0.00526
Sr5 -0.00467 0.00420 0.00218
Sr6 0.00074 0.00142 0.00175
Sr7 -0.00263 0.00236 0.00314
Sr8 0.00717 0.03120 -0.05020
Ba1 -0.00012 -0.00444 0.00767
Ba2 -0.00277 -0.00687 0.00435
Ba3 0.00430 -0.00114 0.00662
Ba4 -0.00332 -0.00352 -0.00621

Sr8 moved by 0.00266 0.00591 -0.01353
Cl1 -0.00302 0.01349 -0.00921
Cl2 0.00097 0.00130 0.00071
Cl3 -0.00084 -0.00076 -0.00090
Cl4 -0.00029 -0.00130 0.00301
Cl5 -0.00025 -0.00112 0.00195
Cl6 0.00037 -0.00138 0.00021
Cl7 -0.00089 0.00112 0.00217
Cl8 0.00026 0.00053 -0.00069
Cl9 -0.00463 -0.00058 -0.00970
Cl10 0.00107 0.00239 -0.00256
Cl11 0.00010 -0.00128 -0.00033
Cl12 0.00803 0.00471 -0.00746
Br1 -0.00016 0.00160 -0.00028
Br2 0.00004 -0.00123 -0.00061
Br3 -0.00010 0.00024 0.00112
Br4 0.00070 -0.00072 0.00110
Br5 0.00002 -0.00020 -0.00019
Br6 0.00071 -0.00007 0.00299
Br7 0.00158 0.00333 -0.00586
Br8 0.00014 0.00133 0.00257
Br9 0.00075 -0.00082 -0.00411
Br10 0.00061 -0.00152 -0.00208
Br11 -0.00059 0.00264 -0.00429
Br12 0.00052 -0.00038 -0.00080
Sr1 -0.00179 0.00815 0.00284
Sr2 0.00298 0.00356 0.00348
Sr3 -0.00169 -0.00259 -0.00101
Sr4 -0.00379 0.00396 -0.00486
Sr5 0.00416 -0.00385 -0.00050
Sr6 -0.00026 -0.00294 -0.00308
Sr7 0.00171 -0.00184 -0.00671
Sr8 -0.00567 -0.03070 0.05042
Ba1 0.00195 0.00268 -0.00500
Ba2 0.00277 0.00371 -0.00308
Ba3 -0.00518 0.00206 -0.00477
Ba4 -0.00032 -0.00353 0.00549

Ba1 moved by 0.01500 0.00000 0.00001
Cl1 -0.00050 0.00136 0.00111
Cl2 -0.00246 0.00039 0.00013
Cl3 -0.00104 -0.00034 -0.00018
Cl4 0.00414 -0.00519 -0.00373
Cl5 -0.00159 -0.00127 0.00113
Cl6 0.01723 0.00021 -0.00986
Cl7 0.01059 -0.01048 0.00479
Cl8 0.00131 0.00089 -0.00097
Cl9 -0.00026 0.00001 -0.00044
Cl10 -0.00001 -0.00115 0.00027
Cl11 0.00400 0.00041 0.00497
Cl12 0.00111 0.00090 -0.00156
Br1 0.00263 0.00106 -0.00196
Br2 -0.00080 -0.00031 -0.00078
Br3 0.00614 0.00343 0.00250
Br4 0.00131 0.00012 0.00058
Br5 0.00930 -0.00185 0.00043
Br6 -0.00010 -0.00015 0.00064
Br7 0.00248 0.00035 0.00040
Br8 0.00547 0.00712 0.00161
Br9 -0.00096 -0.00189 -0.00001
Br10 0.00059 -0.00095 0.00241
Br11 -0.00016 0.00076 -0.00054
Br12 -0.00038 0.00021 0.00070
Sr1 -0.00159 0.00278 -0.00579
Sr2 -0.00058 -0.00112 0.00563
Sr3 0.00110 0.00118 -0.00302
Sr4 0.00779 0.00626 -0.00119
Sr5 0.00010 -0.00134 0.00559
Sr6 0.00966 -0.00153 -0.00078
Sr7 -0.00363 -0.00379 -0.00185
Sr8 0.00116 0.00016 -0.00113
Ba1 -0.07404 0.00826 0.00192
Ba2 -0.00246 -0.00055 0.00125
Ba3 0.00645 -0.00140 -0.00423
Ba4 -0.00200 -0.00258 0.00195

Ba1 moved by -0.01500 0.00000 -0.00001
Cl1 -0.00042 0.00043 -0.00035
Cl2 0.00297 0.00070 -0.00097
Cl3 0.00002 -0.00036 0.00044
Cl4 -0.00375 0.00515 0.00270
Cl5 0.00061 -0.00025 -0.00007
Cl6 -0.01676 -0.00119 0.00932
Cl7 -0.01117 0.01069 -0.00440
Cl8 0.00080 -0.00064 0.00013
Cl9 0.00083 0.00057 -0.00008
Cl10 -0.00069 -0.00105 -0.00011
Cl11 -0.00273 -0.00104 -0.00444
Cl12 -0.00017 0.00098 0.00006
Br1 -0.00361 0.00024 0.00248
Br2 0.00013 0.00002 0.00015
Br3 -0.00582 -0.00128 -0.00435
Br4 -0.00006 -0.00086 0.00114
Br5 -0.00996 0.00286 -0.00335
Br6 0.00088 -0.00025 0.00086
Br7 -0.00301 -0.00104 0.00065
Br8 -0.00598 -0.00588 0.00025
Br9 0.00039 -0.00083 -0.00131
Br10 -0.00078 -0.00301 0.00026
Br11 0.00017 0.00079 -0.00046
Br12 0.00236 0.00034 0.00139
Sr1 0.00180 0.00434 0.00205
Sr2 -0.00122 0.00242 -0.00398
Sr3 -0.00100 -0.00132 0.00057
Sr4 -0.00592 -0.00285 0.00154
Sr5 -0.00068 0.00169 -0.00391
Sr6 -0.00916 -0.00007 -0.00055
Sr7 0.00276 0.00426 -0.00172
Sr8 0.00063 0.00101 0.00143
Ba1 0.07502 -0.00980 0.00107
Ba2 0.00241 -0.00265 0.00001
Ba3 -0.00726 0.00235 0.00620
Ba4 -0.00163 -0.00444 -0.00266

Ba1 moved by -0.00333 0.01462 0.00001
Cl1 -0.00021 0.00085 -0.00118
Cl2 0.00090 0.00229 0.00053
Cl3 -0.00044 -0.00096 0.00056
Cl4 -0.00717 0.01990 0.01124
Cl5 0.00048 -0.00330 0.00054
Cl6 -0.00310 0.00281 0.00197
Cl7 -0.01366 0.01794 -0.00655
Cl8 0.00178 -0.00176 -0.00033
Cl9 -0.00077 -0.00191 -0.00089
Cl10 -0.00035 -0.00022 0.00116
Cl11 0.00094 0.00278 0.00496
Cl12 0.00033 0.00164 -0.00100
Br1 -0.00087 0.00383 -0.00194
Br2 -0.00053 -0.00053 -0.00091
Br3 0.00078 0.00387 -0.00073
Br4 0.00066 -0.00211 0.00166
Br5 -0.00392 0.00388 -0.00190
Br6 -0.00015 -0.00301 0.00096
Br7 -0.00062 0.00380 -0.00058
Br8 0.00391 0.01146 0.00168
Br9 -0.00042 -0.00108 -0.00019
Br10 0.00074 -0.00415 -0.00051
Br11 0.00020 0.00069 -0.00047
Br12 0.00091 0.00075 0.00063
Sr1 -0.00026 0.00302 -0.00049
Sr2 -0.00252 -0.00077 -0.00343
Sr3 0.00110 0.00203 -0.00414
Sr4 0.00417 0.00358 -0.00067
Sr5 -0.00202 -0.00125 -0.00478
Sr6 -0.00253 -0.00261 0.00194
Sr7 -0.00246 0.01355 -0.00204
Sr8 0.00146 0.00263 -0.00245
Ba1 0.02629 -0.07498 -0.00554
Ba2 0.00247 0.00075 0.00458
Ba3 -0.00424 -0.00184 0.00523
Ba4 -0.00093 -0.00158 0.00310

Ba1 moved by 0.00333 -0.01462 -0.00001
Cl1 -0.00071 0.00093 0.00193
Cl2 -0.00040 -0.00123 -0.00136
Cl3 -0.00059 0.00026 -0.00030
Cl4 0.00711 -0.01885 -0.01151
Cl5 -0.00144 0.00180 0.00052
Cl6 0.00247 -0.00382 -0.00179
Cl7 0.01369 -0.01830 0.00723
Cl8 0.00034 0.00204 -0.00050
Cl9 0.00133 0.00249 0.00037
Cl10 -0.00035 -0.00196 -0.00099
Cl11 0.00025 -0.00337 -0.00444
Cl12 0.00060 0.00024 -0.00049
Br1 -0.00014 -0.00250 0.00241
Br2 -0.00014 0.00024 0.00029
Br3 -0.00091 -0.00193 -0.00139
Br4 0.00058 0.00137 0.00004
Br5 0.00410 -0.00309 -0.00084
Br6 0.00090 0.00260 0.00054
Br7 0.00012 -0.00408 0.00138
Br8 -0.00463 -0.01052 0.00018
Br9 -0.00016 -0.00163 -0.00115
Br10 -0.00096 0.00019 0.00321
Br11 -0.00018 0.00085 -0.00052
Br12 0.00107 -0.00020 0.00144
Sr1 0.00049 0.00412 -0.00316
Sr2 0.00067 0.00201 0.00512
Sr3 -0.00102 -0.00217 0.00170
Sr4 -0.00227 -0.00031 0.00105
Sr5 0.00146 0.00165 0.00648
Sr6 0.00304 0.00115 -0.00329
Sr7 0.00155 -0.01306 -0.00154
Sr8 0.00035 -0.00145 0.00272
Ba1 -0.02443 0.07319 0.00713
Ba2 -0.00246 -0.00396 -0.00327
Ba3 0.00338 0.00271 -0.00335
Ba4 -0.00272 -0.00542 -0.00384

Ba1 moved by -0.00266 -0.00591 0.01353
Cl1 -0.00026 -0.00047 -0.00138
Cl2 0.00084 0.00062 0.00001
Cl3 -0.00084 -0.00003 -0.00137
Cl4 -0.00143 0.00254 0.00414
Cl5 -0.00013 -0.00051 0.00137
Cl6 -0.01208 -0.00248 0.01000
Cl7 0.00596 -0.00876 0.00641
Cl8 0.00031 0.00110 0.00035
Cl9 0.00123 0.00147 0.00006
Cl10 0.00020 0.00046 -0.00367
Cl11 0.00421 0.00239 0.02297
Cl12 -0.00054 -0.00016 -0.00267
Br1 -0.00305 -0.00261 0.01137
Br2 -0.00051 -0.00058 -0.00228
Br3 0.00053 0.00002 0.00254
Br4 0.00043 0.00084 -0.00068
Br5 0.00149 -0.00080 0.00247
Br6 0.00027 0.00064 0.00183
Br7 -0.00081 -0.00356 0.00421
Br8 -0.00314 -0.00529 0.00382
Br9 0.00003 -0.00048 -0.00270
Br10 0.00014 -0.00268 0.00199
Br11 0.00024 0.00109 -0.00229
Br12 0.00060 -0.00036 -0.00001
Sr1 -0.00288 0.00446 0.00560
Sr2 0.00417 -0.00269 0.00610
Sr3 -0.00227 -0.00439 0.00078
Sr4 -0.00363 -0.00245 -0.00302
Sr5 0.00460 -0.00178 0.00658
Sr6 -0.00130 0.00262 -0.00568
Sr7 0.00101 -0.00366 -0.00654
Sr8 -0.00026 -0.00062 0.00749
Ba1 0.01083 0.02116 -0.07341
Ba2 0.00118 0.00015 0.00301
Ba3 -0.00503 0.00421 0.00256
Ba4 -0.00011 0.00061 0.00006

Ba1 moved by 0.00266 0.00591 -0.01353
Cl1 -0.00065 0.00225 0.00214
Cl2 -0.00031 0.00045 -0.00081
Cl3 -0.00018 -0.00067 0.00164
Cl4 0.00180 -0.00263 -0.00524
Cl5 -0.00085 -0.00099 -0.00030
Cl6 0.01207 0.00144 -0.01017
Cl7 -0.00662 0.00925 -0.00618
Cl8 0.00181 -0.00083 -0.00121
Cl9 -0.00067 -0.00090 -0.00058
Cl10 -0.00090 -0.00265 0.00385
Cl11 -0.00325 -0.00336 -0.02363
Cl12 0.00146 0.00202 0.00117
Br1 0.00181 0.00366 -0.00991
Br2 -0.00016 0.00030 0.00168
Br3 -0.00063 0.00193 -0.00468
Br4 0.00081 -0.00156 0.00242
Br5 -0.00114 0.00157 -0.00520
Br6 0.00050 -0.00104 -0.00034
Br7 0.00032 0.00331 -0.00346
Br8 0.00269 0.00668 -0.00197
Br9 -0.00062 -0.00223 0.00136
Br10 -0.00034 -0.00128 0.00066
Br11 -0.00022 0.00045 0.00130
Br12 0.00139 0.00091 0.00208
Sr1 0.00317 0.00265 -0.00934
Sr2 -0.00609 0.00400 -0.00443
Sr3 0.00232 0.00418 -0.00326
Sr4 0.00555 0.00577 0.00344
Sr5 -0.00508 0.00213 -0.00491
Sr6 0.00179 -0.00411 0.00438
Sr7 -0.00191 0.00414 0.00300
Sr8 0.00205 0.00183 -0.00717
Ba1 -0.00936 -0.02239 0.07695
Ba2 -0.00120 -0.00337 -0.00178
Ba3 0.00418 -0.00326 -0.00073
Ba4 -0.00353 -0.00766 -0.00076

Ba2 moved by 0.01500 0.00000 0.00001
Cl1 0.01411 0.00654 -0.00612
Cl2 -0.00027 0.00009 -0.00018
Cl3 0.00368 0.00569 0.00155
Cl4 0.01192 0.00417 0.01176
Cl5 -0.00313 -0.00110 0.00111
Cl6 0.00000 -0.00013 0.00086
Cl7 0.00074 0.00122 -0.00014
Cl8 0.00064 0.00027 -0.00072
Cl9 0.00068 0.00030 0.00000
Cl10 -0.00183 -0.00201 0.00001
Cl11 0.00040 -0.00092 -0.00109
Cl12 0.00375 -0.00240 0.00110
Br1 -0.00061 -0.00002 0.00010
Br2 0.01093 0.00077 0.00305
Br3 0.00511 -0.00328 -0.00477
Br4 0.00530 -0.00315 0.00134
Br5 -0.00055 0.00020 -0.00164
Br6 0.00356 0.00127 -0.00099
Br7 0.00033 -0.00026 -0.00006
Br8 -0.00067 0.00067 0.00063
Br9 0.00029 -0.00091 -0.00042
Br10 -0.00066 -0.00211 0.00225
Br11 -0.00131 0.00049 -0.00067
Br12 0.00376 0.00002 0.00039
Sr1 0.00635 0.00139 -0.00621
Sr2 -0.00105 0.00144 0.00291
Sr3 0.00685 0.00499 -0.00302
Sr4 0.00175 0.00185 -0.00188
Sr5 -0.00346 -0.00264 0.00051
Sr6 0.00037 -0.00011 -0.00153
Sr7 -0.00002 -0.00243 0.00257
Sr8 -0.00061 0.00392 -0.00175
Ba1 -0.00152 0.00111 0.00304
Ba2 -0.07355 -0.01012 -0.00785
Ba3 0.00989 0.00107 0.00120
Ba4 -0.00118 -0.00586 0.00467

Ba2 moved by -0.01500 0.00000 -0.00001
Cl1 -0.01599 -0.00520 0.00738
Cl2 0.00080 0.00099 -0.00064
Cl3 -0.00473 -0.00633 -0.00126
Cl4 -0.01192 -0.00452 -0.01339
Cl5 0.00215 -0.00040 -0.00001
Cl6 -0.00062 -0.00089 -0.00071
Cl7 -0.00162 -0.00051 0.00036
Cl8 0.00147 0.00001 -0.00012
Cl9 -0.00011 0.00028 -0.00053
Cl10 0.00115 -0.00020 0.00015
Cl11 0.00082 0.00026 0.00155
Cl12 -0.00287 0.00430 -0.00261
Br1 -0.00040 0.00134 0.00037
Br2 -0.01056 -0.00099 -0.00334
Br3 -0.00513 0.00507 0.00247
Br4 -0.00445 0.00270 0.00033
Br5 0.00089 0.00057 -0.00108
Br6 -0.00281 -0.00163 0.00245
Br7 -0.00087 -0.00042 0.00112
Br8 0.00030 0.00083 0.00126
Br9 -0.00088 -0.00181 -0.00092
Br10 0.00046 -0.00186 0.00040
Br11 0.00134 0.00108 -0.00033
Br12 -0.00178 0.00052 0.00169
Sr1 -0.00610 0.00578 0.00260
Sr2 -0.00082 -0.00016 -0.00122
Sr3 -0.00678 -0.00506 0.00053
Sr4 0.00010 0.00147 0.00226
Sr5 0.00292 0.00302 0.00117
Sr6 0.00012 -0.00140 0.00021
Sr7 -0.00085 0.00293 -0.00618
Sr8 0.00244 -0.00275 0.00207
Ba1 0.00336 -0.00284 -0.00037
Ba2 0.07422 0.00728 0.00909
Ba3 -0.01073 -0.00026 0.00061
Ba4 -0.00251 -0.00121 -0.00535

Ba2 moved by -0.00333 0.01462 0.00001
Cl1 0.00142 0.00536 -0.00067
Cl2 0.00041 -0.00229 0.00024
Cl3 0.00615 0.02169 0.00455
Cl4 0.00261 0.00372 0.00254
Cl5 -0.00018 0.00153 0.00098
Cl6 -0.00016 -0.00127 -0.00133
Cl7 -0.00025 -0.00167 0.00057
Cl8 0.00130 -0.00034 -0.00028
Cl9 -0.00015 0.00056 0.00197
Cl10 -0.00103 -0.00233 -0.00110
Cl11 0.00036 0.00037 -0.00010
Cl12 -0.00387 0.01979 -0.01061
Br1 -0.00149 -0.00222 -0.00035
Br2 -0.00292 0.00305 -0.00169
Br3 -0.00443 0.00920 0.00373
Br4 -0.00274 0.00440 0.00044
Br5 0.00038 0.00011 -0.00220
Br6 0.00110 0.00423 -0.00219
Br7 -0.00026 -0.00007 0.00042
Br8 -0.00049 0.00028 0.00155
Br9 0.00058 -0.00335 -0.00142
Br10 0.00016 -0.00194 0.00210
Br11 0.00068 -0.00099 -0.00009
Br12 0.00044 0.00303 0.00146
Sr1 -0.00297 0.00148 0.00166
Sr2 -0.00007 0.00240 0.00579
Sr3 0.00313 0.00210 -0.00336
Sr4 0.00096 -0.00134 0.00162
Sr5 -0.00375 0.01323 0.00138
Sr6 -0.00016 0.00074 -0.00097
Sr7 -0.00249 -0.00129 -0.00564
Sr8 0.00439 0.00391 -0.00273
Ba1 0.00247 0.00130 0.00419
Ba2 0.00755 -0.07881 0.00405
Ba3 -0.00203 0.00061 0.00126
Ba4 -0.00466 -0.00515 -0.00578

Ba2 moved by 0.00333 -0.01462 -0.00001
Cl1 -0.00231 -0.00357 0.00143
Cl2 0.00011 0.00335 -0.00105
Cl3 -0.00673 -0.02113 -0.00394
Cl4 -0.00223 -0.00377 -0.00358
Cl5 -0.00080 -0.00302 0.00008
Cl6 -0.00045 0.00025 0.00149
Cl7 -0.00063 0.00239 -0.00033
Cl8 0.00081 0.00062 -0.00057
Cl9 0.00072 0.00002 -0.00252
Cl10 0.00033 0.00014 0.00125
Cl11 0.00086 -0.00102 0.00058
Cl12 0.00506 -0.01918 0.00986
Br1 0.00052 0.00356 0.00083
Br2 0.00222 -0.00330 0.00107
Br3 0.00460 -0.00763 -0.00624
Br4 0.00358 -0.00480 0.00122
Br5 -0.00004 0.00066 -0.00053
Br6 -0.00027 -0.00454 0.00354
Br7 -0.00027 -0.00061 0.00062
Br8 0.00011 0.00122 0.00034
Br9 -0.00115 0.00063 0.00006
Br10 -0.00037 -0.00204 0.00057
Br11 -0.00068 0.00253 -0.00091
Br12 0.00155 -0.00248 0.00063
Sr1 0.00321 0.00559 -0.00534
Sr2 -0.00177 -0.00111 -0.00404
Sr3 -0.00304 -0.00228 0.00087
Sr4 0.00091 0.00466 -0.00124
Sr5 0.00320 -0.01284 0.00026
Sr6 0.00065 -0.00225 -0.00036
Sr7 0.00160 0.00174 0.00205
Sr8 -0.00264 -0.00270 0.00306
Ba1 -0.00066 -0.00300 -0.00153
Ba2 -0.00829 0.07543 -0.00335
Ba3 0.00127 0.00034 0.00062
Ba4 0.00105 -0.00184 0.00509

Ba2 moved by -0.00266 -0.00591 0.01353
Cl1 -0.01170 -0.00473 0.00894
Cl2 0.00088 0.00159 0.00023
Cl3 -0.00243 -0.00544 0.00199
Cl4 0.00743 0.00182 0.01107
Cl5 0.00033 -0.00106 0.00071
Cl6 0.00032 -0.00135 -0.00201
Cl7 -0.00126 0.00140 0.00007
Cl8 0.00078 0.00056 -0.00192
Cl9 0.00072 0.00161 -0.00391
Cl10 -0.00002 -0.00071 0.00100
Cl11 -0.00015 -0.00113 -0.00087
Cl12 0.00318 -0.01437 0.01020
Br1 0.00005 0.00155 0.00220
Br2 0.00071 -0.00190 0.00302
Br3 -0.00250 0.00305 0.00456
Br4 0.00086 -0.00192 0.00426
Br5 -0.00015 -0.00031 -0.00306
Br6 -0.00222 -0.00597 0.01022
Br7 -0.00057 -0.00043 -0.00165
Br8 -0.00004 0.00128 -0.00041
Br9 -0.00032 -0.00103 -0.00100
Br10 0.00002 -0.00117 -0.00100
Br11 -0.00028 0.00188 -0.00018
Br12 0.00021 0.00035 0.00715
Sr1 -0.00482 0.00779 -0.00048
Sr2 0.00081 0.00317 0.00061
Sr3 -0.00419 -0.00343 -0.00371
Sr4 -0.00124 0.00377 0.00531
Sr5 0.00186 -0.00447 -0.00406
Sr6 -0.00076 -0.00430 0.00570
Sr7 0.00426 -0.00225 0.00361
Sr8 -0.00188 -0.00467 0.00389
Ba1 0.00149 0.00150 0.00388
Ba2 0.00916 0.03396 -0.06534
Ba3 -0.00212 0.00078 -0.00502
Ba4 0.00358 -0.00542 0.00601

Ba2 moved by 0.00266 0.00591 -0.01353
Cl1 0.01018 0.00625 -0.00793
Cl2 -0.00036 -0.00054 -0.00107
Cl3 0.00139 0.00475 -0.00169
Cl4 -0.00732 -0.00207 -0.01231
Cl5 -0.00134 -0.00044 0.00034
Cl6 -0.00092 0.00033 0.00216
Cl7 0.00040 -0.00070 0.00014
Cl8 0.00133 -0.00028 0.00108
Cl9 -0.00015 -0.00102 0.00338
Cl10 -0.00067 -0.00147 -0.00083
Cl11 0.00135 0.00048 0.00136
Cl12 -0.00206 0.01538 -0.01133
Br1 -0.00105 -0.00023 -0.00173
Br2 -0.00139 0.00161 -0.00363
Br3 0.00243 -0.00120 -0.00677
Br4 0.00036 0.00118 -0.00255
Br5 0.00048 0.00108 0.00032
Br6 0.00324 0.00614 -0.00963
Br7 0.00004 -0.00024 0.00272
Br8 -0.00035 0.00021 0.00229
Br9 -0.00026 -0.00169 -0.00032
Br10 -0.00021 -0.00280 0.00366
Br11 0.00029 -0.00032 -0.00081
Br12 0.00173 0.00028 -0.00450
Sr1 0.00502 -0.00064 -0.00325
Sr2 -0.00265 -0.00186 0.00106
Sr3 0.00431 0.00329 0.00131
Sr4 0.00314 -0.00049 -0.00495
Sr5 -0.00241 0.00480 0.00573
Sr6 0.00124 0.00283 -0.00702
Sr7 -0.00522 0.00274 -0.00722
Sr8 0.00365 0.00582 -0.00358
Ba1 0.00034 -0.00322 -0.00119
Ba2 -0.00873 -0.03644 0.06654
Ba3 0.00129 0.00014 0.00690
Ba4 -0.00714 -0.00163 -0.00669

Ba3 moved by 0.01500 0.00000 0.00001
Cl1 0.00919 0.00414 0.01005
Cl2 0.00431 0.00583 0.00079
Cl3 -0.00111 -0.00079 0.00036
Cl4 0.01912 0.00799 -0.00894
Cl5 0.00314 -0.00382 0.00269
Cl6 -0.00060 -0.00110 -0.00115
Cl7 -0.00188 -0.00051 -0.00002
Cl8 0.00144 0.00010 -0.00026
Cl9 -0.00016 0.00035 -0.00055
Cl10 0.00081 -0.00015 -0.00019
Cl11 0.00089 0.00010 0.00113
Cl12 -0.00229 0.00057 -0.00005
Br1 0.00419 -0.00198 0.00087
Br2 0.00537 -0.00529 -0.00473
Br3 0.01188 0.00158 0.00273
Br4 0.00056 -0.00110 0.00066
Br5 0.00279 0.00019 -0.00190
Br6 -0.00099 -0.00031 0.00058
Br7 -0.00088 -0.00042 0.00132
Br8 0.00041 0.00116 0.00116
Br9 -0.00074 -0.00144 -0.00094
Br10 0.00041 -0.00188 0.00062
Br11 0.00306 0.00221 -0.00203
Br12 0.00016 0.00008 0.00065
Sr1 -0.00220 0.00550 -0.00032
Sr2 -0.00071 0.00128 0.00008
Sr3 -0.00308 -0.00303 -0.00153
Sr4 0.00122 -0.00048 0.00488
Sr5 0.00633 0.00500 -0.00088
Sr6 0.00025 0.00003 0.00142
Sr7 -0.00197 0.00369 -0.00393
Sr8 0.00136 -0.00196 0.00440
Ba1 0.00777 -0.00323 -0.00349
Ba2 0.01031 -0.00090 0.00109
Ba3 -0.07730 -0.00803 -0.00202
Ba4 -0.00105 -0.00338 -0.00258

Ba3 moved by -0.01500 0.00000 -0.00001
Cl1 -0.00983 -0.00216 -0.00885
Cl2 -0.00377 -0.00483 -0.00164
Cl3 0.00008 0.00008 -0.00010
Cl4 -0.01769 -0.00755 0.00731
Cl5 -0.00408 0.00230 -0.00161
Cl6 -0.00001 0.00008 0.00133
Cl7 0.00100 0.00124 0.00024
Cl8 0.00067 0.00018 -0.00058
Cl9 0.00072 0.00022 0.00003
Cl10 -0.00149 -0.00204 0.00035
Cl11 0.00034 -0.00075 -0.00064
Cl12 0.00323 0.00131 -0.00148
Br1 -0.00481 0.00301 -0.00036
Br2 -0.00615 0.00519 0.00428
Br3 -0.01310 0.00033 -0.00526
Br4 0.00069 0.00034 0.00106
Br5 -0.00245 0.00059 -0.00083
Br6 0.00174 -0.00011 0.00093
Br7 0.00035 -0.00028 -0.00025
Br8 -0.00078 0.00035 0.00072
Br9 0.00016 -0.00127 -0.00039
Br10 -0.00061 -0.00209 0.00204
Br11 -0.00302 -0.00069 0.00107
Br12 0.00182 0.00047 0.00141
Sr1 0.00245 0.00163 -0.00338
Sr2 -0.00115 0.00003 0.00162
Sr3 0.00313 0.00287 -0.00095
Sr4 0.00069 0.00383 -0.00454
Sr5 -0.00688 -0.00472 0.00256
Sr6 0.00026 -0.00152 -0.00271
Sr7 0.00105 -0.00318 0.00033
Sr8 0.00041 0.00315 -0.00407
Ba1 -0.00594 0.00145 0.00607
Ba2 -0.01030 -0.00221 0.00024
Ba3 0.07583 0.00843 0.00417
Ba4 -0.00257 -0.00366 0.00187

Ba3 moved by -0.00333 0.01462 0.00001
Cl1 0.00140 0.00499 0.00331
Cl2 0.00582 0.01962 0.00334
Cl3 -0.00028 -0.00328 0.00072
Cl4 0.00342 0.00451 -0.00231
Cl5 -0.00492 0.01730 -0.00957
Cl6 -0.00050 -0.00001 -0.00022
Cl7 -0.00129 -0.00097 -0.00106
Cl8 0.00048 0.00072 0.00193
Cl9 0.00060 -0.00012 0.00001
Cl10 -0.00010 -0.00328 0.00040
Cl11 0.00082 -0.00112 -0.00122
Cl12 0.00089 0.00328 -0.00027
Br1 -0.00303 0.00467 -0.00024
Br2 -0.00634 0.01039 0.00664
Br3 -0.00314 0.00391 -0.00264
Br4 -0.00041 -0.00320 0.00033
Br5 -0.00034 0.00307 -0.00122
Br6 0.00124 -0.00196 0.00113
Br7 -0.00012 -0.00023 0.00125
Br8 0.00073 -0.00117 0.00031
Br9 -0.00055 -0.00181 -0.00018
Br10 -0.00014 -0.00178 0.00118
Br11 0.00069 0.00508 -0.00338
Br12 0.00115 0.00001 0.00020
Sr1 0.00167 0.00565 0.00082
Sr2 -0.00137 0.00227 0.00050
Sr3 -0.00329 0.01291 -0.00084
Sr4 -0.00169 -0.00020 -0.00487
Sr5 0.00277 0.00257 -0.00116
Sr6 0.00107 0.00107 0.00411
Sr7 0.00297 0.00357 -0.00460
Sr8 -0.00121 -0.00093 -0.00382
Ba1 -0.00243 -0.00300 0.00490
Ba2 -0.00168 -0.00149 0.00113
Ba3 0.00894 -0.07439 0.00434
Ba4 -0.00184 -0.00662 0.00104

Ba3 moved by 0.00333 -0.01462 -0.00001
Cl1 -0.00232 -0.00325 -0.00255
Cl2 -0.00572 -0.01975 -0.00449
Cl3 -0.00074 0.00260 -0.00048
Cl4 -0.00308 -0.00464 0.00124
Cl5 0.00369 -0.01767 0.00992
Cl6 -0.00011 -0.00102 0.00038
Cl7 0.00042 0.00168 0.00129
Cl8 0.00163 -0.00044 -0.00275
Cl9 -0.00003 0.00070 -0.00052
Cl10 -0.00059 0.00109 -0.00026
Cl11 0.00040 0.00047 0.00169
Cl12 0.00004 -0.00142 -0.00123
Br1 0.00241 -0.00370 0.00077
Br2 0.00532 -0.01020 -0.00681
Br3 0.00304 -0.00199 0.00049
Br4 0.00162 0.00244 0.00138
Br5 0.00067 -0.00229 -0.00152
Br6 -0.00045 0.00158 0.00038
Br7 -0.00041 -0.00045 -0.00020
Br8 -0.00112 0.00268 0.00159
Br9 -0.00003 -0.00090 -0.00116
Br10 -0.00007 -0.00219 0.00150
Br11 -0.00074 -0.00362 0.00255
Br12 0.00084 0.00054 0.00188
Sr1 -0.00140 0.00145 -0.00451
Sr2 -0.00049 -0.00097 0.00122
Sr3 0.00336 -0.01308 -0.00161
Sr4 0.00353 0.00347 0.00522
Sr5 -0.00334 -0.00218 0.00284
Sr6 -0.00059 -0.00257 -0.00547
Sr7 -0.00382 -0.00311 0.00100
Sr8 0.00300 0.00216 0.00414
Ba1 0.00427 0.00133 -0.00224
Ba2 0.00161 -0.00176 0.00013
Ba3 -0.00901 0.07545 -0.00204
Ba4 -0.00180 -0.00042 -0.00177

Ba3 moved by -0.00266 -0.00591 0.01353
Cl1 0.00512 0.00216 0.01054
Cl2 -0.00152 -0.00407 0.00163
Cl3 0.00014 0.00083 0.00079
Cl4 -0.01320 -0.00694 0.00880
Cl5 0.00215 -0.01396 0.01123
Cl6 -0.00102 -0.00124 -0.00124
Cl7 -0.00003 0.00066 0.00108
Cl8 0.00163 0.00139 -0.00401
Cl9 0.00005 0.00074 -0.00178
Cl10 -0.00127 -0.00002 -0.00003
Cl11 0.00110 -0.00111 -0.00170
Cl12 0.00123 0.00057 -0.00059
Br1 -0.00039 -0.00076 0.00359
Br2 -0.00319 0.00271 0.00583
Br3 0.00150 -0.00066 0.00240
Br4 0.00104 0.00046 0.00288
Br5 -0.00017 0.00001 0.00317
Br6 -0.00001 0.00087 0.00105
Br7 -0.00004 0.00040 -0.00167
Br8 -0.00028 0.00113 0.00044
Br9 -0.00012 -0.00075 -0.00192
Br10 -0.00040 -0.00207 -0.00077
Br11 -0.00263 -0.00568 0.00947
Br12 0.00063 -0.00045 -0.00061
Sr1 0.00063 0.00575 0.00057
Sr2 -0.00202 -0.00291 0.00718
Sr3 0.00205 -0.00453 -0.00625
Sr4 0.00592 0.00007 0.00601
Sr5 -0.00435 -0.00315 -0.00170
Sr6 0.00189 0.00169 -0.00086
Sr7 -0.00327 -0.00495 0.00191
Sr8 0.00571 -0.00182 0.00551
Ba1 -0.00424 0.00352 0.00317
Ba2 -0.00183 -0.00148 -0.00544
Ba3 0.01342 0.03491 -0.06384
Ba4 -0.00421 -0.00134 0.00519

Ba3 moved by 0.00266 0.00591 -0.01353
Cl1 -0.00582 -0.00025 -0.00960
Cl2 0.00204 0.00512 -0.00248
Cl3 -0.00116 -0.00152 -0.00051
Cl4 0.01424 0.00714 -0.01011
Cl5 -0.00333 0.01330 -0.01057
Cl6 0.00043 0.00022 0.00140
Cl7 -0.00086 0.00005 -0.00087
Cl8 0.00048 -0.00112 0.00317
Cl9 0.00052 -0.00016 0.00126
Cl10 0.00057 -0.00216 0.00021
Cl11 0.00011 0.00046 0.00219
Cl12 -0.00027 0.00130 -0.00089
Br1 -0.00058 0.00206 -0.00312
Br2 0.00247 -0.00289 -0.00639
Br3 -0.00161 0.00261 -0.00455
Br4 0.00020 -0.00121 -0.00117
Br5 0.00054 0.00069 -0.00642
Br6 0.00078 -0.00127 0.00045
Br7 -0.00051 -0.00108 0.00273
Br8 -0.00009 0.00037 0.00143
Br9 -0.00045 -0.00196 0.00059
Br10 0.00019 -0.00191 0.00343
Br11 0.00241 0.00665 -0.00959
Br12 0.00136 0.00100 0.00269
Sr1 -0.00038 0.00136 -0.00429
Sr2 0.00017 0.00417 -0.00548
Sr3 -0.00198 0.00441 0.00378
Sr4 -0.00412 0.00325 -0.00566
Sr5 0.00375 0.00350 0.00329
Sr6 -0.00141 -0.00321 -0.00042
Sr7 0.00241 0.00548 -0.00549
Sr8 -0.00384 0.00301 -0.00518
Ba1 0.00613 -0.00527 -0.00047
Ba2 0.00182 -0.00174 0.00670
Ba3 -0.01475 -0.03474 0.06581
Ba4 0.00054 -0.00566 -0.00588

Ba4 moved by 0.01500 0.00000 0.00001
Cl1 -0.00317 0.00057 0.00115
Cl2 0.00050 0.00091 0.00033
Cl3 0.00062 0.00065 0.00001
Cl4 -0.00030 -0.00004 -0.00088
Cl5 -0.00015 -0.00085 0.00076
Cl6 -0.00169 -0.00146 0.00004
Cl7 -0.00061 -0.00024 -0.00133
Cl8 0.00449 -0.00325 0.00190
Cl9 0.01664 0.00665 -0.00711
Cl10 -0.00107 -0.00147 0.00031
Cl11 0.00472 0.00561 0.00140
Cl12 0.01097 0.00502 0.00915
Br1 -0.00144 0.00050 -0.00019
Br2 0.00263 0.00120 -0.00179
Br3 0.00044 0.00105 -0.00174
Br4 0.00010 -0.00044 0.00060
Br5 0.00068 0.00087 -0.00103
Br6 -0.00025 -0.00021 0.00156
Br7 -0.00178 -0.00042 0.00033
Br8 0.00264 0.00045 0.00022
Br9 -0.00026 -0.00220 -0.00074
Br10 0.01056 -0.00144 0.00475
Br11 0.00599 -0.00453 -0.00487
Br12 0.00540 -0.00218 0.00120
Sr1 0.00678 0.00833 -0.00342
Sr2 -0.00406 -0.00224 0.00074
Sr3 0.00034 0.00063 -0.00219
Sr4 -0.00059 0.00505 -0.00198
Sr5 -0.00270 0.00218 0.00260
Sr6 0.00667 -0.00269 -0.00481
Sr7 -0.00020 -0.00202 0.00309
Sr8 0.01059 0.00121 0.00065
Ba1 0.00072 0.00000 0.00357
Ba2 0.00067 -0.00437 0.00548
Ba3 0.00034 0.00060 -0.00148
Ba4 -0.07420 -0.01143 -0.00627

Ba4 moved by -0.01500 0.00000 -0.00001
Cl1 0.00225 0.00121 -0.00035
Cl2 0.00000 0.00016 -0.00116
Cl3 -0.00166 -0.00135 0.00026
Cl4 0.00066 -0.00007 -0.00018
Cl5 -0.00083 -0.00065 0.00030
Cl6 0.00109 0.00041 0.00011
Cl7 -0.00026 0.00094 0.00152
Cl8 -0.00243 0.00355 -0.00276
Cl9 -0.01715 -0.00657 0.00710
Cl10 0.00039 -0.00071 -0.00014
Cl11 -0.00353 -0.00618 -0.00089
Cl12 -0.01033 -0.00339 -0.01112
Br1 0.00044 0.00081 0.00065
Br2 -0.00332 -0.00145 0.00113
Br3 -0.00057 0.00090 -0.00041
Br4 0.00116 -0.00031 0.00113
Br5 -0.00035 -0.00011 -0.00169
Br6 0.00102 -0.00019 -0.00007
Br7 0.00126 -0.00025 0.00073
Br8 -0.00303 0.00104 0.00167
Br9 -0.00033 -0.00050 -0.00060
Br10 -0.00977 -0.00250 -0.00175
Br11 -0.00585 0.00588 0.00370
Br12 -0.00379 0.00302 0.00083
Sr1 -0.00654 -0.00112 -0.00031
Sr2 0.00223 0.00355 0.00098
Sr3 -0.00025 -0.00079 -0.00028
Sr4 0.00250 -0.00176 0.00238
Sr5 0.00215 -0.00182 -0.00094
Sr6 -0.00619 0.00123 0.00358
Sr7 -0.00074 0.00247 -0.00663
Sr8 -0.00882 -0.00009 -0.00041
Ba1 0.00109 -0.00175 -0.00091
Ba2 -0.00066 0.00118 -0.00424
Ba3 -0.00117 0.00030 0.00335
Ba4 0.07133 0.00487 0.00541

Ba4 moved by -0.00333 0.01462 0.00001
Cl1 -0.00004 0.00344 0.00066
Cl2 0.00044 -0.00013 -0.00167
Cl3 -0.00021 -0.00246 0.00039
Cl4 0.00064 -0.00058 -0.00020
Cl5 -0.00105 -0.00011 0.00292
Cl6 -0.00088 -0.00169 -0.00115
Cl7 -0.00071 0.00096 -0.00005
Cl8 -0.00337 0.01870 -0.01103
Cl9 0.00259 0.00466 -0.00140
Cl10 -0.00015 -0.00419 0.00062
Cl11 0.00723 0.02210 0.00419
Cl12 0.00307 0.00504 0.00309
Br1 -0.00033 0.00034 -0.00075
Br2 0.00034 0.00395 -0.00276
Br3 -0.00023 0.00124 -0.00131
Br4 0.00037 -0.00093 0.00138
Br5 0.00096 -0.00169 -0.00201
Br6 0.00052 -0.00012 0.00151
Br7 0.00060 -0.00199 0.00088
Br8 -0.00083 0.00331 0.00139
Br9 -0.00129 -0.00412 -0.00127
Br10 -0.00287 0.00114 -0.00003
Br11 -0.00534 0.01021 0.00537
Br12 -0.00202 0.00479 0.00085
Sr1 0.00324 0.00584 -0.00391
Sr2 -0.00435 0.01372 0.00129
Sr3 -0.00043 0.00154 -0.00143
Sr4 0.00451 0.00498 -0.00266
Sr5 0.00109 0.00241 0.00350
Sr6 -0.00281 -0.00293 0.00245
Sr7 -0.00317 -0.00157 -0.00700
Sr8 -0.00053 0.00085 0.00035
Ba1 0.00187 0.00106 0.00644
Ba2 -0.00242 -0.00318 -0.00389
Ba3 -0.00044 -0.00265 0.00250
Ba4 0.00600 -0.08195 0.00275

Ba4 moved by 0.00333 -0.01462 -0.00001
Cl1 -0.00088 -0.00164 0.00009
Cl2 0.00007 0.00120 0.00085
Cl3 -0.00081 0.00175 -0.00010
Cl4 -0.00029 0.00047 -0.00087
Cl5 0.00008 -0.00140 -0.00188
Cl6 0.00026 0.00067 0.00129
Cl7 -0.00017 -0.00024 0.00027
Cl8 0.00573 -0.01961 0.01095
Cl9 -0.00200 -0.00406 0.00088
Cl10 -0.00055 0.00198 -0.00044
Cl11 -0.00556 -0.02143 -0.00341
Cl12 -0.00215 -0.00312 -0.00462
Br1 -0.00068 0.00097 0.00121
Br2 -0.00095 -0.00413 0.00200
Br3 0.00011 0.00072 -0.00085
Br4 0.00088 0.00019 0.00035
Br5 -0.00062 0.00245 -0.00074
Br6 0.00024 -0.00028 0.00000
Br7 -0.00116 0.00129 0.00018
Br8 0.00046 -0.00181 0.00051
Br9 0.00075 0.00142 -0.00005
Br10 0.00265 -0.00508 0.00269
Br11 0.00571 -0.00910 -0.00678
Br12 0.00362 -0.00390 0.00117
Sr1 -0.00297 0.00126 0.00018
Sr2 0.00252 -0.01242 0.00040
Sr3 0.00052 -0.00169 -0.00105
Sr4 -0.00269 -0.00164 0.00306
Sr5 -0.00167 -0.00202 -0.00185
Sr6 0.00328 0.00136 -0.00375
Sr7 0.00230 0.00210 0.00344
Sr8 0.00238 0.00038 -0.00003
Ba1 -0.00003 -0.00280 -0.00372
Ba2 0.00240 -0.00007 0.00514
Ba3 -0.00037 0.00355 -0.00062
Ba4 -0.01042 0.07468 -0.00395

Ba4 moved by -0.00266 -0.00591 0.01353
Cl1 0.00024 0.00043 0.00071
Cl2 0.00084 -0.00036 -0.00248
Cl3 -0.00130 0.00058 0.00003
Cl4 -0.00010 0.00042 -0.00223
Cl5 0.00009 0.00058 -0.00316
Cl6 -0.00004 -0.00017 0.00113
Cl7 -0.00115 -0.00041 -0.00108
Cl8 0.00421 -0.01570 0.01167
Cl9 -0.01212 -0.00560 0.00834
Cl10 0.00037 -0.00008 0.00071
Cl11 -0.00161 -0.00613 0.00185
Cl12 0.00586 0.00280 0.00901
Br1 -0.00082 -0.00004 -0.00143
Br2 -0.00259 -0.00509 0.00760
Br3 -0.00036 0.00092 -0.00306
Br4 0.00078 0.00034 -0.00035
Br5 0.00014 0.00086 -0.00178
Br6 0.00076 0.00058 -0.00147
Br7 -0.00057 0.00075 0.00094
Br8 -0.00108 0.00071 0.00775
Br9 0.00019 -0.00053 0.00148
Br10 0.00136 -0.00368 0.00471
Br11 -0.00276 0.00332 0.00547
Br12 0.00106 -0.00124 0.00434
Sr1 -0.00401 0.00039 -0.00428
Sr2 0.00133 -0.00386 -0.00412
Sr3 -0.00089 -0.00342 0.00518
Sr4 -0.00210 -0.00360 0.00376
Sr5 0.00010 0.00225 0.00323
Sr6 -0.00451 0.00321 0.00077
Sr7 0.00487 -0.00141 0.00428
Sr8 -0.00081 0.00053 -0.00577
Ba1 0.00267 0.00181 0.00110
Ba2 0.00527 -0.00423 0.00664
Ba3 -0.00259 0.00248 0.00644
Ba4 0.00927 0.03260 -0.06595

Ba4 moved by 0.00266 0.00591 -0.01353
Cl1 -0.00117 0.00137 0.00003
Cl2 -0.00032 0.00142 0.00165
Cl3 0.00029 -0.00131 0.00022
Cl4 0.00045 -0.00052 0.00117
Cl5 -0.00107 -0.00207 0.00422
Cl6 -0.00056 -0.00084 -0.00096
Cl7 0.00026 0.00112 0.00130
Cl8 -0.00189 0.01508 -0.01208
Cl9 0.01209 0.00593 -0.00865
Cl10 -0.00106 -0.00213 -0.00056
Cl11 0.00282 0.00551 -0.00132
Cl12 -0.00511 -0.00106 -0.01063
Br1 -0.00019 0.00135 0.00188
Br2 0.00216 0.00535 -0.00902
Br3 0.00025 0.00104 0.00092
Br4 0.00046 -0.00109 0.00206
Br5 0.00019 -0.00009 -0.00093
Br6 0.00001 -0.00098 0.00297
Br7 0.00003 -0.00143 0.00013
Br8 0.00064 0.00089 -0.00526
Br9 -0.00077 -0.00218 -0.00281
Br10 -0.00157 -0.00029 -0.00205
Br11 0.00284 -0.00187 -0.00652
Br12 0.00090 0.00180 -0.00228
Sr1 0.00430 0.00675 0.00064
Sr2 -0.00316 0.00512 0.00583
Sr3 0.00096 0.00330 -0.00764
Sr4 0.00393 0.00688 -0.00338
Sr5 -0.00066 -0.00187 -0.00156
Sr6 0.00494 -0.00469 -0.00211
Sr7 -0.00569 0.00189 -0.00783
Sr8 0.00259 0.00067 0.00608
Ba1 -0.00083 -0.00353 0.00154
Ba2 -0.00536 0.00103 -0.00540
Ba3 0.00180 -0.00162 -0.00459
Ba4 -0.01252 -0.03891 0.06493
```

### The stretched cell

Its vectors, as rows in Å, are:

```
 9.2346   0.0004   0.0036
-2.3047  10.0999  -0.0041
-2.1808  -4.8339  11.0672
```

It returned this stress in GPa, positive in tension:

```
 0.4500   0.0011  -0.0014
 0.0011   0.4510   0.0000
-0.0014   0.0000   0.4521
```

So its pressure is -0.4539 GPa from the relaxed cell's 0.0028, at a volume +1.20% from it. The largest force left on an atom is 4.0 meV/Å. Its displaced cells returned these forces in eV/Å, with the shifts in Å:

```
at rest
Cl1 -0.00046 0.00090 0.00038
Cl2 0.00028 0.00053 -0.00038
Cl3 -0.00053 -0.00035 0.00010
Cl4 0.00018 -0.00007 -0.00054
Cl5 -0.00050 -0.00074 0.00055
Cl6 -0.00028 -0.00051 0.00011
Cl7 -0.00046 0.00036 0.00008
Cl8 0.00107 0.00013 -0.00045
Cl9 0.00028 0.00030 -0.00024
Cl10 -0.00033 -0.00110 0.00010
Cl11 0.00058 -0.00031 0.00021
Cl12 0.00048 0.00092 -0.00076
Br1 -0.00053 0.00067 0.00024
Br2 -0.00029 -0.00014 -0.00029
Br3 -0.00010 0.00097 -0.00107
Br4 0.00065 -0.00039 0.00084
Br5 0.00014 0.00040 -0.00139
Br6 0.00041 -0.00020 0.00076
Br7 -0.00029 -0.00034 0.00053
Br8 -0.00016 0.00074 0.00097
Br9 -0.00032 -0.00134 -0.00067
Br10 -0.00007 -0.00197 0.00133
Br11 -0.00003 0.00077 -0.00050
Br12 0.00100 0.00027 0.00107
Sr1 0.00006 0.00351 -0.00192
Sr2 -0.00086 0.00068 0.00094
Sr3 -0.00002 -0.00011 -0.00131
Sr4 0.00097 0.00167 0.00028
Sr5 -0.00021 0.00023 0.00090
Sr6 0.00018 -0.00078 -0.00074
Sr7 -0.00050 0.00023 -0.00187
Sr8 0.00095 0.00061 0.00024
Ba1 0.00100 -0.00083 0.00143
Ba2 -0.00007 -0.00163 0.00052
Ba3 -0.00035 0.00048 0.00105
Ba4 -0.00187 -0.00356 -0.00048

Cl1 moved by 0.01500 0.00000 0.00001
Cl1 -0.05326 -0.00117 -0.00170
Cl2 0.00054 0.00152 -0.00011
Cl3 0.00022 0.00062 0.00041
Cl4 -0.00091 -0.00026 -0.00214
Cl5 -0.00045 -0.00129 0.00102
Cl6 -0.00052 -0.00055 -0.00021
Cl7 -0.00046 0.00023 -0.00020
Cl8 0.00120 0.00017 -0.00051
Cl9 0.00037 0.00023 0.00006
Cl10 -0.00040 -0.00174 -0.00001
Cl11 0.00118 -0.00039 -0.00006
Cl12 0.00893 -0.00400 -0.00063
Br1 -0.00117 -0.00021 -0.00053
Br2 0.01029 -0.00330 0.00193
Br3 0.00120 0.00061 -0.00142
Br4 -0.00054 -0.00056 0.00083
Br5 0.00001 0.00063 -0.00027
Br6 0.00056 0.00049 -0.00019
Br7 -0.00046 -0.00042 0.00063
Br8 -0.00006 0.00066 0.00104
Br9 -0.00042 -0.00168 -0.00057
Br10 -0.00027 -0.00099 -0.00282
Br11 0.00385 0.00480 -0.00145
Br12 0.00545 0.00423 0.00575
Sr1 0.00354 0.00023 -0.00379
Sr2 -0.00142 -0.00061 0.00125
Sr3 0.00011 0.00060 -0.00169
Sr4 0.00056 0.00192 0.00005
Sr5 -0.00114 0.00101 0.00146
Sr6 0.00076 -0.00089 -0.00155
Sr7 -0.00024 -0.00021 -0.00139
Sr8 0.00463 -0.00241 0.00192
Ba1 0.00095 -0.00059 0.00175
Ba2 0.01377 0.00315 -0.00570
Ba3 0.00816 0.00389 0.00917
Ba4 -0.00458 -0.00373 -0.00031

Cl1 moved by -0.01500 0.00000 -0.00001
Cl1 0.05171 0.00271 0.00327
Cl2 0.00003 -0.00047 -0.00065
Cl3 -0.00129 -0.00129 -0.00021
Cl4 0.00125 0.00012 0.00108
Cl5 -0.00055 -0.00018 0.00009
Cl6 -0.00004 -0.00048 0.00041
Cl7 -0.00047 0.00047 0.00036
Cl8 0.00094 0.00009 -0.00038
Cl9 0.00018 0.00037 -0.00056
Cl10 -0.00024 -0.00047 0.00022
Cl11 0.00000 -0.00022 0.00049
Cl12 -0.00773 0.00568 -0.00087
Br1 0.00011 0.00155 0.00102
Br2 -0.01114 0.00314 -0.00257
Br3 -0.00140 0.00133 -0.00072
Br4 0.00182 -0.00024 0.00088
Br5 0.00027 0.00017 -0.00253
Br6 0.00025 -0.00087 0.00168
Br7 -0.00011 -0.00026 0.00042
Br8 -0.00026 0.00082 0.00090
Br9 -0.00023 -0.00100 -0.00077
Br10 0.00017 -0.00295 0.00545
Br11 -0.00395 -0.00333 0.00046
Br12 -0.00338 -0.00362 -0.00351
Sr1 -0.00340 0.00686 -0.00004
Sr2 -0.00030 0.00197 0.00061
Sr3 -0.00019 -0.00084 -0.00092
Sr4 0.00138 0.00142 0.00053
Sr5 0.00074 -0.00053 0.00035
Sr6 -0.00040 -0.00068 0.00007
Sr7 -0.00076 0.00067 -0.00234
Sr8 -0.00276 0.00361 -0.00144
Ba1 0.00104 -0.00107 0.00111
Ba2 -0.01304 -0.00601 0.00627
Ba3 -0.00909 -0.00309 -0.00749
Ba4 0.00083 -0.00338 -0.00068

Cl1 moved by -0.00334 0.01462 -0.00001
Cl1 0.00933 -0.05240 0.00024
Cl2 0.00048 0.00083 -0.00006
Cl3 -0.00041 0.00065 0.00020
Cl4 0.00017 -0.00134 -0.00081
Cl5 -0.00060 -0.00123 0.00026
Cl6 -0.00005 -0.00017 0.00162
Cl7 -0.00049 0.00088 -0.00017
Cl8 0.00111 0.00018 -0.00073
Cl9 -0.00035 -0.00027 -0.00126
Cl10 -0.00092 0.00183 0.00017
Cl11 -0.00008 -0.00025 0.00104
Cl12 -0.00637 0.00253 -0.00063
Br1 -0.00186 0.00552 0.00375
Br2 -0.00639 0.00027 -0.00139
Br3 0.00029 0.00053 -0.00084
Br4 0.00074 0.00772 -0.00360
Br5 0.00018 0.00058 -0.00084
Br6 0.00049 -0.00007 0.00028
Br7 0.00005 0.00031 -0.00057
Br8 -0.00016 0.00080 0.00115
Br9 -0.00038 0.00041 -0.00070
Br10 0.00054 -0.00368 0.00064
Br11 0.00361 0.00368 -0.00116
Br12 0.00452 0.00094 0.00406
Sr1 -0.00281 0.01572 0.00338
Sr2 -0.00101 -0.00128 0.00112
Sr3 0.00048 -0.00214 -0.00076
Sr4 0.00113 0.00117 0.00057
Sr5 -0.00041 -0.00258 -0.00016
Sr6 0.00006 -0.00009 -0.00134
Sr7 -0.00057 0.00058 -0.00054
Sr8 -0.00234 0.01497 -0.00544
Ba1 0.00145 -0.00082 0.00003
Ba2 0.00188 0.00289 -0.00005
Ba3 0.00028 0.00441 0.00255
Ba4 -0.00159 -0.00109 -0.00001

Cl1 moved by 0.00334 -0.01462 0.00001
Cl1 -0.01026 0.05441 -0.00071
Cl2 0.00009 0.00025 -0.00071
Cl3 -0.00065 -0.00136 -0.00001
Cl4 0.00018 0.00120 -0.00019
Cl5 -0.00040 -0.00026 0.00086
Cl6 -0.00050 -0.00086 -0.00138
Cl7 -0.00043 -0.00017 0.00032
Cl8 0.00103 0.00007 -0.00016
Cl9 0.00092 0.00088 0.00079
Cl10 0.00025 -0.00405 0.00002
Cl11 0.00123 -0.00037 -0.00061
Cl12 0.00745 -0.00070 -0.00089
Br1 0.00083 -0.00429 -0.00337
Br2 0.00573 -0.00057 0.00079
Br3 -0.00049 0.00143 -0.00130
Br4 0.00057 -0.00830 0.00517
Br5 0.00010 0.00022 -0.00193
Br6 0.00032 -0.00034 0.00125
Br7 -0.00064 -0.00101 0.00166
Br8 -0.00017 0.00068 0.00079
Br9 -0.00024 -0.00309 -0.00064
Br10 -0.00067 -0.00024 0.00196
Br11 -0.00372 -0.00214 0.00015
Br12 -0.00251 -0.00044 -0.00192
Sr1 0.00262 -0.00772 -0.00659
Sr2 -0.00070 0.00265 0.00075
Sr3 -0.00050 0.00193 -0.00184
Sr4 0.00080 0.00217 -0.00002
Sr5 -0.00003 0.00304 0.00196
Sr6 0.00029 -0.00148 -0.00015
Sr7 -0.00043 -0.00010 -0.00320
Sr8 0.00450 -0.01494 0.00662
Ba1 0.00055 -0.00086 0.00281
Ba2 -0.00200 -0.00617 0.00112
Ba3 -0.00099 -0.00345 -0.00043
Ba4 -0.00216 -0.00603 -0.00095

Cl1 moved by -0.00267 -0.00591 0.01353
Cl1 0.00715 0.02324 -0.04614
Cl2 0.00042 0.00136 -0.00022
Cl3 -0.00089 -0.00159 -0.00077
Cl4 -0.00093 -0.00028 0.00629
Cl5 -0.00023 -0.00119 0.00116
Cl6 -0.00020 -0.00013 0.00066
Cl7 -0.00059 0.00054 0.00144
Cl8 0.00089 -0.00024 0.00002
Cl9 0.00099 0.00037 0.00070
Cl10 -0.00073 -0.00229 -0.00097
Cl11 0.00043 -0.00001 0.00041
Cl12 0.00155 0.00153 -0.00256
Br1 -0.00054 0.00147 -0.00029
Br2 -0.00045 0.00023 -0.00230
Br3 0.00027 0.00147 -0.00053
Br4 0.00078 -0.00675 0.00290
Br5 0.00020 0.00056 -0.00044
Br6 0.00033 -0.00087 0.00203
Br7 -0.00061 -0.00110 0.00204
Br8 -0.00030 0.00078 0.00164
Br9 0.00027 -0.00173 -0.00097
Br10 -0.00404 -0.00407 0.01367
Br11 -0.00346 -0.00198 -0.00122
Br12 0.00307 0.00228 0.00109
Sr1 -0.00100 0.00488 0.00243
Sr2 -0.00080 0.00115 0.00081
Sr3 -0.00072 0.00047 -0.00099
Sr4 0.00074 0.00201 -0.00123
Sr5 0.00065 0.00134 0.00208
Sr6 -0.00075 -0.00154 -0.00241
Sr7 -0.00019 0.00237 -0.00526
Sr8 0.00301 -0.01129 0.00863
Ba1 0.00147 -0.00216 -0.00027
Ba2 -0.00946 -0.00660 0.00819
Ba3 0.00427 0.00187 0.01047
Ba4 -0.00060 -0.00410 -0.00008

Cl1 moved by 0.00267 0.00591 -0.01353
Cl1 -0.00857 -0.02077 0.04685
Cl2 0.00016 -0.00030 -0.00054
Cl3 -0.00018 0.00089 0.00097
Cl4 0.00133 0.00014 -0.00757
Cl5 -0.00078 -0.00029 -0.00005
Cl6 -0.00035 -0.00090 -0.00046
Cl7 -0.00033 0.00018 -0.00126
Cl8 0.00124 0.00049 -0.00092
Cl9 -0.00043 0.00023 -0.00119
Cl10 0.00007 0.00006 0.00116
Cl11 0.00074 -0.00060 0.00001
Cl12 -0.00063 0.00034 0.00104
Br1 -0.00052 -0.00012 0.00078
Br2 -0.00005 -0.00053 0.00174
Br3 -0.00047 0.00048 -0.00161
Br4 0.00051 0.00612 -0.00124
Br5 0.00007 0.00024 -0.00235
Br6 0.00049 0.00047 -0.00051
Br7 0.00004 0.00041 -0.00099
Br8 -0.00003 0.00070 0.00030
Br9 -0.00090 -0.00097 -0.00038
Br10 0.00377 0.00008 -0.01063
Br11 0.00337 0.00350 0.00020
Br12 -0.00109 -0.00175 0.00102
Sr1 0.00111 0.00217 -0.00629
Sr2 -0.00091 0.00022 0.00107
Sr3 0.00067 -0.00069 -0.00163
Sr4 0.00120 0.00134 0.00179
Sr5 -0.00107 -0.00088 -0.00029
Sr6 0.00109 -0.00005 0.00094
Sr7 -0.00079 -0.00190 0.00151
Sr8 -0.00090 0.01172 -0.00782
Ba1 0.00052 0.00051 0.00312
Ba2 0.00988 0.00354 -0.00737
Ba3 -0.00515 -0.00105 -0.00853
Ba4 -0.00313 -0.00303 -0.00087

Cl2 moved by 0.01500 0.00000 0.00001
Cl1 -0.00022 0.00116 0.00068
Cl2 -0.05037 0.00050 -0.00464
Cl3 -0.00195 0.00200 -0.00233
Cl4 0.00083 0.00023 -0.00067
Cl5 -0.00059 -0.00135 -0.00026
Cl6 -0.00018 -0.00071 0.00044
Cl7 0.01111 0.00381 0.00536
Cl8 0.00112 0.00004 -0.00066
Cl9 0.00002 0.00048 -0.00014
Cl10 -0.00025 -0.00101 0.00091
Cl11 0.00072 -0.00020 0.00022
Cl12 0.00113 0.00044 -0.00108
Br1 0.00893 0.00181 0.00291
Br2 -0.00089 -0.00049 0.00024
Br3 0.00323 -0.00456 -0.00037
Br4 0.00200 0.00005 0.00084
Br5 -0.00012 0.00207 -0.00385
Br6 -0.00027 0.00092 0.00109
Br7 -0.00011 -0.00033 0.00073
Br8 0.00470 -0.00137 -0.00343
Br9 -0.00018 -0.00118 -0.00136
Br10 0.00022 -0.00188 0.00162
Br11 -0.00123 0.00076 -0.00060
Br12 0.00085 0.00026 0.00111
Sr1 -0.00043 0.00347 -0.00234
Sr2 -0.00056 0.00075 0.00158
Sr3 0.00962 -0.00891 0.00192
Sr4 0.00206 0.00216 -0.00013
Sr5 0.00828 0.00114 -0.00301
Sr6 0.00396 -0.00017 0.00258
Sr7 -0.00192 -0.00091 -0.00229
Sr8 0.00079 0.00029 -0.00071
Ba1 -0.00169 -0.00080 0.00156
Ba2 -0.00061 -0.00161 0.00112
Ba3 0.00362 0.00646 0.00263
Ba4 -0.00163 -0.00331 0.00030

Cl2 moved by -0.01500 0.00000 -0.00001
Cl1 -0.00072 0.00065 0.00007
Cl2 0.05152 0.00107 0.00327
Cl3 0.00091 -0.00267 0.00250
Cl4 -0.00047 -0.00037 -0.00040
Cl5 -0.00042 -0.00014 0.00136
Cl6 -0.00036 -0.00032 -0.00023
Cl7 -0.01237 -0.00321 -0.00537
Cl8 0.00101 0.00020 -0.00023
Cl9 0.00053 0.00013 -0.00034
Cl10 -0.00040 -0.00120 -0.00071
Cl11 0.00044 -0.00041 0.00020
Cl12 -0.00016 0.00143 -0.00042
Br1 -0.00974 -0.00043 -0.00235
Br2 0.00032 0.00019 -0.00082
Br3 -0.00348 0.00662 -0.00179
Br4 -0.00071 -0.00083 0.00085
Br5 0.00036 -0.00128 0.00108
Br6 0.00110 -0.00128 0.00043
Br7 -0.00046 -0.00036 0.00033
Br8 -0.00496 0.00280 0.00527
Br9 -0.00046 -0.00150 0.00003
Br10 -0.00035 -0.00206 0.00103
Br11 0.00117 0.00078 -0.00044
Br12 0.00116 0.00028 0.00104
Sr1 0.00054 0.00356 -0.00151
Sr2 -0.00115 0.00062 0.00029
Sr3 -0.00935 0.00816 -0.00432
Sr4 -0.00012 0.00118 0.00069
Sr5 -0.00952 -0.00072 0.00537
Sr6 -0.00358 -0.00141 -0.00408
Sr7 0.00092 0.00140 -0.00144
Sr8 0.00112 0.00092 0.00117
Ba1 0.00370 -0.00089 0.00131
Ba2 0.00047 -0.00167 -0.00007
Ba3 -0.00436 -0.00545 -0.00049
Ba4 -0.00211 -0.00380 -0.00127

Cl2 moved by -0.00334 0.01462 -0.00001
Cl1 0.00046 0.00136 0.00164
Cl2 0.01077 -0.05852 -0.00071
Cl3 0.00203 0.00431 -0.00715
Cl4 0.00114 0.00106 -0.00117
Cl5 -0.00115 0.00200 0.00053
Cl6 -0.00025 -0.00094 -0.00021
Cl7 0.00003 -0.00152 -0.00002
Cl8 0.00099 0.00067 -0.00018
Cl9 0.00030 0.00057 0.00024
Cl10 -0.00056 -0.00159 -0.00095
Cl11 0.00064 -0.00049 0.00014
Cl12 0.00025 0.00106 -0.00039
Br1 -0.00097 -0.00100 0.00011
Br2 -0.00081 0.00152 -0.00011
Br3 -0.00634 0.00825 -0.00238
Br4 -0.00033 -0.00025 0.00055
Br5 0.00211 0.00253 -0.00596
Br6 0.00274 0.00734 0.00295
Br7 -0.00002 -0.00005 0.00058
Br8 -0.00386 0.00160 0.00445
Br9 -0.00032 -0.00151 -0.00066
Br10 0.00003 -0.00186 0.00182
Br11 0.00053 0.00067 0.00301
Br12 0.00111 0.00038 0.00100
Sr1 0.00016 0.00299 -0.00170
Sr2 -0.00101 0.00140 0.00270
Sr3 -0.00947 0.01317 -0.00540
Sr4 0.00164 -0.00023 0.00076
Sr5 -0.00181 0.00392 0.00153
Sr6 -0.00040 0.00280 0.00142
Sr7 -0.00102 -0.00082 -0.00203
Sr8 0.00048 0.00116 -0.00026
Ba1 0.00145 0.00086 0.00219
Ba2 -0.00036 -0.00451 0.00017
Ba3 0.00337 0.01785 0.00526
Ba4 -0.00156 -0.00418 -0.00179

Cl2 moved by 0.00334 -0.01462 0.00001
Cl1 -0.00137 0.00045 -0.00085
Cl2 -0.01135 0.05944 -0.00080
Cl3 -0.00314 -0.00504 0.00746
Cl4 -0.00077 -0.00120 0.00008
Cl5 0.00015 -0.00347 0.00056
Cl6 -0.00030 -0.00010 0.00043
Cl7 -0.00085 0.00226 0.00023
Cl8 0.00114 -0.00042 -0.00071
Cl9 0.00026 0.00004 -0.00073
Cl10 -0.00010 -0.00061 0.00116
Cl11 0.00052 -0.00013 0.00029
Cl12 0.00072 0.00077 -0.00113
Br1 -0.00012 0.00232 0.00035
Br2 0.00022 -0.00180 -0.00046
Br3 0.00596 -0.00612 0.00022
Br4 0.00165 -0.00051 0.00114
Br5 -0.00180 -0.00172 0.00313
Br6 -0.00199 -0.00791 -0.00151
Br7 -0.00056 -0.00064 0.00046
Br8 0.00357 -0.00011 -0.00255
Br9 -0.00031 -0.00116 -0.00069
Br10 -0.00017 -0.00208 0.00085
Br11 -0.00058 0.00085 -0.00402
Br12 0.00090 0.00015 0.00116
Sr1 -0.00006 0.00403 -0.00216
Sr2 -0.00071 -0.00004 -0.00082
Sr3 0.01030 -0.01433 0.00321
Sr4 0.00029 0.00358 -0.00017
Sr5 0.00138 -0.00346 0.00031
Sr6 0.00076 -0.00434 -0.00292
Sr7 0.00002 0.00125 -0.00170
Sr8 0.00142 0.00006 0.00074
Ba1 0.00054 -0.00249 0.00066
Ba2 0.00022 0.00124 0.00085
Ba3 -0.00368 -0.01582 -0.00285
Ba4 -0.00218 -0.00293 0.00081

Cl2 moved by -0.00267 -0.00591 0.01353
Cl1 -0.00066 0.00101 0.00015
Cl2 0.00613 0.02395 -0.04862
Cl3 -0.00340 -0.01021 0.01008
Cl4 -0.00004 -0.00045 -0.00103
Cl5 -0.00038 -0.00154 -0.00032
Cl6 0.00036 -0.00119 0.00072
Cl7 0.00098 0.00129 -0.00170
Cl8 0.00091 -0.00028 0.00043
Cl9 0.00006 0.00135 0.00061
Cl10 0.00010 -0.00113 0.00083
Cl11 0.00049 -0.00034 0.00086
Cl12 0.00017 0.00169 -0.00022
Br1 -0.00066 0.00159 -0.00128
Br2 0.00004 -0.00080 -0.00027
Br3 0.00175 -0.00064 -0.00236
Br4 0.00070 -0.00096 0.00058
Br5 -0.00280 -0.00520 0.00535
Br6 0.00024 -0.00073 -0.00082
Br7 -0.00036 -0.00056 0.00093
Br8 -0.00403 0.00293 0.00310
Br9 -0.00054 -0.00149 0.00055
Br10 0.00066 -0.00147 0.00215
Br11 0.00069 0.00370 0.00588
Br12 0.00055 -0.00036 0.00281
Sr1 -0.00013 0.00407 -0.00322
Sr2 -0.00070 0.00129 -0.00314
Sr3 0.00475 -0.00740 0.00466
Sr4 0.00026 0.00255 0.00013
Sr5 -0.00630 -0.00173 0.00773
Sr6 0.00190 0.00080 0.01362
Sr7 0.00006 -0.00027 -0.00123
Sr8 0.00013 -0.00002 -0.00083
Ba1 0.00201 -0.00055 0.00198
Ba2 0.00040 0.00017 0.00149
Ba3 -0.00194 -0.00472 0.00294
Ba4 -0.00139 -0.00437 -0.00253

Cl2 moved by 0.00267 0.00591 -0.01353
Cl1 -0.00027 0.00080 0.00060
Cl2 -0.00509 -0.02227 0.04822
Cl3 0.00223 0.00920 -0.00958
Cl4 0.00040 0.00031 -0.00004
Cl5 -0.00062 0.00006 0.00144
Cl6 -0.00092 0.00017 -0.00050
Cl7 -0.00184 -0.00056 0.00191
Cl8 0.00123 0.00054 -0.00132
Cl9 0.00051 -0.00077 -0.00110
Cl10 -0.00075 -0.00108 -0.00064
Cl11 0.00068 -0.00028 -0.00044
Cl12 0.00080 0.00015 -0.00130
Br1 -0.00046 -0.00026 0.00173
Br2 -0.00060 0.00051 -0.00033
Br3 -0.00194 0.00257 0.00024
Br4 0.00058 0.00018 0.00111
Br5 0.00317 0.00618 -0.00835
Br6 0.00059 0.00036 0.00235
Br7 -0.00022 -0.00012 0.00013
Br8 0.00376 -0.00149 -0.00118
Br9 -0.00010 -0.00119 -0.00189
Br10 -0.00081 -0.00248 0.00050
Br11 -0.00074 -0.00208 -0.00677
Br12 0.00145 0.00089 -0.00067
Sr1 0.00025 0.00296 -0.00062
Sr2 -0.00103 0.00006 0.00502
Sr3 -0.00459 0.00696 -0.00727
Sr4 0.00169 0.00079 0.00042
Sr5 0.00539 0.00219 -0.00567
Sr6 -0.00177 -0.00265 -0.01600
Sr7 -0.00106 0.00073 -0.00252
Sr8 0.00177 0.00124 0.00133
Ba1 -0.00003 -0.00111 0.00084
Ba2 -0.00054 -0.00342 -0.00042
Ba3 0.00124 0.00567 -0.00081
Ba4 -0.00235 -0.00274 0.00156

Cl3 moved by 0.01500 0.00000 0.00001
Cl1 0.00030 0.00120 0.00026
Cl2 -0.00116 0.00284 -0.00275
Cl3 -0.05315 0.00075 -0.00307
Cl4 0.00049 0.00020 -0.00021
Cl5 0.00002 -0.00127 0.00016
Cl6 -0.00011 -0.00036 0.00005
Cl7 -0.00042 0.00047 0.00097
Cl8 0.00080 0.00034 -0.00033
Cl9 0.00028 0.00013 -0.00046
Cl10 0.01034 0.00173 0.00497
Cl11 0.00065 -0.00054 0.00059
Cl12 0.00046 0.00030 -0.00166
Br1 0.00083 0.00106 0.00024
Br2 0.00363 -0.00646 0.00019
Br3 -0.00067 0.00071 -0.00060
Br4 0.00968 0.00073 0.00322
Br5 0.00000 0.00037 -0.00136
Br6 -0.00076 -0.00021 0.00064
Br7 0.00000 -0.00027 0.00077
Br8 -0.00002 0.00093 0.00029
Br9 0.00445 -0.00337 -0.00503
Br10 0.00010 -0.00194 0.00151
Br11 -0.00068 0.00230 -0.00009
Br12 0.00080 0.00198 -0.00141
Sr1 -0.00249 0.00357 -0.00175
Sr2 0.00280 0.00128 0.00459
Sr3 0.01015 0.00063 -0.00649
Sr4 0.00126 0.00190 0.00112
Sr5 0.01024 -0.00944 0.00462
Sr6 0.00052 -0.00072 -0.00010
Sr7 -0.00072 -0.00008 -0.00274
Sr8 -0.00048 -0.00044 -0.00014
Ba1 0.00048 -0.00087 0.00095
Ba2 0.00409 0.00496 0.00226
Ba3 -0.00096 0.00059 0.00170
Ba4 -0.00074 -0.00300 -0.00090

Cl3 moved by -0.01500 0.00000 -0.00001
Cl1 -0.00122 0.00061 0.00050
Cl2 0.00170 -0.00180 0.00202
Cl3 0.05152 -0.00195 0.00395
Cl4 -0.00012 -0.00034 -0.00086
Cl5 -0.00103 -0.00022 0.00093
Cl6 -0.00044 -0.00067 0.00016
Cl7 -0.00050 0.00024 -0.00081
Cl8 0.00134 -0.00010 -0.00057
Cl9 0.00027 0.00047 -0.00002
Cl10 -0.01069 -0.00384 -0.00461
Cl11 0.00051 -0.00007 -0.00017
Cl12 0.00051 0.00156 0.00015
Br1 -0.00189 0.00028 0.00024
Br2 -0.00414 0.00605 -0.00076
Br3 0.00047 0.00125 -0.00155
Br4 -0.00862 -0.00155 -0.00161
Br5 0.00028 0.00043 -0.00143
Br6 0.00158 -0.00017 0.00090
Br7 -0.00059 -0.00041 0.00028
Br8 -0.00031 0.00055 0.00163
Br9 -0.00514 0.00074 0.00378
Br10 -0.00024 -0.00201 0.00114
Br11 0.00060 -0.00078 -0.00092
Br12 0.00124 -0.00143 0.00353
Sr1 0.00259 0.00347 -0.00211
Sr2 -0.00455 0.00009 -0.00271
Sr3 -0.00935 -0.00082 0.00329
Sr4 0.00069 0.00144 -0.00055
Sr5 -0.01101 0.01049 -0.00306
Sr6 -0.00016 -0.00085 -0.00137
Sr7 -0.00029 0.00055 -0.00099
Sr8 0.00238 0.00164 0.00061
Ba1 0.00152 -0.00080 0.00191
Ba2 -0.00419 -0.00829 -0.00125
Ba3 0.00027 0.00038 0.00040
Ba4 -0.00300 -0.00412 -0.00007

Cl3 moved by -0.00334 0.01462 -0.00001
Cl1 0.00030 0.00205 -0.00021
Cl2 0.00291 0.00522 -0.00768
Cl3 0.01303 -0.06363 0.00013
Cl4 0.00122 0.00033 0.00080
Cl5 -0.00071 -0.00060 0.00095
Cl6 -0.00022 -0.00081 0.00010
Cl7 -0.00068 -0.00019 -0.00108
Cl8 0.00109 0.00041 0.00003
Cl9 0.00020 0.00081 0.00010
Cl10 -0.00025 -0.00288 -0.00018
Cl11 0.00067 -0.00069 -0.00009
Cl12 -0.00027 0.00388 -0.00076
Br1 -0.00153 0.00083 -0.00002
Br2 -0.00695 0.00753 -0.00121
Br3 -0.00055 0.00239 -0.00085
Br4 0.00020 -0.00199 0.00073
Br5 0.00023 0.00052 -0.00147
Br6 0.00086 -0.00022 0.00410
Br7 -0.00020 -0.00024 0.00102
Br8 -0.00015 0.00056 0.00101
Br9 -0.00401 -0.00048 0.00282
Br10 0.00017 -0.00169 0.00133
Br11 0.00275 0.00921 0.00204
Br12 0.00290 0.00242 -0.00333
Sr1 0.00050 0.00514 -0.00122
Sr2 -0.00137 0.00415 0.00338
Sr3 -0.00181 0.00354 -0.00060
Sr4 0.00125 0.00107 -0.00102
Sr5 -0.01221 0.01618 -0.00456
Sr6 0.00000 -0.00009 0.00099
Sr7 -0.00092 0.00085 -0.00239
Sr8 0.00035 -0.00037 0.00001
Ba1 0.00113 -0.00142 0.00163
Ba2 0.00382 0.01628 0.00477
Ba3 -0.00060 -0.00253 0.00077
Ba4 -0.00115 -0.00556 -0.00003

Cl3 moved by 0.00334 -0.01462 0.00001
Cl1 -0.00123 -0.00024 0.00099
Cl2 -0.00229 -0.00413 0.00681
Cl3 -0.01289 0.06307 0.00086
Cl4 -0.00088 -0.00047 -0.00190
Cl5 -0.00029 -0.00086 0.00016
Cl6 -0.00034 -0.00022 0.00011
Cl7 -0.00024 0.00089 0.00123
Cl8 0.00105 -0.00017 -0.00093
Cl9 0.00036 -0.00021 -0.00058
Cl10 -0.00050 0.00065 0.00034
Cl11 0.00049 0.00009 0.00050
Cl12 0.00124 -0.00204 -0.00073
Br1 0.00044 0.00049 0.00049
Br2 0.00658 -0.00801 0.00064
Br3 0.00036 -0.00045 -0.00131
Br4 0.00112 0.00123 0.00097
Br5 0.00005 0.00028 -0.00133
Br6 -0.00005 -0.00015 -0.00258
Br7 -0.00038 -0.00045 0.00003
Br8 -0.00017 0.00092 0.00094
Br9 0.00334 -0.00221 -0.00413
Br10 -0.00031 -0.00225 0.00133
Br11 -0.00273 -0.00746 -0.00296
Br12 -0.00091 -0.00189 0.00552
Sr1 -0.00038 0.00185 -0.00263
Sr2 -0.00036 -0.00281 -0.00149
Sr3 0.00178 -0.00375 -0.00205
Sr4 0.00069 0.00227 0.00160
Sr5 0.01084 -0.01473 0.00589
Sr6 0.00034 -0.00148 -0.00247
Sr7 -0.00007 -0.00039 -0.00135
Sr8 0.00154 0.00163 0.00045
Ba1 0.00087 -0.00024 0.00124
Ba2 -0.00438 -0.02067 -0.00403
Ba3 -0.00010 0.00349 0.00135
Ba4 -0.00258 -0.00156 -0.00096

Cl3 moved by -0.00267 -0.00591 0.01353
Cl1 -0.00069 0.00052 -0.00010
Cl2 -0.00252 -0.00907 0.00927
Cl3 0.00484 0.02347 -0.04971
Cl4 -0.00007 0.00005 -0.00082
Cl5 -0.00084 -0.00001 0.00109
Cl6 -0.00039 -0.00053 0.00080
Cl7 -0.00004 0.00036 0.00086
Cl8 0.00078 0.00128 0.00053
Cl9 0.00014 0.00004 0.00065
Cl10 0.00100 -0.00034 -0.00151
Cl11 0.00130 -0.00101 0.00069
Cl12 0.00065 0.00005 -0.00169
Br1 -0.00044 0.00009 -0.00004
Br2 0.00161 -0.00169 -0.00174
Br3 0.00021 0.00046 -0.00103
Br4 0.00044 0.00050 -0.00067
Br5 -0.00031 -0.00020 0.00037
Br6 0.00093 0.00262 0.00645
Br7 0.00036 0.00010 0.00138
Br8 -0.00038 0.00059 0.00215
Br9 -0.00424 0.00088 0.00145
Br10 -0.00015 -0.00220 0.00176
Br11 -0.00027 0.00011 -0.00224
Br12 -0.00202 -0.00552 0.00783
Sr1 0.00101 0.00378 -0.00128
Sr2 0.00156 0.00287 0.01767
Sr3 -0.00628 -0.00196 0.00569
Sr4 0.00148 0.00089 -0.00173
Sr5 0.00521 -0.00762 0.00719
Sr6 0.00030 -0.00019 -0.00476
Sr7 -0.00129 -0.00043 -0.00296
Sr8 0.00150 0.00011 0.00090
Ba1 0.00080 -0.00026 0.00006
Ba2 -0.00177 -0.00733 0.00217
Ba3 0.00012 0.00226 0.00192
Ba4 -0.00258 -0.00269 -0.00059

Cl3 moved by 0.00267 0.00591 -0.01353
Cl1 -0.00023 0.00129 0.00085
Cl2 0.00319 0.01045 -0.01033
Cl3 -0.00640 -0.02482 0.04947
Cl4 0.00043 -0.00018 -0.00025
Cl5 -0.00017 -0.00147 0.00002
Cl6 -0.00016 -0.00049 -0.00059
Cl7 -0.00088 0.00034 -0.00069
Cl8 0.00134 -0.00101 -0.00141
Cl9 0.00042 0.00055 -0.00114
Cl10 -0.00170 -0.00189 0.00167
Cl11 -0.00013 0.00038 -0.00027
Cl12 0.00032 0.00180 0.00017
Br1 -0.00061 0.00124 0.00051
Br2 -0.00220 0.00143 0.00113
Br3 -0.00042 0.00148 -0.00110
Br4 0.00092 -0.00126 0.00238
Br5 0.00059 0.00100 -0.00315
Br6 -0.00011 -0.00308 -0.00504
Br7 -0.00093 -0.00078 -0.00032
Br8 0.00006 0.00089 -0.00021
Br9 0.00355 -0.00352 -0.00277
Br10 0.00000 -0.00175 0.00090
Br11 0.00020 0.00141 0.00122
Br12 0.00393 0.00587 -0.00548
Sr1 -0.00089 0.00324 -0.00254
Sr2 -0.00303 -0.00122 -0.01484
Sr3 0.00674 0.00174 -0.00857
Sr4 0.00046 0.00246 0.00229
Sr5 -0.00586 0.00831 -0.00539
Sr6 0.00006 -0.00137 0.00327
Sr7 0.00029 0.00090 -0.00080
Sr8 0.00040 0.00111 -0.00041
Ba1 0.00119 -0.00141 0.00278
Ba2 0.00164 0.00408 -0.00115
Ba3 -0.00082 -0.00132 0.00015
Ba4 -0.00117 -0.00442 -0.00035

Cl4 moved by 0.01500 0.00000 0.00001
Cl1 -0.00154 0.00065 -0.00120
Cl2 0.00094 0.00165 -0.00001
Cl3 -0.00024 0.00080 0.00038
Cl4 -0.05673 -0.00120 -0.00335
Cl5 0.00897 -0.00585 0.00135
Cl6 0.00025 -0.00056 -0.00008
Cl7 -0.00050 -0.00022 0.00004
Cl8 0.00110 0.00005 -0.00010
Cl9 0.00042 0.00030 -0.00035
Cl10 -0.00033 -0.00117 -0.00014
Cl11 0.00035 -0.00033 -0.00025
Cl12 0.00055 0.00022 -0.00033
Br1 -0.00159 0.00057 0.00023
Br2 0.00118 -0.00058 -0.00070
Br3 0.00886 -0.00167 0.00016
Br4 -0.00011 -0.00148 -0.00007
Br5 0.00319 0.00364 0.00229
Br6 0.00488 0.00395 -0.00039
Br7 -0.00032 0.00035 -0.00281
Br8 -0.00032 0.00032 0.00111
Br9 -0.00022 -0.00141 -0.00062
Br10 -0.00024 -0.00210 0.00145
Br11 0.00010 0.00150 -0.00149
Br12 0.00084 0.00046 0.00227
Sr1 0.00002 0.00371 -0.00163
Sr2 -0.00038 0.00040 0.00016
Sr3 -0.00097 0.00060 -0.00076
Sr4 -0.00134 0.00147 0.00021
Sr5 -0.00013 0.00072 0.00064
Sr6 -0.00029 -0.00198 -0.00052
Sr7 0.00295 -0.00328 0.00044
Sr8 0.00131 0.00025 0.00067
Ba1 0.00488 -0.00650 -0.00195
Ba2 0.01105 0.00308 0.01216
Ba3 0.01575 0.00684 -0.00605
Ba4 -0.00234 -0.00321 -0.00073

Cl4 moved by -0.01500 0.00000 -0.00001
Cl1 0.00062 0.00116 0.00195
Cl2 -0.00036 -0.00061 -0.00076
Cl3 -0.00084 -0.00149 -0.00018
Cl4 0.05780 0.00135 0.00132
Cl5 -0.01026 0.00455 -0.00027
Cl6 -0.00081 -0.00046 0.00030
Cl7 -0.00044 0.00092 0.00012
Cl8 0.00104 0.00020 -0.00078
Cl9 0.00014 0.00030 -0.00013
Cl10 -0.00032 -0.00104 0.00035
Cl11 0.00083 -0.00028 0.00068
Cl12 0.00042 0.00162 -0.00118
Br1 0.00055 0.00078 0.00023
Br2 -0.00175 0.00030 0.00012
Br3 -0.00884 0.00352 -0.00228
Br4 0.00141 0.00069 0.00173
Br5 -0.00296 -0.00290 -0.00514
Br6 -0.00401 -0.00425 0.00188
Br7 -0.00029 -0.00104 0.00388
Br8 0.00000 0.00116 0.00082
Br9 -0.00042 -0.00128 -0.00073
Br10 0.00009 -0.00185 0.00122
Br11 -0.00016 0.00004 0.00051
Br12 0.00116 0.00007 -0.00011
Sr1 0.00009 0.00331 -0.00222
Sr2 -0.00135 0.00096 0.00171
Sr3 0.00090 -0.00083 -0.00187
Sr4 0.00330 0.00187 0.00038
Sr5 -0.00026 -0.00023 0.00115
Sr6 0.00065 0.00042 -0.00096
Sr7 -0.00390 0.00374 -0.00417
Sr8 0.00059 0.00097 -0.00020
Ba1 -0.00293 0.00477 0.00478
Ba2 -0.01089 -0.00615 -0.01058
Ba3 -0.01742 -0.00640 0.00868
Ba4 -0.00140 -0.00391 -0.00025

Cl4 moved by -0.00334 0.01462 -0.00001
Cl1 -0.00040 -0.00035 -0.00014
Cl2 0.00043 0.00149 -0.00029
Cl3 -0.00034 -0.00015 0.00041
Cl4 0.01169 -0.06175 -0.00124
Cl5 -0.00798 0.00075 0.00017
Cl6 -0.00105 -0.00053 0.00103
Cl7 -0.00102 0.00338 -0.00004
Cl8 0.00044 -0.00054 -0.00147
Cl9 0.00029 0.00040 -0.00057
Cl10 -0.00050 -0.00064 0.00002
Cl11 0.00091 -0.00005 0.00196
Cl12 0.00039 0.00048 -0.00102
Br1 -0.00053 0.00716 -0.00293
Br2 0.00009 -0.00065 -0.00009
Br3 -0.00464 0.00115 -0.00148
Br4 -0.00083 0.00542 0.00523
Br5 0.00264 0.00100 0.00096
Br6 0.00403 0.00253 0.00011
Br7 0.00027 -0.00182 -0.00006
Br8 -0.00018 0.00252 0.00085
Br9 -0.00031 -0.00128 -0.00039
Br10 0.00036 -0.00113 0.00010
Br11 0.00007 0.00097 -0.00100
Br12 0.00104 0.00043 0.00158
Sr1 0.00056 0.00364 -0.00342
Sr2 -0.00106 0.00143 0.00040
Sr3 -0.00002 -0.00269 -0.00229
Sr4 0.00126 0.00401 0.00075
Sr5 0.00009 -0.00173 0.00139
Sr6 0.00004 -0.00266 -0.00059
Sr7 -0.00465 0.01950 -0.01165
Sr8 0.00091 0.00084 0.00156
Ba1 -0.00400 0.01602 0.01018
Ba2 0.00121 0.00197 0.00234
Ba3 0.00257 0.00503 -0.00022
Ba4 -0.00174 -0.00414 -0.00014

Cl4 moved by 0.00334 -0.01462 0.00001
Cl1 -0.00052 0.00216 0.00083
Cl2 0.00014 -0.00041 -0.00047
Cl3 -0.00073 -0.00056 -0.00022
Cl4 -0.01134 0.06133 0.00171
Cl5 0.00686 -0.00222 0.00092
Cl6 0.00052 -0.00049 -0.00082
Cl7 0.00012 -0.00267 0.00022
Cl8 0.00169 0.00078 0.00057
Cl9 0.00026 0.00020 0.00008
Cl10 -0.00015 -0.00157 0.00018
Cl11 0.00025 -0.00057 -0.00157
Cl12 0.00058 0.00138 -0.00050
Br1 -0.00053 -0.00598 0.00349
Br2 -0.00067 0.00036 -0.00050
Br3 0.00451 0.00081 -0.00065
Br4 0.00209 -0.00607 -0.00342
Br5 -0.00237 -0.00018 -0.00374
Br6 -0.00317 -0.00292 0.00140
Br7 -0.00086 0.00113 0.00117
Br8 -0.00017 -0.00104 0.00109
Br9 -0.00032 -0.00140 -0.00095
Br10 -0.00048 -0.00280 0.00253
Br11 -0.00012 0.00059 -0.00002
Br12 0.00097 0.00010 0.00055
Sr1 -0.00046 0.00340 -0.00041
Sr2 -0.00065 -0.00007 0.00148
Sr3 -0.00001 0.00249 -0.00033
Sr4 0.00069 -0.00066 -0.00020
Sr5 -0.00052 0.00218 0.00039
Sr6 0.00030 0.00108 -0.00089
Sr7 0.00339 -0.01774 0.00703
Sr8 0.00098 0.00037 -0.00108
Ba1 0.00636 -0.01872 -0.00806
Ba2 -0.00135 -0.00526 -0.00133
Ba3 -0.00328 -0.00406 0.00231
Ba4 -0.00199 -0.00296 -0.00081

Cl4 moved by -0.00267 -0.00591 0.01353
Cl1 -0.00168 0.00087 0.00747
Cl2 -0.00007 -0.00076 -0.00130
Cl3 -0.00041 0.00058 0.00024
Cl4 0.00906 0.02284 -0.04992
Cl5 0.00116 -0.00028 -0.00128
Cl6 -0.00043 -0.00025 0.00034
Cl7 -0.00104 -0.00080 -0.00108
Cl8 0.00184 0.00036 0.00054
Cl9 0.00012 -0.00009 0.00028
Cl10 -0.00039 -0.00096 0.00127
Cl11 0.00063 -0.00001 0.00075
Cl12 0.00076 0.00042 -0.00018
Br1 -0.00033 -0.00478 0.00155
Br2 0.00009 0.00045 0.00018
Br3 -0.00077 0.00136 -0.00306
Br4 0.00064 0.00076 0.00025
Br5 0.00178 0.00207 -0.00140
Br6 -0.00325 -0.00292 0.00011
Br7 -0.00383 -0.00158 0.01011
Br8 0.00055 0.00038 0.00076
Br9 -0.00044 -0.00130 0.00001
Br10 -0.00050 -0.00285 0.00307
Br11 -0.00011 0.00010 0.00075
Br12 0.00108 0.00040 0.00206
Sr1 0.00046 0.00222 -0.00355
Sr2 -0.00159 -0.00001 -0.00073
Sr3 0.00074 0.00095 0.00009
Sr4 0.00187 0.00104 0.00062
Sr5 -0.00079 0.00083 0.00138
Sr6 0.00026 -0.00023 -0.00093
Sr7 0.00217 -0.01475 0.00867
Sr8 0.00112 0.00256 -0.00302
Ba1 -0.00048 0.00223 0.00648
Ba2 0.00664 0.00051 0.01171
Ba3 -0.01276 -0.00616 0.00994
Ba4 -0.00211 -0.00318 -0.00219

Cl4 moved by 0.00267 0.00591 -0.01353
Cl1 0.00070 0.00095 -0.00651
Cl2 0.00064 0.00182 0.00053
Cl3 -0.00067 -0.00127 -0.00005
Cl4 -0.00812 -0.02384 0.04895
Cl5 -0.00211 -0.00123 0.00240
Cl6 -0.00012 -0.00077 -0.00012
Cl7 0.00012 0.00153 0.00125
Cl8 0.00029 -0.00011 -0.00144
Cl9 0.00044 0.00070 -0.00076
Cl10 -0.00026 -0.00126 -0.00108
Cl11 0.00054 -0.00060 -0.00031
Cl12 0.00020 0.00143 -0.00134
Br1 -0.00073 0.00600 -0.00106
Br2 -0.00067 -0.00073 -0.00077
Br3 0.00049 0.00060 0.00090
Br4 0.00066 -0.00155 0.00142
Br5 -0.00149 -0.00127 -0.00136
Br6 0.00412 0.00256 0.00142
Br7 0.00337 0.00092 -0.00935
Br8 -0.00089 0.00111 0.00118
Br9 -0.00019 -0.00139 -0.00136
Br10 0.00035 -0.00109 -0.00042
Br11 0.00006 0.00145 -0.00176
Br12 0.00093 0.00013 0.00008
Sr1 -0.00034 0.00480 -0.00030
Sr2 -0.00012 0.00138 0.00260
Sr3 -0.00079 -0.00116 -0.00270
Sr4 0.00007 0.00231 -0.00007
Sr5 0.00038 -0.00036 0.00042
Sr6 0.00009 -0.00135 -0.00055
Sr7 -0.00343 0.01622 -0.01287
Sr8 0.00076 -0.00134 0.00351
Ba1 0.00246 -0.00390 -0.00359
Ba2 -0.00655 -0.00363 -0.01050
Ba3 0.01143 0.00687 -0.00762
Ba4 -0.00163 -0.00394 0.00123

Cl5 moved by 0.01500 0.00000 0.00001
Cl1 -0.00042 0.00081 0.00065
Cl2 0.00020 -0.00015 -0.00056
Cl3 -0.00001 -0.00044 -0.00021
Cl4 0.00994 -0.00558 0.00082
Cl5 -0.04941 0.00225 -0.00026
Cl6 -0.00004 0.00037 0.00043
Cl7 0.00043 0.00093 0.00028
Cl8 0.00005 -0.00014 -0.00430
Cl9 0.00031 -0.00026 0.00028
Cl10 -0.00058 -0.00114 -0.00022
Cl11 0.00061 -0.00039 -0.00002
Cl12 0.00058 0.00097 -0.00087
Br1 -0.00063 0.00043 0.00029
Br2 -0.00065 0.00069 -0.00377
Br3 0.00328 0.00453 -0.00221
Br4 0.00466 0.00279 0.00562
Br5 -0.00049 -0.00016 -0.00189
Br6 0.01315 -0.00348 0.00234
Br7 0.00085 -0.00060 0.00030
Br8 -0.00197 0.00103 0.00065
Br9 -0.00044 -0.00115 0.00020
Br10 0.00020 -0.00144 0.00071
Br11 -0.00013 0.00068 -0.00041
Br12 0.00106 0.00018 0.00114
Sr1 0.00064 0.00355 -0.00281
Sr2 -0.00103 0.00108 0.00123
Sr3 0.00391 -0.00368 -0.00380
Sr4 0.00853 0.00476 0.00611
Sr5 -0.00078 -0.00099 0.00132
Sr6 0.00042 0.00006 -0.00120
Sr7 0.00822 0.00242 -0.00546
Sr8 0.00057 0.00074 -0.00003
Ba1 -0.00008 -0.00010 0.00193
Ba2 -0.00271 -0.00191 0.00079
Ba3 0.00331 -0.00262 0.00294
Ba4 -0.00154 -0.00405 0.00001

Cl5 moved by -0.01500 0.00000 -0.00001
Cl1 -0.00052 0.00100 0.00010
Cl2 0.00038 0.00122 -0.00019
Cl3 -0.00105 -0.00025 0.00041
Cl4 -0.00929 0.00525 -0.00186
Cl5 0.04787 -0.00388 0.00208
Cl6 -0.00051 -0.00140 -0.00022
Cl7 -0.00135 -0.00019 -0.00010
Cl8 0.00205 0.00039 0.00343
Cl9 0.00025 0.00086 -0.00077
Cl10 -0.00007 -0.00107 0.00041
Cl11 0.00056 -0.00023 0.00044
Cl12 0.00039 0.00087 -0.00064
Br1 -0.00044 0.00091 0.00018
Br2 0.00012 -0.00097 0.00316
Br3 -0.00352 -0.00266 0.00008
Br4 -0.00331 -0.00350 -0.00383
Br5 0.00076 0.00097 -0.00088
Br6 -0.01269 0.00321 -0.00087
Br7 -0.00142 -0.00010 0.00075
Br8 0.00164 0.00039 0.00132
Br9 -0.00019 -0.00153 -0.00155
Br10 -0.00034 -0.00249 0.00193
Br11 0.00007 0.00087 -0.00061
Br12 0.00095 0.00035 0.00101
Sr1 -0.00051 0.00348 -0.00103
Sr2 -0.00069 0.00028 0.00065
Sr3 -0.00392 0.00352 0.00121
Sr4 -0.00684 -0.00161 -0.00597
Sr5 0.00036 0.00145 0.00047
Sr6 -0.00009 -0.00165 -0.00028
Sr7 -0.00835 -0.00160 0.00132
Sr8 0.00133 0.00048 0.00052
Ba1 0.00209 -0.00155 0.00094
Ba2 0.00255 -0.00136 0.00023
Ba3 -0.00403 0.00359 -0.00086
Ba4 -0.00220 -0.00306 -0.00097

Cl5 moved by -0.00334 0.01462 -0.00001
Cl1 -0.00102 0.00032 -0.00054
Cl2 -0.00029 0.00328 -0.00019
Cl3 -0.00117 -0.00031 0.00087
Cl4 -0.00697 0.00147 -0.00117
Cl5 0.01334 -0.05685 0.00098
Cl6 -0.00004 -0.00006 0.00047
Cl7 -0.00029 0.00130 0.00018
Cl8 0.00099 -0.00177 0.00068
Cl9 0.00022 -0.00027 -0.00047
Cl10 -0.00005 -0.00070 0.00152
Cl11 0.00053 0.00014 0.00007
Cl12 0.00052 0.00096 -0.00105
Br1 -0.00088 0.00244 0.00025
Br2 0.00012 -0.00179 -0.00068
Br3 0.00286 0.00339 -0.00172
Br4 0.00356 0.00005 0.00371
Br5 -0.00140 0.00501 0.00150
Br6 -0.00626 -0.00008 -0.00002
Br7 -0.00006 -0.00066 0.00073
Br8 -0.00022 0.01274 -0.00567
Br9 -0.00023 -0.00116 -0.00010
Br10 0.00003 -0.00190 0.00090
Br11 0.00035 0.00151 -0.00172
Br12 0.00097 0.00036 0.00124
Sr1 -0.00008 0.00410 -0.00260
Sr2 -0.00038 0.00043 -0.00032
Sr3 -0.00306 0.01210 0.00539
Sr4 0.00147 0.00580 0.00156
Sr5 -0.00038 -0.00154 0.00095
Sr6 0.00092 -0.00258 -0.00022
Sr7 0.00046 0.00440 -0.00165
Sr8 0.00115 0.00018 0.00053
Ba1 0.00073 -0.00363 0.00035
Ba2 0.00017 0.00057 0.00103
Ba3 -0.00357 0.01557 -0.00584
Ba4 -0.00205 -0.00283 0.00106

Cl5 moved by 0.00334 -0.01462 0.00001
Cl1 0.00010 0.00150 0.00131
Cl2 0.00085 -0.00223 -0.00059
Cl3 0.00009 -0.00039 -0.00066
Cl4 0.00744 -0.00160 0.00011
Cl5 -0.01429 0.05535 -0.00107
Cl6 -0.00051 -0.00096 -0.00025
Cl7 -0.00064 -0.00061 -0.00002
Cl8 0.00111 0.00204 -0.00145
Cl9 0.00035 0.00085 0.00000
Cl10 -0.00059 -0.00151 -0.00130
Cl11 0.00064 -0.00076 0.00034
Cl12 0.00045 0.00089 -0.00046
Br1 -0.00016 -0.00111 0.00022
Br2 -0.00068 0.00152 0.00005
Br3 -0.00309 -0.00146 -0.00043
Br4 -0.00226 -0.00084 -0.00203
Br5 0.00170 -0.00431 -0.00437
Br6 0.00701 -0.00034 0.00152
Br7 -0.00051 -0.00002 0.00034
Br8 -0.00009 -0.01094 0.00742
Br9 -0.00040 -0.00152 -0.00123
Br10 -0.00018 -0.00205 0.00177
Br11 -0.00042 0.00002 0.00075
Br12 0.00104 0.00017 0.00090
Sr1 0.00019 0.00293 -0.00125
Sr2 -0.00134 0.00091 0.00219
Sr3 0.00272 -0.01146 -0.00732
Sr4 0.00042 -0.00246 -0.00101
Sr5 -0.00003 0.00202 0.00085
Sr6 -0.00055 0.00103 -0.00125
Sr7 -0.00142 -0.00392 -0.00209
Sr8 0.00074 0.00103 -0.00007
Ba1 0.00125 0.00196 0.00250
Ba2 -0.00032 -0.00384 0.00002
Ba3 0.00308 -0.01562 0.00860
Ba4 -0.00169 -0.00426 -0.00204

Cl5 moved by -0.00267 -0.00591 0.01353
Cl1 0.00017 0.00099 0.00129
Cl2 -0.00019 -0.00059 -0.00152
Cl3 -0.00077 -0.00005 0.00046
Cl4 0.00122 0.00060 -0.00242
Cl5 0.00564 0.02208 -0.04919
Cl6 -0.00017 0.00011 0.00022
Cl7 -0.00088 -0.00056 -0.00070
Cl8 -0.00207 0.00105 0.01249
Cl9 0.00060 -0.00013 0.00031
Cl10 -0.00023 -0.00076 0.00078
Cl11 0.00037 -0.00022 0.00128
Cl12 0.00041 0.00067 -0.00023
Br1 0.00031 0.00024 -0.00002
Br2 -0.00324 -0.00206 0.00972
Br3 -0.00287 -0.00124 -0.00166
Br4 0.00274 0.00140 0.00133
Br5 0.00014 0.00108 -0.00206
Br6 0.00009 0.00032 -0.00140
Br7 -0.00031 0.00002 0.00086
Br8 0.00023 -0.00881 0.00429
Br9 -0.00013 -0.00113 0.00024
Br10 -0.00028 -0.00253 0.00225
Br11 -0.00048 -0.00002 0.00136
Br12 0.00098 0.00023 0.00171
Sr1 -0.00071 0.00290 -0.00349
Sr2 -0.00028 -0.00086 -0.00085
Sr3 -0.00142 0.00217 0.00363
Sr4 0.00398 0.00257 0.00802
Sr5 -0.00019 0.00049 0.00070
Sr6 -0.00072 -0.00033 -0.00023
Sr7 -0.00572 -0.00250 0.00382
Sr8 0.00069 0.00082 -0.00125
Ba1 0.00194 0.00025 0.00271
Ba2 0.00104 -0.00193 0.00076
Ba3 0.00178 -0.01279 0.01068
Ba4 -0.00167 -0.00148 -0.00390

Cl5 moved by 0.00267 0.00591 -0.01353
Cl1 -0.00109 0.00083 -0.00053
Cl2 0.00076 0.00163 0.00075
Cl3 -0.00030 -0.00064 -0.00027
Cl4 -0.00091 -0.00070 0.00133
Cl5 -0.00715 -0.02298 0.05041
Cl6 -0.00038 -0.00114 0.00000
Cl7 -0.00004 0.00127 0.00087
Cl8 0.00431 -0.00085 -0.01377
Cl9 -0.00004 0.00073 -0.00078
Cl10 -0.00042 -0.00145 -0.00059
Cl11 0.00080 -0.00039 -0.00085
Cl12 0.00056 0.00117 -0.00129
Br1 -0.00135 0.00107 0.00049
Br2 0.00257 0.00173 -0.00999
Br3 0.00263 0.00316 -0.00049
Br4 -0.00145 -0.00217 0.00032
Br5 0.00012 -0.00027 -0.00072
Br6 0.00082 -0.00073 0.00292
Br7 -0.00026 -0.00071 0.00020
Br8 -0.00057 0.01051 -0.00240
Br9 -0.00051 -0.00156 -0.00158
Br10 0.00014 -0.00141 0.00042
Br11 0.00042 0.00157 -0.00237
Br12 0.00103 0.00030 0.00044
Sr1 0.00081 0.00411 -0.00035
Sr2 -0.00144 0.00224 0.00273
Sr3 0.00137 -0.00233 -0.00624
Sr4 -0.00220 0.00064 -0.00759
Sr5 -0.00022 -0.00001 0.00110
Sr6 0.00107 -0.00123 -0.00126
Sr7 0.00520 0.00311 -0.00773
Sr8 0.00120 0.00041 0.00172
Ba1 0.00006 -0.00192 0.00014
Ba2 -0.00116 -0.00135 0.00031
Ba3 -0.00229 0.01299 -0.00823
Ba4 -0.00206 -0.00563 0.00292

Cl6 moved by 0.01500 0.00000 0.00001
Cl1 -0.00071 0.00108 0.00049
Cl2 0.00037 0.00058 0.00037
Cl3 -0.00037 -0.00025 0.00005
Cl4 0.00071 -0.00074 -0.00090
Cl5 -0.00027 -0.00044 0.00084
Cl6 -0.05720 0.00123 0.00060
Cl7 -0.00146 0.00174 -0.00110
Cl8 0.00176 0.00051 -0.00056
Cl9 0.00020 -0.00025 -0.00088
Cl10 -0.00025 -0.00128 0.00040
Cl11 0.00925 0.00179 0.00410
Cl12 0.00049 0.00090 -0.00095
Br1 -0.00041 0.00094 -0.00077
Br2 -0.00001 -0.00002 -0.00005
Br3 -0.00135 0.00098 -0.00111
Br4 0.00046 -0.00044 0.00096
Br5 0.01418 0.00198 0.00289
Br6 -0.00007 -0.00060 0.00113
Br7 0.00299 -0.00519 0.00088
Br8 0.00104 0.00122 0.00105
Br9 -0.00056 0.00067 -0.00381
Br10 -0.00058 -0.00077 0.00164
Br11 0.00018 0.00077 -0.00033
Br12 0.00611 -0.00212 -0.00366
Sr1 0.00386 0.00436 0.00219
Sr2 -0.00320 0.00070 0.00121
Sr3 -0.00051 -0.00021 -0.00168
Sr4 0.00423 0.00493 0.00119
Sr5 0.00014 0.00026 0.00153
Sr6 0.00796 -0.00817 0.00183
Sr7 -0.00109 0.00035 -0.00134
Sr8 0.00196 0.00107 -0.00011
Ba1 0.01580 0.00010 -0.00668
Ba2 0.00023 -0.00142 0.00136
Ba3 -0.00063 0.00020 0.00007
Ba4 -0.00325 -0.00443 -0.00085

Cl6 moved by -0.01500 0.00000 -0.00001
Cl1 -0.00022 0.00073 0.00027
Cl2 0.00019 0.00048 -0.00113
Cl3 -0.00070 -0.00044 0.00015
Cl4 -0.00035 0.00063 -0.00016
Cl5 -0.00074 -0.00104 0.00026
Cl6 0.05721 -0.00187 -0.00115
Cl7 0.00056 -0.00102 0.00125
Cl8 0.00037 -0.00026 -0.00034
Cl9 0.00036 0.00084 0.00039
Cl10 -0.00039 -0.00094 -0.00019
Cl11 -0.00833 -0.00248 -0.00382
Cl12 0.00048 0.00094 -0.00057
Br1 -0.00064 0.00038 0.00127
Br2 -0.00056 -0.00026 -0.00053
Br3 0.00115 0.00096 -0.00107
Br4 0.00083 -0.00033 0.00074
Br5 -0.01353 -0.00111 -0.00554
Br6 0.00088 0.00020 0.00039
Br7 -0.00360 0.00460 0.00016
Br8 -0.00137 0.00025 0.00089
Br9 -0.00011 -0.00337 0.00249
Br10 0.00046 -0.00314 0.00101
Br11 -0.00024 0.00077 -0.00068
Br12 -0.00403 0.00259 0.00570
Sr1 -0.00372 0.00266 -0.00605
Sr2 0.00150 0.00064 0.00069
Sr3 0.00046 -0.00001 -0.00094
Sr4 -0.00231 -0.00151 -0.00058
Sr5 -0.00055 0.00021 0.00026
Sr6 -0.00739 0.00618 -0.00314
Sr7 0.00010 0.00011 -0.00239
Sr8 -0.00007 0.00015 0.00058
Ba1 -0.01478 -0.00180 0.01019
Ba2 -0.00037 -0.00185 -0.00032
Ba3 -0.00005 0.00075 0.00202
Ba4 -0.00049 -0.00266 -0.00012

Cl6 moved by -0.00334 0.01462 -0.00001
Cl1 -0.00045 0.00121 0.00091
Cl2 0.00008 0.00006 -0.00152
Cl3 -0.00041 -0.00063 0.00001
Cl4 0.00002 0.00004 -0.00020
Cl5 0.00031 -0.00016 0.00163
Cl6 0.01346 -0.04951 -0.00225
Cl7 0.00159 0.00330 -0.00451
Cl8 0.00164 0.00113 -0.00078
Cl9 -0.00030 0.00300 -0.00021
Cl10 -0.00032 -0.00156 -0.00022
Cl11 0.00079 -0.00199 -0.00005
Cl12 0.00038 0.00154 -0.00042
Br1 -0.00056 0.00047 0.00036
Br2 -0.00021 -0.00005 0.00013
Br3 0.00020 0.00092 0.00336
Br4 0.00071 -0.00035 0.00076
Br5 -0.00026 -0.00165 -0.00150
Br6 0.00008 0.00134 0.00078
Br7 -0.00684 0.00663 -0.00039
Br8 -0.00106 0.00074 0.00065
Br9 0.00220 0.00146 -0.00674
Br10 0.00222 0.00537 0.00306
Br11 0.00022 0.00111 -0.00047
Br12 -0.00326 0.00131 0.00509
Sr1 -0.00024 0.00740 0.00036
Sr2 -0.00056 0.00235 0.00159
Sr3 0.00014 -0.00053 -0.00103
Sr4 0.00215 0.01188 0.00251
Sr5 -0.00047 0.00094 0.00280
Sr6 -0.00734 0.01179 -0.00400
Sr7 -0.00071 -0.00256 -0.00214
Sr8 0.00165 -0.00139 0.00061
Ba1 -0.00175 0.00254 0.00286
Ba2 0.00023 -0.00234 -0.00078
Ba3 -0.00085 0.00091 0.00055
Ba4 -0.00245 -0.00472 -0.00082

Cl6 moved by 0.00334 -0.01462 0.00001
Cl1 -0.00048 0.00061 -0.00015
Cl2 0.00049 0.00101 0.00076
Cl3 -0.00065 -0.00007 0.00019
Cl4 0.00035 -0.00020 -0.00088
Cl5 -0.00130 -0.00132 -0.00050
Cl6 -0.01502 0.04855 0.00186
Cl7 -0.00254 -0.00261 0.00475
Cl8 0.00049 -0.00088 -0.00012
Cl9 0.00086 -0.00240 -0.00030
Cl10 -0.00033 -0.00066 0.00043
Cl11 0.00047 0.00140 0.00050
Cl12 0.00059 0.00030 -0.00110
Br1 -0.00049 0.00087 0.00010
Br2 -0.00036 -0.00023 -0.00071
Br3 -0.00040 0.00100 -0.00550
Br4 0.00058 -0.00043 0.00094
Br5 0.00048 0.00244 -0.00130
Br6 0.00073 -0.00174 0.00075
Br7 0.00609 -0.00715 0.00143
Br8 0.00076 0.00075 0.00129
Br9 -0.00280 -0.00413 0.00532
Br10 -0.00243 -0.00948 -0.00046
Br11 -0.00027 0.00044 -0.00055
Br12 0.00531 -0.00076 -0.00299
Sr1 0.00036 -0.00034 -0.00422
Sr2 -0.00116 -0.00095 0.00029
Sr3 -0.00019 0.00031 -0.00160
Sr4 0.00009 -0.00761 -0.00168
Sr5 0.00006 -0.00048 -0.00100
Sr6 0.00849 -0.01434 0.00293
Sr7 -0.00028 0.00302 -0.00162
Sr8 0.00024 0.00262 -0.00011
Ba1 0.00377 -0.00423 0.00001
Ba2 -0.00037 -0.00092 0.00182
Ba3 0.00015 0.00004 0.00155
Ba4 -0.00129 -0.00242 -0.00013

Cl6 moved by -0.00267 -0.00591 0.01353
Cl1 -0.00068 0.00205 0.00121
Cl2 0.00065 0.00048 0.00044
Cl3 -0.00068 -0.00027 0.00083
Cl4 -0.00007 0.00088 -0.00002
Cl5 -0.00061 -0.00066 0.00038
Cl6 0.01036 0.01734 -0.05176
Cl7 -0.00255 -0.00581 0.00570
Cl8 0.00082 -0.00021 -0.00100
Cl9 0.00045 -0.00067 -0.00112
Cl10 0.00039 -0.00178 0.00069
Cl11 0.00238 0.00047 -0.00121
Cl12 0.00032 0.00034 0.00019
Br1 -0.00064 0.00038 0.00157
Br2 0.00036 0.00034 0.00052
Br3 0.00008 0.00444 0.00664
Br4 0.00023 -0.00090 0.00270
Br5 -0.00005 0.00169 -0.00342
Br6 0.00061 -0.00074 0.00086
Br7 0.00175 -0.00199 -0.00078
Br8 -0.00010 0.00013 0.00065
Br9 -0.00398 -0.00805 0.00795
Br10 -0.00039 -0.00294 -0.00025
Br11 -0.00018 0.00047 -0.00012
Br12 -0.00308 0.00276 0.00328
Sr1 0.00242 0.00514 0.01379
Sr2 0.00009 0.00086 0.00168
Sr3 -0.00024 0.00044 -0.00266
Sr4 0.00012 -0.00165 0.00305
Sr5 0.00002 0.00097 -0.00310
Sr6 0.00405 -0.00757 0.00474
Sr7 -0.00015 0.00176 -0.00100
Sr8 0.00019 0.00161 0.00014
Ba1 -0.00986 -0.00266 0.01099
Ba2 0.00045 -0.00254 -0.00160
Ba3 -0.00118 -0.00015 -0.00022
Ba4 -0.00128 -0.00397 0.00028

Cl6 moved by 0.00267 0.00591 -0.01353
Cl1 -0.00024 -0.00026 -0.00046
Cl2 -0.00008 0.00058 -0.00121
Cl3 -0.00039 -0.00042 -0.00063
Cl4 0.00043 -0.00102 -0.00106
Cl5 -0.00041 -0.00082 0.00071
Cl6 -0.01037 -0.01795 0.05259
Cl7 0.00156 0.00634 -0.00538
Cl8 0.00131 0.00046 0.00011
Cl9 0.00011 0.00126 0.00064
Cl10 -0.00104 -0.00042 -0.00048
Cl11 -0.00116 -0.00108 0.00167
Cl12 0.00065 0.00151 -0.00171
Br1 -0.00042 0.00095 -0.00111
Br2 -0.00094 -0.00063 -0.00111
Br3 -0.00029 -0.00240 -0.00864
Br4 0.00106 0.00013 -0.00102
Br5 0.00023 -0.00089 0.00060
Br6 0.00021 0.00034 0.00065
Br7 -0.00231 0.00128 0.00186
Br8 -0.00023 0.00135 0.00129
Br9 0.00347 0.00559 -0.00955
Br10 0.00026 -0.00098 0.00291
Br11 0.00013 0.00108 -0.00089
Br12 0.00514 -0.00226 -0.00114
Sr1 -0.00256 0.00159 -0.01860
Sr2 -0.00182 0.00052 0.00017
Sr3 0.00020 -0.00066 0.00005
Sr4 0.00183 0.00503 -0.00245
Sr5 -0.00044 -0.00051 0.00491
Sr6 -0.00349 0.00575 -0.00620
Sr7 -0.00084 -0.00128 -0.00272
Sr8 0.00171 -0.00040 0.00031
Ba1 0.01130 0.00099 -0.00786
Ba2 -0.00058 -0.00073 0.00266
Ba3 0.00048 0.00111 0.00234
Ba4 -0.00246 -0.00315 -0.00126

Cl7 moved by 0.01500 0.00000 0.00001
Cl1 -0.00046 0.00088 0.00023
Cl2 0.01220 0.00372 0.00495
Cl3 -0.00050 -0.00056 0.00047
Cl4 0.00015 -0.00065 -0.00145
Cl5 0.00039 -0.00035 0.00043
Cl6 -0.00130 0.00137 -0.00154
Cl7 -0.05326 0.00409 -0.00393
Cl8 0.00139 0.00043 -0.00009
Cl9 0.00074 -0.00016 -0.00059
Cl10 -0.00014 -0.00102 0.00007
Cl11 0.00064 -0.00021 0.00099
Cl12 0.00023 0.00116 -0.00060
Br1 0.00330 -0.00112 -0.00306
Br2 -0.00010 -0.00011 -0.00010
Br3 -0.00059 0.00194 -0.00083
Br4 0.00062 0.00182 -0.00274
Br5 0.00145 0.00080 -0.00144
Br6 0.00517 -0.00750 0.00121
Br7 -0.00088 -0.00086 0.00104
Br8 0.00912 0.00113 0.00374
Br9 -0.00045 -0.00138 -0.00063
Br10 -0.00165 -0.00198 0.00123
Br11 0.00022 0.00086 -0.00025
Br12 0.00116 0.00047 0.00039
Sr1 0.00034 0.00354 -0.00113
Sr2 -0.00132 0.00063 0.00049
Sr3 -0.00266 0.00016 -0.00123
Sr4 0.00028 0.00185 0.00098
Sr5 0.00345 0.00120 0.00443
Sr6 0.00989 0.00021 -0.00568
Sr7 0.00324 0.00533 -0.00049
Sr8 0.00121 0.00081 0.00088
Ba1 0.01083 -0.01072 0.00491
Ba2 0.00109 -0.00117 0.00004
Ba3 -0.00177 -0.00071 0.00071
Ba4 -0.00205 -0.00387 -0.00142

Cl7 moved by -0.01500 0.00000 -0.00001
Cl1 -0.00047 0.00094 0.00053
Cl2 -0.01129 -0.00255 -0.00554
Cl3 -0.00058 -0.00013 -0.00028
Cl4 0.00021 0.00053 0.00038
Cl5 -0.00139 -0.00112 0.00068
Cl6 0.00073 -0.00241 0.00176
Cl7 0.05163 -0.00379 0.00472
Cl8 0.00075 -0.00017 -0.00080
Cl9 -0.00019 0.00074 0.00009
Cl10 -0.00051 -0.00119 0.00013
Cl11 0.00053 -0.00041 -0.00057
Cl12 0.00074 0.00067 -0.00092
Br1 -0.00440 0.00250 0.00361
Br2 -0.00047 -0.00017 -0.00049
Br3 0.00038 -0.00002 -0.00131
Br4 0.00072 -0.00258 0.00441
Br5 -0.00117 0.00000 -0.00135
Br6 -0.00429 0.00696 0.00032
Br7 0.00031 0.00019 0.00001
Br8 -0.00970 0.00033 -0.00190
Br9 -0.00018 -0.00130 -0.00072
Br10 0.00150 -0.00195 0.00147
Br11 -0.00029 0.00069 -0.00076
Br12 0.00085 0.00007 0.00173
Sr1 -0.00023 0.00348 -0.00271
Sr2 -0.00040 0.00073 0.00140
Sr3 0.00260 -0.00036 -0.00140
Sr4 0.00166 0.00151 -0.00041
Sr5 -0.00389 -0.00072 -0.00263
Sr6 -0.00871 -0.00172 0.00362
Sr7 -0.00421 -0.00496 -0.00330
Sr8 0.00069 0.00041 -0.00040
Ba1 -0.00907 0.00950 -0.00224
Ba2 -0.00123 -0.00210 0.00101
Ba3 0.00108 0.00165 0.00139
Ba4 -0.00171 -0.00324 0.00047

Cl7 moved by -0.00334 0.01462 -0.00001
Cl1 -0.00058 0.00141 0.00081
Cl2 0.00104 -0.00129 -0.00038
Cl3 -0.00043 -0.00081 -0.00018
Cl4 -0.00037 0.00296 -0.00043
Cl5 -0.00015 0.00026 0.00018
Cl6 0.00131 0.00234 -0.00444
Cl7 0.01559 -0.05784 -0.00092
Cl8 0.00198 0.00076 0.00076
Cl9 0.00011 0.00042 0.00017
Cl10 -0.00022 -0.00139 0.00003
Cl11 0.00044 -0.00084 -0.00103
Cl12 0.00049 0.00131 -0.00026
Br1 -0.00357 0.00143 0.00311
Br2 -0.00008 0.00015 -0.00035
Br3 0.00171 0.00730 0.00032
Br4 0.00296 0.00212 -0.00481
Br5 -0.00113 0.00059 -0.00169
Br6 -0.00806 0.00898 -0.00014
Br7 -0.00050 0.00130 0.00044
Br8 -0.00027 -0.00084 0.00091
Br9 -0.00026 -0.00127 -0.00068
Br10 0.00042 -0.00203 0.00606
Br11 0.00008 0.00089 -0.00003
Br12 0.00098 0.00005 0.00104
Sr1 -0.00016 0.00421 -0.00010
Sr2 -0.00069 0.00014 0.00126
Sr3 0.00026 0.00162 -0.00061
Sr4 0.00092 -0.00121 -0.00024
Sr5 -0.00041 0.00397 0.00349
Sr6 -0.00141 0.00312 0.00015
Sr7 0.00211 0.01349 0.00165
Sr8 0.00124 -0.00010 -0.00094
Ba1 -0.01060 0.01614 -0.00386
Ba2 0.00051 -0.00357 0.00110
Ba3 -0.00087 -0.00073 0.00063
Ba4 -0.00239 -0.00303 -0.00099

Cl7 moved by 0.00334 -0.01462 0.00001
Cl1 -0.00035 0.00040 -0.00004
Cl2 -0.00057 0.00232 -0.00043
Cl3 -0.00064 0.00013 0.00037
Cl4 0.00073 -0.00310 -0.00063
Cl5 -0.00085 -0.00173 0.00094
Cl6 -0.00184 -0.00335 0.00458
Cl7 -0.01543 0.05875 0.00182
Cl8 0.00014 -0.00051 -0.00167
Cl9 0.00045 0.00019 -0.00065
Cl10 -0.00043 -0.00082 0.00016
Cl11 0.00073 0.00021 0.00144
Cl12 0.00049 0.00052 -0.00126
Br1 0.00248 -0.00011 -0.00260
Br2 -0.00049 -0.00043 -0.00024
Br3 -0.00187 -0.00521 -0.00241
Br4 -0.00170 -0.00289 0.00655
Br5 0.00138 0.00020 -0.00109
Br6 0.00913 -0.00960 0.00168
Br7 -0.00007 -0.00198 0.00060
Br8 -0.00002 0.00232 0.00104
Br9 -0.00037 -0.00141 -0.00067
Br10 -0.00057 -0.00188 -0.00339
Br11 -0.00014 0.00066 -0.00098
Br12 0.00102 0.00048 0.00111
Sr1 0.00026 0.00282 -0.00374
Sr2 -0.00102 0.00123 0.00063
Sr3 -0.00031 -0.00188 -0.00201
Sr4 0.00102 0.00455 0.00083
Sr5 -0.00001 -0.00353 -0.00167
Sr6 0.00178 -0.00467 -0.00167
Sr7 -0.00351 -0.01409 -0.00572
Sr8 0.00065 0.00131 0.00143
Ba1 0.01176 -0.01685 0.00630
Ba2 -0.00064 0.00029 -0.00008
Ba3 0.00017 0.00172 0.00146
Ba4 -0.00134 -0.00409 0.00002

Cl7 moved by -0.00267 -0.00591 0.01353
Cl1 -0.00067 0.00042 0.00142
Cl2 0.00163 0.00140 -0.00223
Cl3 0.00022 -0.00099 0.00065
Cl4 0.00037 -0.00126 -0.00157
Cl5 -0.00071 -0.00111 0.00004
Cl6 -0.00168 -0.00659 0.00565
Cl7 0.00321 0.02044 -0.04963
Cl8 0.00096 0.00020 -0.00066
Cl9 -0.00008 0.00106 0.00017
Cl10 -0.00049 -0.00099 0.00083
Cl11 0.00091 -0.00039 0.00101
Cl12 0.00019 0.00214 0.00022
Br1 -0.00379 0.00277 0.00175
Br2 -0.00046 -0.00048 0.00010
Br3 -0.00036 0.00033 -0.00249
Br4 -0.00322 -0.00726 0.00996
Br5 0.00041 -0.00013 -0.00161
Br6 0.00266 -0.00191 -0.00106
Br7 -0.00014 -0.00077 0.00066
Br8 -0.00048 0.00160 -0.00054
Br9 -0.00070 -0.00179 0.00110
Br10 0.00039 0.00197 0.01010
Br11 0.00059 0.00124 0.00033
Br12 0.00082 0.00001 0.00227
Sr1 0.00029 0.00433 -0.00597
Sr2 -0.00108 0.00116 -0.00041
Sr3 0.00114 0.00001 -0.00064
Sr4 0.00130 0.00316 0.00106
Sr5 0.00191 0.00241 0.01706
Sr6 -0.00566 -0.00267 0.00603
Sr7 -0.00193 -0.00393 0.00041
Sr8 0.00163 -0.00034 -0.00186
Ba1 0.00642 -0.00951 0.00723
Ba2 -0.00085 -0.00060 0.00050
Ba3 0.00015 0.00020 0.00177
Ba4 -0.00288 -0.00412 -0.00166

Cl7 moved by 0.00267 0.00591 -0.01353
Cl1 -0.00026 0.00138 -0.00066
Cl2 -0.00112 -0.00036 0.00142
Cl3 -0.00128 0.00029 -0.00046
Cl4 -0.00001 0.00113 0.00048
Cl5 -0.00030 -0.00036 0.00106
Cl6 0.00118 0.00576 -0.00559
Cl7 -0.00456 -0.02018 0.04927
Cl8 0.00118 0.00006 -0.00022
Cl9 0.00064 -0.00046 -0.00065
Cl10 -0.00016 -0.00121 -0.00063
Cl11 0.00026 -0.00023 -0.00057
Cl12 0.00078 -0.00028 -0.00173
Br1 0.00269 -0.00141 -0.00126
Br2 -0.00012 0.00019 -0.00069
Br3 0.00015 0.00160 0.00034
Br4 0.00439 0.00627 -0.00801
Br5 -0.00013 0.00093 -0.00118
Br6 -0.00186 0.00156 0.00255
Br7 -0.00044 0.00009 0.00040
Br8 0.00022 -0.00012 0.00250
Br9 0.00007 -0.00089 -0.00244
Br10 -0.00054 -0.00602 -0.00762
Br11 -0.00064 0.00032 -0.00134
Br12 0.00119 0.00052 -0.00013
Sr1 -0.00016 0.00270 0.00211
Sr2 -0.00064 0.00020 0.00228
Sr3 -0.00118 -0.00024 -0.00194
Sr4 0.00064 0.00017 -0.00052
Sr5 -0.00210 -0.00163 -0.01436
Sr6 0.00653 0.00113 -0.00780
Sr7 0.00094 0.00439 -0.00419
Sr8 0.00027 0.00157 0.00233
Ba1 -0.00462 0.00806 -0.00438
Ba2 0.00070 -0.00266 0.00057
Ba3 -0.00084 0.00076 0.00035
Ba4 -0.00086 -0.00299 0.00067

Cl8 moved by 0.01500 0.00000 0.00001
Cl1 -0.00034 0.00097 0.00024
Cl2 0.00034 0.00047 -0.00058
Cl3 -0.00080 -0.00038 -0.00028
Cl4 0.00021 -0.00071 0.00005
Cl5 -0.00148 -0.00103 -0.00331
Cl6 0.00042 0.00022 0.00029
Cl7 -0.00014 0.00138 0.00047
Cl8 -0.04902 0.00092 -0.00185
Cl9 0.00800 -0.00407 0.00095
Cl10 0.00026 -0.00124 -0.00023
Cl11 0.00050 -0.00108 0.00003
Cl12 0.00049 0.00082 -0.00045
Br1 -0.00045 0.00058 0.00031
Br2 -0.00038 -0.00024 -0.00020
Br3 0.00012 0.00147 -0.00167
Br4 0.00056 -0.00022 0.00166
Br5 -0.00155 0.00095 -0.00180
Br6 0.00158 -0.00048 0.00050
Br7 0.01231 -0.00350 0.00173
Br8 -0.00080 -0.00006 0.00029
Br9 0.00388 0.00224 0.00424
Br10 0.00349 0.00161 0.00028
Br11 -0.00027 0.00161 -0.00398
Br12 0.00091 0.00005 0.00114
Sr1 -0.00056 0.00228 -0.00150
Sr2 0.00318 -0.00345 -0.00189
Sr3 -0.00021 0.00029 -0.00098
Sr4 0.01097 0.00460 -0.00379
Sr5 0.00037 0.00022 -0.00004
Sr6 -0.00091 -0.00018 -0.00033
Sr7 0.00826 0.00414 0.00577
Sr8 -0.00144 0.00031 0.00054
Ba1 0.00125 -0.00002 0.00099
Ba2 -0.00048 -0.00148 0.00020
Ba3 0.00003 -0.00001 0.00154
Ba4 0.00169 -0.00697 0.00162

Cl8 moved by -0.01500 0.00000 -0.00001
Cl1 -0.00059 0.00084 0.00052
Cl2 0.00023 0.00060 -0.00019
Cl3 -0.00026 -0.00031 0.00048
Cl4 0.00015 0.00056 -0.00112
Cl5 0.00052 -0.00045 0.00439
Cl6 -0.00097 -0.00127 -0.00009
Cl7 -0.00078 -0.00066 -0.00031
Cl8 0.05171 -0.00043 0.00017
Cl9 -0.00766 0.00482 -0.00148
Cl10 -0.00093 -0.00097 0.00043
Cl11 0.00065 0.00046 0.00039
Cl12 0.00049 0.00102 -0.00106
Br1 -0.00061 0.00075 0.00017
Br2 -0.00019 -0.00005 -0.00038
Br3 -0.00032 0.00047 -0.00045
Br4 0.00073 -0.00055 0.00003
Br5 0.00184 -0.00010 -0.00102
Br6 -0.00077 0.00010 0.00103
Br7 -0.01255 0.00270 -0.00065
Br8 0.00048 0.00153 0.00163
Br9 -0.00457 -0.00500 -0.00569
Br10 -0.00360 -0.00549 0.00236
Br11 0.00018 -0.00007 0.00299
Br12 0.00111 0.00048 0.00100
Sr1 0.00068 0.00475 -0.00234
Sr2 -0.00493 0.00474 0.00373
Sr3 0.00016 -0.00051 -0.00163
Sr4 -0.00999 -0.00166 0.00480
Sr5 -0.00079 0.00024 0.00183
Sr6 0.00124 -0.00140 -0.00117
Sr7 -0.00898 -0.00345 -0.00903
Sr8 0.00335 0.00091 -0.00004
Ba1 0.00077 -0.00163 0.00186
Ba2 0.00034 -0.00179 0.00083
Ba3 -0.00073 0.00098 0.00055
Ba4 -0.00540 -0.00016 -0.00257

Cl8 moved by -0.00334 0.01462 -0.00001
Cl1 -0.00046 0.00095 0.00005
Cl2 0.00019 0.00107 -0.00057
Cl3 -0.00027 0.00000 0.00160
Cl4 0.00010 -0.00060 -0.00073
Cl5 -0.00052 -0.00264 0.00147
Cl6 -0.00006 0.00042 0.00025
Cl7 -0.00024 0.00082 0.00044
Cl8 0.01290 -0.05838 -0.00020
Cl9 -0.00555 0.00130 -0.00087
Cl10 -0.00081 -0.00103 0.00084
Cl11 0.00004 0.00264 0.00036
Cl12 -0.00010 0.00018 -0.00169
Br1 -0.00056 0.00072 0.00039
Br2 0.00015 0.00064 -0.00147
Br3 0.00000 0.00104 -0.00147
Br4 0.00074 -0.00021 0.00135
Br5 0.00045 0.01170 -0.00716
Br6 0.00063 -0.00056 0.00095
Br7 -0.00652 -0.00021 -0.00002
Br8 -0.00192 0.00585 0.00424
Br9 0.00270 -0.00075 0.00229
Br10 0.00284 0.00037 0.00083
Br11 0.00039 -0.00083 -0.00082
Br12 0.00055 0.00200 0.00107
Sr1 -0.00014 0.00174 -0.00190
Sr2 -0.00421 0.01307 0.00784
Sr3 0.00047 -0.00033 -0.00262
Sr4 0.00218 0.00589 0.00037
Sr5 -0.00039 0.00085 0.00025
Sr6 -0.00010 -0.00349 -0.00175
Sr7 0.00062 0.00455 0.00000
Sr8 0.00118 0.00278 0.00063
Ba1 0.00167 -0.00274 0.00194
Ba2 0.00015 -0.00211 0.00088
Ba3 -0.00048 0.00113 0.00252
Ba4 -0.00562 0.01415 -0.00930

Cl8 moved by 0.00334 -0.01462 0.00001
Cl1 -0.00048 0.00085 0.00071
Cl2 0.00037 -0.00001 -0.00019
Cl3 -0.00081 -0.00070 -0.00143
Cl4 0.00026 0.00047 -0.00035
Cl5 -0.00045 0.00115 -0.00048
Cl6 -0.00049 -0.00143 -0.00004
Cl7 -0.00068 -0.00012 -0.00027
Cl8 -0.01085 0.05861 0.00061
Cl9 0.00603 -0.00070 0.00037
Cl10 0.00018 -0.00117 -0.00065
Cl11 0.00115 -0.00324 0.00008
Cl12 0.00106 0.00165 0.00017
Br1 -0.00050 0.00061 0.00008
Br2 -0.00070 -0.00091 0.00085
Br3 -0.00020 0.00092 -0.00068
Br4 0.00055 -0.00056 0.00033
Br5 -0.00021 -0.01120 0.00454
Br6 0.00018 0.00016 0.00056
Br7 0.00600 -0.00045 0.00108
Br8 0.00156 -0.00426 -0.00222
Br9 -0.00334 -0.00190 -0.00362
Br10 -0.00295 -0.00431 0.00183
Br11 -0.00046 0.00236 -0.00014
Br12 0.00143 -0.00147 0.00107
Sr1 0.00025 0.00528 -0.00195
Sr2 0.00281 -0.01260 -0.00670
Sr3 -0.00053 0.00013 0.00002
Sr4 -0.00027 -0.00255 0.00019
Sr5 -0.00002 -0.00039 0.00155
Sr6 0.00048 0.00193 0.00026
Sr7 -0.00157 -0.00408 -0.00373
Sr8 0.00072 -0.00155 -0.00016
Ba1 0.00031 0.00105 0.00090
Ba2 -0.00028 -0.00116 0.00020
Ba3 -0.00022 -0.00020 -0.00041
Ba4 0.00167 -0.02020 0.00763

Cl8 moved by -0.00267 -0.00591 0.01353
Cl1 -0.00056 0.00059 0.00089
Cl2 0.00011 0.00053 0.00067
Cl3 -0.00046 -0.00001 0.00079
Cl4 0.00051 -0.00055 0.00005
Cl5 -0.00377 0.00033 0.01391
Cl6 -0.00065 -0.00141 -0.00072
Cl7 -0.00032 0.00109 0.00020
Cl8 0.00914 0.02265 -0.05195
Cl9 0.00124 0.00089 -0.00183
Cl10 -0.00055 -0.00082 0.00045
Cl11 0.00001 -0.00146 -0.00083
Cl12 0.00113 0.00112 0.00009
Br1 -0.00057 0.00068 0.00086
Br2 -0.00073 -0.00096 0.00152
Br3 -0.00029 0.00045 -0.00018
Br4 0.00084 -0.00021 0.00169
Br5 0.00023 -0.00889 0.00145
Br6 0.00036 0.00020 0.00105
Br7 -0.00098 0.00022 -0.00153
Br8 -0.00015 0.00146 0.00028
Br9 0.00190 0.00060 -0.00018
Br10 -0.00278 -0.00405 0.00065
Br11 -0.00299 -0.00093 0.00870
Br12 0.00184 -0.00019 0.00082
Sr1 0.00011 0.00373 -0.00212
Sr2 -0.00244 0.00349 0.00616
Sr3 0.00049 -0.00165 -0.00309
Sr4 -0.00626 -0.00196 0.00669
Sr5 -0.00085 -0.00034 -0.00065
Sr6 0.00114 0.00034 0.00056
Sr7 0.00346 0.00162 0.00666
Sr8 0.00186 0.00031 0.00054
Ba1 0.00015 -0.00032 0.00199
Ba2 -0.00031 -0.00142 -0.00104
Ba3 -0.00024 0.00251 -0.00227
Ba4 0.00040 -0.01765 0.00972

Cl8 moved by 0.00267 0.00591 -0.01353
Cl1 -0.00036 0.00122 -0.00013
Cl2 0.00045 0.00052 -0.00144
Cl3 -0.00060 -0.00069 -0.00058
Cl4 -0.00015 0.00042 -0.00113
Cl5 0.00265 -0.00175 -0.01242
Cl6 0.00010 0.00039 0.00093
Cl7 -0.00061 -0.00038 -0.00004
Cl8 -0.00644 -0.02304 0.05096
Cl9 -0.00064 -0.00032 0.00136
Cl10 -0.00010 -0.00139 -0.00024
Cl11 0.00116 0.00087 0.00127
Cl12 -0.00017 0.00071 -0.00161
Br1 -0.00048 0.00065 -0.00039
Br2 0.00016 0.00068 -0.00210
Br3 0.00009 0.00149 -0.00197
Br4 0.00045 -0.00056 -0.00001
Br5 0.00005 0.00949 -0.00420
Br6 0.00046 -0.00059 0.00046
Br7 0.00031 -0.00088 0.00257
Br8 -0.00017 0.00000 0.00164
Br9 -0.00253 -0.00328 -0.00113
Br10 0.00267 0.00013 0.00202
Br11 0.00303 0.00252 -0.01001
Br12 0.00016 0.00073 0.00133
Sr1 0.00000 0.00328 -0.00173
Sr2 0.00073 -0.00219 -0.00428
Sr3 -0.00053 0.00142 0.00047
Sr4 0.00769 0.00515 -0.00595
Sr5 0.00045 0.00081 0.00245
Sr6 -0.00079 -0.00190 -0.00204
Sr7 -0.00428 -0.00102 -0.01028
Sr8 0.00003 0.00092 -0.00008
Ba1 0.00184 -0.00136 0.00087
Ba2 0.00018 -0.00186 0.00209
Ba3 -0.00046 -0.00155 0.00439
Ba4 -0.00434 0.01135 -0.01106

Cl9 moved by 0.01500 0.00000 0.00001
Cl1 -0.00037 0.00027 0.00091
Cl2 0.00003 0.00049 -0.00070
Cl3 -0.00053 -0.00043 -0.00009
Cl4 0.00032 -0.00002 -0.00066
Cl5 -0.00048 -0.00080 0.00088
Cl6 -0.00036 -0.00113 0.00001
Cl7 0.00001 0.00028 -0.00026
Cl8 0.00900 -0.00409 0.00034
Cl9 -0.05658 -0.00321 0.00010
Cl10 -0.00006 -0.00013 0.00046
Cl11 0.00128 0.00073 0.00056
Cl12 -0.00055 0.00072 -0.00290
Br1 -0.00061 0.00084 0.00104
Br2 -0.00012 0.00053 -0.00114
Br3 -0.00024 0.00089 -0.00098
Br4 0.00073 -0.00046 0.00089
Br5 0.00010 0.00010 -0.00131
Br6 0.00018 0.00062 -0.00320
Br7 0.00472 0.00459 -0.00085
Br8 0.00371 0.00415 0.00525
Br9 -0.00097 -0.00244 -0.00153
Br10 0.01247 -0.00563 0.00249
Br11 0.00120 0.00036 -0.00081
Br12 -0.00019 0.00019 0.00100
Sr1 0.00017 0.00418 -0.00231
Sr2 -0.00189 0.00134 0.00133
Sr3 0.00049 -0.00024 -0.00211
Sr4 0.00467 -0.00116 0.00217
Sr5 -0.00029 0.00048 0.00123
Sr6 0.00384 -0.00378 -0.00251
Sr7 -0.00282 -0.00004 -0.00162
Sr8 0.00941 0.00400 0.00800
Ba1 0.00043 -0.00203 0.00184
Ba2 0.00032 -0.00199 0.00093
Ba3 -0.00078 0.00070 0.00080
Ba4 0.01375 0.00210 -0.00725

Cl9 moved by -0.01500 0.00000 -0.00001
Cl1 -0.00055 0.00154 -0.00015
Cl2 0.00054 0.00056 -0.00007
Cl3 -0.00054 -0.00027 0.00028
Cl4 0.00004 -0.00011 -0.00041
Cl5 -0.00054 -0.00068 0.00021
Cl6 -0.00019 0.00010 0.00021
Cl7 -0.00092 0.00043 0.00043
Cl8 -0.00665 0.00421 -0.00120
Cl9 0.05660 0.00353 0.00025
Cl10 -0.00059 -0.00209 -0.00026
Cl11 -0.00012 -0.00132 -0.00013
Cl12 0.00149 0.00112 0.00140
Br1 -0.00044 0.00049 -0.00057
Br2 -0.00045 -0.00080 0.00053
Br3 0.00004 0.00106 -0.00117
Br4 0.00056 -0.00031 0.00080
Br5 0.00016 0.00070 -0.00148
Br6 0.00068 -0.00100 0.00468
Br7 -0.00536 -0.00538 0.00193
Br8 -0.00399 -0.00260 -0.00323
Br9 0.00032 -0.00023 0.00020
Br10 -0.01295 0.00183 0.00014
Br11 -0.00125 0.00118 -0.00020
Br12 0.00219 0.00032 0.00116
Sr1 -0.00008 0.00283 -0.00154
Sr2 0.00019 0.00003 0.00055
Sr3 -0.00053 0.00002 -0.00049
Sr4 -0.00274 0.00449 -0.00159
Sr5 -0.00012 -0.00002 0.00057
Sr6 -0.00346 0.00228 0.00106
Sr7 0.00181 0.00051 -0.00215
Sr8 -0.00779 -0.00298 -0.00802
Ba1 0.00156 0.00036 0.00100
Ba2 -0.00046 -0.00129 0.00012
Ba3 0.00009 0.00026 0.00131
Ba4 -0.01652 -0.00875 0.00581

Cl9 moved by -0.00334 0.01462 -0.00001
Cl1 -0.00055 0.00045 0.00007
Cl2 0.00052 0.00084 0.00101
Cl3 -0.00070 0.00015 0.00003
Cl4 0.00015 0.00002 -0.00089
Cl5 -0.00105 -0.00140 -0.00039
Cl6 -0.00080 0.00220 0.00010
Cl7 -0.00101 0.00038 0.00091
Cl8 -0.00497 0.00106 -0.00081
Cl9 0.00961 -0.05167 -0.00049
Cl10 -0.00006 -0.00074 0.00048
Cl11 0.00072 0.00064 0.00028
Cl12 0.00050 -0.00066 -0.00057
Br1 -0.00046 0.00080 0.00068
Br2 -0.00020 0.00002 -0.00071
Br3 0.00022 0.00159 -0.00204
Br4 0.00065 -0.00028 0.00111
Br5 -0.00009 0.00204 -0.00145
Br6 0.00102 -0.00194 0.00015
Br7 0.00416 0.00299 -0.00034
Br8 0.00286 0.00140 0.00372
Br9 -0.00218 0.00456 0.00340
Br10 -0.00712 -0.00145 0.00093
Br11 0.00022 0.00027 -0.00035
Br12 0.00126 0.00884 -0.00340
Sr1 0.00047 0.00142 -0.00142
Sr2 -0.00099 -0.00195 -0.00012
Sr3 -0.00017 0.00049 -0.00194
Sr4 -0.00213 0.01556 -0.00571
Sr5 0.00027 0.00027 -0.00054
Sr6 -0.00256 0.00969 0.00414
Sr7 -0.00027 0.00262 -0.00151
Sr8 0.00178 0.00497 0.00180
Ba1 0.00085 -0.00279 0.00157
Ba2 -0.00015 -0.00128 0.00196
Ba3 -0.00019 0.00004 0.00142
Ba4 0.00040 0.00085 -0.00107

Cl9 moved by 0.00334 -0.01462 0.00001
Cl1 -0.00037 0.00134 0.00070
Cl2 0.00006 0.00022 -0.00175
Cl3 -0.00036 -0.00084 0.00015
Cl4 0.00021 -0.00016 -0.00018
Cl5 0.00005 -0.00006 0.00150
Cl6 0.00023 -0.00323 0.00010
Cl7 0.00008 0.00032 -0.00073
Cl8 0.00719 -0.00081 -0.00007
Cl9 -0.00901 0.05252 -0.00120
Cl10 -0.00059 -0.00146 -0.00028
Cl11 0.00045 -0.00127 0.00014
Cl12 0.00045 0.00251 -0.00085
Br1 -0.00059 0.00053 -0.00020
Br2 -0.00038 -0.00032 0.00013
Br3 -0.00043 0.00035 -0.00007
Br4 0.00064 -0.00050 0.00057
Br5 0.00038 -0.00124 -0.00134
Br6 -0.00019 0.00156 0.00131
Br7 -0.00479 -0.00369 0.00140
Br8 -0.00317 0.00006 -0.00178
Br9 0.00158 -0.00738 -0.00486
Br10 0.00688 -0.00251 0.00171
Br11 -0.00028 0.00129 -0.00065
Br12 0.00077 -0.00810 0.00543
Sr1 -0.00034 0.00562 -0.00242
Sr2 -0.00075 0.00330 0.00200
Sr3 0.00011 -0.00071 -0.00067
Sr4 0.00433 -0.01331 0.00699
Sr5 -0.00067 0.00017 0.00233
Sr6 0.00264 -0.01043 -0.00502
Sr7 -0.00073 -0.00216 -0.00222
Sr8 0.00009 -0.00374 -0.00132
Ba1 0.00116 0.00113 0.00128
Ba2 0.00001 -0.00197 -0.00091
Ba3 -0.00051 0.00091 0.00066
Ba4 -0.00413 -0.00797 0.00013

Cl9 moved by -0.00267 -0.00591 0.01353
Cl1 -0.00018 0.00037 0.00098
Cl2 0.00035 0.00088 0.00021
Cl3 -0.00067 -0.00025 0.00115
Cl4 0.00006 -0.00044 -0.00001
Cl5 0.00019 -0.00056 0.00144
Cl6 -0.00061 -0.00155 -0.00090
Cl7 -0.00067 0.00067 0.00032
Cl8 0.00250 0.00055 -0.00203
Cl9 0.01136 0.02289 -0.04965
Cl10 -0.00020 -0.00038 0.00020
Cl11 0.00027 -0.00148 -0.00055
Cl12 -0.00184 0.00137 0.00859
Br1 -0.00036 0.00087 0.00114
Br2 -0.00037 -0.00076 0.00076
Br3 -0.00042 0.00019 0.00051
Br4 0.00058 -0.00039 0.00148
Br5 0.00075 -0.00004 -0.00164
Br6 -0.00367 -0.00187 0.01286
Br7 -0.00440 -0.00356 -0.00008
Br8 0.00191 0.00255 0.00129
Br9 -0.00036 -0.00038 -0.00128
Br10 -0.00046 -0.00147 -0.00095
Br11 0.00004 0.00130 -0.00013
Br12 0.00098 -0.00618 0.00309
Sr1 -0.00062 0.00410 -0.00154
Sr2 0.00002 0.00180 0.00227
Sr3 -0.00079 -0.00077 -0.00290
Sr4 0.00311 -0.01019 0.00920
Sr5 0.00030 -0.00124 -0.00077
Sr6 -0.00085 0.00071 0.00385
Sr7 0.00041 -0.00033 -0.00148
Sr8 0.00526 0.00164 0.00928
Ba1 0.00104 -0.00034 0.00128
Ba2 0.00011 0.00042 -0.00284
Ba3 -0.00057 0.00078 -0.00052
Ba4 -0.01221 -0.00889 0.00734

Cl9 moved by 0.00267 0.00591 -0.01353
Cl1 -0.00076 0.00144 -0.00021
Cl2 0.00022 0.00018 -0.00099
Cl3 -0.00040 -0.00043 -0.00094
Cl4 0.00030 0.00031 -0.00107
Cl5 -0.00119 -0.00091 -0.00033
Cl6 0.00006 0.00050 0.00110
Cl7 -0.00025 0.00004 -0.00016
Cl8 -0.00041 -0.00027 0.00113
Cl9 -0.01131 -0.02160 0.04908
Cl10 -0.00045 -0.00183 0.00000
Cl11 0.00090 0.00087 0.00098
Cl12 0.00288 0.00045 -0.01039
Br1 -0.00070 0.00046 -0.00066
Br2 -0.00021 0.00048 -0.00134
Br3 0.00022 0.00176 -0.00265
Br4 0.00071 -0.00038 0.00021
Br5 -0.00046 0.00083 -0.00115
Br6 0.00436 0.00144 -0.01097
Br7 0.00378 0.00284 0.00112
Br8 -0.00225 -0.00107 0.00062
Br9 -0.00029 -0.00228 -0.00005
Br10 0.00041 -0.00249 0.00362
Br11 -0.00010 0.00025 -0.00088
Br12 0.00103 0.00685 -0.00097
Sr1 0.00073 0.00293 -0.00232
Sr2 -0.00173 -0.00045 -0.00040
Sr3 0.00073 0.00054 0.00029
Sr4 -0.00094 0.01273 -0.00825
Sr5 -0.00071 0.00171 0.00257
Sr6 0.00120 -0.00224 -0.00534
Sr7 -0.00139 0.00079 -0.00224
Sr8 -0.00357 -0.00057 -0.00897
Ba1 0.00096 -0.00132 0.00157
Ba2 -0.00024 -0.00368 0.00387
Ba3 -0.00014 0.00018 0.00262
Ba4 0.00903 0.00198 -0.00849

Cl10 moved by 0.01500 0.00000 0.00001
Cl1 -0.00054 0.00028 -0.00035
Cl2 0.00036 0.00031 0.00001
Cl3 0.00983 0.00214 0.00469
Cl4 0.00017 -0.00025 -0.00069
Cl5 -0.00076 -0.00052 0.00070
Cl6 -0.00021 -0.00049 0.00093
Cl7 -0.00028 0.00051 0.00000
Cl8 0.00167 -0.00024 -0.00073
Cl9 0.00054 0.00063 0.00009
Cl10 -0.05097 0.00091 -0.00228
Cl11 -0.00064 0.00242 -0.00240
Cl12 0.00128 0.00131 -0.00093
Br1 -0.00089 0.00296 -0.00315
Br2 -0.00075 0.00110 0.00003
Br3 0.00006 0.00099 -0.00089
Br4 0.00546 -0.00269 -0.00371
Br5 0.00032 0.00056 -0.00197
Br6 0.00068 -0.00012 0.00098
Br7 -0.00175 -0.00030 0.00039
Br8 -0.00030 0.00070 0.00101
Br9 0.01103 -0.00033 0.00254
Br10 -0.00055 -0.00223 0.00163
Br11 0.00477 -0.00625 0.00017
Br12 0.00221 0.00056 0.00107
Sr1 0.00881 -0.00438 0.00095
Sr2 0.00652 0.00158 -0.00234
Sr3 0.00377 0.00052 0.00166
Sr4 0.00084 0.00132 -0.00076
Sr5 -0.00283 0.00029 0.00115
Sr6 -0.00027 -0.00079 -0.00117
Sr7 -0.00025 0.00040 -0.00107
Sr8 0.00471 0.00504 0.00151
Ba1 0.00133 -0.00076 0.00212
Ba2 -0.00155 -0.00264 0.00015
Ba3 0.00078 0.00099 0.00048
Ba4 -0.00261 -0.00352 0.00018

Cl10 moved by -0.01500 0.00000 -0.00001
Cl1 -0.00039 0.00152 0.00111
Cl2 0.00022 0.00075 -0.00077
Cl3 -0.01120 -0.00292 -0.00466
Cl4 0.00019 0.00011 -0.00038
Cl5 -0.00025 -0.00095 0.00041
Cl6 -0.00035 -0.00053 -0.00071
Cl7 -0.00064 0.00020 0.00016
Cl8 0.00047 0.00051 -0.00014
Cl9 0.00001 -0.00003 -0.00058
Cl10 0.05085 -0.00272 0.00192
Cl11 0.00184 -0.00301 0.00280
Cl12 -0.00032 0.00053 -0.00059
Br1 -0.00021 -0.00165 0.00364
Br2 0.00019 -0.00135 -0.00061
Br3 -0.00026 0.00095 -0.00125
Br4 -0.00411 0.00187 0.00530
Br5 -0.00004 0.00023 -0.00079
Br6 0.00014 -0.00028 0.00053
Br7 0.00118 -0.00039 0.00062
Br8 -0.00003 0.00078 0.00094
Br9 -0.01137 -0.00231 -0.00377
Br10 0.00041 -0.00172 0.00103
Br11 -0.00490 0.00795 -0.00120
Br12 -0.00021 -0.00004 0.00108
Sr1 -0.00843 0.01093 -0.00461
Sr2 -0.00904 -0.00026 0.00474
Sr3 -0.00380 -0.00075 -0.00430
Sr4 0.00111 0.00202 0.00131
Sr5 0.00244 0.00016 0.00067
Sr6 0.00062 -0.00078 -0.00032
Sr7 -0.00075 0.00007 -0.00267
Sr8 -0.00284 -0.00374 -0.00099
Ba1 0.00067 -0.00091 0.00072
Ba2 0.00140 -0.00061 0.00090
Ba3 -0.00148 -0.00003 0.00162
Ba4 -0.00113 -0.00361 -0.00115

Cl10 moved by -0.00334 0.01462 -0.00001
Cl1 -0.00107 0.00384 0.00036
Cl2 0.00036 0.00011 -0.00068
Cl3 -0.00011 -0.00204 -0.00005
Cl4 0.00012 0.00042 -0.00016
Cl5 -0.00048 -0.00038 0.00106
Cl6 -0.00046 -0.00100 -0.00105
Cl7 -0.00042 0.00005 0.00012
Cl8 0.00080 0.00024 -0.00008
Cl9 0.00118 0.00080 0.00091
Cl10 0.01228 -0.05902 0.00118
Cl11 0.00355 0.00515 -0.00719
Cl12 0.00098 0.00189 -0.00115
Br1 0.00197 0.00359 -0.00586
Br2 0.00202 0.00704 0.00166
Br3 0.00010 0.00125 -0.00108
Br4 -0.00332 0.00063 0.00458
Br5 0.00012 0.00020 -0.00140
Br6 0.00052 -0.00006 0.00129
Br7 0.00021 -0.00032 0.00515
Br8 -0.00010 0.00081 0.00095
Br9 -0.00075 -0.00312 -0.00083
Br10 -0.00038 -0.00066 0.00148
Br11 -0.00865 0.00993 -0.00180
Br12 0.00013 0.00045 0.00079
Sr1 -0.00827 0.01647 -0.00548
Sr2 -0.00224 0.00462 0.00155
Sr3 -0.00058 0.00363 0.00032
Sr4 0.00042 0.00220 -0.00019
Sr5 0.00019 0.00207 0.00159
Sr6 0.00029 -0.00133 -0.00053
Sr7 -0.00016 -0.00044 -0.00320
Sr8 0.00322 0.01411 0.00354
Ba1 0.00087 -0.00003 0.00330
Ba2 -0.00060 -0.00283 0.00023
Ba3 0.00031 -0.00159 0.00165
Ba4 -0.00204 -0.00668 -0.00100

Cl10 moved by 0.00334 -0.01462 0.00001
Cl1 0.00014 -0.00203 0.00037
Cl2 0.00021 0.00094 -0.00008
Cl3 -0.00086 0.00138 0.00029
Cl4 0.00025 -0.00056 -0.00092
Cl5 -0.00053 -0.00108 0.00005
Cl6 -0.00009 -0.00002 0.00127
Cl7 -0.00050 0.00066 0.00005
Cl8 0.00133 -0.00001 -0.00081
Cl9 -0.00061 -0.00020 -0.00138
Cl10 -0.01392 0.05668 -0.00168
Cl11 -0.00244 -0.00582 0.00774
Cl12 -0.00001 -0.00005 -0.00038
Br1 -0.00299 -0.00226 0.00627
Br2 -0.00265 -0.00749 -0.00231
Br3 -0.00030 0.00069 -0.00106
Br4 0.00466 -0.00140 -0.00294
Br5 0.00016 0.00060 -0.00139
Br6 0.00030 -0.00033 0.00023
Br7 -0.00078 -0.00039 -0.00409
Br8 -0.00023 0.00067 0.00100
Br9 0.00007 0.00043 -0.00053
Br10 0.00023 -0.00329 0.00119
Br11 0.00834 -0.00815 0.00077
Br12 0.00190 0.00009 0.00135
Sr1 0.00921 -0.01038 0.00203
Sr2 0.00050 -0.00327 0.00038
Sr3 0.00054 -0.00383 -0.00296
Sr4 0.00152 0.00115 0.00076
Sr5 -0.00060 -0.00157 0.00020
Sr6 0.00006 -0.00025 -0.00098
Sr7 -0.00084 0.00091 -0.00054
Sr8 -0.00095 -0.01185 -0.00276
Ba1 0.00113 -0.00164 -0.00045
Ba2 0.00046 -0.00047 0.00083
Ba3 -0.00101 0.00256 0.00048
Ba4 -0.00170 -0.00043 0.00001

Cl10 moved by -0.00267 -0.00591 0.01353
Cl1 -0.00030 -0.00007 -0.00048
Cl2 0.00096 -0.00005 0.00016
Cl3 0.00085 0.00041 -0.00148
Cl4 -0.00001 -0.00034 0.00043
Cl5 -0.00072 0.00030 0.00148
Cl6 0.00004 -0.00056 0.00088
Cl7 -0.00055 0.00037 0.00078
Cl8 0.00072 0.00080 0.00004
Cl9 0.00017 0.00043 -0.00045
Cl10 0.00634 0.02291 -0.04938
Cl11 -0.00263 -0.01074 0.00962
Cl12 0.00020 0.00056 -0.00131
Br1 -0.00424 -0.00668 0.00931
Br2 -0.00053 -0.00069 -0.00174
Br3 -0.00017 0.00073 -0.00061
Br4 -0.00328 0.00199 0.00294
Br5 -0.00005 0.00022 -0.00029
Br6 0.00102 0.00027 0.00162
Br7 0.00011 0.00311 0.00847
Br8 -0.00053 0.00028 0.00260
Br9 -0.00041 -0.00041 -0.00233
Br10 0.00014 -0.00236 0.00139
Br11 0.00235 -0.00113 -0.00203
Br12 0.00107 -0.00022 0.00080
Sr1 0.00423 -0.00348 0.00374
Sr2 -0.00619 -0.00125 0.00720
Sr3 0.00162 0.00109 0.01145
Sr4 0.00008 0.00114 -0.00077
Sr5 0.00088 0.00040 0.00149
Sr6 -0.00002 -0.00033 -0.00198
Sr7 0.00011 -0.00063 -0.00387
Sr8 -0.00033 -0.00364 0.00261
Ba1 0.00115 -0.00015 -0.00276
Ba2 0.00049 -0.00197 0.00114
Ba3 -0.00115 0.00144 0.00089
Ba4 -0.00140 -0.00176 0.00045

Cl10 moved by 0.00267 0.00591 -0.01353
Cl1 -0.00063 0.00187 0.00125
Cl2 -0.00040 0.00111 -0.00092
Cl3 -0.00186 -0.00109 0.00171
Cl4 0.00037 0.00021 -0.00150
Cl5 -0.00028 -0.00179 -0.00038
Cl6 -0.00059 -0.00046 -0.00068
Cl7 -0.00037 0.00034 -0.00062
Cl8 0.00141 -0.00055 -0.00094
Cl9 0.00039 0.00016 -0.00004
Cl10 -0.00657 -0.02459 0.04996
Cl11 0.00369 0.00979 -0.00893
Cl12 0.00077 0.00128 -0.00020
Br1 0.00331 0.00826 -0.00913
Br2 -0.00003 0.00043 0.00116
Br3 -0.00003 0.00122 -0.00152
Br4 0.00463 -0.00280 -0.00127
Br5 0.00033 0.00058 -0.00250
Br6 -0.00021 -0.00066 -0.00011
Br7 -0.00068 -0.00371 -0.00727
Br8 0.00020 0.00120 -0.00066
Br9 -0.00031 -0.00228 0.00097
Br10 -0.00028 -0.00159 0.00126
Br11 -0.00239 0.00265 0.00106
Br12 0.00094 0.00075 0.00134
Sr1 -0.00392 0.01028 -0.00758
Sr2 0.00401 0.00259 -0.00509
Sr3 -0.00189 -0.00157 -0.01487
Sr4 0.00187 0.00221 0.00135
Sr5 -0.00130 0.00008 0.00029
Sr6 0.00038 -0.00124 0.00051
Sr7 -0.00111 0.00110 0.00014
Sr8 0.00222 0.00488 -0.00210
Ba1 0.00084 -0.00153 0.00562
Ba2 -0.00063 -0.00131 -0.00011
Ba3 0.00047 -0.00048 0.00119
Ba4 -0.00234 -0.00533 -0.00140

Cl11 moved by 0.01500 0.00000 0.00001
Cl1 0.00012 0.00035 0.00008
Cl2 0.00043 0.00062 -0.00041
Cl3 -0.00046 -0.00024 0.00095
Cl4 -0.00006 0.00021 -0.00041
Cl5 -0.00048 -0.00078 0.00030
Cl6 0.00864 0.00170 0.00483
Cl7 -0.00041 0.00023 0.00039
Cl8 0.00099 -0.00045 -0.00135
Cl9 0.00098 0.00060 -0.00033
Cl10 -0.00159 0.00166 -0.00242
Cl11 -0.05114 -0.00104 -0.00249
Cl12 0.00077 0.00118 -0.00044
Br1 -0.00067 0.00063 0.00039
Br2 -0.00190 -0.00021 -0.00068
Br3 0.00010 0.00102 -0.00089
Br4 0.00081 -0.00016 0.00003
Br5 0.00396 -0.00106 -0.00490
Br6 0.00060 -0.00019 0.00092
Br7 -0.00097 0.00052 0.00084
Br8 -0.00033 0.00200 -0.00118
Br9 0.00105 -0.00085 -0.00063
Br10 0.00294 -0.00716 0.00213
Br11 -0.00067 0.00040 0.00005
Br12 0.01153 0.00158 0.00369
Sr1 0.01258 0.00449 -0.00824
Sr2 0.00881 -0.00846 0.00361
Sr3 0.00038 -0.00007 -0.00062
Sr4 -0.00032 0.00073 -0.00002
Sr5 -0.00074 0.00017 0.00050
Sr6 -0.00220 -0.00074 -0.00055
Sr7 0.00057 0.00074 -0.00219
Sr8 0.00035 0.00065 0.00070
Ba1 0.00446 0.00016 0.00614
Ba2 -0.00029 -0.00194 -0.00047
Ba3 -0.00008 0.00075 0.00177
Ba4 0.00223 0.00299 0.00091

Cl11 moved by -0.01500 0.00000 -0.00001
Cl1 -0.00106 0.00143 0.00067
Cl2 0.00014 0.00044 -0.00035
Cl3 -0.00060 -0.00045 -0.00076
Cl4 0.00042 -0.00036 -0.00067
Cl5 -0.00053 -0.00068 0.00081
Cl6 -0.00894 -0.00265 -0.00446
Cl7 -0.00052 0.00049 -0.00023
Cl8 0.00114 0.00072 0.00046
Cl9 -0.00041 0.00000 -0.00016
Cl10 0.00090 -0.00390 0.00264
Cl11 0.05169 -0.00007 0.00367
Cl12 0.00021 0.00066 -0.00107
Br1 -0.00038 0.00070 0.00007
Br2 0.00132 -0.00006 0.00014
Br3 -0.00032 0.00092 -0.00125
Br4 0.00048 -0.00060 0.00163
Br5 -0.00373 0.00190 0.00218
Br6 0.00022 -0.00020 0.00059
Br7 0.00038 -0.00124 0.00021
Br8 0.00003 -0.00051 0.00310
Br9 -0.00168 -0.00182 -0.00071
Br10 -0.00304 0.00312 0.00055
Br11 0.00061 0.00116 -0.00106
Br12 -0.00981 -0.00110 -0.00163
Sr1 -0.01146 0.00259 0.00375
Sr2 -0.01085 0.01038 -0.00193
Sr3 -0.00043 -0.00015 -0.00199
Sr4 0.00226 0.00260 0.00058
Sr5 0.00033 0.00029 0.00131
Sr6 0.00254 -0.00081 -0.00095
Sr7 -0.00156 -0.00027 -0.00155
Sr8 0.00154 0.00058 -0.00022
Ba1 -0.00251 -0.00182 -0.00334
Ba2 0.00014 -0.00132 0.00153
Ba3 -0.00061 0.00021 0.00033
Ba4 -0.00592 -0.01016 -0.00190

Cl11 moved by -0.00334 0.01462 -0.00001
Cl1 -0.00068 0.00107 0.00077
Cl2 0.00035 0.00035 -0.00046
Cl3 -0.00078 -0.00082 -0.00109
Cl4 0.00022 0.00011 -0.00014
Cl5 -0.00059 -0.00030 0.00088
Cl6 -0.00020 -0.00223 -0.00024
Cl7 -0.00038 -0.00011 -0.00027
Cl8 0.00033 0.00302 -0.00043
Cl9 0.00112 0.00142 -0.00078
Cl10 0.00263 0.00439 -0.00732
Cl11 0.01217 -0.06060 -0.00151
Cl12 0.00149 0.00154 0.00059
Br1 -0.00046 0.00086 0.00020
Br2 0.00036 -0.00011 0.00447
Br3 0.00006 0.00113 -0.00061
Br4 0.00066 -0.00063 0.00090
Br5 -0.00267 0.00097 0.00147
Br6 0.00065 0.00009 0.00078
Br7 0.00184 0.00640 0.00266
Br8 0.00126 0.00204 -0.00266
Br9 -0.00129 -0.00126 -0.00092
Br10 -0.00555 0.00458 -0.00008
Br11 -0.00055 0.00247 -0.00040
Br12 0.00048 -0.00147 0.00098
Sr1 -0.00214 0.00714 -0.00101
Sr2 -0.01213 0.01638 -0.00342
Sr3 -0.00014 0.00077 0.00043
Sr4 0.00044 0.00070 0.00006
Sr5 -0.00008 -0.00033 0.00111
Sr6 0.00066 0.00074 0.00000
Sr7 0.00007 -0.00156 -0.00134
Sr8 0.00066 -0.00233 -0.00019
Ba1 0.00081 0.00225 0.00443
Ba2 -0.00059 -0.00102 0.00003
Ba3 0.00000 -0.00027 -0.00016
Ba4 0.00195 0.01458 0.00327

Cl11 moved by 0.00334 -0.01462 0.00001
Cl1 -0.00025 0.00075 0.00000
Cl2 0.00021 0.00071 -0.00031
Cl3 -0.00029 0.00012 0.00127
Cl4 0.00015 -0.00027 -0.00094
Cl5 -0.00042 -0.00118 0.00023
Cl6 -0.00044 0.00118 0.00041
Cl7 -0.00055 0.00083 0.00043
Cl8 0.00180 -0.00277 -0.00044
Cl9 -0.00057 -0.00082 0.00030
Cl10 -0.00322 -0.00655 0.00739
Cl11 -0.00976 0.06008 0.00271
Cl12 -0.00054 0.00030 -0.00213
Br1 -0.00060 0.00048 0.00025
Br2 -0.00093 -0.00014 -0.00505
Br3 -0.00027 0.00081 -0.00154
Br4 0.00063 -0.00014 0.00080
Br5 0.00292 -0.00018 -0.00423
Br6 0.00017 -0.00048 0.00074
Br7 -0.00236 -0.00694 -0.00154
Br8 -0.00161 -0.00056 0.00463
Br9 0.00062 -0.00143 -0.00043
Br10 0.00557 -0.00868 0.00276
Br11 0.00050 -0.00092 -0.00063
Br12 0.00156 0.00201 0.00118
Sr1 0.00227 -0.00010 -0.00288
Sr2 0.00946 -0.01397 0.00489
Sr3 0.00009 -0.00099 -0.00305
Sr4 0.00150 0.00268 0.00050
Sr5 -0.00033 0.00080 0.00071
Sr6 -0.00030 -0.00234 -0.00148
Sr7 -0.00106 0.00202 -0.00243
Sr8 0.00124 0.00356 0.00069
Ba1 0.00116 -0.00395 -0.00161
Ba2 0.00045 -0.00226 0.00102
Ba3 -0.00070 0.00122 0.00227
Ba4 -0.00611 -0.02287 -0.00452

Cl11 moved by -0.00267 -0.00591 0.01353
Cl1 -0.00078 0.00169 0.00077
Cl2 0.00023 0.00051 0.00028
Cl3 -0.00011 -0.00038 0.00082
Cl4 -0.00019 0.00132 0.00038
Cl5 -0.00068 -0.00108 0.00144
Cl6 0.00087 0.00015 -0.00152
Cl7 0.00020 -0.00040 0.00064
Cl8 0.00122 -0.00079 -0.00125
Cl9 0.00006 -0.00009 -0.00065
Cl10 -0.00347 -0.01133 0.00918
Cl11 0.00684 0.02127 -0.05482
Cl12 0.00022 0.00093 -0.00107
Br1 -0.00115 -0.00015 0.00234
Br2 0.00037 0.00383 0.00811
Br3 0.00095 0.00160 -0.00012
Br4 0.00040 -0.00057 0.00204
Br5 -0.00277 0.00210 0.00010
Br6 0.00035 -0.00043 0.00112
Br7 -0.00049 -0.00096 -0.00101
Br8 -0.00240 -0.00333 0.00620
Br9 -0.00032 -0.00190 -0.00098
Br10 0.00180 -0.00367 0.00018
Br11 0.00033 0.00014 -0.00050
Br12 0.00048 0.00123 -0.00055
Sr1 -0.00764 0.00151 0.00543
Sr2 0.00380 -0.00671 0.00630
Sr3 0.00007 0.00061 -0.00509
Sr4 0.00141 0.00124 0.00096
Sr5 -0.00044 0.00089 -0.00038
Sr6 0.00095 -0.00062 -0.00024
Sr7 -0.00103 0.00103 -0.00199
Sr8 0.00137 0.00241 0.00118
Ba1 0.00401 0.00248 0.02326
Ba2 -0.00098 -0.00239 -0.00060
Ba3 0.00024 -0.00044 -0.00093
Ba4 -0.00372 -0.00973 0.00100

Cl11 moved by 0.00267 0.00591 -0.01353
Cl1 -0.00014 0.00012 0.00000
Cl2 0.00034 0.00055 -0.00104
Cl3 -0.00096 -0.00032 -0.00061
Cl4 0.00055 -0.00144 -0.00145
Cl5 -0.00032 -0.00040 -0.00033
Cl6 -0.00147 -0.00119 0.00169
Cl7 -0.00111 0.00111 -0.00048
Cl8 0.00091 0.00105 0.00035
Cl9 0.00050 0.00070 0.00016
Cl10 0.00293 0.00945 -0.00925
Cl11 -0.00630 -0.02252 0.05480
Cl12 0.00075 0.00092 -0.00044
Br1 0.00010 0.00148 -0.00187
Br2 -0.00095 -0.00421 -0.00886
Br3 -0.00113 0.00035 -0.00201
Br4 0.00089 -0.00020 -0.00035
Br5 0.00301 -0.00127 -0.00287
Br6 0.00046 0.00003 0.00040
Br7 -0.00010 0.00025 0.00205
Br8 0.00200 0.00468 -0.00411
Br9 -0.00031 -0.00079 -0.00036
Br10 -0.00195 -0.00026 0.00245
Br11 -0.00039 0.00141 -0.00050
Br12 0.00160 -0.00069 0.00271
Sr1 0.00829 0.00551 -0.00952
Sr2 -0.00572 0.00827 -0.00441
Sr3 -0.00010 -0.00082 0.00247
Sr4 0.00054 0.00210 -0.00037
Sr5 0.00002 -0.00042 0.00217
Sr6 -0.00058 -0.00096 -0.00121
Sr7 0.00003 -0.00056 -0.00173
Sr8 0.00052 -0.00121 -0.00073
Ba1 -0.00177 -0.00384 -0.01938
Ba2 0.00084 -0.00089 0.00163
Ba3 -0.00093 0.00140 0.00303
Ba4 -0.00001 0.00260 -0.00201

Cl12 moved by 0.01500 0.00000 0.00001
Cl1 0.00774 -0.00420 0.00095
Cl2 0.00093 0.00043 -0.00065
Cl3 -0.00057 -0.00113 -0.00007
Cl4 0.00025 -0.00015 -0.00025
Cl5 -0.00041 -0.00068 0.00051
Cl6 -0.00027 -0.00062 -0.00012
Cl7 -0.00071 0.00030 -0.00031
Cl8 0.00106 -0.00047 0.00002
Cl9 -0.00073 0.00009 -0.00316
Cl10 0.00048 -0.00042 0.00024
Cl11 0.00086 0.00081 0.00046
Cl12 -0.04736 0.00195 -0.00608
Br1 0.00478 0.00508 0.00620
Br2 0.00229 0.00256 -0.00106
Br3 -0.00030 0.00198 -0.00460
Br4 0.00048 -0.00066 0.00093
Br5 0.00021 0.00031 -0.00135
Br6 0.00030 -0.00028 0.00086
Br7 -0.00005 0.00018 -0.00015
Br8 -0.00035 0.00095 0.00217
Br9 -0.00206 -0.00118 -0.00093
Br10 0.00121 -0.00222 0.00104
Br11 0.01030 -0.00171 0.00140
Br12 0.00035 -0.00029 0.00050
Sr1 -0.00085 0.00427 -0.00134
Sr2 -0.00060 0.00146 0.00057
Sr3 -0.00064 -0.00140 -0.00102
Sr4 0.00125 0.00112 0.00083
Sr5 0.00373 -0.00424 -0.00207
Sr6 0.00006 -0.00043 -0.00044
Sr7 -0.00089 0.00044 -0.00217
Sr8 0.00971 0.00275 -0.00353
Ba1 0.00162 -0.00083 0.00046
Ba2 0.00337 -0.00500 0.00219
Ba3 -0.00309 0.00029 0.00128
Ba4 0.00792 0.00094 0.00866

Cl12 moved by -0.01500 0.00000 -0.00001
Cl1 -0.00891 0.00618 -0.00021
Cl2 -0.00037 0.00063 -0.00012
Cl3 -0.00052 0.00043 0.00026
Cl4 0.00012 0.00001 -0.00082
Cl5 -0.00060 -0.00080 0.00059
Cl6 -0.00027 -0.00041 0.00034
Cl7 -0.00021 0.00042 0.00049
Cl8 0.00106 0.00072 -0.00091
Cl9 0.00131 0.00051 0.00265
Cl10 -0.00112 -0.00181 -0.00005
Cl11 0.00030 -0.00141 -0.00003
Cl12 0.04898 0.00010 0.00379
Br1 -0.00591 -0.00384 -0.00586
Br2 -0.00284 -0.00279 0.00046
Br3 0.00006 -0.00004 0.00247
Br4 0.00083 -0.00012 0.00076
Br5 0.00007 0.00049 -0.00144
Br6 0.00051 -0.00012 0.00066
Br7 -0.00052 -0.00088 0.00122
Br8 0.00002 0.00053 -0.00022
Br9 0.00143 -0.00145 -0.00045
Br10 -0.00135 -0.00172 0.00162
Br11 -0.01009 0.00317 -0.00236
Br12 0.00166 0.00082 0.00164
Sr1 0.00095 0.00274 -0.00251
Sr2 -0.00109 -0.00008 0.00130
Sr3 0.00059 0.00118 -0.00159
Sr4 0.00069 0.00223 -0.00027
Sr5 -0.00418 0.00463 0.00383
Sr6 0.00030 -0.00114 -0.00105
Sr7 -0.00011 0.00003 -0.00159
Sr8 -0.00868 -0.00189 0.00447
Ba1 0.00036 -0.00084 0.00238
Ba2 -0.00347 0.00171 -0.00112
Ba3 0.00240 0.00067 0.00085
Ba4 -0.01141 -0.00786 -0.00919

Cl12 moved by -0.00334 0.01462 -0.00001
Cl1 -0.00709 0.00260 0.00020
Cl2 -0.00033 0.00059 0.00042
Cl3 -0.00113 0.00265 0.00031
Cl4 -0.00052 -0.00066 -0.00155
Cl5 -0.00048 -0.00071 0.00032
Cl6 -0.00030 0.00012 -0.00021
Cl7 -0.00017 0.00081 0.00171
Cl8 0.00097 -0.00049 -0.00068
Cl9 0.00032 -0.00129 0.00010
Cl10 -0.00012 -0.00020 0.00021
Cl11 0.00078 0.00011 0.00051
Cl12 0.01208 -0.05801 -0.00134
Br1 0.00329 0.00130 0.00370
Br2 0.00188 0.00172 -0.00073
Br3 0.00033 -0.00051 -0.00153
Br4 0.00029 0.00149 0.00085
Br5 0.00011 0.00047 -0.00124
Br6 0.00083 0.00056 -0.00054
Br7 -0.00019 -0.00032 0.00011
Br8 -0.00014 0.00093 0.00161
Br9 -0.00043 0.00933 -0.00656
Br10 0.00034 -0.00226 0.00165
Br11 -0.00527 0.00072 -0.00145
Br12 -0.00013 0.00427 0.00367
Sr1 -0.00028 0.00066 -0.00292
Sr2 -0.00012 -0.00104 0.00146
Sr3 -0.00022 -0.00198 -0.00128
Sr4 0.00082 0.00234 0.00175
Sr5 -0.00389 0.01401 0.00810
Sr6 0.00065 -0.00106 -0.00198
Sr7 -0.00031 -0.00025 -0.00161
Sr8 0.00201 0.00492 0.00034
Ba1 0.00083 -0.00015 0.00078
Ba2 -0.00372 0.01626 -0.00747
Ba3 -0.00010 0.00275 0.00153
Ba4 -0.00058 0.00031 0.00178

Cl12 moved by 0.00334 -0.01462 0.00001
Cl1 0.00605 -0.00079 0.00056
Cl2 0.00092 0.00048 -0.00119
Cl3 0.00008 -0.00334 -0.00009
Cl4 0.00087 0.00052 0.00047
Cl5 -0.00053 -0.00077 0.00078
Cl6 -0.00026 -0.00115 0.00043
Cl7 -0.00076 -0.00010 -0.00157
Cl8 0.00116 0.00076 -0.00022
Cl9 0.00026 0.00188 -0.00068
Cl10 -0.00053 -0.00200 -0.00001
Cl11 0.00039 -0.00074 -0.00008
Cl12 -0.01118 0.05989 0.00113
Br1 -0.00434 0.00007 -0.00321
Br2 -0.00243 -0.00200 0.00015
Br3 -0.00054 0.00244 -0.00057
Br4 0.00098 -0.00226 0.00083
Br5 0.00017 0.00033 -0.00154
Br6 0.00000 -0.00094 0.00202
Br7 -0.00038 -0.00036 0.00094
Br8 -0.00019 0.00054 0.00031
Br9 -0.00022 -0.01229 0.00540
Br10 -0.00049 -0.00169 0.00099
Br11 0.00527 0.00085 0.00045
Br12 0.00212 -0.00366 -0.00146
Sr1 0.00041 0.00637 -0.00093
Sr2 -0.00162 0.00239 0.00040
Sr3 0.00015 0.00174 -0.00133
Sr4 0.00112 0.00099 -0.00118
Sr5 0.00384 -0.01456 -0.00706
Sr6 -0.00030 -0.00049 0.00051
Sr7 -0.00068 0.00072 -0.00211
Sr8 -0.00016 -0.00372 0.00013
Ba1 0.00117 -0.00151 0.00207
Ba2 0.00336 -0.01840 0.00784
Ba3 -0.00059 -0.00178 0.00057
Ba4 -0.00314 -0.00742 -0.00275

Cl12 moved by -0.00267 -0.00591 0.01353
Cl1 0.00009 0.00173 -0.00141
Cl2 0.00007 0.00081 -0.00003
Cl3 -0.00109 -0.00154 -0.00111
Cl4 0.00082 0.00004 0.00038
Cl5 -0.00064 -0.00106 0.00104
Cl6 -0.00044 -0.00047 0.00133
Cl7 -0.00037 0.00068 0.00075
Cl8 0.00138 -0.00025 0.00007
Cl9 -0.00143 0.00070 0.00949
Cl10 -0.00077 -0.00204 -0.00074
Cl11 0.00071 0.00055 0.00035
Cl12 0.00450 0.02202 -0.04819
Br1 0.00194 0.00290 0.00054
Br2 -0.00249 -0.00180 -0.00095
Br3 -0.00284 -0.00112 0.00817
Br4 0.00150 -0.00081 0.00052
Br5 0.00006 0.00039 -0.00074
Br6 -0.00003 -0.00094 0.00256
Br7 -0.00049 -0.00093 0.00157
Br8 -0.00005 0.00092 0.00189
Br9 0.00013 -0.01055 0.00240
Br10 0.00016 -0.00161 0.00179
Br11 -0.00064 0.00121 -0.00242
Br12 0.00107 0.00084 0.00041
Sr1 0.00098 0.00461 -0.00071
Sr2 -0.00171 0.00111 0.00145
Sr3 0.00004 0.00016 -0.00149
Sr4 0.00119 0.00362 -0.00311
Sr5 -0.00184 0.00291 0.00581
Sr6 0.00062 -0.00211 -0.00245
Sr7 -0.00073 0.00049 -0.00337
Sr8 -0.00554 -0.00257 0.00656
Ba1 0.00019 -0.00150 -0.00028
Ba2 0.00180 -0.01526 0.00972
Ba3 0.00091 0.00021 0.00131
Ba4 0.00294 -0.00135 0.00890

Cl12 moved by 0.00267 0.00591 -0.01353
Cl1 -0.00098 0.00004 0.00218
Cl2 0.00050 0.00025 -0.00072
Cl3 0.00003 0.00087 0.00131
Cl4 -0.00047 -0.00018 -0.00146
Cl5 -0.00036 -0.00041 0.00007
Cl6 -0.00011 -0.00056 -0.00113
Cl7 -0.00055 0.00003 -0.00057
Cl8 0.00075 0.00051 -0.00098
Cl9 0.00193 -0.00008 -0.00970
Cl10 0.00012 -0.00016 0.00094
Cl11 0.00045 -0.00116 0.00008
Cl12 -0.00302 -0.02077 0.04656
Br1 -0.00297 -0.00157 -0.00002
Br2 0.00194 0.00154 0.00037
Br3 0.00273 0.00312 -0.01060
Br4 -0.00022 0.00005 0.00117
Br5 0.00022 0.00041 -0.00205
Br6 0.00084 0.00055 -0.00104
Br7 -0.00009 0.00024 -0.00051
Br8 -0.00028 0.00057 0.00004
Br9 -0.00076 0.00766 -0.00370
Br10 -0.00031 -0.00234 0.00086
Br11 0.00051 0.00035 0.00140
Br12 0.00095 -0.00032 0.00173
Sr1 -0.00086 0.00242 -0.00313
Sr2 -0.00001 0.00025 0.00044
Sr3 -0.00009 -0.00040 -0.00112
Sr4 0.00075 -0.00028 0.00369
Sr5 0.00143 -0.00249 -0.00399
Sr6 -0.00026 0.00053 0.00096
Sr7 -0.00026 -0.00003 -0.00037
Sr8 0.00690 0.00362 -0.00587
Ba1 0.00181 -0.00015 0.00312
Ba2 -0.00212 0.01276 -0.00898
Ba3 -0.00162 0.00076 0.00077
Ba4 -0.00652 -0.00563 -0.00976

Br1 moved by 0.01500 0.00000 0.00001
Cl1 -0.00110 -0.00063 -0.00043
Cl2 0.00951 0.00220 0.00203
Cl3 0.00083 -0.00106 0.00016
Cl4 -0.00089 -0.00034 -0.00062
Cl5 -0.00060 -0.00112 0.00128
Cl6 -0.00017 -0.00052 0.00000
Cl7 0.00341 -0.00189 -0.00377
Cl8 0.00115 0.00011 -0.00048
Cl9 0.00019 0.00035 -0.00005
Cl10 -0.00065 0.00137 -0.00309
Cl11 0.00044 -0.00027 -0.00049
Cl12 0.00587 0.00610 0.00532
Br1 -0.03736 -0.00200 0.00061
Br2 0.00032 -0.00025 -0.00100
Br3 0.00244 0.00243 -0.00175
Br4 0.00107 -0.00380 0.00126
Br5 0.00014 0.00032 -0.00070
Br6 0.00090 -0.00009 0.00095
Br7 -0.00037 -0.00020 0.00031
Br8 -0.00066 0.00111 0.00224
Br9 -0.00017 -0.00162 0.00014
Br10 -0.00012 -0.00205 0.00095
Br11 0.00246 0.00073 -0.00209
Br12 0.00099 0.00034 0.00122
Sr1 0.00072 0.00372 -0.00194
Sr2 -0.00142 0.00033 0.00104
Sr3 0.00388 0.00166 -0.00111
Sr4 0.00049 0.00133 0.00014
Sr5 0.00150 0.00044 0.00162
Sr6 -0.00105 -0.00120 -0.00158
Sr7 0.00011 0.00116 -0.00143
Sr8 0.00384 0.00066 0.00055
Ba1 0.00412 -0.00062 -0.00004
Ba2 -0.00017 -0.00271 0.00064
Ba3 0.00314 -0.00037 0.00114
Ba4 -0.00282 -0.00360 -0.00105

Br1 moved by -0.01500 0.00000 -0.00001
Cl1 0.00018 0.00241 0.00117
Cl2 -0.00916 -0.00119 -0.00290
Cl3 -0.00189 0.00034 0.00004
Cl4 0.00125 0.00015 -0.00043
Cl5 -0.00040 -0.00034 -0.00019
Cl6 -0.00039 -0.00050 0.00021
Cl7 -0.00429 0.00256 0.00385
Cl8 0.00098 0.00014 -0.00041
Cl9 0.00036 0.00025 -0.00044
Cl10 0.00003 -0.00356 0.00327
Cl11 0.00073 -0.00034 0.00092
Cl12 -0.00482 -0.00417 -0.00671
Br1 0.03615 0.00345 -0.00016
Br2 -0.00089 -0.00002 0.00043
Br3 -0.00261 -0.00046 -0.00041
Br4 0.00020 0.00301 0.00043
Br5 0.00014 0.00048 -0.00209
Br6 -0.00009 -0.00030 0.00056
Br7 -0.00021 -0.00048 0.00075
Br8 0.00034 0.00038 -0.00028
Br9 -0.00047 -0.00106 -0.00148
Br10 -0.00002 -0.00189 0.00170
Br11 -0.00255 0.00083 0.00113
Br12 0.00102 0.00019 0.00093
Sr1 -0.00060 0.00330 -0.00190
Sr2 -0.00031 0.00103 0.00083
Sr3 -0.00404 -0.00211 -0.00153
Sr4 0.00145 0.00201 0.00043
Sr5 -0.00127 -0.00011 0.00028
Sr6 0.00139 -0.00036 0.00011
Sr7 -0.00110 -0.00068 -0.00231
Sr8 -0.00193 0.00056 -0.00004
Ba1 -0.00212 -0.00104 0.00286
Ba2 0.00005 -0.00055 0.00041
Ba3 -0.00418 0.00160 0.00091
Ba4 -0.00092 -0.00352 0.00007

Br1 moved by -0.00334 0.01462 -0.00001
Cl1 -0.00119 0.00600 0.00335
Cl2 -0.00068 -0.00126 -0.00033
Cl3 -0.00046 0.00007 -0.00035
Cl4 0.00032 0.00661 -0.00356
Cl5 -0.00071 0.00108 0.00064
Cl6 -0.00003 -0.00065 -0.00018
Cl7 -0.00307 0.00122 0.00298
Cl8 0.00097 0.00017 -0.00042
Cl9 0.00047 0.00046 0.00004
Cl10 0.00198 0.00178 -0.00529
Cl11 0.00058 -0.00013 -0.00043
Cl12 0.00363 0.00136 0.00187
Br1 0.00520 -0.03540 0.00198
Br2 -0.00058 0.00106 -0.00014
Br3 -0.00008 0.00100 -0.00145
Br4 -0.00274 0.00640 -0.00019
Br5 -0.00006 0.00033 -0.00213
Br6 0.00074 0.00029 0.00099
Br7 -0.00022 -0.00034 0.00019
Br8 0.00036 0.00127 0.00368
Br9 -0.00051 -0.00136 -0.00140
Br10 -0.00008 -0.00191 0.00175
Br11 -0.00103 0.00021 0.00030
Br12 0.00110 0.00045 0.00108
Sr1 0.00039 0.00178 -0.00118
Sr2 -0.00128 0.00088 0.00185
Sr3 0.00141 0.00533 -0.00138
Sr4 0.00102 0.00124 0.00076
Sr5 -0.00066 0.00299 0.00067
Sr6 0.00040 -0.00029 -0.00111
Sr7 -0.00029 -0.00170 -0.00229
Sr8 0.00007 0.00319 -0.00004
Ba1 0.00057 0.00232 0.00039
Ba2 -0.00074 -0.00445 -0.00002
Ba3 -0.00298 0.00389 0.00066
Ba4 -0.00181 -0.00390 -0.00130

Br1 moved by 0.00334 -0.01462 0.00001
Cl1 0.00024 -0.00409 -0.00251
Cl2 0.00129 0.00232 -0.00043
Cl3 -0.00062 -0.00075 0.00055
Cl4 0.00005 -0.00659 0.00238
Cl5 -0.00029 -0.00255 0.00045
Cl6 -0.00052 -0.00038 0.00040
Cl7 0.00218 -0.00050 -0.00284
Cl8 0.00116 0.00008 -0.00047
Cl9 0.00009 0.00014 -0.00053
Cl10 -0.00267 -0.00400 0.00556
Cl11 0.00059 -0.00048 0.00086
Cl12 -0.00268 0.00043 -0.00340
Br1 -0.00583 0.03694 -0.00152
Br2 0.00000 -0.00134 -0.00043
Br3 -0.00014 0.00093 -0.00069
Br4 0.00414 -0.00738 0.00191
Br5 0.00034 0.00047 -0.00067
Br6 0.00007 -0.00068 0.00052
Br7 -0.00036 -0.00035 0.00087
Br8 -0.00070 0.00021 -0.00176
Br9 -0.00013 -0.00132 0.00006
Br10 -0.00006 -0.00203 0.00091
Br11 0.00098 0.00133 -0.00130
Br12 0.00091 0.00008 0.00107
Sr1 -0.00027 0.00523 -0.00268
Sr2 -0.00044 0.00048 0.00002
Sr3 -0.00173 -0.00597 -0.00127
Sr4 0.00092 0.00211 -0.00019
Sr5 0.00040 -0.00257 0.00115
Sr6 -0.00005 -0.00128 -0.00038
Sr7 -0.00070 0.00215 -0.00144
Sr8 0.00181 -0.00197 0.00056
Ba1 0.00142 -0.00399 0.00245
Ba2 0.00058 0.00120 0.00106
Ba3 0.00194 -0.00266 0.00139
Ba4 -0.00192 -0.00321 0.00033

Br1 moved by -0.00267 -0.00591 0.01353
Cl1 -0.00070 0.00239 0.00009
Cl2 0.00059 0.00123 -0.00190
Cl3 -0.00093 -0.00056 -0.00012
Cl4 0.00041 -0.00558 0.00069
Cl5 -0.00034 -0.00134 0.00009
Cl6 -0.00131 -0.00055 0.00137
Cl7 -0.00342 0.00255 0.00170
Cl8 0.00115 0.00027 0.00025
Cl9 0.00096 0.00080 0.00089
Cl10 -0.00430 -0.00937 0.00913
Cl11 0.00076 -0.00039 0.00279
Cl12 0.00320 0.00379 -0.00017
Br1 0.00741 0.01769 -0.03409
Br2 -0.00031 -0.00066 -0.00057
Br3 -0.00152 0.00011 -0.00125
Br4 0.00224 -0.00300 0.00008
Br5 0.00087 0.00001 -0.00063
Br6 0.00000 -0.00021 0.00045
Br7 -0.00050 -0.00135 0.00214
Br8 0.00082 0.00286 0.00374
Br9 0.00034 -0.00180 0.00026
Br10 -0.00028 -0.00162 0.00222
Br11 -0.00189 0.00133 0.00018
Br12 0.00110 0.00022 0.00157
Sr1 -0.00051 0.00478 -0.00345
Sr2 -0.00003 0.00130 -0.00106
Sr3 -0.00139 -0.00244 0.00214
Sr4 0.00089 0.00244 -0.00087
Sr5 -0.00060 -0.00069 0.00475
Sr6 0.00021 -0.00130 -0.00153
Sr7 -0.00054 0.00019 -0.00229
Sr8 0.00056 -0.00120 -0.00069
Ba1 -0.00107 -0.00398 0.00935
Ba2 0.00010 -0.00076 0.00239
Ba3 0.00007 -0.00080 0.00452
Ba4 -0.00201 -0.00438 -0.00217

Br1 moved by 0.00267 0.00591 -0.01353
Cl1 -0.00022 -0.00060 0.00064
Cl2 0.00004 -0.00017 0.00116
Cl3 -0.00014 -0.00013 0.00031
Cl4 -0.00005 0.00556 -0.00178
Cl5 -0.00066 -0.00013 0.00103
Cl6 0.00078 -0.00048 -0.00116
Cl7 0.00253 -0.00186 -0.00152
Cl8 0.00098 -0.00002 -0.00115
Cl9 -0.00039 -0.00019 -0.00137
Cl10 0.00352 0.00690 -0.00867
Cl11 0.00039 -0.00025 -0.00239
Cl12 -0.00226 -0.00197 -0.00140
Br1 -0.00853 -0.01637 0.03495
Br2 -0.00027 0.00038 -0.00003
Br3 0.00134 0.00184 -0.00088
Br4 -0.00095 0.00224 0.00159
Br5 -0.00060 0.00079 -0.00215
Br6 0.00082 -0.00018 0.00107
Br7 -0.00008 0.00067 -0.00109
Br8 -0.00116 -0.00141 -0.00181
Br9 -0.00097 -0.00088 -0.00161
Br10 0.00013 -0.00232 0.00044
Br11 0.00181 0.00022 -0.00119
Br12 0.00091 0.00031 0.00057
Sr1 0.00061 0.00226 -0.00037
Sr2 -0.00168 0.00006 0.00295
Sr3 0.00127 0.00209 -0.00478
Sr4 0.00104 0.00089 0.00143
Sr5 0.00020 0.00115 -0.00295
Sr6 0.00014 -0.00027 0.00003
Sr7 -0.00045 0.00026 -0.00146
Sr8 0.00131 0.00247 0.00154
Ba1 0.00330 0.00258 -0.00736
Ba2 -0.00023 -0.00250 -0.00135
Ba3 -0.00078 0.00178 -0.00243
Ba4 -0.00173 -0.00272 0.00121

Br2 moved by 0.01500 0.00000 0.00001
Cl1 0.01038 -0.00294 0.00064
Cl2 -0.00032 -0.00014 -0.00044
Cl3 0.00333 -0.00634 0.00033
Cl4 0.00164 0.00064 0.00047
Cl5 -0.00090 -0.00042 -0.00259
Cl6 0.00000 -0.00037 0.00095
Cl7 -0.00028 0.00061 0.00004
Cl8 0.00097 0.00054 -0.00078
Cl9 0.00045 0.00043 -0.00024
Cl10 -0.00080 0.00117 0.00072
Cl11 -0.00103 -0.00003 0.00073
Cl12 0.00304 0.00369 -0.00148
Br1 0.00008 0.00051 0.00026
Br2 -0.03997 0.00591 0.00417
Br3 0.00016 0.00240 0.00088
Br4 0.00399 0.00083 -0.00021
Br5 0.00009 0.00040 -0.00189
Br6 0.00047 -0.00064 0.00152
Br7 -0.00021 -0.00035 0.00078
Br8 -0.00023 0.00076 0.00066
Br9 0.00017 -0.00084 -0.00084
Br10 -0.00010 -0.00226 0.00176
Br11 -0.00067 0.00001 -0.00020
Br12 0.00302 -0.00008 -0.00035
Sr1 -0.00055 0.00243 -0.00383
Sr2 -0.00017 0.00137 0.00174
Sr3 0.00278 -0.00017 -0.00091
Sr4 0.00151 0.00172 0.00009
Sr5 -0.00082 -0.00039 0.00038
Sr6 -0.00004 -0.00061 -0.00047
Sr7 -0.00099 0.00039 -0.00169
Sr8 -0.00017 0.00102 -0.00023
Ba1 0.00053 -0.00113 0.00103
Ba2 0.00838 -0.00187 0.00303
Ba3 0.00518 -0.00371 -0.00259
Ba4 0.00109 -0.00253 -0.00147

Br2 moved by -0.01500 0.00000 -0.00001
Cl1 -0.01105 0.00460 0.00016
Cl2 0.00089 0.00119 -0.00033
Cl3 -0.00444 0.00576 -0.00014
Cl4 -0.00130 -0.00080 -0.00158
Cl5 -0.00014 -0.00106 0.00372
Cl6 -0.00055 -0.00065 -0.00072
Cl7 -0.00065 0.00010 0.00012
Cl8 0.00116 -0.00029 -0.00011
Cl9 0.00012 0.00017 -0.00024
Cl10 0.00013 -0.00341 -0.00054
Cl11 0.00219 -0.00062 -0.00038
Cl12 -0.00209 -0.00190 -0.00002
Br1 -0.00114 0.00082 0.00021
Br2 0.03989 -0.00600 -0.00445
Br3 -0.00035 -0.00046 -0.00303
Br4 -0.00266 -0.00155 0.00187
Br5 0.00019 0.00040 -0.00090
Br6 0.00035 0.00025 -0.00001
Br7 -0.00036 -0.00034 0.00027
Br8 -0.00010 0.00071 0.00127
Br9 -0.00080 -0.00184 -0.00050
Br10 -0.00005 -0.00168 0.00090
Br11 0.00061 0.00156 -0.00081
Br12 -0.00104 0.00062 0.00253
Sr1 0.00089 0.00469 0.00012
Sr2 -0.00157 -0.00001 0.00013
Sr3 -0.00283 -0.00003 -0.00172
Sr4 0.00042 0.00162 0.00047
Sr5 0.00040 0.00085 0.00143
Sr6 0.00039 -0.00096 -0.00102
Sr7 0.00001 0.00008 -0.00204
Sr8 0.00207 0.00022 0.00069
Ba1 0.00147 -0.00053 0.00184
Ba2 -0.00944 -0.00143 -0.00224
Ba3 -0.00579 0.00448 0.00453
Ba4 -0.00483 -0.00460 0.00052

Br2 moved by -0.00334 0.01462 -0.00001
Cl1 -0.00595 0.00145 -0.00001
Cl2 0.00008 0.00226 -0.00045
Cl3 -0.00760 0.00748 -0.00007
Cl4 -0.00057 -0.00082 -0.00047
Cl5 0.00039 -0.00228 -0.00126
Cl6 -0.00022 -0.00043 0.00051
Cl7 -0.00048 0.00059 -0.00013
Cl8 0.00099 0.00079 -0.00095
Cl9 0.00089 0.00059 -0.00065
Cl10 0.00100 0.00601 0.00292
Cl11 0.00088 -0.00039 0.00441
Cl12 0.00251 0.00275 -0.00081
Br1 -0.00077 0.00187 0.00016
Br2 0.01426 -0.03765 -0.00531
Br3 0.00121 0.00158 0.00055
Br4 0.00185 -0.00009 0.00048
Br5 0.00011 0.00046 -0.00059
Br6 0.00000 -0.00026 0.00005
Br7 -0.00034 -0.00021 0.00070
Br8 -0.00004 0.00076 -0.00008
Br9 -0.00030 -0.00095 -0.00036
Br10 -0.00044 -0.00204 0.00089
Br11 -0.00076 0.00505 -0.00188
Br12 0.00064 -0.00023 0.00169
Sr1 -0.00065 0.00596 -0.00280
Sr2 -0.00019 -0.00087 -0.00068
Sr3 -0.00038 0.00052 -0.00075
Sr4 0.00092 0.00198 0.00037
Sr5 0.00013 -0.00230 0.00086
Sr6 0.00022 -0.00085 -0.00052
Sr7 -0.00046 0.00030 -0.00111
Sr8 0.00095 -0.00134 0.00065
Ba1 0.00092 -0.00119 0.00083
Ba2 -0.00130 0.00186 -0.00035
Ba3 -0.00593 0.00961 0.00691
Ba4 -0.00157 0.00004 -0.00272

Br2 moved by 0.00334 -0.01462 0.00001
Cl1 0.00510 0.00037 0.00078
Cl2 0.00048 -0.00120 -0.00032
Cl3 0.00632 -0.00797 0.00025
Cl4 0.00094 0.00070 -0.00060
Cl5 -0.00141 0.00080 0.00240
Cl6 -0.00033 -0.00060 -0.00031
Cl7 -0.00045 0.00012 0.00030
Cl8 0.00114 -0.00053 0.00006
Cl9 -0.00033 0.00001 0.00016
Cl10 -0.00159 -0.00805 -0.00265
Cl11 0.00031 -0.00026 -0.00400
Cl12 -0.00157 -0.00092 -0.00069
Br1 -0.00027 -0.00054 0.00031
Br2 -0.01512 0.03733 0.00513
Br3 -0.00142 0.00037 -0.00270
Br4 -0.00056 -0.00069 0.00122
Br5 0.00017 0.00034 -0.00221
Br6 0.00081 -0.00014 0.00147
Br7 -0.00023 -0.00048 0.00036
Br8 -0.00028 0.00072 0.00200
Br9 -0.00034 -0.00173 -0.00098
Br10 0.00030 -0.00190 0.00177
Br11 0.00073 -0.00361 0.00092
Br12 0.00137 0.00076 0.00045
Sr1 0.00079 0.00109 -0.00104
Sr2 -0.00153 0.00225 0.00254
Sr3 0.00036 -0.00042 -0.00208
Sr4 0.00102 0.00137 0.00019
Sr5 -0.00053 0.00276 0.00094
Sr6 0.00014 -0.00072 -0.00094
Sr7 -0.00053 0.00017 -0.00263
Sr8 0.00094 0.00254 -0.00018
Ba1 0.00107 -0.00048 0.00203
Ba2 0.00117 -0.00515 0.00138
Ba3 0.00556 -0.00905 -0.00524
Ba4 -0.00222 -0.00724 0.00191

Br2 moved by -0.00267 -0.00591 0.01353
Cl1 0.00090 0.00117 -0.00140
Cl2 0.00100 0.00029 -0.00010
Cl3 0.00168 -0.00263 -0.00158
Cl4 -0.00027 0.00015 -0.00038
Cl5 -0.00384 -0.00124 0.01076
Cl6 -0.00015 -0.00015 0.00076
Cl7 -0.00033 0.00018 0.00061
Cl8 0.00121 -0.00132 0.00121
Cl9 -0.00078 -0.00042 0.00058
Cl10 -0.00044 -0.00268 -0.00176
Cl11 0.00053 0.00401 0.00875
Cl12 -0.00172 -0.00114 -0.00159
Br1 -0.00123 0.00021 -0.00014
Br2 0.00838 0.00953 -0.03720
Br3 0.00101 0.00218 -0.00019
Br4 -0.00147 -0.00135 0.00078
Br5 -0.00012 0.00058 -0.00051
Br6 0.00108 -0.00035 0.00171
Br7 -0.00013 -0.00027 0.00088
Br8 -0.00036 0.00046 0.00294
Br9 -0.00027 -0.00137 -0.00094
Br10 0.00065 -0.00226 0.00216
Br11 0.00074 -0.00192 -0.00067
Br12 -0.00052 0.00087 0.00152
Sr1 -0.00053 0.00173 0.00071
Sr2 -0.00045 -0.00004 0.00158
Sr3 -0.00040 0.00080 0.00038
Sr4 0.00030 0.00128 -0.00184
Sr5 -0.00025 0.00170 0.00202
Sr6 0.00010 -0.00076 -0.00250
Sr7 0.00032 0.00094 -0.00382
Sr8 0.00111 0.00154 0.00058
Ba1 0.00072 -0.00127 -0.00058
Ba2 0.00043 -0.00360 0.00379
Ba3 -0.00309 0.00240 0.00667
Ba4 -0.00382 -0.00725 0.00678

Br2 moved by 0.00267 0.00591 -0.01353
Cl1 -0.00189 0.00067 0.00213
Cl2 -0.00044 0.00079 -0.00066
Cl3 -0.00273 0.00189 0.00179
Cl4 0.00064 -0.00029 -0.00068
Cl5 0.00294 -0.00022 -0.00996
Cl6 -0.00040 -0.00088 -0.00055
Cl7 -0.00059 0.00053 -0.00044
Cl8 0.00094 0.00154 -0.00211
Cl9 0.00131 0.00101 -0.00107
Cl10 -0.00022 0.00042 0.00195
Cl11 0.00065 -0.00453 -0.00816
Cl12 0.00267 0.00297 0.00006
Br1 0.00018 0.00113 0.00062
Br2 -0.00893 -0.00967 0.03623
Br3 -0.00121 -0.00024 -0.00193
Br4 0.00279 0.00058 0.00091
Br5 0.00039 0.00022 -0.00227
Br6 -0.00028 -0.00005 -0.00019
Br7 -0.00044 -0.00041 0.00017
Br8 0.00003 0.00103 -0.00099
Br9 -0.00037 -0.00131 -0.00040
Br10 -0.00078 -0.00168 0.00050
Br11 -0.00079 0.00344 -0.00035
Br12 0.00250 -0.00033 0.00062
Sr1 0.00067 0.00531 -0.00452
Sr2 -0.00127 0.00141 0.00032
Sr3 0.00038 -0.00065 -0.00324
Sr4 0.00166 0.00209 0.00240
Sr5 -0.00017 -0.00123 -0.00022
Sr6 0.00026 -0.00082 0.00101
Sr7 -0.00133 -0.00047 0.00006
Sr8 0.00079 -0.00032 -0.00008
Ba1 0.00127 -0.00041 0.00342
Ba2 -0.00053 0.00033 -0.00273
Ba3 0.00245 -0.00156 -0.00462
Ba4 -0.00014 -0.00031 -0.00702

Br3 moved by 0.01500 0.00000 0.00001
Cl1 0.00085 0.00161 0.00136
Cl2 0.00366 -0.00506 -0.00009
Cl3 -0.00110 -0.00094 0.00008
Cl4 0.00893 -0.00269 -0.00068
Cl5 0.00291 0.00312 -0.00017
Cl6 -0.00153 -0.00047 0.00011
Cl7 -0.00093 0.00209 0.00047
Cl8 0.00128 0.00028 -0.00055
Cl9 0.00014 0.00060 -0.00050
Cl10 -0.00016 -0.00087 0.00016
Cl11 0.00080 -0.00009 0.00149
Cl12 0.00032 0.00133 -0.00371
Br1 0.00199 0.00125 -0.00058
Br2 -0.00004 0.00127 0.00161
Br3 -0.04552 0.00320 -0.00291
Br4 0.00125 -0.00053 0.00089
Br5 0.00304 -0.00029 -0.00327
Br6 -0.00024 -0.00135 0.00106
Br7 -0.00018 -0.00078 0.00113
Br8 0.00042 0.00156 0.00072
Br9 -0.00040 -0.00130 -0.00088
Br10 -0.00004 -0.00198 0.00155
Br11 -0.00001 0.00034 0.00022
Br12 0.00097 0.00026 0.00060
Sr1 -0.00027 0.00322 -0.00236
Sr2 -0.00116 0.00088 0.00119
Sr3 -0.00049 -0.00073 -0.00180
Sr4 0.00414 0.00207 0.00035
Sr5 0.00239 -0.00012 0.00143
Sr6 0.00079 0.00002 0.00003
Sr7 -0.00171 0.00052 -0.00217
Sr8 0.00045 0.00078 0.00026
Ba1 0.00567 0.00071 0.00325
Ba2 0.00472 -0.00446 -0.00213
Ba3 0.01045 0.00015 0.00455
Ba4 -0.00136 -0.00360 -0.00074

Br3 moved by -0.01500 0.00000 -0.00001
Cl1 -0.00176 0.00022 -0.00058
Cl2 -0.00306 0.00602 -0.00067
Cl3 0.00003 0.00025 0.00012
Cl4 -0.00877 0.00266 -0.00043
Cl5 -0.00388 -0.00453 0.00126
Cl6 0.00098 -0.00052 0.00017
Cl7 0.00003 -0.00136 -0.00029
Cl8 0.00084 -0.00003 -0.00035
Cl9 0.00042 0.00000 0.00001
Cl10 -0.00049 -0.00134 0.00004
Cl11 0.00038 -0.00053 -0.00109
Cl12 0.00068 0.00052 0.00217
Br1 -0.00306 0.00004 0.00107
Br2 -0.00054 -0.00155 -0.00219
Br3 0.04488 -0.00132 0.00059
Br4 0.00005 -0.00024 0.00080
Br5 -0.00272 0.00109 0.00044
Br6 0.00107 0.00093 0.00046
Br7 -0.00039 0.00010 -0.00007
Br8 -0.00075 -0.00009 0.00122
Br9 -0.00023 -0.00138 -0.00046
Br10 -0.00010 -0.00196 0.00111
Br11 -0.00005 0.00120 -0.00122
Br12 0.00104 0.00027 0.00155
Sr1 0.00037 0.00380 -0.00150
Sr2 -0.00056 0.00048 0.00069
Sr3 0.00045 0.00052 -0.00082
Sr4 -0.00218 0.00131 0.00017
Sr5 -0.00280 0.00055 0.00039
Sr6 -0.00042 -0.00158 -0.00152
Sr7 0.00070 -0.00007 -0.00156
Sr8 0.00144 0.00044 0.00020
Ba1 -0.00408 -0.00257 -0.00068
Ba2 -0.00495 0.00135 0.00333
Ba3 -0.01017 0.00082 -0.00214
Ba4 -0.00237 -0.00350 -0.00023

Br3 moved by -0.00334 0.01462 -0.00001
Cl1 -0.00111 0.00021 0.00039
Cl2 -0.00582 0.00761 -0.00065
Cl3 -0.00067 0.00115 0.00009
Cl4 -0.00435 0.00011 -0.00078
Cl5 0.00226 0.00164 0.00043
Cl6 0.00000 -0.00054 0.00380
Cl7 0.00058 0.00638 0.00230
Cl8 0.00150 0.00026 -0.00082
Cl9 0.00023 0.00083 -0.00079
Cl10 -0.00034 -0.00087 -0.00005
Cl11 0.00059 -0.00019 0.00069
Cl12 0.00152 -0.00042 -0.00277
Br1 0.00032 0.00089 -0.00008
Br2 0.00105 0.00046 0.00127
Br3 0.01226 -0.03158 -0.00842
Br4 0.00044 0.00063 0.00078
Br5 -0.00029 -0.00005 -0.00065
Br6 -0.00069 0.00603 -0.00088
Br7 -0.00075 -0.00041 -0.00002
Br8 -0.00018 0.00114 0.00118
Br9 -0.00025 -0.00133 -0.00137
Br10 -0.00013 -0.00182 0.00145
Br11 -0.00035 0.00076 -0.00112
Br12 0.00097 0.00031 0.00184
Sr1 -0.00008 0.00317 -0.00255
Sr2 -0.00077 0.00067 0.00103
Sr3 0.00020 -0.00254 -0.00145
Sr4 0.00047 0.00434 -0.00009
Sr5 -0.00075 -0.00192 0.00317
Sr6 0.00081 -0.00258 -0.00214
Sr7 -0.00042 -0.00151 -0.00141
Sr8 0.00091 0.00063 0.00101
Ba1 0.00164 0.00204 0.00154
Ba2 -0.00478 0.00600 0.00538
Ba3 -0.00211 0.00375 0.00001
Ba4 -0.00190 -0.00327 -0.00036

Br3 moved by 0.00334 -0.01462 0.00001
Cl1 0.00017 0.00159 0.00036
Cl2 0.00657 -0.00674 -0.00009
Cl3 -0.00039 -0.00184 0.00011
Cl4 0.00465 -0.00026 -0.00030
Cl5 -0.00324 -0.00311 0.00066
Cl6 -0.00057 -0.00045 -0.00357
Cl7 -0.00155 -0.00581 -0.00219
Cl8 0.00063 -0.00001 -0.00007
Cl9 0.00033 -0.00024 0.00030
Cl10 -0.00031 -0.00134 0.00025
Cl11 0.00058 -0.00043 -0.00026
Cl12 -0.00054 0.00227 0.00122
Br1 -0.00138 0.00045 0.00055
Br2 -0.00161 -0.00075 -0.00185
Br3 -0.01227 0.03337 0.00599
Br4 0.00085 -0.00141 0.00090
Br5 0.00056 0.00085 -0.00213
Br6 0.00148 -0.00625 0.00235
Br7 0.00018 -0.00028 0.00108
Br8 -0.00015 0.00035 0.00076
Br9 -0.00039 -0.00136 0.00003
Br10 -0.00001 -0.00213 0.00120
Br11 0.00030 0.00079 0.00011
Br12 0.00104 0.00022 0.00032
Sr1 0.00020 0.00386 -0.00132
Sr2 -0.00095 0.00070 0.00083
Sr3 -0.00027 0.00233 -0.00117
Sr4 0.00152 -0.00091 0.00051
Sr5 0.00032 0.00222 -0.00126
Sr6 -0.00046 0.00099 0.00067
Sr7 -0.00056 0.00199 -0.00232
Sr8 0.00098 0.00059 -0.00053
Ba1 0.00035 -0.00370 0.00132
Ba2 0.00437 -0.00895 -0.00397
Ba3 0.00140 -0.00277 0.00211
Ba4 -0.00183 -0.00384 -0.00061

Br3 moved by -0.00267 -0.00591 0.01353
Cl1 -0.00087 0.00114 0.00064
Cl2 0.00252 -0.00192 -0.00199
Cl3 0.00011 -0.00048 0.00036
Cl4 0.00075 0.00042 -0.00222
Cl5 -0.00354 -0.00354 -0.00035
Cl6 -0.00008 0.00355 0.00797
Cl7 -0.00054 -0.00124 -0.00172
Cl8 0.00029 -0.00046 0.00031
Cl9 0.00042 -0.00088 0.00125
Cl10 -0.00020 -0.00124 0.00064
Cl11 0.00069 0.00005 0.00086
Cl12 -0.00313 0.00018 0.00923
Br1 -0.00216 -0.00008 0.00007
Br2 0.00087 0.00114 0.00061
Br3 0.00547 0.00633 -0.03114
Br4 -0.00003 -0.00071 0.00045
Br5 -0.00170 0.00107 -0.00067
Br6 0.00139 -0.00405 0.00061
Br7 0.00055 -0.00075 0.00157
Br8 -0.00004 0.00085 0.00079
Br9 -0.00049 -0.00174 0.00096
Br10 0.00014 -0.00187 0.00167
Br11 0.00054 0.00060 0.00039
Br12 0.00071 0.00049 0.00202
Sr1 -0.00027 0.00308 -0.00404
Sr2 -0.00098 0.00074 -0.00085
Sr3 -0.00005 0.00128 -0.00006
Sr4 0.00056 0.00091 0.00288
Sr5 -0.00038 0.00390 0.00084
Sr6 0.00054 -0.00150 -0.00019
Sr7 -0.00034 0.00106 -0.00152
Sr8 0.00187 0.00138 -0.00175
Ba1 0.00177 -0.00178 0.00508
Ba2 -0.00233 -0.00059 0.00559
Ba3 0.00051 -0.00135 0.00442
Ba4 -0.00257 -0.00400 -0.00271

Br3 moved by 0.00267 0.00591 -0.01353
Cl1 -0.00006 0.00067 0.00010
Cl2 -0.00197 0.00302 0.00121
Cl3 -0.00117 -0.00022 -0.00016
Cl4 -0.00035 -0.00059 0.00116
Cl5 0.00256 0.00209 0.00148
Cl6 -0.00048 -0.00467 -0.00791
Cl7 -0.00038 0.00198 0.00189
Cl8 0.00186 0.00072 -0.00120
Cl9 0.00013 0.00150 -0.00174
Cl10 -0.00045 -0.00098 -0.00044
Cl11 0.00048 -0.00066 -0.00043
Cl12 0.00399 0.00165 -0.01046
Br1 0.00109 0.00141 0.00040
Br2 -0.00144 -0.00142 -0.00121
Br3 -0.00569 -0.00464 0.02931
Br4 0.00132 -0.00007 0.00123
Br5 0.00201 -0.00028 -0.00212
Br6 -0.00059 0.00369 0.00092
Br7 -0.00114 0.00006 -0.00052
Br8 -0.00028 0.00063 0.00115
Br9 -0.00015 -0.00095 -0.00232
Br10 -0.00028 -0.00207 0.00099
Br11 -0.00059 0.00095 -0.00141
Br12 0.00129 0.00004 0.00012
Sr1 0.00040 0.00395 0.00020
Sr2 -0.00075 0.00063 0.00273
Sr3 0.00001 -0.00150 -0.00255
Sr4 0.00157 0.00280 -0.00293
Sr5 -0.00005 -0.00365 0.00112
Sr6 -0.00019 -0.00007 -0.00131
Sr7 -0.00066 -0.00059 -0.00224
Sr8 0.00004 -0.00017 0.00224
Ba1 0.00022 0.00011 -0.00225
Ba2 0.00213 -0.00257 -0.00447
Ba3 -0.00125 0.00231 -0.00234
Ba4 -0.00118 -0.00313 0.00175

Br4 moved by 0.01500 0.00000 0.00001
Cl1 -0.00165 0.00075 0.00021
Cl2 0.00163 -0.00017 -0.00036
Cl3 0.00872 0.00129 0.00239
Cl4 -0.00059 -0.00172 -0.00142
Cl5 0.00346 0.00313 0.00532
Cl6 -0.00046 -0.00049 -0.00038
Cl7 -0.00053 0.00272 -0.00310
Cl8 0.00098 0.00020 -0.00021
Cl9 0.00036 0.00032 -0.00029
Cl10 0.00443 -0.00408 -0.00460
Cl11 0.00075 -0.00026 0.00000
Cl12 0.00030 0.00052 -0.00001
Br1 -0.00008 -0.00275 0.00059
Br2 0.00301 0.00183 -0.00112
Br3 0.00050 0.00090 -0.00174
Br4 -0.03737 -0.00119 0.00189
Br5 0.00012 0.00050 -0.00125
Br6 0.00244 -0.00023 -0.00050
Br7 -0.00039 -0.00042 0.00014
Br8 -0.00003 0.00044 0.00176
Br9 -0.00080 -0.00077 0.00089
Br10 -0.00017 -0.00194 0.00114
Br11 0.00050 0.00087 -0.00029
Br12 0.00114 0.00011 0.00185
Sr1 0.00338 0.00348 -0.00238
Sr2 -0.00222 0.00025 0.00012
Sr3 0.00204 -0.00004 -0.00046
Sr4 0.00008 0.00157 -0.00037
Sr5 0.00407 0.00254 0.00108
Sr6 -0.00042 -0.00103 -0.00069
Sr7 0.00222 0.00033 -0.00158
Sr8 0.00163 0.00159 0.00073
Ba1 0.00167 -0.00064 0.00144
Ba2 0.00410 -0.00310 0.00075
Ba3 -0.00043 -0.00060 0.00103
Ba4 -0.00240 -0.00393 -0.00058

Br4 moved by -0.01500 0.00000 -0.00001
Cl1 0.00071 0.00112 0.00053
Cl2 -0.00108 0.00125 -0.00041
Cl3 -0.00958 -0.00193 -0.00210
Cl4 0.00094 0.00161 0.00036
Cl5 -0.00451 -0.00466 -0.00430
Cl6 -0.00009 -0.00054 0.00058
Cl7 -0.00043 -0.00202 0.00328
Cl8 0.00115 0.00005 -0.00068
Cl9 0.00019 0.00028 -0.00020
Cl10 -0.00513 0.00193 0.00490
Cl11 0.00043 -0.00036 0.00043
Cl12 0.00066 0.00131 -0.00150
Br1 -0.00095 0.00410 -0.00012
Br2 -0.00363 -0.00216 0.00056
Br3 -0.00070 0.00105 -0.00041
Br4 0.03886 0.00024 -0.00021
Br5 0.00016 0.00030 -0.00154
Br6 -0.00160 -0.00017 0.00199
Br7 -0.00019 -0.00027 0.00092
Br8 -0.00029 0.00104 0.00017
Br9 0.00015 -0.00192 -0.00227
Br10 0.00003 -0.00200 0.00152
Br11 -0.00055 0.00068 -0.00072
Br12 0.00086 0.00042 0.00030
Sr1 -0.00329 0.00354 -0.00142
Sr2 0.00052 0.00111 0.00173
Sr3 -0.00278 -0.00003 -0.00228
Sr4 0.00186 0.00178 0.00095
Sr5 -0.00435 -0.00182 0.00074
Sr6 0.00079 -0.00054 -0.00079
Sr7 -0.00321 0.00013 -0.00219
Sr8 0.00026 -0.00039 -0.00025
Ba1 0.00032 -0.00102 0.00141
Ba2 -0.00387 -0.00046 0.00034
Ba3 -0.00029 0.00156 0.00107
Ba4 -0.00134 -0.00318 -0.00040

Br4 moved by -0.00334 0.01462 -0.00001
Cl1 -0.00036 0.00882 -0.00304
Cl2 0.00041 0.00091 -0.00082
Cl3 -0.00148 -0.00206 0.00017
Cl4 -0.00069 0.00574 0.00305
Cl5 0.00168 -0.00044 0.00252
Cl6 -0.00029 -0.00049 -0.00035
Cl7 0.00172 0.00283 -0.00482
Cl8 0.00125 0.00032 -0.00018
Cl9 0.00019 0.00039 -0.00021
Cl10 -0.00363 0.00007 0.00354
Cl11 0.00076 -0.00051 0.00001
Cl12 0.00026 0.00282 -0.00064
Br1 -0.00399 0.00766 -0.00067
Br2 0.00014 -0.00001 -0.00067
Br3 -0.00038 0.00198 -0.00087
Br4 0.00820 -0.03960 0.00122
Br5 0.00020 0.00057 -0.00138
Br6 -0.00036 -0.00073 0.00141
Br7 -0.00031 -0.00027 0.00091
Br8 -0.00030 0.00077 0.00027
Br9 0.00031 -0.00068 0.00226
Br10 0.00001 -0.00196 0.00090
Br11 0.00031 0.00127 -0.00029
Br12 0.00071 0.00025 0.00025
Sr1 -0.00076 0.00653 -0.00195
Sr2 -0.00059 0.00122 0.00061
Sr3 -0.00137 0.00279 -0.00180
Sr4 0.00100 0.00136 -0.00053
Sr5 0.00200 0.00680 0.00071
Sr6 -0.00023 -0.00062 0.00020
Sr7 -0.00123 0.00264 -0.00235
Sr8 0.00117 -0.00141 -0.00019
Ba1 0.00131 -0.00250 0.00210
Ba2 -0.00283 0.00188 0.00007
Ba3 -0.00104 -0.00229 0.00051
Ba4 -0.00182 -0.00405 0.00003

Br4 moved by 0.00334 -0.01462 0.00001
Cl1 -0.00057 -0.00720 0.00391
Cl2 0.00016 0.00014 0.00005
Cl3 0.00037 0.00137 0.00001
Cl4 0.00109 -0.00600 -0.00423
Cl5 -0.00267 -0.00099 -0.00140
Cl6 -0.00026 -0.00054 0.00055
Cl7 -0.00261 -0.00210 0.00493
Cl8 0.00089 -0.00007 -0.00070
Cl9 0.00037 0.00021 -0.00028
Cl10 0.00294 -0.00228 -0.00331
Cl11 0.00041 -0.00010 0.00041
Cl12 0.00071 -0.00099 -0.00087
Br1 0.00284 -0.00613 0.00111
Br2 -0.00069 -0.00026 0.00009
Br3 0.00018 -0.00003 -0.00128
Br4 -0.00736 0.03870 0.00046
Br5 0.00007 0.00024 -0.00141
Br6 0.00118 0.00034 0.00010
Br7 -0.00026 -0.00042 0.00014
Br8 -0.00002 0.00071 0.00166
Br9 -0.00094 -0.00201 -0.00358
Br10 -0.00015 -0.00198 0.00176
Br11 -0.00036 0.00028 -0.00071
Br12 0.00129 0.00029 0.00190
Sr1 0.00087 0.00051 -0.00187
Sr2 -0.00113 0.00015 0.00127
Sr3 0.00116 -0.00298 -0.00085
Sr4 0.00093 0.00198 0.00109
Sr5 -0.00212 -0.00592 0.00111
Sr6 0.00058 -0.00095 -0.00168
Sr7 0.00025 -0.00217 -0.00143
Sr8 0.00072 0.00264 0.00066
Ba1 0.00068 0.00084 0.00077
Ba2 0.00304 -0.00543 0.00102
Ba3 0.00036 0.00324 0.00160
Ba4 -0.00192 -0.00307 -0.00100

Br4 moved by -0.00267 -0.00591 0.01353
Cl1 -0.00021 -0.00642 0.00213
Cl2 -0.00013 0.00029 -0.00059
Cl3 -0.00045 0.00030 -0.00147
Cl4 -0.00007 0.00184 -0.00084
Cl5 0.00182 0.00174 0.00142
Cl6 -0.00012 -0.00058 0.00228
Cl7 -0.00448 -0.00715 0.00851
Cl8 0.00175 0.00066 0.00066
Cl9 0.00033 0.00051 0.00051
Cl10 -0.00436 0.00179 0.00241
Cl11 -0.00026 -0.00035 0.00135
Cl12 0.00070 0.00028 -0.00131
Br1 0.00111 -0.00209 -0.00056
Br2 -0.00230 -0.00129 -0.00041
Br3 -0.00011 0.00054 -0.00137
Br4 0.00869 0.01617 -0.02888
Br5 0.00027 0.00035 -0.00088
Br6 -0.00102 0.00035 0.00124
Br7 -0.00052 -0.00005 0.00145
Br8 0.00048 0.00030 0.00195
Br9 0.00087 0.00129 0.00258
Br10 -0.00026 -0.00265 0.00281
Br11 -0.00050 0.00079 -0.00087
Br12 0.00183 -0.00022 0.00201
Sr1 -0.00088 0.00140 0.00266
Sr2 -0.00082 0.00024 0.00013
Sr3 -0.00042 -0.00109 0.00254
Sr4 0.00083 0.00092 -0.00152
Sr5 -0.00168 -0.00225 0.00462
Sr6 0.00109 -0.00024 -0.00280
Sr7 -0.00068 -0.00201 -0.00486
Sr8 0.00087 0.00058 -0.00019
Ba1 0.00046 0.00046 -0.00016
Ba2 0.00040 -0.00294 0.00409
Ba3 -0.00024 0.00137 0.00303
Ba4 -0.00199 -0.00285 -0.00171

Br4 moved by 0.00267 0.00591 -0.01353
Cl1 -0.00071 0.00808 -0.00134
Cl2 0.00071 0.00076 -0.00016
Cl3 -0.00066 -0.00100 0.00165
Cl4 0.00042 -0.00194 -0.00021
Cl5 -0.00280 -0.00320 -0.00028
Cl6 -0.00043 -0.00043 -0.00205
Cl7 0.00369 0.00809 -0.00860
Cl8 0.00038 -0.00042 -0.00156
Cl9 0.00023 0.00008 -0.00100
Cl10 0.00367 -0.00397 -0.00221
Cl11 0.00141 -0.00026 -0.00092
Cl12 0.00027 0.00156 -0.00022
Br1 -0.00217 0.00342 0.00105
Br2 0.00169 0.00099 -0.00018
Br3 -0.00009 0.00141 -0.00076
Br4 -0.00735 -0.01697 0.03015
Br5 0.00001 0.00045 -0.00191
Br6 0.00185 -0.00074 0.00027
Br7 -0.00005 -0.00064 -0.00040
Br8 -0.00082 0.00118 -0.00001
Br9 -0.00149 -0.00394 -0.00391
Br10 0.00012 -0.00130 -0.00015
Br11 0.00044 0.00076 -0.00014
Br12 0.00019 0.00075 0.00013
Sr1 0.00079 0.00540 -0.00574
Sr2 -0.00090 0.00112 0.00177
Sr3 0.00037 0.00087 -0.00516
Sr4 0.00110 0.00242 0.00208
Sr5 0.00135 0.00285 -0.00280
Sr6 -0.00075 -0.00132 0.00131
Sr7 -0.00029 0.00244 0.00083
Sr8 0.00102 0.00065 0.00067
Ba1 0.00155 -0.00214 0.00299
Ba2 -0.00053 -0.00034 -0.00304
Ba3 -0.00046 -0.00041 -0.00091
Ba4 -0.00174 -0.00426 0.00074

Br5 moved by 0.01500 0.00000 0.00001
Cl1 -0.00060 0.00092 0.00043
Cl2 0.00006 0.00248 -0.00290
Cl3 -0.00067 -0.00029 -0.00040
Cl4 0.00328 0.00324 0.00335
Cl5 -0.00112 -0.00248 -0.00032
Cl6 0.01339 0.00223 0.00381
Cl7 0.00086 -0.00065 0.00022
Cl8 -0.00063 0.00003 -0.00069
Cl9 0.00025 0.00006 0.00031
Cl10 -0.00015 -0.00109 -0.00007
Cl11 0.00445 -0.00232 -0.00314
Cl12 0.00055 0.00091 -0.00084
Br1 -0.00053 0.00046 0.00097
Br2 -0.00033 -0.00018 -0.00060
Br3 0.00277 0.00120 -0.00244
Br4 0.00062 -0.00032 0.00102
Br5 -0.04070 -0.00178 -0.00393
Br6 0.00095 -0.00018 0.00029
Br7 0.00174 0.00081 -0.00001
Br8 0.00039 -0.00219 0.00137
Br9 -0.00019 -0.00147 0.00010
Br10 0.00040 -0.00180 0.00149
Br11 -0.00009 0.00090 -0.00071
Br12 0.00046 0.00085 0.00250
Sr1 -0.00116 0.00314 -0.00294
Sr2 0.00224 0.00042 0.00098
Sr3 0.00055 0.00010 -0.00129
Sr4 0.00143 0.00322 -0.00006
Sr5 -0.00075 -0.00003 0.00084
Sr6 0.00323 0.00007 -0.00072
Sr7 -0.00046 -0.00045 -0.00171
Sr8 0.00051 0.00027 0.00018
Ba1 0.00906 -0.00240 0.00359
Ba2 -0.00081 -0.00159 0.00004
Ba3 0.00236 0.00058 0.00127
Ba4 -0.00136 -0.00264 0.00000

Br5 moved by -0.01500 0.00000 -0.00001
Cl1 -0.00034 0.00089 0.00033
Cl2 0.00054 -0.00141 0.00211
Cl3 -0.00039 -0.00040 0.00060
Cl4 -0.00287 -0.00332 -0.00435
Cl5 0.00013 0.00098 0.00142
Cl6 -0.01432 -0.00334 -0.00377
Cl7 -0.00176 0.00133 -0.00004
Cl8 0.00275 0.00014 -0.00018
Cl9 0.00031 0.00055 -0.00080
Cl10 -0.00051 -0.00112 0.00027
Cl11 -0.00324 0.00166 0.00349
Cl12 0.00042 0.00094 -0.00068
Br1 -0.00053 0.00087 -0.00048
Br2 -0.00024 -0.00011 0.00001
Br3 -0.00299 0.00076 0.00035
Br4 0.00067 -0.00045 0.00067
Br5 0.04070 0.00287 0.00116
Br6 -0.00013 -0.00020 0.00123
Br7 -0.00229 -0.00148 0.00105
Br8 -0.00073 0.00366 0.00057
Br9 -0.00044 -0.00121 -0.00144
Br10 -0.00054 -0.00215 0.00117
Br11 0.00004 0.00065 -0.00030
Br12 0.00156 -0.00030 -0.00032
Sr1 0.00126 0.00389 -0.00089
Sr2 -0.00393 0.00096 0.00084
Sr3 -0.00060 -0.00033 -0.00132
Sr4 0.00024 0.00034 0.00060
Sr5 0.00033 0.00050 0.00096
Sr6 -0.00299 -0.00184 -0.00077
Sr7 -0.00052 0.00092 -0.00203
Sr8 0.00139 0.00095 0.00031
Ba1 -0.00621 0.00055 -0.00058
Ba2 0.00067 -0.00169 0.00099
Ba3 -0.00305 0.00039 0.00083
Ba4 -0.00237 -0.00446 -0.00097

Br5 moved by -0.00334 0.01462 -0.00001
Cl1 -0.00022 0.00114 0.00068
Cl2 0.00196 0.00259 -0.00454
Cl3 -0.00053 -0.00025 -0.00039
Cl4 0.00268 0.00050 0.00161
Cl5 -0.00092 0.00423 0.00339
Cl6 -0.00182 -0.00283 0.00022
Cl7 -0.00037 0.00087 -0.00032
Cl8 0.00197 0.01186 -0.00525
Cl9 -0.00001 0.00193 -0.00021
Cl10 -0.00021 -0.00127 -0.00009
Cl11 -0.00170 0.00039 0.00258
Cl12 0.00038 0.00097 -0.00075
Br1 -0.00061 0.00063 -0.00040
Br2 -0.00028 -0.00008 -0.00001
Br3 -0.00141 0.00032 -0.00043
Br4 0.00075 -0.00021 0.00085
Br5 0.00704 -0.03508 -0.00067
Br6 0.00015 0.00078 0.00081
Br7 0.00000 -0.00038 0.00036
Br8 -0.00352 0.00655 0.00015
Br9 -0.00067 -0.00139 -0.00151
Br10 0.00041 -0.00145 0.00162
Br11 0.00002 0.00079 -0.00081
Br12 0.00172 0.00118 0.00461
Sr1 0.00022 0.00400 -0.00219
Sr2 -0.00174 0.00367 0.00119
Sr3 0.00036 -0.00171 -0.00079
Sr4 0.00150 0.00269 0.00031
Sr5 -0.00060 0.00040 0.00187
Sr6 0.00078 0.00330 -0.00103
Sr7 -0.00118 -0.00223 -0.00250
Sr8 0.00100 0.00023 0.00067
Ba1 -0.00243 0.00246 0.00062
Ba2 -0.00009 -0.00196 -0.00030
Ba3 -0.00113 0.00311 0.00151
Ba4 -0.00150 -0.00573 -0.00084

Br5 moved by 0.00334 -0.01462 0.00001
Cl1 -0.00072 0.00067 0.00007
Cl2 -0.00142 -0.00154 0.00383
Cl3 -0.00054 -0.00045 0.00060
Cl4 -0.00232 -0.00067 -0.00269
Cl5 -0.00010 -0.00561 -0.00220
Cl6 0.00133 0.00180 0.00001
Cl7 -0.00056 -0.00014 0.00049
Cl8 0.00019 -0.01130 0.00419
Cl9 0.00057 -0.00133 -0.00029
Cl10 -0.00045 -0.00094 0.00029
Cl11 0.00289 -0.00099 -0.00217
Cl12 0.00058 0.00087 -0.00077
Br1 -0.00045 0.00071 0.00087
Br2 -0.00029 -0.00021 -0.00058
Br3 0.00122 0.00162 -0.00171
Br4 0.00055 -0.00056 0.00084
Br5 -0.00652 0.03585 -0.00202
Br6 0.00066 -0.00117 0.00072
Br7 -0.00059 -0.00031 0.00069
Br8 0.00330 -0.00525 0.00181
Br9 0.00003 -0.00129 0.00017
Br10 -0.00055 -0.00249 0.00103
Br11 -0.00007 0.00076 -0.00020
Br12 0.00028 -0.00064 -0.00250
Sr1 -0.00011 0.00302 -0.00166
Sr2 0.00002 -0.00230 0.00065
Sr3 -0.00040 0.00148 -0.00184
Sr4 0.00018 0.00088 0.00023
Sr5 0.00019 0.00006 -0.00007
Sr6 -0.00066 -0.00523 -0.00047
Sr7 0.00017 0.00272 -0.00125
Sr8 0.00090 0.00099 -0.00018
Ba1 0.00458 -0.00416 0.00227
Ba2 -0.00004 -0.00130 0.00135
Ba3 0.00042 -0.00216 0.00060
Ba4 -0.00224 -0.00140 -0.00011

Br5 moved by -0.00267 -0.00591 0.01353
Cl1 0.00049 0.00155 0.00172
Cl2 -0.00260 -0.00562 0.00643
Cl3 -0.00047 -0.00046 0.00216
Cl4 0.00168 0.00175 -0.00053
Cl5 -0.00062 0.00034 0.00003
Cl6 0.00050 0.00046 -0.00185
Cl7 -0.00090 0.00013 -0.00014
Cl8 0.00081 -0.00993 0.00187
Cl9 0.00048 -0.00032 -0.00065
Cl10 -0.00095 -0.00117 0.00116
Cl11 -0.00269 0.00184 0.00182
Cl12 0.00055 0.00105 -0.00001
Br1 0.00014 0.00020 0.00095
Br2 -0.00073 0.00049 0.00075
Br3 -0.00202 0.00149 -0.00043
Br4 0.00074 -0.00043 0.00135
Br5 0.00600 0.01536 -0.03201
Br6 0.00035 -0.00060 0.00047
Br7 -0.00167 -0.00100 0.00024
Br8 0.00138 -0.00140 0.00009
Br9 0.00056 -0.00176 0.00041
Br10 -0.00056 -0.00210 0.00100
Br11 -0.00027 -0.00025 0.00115
Br12 0.00226 0.00324 0.00484
Sr1 -0.00001 0.00302 -0.00282
Sr2 -0.00113 -0.00041 0.00203
Sr3 -0.00063 0.00105 -0.00255
Sr4 0.00032 0.00103 0.00387
Sr5 0.00065 0.00079 -0.00103
Sr6 -0.00076 -0.00236 0.00288
Sr7 -0.00019 0.00106 0.00006
Sr8 0.00073 0.00133 -0.00093
Ba1 0.00167 -0.00182 0.00534
Ba2 -0.00012 -0.00234 -0.00112
Ba3 -0.00114 -0.00077 0.00451
Ba4 -0.00185 -0.00345 -0.00107

Br5 moved by 0.00267 0.00591 -0.01353
Cl1 -0.00141 0.00027 -0.00096
Cl2 0.00308 0.00650 -0.00700
Cl3 -0.00061 -0.00024 -0.00198
Cl4 -0.00135 -0.00191 -0.00059
Cl5 -0.00038 -0.00184 0.00105
Cl6 -0.00097 -0.00147 0.00210
Cl7 -0.00003 0.00059 0.00030
Cl8 0.00132 0.01039 -0.00280
Cl9 0.00008 0.00093 0.00017
Cl10 0.00031 -0.00104 -0.00097
Cl11 0.00390 -0.00248 -0.00140
Cl12 0.00042 0.00079 -0.00151
Br1 -0.00118 0.00113 -0.00048
Br2 0.00015 -0.00077 -0.00133
Br3 0.00180 0.00046 -0.00172
Br4 0.00055 -0.00035 0.00033
Br5 -0.00574 -0.01472 0.02934
Br6 0.00047 0.00020 0.00104
Br7 0.00112 0.00032 0.00083
Br8 -0.00171 0.00289 0.00184
Br9 -0.00121 -0.00091 -0.00176
Br10 0.00042 -0.00184 0.00167
Br11 0.00021 0.00180 -0.00216
Br12 -0.00027 -0.00275 -0.00272
Sr1 0.00012 0.00401 -0.00105
Sr2 -0.00040 0.00197 -0.00078
Sr3 0.00056 -0.00126 -0.00004
Sr4 0.00160 0.00235 -0.00332
Sr5 -0.00105 -0.00033 0.00284
Sr6 0.00104 0.00066 -0.00439
Sr7 -0.00081 -0.00059 -0.00382
Sr8 0.00116 -0.00012 0.00140
Ba1 0.00030 0.00016 -0.00250
Ba2 -0.00002 -0.00092 0.00218
Ba3 0.00041 0.00182 -0.00191
Ba4 -0.00188 -0.00368 0.00008

Br6 moved by 0.01500 0.00000 0.00001
Cl1 -0.00030 0.00103 0.00037
Cl2 -0.00041 0.00278 0.00027
Cl3 -0.00171 -0.00016 0.00051
Cl4 0.00460 0.00458 -0.00168
Cl5 0.01259 -0.00467 0.00103
Cl6 -0.00075 -0.00096 0.00004
Cl7 0.00424 -0.00730 0.00014
Cl8 0.00224 0.00062 -0.00006
Cl9 0.00001 0.00086 -0.00448
Cl10 -0.00006 -0.00092 0.00092
Cl11 0.00077 -0.00002 0.00032
Cl12 0.00038 0.00132 -0.00109
Br1 -0.00003 0.00112 0.00008
Br2 -0.00023 -0.00055 0.00030
Br3 -0.00076 -0.00028 -0.00066
Br4 0.00265 -0.00071 -0.00047
Br5 0.00068 0.00026 -0.00142
Br6 -0.03387 0.00332 0.00626
Br7 0.00032 0.00157 0.00326
Br8 0.00247 0.00183 -0.00004
Br9 -0.00040 -0.00139 -0.00102
Br10 0.00012 -0.00246 0.00220
Br11 0.00007 0.00075 -0.00032
Br12 0.00093 0.00031 0.00078
Sr1 -0.00012 0.00363 -0.00171
Sr2 -0.00137 0.00049 0.00058
Sr3 -0.00139 -0.00182 -0.00394
Sr4 0.00468 0.00077 -0.00060
Sr5 0.00050 0.00107 0.00181
Sr6 0.00312 -0.00092 -0.00041
Sr7 0.00010 -0.00044 -0.00156
Sr8 0.00158 0.00078 0.00007
Ba1 0.00049 -0.00147 0.00091
Ba2 0.00310 -0.00050 -0.00078
Ba3 -0.00172 0.00103 0.00059
Ba4 -0.00250 -0.00356 -0.00019

Br6 moved by -0.01500 0.00000 -0.00001
Cl1 -0.00062 0.00078 0.00039
Cl2 0.00096 -0.00176 -0.00105
Cl3 0.00064 -0.00056 -0.00036
Cl4 -0.00429 -0.00483 0.00063
Cl5 -0.01325 0.00305 0.00012
Cl6 0.00020 -0.00007 0.00017
Cl7 -0.00523 0.00816 0.00002
Cl8 -0.00012 -0.00038 -0.00085
Cl9 0.00051 -0.00026 0.00402
Cl10 -0.00060 -0.00128 -0.00071
Cl11 0.00039 -0.00060 0.00010
Cl12 0.00059 0.00052 -0.00043
Br1 -0.00102 0.00021 0.00040
Br2 -0.00035 0.00026 -0.00088
Br3 0.00055 0.00225 -0.00149
Br4 -0.00139 -0.00005 0.00220
Br5 -0.00041 0.00054 -0.00137
Br6 0.03485 -0.00353 -0.00454
Br7 -0.00088 -0.00227 -0.00222
Br8 -0.00277 -0.00032 0.00195
Br9 -0.00024 -0.00129 -0.00033
Br10 -0.00026 -0.00148 0.00045
Br11 -0.00013 0.00080 -0.00069
Br12 0.00108 0.00022 0.00137
Sr1 0.00023 0.00340 -0.00214
Sr2 -0.00034 0.00088 0.00131
Sr3 0.00154 0.00167 0.00144
Sr4 -0.00263 0.00242 0.00103
Sr5 -0.00093 -0.00061 -0.00002
Sr6 -0.00277 -0.00063 -0.00108
Sr7 -0.00172 0.00090 -0.00234
Sr8 0.00031 0.00044 0.00040
Ba1 0.00150 -0.00020 0.00194
Ba2 -0.00324 -0.00278 0.00184
Ba3 0.00104 -0.00005 0.00150
Ba4 -0.00123 -0.00355 -0.00077

Br6 moved by -0.00334 0.01462 -0.00001
Cl1 0.00016 0.00116 -0.00009
Cl2 0.00154 0.00798 0.00257
Cl3 -0.00029 -0.00044 0.00305
Cl4 0.00317 0.00252 -0.00086
Cl5 -0.00660 -0.00048 0.00012
Cl6 -0.00057 0.00104 0.00009
Cl7 -0.00869 0.00988 0.00015
Cl8 0.00053 -0.00040 -0.00034
Cl9 0.00112 -0.00140 -0.00159
Cl10 -0.00031 -0.00099 0.00050
Cl11 0.00055 -0.00008 0.00007
Cl12 0.00043 0.00157 -0.00119
Br1 -0.00053 0.00108 0.00050
Br2 -0.00074 -0.00021 -0.00074
Br3 -0.00105 0.00705 -0.00297
Br4 0.00017 -0.00085 0.00148
Br5 0.00003 0.00141 -0.00139
Br6 0.01134 -0.03803 0.00093
Br7 0.00151 0.00067 0.00298
Br8 0.00082 0.00096 0.00061
Br9 -0.00037 -0.00127 -0.00018
Br10 -0.00058 -0.00201 0.00045
Br11 -0.00004 0.00090 -0.00039
Br12 0.00112 0.00028 0.00008
Sr1 0.00015 0.00348 -0.00171
Sr2 -0.00114 0.00030 0.00035
Sr3 -0.00088 0.00236 -0.00204
Sr4 -0.00120 0.00614 0.00183
Sr5 0.00046 -0.00150 -0.00071
Sr6 -0.00021 0.00004 -0.00015
Sr7 -0.00043 0.00400 -0.00240
Sr8 0.00092 0.00090 0.00029
Ba1 0.00116 -0.00349 0.00125
Ba2 0.00031 0.00234 -0.00236
Ba3 -0.00014 -0.00144 0.00151
Ba4 -0.00174 -0.00348 0.00032

Br6 moved by 0.00334 -0.01462 0.00001
Cl1 -0.00109 0.00065 0.00085
Cl2 -0.00091 -0.00675 -0.00326
Cl3 -0.00077 -0.00028 -0.00287
Cl4 -0.00284 -0.00266 -0.00021
Cl5 0.00567 -0.00098 0.00099
Cl6 0.00000 -0.00207 0.00011
Cl7 0.00751 -0.00893 0.00000
Cl8 0.00161 0.00066 -0.00055
Cl9 -0.00058 0.00199 0.00116
Cl10 -0.00034 -0.00122 -0.00031
Cl11 0.00062 -0.00053 0.00035
Cl12 0.00053 0.00028 -0.00033
Br1 -0.00052 0.00025 -0.00003
Br2 0.00016 -0.00007 0.00016
Br3 0.00088 -0.00528 0.00089
Br4 0.00113 0.00008 0.00020
Br5 0.00025 -0.00061 -0.00139
Br6 -0.01062 0.03746 0.00083
Br7 -0.00211 -0.00136 -0.00195
Br8 -0.00114 0.00051 0.00133
Br9 -0.00026 -0.00141 -0.00117
Br10 0.00043 -0.00193 0.00221
Br11 -0.00002 0.00065 -0.00061
Br12 0.00089 0.00025 0.00206
Sr1 -0.00003 0.00354 -0.00212
Sr2 -0.00058 0.00106 0.00154
Sr3 0.00086 -0.00257 -0.00056
Sr4 0.00338 -0.00307 -0.00155
Sr5 -0.00087 0.00199 0.00250
Sr6 0.00059 -0.00130 -0.00154
Sr7 -0.00060 -0.00354 -0.00137
Sr8 0.00097 0.00032 0.00019
Ba1 0.00085 0.00181 0.00161
Ba2 -0.00050 -0.00569 0.00355
Ba3 -0.00057 0.00238 0.00059
Ba4 -0.00200 -0.00363 -0.00128

Br6 moved by -0.00267 -0.00591 0.01353
Cl1 -0.00162 0.00012 0.00140
Cl2 0.00027 -0.00095 -0.00234
Cl3 -0.00043 0.00273 0.00590
Cl4 -0.00327 -0.00321 -0.00133
Cl5 -0.00007 -0.00017 -0.00144
Cl6 0.00029 -0.00093 0.00034
Cl7 0.00196 -0.00216 -0.00201
Cl8 0.00073 0.00033 -0.00028
Cl9 -0.00349 -0.00050 0.01189
Cl10 -0.00020 -0.00066 0.00086
Cl11 0.00070 -0.00042 0.00066
Cl12 0.00063 -0.00062 0.00082
Br1 -0.00048 0.00063 0.00000
Br2 0.00058 -0.00050 0.00060
Br3 0.00074 -0.00263 -0.00114
Br4 -0.00083 0.00025 0.00136
Br5 -0.00038 -0.00002 -0.00178
Br6 0.01010 0.01541 -0.03541
Br7 0.00132 0.00155 0.00217
Br8 -0.00192 0.00000 0.00090
Br9 -0.00060 -0.00109 0.00025
Br10 0.00077 -0.00229 0.00252
Br11 0.00014 0.00089 -0.00006
Br12 0.00080 -0.00008 0.00305
Sr1 0.00003 0.00348 -0.00373
Sr2 -0.00129 0.00016 -0.00102
Sr3 -0.00101 -0.00204 0.00107
Sr4 -0.00003 0.00099 0.00402
Sr5 0.00018 -0.00050 0.00142
Sr6 -0.00022 0.00054 0.00082
Sr7 -0.00100 -0.00183 0.00169
Sr8 0.00022 0.00026 -0.00217
Ba1 0.00098 0.00057 0.00277
Ba2 -0.00233 -0.00598 0.00940
Ba3 -0.00023 0.00141 0.00140
Ba4 -0.00104 -0.00273 -0.00258

Br6 moved by 0.00267 0.00591 -0.01353
Cl1 0.00066 0.00168 -0.00064
Cl2 0.00030 0.00196 0.00156
Cl3 -0.00063 -0.00336 -0.00560
Cl4 0.00359 0.00306 0.00023
Cl5 -0.00101 -0.00128 0.00253
Cl6 -0.00086 -0.00009 -0.00012
Cl7 -0.00285 0.00281 0.00219
Cl8 0.00140 -0.00008 -0.00059
Cl9 0.00418 0.00112 -0.01275
Cl10 -0.00045 -0.00154 -0.00066
Cl11 0.00047 -0.00019 -0.00023
Cl12 0.00035 0.00243 -0.00233
Br1 -0.00057 0.00070 0.00046
Br2 -0.00114 0.00022 -0.00119
Br3 -0.00093 0.00454 -0.00102
Br4 0.00210 -0.00101 0.00033
Br5 0.00066 0.00083 -0.00100
Br6 -0.00920 -0.01556 0.03664
Br7 -0.00190 -0.00224 -0.00109
Br8 0.00161 0.00149 0.00104
Br9 -0.00003 -0.00160 -0.00158
Br10 -0.00092 -0.00166 0.00013
Br11 -0.00019 0.00066 -0.00095
Br12 0.00120 0.00062 -0.00089
Sr1 0.00009 0.00354 -0.00013
Sr2 -0.00044 0.00119 0.00288
Sr3 0.00099 0.00183 -0.00363
Sr4 0.00204 0.00225 -0.00354
Sr5 -0.00060 0.00097 0.00040
Sr6 0.00060 -0.00175 -0.00254
Sr7 -0.00001 0.00230 -0.00544
Sr8 0.00169 0.00098 0.00264
Ba1 0.00101 -0.00224 0.00008
Ba2 0.00195 0.00225 -0.00754
Ba3 -0.00047 -0.00045 0.00073
Ba4 -0.00272 -0.00438 0.00160

Br7 moved by 0.01500 0.00000 0.00001
Cl1 -0.00064 0.00122 0.00012
Cl2 0.00046 0.00085 -0.00029
Cl3 -0.00024 -0.00019 0.00094
Cl4 0.00018 0.00051 -0.00428
Cl5 0.00064 -0.00024 0.00098
Cl6 0.00304 -0.00644 0.00044
Cl7 -0.00106 0.00000 -0.00002
Cl8 0.01334 -0.00339 -0.00029
Cl9 0.00535 0.00610 -0.00129
Cl10 -0.00179 -0.00091 0.00037
Cl11 -0.00008 0.00171 0.00075
Cl12 0.00071 0.00107 -0.00086
Br1 -0.00061 0.00072 0.00001
Br2 -0.00021 -0.00018 -0.00012
Br3 0.00000 0.00052 -0.00031
Br4 0.00054 -0.00043 0.00054
Br5 0.00215 0.00115 -0.00220
Br6 0.00100 0.00180 0.00354
Br7 -0.03417 0.00011 0.00420
Br8 0.00040 0.00060 0.00098
Br9 0.00233 -0.00186 -0.00241
Br10 -0.00077 -0.00368 0.00175
Br11 0.00019 0.00031 0.00026
Br12 0.00149 0.00077 0.00086
Sr1 0.00079 0.00445 -0.00109
Sr2 -0.00175 -0.00073 -0.00137
Sr3 -0.00050 -0.00032 -0.00168
Sr4 0.00257 0.00105 0.00096
Sr5 -0.00043 0.00032 0.00122
Sr6 -0.00014 -0.00143 -0.00130
Sr7 0.00282 -0.00003 -0.00225
Sr8 0.00441 0.00132 -0.00037
Ba1 0.00380 -0.00069 0.00150
Ba2 0.00054 -0.00149 0.00038
Ba3 -0.00096 0.00048 0.00120
Ba4 -0.00341 -0.00302 -0.00086

Br7 moved by -0.01500 0.00000 -0.00001
Cl1 -0.00029 0.00059 0.00064
Cl2 0.00011 0.00021 -0.00048
Cl3 -0.00083 -0.00051 -0.00075
Cl4 0.00021 -0.00064 0.00320
Cl5 -0.00163 -0.00122 0.00015
Cl6 -0.00355 0.00531 -0.00022
Cl7 0.00013 0.00071 0.00018
Cl8 -0.01153 0.00378 -0.00063
Cl9 -0.00473 -0.00538 0.00078
Cl10 0.00114 -0.00127 -0.00010
Cl11 0.00126 -0.00229 -0.00031
Cl12 0.00025 0.00077 -0.00065
Br1 -0.00045 0.00061 0.00046
Br2 -0.00036 -0.00010 -0.00046
Br3 -0.00021 0.00142 -0.00183
Br4 0.00075 -0.00034 0.00115
Br5 -0.00188 -0.00038 -0.00057
Br6 -0.00020 -0.00219 -0.00201
Br7 0.03343 -0.00104 -0.00332
Br8 -0.00072 0.00088 0.00095
Br9 -0.00293 -0.00083 0.00102
Br10 0.00063 -0.00030 0.00091
Br11 -0.00024 0.00125 -0.00127
Br12 0.00051 -0.00024 0.00129
Sr1 -0.00066 0.00258 -0.00276
Sr2 -0.00021 0.00199 0.00311
Sr3 0.00045 0.00009 -0.00094
Sr4 0.00002 0.00231 -0.00021
Sr5 0.00002 0.00014 0.00059
Sr6 0.00051 -0.00013 -0.00019
Sr7 -0.00393 0.00063 -0.00135
Sr8 -0.00250 -0.00007 0.00081
Ba1 -0.00180 -0.00097 0.00135
Ba2 -0.00067 -0.00177 0.00068
Ba3 0.00026 0.00048 0.00089
Ba4 -0.00035 -0.00411 -0.00010

Br7 moved by -0.00334 0.01462 -0.00001
Cl1 -0.00050 0.00147 -0.00012
Cl2 0.00026 0.00076 -0.00051
Cl3 -0.00053 -0.00026 0.00046
Cl4 0.00087 -0.00151 -0.00153
Cl5 -0.00101 -0.00123 0.00064
Cl6 -0.00570 0.00651 -0.00013
Cl7 -0.00084 0.00196 0.00021
Cl8 -0.00476 0.00035 -0.00073
Cl9 0.00404 0.00348 -0.00058
Cl10 0.00004 -0.00108 0.00377
Cl11 0.00156 0.00604 0.00257
Cl12 0.00095 0.00102 -0.00121
Br1 -0.00037 0.00069 -0.00076
Br2 -0.00031 0.00000 -0.00020
Br3 -0.00055 0.00092 -0.00183
Br4 0.00059 -0.00032 0.00124
Br5 0.00081 0.00045 -0.00161
Br6 0.00215 0.00080 0.00320
Br7 0.00787 -0.03821 0.00032
Br8 -0.00006 0.00182 0.00113
Br9 -0.00100 -0.00173 0.00004
Br10 -0.00136 0.00571 -0.00053
Br11 -0.00055 0.00076 -0.00116
Br12 0.00100 0.00069 0.00127
Sr1 0.00072 0.00167 -0.00326
Sr2 -0.00138 0.00331 0.00042
Sr3 -0.00034 -0.00053 -0.00189
Sr4 0.00104 0.00522 -0.00029
Sr5 -0.00002 0.00023 0.00109
Sr6 0.00025 -0.00322 -0.00106
Sr7 -0.00258 0.00438 -0.00058
Sr8 0.00078 0.00392 -0.00127
Ba1 0.00092 0.00208 0.00041
Ba2 -0.00013 -0.00138 0.00060
Ba3 -0.00028 0.00057 0.00183
Ba4 -0.00161 -0.00533 0.00004

Br7 moved by 0.00334 -0.01462 0.00001
Cl1 -0.00043 0.00033 0.00088
Cl2 0.00031 0.00030 -0.00026
Cl3 -0.00054 -0.00044 -0.00025
Cl4 -0.00050 0.00139 0.00041
Cl5 -0.00001 -0.00025 0.00046
Cl6 0.00531 -0.00770 0.00037
Cl7 -0.00008 -0.00125 -0.00004
Cl8 0.00682 -0.00011 -0.00016
Cl9 -0.00344 -0.00287 0.00008
Cl10 -0.00070 -0.00109 -0.00355
Cl11 -0.00045 -0.00680 -0.00221
Cl12 0.00002 0.00082 -0.00031
Br1 -0.00068 0.00064 0.00124
Br2 -0.00027 -0.00028 -0.00039
Br3 0.00035 0.00103 -0.00031
Br4 0.00070 -0.00045 0.00045
Br5 -0.00053 0.00035 -0.00118
Br6 -0.00132 -0.00120 -0.00166
Br7 -0.00828 0.03757 0.00046
Br8 -0.00027 -0.00035 0.00080
Br9 0.00036 -0.00095 -0.00137
Br10 0.00117 -0.00943 0.00312
Br11 0.00050 0.00078 0.00015
Br12 0.00101 -0.00015 0.00087
Sr1 -0.00061 0.00534 -0.00057
Sr2 -0.00037 -0.00196 0.00145
Sr3 0.00029 0.00031 -0.00074
Sr4 0.00093 -0.00186 0.00089
Sr5 -0.00040 0.00024 0.00070
Sr6 0.00010 0.00166 -0.00043
Sr7 0.00136 -0.00366 -0.00290
Sr8 0.00116 -0.00261 0.00159
Ba1 0.00104 -0.00409 0.00268
Ba2 -0.00001 -0.00189 0.00045
Ba3 -0.00042 0.00039 0.00027
Ba4 -0.00212 -0.00176 -0.00100

Br7 moved by -0.00267 -0.00591 0.01353
Cl1 -0.00031 -0.00041 0.00174
Cl2 0.00042 0.00045 0.00012
Cl3 -0.00040 0.00008 0.00085
Cl4 -0.00317 -0.00090 0.00958
Cl5 -0.00081 -0.00054 0.00075
Cl6 0.00138 -0.00256 -0.00148
Cl7 0.00032 -0.00017 0.00030
Cl8 0.00119 0.00072 -0.00233
Cl9 -0.00381 -0.00360 -0.00114
Cl10 -0.00019 0.00306 0.00819
Cl11 0.00064 -0.00141 -0.00149
Cl12 -0.00037 0.00032 0.00014
Br1 -0.00077 0.00028 0.00211
Br2 -0.00007 0.00002 0.00011
Br3 0.00060 0.00074 0.00002
Br4 0.00034 -0.00012 0.00174
Br5 -0.00116 -0.00009 -0.00159
Br6 0.00201 0.00171 0.00239
Br7 0.00885 0.01545 -0.03445
Br8 -0.00089 0.00007 0.00045
Br9 -0.00215 -0.00067 0.00001
Br10 0.00096 -0.00625 0.00106
Br11 0.00093 0.00030 0.00066
Br12 0.00104 0.00022 0.00091
Sr1 0.00047 0.00270 -0.00144
Sr2 -0.00158 -0.00111 0.00364
Sr3 -0.00046 -0.00059 -0.00348
Sr4 0.00058 -0.00025 0.00383
Sr5 -0.00034 0.00026 -0.00096
Sr6 0.00019 0.00049 0.00067
Sr7 -0.00142 -0.00066 0.00168
Sr8 -0.00022 -0.00147 0.00530
Ba1 0.00020 -0.00264 0.00506
Ba2 -0.00073 -0.00199 -0.00183
Ba3 0.00049 0.00126 -0.00099
Ba4 -0.00175 -0.00270 -0.00011

Br7 moved by 0.00267 0.00591 -0.01353
Cl1 -0.00062 0.00224 -0.00099
Cl2 0.00014 0.00061 -0.00089
Cl3 -0.00067 -0.00078 -0.00065
Cl4 0.00342 0.00075 -0.01037
Cl5 -0.00020 -0.00094 0.00034
Cl6 -0.00195 0.00158 0.00168
Cl7 -0.00123 0.00087 -0.00013
Cl8 0.00101 -0.00049 0.00144
Cl9 0.00441 0.00422 0.00068
Cl10 -0.00047 -0.00536 -0.00814
Cl11 0.00053 0.00084 0.00192
Cl12 0.00136 0.00153 -0.00166
Br1 -0.00029 0.00105 -0.00165
Br2 -0.00050 -0.00030 -0.00070
Br3 -0.00079 0.00121 -0.00216
Br4 0.00095 -0.00065 -0.00006
Br5 0.00142 0.00089 -0.00120
Br6 -0.00120 -0.00210 -0.00089
Br7 -0.00952 -0.01627 0.03582
Br8 0.00056 0.00140 0.00148
Br9 0.00154 -0.00202 -0.00136
Br10 -0.00112 0.00234 0.00162
Br11 -0.00100 0.00125 -0.00167
Br12 0.00097 0.00031 0.00124
Sr1 -0.00035 0.00432 -0.00243
Sr2 -0.00016 0.00246 -0.00180
Sr3 0.00042 0.00038 0.00088
Sr4 0.00137 0.00359 -0.00326
Sr5 -0.00008 0.00021 0.00277
Sr6 0.00017 -0.00206 -0.00215
Sr7 0.00036 0.00123 -0.00534
Sr8 0.00235 0.00313 -0.00558
Ba1 0.00175 0.00055 -0.00193
Ba2 0.00058 -0.00129 0.00289
Ba3 -0.00117 -0.00030 0.00311
Ba4 -0.00200 -0.00441 -0.00087

Br8 moved by 0.01500 0.00000 0.00001
Cl1 -0.00036 0.00093 0.00026
Cl2 0.00508 -0.00215 -0.00489
Cl3 -0.00039 -0.00030 -0.00010
Cl4 0.00002 -0.00012 0.00022
Cl5 -0.00230 -0.00118 0.00042
Cl6 0.00092 -0.00116 0.00012
Cl7 0.00906 0.00240 0.00248
Cl8 0.00042 -0.00179 -0.00140
Cl9 0.00410 0.00424 0.00451
Cl10 -0.00046 -0.00107 -0.00032
Cl11 0.00039 0.00112 -0.00163
Cl12 0.00030 0.00091 -0.00067
Br1 -0.00103 0.00109 0.00141
Br2 -0.00035 -0.00004 -0.00047
Br3 0.00049 0.00109 -0.00077
Br4 0.00077 -0.00050 0.00154
Br5 0.00070 -0.00296 -0.00104
Br6 0.00301 0.00139 0.00003
Br7 0.00027 -0.00011 -0.00007
Br8 -0.03347 -0.00599 0.00143
Br9 -0.00035 -0.00125 -0.00054
Br10 0.00260 -0.00198 -0.00018
Br11 -0.00013 0.00072 -0.00084
Br12 0.00116 -0.00003 0.00195
Sr1 -0.00051 0.00323 -0.00188
Sr2 -0.00026 0.00098 0.00097
Sr3 0.00304 -0.00042 -0.00129
Sr4 0.00098 0.00085 0.00043
Sr5 -0.00152 -0.00014 0.00008
Sr6 0.00129 -0.00089 -0.00011
Sr7 -0.00064 0.00242 -0.00233
Sr8 0.00004 0.00063 -0.00029
Ba1 0.00640 0.00413 0.00175
Ba2 -0.00054 -0.00205 0.00042
Ba3 0.00023 0.00153 0.00154
Ba4 0.00104 -0.00354 -0.00074

Br8 moved by -0.01500 0.00000 -0.00001
Cl1 -0.00057 0.00088 0.00050
Cl2 -0.00457 0.00327 0.00422
Cl3 -0.00067 -0.00039 0.00030
Cl4 0.00034 -0.00003 -0.00128
Cl5 0.00130 -0.00021 0.00066
Cl6 -0.00149 0.00016 0.00008
Cl7 -0.00976 -0.00164 -0.00222
Cl8 0.00170 0.00207 0.00052
Cl9 -0.00359 -0.00371 -0.00509
Cl10 -0.00019 -0.00114 0.00051
Cl11 0.00075 -0.00174 0.00206
Cl12 0.00067 0.00093 -0.00085
Br1 -0.00004 0.00023 -0.00096
Br2 -0.00022 -0.00025 -0.00011
Br3 -0.00069 0.00086 -0.00137
Br4 0.00051 -0.00027 0.00015
Br5 -0.00041 0.00378 -0.00175
Br6 -0.00223 -0.00182 0.00151
Br7 -0.00085 -0.00058 0.00112
Br8 0.03341 0.00716 0.00049
Br9 -0.00028 -0.00143 -0.00081
Br10 -0.00272 -0.00198 0.00280
Br11 0.00007 0.00083 -0.00016
Br12 0.00086 0.00057 0.00019
Sr1 0.00063 0.00379 -0.00196
Sr2 -0.00146 0.00039 0.00090
Sr3 -0.00311 0.00019 -0.00128
Sr4 0.00094 0.00249 0.00013
Sr5 0.00112 0.00060 0.00170
Sr6 -0.00160 -0.00054 -0.00148
Sr7 -0.00011 -0.00214 -0.00139
Sr8 0.00185 0.00060 0.00079
Ba1 -0.00429 -0.00554 0.00112
Ba2 0.00040 -0.00122 0.00062
Ba3 -0.00093 -0.00059 0.00056
Ba4 -0.00478 -0.00358 -0.00023

Br8 moved by -0.00334 0.01462 -0.00001
Cl1 -0.00056 0.00094 0.00045
Cl2 -0.00284 0.00152 0.00280
Cl3 -0.00038 -0.00050 -0.00005
Cl4 -0.00020 0.00163 -0.00044
Cl5 0.00020 0.01113 -0.00451
Cl6 -0.00007 -0.00027 -0.00042
Cl7 -0.00218 -0.00159 -0.00009
Cl8 0.00044 0.00538 0.00249
Cl9 0.00271 0.00085 0.00192
Cl10 -0.00034 -0.00105 -0.00029
Cl11 0.00186 0.00096 -0.00279
Cl12 0.00073 0.00117 -0.00044
Br1 -0.00006 0.00118 0.00262
Br2 -0.00025 -0.00014 -0.00055
Br3 0.00058 0.00152 -0.00061
Br4 0.00033 -0.00039 0.00014
Br5 -0.00288 0.00648 -0.00207
Br6 0.00088 -0.00008 0.00053
Br7 -0.00055 0.00066 0.00036
Br8 0.00070 -0.03957 -0.00010
Br9 -0.00022 -0.00116 -0.00067
Br10 -0.00119 -0.00251 0.00199
Br11 -0.00003 0.00085 -0.00020
Br12 0.00088 0.00027 0.00035
Sr1 -0.00020 0.00370 -0.00104
Sr2 -0.00054 -0.00084 0.00140
Sr3 -0.00091 0.00264 -0.00121
Sr4 0.00025 -0.00078 -0.00024
Sr5 0.00009 0.00074 0.00065
Sr6 -0.00062 0.00211 -0.00113
Sr7 0.00089 0.00019 -0.00163
Sr8 0.00092 0.00023 -0.00048
Ba1 0.00546 0.00938 0.00150
Ba2 -0.00004 -0.00203 0.00089
Ba3 -0.00007 -0.00158 0.00062
Ba4 -0.00277 -0.00103 0.00024

Br8 moved by 0.00334 -0.01462 0.00001
Cl1 -0.00036 0.00087 0.00031
Cl2 0.00338 -0.00047 -0.00354
Cl3 -0.00069 -0.00020 0.00024
Cl4 0.00056 -0.00177 -0.00063
Cl5 -0.00123 -0.01291 0.00580
Cl6 -0.00047 -0.00076 0.00063
Cl7 0.00123 0.00230 0.00025
Cl8 0.00172 -0.00524 -0.00347
Cl9 -0.00215 -0.00022 -0.00240
Cl10 -0.00031 -0.00116 0.00048
Cl11 -0.00067 -0.00157 0.00317
Cl12 0.00024 0.00068 -0.00107
Br1 -0.00099 0.00015 -0.00214
Br2 -0.00033 -0.00014 -0.00004
Br3 -0.00077 0.00042 -0.00153
Br4 0.00097 -0.00038 0.00155
Br5 0.00307 -0.00551 -0.00074
Br6 -0.00005 -0.00030 0.00099
Br7 -0.00002 -0.00134 0.00068
Br8 -0.00136 0.04093 0.00190
Br9 -0.00042 -0.00152 -0.00067
Br10 0.00105 -0.00143 0.00066
Br11 -0.00003 0.00070 -0.00080
Br12 0.00113 0.00026 0.00180
Sr1 0.00032 0.00333 -0.00281
Sr2 -0.00119 0.00222 0.00049
Sr3 0.00087 -0.00287 -0.00137
Sr4 0.00171 0.00410 0.00082
Sr5 -0.00051 -0.00027 0.00115
Sr6 0.00082 -0.00364 -0.00039
Sr7 -0.00167 0.00010 -0.00209
Sr8 0.00096 0.00098 0.00096
Ba1 -0.00313 -0.01058 0.00138
Ba2 -0.00010 -0.00125 0.00016
Ba3 -0.00063 0.00256 0.00146
Ba4 -0.00096 -0.00607 -0.00122

Br8 moved by -0.00267 -0.00591 0.01353
Cl1 -0.00039 0.00107 0.00115
Cl2 -0.00369 0.00321 0.00195
Cl3 -0.00125 -0.00040 0.00122
Cl4 0.00051 -0.00083 -0.00100
Cl5 -0.00061 -0.01170 0.00330
Cl6 -0.00061 -0.00072 -0.00011
Cl7 0.00023 0.00112 -0.00129
Cl8 0.00089 0.00136 -0.00093
Cl9 0.00210 0.00245 0.00020
Cl10 -0.00025 -0.00114 0.00200
Cl11 -0.00178 -0.00495 0.00495
Cl12 0.00151 0.00167 0.00060
Br1 0.00056 0.00313 0.00318
Br2 -0.00056 -0.00120 0.00132
Br3 -0.00076 0.00086 -0.00150
Br4 0.00147 -0.00083 0.00186
Br5 0.00156 -0.00181 -0.00232
Br6 -0.00139 -0.00121 0.00056
Br7 -0.00032 -0.00065 0.00031
Br8 0.00883 0.01803 -0.03084
Br9 -0.00023 -0.00136 -0.00016
Br10 -0.00177 -0.00147 0.00176
Br11 -0.00052 0.00141 0.00058
Br12 0.00175 -0.00032 0.00204
Sr1 0.00073 0.00408 -0.00375
Sr2 -0.00130 0.00174 -0.00030
Sr3 -0.00044 -0.00131 0.00088
Sr4 0.00124 0.00243 0.00226
Sr5 -0.00015 -0.00030 -0.00016
Sr6 0.00001 -0.00174 0.00341
Sr7 -0.00119 -0.00012 0.00166
Sr8 0.00082 -0.00011 -0.00142
Ba1 -0.00160 -0.00538 0.00480
Ba2 -0.00023 -0.00089 -0.00078
Ba3 -0.00041 0.00050 0.00040
Ba4 -0.00276 -0.00462 0.00414

Br8 moved by 0.00267 0.00591 -0.01353
Cl1 -0.00054 0.00074 -0.00039
Cl2 0.00422 -0.00212 -0.00271
Cl3 0.00016 -0.00029 -0.00102
Cl4 -0.00015 0.00069 -0.00009
Cl5 -0.00039 0.01000 -0.00215
Cl6 0.00006 -0.00031 0.00033
Cl7 -0.00120 -0.00041 0.00143
Cl8 0.00124 -0.00108 0.00007
Cl9 -0.00152 -0.00183 -0.00064
Cl10 -0.00039 -0.00105 -0.00179
Cl11 0.00301 0.00447 -0.00466
Cl12 -0.00055 0.00016 -0.00212
Br1 -0.00160 -0.00177 -0.00269
Br2 -0.00001 0.00091 -0.00191
Br3 0.00055 0.00108 -0.00065
Br4 -0.00016 0.00006 -0.00017
Br5 -0.00128 0.00260 -0.00046
Br6 0.00218 0.00081 0.00095
Br7 -0.00026 -0.00003 0.00076
Br8 -0.00912 -0.01632 0.03262
Br9 -0.00041 -0.00132 -0.00118
Br10 0.00164 -0.00248 0.00090
Br11 0.00047 0.00013 -0.00159
Br12 0.00025 0.00085 0.00011
Sr1 -0.00064 0.00295 -0.00011
Sr2 -0.00041 -0.00038 0.00215
Sr3 0.00022 0.00090 -0.00284
Sr4 0.00070 0.00091 -0.00169
Sr5 -0.00026 0.00077 0.00197
Sr6 0.00033 0.00018 -0.00490
Sr7 0.00023 0.00055 -0.00539
Sr8 0.00107 0.00132 0.00188
Ba1 0.00366 0.00384 -0.00191
Ba2 0.00010 -0.00237 0.00183
Ba3 -0.00030 0.00047 0.00172
Ba4 -0.00093 -0.00260 -0.00568

Br9 moved by 0.01500 0.00000 0.00001
Cl1 -0.00056 0.00082 0.00096
Cl2 0.00042 0.00056 -0.00059
Cl3 0.00429 -0.00304 -0.00450
Cl4 0.00028 -0.00004 -0.00064
Cl5 -0.00063 -0.00068 0.00077
Cl6 -0.00048 0.00200 -0.00298
Cl7 -0.00060 0.00039 -0.00036
Cl8 0.00532 0.00422 0.00466
Cl9 -0.00035 -0.00179 -0.00132
Cl10 0.01073 0.00100 0.00312
Cl11 0.00196 -0.00099 0.00019
Cl12 -0.00126 0.00037 -0.00081
Br1 -0.00037 0.00051 0.00092
Br2 0.00020 -0.00001 -0.00009
Br3 -0.00019 0.00102 -0.00125
Br4 0.00018 0.00016 0.00231
Br5 0.00026 0.00007 -0.00052
Br6 0.00033 -0.00027 0.00039
Br7 0.00233 -0.00044 -0.00102
Br8 -0.00020 0.00084 0.00110
Br9 -0.03511 -0.00586 -0.00057
Br10 0.00043 -0.00190 0.00093
Br11 0.00264 0.00231 -0.00123
Br12 0.00152 -0.00326 0.00150
Sr1 0.00418 0.00564 -0.00183
Sr2 0.00108 0.00072 0.00178
Sr3 -0.00139 -0.00053 -0.00220
Sr4 0.00389 0.00177 0.00062
Sr5 0.00297 0.00005 0.00087
Sr6 0.00081 -0.00057 -0.00072
Sr7 -0.00145 0.00020 -0.00249
Sr8 0.00055 0.00301 -0.00018
Ba1 0.00032 -0.00112 0.00154
Ba2 0.00052 -0.00063 0.00106
Ba3 -0.00079 0.00011 0.00099
Ba4 -0.00183 -0.00462 -0.00041

Br9 moved by -0.01500 0.00000 -0.00001
Cl1 -0.00036 0.00101 -0.00021
Cl2 0.00014 0.00050 -0.00018
Cl3 -0.00530 0.00230 0.00459
Cl4 0.00008 -0.00009 -0.00043
Cl5 -0.00038 -0.00080 0.00034
Cl6 -0.00004 -0.00301 0.00317
Cl7 -0.00032 0.00033 0.00053
Cl8 -0.00313 -0.00390 -0.00546
Cl9 0.00093 0.00236 0.00082
Cl10 -0.01166 -0.00327 -0.00304
Cl11 -0.00077 0.00035 0.00024
Cl12 0.00223 0.00139 -0.00067
Br1 -0.00068 0.00082 -0.00046
Br2 -0.00077 -0.00027 -0.00050
Br3 -0.00001 0.00092 -0.00089
Br4 0.00113 -0.00092 -0.00059
Br5 0.00001 0.00073 -0.00226
Br6 0.00049 -0.00012 0.00112
Br7 -0.00293 -0.00024 0.00212
Br8 -0.00013 0.00064 0.00083
Br9 0.03426 0.00348 -0.00076
Br10 -0.00057 -0.00204 0.00174
Br11 -0.00266 -0.00072 0.00020
Br12 0.00046 0.00377 0.00065
Sr1 -0.00420 0.00114 -0.00203
Sr2 -0.00213 0.00051 0.00021
Sr3 0.00132 0.00031 -0.00039
Sr4 -0.00194 0.00158 -0.00003
Sr5 -0.00336 0.00042 0.00089
Sr6 -0.00046 -0.00100 -0.00076
Sr7 0.00046 0.00026 -0.00127
Sr8 0.00110 -0.00161 0.00063
Ba1 0.00166 -0.00054 0.00131
Ba2 -0.00065 -0.00263 -0.00002
Ba3 0.00009 0.00084 0.00112
Ba4 -0.00189 -0.00249 -0.00055

Br9 moved by -0.00334 0.01462 -0.00001
Cl1 -0.00077 0.00260 0.00050
Cl2 0.00041 0.00038 -0.00053
Cl3 -0.00359 0.00066 0.00326
Cl4 0.00010 -0.00003 -0.00046
Cl5 -0.00029 -0.00053 0.00087
Cl6 0.00173 0.00216 -0.00475
Cl7 -0.00047 0.00041 -0.00028
Cl8 0.00365 0.00058 0.00182
Cl9 -0.00067 0.00655 0.00336
Cl10 -0.00183 -0.00313 -0.00006
Cl11 0.00075 0.00004 -0.00020
Cl12 0.00101 0.01201 -0.00591
Br1 -0.00083 0.00062 -0.00050
Br2 0.00009 0.00033 -0.00006
Br3 -0.00004 0.00099 -0.00144
Br4 0.00131 0.00029 0.00379
Br5 -0.00002 0.00040 -0.00211
Br6 0.00038 -0.00012 0.00113
Br7 -0.00138 -0.00083 0.00129
Br8 -0.00007 0.00092 0.00102
Br9 0.00299 -0.03983 0.00037
Br10 -0.00027 -0.00114 0.00133
Br11 0.00047 0.00086 -0.00074
Br12 -0.00231 0.00698 0.00012
Sr1 0.00197 0.00997 -0.00195
Sr2 -0.00167 0.00356 0.00063
Sr3 0.00021 0.00037 -0.00159
Sr4 0.00014 0.00415 -0.00015
Sr5 -0.00105 0.00320 0.00100
Sr6 0.00055 -0.00255 -0.00025
Sr7 -0.00047 -0.00017 -0.00272
Sr8 0.00215 0.00087 0.00044
Ba1 0.00063 -0.00062 0.00231
Ba2 0.00026 -0.00375 0.00003
Ba3 -0.00033 0.00009 0.00148
Ba4 -0.00271 -0.00630 -0.00107

Br9 moved by 0.00334 -0.01462 0.00001
Cl1 -0.00016 -0.00079 0.00025
Cl2 0.00016 0.00068 -0.00023
Cl3 0.00256 -0.00134 -0.00308
Cl4 0.00026 -0.00010 -0.00062
Cl5 -0.00072 -0.00095 0.00023
Cl6 -0.00231 -0.00321 0.00502
Cl7 -0.00045 0.00030 0.00045
Cl8 -0.00153 -0.00037 -0.00272
Cl9 0.00120 -0.00582 -0.00374
Cl10 0.00122 0.00092 0.00027
Cl11 0.00041 -0.00064 0.00063
Cl12 -0.00003 -0.00990 0.00422
Br1 -0.00022 0.00071 0.00097
Br2 -0.00067 -0.00061 -0.00053
Br3 -0.00016 0.00096 -0.00070
Br4 -0.00002 -0.00105 -0.00213
Br5 0.00029 0.00041 -0.00068
Br6 0.00044 -0.00027 0.00038
Br7 0.00080 0.00014 -0.00023
Br8 -0.00026 0.00056 0.00092
Br9 -0.00332 0.03729 -0.00167
Br10 0.00013 -0.00280 0.00133
Br11 -0.00054 0.00067 -0.00027
Br12 0.00442 -0.00665 0.00205
Sr1 -0.00215 -0.00337 -0.00192
Sr2 0.00010 -0.00224 0.00128
Sr3 -0.00025 -0.00059 -0.00103
Sr4 0.00179 -0.00080 0.00075
Sr5 0.00063 -0.00274 0.00077
Sr6 -0.00019 0.00097 -0.00125
Sr7 -0.00051 0.00064 -0.00102
Sr8 -0.00047 0.00053 0.00002
Ba1 0.00136 -0.00105 0.00054
Ba2 -0.00039 0.00047 0.00103
Ba3 -0.00036 0.00087 0.00063
Ba4 -0.00104 -0.00079 0.00009

Br9 moved by -0.00267 -0.00591 0.01353
Cl1 -0.00022 0.00024 -0.00010
Cl2 -0.00042 0.00045 0.00077
Cl3 -0.00453 0.00225 0.00237
Cl4 0.00024 0.00018 0.00027
Cl5 0.00024 -0.00013 0.00174
Cl6 -0.00394 -0.00861 0.00849
Cl7 -0.00038 0.00032 0.00212
Cl8 0.00336 0.00259 0.00026
Cl9 0.00005 0.00198 -0.00058
Cl10 0.00017 -0.00034 -0.00151
Cl11 0.00019 -0.00048 -0.00002
Cl12 0.00052 -0.00884 0.00185
Br1 0.00028 0.00022 0.00120
Br2 -0.00072 -0.00011 -0.00063
Br3 -0.00029 0.00027 0.00043
Br4 0.00192 0.00221 0.00410
Br5 0.00087 -0.00013 -0.00039
Br6 0.00013 0.00018 0.00173
Br7 -0.00211 0.00018 0.00115
Br8 -0.00007 0.00067 0.00145
Br9 0.00778 0.01642 -0.03061
Br10 -0.00017 -0.00228 0.00109
Br11 -0.00175 -0.00015 -0.00075
Br12 0.00253 -0.00218 0.00020
Sr1 -0.00164 0.00065 0.00177
Sr2 -0.00110 -0.00025 0.00502
Sr3 0.00000 -0.00053 -0.00229
Sr4 0.00063 -0.00031 -0.00060
Sr5 -0.00055 -0.00105 0.00273
Sr6 -0.00042 0.00051 -0.00215
Sr7 -0.00062 -0.00050 -0.00366
Sr8 0.00034 0.00017 0.00378
Ba1 0.00191 -0.00027 -0.00060
Ba2 -0.00012 -0.00168 0.00000
Ba3 -0.00049 0.00111 -0.00022
Ba4 -0.00161 -0.00273 0.00159

Br9 moved by 0.00267 0.00591 -0.01353
Cl1 -0.00071 0.00158 0.00087
Cl2 0.00101 0.00061 -0.00154
Cl3 0.00350 -0.00298 -0.00217
Cl4 0.00012 -0.00031 -0.00135
Cl5 -0.00124 -0.00134 -0.00064
Cl6 0.00327 0.00735 -0.00804
Cl7 -0.00055 0.00037 -0.00197
Cl8 -0.00125 -0.00236 -0.00119
Cl9 0.00051 -0.00142 0.00007
Cl10 -0.00076 -0.00186 0.00174
Cl11 0.00098 -0.00013 0.00043
Cl12 0.00044 0.01089 -0.00342
Br1 -0.00134 0.00112 -0.00074
Br2 0.00015 -0.00017 0.00005
Br3 0.00009 0.00168 -0.00257
Br4 -0.00064 -0.00301 -0.00243
Br5 -0.00058 0.00093 -0.00240
Br6 0.00068 -0.00057 -0.00021
Br7 0.00151 -0.00086 -0.00009
Br8 -0.00026 0.00081 0.00048
Br9 -0.00843 -0.01914 0.02952
Br10 0.00003 -0.00167 0.00156
Br11 0.00173 0.00171 -0.00025
Br12 -0.00053 0.00272 0.00194
Sr1 0.00167 0.00625 -0.00566
Sr2 -0.00062 0.00161 -0.00314
Sr3 -0.00005 0.00031 -0.00035
Sr4 0.00128 0.00371 0.00155
Sr5 0.00030 0.00171 -0.00160
Sr6 0.00076 -0.00207 0.00069
Sr7 -0.00036 0.00098 -0.00006
Sr8 0.00153 0.00108 -0.00332
Ba1 0.00010 -0.00140 0.00346
Ba2 -0.00002 -0.00160 0.00103
Ba3 -0.00021 -0.00016 0.00232
Ba4 -0.00213 -0.00438 -0.00257

Br10 moved by 0.01500 0.00000 0.00001
Cl1 -0.00070 0.00147 -0.00373
Cl2 0.00057 0.00070 0.00057
Cl3 -0.00036 -0.00006 0.00018
Cl4 0.00002 0.00033 -0.00087
Cl5 -0.00023 -0.00056 0.00045
Cl6 -0.00081 0.00174 0.00063
Cl7 -0.00204 0.00049 0.00032
Cl8 0.00459 0.00387 -0.00111
Cl9 0.01316 -0.00406 -0.00007
Cl10 -0.00080 -0.00152 0.00006
Cl11 0.00356 -0.00528 0.00068
Cl12 0.00176 0.00163 0.00006
Br1 -0.00057 0.00064 -0.00001
Br2 -0.00031 -0.00052 0.00033
Br3 -0.00007 0.00092 -0.00086
Br4 0.00055 -0.00033 0.00064
Br5 0.00061 0.00100 -0.00158
Br6 0.00059 -0.00067 0.00153
Br7 -0.00099 -0.00178 0.00090
Br8 0.00248 0.00020 -0.00062
Br9 0.00018 -0.00143 -0.00073
Br10 -0.04076 -0.00075 0.00096
Br11 0.00033 0.00218 0.00156
Br12 0.00359 0.00099 0.00010
Sr1 0.00261 0.00303 -0.00132
Sr2 -0.00129 0.00004 0.00052
Sr3 -0.00031 -0.00003 -0.00107
Sr4 -0.00037 0.00217 -0.00015
Sr5 -0.00055 -0.00005 0.00048
Sr6 0.00155 -0.00093 -0.00130
Sr7 0.00306 0.00096 -0.00250
Sr8 0.00398 0.00044 0.00008
Ba1 0.00167 0.00022 0.00228
Ba2 -0.00061 -0.00150 0.00062
Ba3 0.00015 0.00056 0.00087
Ba4 0.00576 -0.00408 0.00210

Br10 moved by -0.01500 0.00000 -0.00001
Cl1 -0.00027 0.00033 0.00451
Cl2 -0.00001 0.00037 -0.00132
Cl3 -0.00071 -0.00063 0.00002
Cl4 0.00035 -0.00046 -0.00021
Cl5 -0.00077 -0.00091 0.00065
Cl6 0.00023 -0.00280 -0.00042
Cl7 0.00111 0.00019 -0.00023
Cl8 -0.00249 -0.00369 0.00024
Cl9 -0.01227 0.00450 -0.00038
Cl10 0.00015 -0.00069 0.00014
Cl11 -0.00242 0.00475 -0.00027
Cl12 -0.00081 0.00019 -0.00160
Br1 -0.00048 0.00069 0.00048
Br2 -0.00026 0.00024 -0.00092
Br3 -0.00013 0.00103 -0.00129
Br4 0.00075 -0.00044 0.00105
Br5 -0.00033 -0.00020 -0.00120
Br6 0.00022 0.00027 -0.00001
Br7 0.00041 0.00113 0.00015
Br8 -0.00284 0.00129 0.00259
Br9 -0.00082 -0.00125 -0.00062
Br10 0.04089 -0.00305 0.00189
Br11 -0.00037 -0.00064 -0.00257
Br12 -0.00156 -0.00042 0.00202
Sr1 -0.00249 0.00402 -0.00254
Sr2 -0.00044 0.00132 0.00136
Sr3 0.00026 -0.00019 -0.00156
Sr4 0.00233 0.00119 0.00071
Sr5 0.00014 0.00053 0.00133
Sr6 -0.00087 -0.00049 0.00003
Sr7 -0.00407 -0.00053 -0.00119
Sr8 -0.00197 0.00066 0.00028
Ba1 0.00030 -0.00189 0.00057
Ba2 0.00048 -0.00177 0.00044
Ba3 -0.00086 0.00040 0.00122
Ba4 -0.01037 -0.00305 -0.00334

Br10 moved by -0.00334 0.01462 -0.00001
Cl1 0.00053 -0.00074 -0.00140
Cl2 0.00031 0.00063 0.00003
Cl3 -0.00054 -0.00012 -0.00003
Cl4 0.00009 0.00066 -0.00108
Cl5 -0.00005 -0.00058 0.00015
Cl6 0.00102 0.00675 0.00255
Cl7 -0.00012 0.00022 0.00429
Cl8 0.00372 0.00241 -0.00050
Cl9 -0.00614 0.00096 -0.00057
Cl10 -0.00048 0.00025 0.00019
Cl11 -0.00518 0.00638 -0.00034
Cl12 -0.00004 0.00043 -0.00074
Br1 -0.00059 0.00071 0.00067
Br2 -0.00057 -0.00019 -0.00086
Br3 -0.00012 0.00114 -0.00094
Br4 0.00070 -0.00038 0.00017
Br5 0.00020 0.00082 -0.00121
Br6 -0.00011 -0.00024 0.00008
Br7 -0.00176 0.00706 -0.00136
Br8 -0.00075 0.00031 0.00163
Br9 -0.00036 -0.00047 -0.00061
Br10 0.01004 -0.03274 -0.00041
Br11 0.00149 0.00151 0.00145
Br12 0.00189 0.00048 0.00071
Sr1 -0.00055 0.00149 0.00041
Sr2 -0.00075 -0.00180 0.00067
Sr3 0.00011 -0.00005 -0.00117
Sr4 0.00116 -0.00026 0.00074
Sr5 -0.00048 -0.00013 0.00028
Sr6 -0.00006 0.00199 -0.00114
Sr7 -0.00056 0.00355 -0.00330
Sr8 -0.00033 0.00409 0.00079
Ba1 0.00187 -0.00303 -0.00019
Ba2 -0.00006 -0.00164 0.00136
Ba3 -0.00036 0.00069 0.00112
Ba4 -0.00320 -0.00014 -0.00142

Br10 moved by 0.00334 -0.01462 0.00001
Cl1 -0.00148 0.00252 0.00221
Cl2 0.00026 0.00043 -0.00080
Cl3 -0.00053 -0.00057 0.00022
Cl4 0.00027 -0.00079 0.00001
Cl5 -0.00096 -0.00089 0.00095
Cl6 -0.00152 -0.00761 -0.00227
Cl7 -0.00079 0.00044 -0.00415
Cl8 -0.00162 -0.00217 -0.00038
Cl9 0.00679 -0.00034 0.00009
Cl10 -0.00018 -0.00245 0.00000
Cl11 0.00618 -0.00683 0.00074
Cl12 0.00102 0.00142 -0.00077
Br1 -0.00046 0.00062 -0.00021
Br2 -0.00001 -0.00010 0.00027
Br3 -0.00008 0.00081 -0.00120
Br4 0.00059 -0.00039 0.00151
Br5 0.00007 -0.00003 -0.00157
Br6 0.00093 -0.00015 0.00143
Br7 0.00123 -0.00797 0.00247
Br8 0.00043 0.00116 0.00030
Br9 -0.00027 -0.00221 -0.00074
Br10 -0.01037 0.02895 0.00318
Br11 -0.00156 0.00004 -0.00247
Br12 0.00012 0.00004 0.00144
Sr1 0.00067 0.00569 -0.00435
Sr2 -0.00096 0.00315 0.00121
Sr3 -0.00016 -0.00017 -0.00143
Sr4 0.00077 0.00359 -0.00018
Sr5 0.00006 0.00059 0.00153
Sr6 0.00044 -0.00355 -0.00034
Sr7 -0.00049 -0.00318 -0.00027
Sr8 0.00242 -0.00311 -0.00056
Ba1 0.00013 0.00138 0.00301
Ba2 -0.00007 -0.00163 -0.00031
Ba3 -0.00034 0.00027 0.00098
Ba4 -0.00052 -0.00698 0.00044

Br10 moved by -0.00267 -0.00591 0.01353
Cl1 -0.00448 -0.00003 0.01280
Cl2 0.00046 0.00095 0.00030
Cl3 -0.00041 -0.00048 0.00061
Cl4 0.00037 -0.00158 0.00106
Cl5 -0.00132 -0.00137 0.00132
Cl6 -0.00037 -0.00235 -0.00180
Cl7 -0.00028 0.00476 0.00913
Cl8 -0.00191 -0.00250 -0.00141
Cl9 0.00052 0.00108 -0.00228
Cl10 0.00013 -0.00133 0.00028
Cl11 0.00280 -0.00280 -0.00118
Cl12 0.00010 0.00118 -0.00046
Br1 -0.00082 0.00097 0.00109
Br2 0.00022 -0.00034 0.00054
Br3 0.00010 0.00108 -0.00073
Br4 0.00048 -0.00084 0.00243
Br5 0.00013 0.00037 -0.00159
Br6 0.00136 -0.00069 0.00190
Br7 0.00089 -0.00460 0.00029
Br8 -0.00199 0.00137 0.00143
Br9 -0.00080 -0.00174 -0.00103
Br10 0.00637 0.00859 -0.03272
Br11 0.00126 0.00214 0.00067
Br12 -0.00059 -0.00049 0.00108
Sr1 0.00000 0.00764 -0.00249
Sr2 -0.00089 0.00205 0.00212
Sr3 -0.00015 -0.00010 -0.00302
Sr4 0.00109 0.00248 0.00071
Sr5 -0.00058 -0.00030 -0.00125
Sr6 0.00012 -0.00223 0.00268
Sr7 -0.00219 -0.00233 0.00438
Sr8 0.00035 -0.00075 0.00319
Ba1 0.00143 -0.00173 0.00205
Ba2 0.00089 -0.00079 -0.00161
Ba3 -0.00108 0.00010 -0.00127
Ba4 -0.00120 -0.00537 0.00280

Br10 moved by 0.00267 0.00591 -0.01353
Cl1 0.00368 0.00186 -0.01242
Cl2 0.00011 0.00011 -0.00107
Cl3 -0.00066 -0.00021 -0.00041
Cl4 0.00000 0.00141 -0.00213
Cl5 0.00029 -0.00011 -0.00021
Cl6 -0.00019 0.00128 0.00201
Cl7 -0.00063 -0.00395 -0.00879
Cl8 0.00402 0.00273 0.00050
Cl9 -0.00003 -0.00045 0.00179
Cl10 -0.00079 -0.00087 -0.00008
Cl11 -0.00162 0.00215 0.00162
Cl12 0.00088 0.00067 -0.00104
Br1 -0.00023 0.00036 -0.00061
Br2 -0.00079 0.00005 -0.00112
Br3 -0.00030 0.00086 -0.00141
Br4 0.00081 0.00007 -0.00074
Br5 0.00014 0.00043 -0.00120
Br6 -0.00053 0.00029 -0.00038
Br7 -0.00145 0.00388 0.00075
Br8 0.00164 0.00012 0.00051
Br9 0.00017 -0.00093 -0.00031
Br10 -0.00644 -0.01220 0.03497
Br11 -0.00132 -0.00059 -0.00167
Br12 0.00262 0.00103 0.00107
Sr1 0.00013 -0.00043 -0.00151
Sr2 -0.00084 -0.00069 -0.00024
Sr3 0.00010 -0.00013 0.00040
Sr4 0.00086 0.00086 -0.00013
Sr5 0.00016 0.00076 0.00304
Sr6 0.00025 0.00068 -0.00413
Sr7 0.00094 0.00234 -0.00736
Sr8 0.00161 0.00187 -0.00280
Ba1 0.00056 0.00007 0.00082
Ba2 -0.00104 -0.00248 0.00265
Ba3 0.00040 0.00087 0.00337
Ba4 -0.00251 -0.00174 -0.00375

Br11 moved by 0.01500 0.00000 0.00001
Cl1 0.00346 0.00560 -0.00062
Cl2 -0.00091 0.00084 0.00034
Cl3 -0.00117 0.00234 0.00088
Cl4 0.00031 0.00005 -0.00055
Cl5 -0.00060 -0.00037 0.00020
Cl6 -0.00007 -0.00021 0.00011
Cl7 -0.00020 0.00052 0.00088
Cl8 0.00086 0.00051 -0.00366
Cl9 0.00151 0.00084 0.00032
Cl10 0.00454 -0.00879 0.00036
Cl11 -0.00006 -0.00099 0.00019
Cl12 0.01055 -0.00210 -0.00075
Br1 0.00200 0.00020 -0.00154
Br2 -0.00093 -0.00106 0.00003
Br3 -0.00008 0.00065 -0.00058
Br4 0.00117 0.00008 0.00063
Br5 0.00007 0.00043 -0.00166
Br6 0.00051 -0.00018 0.00097
Br7 -0.00007 -0.00084 0.00143
Br8 -0.00027 0.00072 0.00039
Br9 0.00232 -0.00023 -0.00158
Br10 0.00027 -0.00033 0.00355
Br11 -0.03444 0.00579 0.00676
Br12 0.00167 0.00010 0.00115
Sr1 -0.00054 0.00292 -0.00257
Sr2 0.00209 0.00075 0.00119
Sr3 0.00076 0.00069 -0.00040
Sr4 0.00039 0.00171 0.00053
Sr5 -0.00210 -0.00160 -0.00194
Sr6 -0.00039 -0.00101 -0.00113
Sr7 0.00012 0.00033 -0.00204
Sr8 0.00344 0.00017 0.00107
Ba1 0.00084 -0.00068 0.00172
Ba2 -0.00142 -0.00126 0.00013
Ba3 0.00269 0.00163 -0.00011
Ba4 0.00368 -0.00720 -0.00372

Br11 moved by -0.01500 0.00000 -0.00001
Cl1 -0.00434 -0.00370 0.00136
Cl2 0.00148 0.00024 -0.00105
Cl3 0.00012 -0.00299 -0.00067
Cl4 0.00005 -0.00019 -0.00052
Cl5 -0.00040 -0.00111 0.00091
Cl6 -0.00048 -0.00081 0.00011
Cl7 -0.00071 0.00018 -0.00073
Cl8 0.00131 -0.00026 0.00275
Cl9 -0.00094 -0.00023 -0.00079
Cl10 -0.00513 0.00643 -0.00015
Cl11 0.00122 0.00038 0.00023
Cl12 -0.00983 0.00406 -0.00080
Br1 -0.00302 0.00112 0.00197
Br2 0.00036 0.00076 -0.00061
Br3 -0.00012 0.00130 -0.00156
Br4 0.00012 -0.00085 0.00105
Br5 0.00020 0.00037 -0.00113
Br6 0.00031 -0.00021 0.00055
Br7 -0.00051 0.00014 -0.00037
Br8 -0.00006 0.00076 0.00155
Br9 -0.00298 -0.00248 0.00025
Br10 -0.00043 -0.00361 -0.00089
Br11 0.03404 -0.00444 -0.00804
Br12 0.00034 0.00044 0.00100
Sr1 0.00066 0.00411 -0.00129
Sr2 -0.00380 0.00060 0.00070
Sr3 -0.00080 -0.00091 -0.00222
Sr4 0.00154 0.00163 0.00003
Sr5 0.00150 0.00200 0.00363
Sr6 0.00075 -0.00056 -0.00037
Sr7 -0.00111 0.00014 -0.00170
Sr8 -0.00085 0.00107 -0.00040
Ba1 0.00116 -0.00099 0.00114
Ba2 0.00127 -0.00203 0.00093
Ba3 -0.00339 -0.00065 0.00220
Ba4 -0.00752 0.00028 0.00292

Br11 moved by -0.00334 0.01462 -0.00001
Cl1 0.00265 0.00369 0.00008
Cl2 0.00054 0.00038 0.00256
Cl3 0.00107 0.00764 0.00327
Cl4 0.00087 0.00026 -0.00097
Cl5 -0.00057 -0.00010 0.00007
Cl6 -0.00032 -0.00025 -0.00008
Cl7 -0.00043 0.00046 0.00048
Cl8 0.00195 -0.00136 -0.00207
Cl9 -0.00039 -0.00042 -0.00014
Cl10 -0.00820 0.00794 -0.00009
Cl11 0.00036 0.00145 0.00017
Cl12 -0.00419 0.00099 -0.00103
Br1 -0.00114 0.00020 0.00097
Br2 -0.00091 0.00428 -0.00162
Br3 -0.00052 0.00093 -0.00150
Br4 0.00063 0.00003 0.00115
Br5 0.00027 0.00043 -0.00240
Br6 0.00036 -0.00008 0.00088
Br7 -0.00079 -0.00035 -0.00033
Br8 -0.00019 0.00081 0.00181
Br9 0.00057 -0.00115 -0.00099
Br10 0.00123 -0.00129 0.00305
Br11 0.01267 -0.04017 -0.00402
Br12 0.00077 0.00144 0.00096
Sr1 0.00044 0.00094 -0.00198
Sr2 -0.00120 0.00170 0.00127
Sr3 0.00069 -0.00170 -0.00302
Sr4 0.00106 0.00178 0.00104
Sr5 -0.00103 0.00260 0.00009
Sr6 0.00006 -0.00117 -0.00132
Sr7 -0.00057 0.00056 -0.00176
Sr8 0.00097 0.00426 -0.00031
Ba1 0.00102 -0.00095 0.00165
Ba2 -0.00005 -0.00353 0.00095
Ba3 0.00011 0.00447 -0.00212
Ba4 -0.00776 0.00528 0.00527

Br11 moved by 0.00334 -0.01462 0.00001
Cl1 -0.00354 -0.00187 0.00067
Cl2 0.00002 0.00070 -0.00330
Cl3 -0.00221 -0.00853 -0.00315
Cl4 -0.00051 -0.00040 -0.00011
Cl5 -0.00043 -0.00138 0.00104
Cl6 -0.00023 -0.00078 0.00029
Cl7 -0.00049 0.00026 -0.00031
Cl8 0.00020 0.00162 0.00114
Cl9 0.00094 0.00101 -0.00035
Cl10 0.00779 -0.01038 0.00031
Cl11 0.00082 -0.00207 0.00026
Cl12 0.00511 0.00084 -0.00049
Br1 0.00008 0.00114 -0.00049
Br2 0.00032 -0.00445 0.00099
Br3 0.00032 0.00101 -0.00064
Br4 0.00067 -0.00080 0.00053
Br5 0.00000 0.00036 -0.00038
Br6 0.00045 -0.00031 0.00063
Br7 0.00022 -0.00034 0.00138
Br8 -0.00013 0.00067 0.00014
Br9 -0.00121 -0.00152 -0.00035
Br10 -0.00136 -0.00266 -0.00038
Br11 -0.01254 0.04189 0.00262
Br12 0.00122 -0.00091 0.00118
Sr1 -0.00034 0.00610 -0.00187
Sr2 -0.00056 -0.00068 0.00084
Sr3 -0.00073 0.00145 0.00042
Sr4 0.00088 0.00157 -0.00047
Sr5 0.00058 -0.00215 0.00170
Sr6 0.00030 -0.00040 -0.00018
Sr7 -0.00043 -0.00010 -0.00198
Sr8 0.00095 -0.00302 0.00081
Ba1 0.00097 -0.00071 0.00119
Ba2 -0.00008 0.00028 0.00010
Ba3 -0.00075 -0.00342 0.00406
Ba4 0.00369 -0.01203 -0.00584

Br11 moved by -0.00267 -0.00591 0.01353
Cl1 -0.00361 -0.00225 -0.00045
Cl2 0.00042 0.00372 0.00591
Cl3 -0.00065 -0.00190 -0.00201
Cl4 -0.00102 -0.00089 0.00042
Cl5 -0.00037 -0.00220 0.00223
Cl6 -0.00015 -0.00063 0.00063
Cl7 -0.00031 0.00076 0.00080
Cl8 -0.00242 -0.00041 0.00949
Cl9 -0.00006 0.00053 -0.00009
Cl10 0.00221 -0.00379 -0.00178
Cl11 0.00135 -0.00063 0.00043
Cl12 0.00136 0.00121 -0.00244
Br1 -0.00239 0.00138 0.00099
Br2 0.00041 -0.00288 -0.00049
Br3 0.00071 0.00066 -0.00018
Br4 0.00071 -0.00044 0.00056
Br5 -0.00008 0.00005 0.00055
Br6 0.00056 -0.00011 0.00119
Br7 0.00055 -0.00066 0.00174
Br8 -0.00043 0.00093 0.00189
Br9 -0.00204 -0.00208 -0.00084
Br10 0.00117 -0.00045 0.00255
Br11 0.01069 0.01432 -0.03617
Br12 0.00028 -0.00012 0.00063
Sr1 -0.00003 0.00500 -0.00070
Sr2 -0.00135 0.00073 0.00329
Sr3 0.00032 -0.00086 -0.00075
Sr4 0.00174 0.00238 -0.00168
Sr5 -0.00117 -0.00178 0.00314
Sr6 -0.00021 -0.00123 -0.00272
Sr7 -0.00114 -0.00014 -0.00413
Sr8 0.00055 -0.00149 0.00379
Ba1 0.00099 -0.00080 -0.00051
Ba2 0.00012 -0.00063 0.00087
Ba3 -0.00222 -0.00341 0.00879
Ba4 -0.00450 -0.00188 0.00503

Br11 moved by 0.00267 0.00591 -0.01353
Cl1 0.00271 0.00408 0.00123
Cl2 0.00014 -0.00273 -0.00679
Cl3 -0.00041 0.00126 0.00222
Cl4 0.00141 0.00077 -0.00150
Cl5 -0.00065 0.00076 -0.00113
Cl6 -0.00040 -0.00040 -0.00042
Cl7 -0.00061 -0.00005 -0.00064
Cl8 0.00445 0.00065 -0.01010
Cl9 0.00061 0.00008 -0.00041
Cl10 -0.00289 0.00164 0.00196
Cl11 -0.00017 -0.00001 -0.00001
Cl12 -0.00034 0.00061 0.00094
Br1 0.00137 -0.00006 -0.00052
Br2 -0.00099 0.00262 -0.00009
Br3 -0.00092 0.00129 -0.00196
Br4 0.00059 -0.00033 0.00114
Br5 0.00036 0.00074 -0.00335
Br6 0.00025 -0.00028 0.00033
Br7 -0.00112 -0.00003 -0.00068
Br8 0.00010 0.00056 0.00003
Br9 0.00139 -0.00060 -0.00051
Br10 -0.00132 -0.00349 0.00009
Br11 -0.01082 -0.01298 0.03554
Br12 0.00172 0.00064 0.00151
Sr1 0.00015 0.00202 -0.00315
Sr2 -0.00041 0.00023 -0.00115
Sr3 -0.00036 0.00063 -0.00189
Sr4 0.00022 0.00096 0.00227
Sr5 0.00073 0.00223 -0.00139
Sr6 0.00057 -0.00032 0.00125
Sr7 0.00013 0.00059 0.00039
Sr8 0.00136 0.00270 -0.00331
Ba1 0.00100 -0.00085 0.00337
Ba2 -0.00026 -0.00263 0.00016
Ba3 0.00174 0.00485 -0.00749
Ba4 0.00070 -0.00512 -0.00594

Br12 moved by 0.01500 0.00000 0.00001
Cl1 0.00392 0.00548 0.00552
Cl2 0.00013 0.00060 -0.00088
Cl3 -0.00077 0.00155 -0.00240
Cl4 0.00002 -0.00007 -0.00048
Cl5 -0.00044 -0.00076 0.00053
Cl6 0.00476 -0.00372 -0.00481
Cl7 -0.00030 0.00037 -0.00008
Cl8 0.00097 -0.00035 0.00026
Cl9 -0.00091 0.00031 -0.00052
Cl10 0.00088 -0.00172 0.00013
Cl11 0.01139 0.00160 0.00257
Cl12 -0.00017 -0.00037 -0.00138
Br1 -0.00054 0.00076 0.00037
Br2 0.00175 -0.00006 -0.00154
Br3 -0.00014 0.00093 -0.00142
Br4 0.00079 -0.00065 0.00167
Br5 -0.00042 0.00101 0.00015
Br6 0.00033 -0.00010 0.00057
Br7 0.00020 -0.00023 0.00071
Br8 -0.00002 0.00064 0.00179
Br9 0.00022 -0.00467 -0.00033
Br10 0.00249 -0.00049 0.00072
Br11 0.00064 0.00069 -0.00121
Br12 -0.03645 -0.00016 0.00105
Sr1 0.00129 0.00365 -0.00106
Sr2 0.00247 0.00161 0.00096
Sr3 -0.00058 -0.00039 -0.00126
Sr4 0.00162 0.00264 0.00079
Sr5 0.00045 0.00043 0.00088
Sr6 0.00325 -0.00101 -0.00073
Sr7 -0.00100 -0.00012 -0.00197
Sr8 0.00086 -0.00027 0.00037
Ba1 -0.00037 -0.00123 0.00055
Ba2 0.00278 -0.00155 0.00038
Ba3 -0.00120 0.00046 0.00047
Ba4 0.00211 -0.00480 -0.00038

Br12 moved by -0.01500 0.00000 -0.00001
Cl1 -0.00491 -0.00375 -0.00487
Cl2 0.00044 0.00045 0.00011
Cl3 -0.00033 -0.00225 0.00261
Cl4 0.00034 -0.00006 -0.00059
Cl5 -0.00056 -0.00071 0.00058
Cl6 -0.00538 0.00276 0.00513
Cl7 -0.00061 0.00034 0.00025
Cl8 0.00116 0.00059 -0.00115
Cl9 0.00147 0.00035 0.00001
Cl10 -0.00154 -0.00046 0.00006
Cl11 -0.00995 -0.00216 -0.00204
Cl12 0.00113 0.00223 -0.00012
Br1 -0.00051 0.00057 0.00010
Br2 -0.00231 -0.00023 0.00093
Br3 -0.00007 0.00102 -0.00072
Br4 0.00051 -0.00012 0.00001
Br5 0.00068 -0.00022 -0.00297
Br6 0.00048 -0.00030 0.00095
Br7 -0.00077 -0.00045 0.00035
Br8 -0.00032 0.00084 0.00015
Br9 -0.00084 0.00200 -0.00102
Br10 -0.00266 -0.00348 0.00196
Br11 -0.00069 0.00085 0.00019
Br12 0.03860 0.00057 0.00105
Sr1 -0.00182 0.00353 -0.00290
Sr2 -0.00408 -0.00004 0.00092
Sr3 0.00054 0.00016 -0.00135
Sr4 0.00032 0.00069 -0.00022
Sr5 -0.00087 0.00004 0.00091
Sr6 -0.00292 -0.00057 -0.00070
Sr7 0.00000 0.00059 -0.00178
Sr8 0.00101 0.00148 0.00010
Ba1 0.00238 -0.00044 0.00228
Ba2 -0.00292 -0.00172 0.00067
Ba3 0.00050 0.00051 0.00165
Ba4 -0.00551 -0.00260 -0.00055

Br12 moved by -0.00334 0.01462 -0.00001
Cl1 0.00238 0.00147 0.00285
Cl2 0.00031 0.00062 -0.00090
Cl3 0.00119 0.00177 -0.00410
Cl4 0.00041 0.00014 -0.00027
Cl5 -0.00060 -0.00065 0.00054
Cl6 -0.00372 0.00071 0.00371
Cl7 -0.00029 0.00018 -0.00019
Cl8 0.00088 0.00192 -0.00040
Cl9 0.00048 0.00866 -0.00349
Cl10 -0.00030 -0.00072 -0.00027
Cl11 -0.00051 -0.00216 0.00036
Cl12 0.00010 0.00501 0.00155
Br1 -0.00045 0.00085 0.00026
Br2 -0.00108 -0.00073 0.00032
Br3 -0.00010 0.00103 -0.00073
Br4 0.00047 -0.00038 0.00009
Br5 0.00082 0.00130 0.00207
Br6 0.00047 -0.00020 0.00045
Br7 0.00010 0.00016 0.00077
Br8 -0.00049 0.00070 0.00007
Br9 -0.00392 0.00553 -0.00146
Br10 0.00005 -0.00192 0.00095
Br11 -0.00034 0.00193 -0.00030
Br12 0.00883 -0.03538 -0.00097
Sr1 -0.00055 0.00631 -0.00239
Sr2 -0.00007 0.00481 0.00060
Sr3 -0.00040 0.00007 -0.00035
Sr4 0.00125 -0.00039 -0.00009
Sr5 0.00012 -0.00134 0.00157
Sr6 -0.00071 0.00210 -0.00041
Sr7 -0.00044 -0.00021 -0.00135
Sr8 0.00050 -0.00191 -0.00033
Ba1 0.00124 -0.00029 0.00112
Ba2 -0.00093 0.00108 0.00144
Ba3 -0.00035 0.00016 0.00022
Ba4 -0.00434 -0.00023 -0.00090

Br12 moved by 0.00334 -0.01462 0.00001
Cl1 -0.00331 0.00039 -0.00208
Cl2 0.00026 0.00044 0.00013
Cl3 -0.00223 -0.00245 0.00424
Cl4 -0.00004 -0.00028 -0.00080
Cl5 -0.00041 -0.00082 0.00057
Cl6 0.00313 -0.00175 -0.00346
Cl7 -0.00062 0.00053 0.00036
Cl8 0.00126 -0.00167 -0.00048
Cl9 0.00007 -0.00826 0.00312
Cl10 -0.00034 -0.00150 0.00046
Cl11 0.00163 0.00155 0.00006
Cl12 0.00089 -0.00325 -0.00313
Br1 -0.00061 0.00048 0.00021
Br2 0.00050 0.00045 -0.00091
Br3 -0.00011 0.00092 -0.00141
Br4 0.00083 -0.00039 0.00160
Br5 -0.00054 -0.00051 -0.00483
Br6 0.00035 -0.00020 0.00107
Br7 -0.00067 -0.00085 0.00029
Br8 0.00016 0.00078 0.00187
Br9 0.00318 -0.00802 0.00008
Br10 -0.00018 -0.00201 0.00171
Br11 0.00029 -0.00038 -0.00072
Br12 -0.00715 0.03581 0.00303
Sr1 0.00050 0.00076 -0.00149
Sr2 -0.00142 -0.00309 0.00130
Sr3 0.00035 -0.00029 -0.00226
Sr4 0.00069 0.00375 0.00064
Sr5 -0.00054 0.00181 0.00025
Sr6 0.00106 -0.00368 -0.00103
Sr7 -0.00055 0.00067 -0.00240
Sr8 0.00141 0.00311 0.00082
Ba1 0.00075 -0.00137 0.00174
Ba2 0.00080 -0.00434 -0.00040
Ba3 -0.00035 0.00079 0.00188
Ba4 0.00095 -0.00716 -0.00003

Br12 moved by -0.00267 -0.00591 0.01353
Cl1 0.00140 0.00318 0.00050
Cl2 0.00035 0.00041 0.00168
Cl3 -0.00335 -0.00622 0.00657
Cl4 0.00120 0.00057 0.00086
Cl5 -0.00042 -0.00059 0.00129
Cl6 -0.00449 0.00265 0.00258
Cl7 -0.00118 0.00025 0.00125
Cl8 0.00123 -0.00046 -0.00089
Cl9 0.00045 -0.00729 0.00140
Cl10 -0.00066 -0.00136 -0.00014
Cl11 0.00053 0.00039 -0.00143
Cl12 0.00030 0.00186 -0.00130
Br1 -0.00042 0.00061 0.00073
Br2 -0.00180 0.00035 0.00011
Br3 -0.00052 0.00156 0.00001
Br4 0.00137 -0.00092 0.00174
Br5 0.00129 0.00347 0.00240
Br6 0.00014 -0.00120 0.00243
Br7 -0.00077 -0.00044 0.00024
Br8 0.00073 0.00029 0.00202
Br9 0.00136 -0.00400 -0.00159
Br10 -0.00169 -0.00293 0.00125
Br11 -0.00001 0.00025 -0.00086
Br12 0.00786 0.01292 -0.03121
Sr1 -0.00021 0.00248 0.00206
Sr2 -0.00168 -0.00063 0.00461
Sr3 0.00077 0.00046 -0.00325
Sr4 0.00094 0.00167 -0.00025
Sr5 -0.00076 0.00145 -0.00042
Sr6 -0.00020 -0.00219 0.00131
Sr7 -0.00070 0.00104 -0.00314
Sr8 0.00114 0.00147 0.00212
Ba1 0.00096 -0.00138 0.00050
Ba2 -0.00094 -0.00280 0.00439
Ba3 -0.00046 -0.00024 -0.00056
Ba4 -0.00174 -0.00471 0.00302

Br12 moved by 0.00267 0.00591 -0.01353
Cl1 -0.00229 -0.00135 0.00031
Cl2 0.00023 0.00066 -0.00243
Cl3 0.00237 0.00570 -0.00656
Cl4 -0.00085 -0.00071 -0.00194
Cl5 -0.00058 -0.00088 -0.00018
Cl6 0.00389 -0.00364 -0.00236
Cl7 0.00024 0.00046 -0.00107
Cl8 0.00090 0.00071 -0.00001
Cl9 0.00012 0.00774 -0.00186
Cl10 0.00001 -0.00086 0.00035
Cl11 0.00058 -0.00102 0.00184
Cl12 0.00066 0.00000 -0.00019
Br1 -0.00063 0.00073 -0.00025
Br2 0.00124 -0.00064 -0.00069
Br3 0.00032 0.00038 -0.00216
Br4 -0.00009 0.00015 -0.00005
Br5 -0.00100 -0.00263 -0.00516
Br6 0.00068 0.00080 -0.00091
Br7 0.00019 -0.00025 0.00081
Br8 -0.00104 0.00119 -0.00008
Br9 -0.00199 0.00131 0.00026
Br10 0.00151 -0.00103 0.00140
Br11 -0.00005 0.00130 -0.00014
Br12 -0.00580 -0.01231 0.03328
Sr1 0.00031 0.00455 -0.00591
Sr2 0.00003 0.00213 -0.00271
Sr3 -0.00084 -0.00067 0.00062
Sr4 0.00099 0.00169 0.00083
Sr5 0.00036 -0.00099 0.00220
Sr6 0.00038 0.00042 -0.00216
Sr7 -0.00029 -0.00057 -0.00059
Sr8 0.00076 -0.00026 -0.00163
Ba1 0.00104 -0.00029 0.00237
Ba2 0.00084 -0.00057 -0.00388
Ba3 -0.00025 0.00119 0.00264
Ba4 -0.00198 -0.00243 -0.00398

Sr1 moved by 0.01500 0.00000 0.00001
Cl1 0.00300 -0.00111 -0.00098
Cl2 -0.00020 0.00053 -0.00069
Cl3 -0.00308 -0.00048 0.00061
Cl4 0.00015 0.00044 0.00012
Cl5 0.00007 -0.00075 -0.00018
Cl6 0.00349 0.00004 0.00385
Cl7 -0.00018 0.00021 0.00032
Cl8 0.00045 -0.00022 -0.00066
Cl9 0.00041 0.00075 -0.00078
Cl10 0.00814 -0.00787 0.00319
Cl11 0.01209 0.00015 -0.00573
Cl12 -0.00041 0.00037 -0.00015
Br1 0.00013 0.00115 -0.00005
Br2 -0.00111 -0.00108 -0.00155
Br3 -0.00042 0.00076 -0.00159
Br4 0.00398 -0.00045 0.00052
Br5 -0.00107 0.00029 -0.00176
Br6 0.00023 -0.00014 0.00071
Br7 0.00044 0.00050 0.00149
Br8 -0.00074 0.00035 0.00143
Br9 0.00393 0.00184 -0.00033
Br10 0.00248 -0.00202 0.00174
Br11 -0.00063 0.00104 -0.00061
Br12 0.00289 0.00000 0.00107
Sr1 -0.04940 0.01153 0.00081
Sr2 0.00834 -0.00006 0.00087
Sr3 0.00018 -0.00139 0.00318
Sr4 0.00082 0.00256 0.00255
Sr5 0.00082 0.00144 -0.00096
Sr6 0.00025 -0.00243 0.00350
Sr7 -0.00015 -0.00019 -0.00306
Sr8 -0.00215 -0.00328 0.00004
Ba1 -0.00068 -0.00158 -0.00256
Ba2 0.00596 -0.00333 -0.00435
Ba3 -0.00264 0.00150 0.00162
Ba4 0.00463 0.00094 -0.00165

Sr1 moved by -0.01500 0.00000 -0.00001
Cl1 -0.00394 0.00287 0.00172
Cl2 0.00077 0.00053 -0.00008
Cl3 0.00201 -0.00023 -0.00039
Cl4 0.00022 -0.00058 -0.00120
Cl5 -0.00108 -0.00073 0.00129
Cl6 -0.00409 -0.00107 -0.00366
Cl7 -0.00074 0.00051 -0.00016
Cl8 0.00168 0.00047 -0.00024
Cl9 0.00016 -0.00013 0.00028
Cl10 -0.00909 0.00612 -0.00315
Cl11 -0.01195 -0.00080 0.00679
Cl12 0.00139 0.00149 -0.00135
Br1 -0.00119 0.00018 0.00052
Br2 0.00033 0.00073 0.00085
Br3 0.00022 0.00119 -0.00054
Br4 -0.00269 -0.00031 0.00112
Br5 0.00135 0.00050 -0.00104
Br6 0.00059 -0.00025 0.00081
Br7 -0.00102 -0.00120 -0.00045
Br8 0.00041 0.00114 0.00049
Br9 -0.00444 -0.00430 -0.00100
Br10 -0.00263 -0.00194 0.00093
Br11 0.00057 0.00051 -0.00040
Br12 -0.00022 0.00037 0.00120
Sr1 0.05034 -0.00483 -0.00507
Sr2 -0.01008 0.00150 0.00101
Sr3 -0.00021 0.00118 -0.00581
Sr4 0.00112 0.00076 -0.00199
Sr5 -0.00125 -0.00098 0.00275
Sr6 0.00006 0.00086 -0.00495
Sr7 -0.00084 0.00067 -0.00068
Sr8 0.00403 0.00452 0.00043
Ba1 0.00270 -0.00008 0.00544
Ba2 -0.00610 0.00002 0.00532
Ba3 0.00197 -0.00054 0.00050
Ba4 -0.00837 -0.00814 0.00070

Sr1 moved by -0.00334 0.01462 -0.00001
Cl1 -0.00432 0.01185 0.00600
Cl2 0.00035 0.00000 0.00005
Cl3 0.00008 0.00134 0.00102
Cl4 0.00038 -0.00002 -0.00197
Cl5 -0.00060 -0.00014 0.00033
Cl6 -0.00029 0.00341 0.00311
Cl7 -0.00049 0.00108 0.00122
Cl8 0.00000 -0.00184 -0.00129
Cl9 0.00091 -0.00175 -0.00022
Cl10 -0.01013 0.01266 -0.00460
Cl11 -0.00115 0.00342 0.00128
Cl12 0.00142 -0.00164 -0.00073
Br1 -0.00047 -0.00112 0.00098
Br2 -0.00123 0.00224 -0.00123
Br3 -0.00031 0.00061 -0.00165
Br4 -0.00013 0.00263 0.00006
Br5 0.00004 0.00083 -0.00174
Br6 0.00056 -0.00021 0.00076
Br7 0.00047 -0.00216 -0.00111
Br8 -0.00031 0.00095 0.00148
Br9 0.00107 0.00537 -0.00020
Br10 -0.00112 -0.00425 0.00457
Br11 -0.00047 -0.00199 -0.00017
Br12 0.00078 0.00307 0.00121
Sr1 0.01919 -0.04581 -0.00740
Sr2 -0.00326 -0.00157 0.00350
Sr3 -0.00155 -0.00176 -0.00652
Sr4 0.00157 0.00317 0.00346
Sr5 0.00075 0.00210 -0.00214
Sr6 -0.00116 -0.00215 -0.00451
Sr7 0.00015 0.00215 -0.00430
Sr8 -0.00098 0.01325 0.00000
Ba1 0.00064 -0.00140 0.00275
Ba2 -0.00348 -0.00374 0.00456
Ba3 0.00200 0.00274 0.00471
Ba4 0.00107 -0.00127 -0.00125

Sr1 moved by 0.00334 -0.01462 0.00001
Cl1 0.00370 -0.01101 -0.00586
Cl2 0.00022 0.00106 -0.00081
Cl3 -0.00114 -0.00203 -0.00081
Cl4 -0.00002 -0.00011 0.00090
Cl5 -0.00041 -0.00134 0.00077
Cl6 -0.00026 -0.00447 -0.00292
Cl7 -0.00043 -0.00038 -0.00106
Cl8 0.00214 0.00210 0.00039
Cl9 -0.00036 0.00235 -0.00027
Cl10 0.00865 -0.01390 0.00440
Cl11 0.00234 -0.00403 -0.00088
Cl12 -0.00047 0.00348 -0.00078
Br1 -0.00059 0.00245 -0.00049
Br2 0.00065 -0.00253 0.00064
Br3 0.00011 0.00134 -0.00048
Br4 0.00142 -0.00341 0.00163
Br5 0.00024 -0.00003 -0.00104
Br6 0.00025 -0.00018 0.00075
Br7 -0.00103 0.00147 0.00213
Br8 -0.00002 0.00053 0.00047
Br9 -0.00145 -0.00760 -0.00112
Br10 0.00098 0.00014 -0.00184
Br11 0.00042 0.00355 -0.00083
Br12 0.00135 -0.00258 0.00095
Sr1 -0.01897 0.05267 0.00454
Sr2 0.00153 0.00289 -0.00160
Sr3 0.00151 0.00152 0.00388
Sr4 0.00038 0.00014 -0.00288
Sr5 -0.00117 -0.00164 0.00392
Sr6 0.00152 0.00063 0.00304
Sr7 -0.00116 -0.00168 0.00059
Sr8 0.00288 -0.01203 0.00047
Ba1 0.00137 -0.00028 0.00006
Ba2 0.00337 0.00050 -0.00352
Ba3 -0.00273 -0.00178 -0.00263
Ba4 -0.00484 -0.00580 0.00028

Sr1 moved by -0.00267 -0.00591 0.01353
Cl1 -0.00147 0.00104 0.00423
Cl2 0.00002 0.00087 -0.00179
Cl3 0.00005 -0.00030 0.00056
Cl4 0.00038 -0.00155 -0.00229
Cl5 -0.00141 -0.00178 -0.00124
Cl6 0.00255 0.00086 0.01659
Cl7 0.00019 0.00195 -0.00354
Cl8 0.00204 0.00113 -0.00012
Cl9 -0.00036 0.00139 0.00038
Cl10 0.00357 -0.00740 0.00594
Cl11 -0.00759 -0.00230 0.00784
Cl12 0.00087 0.00130 0.00003
Br1 -0.00074 0.00194 -0.00123
Br2 -0.00151 -0.00208 0.00212
Br3 -0.00032 0.00052 -0.00317
Br4 -0.00028 -0.00162 0.00490
Br5 -0.00042 -0.00020 -0.00242
Br6 0.00058 0.00003 -0.00089
Br7 -0.00003 -0.00091 0.00110
Br8 0.00009 0.00159 -0.00081
Br9 -0.00183 -0.00473 0.00280
Br10 0.00021 0.00118 0.00063
Br11 -0.00027 0.00165 0.00043
Br12 0.00153 -0.00105 0.00509
Sr1 0.00851 0.01596 -0.05388
Sr2 -0.00247 0.00424 -0.00384
Sr3 0.00452 -0.00173 0.00370
Sr4 0.00255 0.00574 0.00061
Sr5 -0.00256 -0.00405 0.00278
Sr6 0.00467 -0.00394 0.00392
Sr7 -0.00174 -0.00078 0.00531
Sr8 0.00222 -0.00302 -0.00418
Ba1 -0.00195 -0.00001 0.00887
Ba2 -0.00414 0.00193 0.00177
Ba3 0.00068 0.00201 0.00330
Ba4 -0.00617 -0.00786 -0.00349

Sr1 moved by 0.00267 0.00591 -0.01353
Cl1 0.00053 0.00077 -0.00345
Cl2 0.00055 0.00018 0.00102
Cl3 -0.00114 -0.00039 -0.00037
Cl4 -0.00002 0.00143 0.00121
Cl5 0.00042 0.00032 0.00235
Cl6 -0.00286 -0.00161 -0.01540
Cl7 -0.00111 -0.00124 0.00369
Cl8 0.00010 -0.00087 -0.00076
Cl9 0.00091 -0.00079 -0.00086
Cl10 -0.00441 0.00538 -0.00577
Cl11 0.00824 0.00169 -0.00714
Cl12 0.00010 0.00054 -0.00155
Br1 -0.00030 -0.00063 0.00169
Br2 0.00091 0.00180 -0.00274
Br3 0.00011 0.00143 0.00103
Br4 0.00176 0.00105 -0.00401
Br5 0.00069 0.00100 -0.00036
Br6 0.00023 -0.00042 0.00240
Br7 -0.00054 0.00022 -0.00004
Br8 -0.00041 -0.00011 0.00275
Br9 0.00125 0.00214 -0.00413
Br10 -0.00037 -0.00527 0.00217
Br11 0.00021 -0.00009 -0.00143
Br12 0.00048 0.00158 -0.00293
Sr1 -0.00811 -0.00957 0.04942
Sr2 0.00074 -0.00289 0.00570
Sr3 -0.00463 0.00152 -0.00633
Sr4 -0.00061 -0.00238 -0.00005
Sr5 0.00217 0.00457 -0.00096
Sr6 -0.00426 0.00236 -0.00538
Sr7 0.00074 0.00123 -0.00906
Sr8 -0.00032 0.00424 0.00463
Ba1 0.00392 -0.00165 -0.00599
Ba2 0.00404 -0.00524 -0.00069
Ba3 -0.00138 -0.00105 -0.00116
Ba4 0.00239 0.00076 0.00249

Sr2 moved by 0.01500 0.00000 0.00001
Cl1 -0.00102 0.00062 0.00020
Cl2 0.00058 0.00044 -0.00018
Cl3 0.00316 -0.00002 0.00353
Cl4 0.00067 -0.00017 -0.00130
Cl5 -0.00068 -0.00028 0.00137
Cl6 -0.00263 -0.00073 0.00059
Cl7 -0.00092 0.00042 -0.00023
Cl8 0.00513 -0.00252 -0.00256
Cl9 -0.00076 -0.00007 0.00036
Cl10 0.00786 -0.00072 -0.00411
Cl11 0.01059 -0.00940 0.00366
Cl12 0.00073 0.00174 -0.00129
Br1 -0.00108 0.00010 0.00080
Br2 0.00042 0.00071 0.00067
Br3 -0.00040 0.00100 -0.00125
Br4 -0.00073 -0.00042 0.00061
Br5 0.00322 0.00020 -0.00124
Br6 -0.00011 -0.00061 0.00000
Br7 -0.00095 -0.00100 -0.00066
Br8 0.00043 0.00121 0.00080
Br9 0.00094 -0.00180 -0.00091
Br10 -0.00049 -0.00196 0.00122
Br11 0.00292 0.00112 -0.00029
Br12 0.00422 0.00162 0.00139
Sr1 0.00927 0.00312 -0.00204
Sr2 -0.04699 0.01383 0.00084
Sr3 -0.00175 -0.00091 -0.00493
Sr4 0.00675 0.00019 -0.00391
Sr5 0.00012 -0.00122 0.00527
Sr6 0.00132 0.00051 -0.00236
Sr7 -0.00310 0.00103 -0.00156
Sr8 0.00729 0.00475 -0.00095
Ba1 0.00128 -0.00235 0.00640
Ba2 -0.00018 -0.00078 0.00279
Ba3 -0.00012 0.00008 -0.00028
Ba4 -0.00501 -0.00774 -0.00046

Sr2 moved by -0.01500 0.00000 -0.00001
Cl1 0.00010 0.00119 0.00056
Cl2 -0.00001 0.00061 -0.00059
Cl3 -0.00419 -0.00067 -0.00331
Cl4 -0.00030 0.00003 0.00022
Cl5 -0.00033 -0.00119 -0.00025
Cl6 0.00207 -0.00028 -0.00040
Cl7 0.00000 0.00030 0.00039
Cl8 -0.00298 0.00282 0.00169
Cl9 0.00131 0.00065 -0.00086
Cl10 -0.00770 -0.00145 0.00382
Cl11 -0.00907 0.00824 -0.00307
Cl12 0.00024 0.00009 -0.00022
Br1 0.00003 0.00122 -0.00032
Br2 -0.00098 -0.00098 -0.00125
Br3 0.00020 0.00095 -0.00089
Br4 0.00201 -0.00035 0.00109
Br5 -0.00296 0.00059 -0.00149
Br6 0.00092 0.00021 0.00150
Br7 0.00059 0.00039 0.00182
Br8 -0.00076 0.00028 0.00114
Br9 -0.00227 -0.00072 -0.00055
Br10 0.00035 -0.00199 0.00143
Br11 -0.00297 0.00044 -0.00072
Br12 -0.00233 -0.00125 0.00075
Sr1 -0.00915 0.00383 -0.00181
Sr2 0.04463 -0.01210 0.00126
Sr3 0.00167 0.00068 0.00229
Sr4 -0.00480 0.00319 0.00455
Sr5 -0.00050 0.00169 -0.00351
Sr6 -0.00095 -0.00207 0.00088
Sr7 0.00208 -0.00057 -0.00219
Sr8 -0.00540 -0.00345 0.00141
Ba1 0.00069 0.00067 -0.00352
Ba2 0.00005 -0.00247 -0.00174
Ba3 -0.00058 0.00087 0.00238
Ba4 0.00129 0.00061 -0.00050

Sr2 moved by -0.00334 0.01462 -0.00001
Cl1 -0.00160 -0.00128 -0.00031
Cl2 0.00028 0.00129 0.00058
Cl3 -0.00078 0.00321 0.00324
Cl4 -0.00020 0.00064 -0.00087
Cl5 -0.00007 -0.00099 -0.00130
Cl6 0.00027 0.00119 0.00091
Cl7 -0.00041 -0.00022 0.00041
Cl8 -0.00400 0.01310 0.00786
Cl9 0.00116 -0.00210 -0.00012
Cl10 -0.00116 0.00296 0.00090
Cl11 -0.01032 0.01420 -0.00454
Cl12 0.00119 -0.00081 -0.00069
Br1 -0.00075 0.00092 0.00076
Br2 0.00022 -0.00173 -0.00176
Br3 0.00016 0.00100 -0.00091
Br4 0.00053 0.00006 0.00053
Br5 -0.00081 0.00337 -0.00148
Br6 0.00033 -0.00053 0.00014
Br7 -0.00144 0.00215 -0.00036
Br8 -0.00001 -0.00083 0.00156
Br9 -0.00063 0.00172 -0.00035
Br10 -0.00060 -0.00459 0.00157
Br11 -0.00060 0.00208 0.00016
Br12 0.00099 0.00390 0.00146
Sr1 -0.00275 0.00121 0.00075
Sr2 0.02182 -0.05345 -0.00437
Sr3 -0.00044 -0.00052 0.00006
Sr4 -0.00216 -0.00059 0.00385
Sr5 -0.00146 -0.00138 -0.00285
Sr6 0.00106 0.00118 -0.00345
Sr7 0.00206 0.00263 0.00176
Sr8 0.00393 0.00243 -0.00049
Ba1 -0.00074 -0.00224 -0.00430
Ba2 0.00072 0.00008 0.00368
Ba3 0.00020 0.00231 -0.00158
Ba4 -0.00400 0.00964 -0.00046

Sr2 moved by 0.00334 -0.01462 0.00001
Cl1 0.00066 0.00309 0.00107
Cl2 0.00029 -0.00022 -0.00133
Cl3 -0.00030 -0.00387 -0.00303
Cl4 0.00056 -0.00078 -0.00020
Cl5 -0.00093 -0.00049 0.00239
Cl6 -0.00083 -0.00222 -0.00070
Cl7 -0.00052 0.00093 -0.00025
Cl8 0.00580 -0.01194 -0.00806
Cl9 -0.00058 0.00270 -0.00037
Cl10 0.00050 -0.00518 -0.00069
Cl11 0.01243 -0.01588 0.00537
Cl12 -0.00021 0.00265 -0.00081
Br1 -0.00031 0.00042 -0.00030
Br2 -0.00081 0.00145 0.00120
Br3 -0.00036 0.00095 -0.00122
Br4 0.00076 -0.00084 0.00115
Br5 0.00109 -0.00256 -0.00129
Br6 0.00048 0.00013 0.00137
Br7 0.00087 -0.00283 0.00143
Br8 -0.00031 0.00231 0.00036
Br9 -0.00012 -0.00437 -0.00101
Br10 0.00045 0.00064 0.00108
Br11 0.00056 -0.00018 -0.00137
Br12 0.00084 -0.00373 0.00067
Sr1 0.00288 0.00586 -0.00462
Sr2 -0.02386 0.05490 0.00528
Sr3 0.00037 0.00031 -0.00264
Sr4 0.00407 0.00391 -0.00328
Sr5 0.00105 0.00180 0.00464
Sr6 -0.00070 -0.00274 0.00199
Sr7 -0.00303 -0.00217 -0.00547
Sr8 -0.00201 -0.00125 0.00097
Ba1 0.00273 0.00060 0.00719
Ba2 -0.00086 -0.00331 -0.00265
Ba3 -0.00089 -0.00136 0.00365
Ba4 0.00025 -0.01675 -0.00050

Sr2 moved by -0.00267 -0.00591 0.01353
Cl1 0.00043 0.00210 0.00073
Cl2 0.00079 0.00201 -0.00401
Cl3 0.00175 0.00100 0.01565
Cl4 -0.00050 -0.00100 -0.00229
Cl5 -0.00037 -0.00187 -0.00114
Cl6 0.00037 -0.00049 0.00074
Cl7 -0.00077 0.00077 -0.00130
Cl8 -0.00058 0.00195 0.00431
Cl9 0.00056 0.00047 0.00056
Cl10 -0.00505 -0.00303 0.00614
Cl11 0.00513 -0.00737 0.00574
Cl12 -0.00019 0.00181 -0.00002
Br1 -0.00020 0.00158 -0.00173
Br2 0.00004 -0.00105 0.00024
Br3 0.00010 0.00110 -0.00277
Br4 0.00034 -0.00103 -0.00014
Br5 -0.00033 -0.00057 0.00046
Br6 0.00025 -0.00058 -0.00108
Br7 -0.00162 -0.00210 0.00315
Br8 -0.00036 0.00169 -0.00025
Br9 0.00007 -0.00256 0.00340
Br10 -0.00012 -0.00126 0.00221
Br11 -0.00034 0.00066 0.00138
Br12 0.00009 -0.00202 0.00435
Sr1 -0.00133 0.00689 -0.00673
Sr2 0.00188 0.01474 -0.04965
Sr3 -0.00277 0.00082 0.00569
Sr4 -0.00283 0.00479 0.00130
Sr5 0.00442 -0.00267 0.00541
Sr6 -0.00193 -0.00477 0.00109
Sr7 0.00074 0.00164 0.00040
Sr8 -0.00339 -0.00328 -0.00295
Ba1 0.00585 -0.00274 0.00711
Ba2 0.00149 0.00237 0.00092
Ba3 -0.00134 -0.00061 0.00837
Ba4 -0.00027 -0.00739 -0.00527

Sr2 moved by 0.00267 0.00591 -0.01353
Cl1 -0.00136 -0.00030 0.00002
Cl2 -0.00022 -0.00095 0.00326
Cl3 -0.00305 -0.00197 -0.01642
Cl4 0.00085 0.00085 0.00121
Cl5 -0.00064 0.00038 0.00225
Cl6 -0.00091 -0.00054 -0.00051
Cl7 -0.00015 -0.00005 0.00147
Cl8 0.00271 -0.00165 -0.00521
Cl9 0.00000 0.00014 -0.00104
Cl10 0.00483 0.00083 -0.00621
Cl11 -0.00378 0.00658 -0.00531
Cl12 0.00117 0.00003 -0.00150
Br1 -0.00087 -0.00025 0.00220
Br2 -0.00062 0.00077 -0.00084
Br3 -0.00030 0.00084 0.00062
Br4 0.00096 0.00026 0.00182
Br5 0.00043 0.00119 -0.00261
Br6 0.00057 0.00019 0.00260
Br7 0.00107 0.00141 -0.00206
Br8 0.00002 -0.00019 0.00220
Br9 -0.00070 -0.00012 -0.00476
Br10 -0.00002 -0.00269 0.00044
Br11 0.00032 0.00125 -0.00264
Br12 0.00187 0.00246 -0.00220
Sr1 0.00145 0.00014 0.00290
Sr2 -0.00385 -0.01305 0.05238
Sr3 0.00275 -0.00106 -0.00834
Sr4 0.00474 -0.00140 -0.00077
Sr5 -0.00489 0.00315 -0.00363
Sr6 0.00226 0.00317 -0.00259
Sr7 -0.00174 -0.00119 -0.00417
Sr8 0.00533 0.00449 0.00346
Ba1 -0.00379 0.00105 -0.00424
Ba2 -0.00163 -0.00564 0.00014
Ba3 0.00064 0.00158 -0.00625
Ba4 -0.00348 0.00028 0.00433

Sr3 moved by 0.01500 0.00000 0.00001
Cl1 -0.00031 0.00145 -0.00013
Cl2 0.00959 -0.00719 0.00309
Cl3 0.00878 0.00003 -0.00475
Cl4 -0.00075 -0.00028 0.00003
Cl5 0.00341 -0.00282 -0.00113
Cl6 -0.00076 -0.00046 -0.00021
Cl7 -0.00309 0.00004 0.00073
Cl8 0.00088 0.00060 0.00028
Cl9 0.00079 0.00027 -0.00099
Cl10 0.00344 -0.00082 0.00291
Cl11 0.00099 -0.00033 0.00037
Cl12 -0.00013 0.00059 -0.00095
Br1 0.00349 0.00328 0.00065
Br2 0.00252 0.00012 -0.00005
Br3 -0.00057 0.00111 -0.00114
Br4 0.00341 -0.00122 0.00062
Br5 0.00071 0.00092 -0.00171
Br6 -0.00115 -0.00145 -0.00121
Br7 -0.00076 -0.00077 -0.00023
Br8 0.00292 0.00053 0.00110
Br9 -0.00167 -0.00142 -0.00095
Br10 -0.00035 -0.00190 0.00117
Br11 0.00075 0.00167 0.00042
Br12 0.00044 -0.00025 0.00162
Sr1 0.00023 0.00198 0.00254
Sr2 -0.00256 -0.00012 -0.00279
Sr3 -0.04788 0.01004 0.00091
Sr4 -0.00144 0.00247 0.00060
Sr5 0.00921 -0.00017 0.00076
Sr6 0.00047 -0.00200 0.00381
Sr7 0.00496 -0.00117 -0.00606
Sr8 0.00085 0.00145 0.00249
Ba1 0.00205 0.00046 -0.00033
Ba2 0.00657 0.00286 -0.00072
Ba3 -0.00347 -0.00357 0.00089
Ba4 -0.00156 -0.00396 -0.00163

Sr3 moved by -0.01500 0.00000 -0.00001
Cl1 -0.00061 0.00038 0.00088
Cl2 -0.00938 0.00875 -0.00405
Cl3 -0.01072 -0.00074 0.00551
Cl4 0.00112 0.00016 -0.00110
Cl5 -0.00443 0.00131 0.00221
Cl6 0.00021 -0.00057 0.00042
Cl7 0.00217 0.00065 -0.00054
Cl8 0.00125 -0.00035 -0.00118
Cl9 -0.00024 0.00033 0.00051
Cl10 -0.00413 -0.00140 -0.00273
Cl11 0.00018 -0.00028 0.00005
Cl12 0.00110 0.00125 -0.00056
Br1 -0.00443 -0.00175 -0.00016
Br2 -0.00310 -0.00041 -0.00053
Br3 0.00036 0.00084 -0.00101
Br4 -0.00141 0.00028 0.00120
Br5 -0.00044 -0.00013 -0.00108
Br6 0.00179 0.00101 0.00265
Br7 0.00019 0.00009 0.00130
Br8 -0.00324 0.00096 0.00079
Br9 0.00104 -0.00127 -0.00041
Br10 0.00021 -0.00205 0.00149
Br11 -0.00081 -0.00014 -0.00143
Br12 0.00157 0.00079 0.00051
Sr1 -0.00016 0.00504 -0.00635
Sr2 0.00086 0.00149 0.00470
Sr3 0.04847 -0.01066 -0.00390
Sr4 0.00341 0.00087 -0.00002
Sr5 -0.00963 0.00071 0.00105
Sr6 -0.00010 0.00044 -0.00532
Sr7 -0.00597 0.00160 0.00226
Sr8 0.00104 -0.00026 -0.00202
Ba1 -0.00008 -0.00213 0.00318
Ba2 -0.00671 -0.00622 0.00179
Ba3 0.00275 0.00455 0.00120
Ba4 -0.00217 -0.00314 0.00066

Sr3 moved by -0.00334 0.01462 -0.00001
Cl1 0.00020 -0.00109 0.00044
Cl2 -0.01059 0.01463 -0.00562
Cl3 -0.00199 0.00337 0.00103
Cl4 0.00108 -0.00245 -0.00045
Cl5 -0.00474 0.01027 0.00714
Cl6 -0.00026 -0.00097 0.00056
Cl7 0.00038 0.00224 0.00092
Cl8 0.00150 -0.00011 -0.00225
Cl9 0.00004 0.00088 -0.00056
Cl10 -0.00054 0.00269 0.00271
Cl11 0.00053 0.00058 0.00134
Cl12 -0.00064 -0.00115 -0.00160
Br1 0.00054 0.00639 0.00072
Br2 -0.00099 0.00009 0.00072
Br3 -0.00060 -0.00163 -0.00079
Br4 0.00016 0.00265 0.00111
Br5 0.00022 -0.00127 -0.00070
Br6 -0.00097 0.00215 -0.00034
Br7 -0.00039 -0.00072 -0.00006
Br8 -0.00114 0.00347 0.00085
Br9 -0.00043 -0.00093 -0.00097
Br10 0.00007 -0.00191 0.00143
Br11 0.00058 -0.00083 -0.00199
Br12 0.00086 0.00049 0.00156
Sr1 -0.00124 0.00195 -0.00576
Sr2 -0.00124 0.00026 0.00235
Sr3 0.02089 -0.05235 -0.00447
Sr4 0.00341 0.00403 0.00385
Sr5 -0.00280 -0.00215 0.00351
Sr6 -0.00131 -0.00243 -0.00599
Sr7 -0.00355 -0.00197 0.00167
Sr8 0.00161 0.00218 0.00333
Ba1 0.00196 0.00121 -0.00151
Ba2 0.00317 0.00060 -0.00035
Ba3 -0.00253 0.01356 0.00108
Ba4 -0.00126 -0.00171 -0.00291

Sr3 moved by 0.00334 -0.01462 0.00001
Cl1 -0.00114 0.00290 0.00031
Cl2 0.01029 -0.01262 0.00443
Cl3 0.00093 -0.00407 -0.00085
Cl4 -0.00074 0.00231 -0.00062
Cl5 0.00403 -0.01261 -0.00668
Cl6 -0.00029 -0.00006 -0.00034
Cl7 -0.00129 -0.00152 -0.00074
Cl8 0.00063 0.00037 0.00136
Cl9 0.00052 -0.00028 0.00007
Cl10 -0.00009 -0.00492 -0.00251
Cl11 0.00064 -0.00121 -0.00092
Cl12 0.00161 0.00299 0.00008
Br1 -0.00137 -0.00463 -0.00022
Br2 0.00040 -0.00070 -0.00111
Br3 0.00041 0.00358 -0.00134
Br4 0.00125 -0.00346 0.00059
Br5 0.00006 0.00206 -0.00207
Br6 0.00178 -0.00255 0.00184
Br7 -0.00019 0.00003 0.00113
Br8 0.00081 -0.00200 0.00108
Br9 -0.00021 -0.00174 -0.00037
Br10 -0.00022 -0.00203 0.00122
Br11 -0.00063 0.00237 0.00095
Br12 0.00115 0.00003 0.00059
Sr1 0.00136 0.00512 0.00192
Sr2 -0.00046 0.00109 -0.00051
Sr3 -0.02073 0.05204 0.00278
Sr4 -0.00149 -0.00068 -0.00331
Sr5 0.00237 0.00257 -0.00168
Sr6 0.00166 0.00084 0.00448
Sr7 0.00259 0.00246 -0.00542
Sr8 0.00029 -0.00100 -0.00283
Ba1 0.00003 -0.00288 0.00434
Ba2 -0.00334 -0.00383 0.00140
Ba3 0.00184 -0.01260 0.00101
Ba4 -0.00249 -0.00539 0.00197

Sr3 moved by -0.00267 -0.00591 0.01353
Cl1 -0.00113 0.00199 0.00093
Cl2 0.00467 -0.00608 0.00574
Cl3 -0.00721 -0.00228 0.00735
Cl4 0.00057 0.00016 0.00042
Cl5 -0.00204 0.00054 0.00504
Cl6 -0.00049 -0.00016 -0.00133
Cl7 -0.00003 0.00035 0.00053
Cl8 0.00124 -0.00105 -0.00214
Cl9 -0.00048 -0.00067 -0.00198
Cl10 0.00154 -0.00046 0.01332
Cl11 0.00112 0.00109 -0.00319
Cl12 0.00136 0.00193 -0.00046
Br1 -0.00176 -0.00219 0.00344
Br2 -0.00041 0.00016 0.00158
Br3 -0.00022 0.00176 -0.00011
Br4 0.00104 -0.00168 0.00472
Br5 -0.00003 0.00141 -0.00263
Br6 -0.00108 -0.00205 0.00303
Br7 -0.00046 -0.00069 -0.00154
Br8 -0.00052 -0.00015 0.00253
Br9 -0.00073 -0.00193 -0.00180
Br10 0.00017 -0.00185 -0.00026
Br11 0.00034 -0.00023 -0.00004
Br12 0.00125 0.00120 -0.00081
Sr1 0.00461 0.00067 0.00256
Sr2 -0.00352 0.00158 0.00797
Sr3 0.00682 0.01516 -0.04956
Sr4 0.00215 0.00308 0.00263
Sr5 -0.00177 0.00377 -0.00401
Sr6 0.00457 -0.00231 0.00429
Sr7 -0.00416 0.00336 -0.00076
Sr8 0.00252 0.00458 0.00065
Ba1 -0.00127 -0.00501 0.00346
Ba2 -0.00473 -0.00602 -0.00257
Ba3 0.00113 -0.00344 -0.00383
Ba4 -0.00306 -0.00455 0.00681

Sr3 moved by 0.00267 0.00591 -0.01353
Cl1 0.00019 -0.00018 -0.00016
Cl2 -0.00431 0.00733 -0.00654
Cl3 0.00565 0.00159 -0.00686
Cl4 -0.00020 -0.00030 -0.00150
Cl5 0.00104 -0.00205 -0.00394
Cl6 -0.00007 -0.00087 0.00154
Cl7 -0.00091 0.00037 -0.00037
Cl8 0.00090 0.00132 0.00124
Cl9 0.00105 0.00129 0.00150
Cl10 -0.00199 -0.00151 -0.01230
Cl11 0.00005 -0.00171 0.00360
Cl12 -0.00039 -0.00009 -0.00105
Br1 0.00076 0.00361 -0.00296
Br2 -0.00019 -0.00077 -0.00192
Br3 0.00001 0.00019 -0.00203
Br4 0.00025 0.00090 -0.00302
Br5 0.00031 -0.00063 -0.00017
Br6 0.00188 0.00166 -0.00155
Br7 -0.00012 0.00000 0.00259
Br8 0.00035 0.00180 -0.00126
Br9 0.00009 -0.00075 0.00046
Br10 -0.00032 -0.00209 0.00292
Br11 -0.00040 0.00177 -0.00097
Br12 0.00076 -0.00067 0.00296
Sr1 -0.00444 0.00635 -0.00639
Sr2 0.00177 -0.00020 -0.00607
Sr3 -0.00651 -0.01572 0.04628
Sr4 -0.00020 0.00027 -0.00203
Sr5 0.00134 -0.00332 0.00579
Sr6 -0.00428 0.00075 -0.00578
Sr7 0.00320 -0.00294 -0.00295
Sr8 -0.00062 -0.00335 -0.00017
Ba1 0.00329 0.00338 -0.00059
Ba2 0.00454 0.00275 0.00358
Ba3 -0.00182 0.00440 0.00591
Ba4 -0.00068 -0.00258 -0.00779

Sr4 moved by 0.01500 0.00000 0.00001
Cl1 -0.00088 0.00098 0.00007
Cl2 0.00138 0.00147 -0.00055
Cl3 -0.00024 0.00001 0.00087
Cl4 -0.00214 -0.00030 -0.00011
Cl5 0.00732 0.00166 0.00669
Cl6 0.00299 0.00126 0.00058
Cl7 -0.00116 0.00014 0.00022
Cl8 0.01203 0.00397 -0.00474
Cl9 0.00400 -0.00217 0.00166
Cl10 -0.00047 -0.00170 -0.00117
Cl11 -0.00071 -0.00114 0.00008
Cl12 0.00076 0.00083 -0.00050
Br1 -0.00101 0.00061 0.00003
Br2 0.00026 -0.00007 -0.00091
Br3 0.00306 0.00114 -0.00090
Br4 -0.00025 -0.00055 0.00044
Br5 0.00086 0.00113 -0.00162
Br6 0.00401 -0.00165 -0.00027
Br7 0.00066 -0.00001 0.00040
Br8 -0.00014 -0.00001 0.00094
Br9 0.00260 -0.00152 -0.00055
Br10 -0.00143 -0.00209 0.00115
Br11 -0.00060 0.00073 0.00022
Br12 0.00166 0.00070 0.00136
Sr1 -0.00008 0.00410 0.00006
Sr2 0.00491 -0.00121 -0.00298
Sr3 -0.00245 0.00185 0.00037
Sr4 -0.04708 -0.00518 -0.00414
Sr5 0.00011 0.00096 -0.00004
Sr6 -0.00281 -0.00379 -0.00096
Sr7 0.00875 0.00101 -0.00133
Sr8 0.00118 -0.00126 0.00458
Ba1 0.00769 0.00382 -0.00012
Ba2 0.00078 -0.00141 -0.00163
Ba3 -0.00015 -0.00210 0.00543
Ba4 -0.00343 -0.00023 -0.00267

Sr4 moved by -0.01500 0.00000 -0.00001
Cl1 -0.00005 0.00083 0.00068
Cl2 -0.00080 -0.00041 -0.00022
Cl3 -0.00081 -0.00070 -0.00067
Cl4 0.00250 0.00017 -0.00099
Cl5 -0.00806 -0.00293 -0.00520
Cl6 -0.00355 -0.00234 -0.00039
Cl7 0.00022 0.00056 -0.00006
Cl8 -0.00893 -0.00332 0.00342
Cl9 -0.00341 0.00276 -0.00214
Cl10 -0.00019 -0.00051 0.00139
Cl11 0.00187 0.00054 0.00035
Cl12 0.00021 0.00101 -0.00101
Br1 -0.00005 0.00072 0.00044
Br2 -0.00083 -0.00021 0.00032
Br3 -0.00327 0.00077 -0.00120
Br4 0.00154 -0.00022 0.00124
Br5 -0.00033 -0.00050 -0.00115
Br6 -0.00330 0.00139 0.00191
Br7 -0.00190 -0.00070 0.00046
Br8 -0.00018 0.00149 0.00099
Br9 -0.00323 -0.00116 -0.00081
Br10 0.00128 -0.00188 0.00151
Br11 0.00055 0.00082 -0.00121
Br12 0.00036 -0.00016 0.00078
Sr1 0.00022 0.00294 -0.00389
Sr2 -0.00663 0.00254 0.00478
Sr3 0.00241 -0.00207 -0.00299
Sr4 0.04825 0.00809 0.00478
Sr5 -0.00053 -0.00049 0.00185
Sr6 0.00314 0.00221 -0.00054
Sr7 -0.00973 -0.00048 -0.00236
Sr8 0.00075 0.00251 -0.00413
Ba1 -0.00569 -0.00557 0.00300
Ba2 -0.00091 -0.00186 0.00268
Ba3 -0.00057 0.00305 -0.00330
Ba4 -0.00034 -0.00686 0.00168

Sr4 moved by -0.00334 0.01462 -0.00001
Cl1 -0.00013 0.00045 0.00067
Cl2 0.00052 -0.00147 -0.00009
Cl3 -0.00037 -0.00098 -0.00112
Cl4 0.00050 0.00227 -0.00036
Cl5 0.00090 0.00358 0.00301
Cl6 0.00200 0.00909 0.00146
Cl7 -0.00014 -0.00243 0.00045
Cl8 0.00177 0.00422 -0.00063
Cl9 -0.00343 0.01521 -0.00793
Cl10 -0.00063 -0.00053 -0.00006
Cl11 -0.00004 -0.00132 -0.00092
Cl12 -0.00012 0.00149 0.00144
Br1 -0.00075 0.00017 0.00083
Br2 -0.00036 0.00015 -0.00044
Br3 -0.00045 0.00360 -0.00081
Br4 0.00075 -0.00068 -0.00004
Br5 0.00153 0.00132 -0.00123
Br6 -0.00132 0.00471 0.00222
Br7 -0.00118 0.00297 -0.00018
Br8 -0.00098 -0.00172 0.00048
Br9 -0.00088 0.00119 -0.00177
Br10 0.00072 -0.00376 0.00154
Br11 0.00014 0.00090 0.00016
Br12 0.00181 -0.00168 0.00039
Sr1 0.00096 0.00511 0.00293
Sr2 -0.00360 -0.00146 0.00373
Sr3 0.00131 0.00197 0.00110
Sr4 0.00542 -0.04984 0.00586
Sr5 -0.00068 0.00177 0.00088
Sr6 -0.00275 0.01157 -0.00041
Sr7 -0.00196 0.00046 -0.00187
Sr8 -0.00164 -0.00124 -0.00466
Ba1 0.00380 0.00103 -0.00044
Ba2 -0.00005 -0.00460 0.00200
Ba3 -0.00245 -0.00120 -0.00298
Ba4 0.00179 -0.00032 -0.00322

Sr4 moved by 0.00334 -0.01462 0.00001
Cl1 -0.00080 0.00136 0.00010
Cl2 0.00005 0.00253 -0.00069
Cl3 -0.00070 0.00028 0.00131
Cl4 -0.00014 -0.00242 -0.00072
Cl5 -0.00188 -0.00507 -0.00187
Cl6 -0.00283 -0.01104 -0.00148
Cl7 -0.00078 0.00316 -0.00030
Cl8 0.00033 -0.00398 -0.00025
Cl9 0.00373 -0.01349 0.00674
Cl10 -0.00002 -0.00169 0.00026
Cl11 0.00121 0.00070 0.00135
Cl12 0.00108 0.00035 -0.00294
Br1 -0.00031 0.00116 -0.00036
Br2 -0.00022 -0.00044 -0.00013
Br3 0.00021 -0.00174 -0.00123
Br4 0.00055 -0.00009 0.00173
Br5 -0.00101 -0.00077 -0.00153
Br6 0.00191 -0.00480 -0.00045
Br7 0.00061 -0.00367 0.00123
Br8 0.00063 0.00320 0.00144
Br9 0.00024 -0.00388 0.00042
Br10 -0.00084 -0.00018 0.00111
Br11 -0.00019 0.00065 -0.00117
Br12 0.00019 0.00222 0.00178
Sr1 -0.00085 0.00193 -0.00681
Sr2 0.00189 0.00287 -0.00186
Sr3 -0.00134 -0.00222 -0.00371
Sr4 -0.00287 0.05309 -0.00474
Sr5 0.00026 -0.00130 0.00094
Sr6 0.00309 -0.01314 -0.00106
Sr7 0.00093 -0.00003 -0.00188
Sr8 0.00351 0.00243 0.00512
Ba1 -0.00181 -0.00267 0.00331
Ba2 -0.00009 0.00133 -0.00096
Ba3 0.00175 0.00219 0.00510
Ba4 -0.00549 -0.00681 0.00223

Sr4 moved by -0.00267 -0.00591 0.01353
Cl1 -0.00071 0.00129 -0.00111
Cl2 -0.00048 0.00145 -0.00052
Cl3 0.00007 -0.00123 -0.00193
Cl4 0.00060 -0.00053 -0.00021
Cl5 0.00240 -0.00061 0.00799
Cl6 -0.00133 -0.00295 0.00321
Cl7 0.00022 0.00119 0.00066
Cl8 -0.00566 -0.00321 0.00584
Cl9 0.00232 -0.00991 0.00867
Cl10 -0.00110 -0.00183 -0.00102
Cl11 0.00091 0.00005 0.00120
Cl12 0.00115 0.00217 -0.00437
Br1 -0.00044 0.00129 -0.00095
Br2 -0.00058 -0.00025 -0.00221
Br3 -0.00082 -0.00061 0.00192
Br4 0.00025 -0.00111 -0.00099
Br5 -0.00082 -0.00028 0.00214
Br6 -0.00068 -0.00029 0.00478
Br7 0.00026 -0.00220 0.00428
Br8 0.00029 0.00147 0.00297
Br9 -0.00056 -0.00267 -0.00160
Br10 -0.00041 -0.00089 0.00178
Br11 0.00028 0.00149 -0.00257
Br12 0.00095 0.00070 0.00071
Sr1 0.00177 0.00611 -0.00219
Sr2 -0.00509 0.00448 0.00220
Sr3 0.00037 0.00188 0.00112
Sr4 0.00791 0.02784 -0.04317
Sr5 -0.00119 -0.00313 0.00717
Sr6 0.00200 -0.00496 -0.00560
Sr7 -0.00200 -0.00004 -0.00759
Sr8 0.00564 -0.00067 0.00560
Ba1 -0.00313 -0.00387 -0.00131
Ba2 -0.00216 0.00039 0.00560
Ba3 0.00461 -0.00178 0.00646
Ba4 -0.00488 -0.00882 0.00303

Sr4 moved by 0.00267 0.00591 -0.01353
Cl1 -0.00022 0.00051 0.00186
Cl2 0.00104 -0.00037 -0.00024
Cl3 -0.00115 0.00053 0.00213
Cl4 -0.00023 0.00039 -0.00086
Cl5 -0.00325 -0.00076 -0.00674
Cl6 0.00078 0.00191 -0.00301
Cl7 -0.00114 -0.00047 -0.00048
Cl8 0.00827 0.00365 -0.00691
Cl9 -0.00197 0.01132 -0.00956
Cl10 0.00045 -0.00038 0.00122
Cl11 0.00026 -0.00068 -0.00078
Cl12 -0.00018 -0.00034 0.00286
Br1 -0.00061 0.00004 0.00142
Br2 0.00000 -0.00005 0.00162
Br3 0.00044 0.00217 -0.00345
Br4 0.00104 0.00034 0.00269
Br5 0.00112 0.00106 -0.00491
Br6 0.00144 -0.00004 -0.00320
Br7 -0.00084 0.00152 -0.00324
Br8 -0.00062 0.00000 -0.00104
Br9 -0.00004 -0.00003 -0.00008
Br10 0.00027 -0.00306 0.00087
Br11 -0.00034 0.00006 0.00156
Br12 0.00105 -0.00016 0.00142
Sr1 -0.00167 0.00090 -0.00163
Sr2 0.00341 -0.00313 -0.00030
Sr3 -0.00042 -0.00212 -0.00375
Sr4 -0.00624 -0.02523 0.04386
Sr5 0.00078 0.00358 -0.00537
Sr6 -0.00166 0.00342 0.00411
Sr7 0.00101 0.00049 0.00384
Sr8 -0.00380 0.00190 -0.00514
Ba1 0.00508 0.00219 0.00411
Ba2 0.00201 -0.00363 -0.00454
Ba3 -0.00524 0.00273 -0.00433
Ba4 0.00117 0.00174 -0.00400

Sr5 moved by 0.01500 0.00000 0.00001
Cl1 -0.00141 0.00049 0.00097
Cl2 0.00961 0.00094 -0.00521
Cl3 0.01028 -0.01002 0.00434
Cl4 0.00024 0.00025 -0.00102
Cl5 -0.00107 -0.00105 0.00032
Cl6 0.00007 -0.00071 0.00035
Cl7 0.00324 0.00100 0.00333
Cl8 0.00165 0.00007 -0.00108
Cl9 0.00020 0.00077 0.00050
Cl10 -0.00296 -0.00129 0.00070
Cl11 0.00005 -0.00030 -0.00014
Cl12 0.00444 -0.00211 -0.00311
Br1 0.00053 0.00051 -0.00009
Br2 -0.00089 0.00006 -0.00037
Br3 0.00250 0.00102 -0.00073
Br4 0.00479 0.00258 0.00133
Br5 -0.00040 -0.00013 -0.00079
Br6 0.00113 0.00066 0.00170
Br7 -0.00052 -0.00020 0.00040
Br8 -0.00149 0.00075 0.00077
Br9 0.00284 -0.00148 -0.00055
Br10 -0.00041 -0.00233 0.00069
Br11 -0.00175 -0.00044 -0.00242
Br12 0.00166 0.00076 0.00080
Sr1 0.00110 0.00474 -0.00380
Sr2 -0.00056 -0.00054 0.00565
Sr3 0.00940 -0.00065 -0.00140
Sr4 0.00129 0.00125 -0.00093
Sr5 -0.04770 0.01285 0.00178
Sr6 -0.00160 -0.00161 -0.00443
Sr7 -0.00059 0.00103 0.00031
Sr8 0.00644 -0.00075 -0.00399
Ba1 0.00136 -0.00248 0.00598
Ba2 -0.00326 -0.00588 0.00040
Ba3 0.00609 0.00498 -0.00006
Ba4 -0.00429 -0.00272 -0.00017

Sr5 moved by -0.01500 0.00000 -0.00001
Cl1 0.00047 0.00130 -0.00022
Cl2 -0.00820 0.00015 0.00391
Cl3 -0.01097 0.00877 -0.00393
Cl4 0.00011 -0.00041 -0.00005
Cl5 0.00007 -0.00043 0.00078
Cl6 -0.00063 -0.00033 -0.00013
Cl7 -0.00411 -0.00028 -0.00312
Cl8 0.00049 0.00019 0.00018
Cl9 0.00036 -0.00016 -0.00098
Cl10 0.00231 -0.00090 -0.00052
Cl11 0.00112 -0.00031 0.00057
Cl12 -0.00346 0.00401 0.00163
Br1 -0.00224 0.00098 0.00045
Br2 0.00033 -0.00035 -0.00021
Br3 -0.00269 0.00094 -0.00143
Br4 -0.00363 -0.00357 0.00034
Br5 0.00068 0.00093 -0.00199
Br6 -0.00030 -0.00104 -0.00018
Br7 -0.00007 -0.00049 0.00066
Br8 0.00116 0.00074 0.00118
Br9 -0.00348 -0.00121 -0.00074
Br10 0.00027 -0.00162 0.00195
Br11 0.00186 0.00204 0.00148
Br12 0.00035 -0.00022 0.00135
Sr1 -0.00097 0.00230 -0.00004
Sr2 -0.00118 0.00189 -0.00374
Sr3 -0.00944 0.00035 -0.00122
Sr4 0.00065 0.00208 0.00149
Sr5 0.04659 -0.01193 0.00030
Sr6 0.00192 0.00003 0.00292
Sr7 -0.00039 -0.00054 -0.00404
Sr8 -0.00453 0.00200 0.00454
Ba1 0.00068 0.00082 -0.00316
Ba2 0.00314 0.00259 0.00065
Ba3 -0.00679 -0.00394 0.00214
Ba4 0.00052 -0.00439 -0.00081

Sr5 moved by -0.00334 0.01462 -0.00001
Cl1 0.00050 -0.00164 0.00044
Cl2 -0.00079 0.00434 0.00040
Cl3 -0.01215 0.01448 -0.00534
Cl4 0.00063 -0.00199 -0.00050
Cl5 -0.00157 -0.00272 -0.00025
Cl6 -0.00033 0.00025 0.00117
Cl7 -0.00035 0.00419 0.00345
Cl8 0.00093 0.00076 -0.00066
Cl9 0.00054 0.00030 -0.00191
Cl10 0.00031 0.00077 0.00095
Cl11 0.00064 -0.00089 0.00074
Cl12 -0.00490 0.01541 0.00801
Br1 -0.00062 0.00358 0.00059
Br2 -0.00076 -0.00286 0.00003
Br3 -0.00100 -0.00109 0.00189
Br4 0.00171 0.00556 0.00137
Br5 0.00000 0.00063 -0.00092
Br6 0.00106 -0.00194 -0.00074
Br7 -0.00015 -0.00036 0.00061
Br8 -0.00023 0.00116 0.00055
Br9 -0.00120 0.00162 -0.00094
Br10 -0.00028 -0.00232 0.00065
Br11 -0.00138 0.00303 -0.00172
Br12 0.00105 -0.00137 0.00182
Sr1 0.00101 0.00538 -0.00499
Sr2 -0.00235 -0.00095 -0.00435
Sr3 -0.00254 -0.00244 0.00137
Sr4 0.00161 0.00346 -0.00221
Sr5 0.02227 -0.05450 -0.00635
Sr6 -0.00031 -0.00116 0.00062
Sr7 0.00014 0.00182 0.00112
Sr8 -0.00226 -0.00155 0.00402
Ba1 -0.00050 -0.00222 -0.00269
Ba2 -0.00212 0.01154 0.00040
Ba3 0.00278 0.00285 0.00021
Ba4 0.00060 -0.00113 0.00318

Sr5 moved by 0.00334 -0.01462 0.00001
Cl1 -0.00142 0.00345 0.00031
Cl2 0.00135 -0.00328 -0.00115
Cl3 0.01202 -0.01617 0.00599
Cl4 -0.00026 0.00186 -0.00057
Cl5 0.00056 0.00125 0.00136
Cl6 -0.00022 -0.00127 -0.00095
Cl7 -0.00059 -0.00345 -0.00329
Cl8 0.00121 -0.00050 -0.00023
Cl9 0.00002 0.00030 0.00142
Cl10 -0.00098 -0.00298 -0.00076
Cl11 0.00053 0.00027 -0.00032
Cl12 0.00551 -0.01255 -0.00879
Br1 -0.00055 -0.00220 -0.00013
Br2 0.00018 0.00256 -0.00062
Br3 0.00080 0.00322 -0.00411
Br4 -0.00067 -0.00677 0.00030
Br5 0.00028 0.00018 -0.00187
Br6 -0.00026 0.00155 0.00229
Br7 -0.00042 -0.00033 0.00045
Br8 -0.00010 0.00031 0.00138
Br9 0.00057 -0.00429 -0.00040
Br10 0.00013 -0.00163 0.00200
Br11 0.00133 -0.00147 0.00072
Br12 0.00096 0.00191 0.00031
Sr1 -0.00089 0.00165 0.00116
Sr2 0.00063 0.00234 0.00626
Sr3 0.00250 0.00226 -0.00402
Sr4 0.00034 -0.00012 0.00275
Sr5 -0.02288 0.05512 0.00701
Sr6 0.00064 -0.00040 -0.00206
Sr7 -0.00113 -0.00132 -0.00488
Sr8 0.00412 0.00275 -0.00353
Ba1 0.00249 0.00051 0.00553
Ba2 0.00197 -0.01482 0.00065
Ba3 -0.00345 -0.00193 0.00189
Ba4 -0.00431 -0.00598 -0.00412

Sr5 moved by -0.00267 -0.00591 0.01353
Cl1 -0.00011 0.00118 0.00110
Cl2 -0.00521 -0.00141 0.00621
Cl3 0.00507 -0.00816 0.00650
Cl4 -0.00024 0.00103 0.00019
Cl5 0.00046 0.00028 0.00087
Cl6 0.00023 0.00112 -0.00345
Cl7 0.00158 0.00162 0.01509
Cl8 0.00012 -0.00091 -0.00226
Cl9 0.00050 -0.00109 -0.00193
Cl10 0.00035 -0.00112 0.00055
Cl11 0.00034 0.00003 -0.00121
Cl12 -0.00113 0.00250 0.00364
Br1 -0.00028 -0.00052 0.00409
Br2 -0.00041 0.00076 0.00056
Br3 0.00004 0.00407 -0.00156
Br4 -0.00084 -0.00390 0.00416
Br5 0.00028 0.00134 -0.00331
Br6 0.00078 -0.00101 0.00122
Br7 0.00000 -0.00014 -0.00117
Br8 -0.00051 0.00017 -0.00019
Br9 -0.00090 -0.00248 0.00197
Br10 -0.00027 -0.00240 -0.00074
Br11 -0.00150 -0.00112 0.00172
Br12 0.00079 0.00142 -0.00020
Sr1 -0.00229 -0.00077 -0.00004
Sr2 0.00365 -0.00090 0.00601
Sr3 -0.00165 0.00335 -0.00626
Sr4 -0.00022 0.00085 0.00762
Sr5 0.00382 0.01331 -0.04775
Sr6 -0.00245 -0.00008 0.00636
Sr7 0.00121 0.00440 -0.00137
Sr8 -0.00274 0.00383 0.00133
Ba1 0.00565 -0.00401 0.00646
Ba2 0.00132 -0.00539 -0.00409
Ba3 -0.00479 -0.00386 -0.00197
Ba4 -0.00064 -0.00199 0.00183

Sr5 moved by 0.00267 0.00591 -0.01353
Cl1 -0.00083 0.00064 -0.00034
Cl2 0.00624 0.00246 -0.00726
Cl3 -0.00592 0.00727 -0.00628
Cl4 0.00061 -0.00117 -0.00127
Cl5 -0.00147 -0.00176 0.00022
Cl6 -0.00078 -0.00214 0.00367
Cl7 -0.00272 -0.00120 -0.01585
Cl8 0.00200 0.00116 0.00136
Cl9 0.00006 0.00167 0.00144
Cl10 -0.00098 -0.00109 -0.00033
Cl11 0.00083 -0.00064 0.00164
Cl12 0.00211 -0.00064 -0.00518
Br1 -0.00078 0.00186 -0.00363
Br2 -0.00016 -0.00104 -0.00115
Br3 -0.00023 -0.00196 -0.00073
Br4 0.00207 0.00302 -0.00249
Br5 -0.00001 -0.00053 0.00052
Br6 0.00004 0.00062 0.00029
Br7 -0.00057 -0.00056 0.00223
Br8 0.00019 0.00131 0.00213
Br9 0.00010 -0.00037 -0.00263
Br10 0.00014 -0.00154 0.00340
Br11 0.00147 0.00267 -0.00270
Br12 0.00120 -0.00086 0.00235
Sr1 0.00238 0.00775 -0.00383
Sr2 -0.00531 0.00224 -0.00413
Sr3 0.00161 -0.00356 0.00366
Sr4 0.00217 0.00251 -0.00704
Sr5 -0.00455 -0.01226 0.05025
Sr6 0.00283 -0.00151 -0.00787
Sr7 -0.00221 -0.00394 -0.00237
Sr8 0.00460 -0.00256 -0.00089
Ba1 -0.00372 0.00235 -0.00363
Ba2 -0.00147 0.00212 0.00517
Ba3 0.00414 0.00481 0.00411
Ba4 -0.00310 -0.00513 -0.00284

Sr6 moved by 0.01500 0.00000 0.00001
Cl1 0.00011 0.00091 -0.00052
Cl2 0.00404 0.00079 0.00250
Cl3 -0.00019 -0.00044 0.00026
Cl4 -0.00029 -0.00031 -0.00064
Cl5 -0.00025 0.00008 -0.00004
Cl6 0.00728 -0.00667 0.00296
Cl7 0.00842 0.00081 -0.00436
Cl8 -0.00001 -0.00041 0.00018
Cl9 0.00393 -0.00155 -0.00147
Cl10 -0.00077 -0.00109 -0.00020
Cl11 -0.00179 -0.00036 0.00058
Cl12 0.00036 0.00138 -0.00010
Br1 -0.00175 0.00061 0.00001
Br2 -0.00049 -0.00015 -0.00042
Br3 0.00050 0.00176 -0.00021
Br4 0.00004 -0.00093 0.00150
Br5 0.00331 0.00193 -0.00114
Br6 0.00335 0.00006 0.00101
Br7 -0.00062 -0.00034 0.00047
Br8 0.00162 0.00025 0.00096
Br9 0.00032 -0.00082 -0.00097
Br10 0.00099 -0.00201 0.00142
Br11 -0.00060 0.00052 -0.00115
Br12 0.00409 0.00007 0.00125
Sr1 0.00016 0.00217 0.00245
Sr2 0.00027 0.00184 -0.00066
Sr3 0.00024 -0.00157 0.00304
Sr4 -0.00201 -0.00199 0.00012
Sr5 -0.00195 -0.00065 -0.00275
Sr6 -0.04716 0.00746 -0.00039
Sr7 0.00601 0.00442 -0.00314
Sr8 -0.00156 0.00160 0.00074
Ba1 0.01033 -0.00152 0.00125
Ba2 0.00007 -0.00201 -0.00072
Ba3 -0.00037 0.00131 0.00324
Ba4 0.00438 -0.00516 -0.00506

Sr6 moved by -0.01500 0.00000 -0.00001
Cl1 -0.00105 0.00089 0.00128
Cl2 -0.00351 0.00026 -0.00329
Cl3 -0.00087 -0.00025 -0.00006
Cl4 0.00065 0.00017 -0.00044
Cl5 -0.00075 -0.00154 0.00113
Cl6 -0.00808 0.00605 -0.00289
Cl7 -0.01018 -0.00016 0.00507
Cl8 0.00214 0.00068 -0.00107
Cl9 -0.00337 0.00211 0.00096
Cl10 0.00012 -0.00112 0.00040
Cl11 0.00296 -0.00027 -0.00014
Cl12 0.00061 0.00046 -0.00142
Br1 0.00070 0.00071 0.00045
Br2 -0.00007 -0.00013 -0.00016
Br3 -0.00071 0.00018 -0.00194
Br4 0.00125 0.00017 0.00018
Br5 -0.00292 -0.00097 -0.00164
Br6 -0.00254 -0.00046 0.00052
Br7 0.00003 -0.00034 0.00058
Br8 -0.00127 0.00107 0.00109
Br9 -0.00095 -0.00187 -0.00037
Br10 -0.00144 -0.00206 0.00106
Br11 0.00054 0.00103 0.00016
Br12 -0.00207 0.00048 0.00085
Sr1 -0.00003 0.00487 -0.00631
Sr2 -0.00201 -0.00048 0.00253
Sr3 -0.00033 0.00135 -0.00562
Sr4 0.00393 0.00535 0.00044
Sr5 0.00157 0.00112 0.00457
Sr6 0.04819 -0.00920 -0.00135
Sr7 -0.00700 -0.00403 -0.00058
Sr8 0.00348 -0.00038 -0.00026
Ba1 -0.00836 -0.00007 0.00162
Ba2 -0.00020 -0.00125 0.00177
Ba3 -0.00033 -0.00038 -0.00115
Ba4 -0.00812 -0.00199 0.00402

Sr6 moved by -0.00334 0.01462 -0.00001
Cl1 -0.00070 0.00157 0.00005
Cl2 0.00005 0.00416 0.00257
Cl3 -0.00054 0.00038 0.00102
Cl4 -0.00088 -0.00215 -0.00107
Cl5 0.00027 -0.00253 0.00062
Cl6 -0.00938 0.01287 -0.00432
Cl7 -0.00157 0.00436 0.00105
Cl8 0.00189 -0.00233 -0.00038
Cl9 -0.00335 0.00968 0.00485
Cl10 -0.00023 -0.00165 0.00043
Cl11 0.00115 0.00125 0.00100
Cl12 0.00086 0.00062 -0.00235
Br1 -0.00066 0.00109 -0.00017
Br2 -0.00007 -0.00017 -0.00021
Br3 0.00055 -0.00081 -0.00260
Br4 0.00054 -0.00016 0.00129
Br5 0.00048 0.00474 -0.00094
Br6 -0.00039 0.00022 0.00228
Br7 -0.00084 -0.00292 0.00067
Br8 -0.00060 0.00365 0.00116
Br9 -0.00025 -0.00317 0.00009
Br10 -0.00056 0.00074 0.00086
Br11 -0.00012 0.00040 -0.00108
Br12 0.00010 0.00315 0.00081
Sr1 -0.00156 0.00205 -0.00740
Sr2 0.00015 0.00267 -0.00178
Sr3 -0.00128 -0.00167 -0.00499
Sr4 -0.00128 0.01418 0.00031
Sr5 -0.00060 -0.00014 0.00206
Sr6 0.01900 -0.04888 -0.00443
Sr7 0.00245 0.00210 -0.00263
Sr8 0.00340 0.00289 0.00394
Ba1 -0.00184 -0.00275 0.00405
Ba2 0.00052 0.00008 -0.00217
Ba3 0.00040 0.00222 0.00420
Ba4 -0.00508 -0.00573 0.00323

Sr6 moved by 0.00334 -0.01462 0.00001
Cl1 -0.00023 0.00024 0.00071
Cl2 0.00053 -0.00313 -0.00334
Cl3 -0.00052 -0.00108 -0.00083
Cl4 0.00125 0.00201 -0.00001
Cl5 -0.00129 0.00105 0.00048
Cl6 0.00804 -0.01290 0.00413
Cl7 0.00067 -0.00365 -0.00090
Cl8 0.00023 0.00258 -0.00051
Cl9 0.00419 -0.00991 -0.00591
Cl10 -0.00042 -0.00056 -0.00022
Cl11 0.00003 -0.00186 -0.00057
Cl12 0.00011 0.00123 0.00084
Br1 -0.00039 0.00025 0.00065
Br2 -0.00050 -0.00012 -0.00038
Br3 -0.00074 0.00275 0.00043
Br4 0.00075 -0.00062 0.00041
Br5 -0.00001 -0.00356 -0.00183
Br6 0.00120 -0.00094 -0.00059
Br7 0.00028 0.00224 0.00040
Br8 0.00039 -0.00221 0.00079
Br9 -0.00039 0.00048 -0.00142
Br10 0.00041 -0.00469 0.00179
Br11 0.00006 0.00115 0.00008
Br12 0.00190 -0.00262 0.00132
Sr1 0.00168 0.00496 0.00352
Sr2 -0.00187 -0.00131 0.00364
Sr3 0.00123 0.00149 0.00238
Sr4 0.00324 -0.01083 0.00025
Sr5 0.00021 0.00059 -0.00030
Sr6 -0.01847 0.04718 0.00381
Sr7 -0.00348 -0.00158 -0.00112
Sr8 -0.00153 -0.00167 -0.00349
Ba1 0.00381 0.00104 -0.00118
Ba2 -0.00066 -0.00334 0.00324
Ba3 -0.00109 -0.00130 -0.00207
Ba4 0.00138 -0.00136 -0.00420

Sr6 moved by -0.00267 -0.00591 0.01353
Cl1 -0.00125 -0.00008 -0.00138
Cl2 0.00248 0.00182 0.01469
Cl3 -0.00005 0.00111 -0.00347
Cl4 0.00094 0.00103 -0.00036
Cl5 -0.00131 0.00015 0.00129
Cl6 0.00333 -0.00659 0.00575
Cl7 -0.00693 -0.00151 0.00714
Cl8 0.00140 0.00042 0.00036
Cl9 -0.00079 0.00069 0.00388
Cl10 -0.00062 -0.00077 -0.00122
Cl11 0.00116 -0.00020 0.00063
Cl12 0.00064 -0.00017 -0.00242
Br1 -0.00091 0.00000 -0.00069
Br2 -0.00007 0.00012 -0.00188
Br3 0.00017 0.00034 -0.00049
Br4 0.00090 0.00054 -0.00117
Br5 -0.00074 -0.00187 0.00189
Br6 0.00022 0.00005 0.00228
Br7 -0.00048 0.00029 0.00163
Br8 0.00027 -0.00053 0.00511
Br9 -0.00050 -0.00029 -0.00211
Br10 -0.00081 -0.00358 0.00452
Br11 -0.00018 0.00039 -0.00241
Br12 0.00061 -0.00047 0.00266
Sr1 0.00446 0.00185 0.00336
Sr2 -0.00302 -0.00326 0.00277
Sr3 0.00455 -0.00299 0.00318
Sr4 0.00250 -0.00214 -0.00448
Sr5 -0.00290 0.00111 0.00808
Sr6 0.00598 0.01245 -0.05081
Sr7 -0.00486 -0.00374 -0.00522
Sr8 0.00208 0.00201 0.00244
Ba1 -0.00047 0.00249 -0.00356
Ba2 -0.00113 -0.00267 0.00786
Ba3 0.00120 0.00435 0.00142
Ba4 -0.00587 -0.00035 0.00077

Sr6 moved by 0.00267 0.00591 -0.01353
Cl1 0.00033 0.00190 0.00214
Cl2 -0.00170 -0.00050 -0.01454
Cl3 -0.00102 -0.00181 0.00366
Cl4 -0.00057 -0.00116 -0.00071
Cl5 0.00029 -0.00163 -0.00017
Cl6 -0.00407 0.00578 -0.00558
Cl7 0.00552 0.00221 -0.00667
Cl8 0.00074 -0.00017 -0.00126
Cl9 0.00135 -0.00011 -0.00436
Cl10 -0.00003 -0.00144 0.00142
Cl11 -0.00001 -0.00042 -0.00022
Cl12 0.00032 0.00202 0.00090
Br1 -0.00015 0.00133 0.00117
Br2 -0.00051 -0.00040 0.00130
Br3 -0.00038 0.00160 -0.00165
Br4 0.00040 -0.00132 0.00286
Br5 0.00107 0.00276 -0.00467
Br6 0.00056 -0.00076 -0.00053
Br7 -0.00010 -0.00098 -0.00057
Br8 -0.00059 0.00201 -0.00316
Br9 -0.00013 -0.00241 0.00076
Br10 0.00064 -0.00036 -0.00189
Br11 0.00012 0.00116 0.00140
Br12 0.00157 0.00119 -0.00116
Sr1 -0.00441 0.00519 -0.00722
Sr2 0.00132 0.00467 -0.00088
Sr3 -0.00455 0.00276 -0.00577
Sr4 -0.00054 0.00549 0.00502
Sr5 0.00246 -0.00063 -0.00626
Sr6 -0.00530 -0.01443 0.04856
Sr7 0.00382 0.00421 0.00144
Sr8 -0.00018 -0.00078 -0.00193
Ba1 0.00245 -0.00417 0.00639
Ba2 0.00099 -0.00061 -0.00683
Ba3 -0.00190 -0.00339 0.00068
Ba4 0.00217 -0.00681 -0.00170

Sr7 moved by 0.01500 0.00000 0.00001
Cl1 -0.00020 0.00089 0.00075
Cl2 -0.00114 -0.00033 -0.00042
Cl3 -0.00075 -0.00083 -0.00104
Cl4 0.00357 -0.00339 0.00177
Cl5 0.00735 0.00195 -0.00243
Cl6 -0.00087 -0.00087 0.00021
Cl7 0.00327 0.00412 0.00087
Cl8 0.00954 0.00310 0.00668
Cl9 -0.00203 0.00001 0.00019
Cl10 -0.00008 -0.00070 0.00100
Cl11 0.00164 0.00051 0.00019
Cl12 0.00009 0.00102 -0.00105
Br1 0.00007 0.00101 0.00046
Br2 -0.00078 -0.00022 0.00048
Br3 -0.00130 0.00078 -0.00122
Br4 0.00336 -0.00053 0.00111
Br5 0.00017 -0.00028 -0.00134
Br6 0.00164 0.00011 0.00061
Br7 0.00314 -0.00165 -0.00040
Br8 -0.00054 0.00206 0.00067
Br9 -0.00127 -0.00154 -0.00109
Br10 0.00349 -0.00117 0.00061
Br11 0.00058 0.00084 -0.00106
Br12 0.00051 0.00021 0.00072
Sr1 0.00040 0.00426 -0.00290
Sr2 -0.00345 0.00270 0.00268
Sr3 0.00544 -0.00199 -0.00511
Sr4 0.01020 0.00227 0.00068
Sr5 -0.00032 0.00086 0.00304
Sr6 0.00668 0.00378 -0.00231
Sr7 -0.04492 -0.00796 -0.00964
Sr8 0.00184 0.00083 -0.00190
Ba1 -0.00216 -0.00359 0.00123
Ba2 0.00029 -0.00359 0.00488
Ba3 -0.00182 0.00359 -0.00101
Ba4 -0.00163 -0.00626 0.00407

Sr7 moved by -0.01500 0.00000 -0.00001
Cl1 -0.00072 0.00092 0.00000
Cl2 0.00171 0.00138 -0.00035
Cl3 -0.00032 0.00013 0.00122
Cl4 -0.00327 0.00329 -0.00287
Cl5 -0.00922 -0.00377 0.00392
Cl6 0.00032 -0.00015 0.00000
Cl7 -0.00419 -0.00334 -0.00068
Cl8 -0.00770 -0.00308 -0.00801
Cl9 0.00260 0.00059 -0.00065
Cl10 -0.00058 -0.00151 -0.00081
Cl11 -0.00048 -0.00113 0.00023
Cl12 0.00088 0.00083 -0.00046
Br1 -0.00114 0.00031 0.00001
Br2 0.00021 -0.00006 -0.00108
Br3 0.00111 0.00118 -0.00093
Br4 -0.00207 -0.00025 0.00060
Br5 0.00010 0.00109 -0.00144
Br6 -0.00017 -0.00048 0.00109
Br7 -0.00360 0.00084 0.00134
Br8 -0.00001 -0.00044 0.00125
Br9 0.00064 -0.00114 -0.00025
Br10 -0.00363 -0.00273 0.00199
Br11 -0.00064 0.00070 0.00005
Br12 0.00151 0.00032 0.00143
Sr1 -0.00028 0.00276 -0.00095
Sr2 0.00173 -0.00134 -0.00081
Sr3 -0.00549 0.00181 0.00256
Sr4 -0.00828 0.00102 -0.00017
Sr5 -0.00012 -0.00040 -0.00126
Sr6 -0.00634 -0.00527 0.00080
Sr7 0.04463 0.00879 0.00594
Sr8 0.00004 0.00039 0.00238
Ba1 0.00418 0.00194 0.00164
Ba2 -0.00047 0.00029 -0.00380
Ba3 0.00116 -0.00265 0.00313
Ba4 -0.00209 -0.00084 -0.00507

Sr7 moved by -0.00334 0.01462 -0.00001
Cl1 -0.00095 0.00114 0.00262
Cl2 -0.00053 -0.00057 -0.00171
Cl3 -0.00080 0.00031 -0.00019
Cl4 -0.00387 0.01786 -0.01026
Cl5 -0.00037 0.00324 0.00062
Cl6 -0.00003 -0.00320 0.00055
Cl7 0.00392 0.01499 0.00307
Cl8 0.00283 0.00461 0.00231
Cl9 0.00052 0.00270 0.00003
Cl10 -0.00022 -0.00183 -0.00128
Cl11 0.00084 -0.00217 0.00045
Cl12 0.00077 0.00046 -0.00057
Br1 0.00024 -0.00113 -0.00044
Br2 -0.00003 -0.00003 0.00037
Br3 0.00045 -0.00067 -0.00083
Br4 0.00014 0.00208 -0.00054
Br5 -0.00052 -0.00207 -0.00179
Br6 -0.00045 0.00337 0.00004
Br7 -0.00126 0.00374 0.00124
Br8 0.00202 0.00112 0.00134
Br9 -0.00014 -0.00171 -0.00157
Br10 -0.00011 0.00143 0.00058
Br11 -0.00007 0.00111 -0.00060
Br12 0.00077 -0.00024 0.00173
Sr1 -0.00043 0.00517 -0.00208
Sr2 0.00048 0.00282 0.00335
Sr3 -0.00259 -0.00224 0.00159
Sr4 -0.00034 0.00197 0.00023
Sr5 0.00058 0.00184 0.00586
Sr6 0.00285 0.00098 -0.00268
Sr7 0.00093 -0.05982 0.00579
Sr8 0.00100 -0.00256 0.00161
Ba1 -0.00217 0.01202 0.00187
Ba2 -0.00272 -0.00327 -0.00448
Ba3 0.00331 0.00381 -0.00163
Ba4 -0.00405 -0.00525 -0.00464

Sr7 moved by 0.00334 -0.01462 0.00001
Cl1 0.00003 0.00066 -0.00187
Cl2 0.00109 0.00163 0.00093
Cl3 -0.00027 -0.00100 0.00039
Cl4 0.00450 -0.01930 0.01004
Cl5 -0.00061 -0.00471 0.00048
Cl6 -0.00052 0.00217 -0.00032
Cl7 -0.00445 -0.01322 -0.00260
Cl8 -0.00072 -0.00433 -0.00323
Cl9 0.00003 -0.00209 -0.00051
Cl10 -0.00043 -0.00037 0.00148
Cl11 0.00033 0.00155 -0.00001
Cl12 0.00019 0.00138 -0.00095
Br1 -0.00129 0.00246 0.00089
Br2 -0.00055 -0.00026 -0.00095
Br3 -0.00066 0.00261 -0.00131
Br4 0.00115 -0.00284 0.00224
Br5 0.00082 0.00288 -0.00099
Br6 0.00126 -0.00375 0.00149
Br7 0.00088 -0.00471 -0.00041
Br8 -0.00254 0.00057 0.00057
Br9 -0.00051 -0.00098 0.00022
Br10 0.00002 -0.00528 0.00195
Br11 0.00002 0.00044 -0.00041
Br12 0.00124 0.00077 0.00042
Sr1 0.00055 0.00186 -0.00178
Sr2 -0.00222 -0.00143 -0.00148
Sr3 0.00254 0.00197 -0.00419
Sr4 0.00232 0.00142 0.00034
Sr5 -0.00099 -0.00138 -0.00403
Sr6 -0.00249 -0.00257 0.00117
Sr7 -0.00267 0.06046 -0.01034
Sr8 0.00089 0.00379 -0.00114
Ba1 0.00417 -0.01368 0.00097
Ba2 0.00261 0.00003 0.00555
Ba3 -0.00404 -0.00284 0.00375
Ba4 0.00032 -0.00190 0.00366

Sr7 moved by -0.00267 -0.00591 0.01353
Cl1 0.00009 0.00214 -0.00336
Cl2 0.00061 0.00097 0.00063
Cl3 -0.00117 -0.00115 -0.00100
Cl4 0.00315 -0.01534 0.01080
Cl5 -0.00604 -0.00369 0.00642
Cl6 0.00025 0.00053 0.00079
Cl7 -0.00189 -0.00265 0.00290
Cl8 0.00463 0.00069 0.00761
Cl9 0.00103 -0.00021 0.00013
Cl10 0.00029 -0.00199 -0.00192
Cl11 -0.00009 0.00065 0.00012
Cl12 0.00021 0.00125 -0.00224
Br1 -0.00060 0.00099 -0.00002
Br2 -0.00010 0.00057 -0.00235
Br3 -0.00028 0.00205 -0.00066
Br4 0.00039 -0.00170 -0.00149
Br5 0.00054 0.00104 0.00049
Br6 0.00086 -0.00211 0.00458
Br7 -0.00114 -0.00076 0.00425
Br8 -0.00145 0.00042 0.00437
Br9 -0.00069 -0.00205 -0.00251
Br10 -0.00147 -0.00483 0.00649
Br11 -0.00032 0.00069 -0.00257
Br12 0.00115 0.00095 -0.00019
Sr1 -0.00091 0.00015 0.00428
Sr2 -0.00043 0.00270 0.00333
Sr3 -0.00422 0.00368 -0.00005
Sr4 -0.00050 0.00151 -0.00538
Sr5 0.00147 0.00264 0.00060
Sr6 -0.00377 -0.00367 -0.00350
Sr7 0.00382 0.03305 -0.04821
Sr8 -0.00109 0.00264 0.00515
Ba1 0.00310 -0.00554 -0.00357
Ba2 0.00478 -0.00300 0.00633
Ba3 -0.00337 -0.00472 0.00471
Ba4 0.00318 -0.00590 0.00504

Sr7 moved by 0.00267 0.00591 -0.01353
Cl1 -0.00102 -0.00032 0.00411
Cl2 -0.00004 0.00010 -0.00138
Cl3 0.00009 0.00045 0.00120
Cl4 -0.00255 0.01420 -0.01139
Cl5 0.00460 0.00203 -0.00514
Cl6 -0.00081 -0.00157 -0.00058
Cl7 0.00096 0.00335 -0.00272
Cl8 -0.00265 -0.00055 -0.00863
Cl9 -0.00049 0.00081 -0.00063
Cl10 -0.00093 -0.00023 0.00211
Cl11 0.00127 -0.00128 0.00030
Cl12 0.00076 0.00059 0.00072
Br1 -0.00045 0.00034 0.00050
Br2 -0.00047 -0.00086 0.00177
Br3 0.00008 -0.00010 -0.00147
Br4 0.00088 0.00093 0.00343
Br5 -0.00027 -0.00023 -0.00327
Br6 -0.00004 0.00171 -0.00305
Br7 0.00062 0.00002 -0.00326
Br8 0.00110 0.00108 -0.00246
Br9 0.00004 -0.00064 0.00115
Br10 0.00157 0.00138 -0.00459
Br11 0.00027 0.00087 0.00157
Br12 0.00086 -0.00042 0.00233
Sr1 0.00102 0.00690 -0.00812
Sr2 -0.00129 -0.00132 -0.00144
Sr3 0.00413 -0.00389 -0.00259
Sr4 0.00243 0.00185 0.00596
Sr5 -0.00187 -0.00217 0.00116
Sr6 0.00417 0.00211 0.00207
Sr7 -0.00468 -0.03171 0.04450
Sr8 0.00301 -0.00146 -0.00469
Ba1 -0.00109 0.00385 0.00643
Ba2 -0.00486 -0.00028 -0.00526
Ba3 0.00265 0.00565 -0.00261
Ba4 -0.00699 -0.00121 -0.00603

Sr8 moved by 0.01500 0.00000 0.00001
Cl1 0.00325 -0.00177 0.00212
Cl2 0.00011 0.00001 -0.00154
Cl3 -0.00197 -0.00128 0.00002
Cl4 0.00054 -0.00002 -0.00024
Cl5 -0.00089 -0.00062 0.00025
Cl6 0.00074 0.00044 -0.00012
Cl7 -0.00019 0.00072 0.00105
Cl8 -0.00133 -0.00018 -0.00005
Cl9 0.00903 0.00324 0.00782
Cl10 0.00346 0.00187 0.00073
Cl11 -0.00001 -0.00075 0.00038
Cl12 0.01011 0.00431 -0.00466
Br1 0.00236 0.00043 0.00028
Br2 -0.00141 -0.00040 -0.00044
Br3 -0.00060 0.00083 -0.00022
Br4 0.00134 0.00001 0.00106
Br5 -0.00030 0.00035 -0.00175
Br6 0.00104 -0.00008 0.00012
Br7 0.00317 0.00024 0.00007
Br8 -0.00107 0.00051 0.00055
Br9 -0.00048 -0.00013 -0.00082
Br10 0.00285 -0.00265 0.00095
Br11 0.00176 0.00125 -0.00041
Br12 0.00093 -0.00022 0.00106
Sr1 -0.00305 0.00082 -0.00231
Sr2 0.00549 0.00514 -0.00067
Sr3 -0.00011 0.00055 0.00071
Sr4 0.00117 -0.00092 0.00444
Sr5 0.00528 -0.00181 -0.00301
Sr6 -0.00234 0.00117 0.00087
Sr7 0.00041 0.00049 -0.00385
Sr8 -0.04686 -0.00867 -0.00673
Ba1 0.00127 -0.00021 0.00048
Ba2 -0.00160 0.00162 -0.00141
Ba3 0.00011 -0.00150 0.00542
Ba4 0.00780 -0.00281 -0.00014

Sr8 moved by -0.01500 0.00000 -0.00001
Cl1 -0.00414 0.00356 -0.00135
Cl2 0.00045 0.00105 0.00079
Cl3 0.00089 0.00060 0.00018
Cl4 -0.00018 -0.00011 -0.00082
Cl5 -0.00012 -0.00086 0.00085
Cl6 -0.00129 -0.00146 0.00033
Cl7 -0.00072 0.00000 -0.00087
Cl8 0.00347 0.00044 -0.00087
Cl9 -0.00817 -0.00243 -0.00785
Cl10 -0.00410 -0.00413 -0.00055
Cl11 0.00117 0.00012 0.00004
Cl12 -0.00827 -0.00211 0.00271
Br1 -0.00341 0.00090 0.00019
Br2 0.00083 0.00010 -0.00014
Br3 0.00039 0.00112 -0.00191
Br4 -0.00003 -0.00077 0.00063
Br5 0.00057 0.00045 -0.00104
Br6 -0.00022 -0.00031 0.00139
Br7 -0.00374 -0.00095 0.00103
Br8 0.00074 0.00097 0.00138
Br9 0.00007 -0.00269 -0.00051
Br10 -0.00310 -0.00119 0.00180
Br11 -0.00253 0.00026 -0.00080
Br12 0.00108 0.00075 0.00109
Sr1 0.00314 0.00619 -0.00156
Sr2 -0.00720 -0.00385 0.00257
Sr3 0.00008 -0.00076 -0.00331
Sr4 0.00075 0.00426 -0.00385
Sr5 -0.00570 0.00224 0.00474
Sr6 0.00270 -0.00274 -0.00235
Sr7 -0.00139 -0.00003 0.00011
Sr8 0.04810 0.00950 0.00725
Ba1 0.00072 -0.00145 0.00237
Ba2 0.00143 -0.00487 0.00245
Ba3 -0.00077 0.00249 -0.00334
Ba4 -0.01152 -0.00424 -0.00078

Sr8 moved by -0.00334 0.01462 -0.00001
Cl1 -0.00435 0.01638 -0.00714
Cl2 0.00002 0.00112 -0.00065
Cl3 -0.00123 -0.00137 -0.00115
Cl4 -0.00025 0.00008 0.00152
Cl5 -0.00029 -0.00116 0.00070
Cl6 -0.00005 -0.00263 0.00049
Cl7 -0.00032 -0.00039 -0.00142
Cl8 0.00131 0.00229 -0.00001
Cl9 0.00177 0.00478 0.00212
Cl10 0.00294 0.01166 0.00215
Cl11 0.00075 -0.00314 0.00085
Cl12 0.00068 0.00504 -0.00073
Br1 -0.00112 0.00330 -0.00062
Br2 0.00036 -0.00194 0.00002
Br3 0.00017 0.00106 -0.00037
Br4 0.00146 -0.00228 0.00017
Br5 -0.00010 -0.00005 -0.00080
Br6 0.00043 0.00010 0.00070
Br7 -0.00040 0.00290 -0.00017
Br8 0.00006 0.00042 0.00013
Br9 0.00209 -0.00104 -0.00037
Br10 -0.00093 0.00189 0.00165
Br11 -0.00094 0.00420 -0.00136
Br12 0.00015 -0.00233 0.00066
Sr1 -0.00306 0.01588 -0.00137
Sr2 0.00173 0.00244 -0.00090
Sr3 0.00083 0.00153 0.00346
Sr4 -0.00091 0.00002 -0.00337
Sr5 -0.00277 -0.00175 0.00387
Sr6 0.00171 0.00127 0.00170
Sr7 -0.00048 -0.00295 -0.00054
Sr8 0.00301 -0.05333 0.00623
Ba1 0.00053 0.00096 0.00110
Ba2 0.00353 0.00159 -0.00229
Ba3 -0.00291 -0.00117 -0.00386
Ba4 -0.00340 -0.00338 -0.00038

Sr8 moved by 0.00334 -0.01462 0.00001
Cl1 0.00315 -0.01337 0.00720
Cl2 0.00055 -0.00007 -0.00011
Cl3 0.00017 0.00067 0.00136
Cl4 0.00061 -0.00021 -0.00258
Cl5 -0.00071 -0.00031 0.00041
Cl6 -0.00050 0.00160 -0.00030
Cl7 -0.00059 0.00110 0.00158
Cl8 0.00082 -0.00205 -0.00089
Cl9 -0.00120 -0.00422 -0.00260
Cl10 -0.00394 -0.01492 -0.00223
Cl11 0.00042 0.00254 -0.00044
Cl12 0.00025 -0.00320 -0.00078
Br1 0.00006 -0.00198 0.00108
Br2 -0.00091 0.00166 -0.00060
Br3 -0.00037 0.00089 -0.00178
Br4 -0.00017 0.00151 0.00154
Br5 0.00037 0.00085 -0.00199
Br6 0.00038 -0.00050 0.00083
Br7 -0.00022 -0.00367 0.00134
Br8 -0.00038 0.00106 0.00181
Br9 -0.00253 -0.00184 -0.00094
Br10 0.00061 -0.00558 0.00122
Br11 0.00089 -0.00266 0.00035
Br12 0.00183 0.00286 0.00148
Sr1 0.00317 -0.00886 -0.00247
Sr2 -0.00345 -0.00106 0.00280
Sr3 -0.00088 -0.00174 -0.00611
Sr4 0.00285 0.00337 0.00395
Sr5 0.00236 0.00226 -0.00209
Sr6 -0.00134 -0.00287 -0.00317
Sr7 -0.00051 0.00341 -0.00320
Sr8 -0.00041 0.05451 -0.00510
Ba1 0.00146 -0.00262 0.00176
Ba2 -0.00363 -0.00488 0.00332
Ba3 0.00219 0.00210 0.00595
Ba4 -0.00038 -0.00377 -0.00060

Sr8 moved by -0.00267 -0.00591 0.01353
Cl1 0.00148 -0.00922 0.00887
Cl2 -0.00040 -0.00022 -0.00150
Cl3 -0.00021 0.00003 0.00109
Cl4 0.00065 0.00116 -0.00405
Cl5 -0.00074 -0.00038 -0.00086
Cl6 -0.00096 0.00035 -0.00002
Cl7 -0.00001 -0.00040 -0.00197
Cl8 0.00188 -0.00024 -0.00018
Cl9 0.00469 0.00088 0.00869
Cl10 -0.00160 -0.00410 0.00300
Cl11 0.00109 0.00065 0.00081
Cl12 -0.00542 -0.00223 0.00530
Br1 -0.00078 -0.00057 -0.00075
Br2 -0.00066 0.00093 -0.00001
Br3 -0.00005 0.00170 -0.00326
Br4 0.00058 -0.00001 0.00059
Br5 0.00029 0.00097 -0.00255
Br6 0.00008 -0.00034 -0.00148
Br7 -0.00182 -0.00351 0.00604
Br8 -0.00049 0.00016 -0.00066
Br9 -0.00154 -0.00174 0.00279
Br10 -0.00067 -0.00265 0.00463
Br11 0.00043 -0.00110 0.00331
Br12 0.00148 0.00094 0.00292
Sr1 0.00196 -0.00101 -0.00660
Sr2 -0.00468 -0.00216 -0.00172
Sr3 0.00169 0.00236 -0.00150
Sr4 0.00563 -0.00058 0.00522
Sr5 -0.00447 0.00419 0.00224
Sr6 0.00069 0.00139 0.00166
Sr7 -0.00268 0.00230 0.00304
Sr8 0.00653 0.02828 -0.04526
Ba1 -0.00004 -0.00436 0.00767
Ba2 -0.00282 -0.00684 0.00423
Ba3 0.00425 -0.00104 0.00659
Ba4 -0.00336 -0.00357 -0.00631

Sr8 moved by 0.00267 0.00591 -0.01353
Cl1 -0.00260 0.01182 -0.00846
Cl2 0.00098 0.00129 0.00073
Cl3 -0.00086 -0.00074 -0.00090
Cl4 -0.00029 -0.00131 0.00298
Cl5 -0.00027 -0.00110 0.00196
Cl6 0.00040 -0.00137 0.00024
Cl7 -0.00092 0.00112 0.00214
Cl8 0.00027 0.00049 -0.00070
Cl9 -0.00394 -0.00016 -0.00901
Cl10 0.00095 0.00189 -0.00282
Cl11 0.00008 -0.00125 -0.00037
Cl12 0.00689 0.00427 -0.00703
Br1 -0.00025 0.00187 0.00089
Br2 0.00009 -0.00122 -0.00059
Br3 -0.00015 0.00025 0.00112
Br4 0.00072 -0.00075 0.00109
Br5 -0.00001 -0.00017 -0.00024
Br6 0.00073 -0.00006 0.00299
Br7 0.00102 0.00235 -0.00423
Br8 0.00017 0.00133 0.00261
Br9 0.00092 -0.00096 -0.00411
Br10 0.00048 -0.00124 -0.00191
Br11 -0.00049 0.00266 -0.00432
Br12 0.00052 -0.00041 -0.00077
Sr1 -0.00186 0.00806 0.00274
Sr2 0.00292 0.00351 0.00355
Sr3 -0.00174 -0.00260 -0.00108
Sr4 -0.00362 0.00393 -0.00463
Sr5 0.00409 -0.00374 -0.00041
Sr6 -0.00033 -0.00297 -0.00315
Sr7 0.00167 -0.00180 -0.00676
Sr8 -0.00493 -0.02772 0.04566
Ba1 0.00204 0.00267 -0.00482
Ba2 0.00271 0.00361 -0.00319
Ba3 -0.00500 0.00201 -0.00451
Ba4 -0.00037 -0.00356 0.00533

Ba1 moved by 0.01500 0.00000 0.00001
Cl1 -0.00051 0.00136 0.00110
Cl2 -0.00241 0.00040 0.00014
Cl3 -0.00105 -0.00033 -0.00022
Cl4 0.00410 -0.00445 -0.00331
Cl5 -0.00159 -0.00126 0.00115
Cl6 0.01552 0.00016 -0.00865
Cl7 0.00963 -0.00907 0.00423
Cl8 0.00131 0.00087 -0.00100
Cl9 -0.00029 0.00001 -0.00043
Cl10 0.00000 -0.00117 0.00031
Cl11 0.00410 0.00031 0.00440
Cl12 0.00112 0.00089 -0.00155
Br1 0.00260 0.00093 -0.00142
Br2 -0.00076 -0.00033 -0.00078
Br3 0.00498 0.00285 0.00166
Br4 0.00133 0.00010 0.00058
Br5 0.00732 -0.00135 -0.00003
Br6 -0.00009 -0.00016 0.00066
Br7 0.00252 0.00024 0.00047
Br8 0.00512 0.00624 0.00156
Br9 -0.00099 -0.00187 -0.00003
Br10 0.00062 -0.00092 0.00241
Br11 -0.00019 0.00077 -0.00055
Br12 -0.00038 0.00021 0.00074
Sr1 -0.00165 0.00275 -0.00586
Sr2 -0.00054 -0.00103 0.00558
Sr3 0.00105 0.00112 -0.00309
Sr4 0.00766 0.00612 -0.00104
Sr5 0.00012 -0.00123 0.00554
Sr6 0.00953 -0.00160 -0.00086
Sr7 -0.00366 -0.00375 -0.00191
Sr8 0.00122 0.00018 -0.00104
Ba1 -0.06746 0.00751 0.00221
Ba2 -0.00252 -0.00060 0.00113
Ba3 0.00631 -0.00128 -0.00393
Ba4 -0.00206 -0.00263 0.00182

Ba1 moved by -0.01500 0.00000 -0.00001
Cl1 -0.00042 0.00046 -0.00033
Cl2 0.00298 0.00068 -0.00093
Cl3 -0.00002 -0.00036 0.00041
Cl4 -0.00371 0.00438 0.00227
Cl5 0.00058 -0.00023 -0.00006
Cl6 -0.01506 -0.00115 0.00821
Cl7 -0.01027 0.00932 -0.00390
Cl8 0.00082 -0.00064 0.00012
Cl9 0.00085 0.00059 -0.00005
Cl10 -0.00066 -0.00105 -0.00011
Cl11 -0.00287 -0.00092 -0.00394
Cl12 -0.00014 0.00095 0.00003
Br1 -0.00364 0.00038 0.00195
Br2 0.00018 0.00004 0.00018
Br3 -0.00477 -0.00071 -0.00354
Br4 -0.00003 -0.00086 0.00111
Br5 -0.00794 0.00237 -0.00294
Br6 0.00092 -0.00024 0.00086
Br7 -0.00309 -0.00092 0.00058
Br8 -0.00558 -0.00501 0.00036
Br9 0.00035 -0.00082 -0.00130
Br10 -0.00075 -0.00301 0.00026
Br11 0.00013 0.00078 -0.00046
Br12 0.00238 0.00033 0.00143
Sr1 0.00173 0.00427 0.00197
Sr2 -0.00113 0.00240 -0.00374
Sr3 -0.00108 -0.00134 0.00048
Sr4 -0.00572 -0.00268 0.00159
Sr5 -0.00056 0.00168 -0.00372
Sr6 -0.00916 -0.00006 -0.00063
Sr7 0.00268 0.00420 -0.00183
Sr8 0.00067 0.00102 0.00151
Ba1 0.06866 -0.00899 0.00093
Ba2 0.00236 -0.00267 -0.00010
Ba3 -0.00700 0.00228 0.00612
Ba4 -0.00167 -0.00446 -0.00279

Ba1 moved by -0.00334 0.01462 -0.00001
Cl1 -0.00022 0.00088 -0.00115
Cl2 0.00092 0.00224 0.00054
Cl3 -0.00045 -0.00095 0.00052
Cl4 -0.00638 0.01756 0.00971
Cl5 0.00045 -0.00326 0.00058
Cl6 -0.00276 0.00295 0.00176
Cl7 -0.01212 0.01614 -0.00583
Cl8 0.00180 -0.00176 -0.00035
Cl9 -0.00076 -0.00186 -0.00087
Cl10 -0.00033 -0.00027 0.00118
Cl11 0.00076 0.00290 0.00434
Cl12 0.00035 0.00161 -0.00101
Br1 -0.00102 0.00382 -0.00149
Br2 -0.00047 -0.00052 -0.00089
Br3 0.00041 0.00381 -0.00093
Br4 0.00069 -0.00211 0.00163
Br5 -0.00307 0.00381 -0.00177
Br6 -0.00011 -0.00300 0.00095
Br7 -0.00076 0.00283 0.00009
Br8 0.00320 0.01028 0.00159
Br9 -0.00046 -0.00107 -0.00020
Br10 0.00080 -0.00417 -0.00052
Br11 0.00015 0.00069 -0.00047
Br12 0.00092 0.00073 0.00068
Sr1 -0.00031 0.00296 -0.00061
Sr2 -0.00240 -0.00071 -0.00321
Sr3 0.00100 0.00195 -0.00417
Sr4 0.00408 0.00356 -0.00053
Sr5 -0.00189 -0.00116 -0.00462
Sr6 -0.00260 -0.00265 0.00183
Sr7 -0.00249 0.01335 -0.00212
Sr8 0.00149 0.00263 -0.00233
Ba1 0.02420 -0.06843 -0.00487
Ba2 0.00238 0.00067 0.00442
Ba3 -0.00403 -0.00177 0.00521
Ba4 -0.00101 -0.00168 0.00291

Ba1 moved by 0.00334 -0.01462 0.00001
Cl1 -0.00071 0.00093 0.00190
Cl2 -0.00036 -0.00119 -0.00132
Cl3 -0.00062 0.00025 -0.00033
Cl4 0.00636 -0.01663 -0.01007
Cl5 -0.00144 0.00178 0.00053
Cl6 0.00218 -0.00396 -0.00154
Cl7 0.01203 -0.01644 0.00643
Cl8 0.00035 0.00202 -0.00053
Cl9 0.00131 0.00246 0.00039
Cl10 -0.00032 -0.00193 -0.00097
Cl11 0.00039 -0.00347 -0.00389
Cl12 0.00062 0.00023 -0.00050
Br1 -0.00004 -0.00247 0.00197
Br2 -0.00010 0.00024 0.00030
Br3 -0.00061 -0.00187 -0.00119
Br4 0.00061 0.00135 0.00004
Br5 0.00320 -0.00298 -0.00102
Br6 0.00091 0.00260 0.00056
Br7 0.00021 -0.00314 0.00073
Br8 -0.00384 -0.00932 0.00031
Br9 -0.00018 -0.00160 -0.00115
Br10 -0.00096 0.00024 0.00322
Br11 -0.00021 0.00086 -0.00053
Br12 0.00108 -0.00020 0.00146
Sr1 0.00040 0.00408 -0.00319
Sr2 0.00068 0.00203 0.00508
Sr3 -0.00105 -0.00217 0.00157
Sr4 -0.00210 -0.00027 0.00110
Sr5 0.00148 0.00166 0.00646
Sr6 0.00298 0.00112 -0.00335
Sr7 0.00148 -0.01288 -0.00162
Sr8 0.00041 -0.00142 0.00277
Ba1 -0.02219 0.06674 0.00672
Ba2 -0.00248 -0.00394 -0.00333
Ba3 0.00329 0.00269 -0.00310
Ba4 -0.00274 -0.00540 -0.00391

Ba1 moved by -0.00267 -0.00591 0.01353
Cl1 -0.00026 -0.00043 -0.00137
Cl2 0.00087 0.00061 0.00002
Cl3 -0.00086 -0.00002 -0.00139
Cl4 -0.00132 0.00196 0.00402
Cl5 -0.00015 -0.00047 0.00137
Cl6 -0.01070 -0.00250 0.00928
Cl7 0.00508 -0.00782 0.00619
Cl8 0.00032 0.00108 0.00031
Cl9 0.00122 0.00147 0.00008
Cl10 0.00022 0.00045 -0.00363
Cl11 0.00372 0.00187 0.02071
Cl12 -0.00050 -0.00016 -0.00266
Br1 -0.00259 -0.00205 0.00939
Br2 -0.00045 -0.00058 -0.00227
Br3 0.00017 -0.00015 0.00242
Br4 0.00046 0.00081 -0.00071
Br5 0.00124 -0.00081 0.00250
Br6 0.00028 0.00065 0.00184
Br7 -0.00075 -0.00254 0.00359
Br8 -0.00277 -0.00466 0.00400
Br9 0.00002 -0.00047 -0.00268
Br10 0.00016 -0.00266 0.00199
Br11 0.00021 0.00108 -0.00227
Br12 0.00063 -0.00037 0.00003
Sr1 -0.00295 0.00436 0.00548
Sr2 0.00412 -0.00259 0.00603
Sr3 -0.00232 -0.00437 0.00069
Sr4 -0.00345 -0.00234 -0.00290
Sr5 0.00454 -0.00168 0.00652
Sr6 -0.00136 0.00257 -0.00572
Sr7 0.00097 -0.00363 -0.00661
Sr8 -0.00020 -0.00059 0.00748
Ba1 0.01027 0.01925 -0.06712
Ba2 0.00112 0.00009 0.00287
Ba3 -0.00481 0.00412 0.00261
Ba4 -0.00017 0.00052 -0.00010

Ba1 moved by 0.00267 0.00591 -0.01353
Cl1 -0.00067 0.00223 0.00213
Cl2 -0.00028 0.00045 -0.00077
Cl3 -0.00021 -0.00067 0.00159
Cl4 0.00170 -0.00208 -0.00512
Cl5 -0.00086 -0.00100 -0.00025
Cl6 0.01070 0.00146 -0.00938
Cl7 -0.00580 0.00833 -0.00600
Cl8 0.00182 -0.00083 -0.00122
Cl9 -0.00067 -0.00087 -0.00058
Cl10 -0.00087 -0.00266 0.00384
Cl11 -0.00279 -0.00278 -0.02136
Cl12 0.00146 0.00198 0.00115
Br1 0.00131 0.00314 -0.00801
Br2 -0.00012 0.00030 0.00169
Br3 -0.00034 0.00209 -0.00455
Br4 0.00082 -0.00156 0.00240
Br5 -0.00096 0.00161 -0.00530
Br6 0.00054 -0.00105 -0.00033
Br7 0.00022 0.00225 -0.00282
Br8 0.00238 0.00603 -0.00209
Br9 -0.00066 -0.00221 0.00133
Br10 -0.00030 -0.00127 0.00066
Br11 -0.00026 0.00046 0.00127
Br12 0.00138 0.00090 0.00211
Sr1 0.00309 0.00265 -0.00937
Sr2 -0.00591 0.00397 -0.00418
Sr3 0.00225 0.00409 -0.00333
Sr4 0.00544 0.00568 0.00350
Sr5 -0.00488 0.00212 -0.00470
Sr6 0.00172 -0.00412 0.00425
Sr7 -0.00197 0.00409 0.00291
Sr8 0.00210 0.00182 -0.00698
Ba1 -0.00862 -0.02044 0.07079
Ba2 -0.00126 -0.00336 -0.00186
Ba3 0.00407 -0.00310 -0.00055
Ba4 -0.00357 -0.00764 -0.00086

Ba2 moved by 0.01500 0.00000 0.00001
Cl1 0.01249 0.00575 -0.00526
Cl2 -0.00025 0.00011 -0.00015
Cl3 0.00360 0.00484 0.00129
Cl4 0.01098 0.00365 0.01035
Cl5 -0.00314 -0.00109 0.00112
Cl6 0.00002 -0.00014 0.00090
Cl7 0.00069 0.00121 -0.00017
Cl8 0.00066 0.00026 -0.00074
Cl9 0.00067 0.00030 0.00003
Cl10 -0.00180 -0.00200 0.00004
Cl11 0.00037 -0.00089 -0.00110
Cl12 0.00388 -0.00192 0.00084
Br1 -0.00064 -0.00003 0.00010
Br2 0.00910 0.00065 0.00248
Br3 0.00479 -0.00269 -0.00423
Br4 0.00445 -0.00235 0.00121
Br5 -0.00060 0.00021 -0.00168
Br6 0.00357 0.00096 -0.00051
Br7 0.00031 -0.00027 -0.00004
Br8 -0.00063 0.00066 0.00066
Br9 0.00026 -0.00088 -0.00041
Br10 -0.00062 -0.00209 0.00223
Br11 -0.00137 0.00049 -0.00068
Br12 0.00385 0.00003 0.00055
Sr1 0.00608 0.00140 -0.00616
Sr2 -0.00099 0.00147 0.00298
Sr3 0.00661 0.00478 -0.00304
Sr4 0.00181 0.00188 -0.00177
Sr5 -0.00339 -0.00258 0.00059
Sr6 0.00031 -0.00015 -0.00161
Sr7 -0.00011 -0.00241 0.00238
Sr8 -0.00056 0.00392 -0.00167
Ba1 -0.00144 0.00110 0.00311
Ba2 -0.06755 -0.00946 -0.00732
Ba3 0.00984 0.00109 0.00129
Ba4 -0.00128 -0.00582 0.00439

Ba2 moved by -0.01500 0.00000 -0.00001
Cl1 -0.01432 -0.00435 0.00649
Cl2 0.00083 0.00096 -0.00061
Cl3 -0.00468 -0.00546 -0.00107
Cl4 -0.01096 -0.00400 -0.01196
Cl5 0.00213 -0.00039 0.00002
Cl6 -0.00058 -0.00089 -0.00069
Cl7 -0.00163 -0.00051 0.00034
Cl8 0.00148 0.00000 -0.00014
Cl9 -0.00011 0.00029 -0.00052
Cl10 0.00115 -0.00023 0.00015
Cl11 0.00080 0.00027 0.00151
Cl12 -0.00296 0.00378 -0.00237
Br1 -0.00042 0.00137 0.00038
Br2 -0.00872 -0.00088 -0.00277
Br3 -0.00488 0.00449 0.00194
Br4 -0.00352 0.00185 0.00044
Br5 0.00088 0.00060 -0.00110
Br6 -0.00277 -0.00132 0.00198
Br7 -0.00089 -0.00042 0.00110
Br8 0.00031 0.00082 0.00128
Br9 -0.00091 -0.00181 -0.00093
Br10 0.00047 -0.00185 0.00041
Br11 0.00132 0.00108 -0.00033
Br12 -0.00185 0.00049 0.00160
Sr1 -0.00597 0.00567 0.00240
Sr2 -0.00076 -0.00011 -0.00112
Sr3 -0.00667 -0.00492 0.00039
Sr4 0.00012 0.00146 0.00233
Sr5 0.00300 0.00307 0.00123
Sr6 0.00005 -0.00142 0.00012
Sr7 -0.00086 0.00289 -0.00615
Sr8 0.00248 -0.00273 0.00216
Ba1 0.00344 -0.00277 -0.00026
Ba2 0.06806 0.00652 0.00834
Ba3 -0.01056 -0.00022 0.00075
Ba4 -0.00251 -0.00132 -0.00533

Ba2 moved by -0.00334 0.01462 -0.00001
Cl1 0.00102 0.00533 -0.00049
Cl2 0.00043 -0.00225 0.00027
Cl3 0.00521 0.01904 0.00380
Cl4 0.00224 0.00375 0.00214
Cl5 -0.00019 0.00149 0.00100
Cl6 -0.00013 -0.00126 -0.00129
Cl7 -0.00027 -0.00166 0.00056
Cl8 0.00130 -0.00034 -0.00031
Cl9 -0.00014 0.00056 0.00195
Cl10 -0.00099 -0.00232 -0.00106
Cl11 0.00033 0.00037 -0.00013
Cl12 -0.00343 0.01756 -0.00933
Br1 -0.00154 -0.00224 -0.00033
Br2 -0.00249 0.00316 -0.00154
Br3 -0.00387 0.00842 0.00294
Br4 -0.00171 0.00361 0.00054
Br5 0.00035 0.00012 -0.00222
Br6 0.00084 0.00386 -0.00140
Br7 -0.00029 -0.00007 0.00042
Br8 -0.00046 0.00028 0.00155
Br9 0.00053 -0.00333 -0.00142
Br10 0.00018 -0.00193 0.00208
Br11 0.00063 -0.00098 -0.00011
Br12 0.00045 0.00305 0.00120
Sr1 -0.00292 0.00147 0.00150
Sr2 -0.00001 0.00239 0.00582
Sr3 0.00293 0.00202 -0.00340
Sr4 0.00100 -0.00129 0.00168
Sr5 -0.00362 0.01311 0.00144
Sr6 -0.00022 0.00070 -0.00104
Sr7 -0.00247 -0.00128 -0.00558
Sr8 0.00443 0.00384 -0.00262
Ba1 0.00253 0.00128 0.00421
Ba2 0.00689 -0.07189 0.00356
Ba3 -0.00195 0.00061 0.00134
Ba4 -0.00463 -0.00517 -0.00575

Ba2 moved by 0.00334 -0.01462 0.00001
Cl1 -0.00194 -0.00352 0.00126
Cl2 0.00013 0.00330 -0.00102
Cl3 -0.00587 -0.01857 -0.00330
Cl4 -0.00186 -0.00383 -0.00319
Cl5 -0.00082 -0.00295 0.00011
Cl6 -0.00042 0.00024 0.00151
Cl7 -0.00065 0.00238 -0.00037
Cl8 0.00083 0.00059 -0.00059
Cl9 0.00071 0.00003 -0.00246
Cl10 0.00033 0.00011 0.00125
Cl11 0.00084 -0.00099 0.00055
Cl12 0.00464 -0.01688 0.00849
Br1 0.00052 0.00359 0.00082
Br2 0.00190 -0.00341 0.00095
Br3 0.00394 -0.00684 -0.00543
Br4 0.00264 -0.00406 0.00110
Br5 -0.00008 0.00068 -0.00056
Br6 0.00003 -0.00417 0.00278
Br7 -0.00029 -0.00061 0.00062
Br8 0.00014 0.00120 0.00039
Br9 -0.00116 0.00065 0.00005
Br10 -0.00033 -0.00202 0.00059
Br11 -0.00071 0.00253 -0.00090
Br12 0.00156 -0.00251 0.00096
Sr1 0.00303 0.00550 -0.00533
Sr2 -0.00171 -0.00103 -0.00390
Sr3 -0.00297 -0.00227 0.00076
Sr4 0.00094 0.00464 -0.00111
Sr5 0.00321 -0.01262 0.00035
Sr6 0.00058 -0.00227 -0.00046
Sr7 0.00148 0.00170 0.00183
Sr8 -0.00258 -0.00260 0.00312
Ba1 -0.00056 -0.00292 -0.00137
Ba2 -0.00771 0.06847 -0.00304
Ba3 0.00131 0.00039 0.00077
Ba4 0.00092 -0.00191 0.00480

Ba2 moved by -0.00267 -0.00591 0.01353
Cl1 -0.01033 -0.00413 0.00837
Cl2 0.00090 0.00156 0.00026
Cl3 -0.00230 -0.00488 0.00227
Cl4 0.00655 0.00135 0.01020
Cl5 0.00031 -0.00101 0.00073
Cl6 0.00034 -0.00134 -0.00198
Cl7 -0.00128 0.00138 0.00003
Cl8 0.00080 0.00054 -0.00193
Cl9 0.00071 0.00161 -0.00388
Cl10 0.00000 -0.00072 0.00099
Cl11 -0.00016 -0.00110 -0.00088
Cl12 0.00277 -0.01240 0.00928
Br1 0.00002 0.00156 0.00219
Br2 0.00059 -0.00193 0.00312
Br3 -0.00225 0.00257 0.00422
Br4 0.00063 -0.00176 0.00427
Br5 -0.00018 -0.00030 -0.00310
Br6 -0.00168 -0.00488 0.00845
Br7 -0.00058 -0.00043 -0.00165
Br8 -0.00001 0.00126 -0.00037
Br9 -0.00033 -0.00102 -0.00101
Br10 0.00006 -0.00117 -0.00099
Br11 -0.00030 0.00188 -0.00019
Br12 0.00031 0.00007 0.00589
Sr1 -0.00474 0.00766 -0.00060
Sr2 0.00087 0.00318 0.00068
Sr3 -0.00410 -0.00334 -0.00375
Sr4 -0.00120 0.00372 0.00535
Sr5 0.00192 -0.00437 -0.00394
Sr6 -0.00082 -0.00429 0.00553
Sr7 0.00408 -0.00220 0.00340
Sr8 -0.00182 -0.00459 0.00397
Ba1 0.00158 0.00152 0.00395
Ba2 0.00830 0.03061 -0.05973
Ba3 -0.00204 0.00079 -0.00484
Ba4 0.00338 -0.00538 0.00568

Ba2 moved by 0.00267 0.00591 -0.01353
Cl1 0.00883 0.00569 -0.00736
Cl2 -0.00033 -0.00052 -0.00104
Cl3 0.00122 0.00420 -0.00204
Cl4 -0.00642 -0.00162 -0.01145
Cl5 -0.00134 -0.00045 0.00037
Cl6 -0.00089 0.00031 0.00218
Cl7 0.00037 -0.00069 0.00013
Cl8 0.00133 -0.00028 0.00104
Cl9 -0.00016 -0.00100 0.00339
Cl10 -0.00065 -0.00147 -0.00078
Cl11 0.00132 0.00048 0.00131
Cl12 -0.00163 0.01345 -0.01046
Br1 -0.00108 -0.00022 -0.00171
Br2 -0.00117 0.00164 -0.00370
Br3 0.00211 -0.00072 -0.00644
Br4 0.00064 0.00100 -0.00259
Br5 0.00045 0.00110 0.00030
Br6 0.00272 0.00499 -0.00776
Br7 0.00001 -0.00024 0.00271
Br8 -0.00032 0.00021 0.00230
Br9 -0.00030 -0.00167 -0.00032
Br10 -0.00019 -0.00277 0.00365
Br11 0.00024 -0.00032 -0.00081
Br12 0.00166 0.00054 -0.00322
Sr1 0.00480 -0.00061 -0.00327
Sr2 -0.00258 -0.00181 0.00116
Sr3 0.00410 0.00313 0.00119
Sr4 0.00317 -0.00042 -0.00480
Sr5 -0.00232 0.00480 0.00575
Sr6 0.00118 0.00276 -0.00701
Sr7 -0.00514 0.00267 -0.00716
Sr8 0.00368 0.00577 -0.00349
Ba1 0.00042 -0.00317 -0.00108
Ba2 -0.00802 -0.03320 0.06071
Ba3 0.00133 0.00019 0.00695
Ba4 -0.00705 -0.00174 -0.00662

Ba3 moved by 0.01500 0.00000 0.00001
Cl1 0.00829 0.00362 0.00866
Cl2 0.00428 0.00502 0.00061
Cl3 -0.00115 -0.00075 0.00032
Cl4 0.01727 0.00697 -0.00798
Cl5 0.00319 -0.00332 0.00241
Cl6 -0.00057 -0.00109 -0.00111
Cl7 -0.00189 -0.00050 -0.00002
Cl8 0.00144 0.00008 -0.00027
Cl9 -0.00016 0.00036 -0.00054
Cl10 0.00081 -0.00017 -0.00017
Cl11 0.00085 0.00011 0.00110
Cl12 -0.00226 0.00055 -0.00008
Br1 0.00331 -0.00115 0.00072
Br2 0.00515 -0.00469 -0.00423
Br3 0.00971 0.00151 0.00201
Br4 0.00058 -0.00112 0.00063
Br5 0.00285 0.00022 -0.00180
Br6 -0.00098 -0.00030 0.00058
Br7 -0.00090 -0.00041 0.00131
Br8 0.00042 0.00116 0.00120
Br9 -0.00076 -0.00143 -0.00095
Br10 0.00044 -0.00187 0.00065
Br11 0.00302 0.00189 -0.00158
Br12 0.00015 0.00007 0.00070
Sr1 -0.00225 0.00541 -0.00041
Sr2 -0.00063 0.00130 0.00016
Sr3 -0.00315 -0.00307 -0.00158
Sr4 0.00121 -0.00042 0.00486
Sr5 0.00623 0.00486 -0.00073
Sr6 0.00017 -0.00002 0.00131
Sr7 -0.00200 0.00367 -0.00402
Sr8 0.00137 -0.00191 0.00437
Ba1 0.00765 -0.00309 -0.00321
Ba2 0.01014 -0.00094 0.00098
Ba3 -0.07074 -0.00718 -0.00122
Ba4 -0.00109 -0.00339 -0.00268

Ba3 moved by -0.01500 0.00000 -0.00001
Cl1 -0.00896 -0.00163 -0.00749
Cl2 -0.00370 -0.00403 -0.00139
Cl3 0.00007 0.00004 -0.00013
Cl4 -0.01590 -0.00660 0.00638
Cl5 -0.00415 0.00183 -0.00130
Cl6 0.00001 0.00007 0.00135
Cl7 0.00096 0.00122 0.00020
Cl8 0.00069 0.00018 -0.00062
Cl9 0.00071 0.00023 0.00005
Cl10 -0.00145 -0.00204 0.00036
Cl11 0.00033 -0.00072 -0.00067
Cl12 0.00324 0.00130 -0.00147
Br1 -0.00402 0.00222 -0.00020
Br2 -0.00582 0.00458 0.00379
Br3 -0.01091 0.00040 -0.00449
Br4 0.00072 0.00034 0.00105
Br5 -0.00256 0.00059 -0.00099
Br6 0.00179 -0.00011 0.00094
Br7 0.00032 -0.00028 -0.00024
Br8 -0.00074 0.00033 0.00074
Br9 0.00012 -0.00125 -0.00040
Br10 -0.00058 -0.00208 0.00201
Br11 -0.00306 -0.00037 0.00062
Br12 0.00185 0.00046 0.00144
Sr1 0.00236 0.00161 -0.00344
Sr2 -0.00109 0.00007 0.00172
Sr3 0.00308 0.00283 -0.00105
Sr4 0.00078 0.00379 -0.00432
Sr5 -0.00664 -0.00447 0.00256
Sr6 0.00021 -0.00154 -0.00278
Sr7 0.00098 -0.00318 0.00026
Sr8 0.00050 0.00312 -0.00387
Ba1 -0.00566 0.00138 0.00597
Ba2 -0.01025 -0.00225 0.00013
Ba3 0.06941 0.00767 0.00357
Ba4 -0.00263 -0.00372 0.00172

Ba3 moved by -0.00334 0.01462 -0.00001
Cl1 0.00102 0.00501 0.00289
Cl2 0.00502 0.01714 0.00271
Cl3 -0.00029 -0.00324 0.00069
Cl4 0.00294 0.00443 -0.00209
Cl5 -0.00446 0.01526 -0.00822
Cl6 -0.00048 -0.00001 -0.00019
Cl7 -0.00129 -0.00094 -0.00106
Cl8 0.00050 0.00070 0.00187
Cl9 0.00059 -0.00010 0.00003
Cl10 -0.00008 -0.00328 0.00043
Cl11 0.00079 -0.00109 -0.00123
Cl12 0.00091 0.00322 -0.00028
Br1 -0.00213 0.00394 -0.00009
Br2 -0.00567 0.00953 0.00583
Br3 -0.00271 0.00402 -0.00245
Br4 -0.00040 -0.00323 0.00032
Br5 -0.00037 0.00310 -0.00154
Br6 0.00125 -0.00196 0.00112
Br7 -0.00015 -0.00024 0.00124
Br8 0.00074 -0.00118 0.00034
Br9 -0.00058 -0.00179 -0.00020
Br10 -0.00011 -0.00177 0.00119
Br11 0.00038 0.00467 -0.00260
Br12 0.00117 -0.00001 0.00024
Sr1 0.00157 0.00556 0.00068
Sr2 -0.00130 0.00229 0.00062
Sr3 -0.00329 0.01272 -0.00094
Sr4 -0.00160 -0.00015 -0.00468
Sr5 0.00270 0.00259 -0.00107
Sr6 0.00100 0.00100 0.00398
Sr7 0.00290 0.00348 -0.00465
Sr8 -0.00109 -0.00089 -0.00361
Ba1 -0.00222 -0.00293 0.00485
Ba2 -0.00173 -0.00155 0.00099
Ba3 0.00835 -0.06767 0.00400
Ba4 -0.00187 -0.00662 0.00088

Ba3 moved by 0.00334 -0.01462 0.00001
Cl1 -0.00195 -0.00324 -0.00212
Cl2 -0.00482 -0.01718 -0.00376
Cl3 -0.00077 0.00256 -0.00051
Cl4 -0.00259 -0.00459 0.00101
Cl5 0.00322 -0.01569 0.00867
Cl6 -0.00007 -0.00102 0.00040
Cl7 0.00038 0.00165 0.00124
Cl8 0.00163 -0.00044 -0.00274
Cl9 -0.00003 0.00070 -0.00051
Cl10 -0.00057 0.00106 -0.00025
Cl11 0.00038 0.00047 0.00164
Cl12 0.00006 -0.00139 -0.00124
Br1 0.00142 -0.00292 0.00061
Br2 0.00477 -0.00937 -0.00601
Br3 0.00252 -0.00210 0.00031
Br4 0.00167 0.00245 0.00135
Br5 0.00064 -0.00230 -0.00127
Br6 -0.00041 0.00157 0.00039
Br7 -0.00042 -0.00045 -0.00019
Br8 -0.00107 0.00267 0.00161
Br9 -0.00006 -0.00089 -0.00115
Br10 -0.00004 -0.00218 0.00148
Br11 -0.00049 -0.00322 0.00174
Br12 0.00084 0.00054 0.00191
Sr1 -0.00144 0.00144 -0.00452
Sr2 -0.00043 -0.00093 0.00128
Sr3 0.00323 -0.01295 -0.00167
Sr4 0.00352 0.00346 0.00522
Sr5 -0.00313 -0.00210 0.00290
Sr6 -0.00065 -0.00256 -0.00550
Sr7 -0.00385 -0.00303 0.00090
Sr8 0.00298 0.00215 0.00410
Ba1 0.00422 0.00133 -0.00201
Ba2 0.00154 -0.00176 0.00005
Ba3 -0.00836 0.06875 -0.00152
Ba4 -0.00187 -0.00050 -0.00186

Ba3 moved by -0.00267 -0.00591 0.01353
Cl1 0.00424 0.00169 0.00963
Cl2 -0.00136 -0.00355 0.00196
Cl3 0.00011 0.00080 0.00074
Cl4 -0.01170 -0.00624 0.00818
Cl5 0.00169 -0.01220 0.01033
Cl6 -0.00099 -0.00122 -0.00119
Cl7 -0.00006 0.00065 0.00103
Cl8 0.00164 0.00137 -0.00402
Cl9 0.00004 0.00074 -0.00176
Cl10 -0.00125 -0.00004 -0.00003
Cl11 0.00108 -0.00108 -0.00172
Cl12 0.00126 0.00058 -0.00061
Br1 -0.00067 -0.00059 0.00362
Br2 -0.00289 0.00221 0.00556
Br3 0.00122 -0.00069 0.00246
Br4 0.00106 0.00044 0.00285
Br5 -0.00016 -0.00021 0.00198
Br6 0.00004 0.00087 0.00105
Br7 -0.00004 0.00039 -0.00166
Br8 -0.00024 0.00112 0.00046
Br9 -0.00015 -0.00075 -0.00190
Br10 -0.00036 -0.00206 -0.00077
Br11 -0.00217 -0.00448 0.00765
Br12 0.00064 -0.00046 -0.00058
Sr1 0.00057 0.00568 0.00047
Sr2 -0.00195 -0.00284 0.00718
Sr3 0.00198 -0.00449 -0.00628
Sr4 0.00585 0.00014 0.00597
Sr5 -0.00412 -0.00298 -0.00156
Sr6 0.00182 0.00164 -0.00096
Sr7 -0.00331 -0.00489 0.00184
Sr8 0.00564 -0.00174 0.00545
Ba1 -0.00399 0.00343 0.00319
Ba2 -0.00189 -0.00154 -0.00549
Ba3 0.01265 0.03172 -0.05804
Ba4 -0.00424 -0.00143 0.00497

Ba3 moved by 0.00267 0.00591 -0.01353
Cl1 -0.00497 0.00023 -0.00869
Cl2 0.00193 0.00459 -0.00275
Cl3 -0.00118 -0.00148 -0.00053
Cl4 0.01270 0.00640 -0.00950
Cl5 -0.00288 0.01150 -0.00960
Cl6 0.00045 0.00020 0.00140
Cl7 -0.00087 0.00005 -0.00087
Cl8 0.00049 -0.00112 0.00314
Cl9 0.00052 -0.00014 0.00127
Cl10 0.00058 -0.00215 0.00023
Cl11 0.00008 0.00046 0.00215
Cl12 -0.00027 0.00126 -0.00090
Br1 -0.00035 0.00190 -0.00314
Br2 0.00226 -0.00240 -0.00609
Br3 -0.00141 0.00264 -0.00461
Br4 0.00023 -0.00122 -0.00117
Br5 0.00047 0.00094 -0.00525
Br6 0.00079 -0.00127 0.00046
Br7 -0.00054 -0.00107 0.00271
Br8 -0.00008 0.00036 0.00147
Br9 -0.00048 -0.00193 0.00056
Br10 0.00020 -0.00190 0.00342
Br11 0.00190 0.00551 -0.00786
Br12 0.00137 0.00100 0.00273
Sr1 -0.00046 0.00133 -0.00434
Sr2 0.00023 0.00417 -0.00530
Sr3 -0.00205 0.00430 0.00366
Sr4 -0.00398 0.00322 -0.00543
Sr5 0.00367 0.00343 0.00331
Sr6 -0.00148 -0.00322 -0.00048
Sr7 0.00235 0.00540 -0.00558
Sr8 -0.00368 0.00296 -0.00495
Ba1 0.00603 -0.00511 -0.00032
Ba2 0.00176 -0.00174 0.00653
Ba3 -0.01383 -0.03145 0.06024
Ba4 0.00047 -0.00564 -0.00592

Ba4 moved by 0.01500 0.00000 0.00001
Cl1 -0.00318 0.00057 0.00112
Cl2 0.00052 0.00090 0.00036
Cl3 0.00059 0.00064 -0.00003
Cl4 -0.00029 -0.00005 -0.00089
Cl5 -0.00017 -0.00085 0.00078
Cl6 -0.00165 -0.00143 0.00009
Cl7 -0.00063 -0.00023 -0.00134
Cl8 0.00459 -0.00279 0.00159
Cl9 0.01491 0.00585 -0.00628
Cl10 -0.00106 -0.00145 0.00032
Cl11 0.00465 0.00479 0.00118
Cl12 0.01001 0.00433 0.00771
Br1 -0.00148 0.00051 -0.00017
Br2 0.00267 0.00088 -0.00133
Br3 0.00040 0.00105 -0.00171
Br4 0.00012 -0.00045 0.00058
Br5 0.00064 0.00089 -0.00106
Br6 -0.00023 -0.00020 0.00155
Br7 -0.00181 -0.00042 0.00032
Br8 0.00274 0.00047 0.00041
Br9 -0.00029 -0.00219 -0.00074
Br10 0.00845 -0.00149 0.00401
Br11 0.00563 -0.00391 -0.00437
Br12 0.00464 -0.00145 0.00114
Sr1 0.00655 0.00807 -0.00343
Sr2 -0.00400 -0.00221 0.00083
Sr3 0.00029 0.00058 -0.00227
Sr4 -0.00056 0.00504 -0.00189
Sr5 -0.00261 0.00221 0.00265
Sr6 0.00643 -0.00265 -0.00475
Sr7 -0.00029 -0.00198 0.00287
Sr8 0.01059 0.00123 0.00074
Ba1 0.00079 0.00001 0.00363
Ba2 0.00056 -0.00433 0.00523
Ba3 0.00041 0.00065 -0.00133
Ba4 -0.06794 -0.01061 -0.00557

Ba4 moved by -0.01500 0.00000 -0.00001
Cl1 0.00224 0.00123 -0.00033
Cl2 0.00004 0.00016 -0.00113
Cl3 -0.00167 -0.00134 0.00023
Cl4 0.00065 -0.00009 -0.00018
Cl5 -0.00084 -0.00063 0.00032
Cl6 0.00110 0.00039 0.00012
Cl7 -0.00029 0.00093 0.00148
Cl8 -0.00251 0.00307 -0.00250
Cl9 -0.01536 -0.00570 0.00627
Cl10 0.00042 -0.00075 -0.00012
Cl11 -0.00350 -0.00534 -0.00074
Cl12 -0.00932 -0.00271 -0.00966
Br1 0.00042 0.00083 0.00065
Br2 -0.00325 -0.00113 0.00069
Br3 -0.00061 0.00089 -0.00043
Br4 0.00118 -0.00032 0.00111
Br5 -0.00037 -0.00010 -0.00173
Br6 0.00104 -0.00019 -0.00005
Br7 0.00125 -0.00025 0.00073
Br8 -0.00308 0.00100 0.00153
Br9 -0.00035 -0.00049 -0.00060
Br10 -0.00769 -0.00242 -0.00104
Br11 -0.00557 0.00527 0.00319
Br12 -0.00298 0.00224 0.00097
Sr1 -0.00645 -0.00096 -0.00044
Sr2 0.00230 0.00359 0.00106
Sr3 -0.00033 -0.00081 -0.00035
Sr4 0.00253 -0.00172 0.00247
Sr5 0.00220 -0.00174 -0.00085
Sr6 -0.00608 0.00113 0.00335
Sr7 -0.00075 0.00241 -0.00658
Sr8 -0.00872 -0.00009 -0.00032
Ba1 0.00118 -0.00169 -0.00080
Ba2 -0.00067 0.00108 -0.00422
Ba3 -0.00113 0.00031 0.00343
Ba4 0.06493 0.00395 0.00447

Ba4 moved by -0.00334 0.01462 -0.00001
Cl1 -0.00004 0.00341 0.00067
Cl2 0.00047 -0.00012 -0.00163
Cl3 -0.00024 -0.00244 0.00036
Cl4 0.00063 -0.00059 -0.00021
Cl5 -0.00106 -0.00011 0.00290
Cl6 -0.00084 -0.00166 -0.00110
Cl7 -0.00073 0.00095 -0.00007
Cl8 -0.00292 0.01664 -0.00971
Cl9 0.00221 0.00464 -0.00123
Cl10 -0.00012 -0.00415 0.00063
Cl11 0.00629 0.01936 0.00355
Cl12 0.00261 0.00500 0.00256
Br1 -0.00036 0.00035 -0.00074
Br2 0.00009 0.00355 -0.00200
Br3 -0.00026 0.00123 -0.00129
Br4 0.00040 -0.00094 0.00135
Br5 0.00092 -0.00167 -0.00203
Br6 0.00054 -0.00012 0.00151
Br7 0.00057 -0.00199 0.00087
Br8 -0.00079 0.00333 0.00111
Br9 -0.00135 -0.00414 -0.00127
Br10 -0.00237 0.00125 0.00015
Br11 -0.00476 0.00941 0.00460
Br12 -0.00109 0.00405 0.00099
Sr1 0.00304 0.00577 -0.00396
Sr2 -0.00423 0.01359 0.00137
Sr3 -0.00049 0.00148 -0.00148
Sr4 0.00453 0.00492 -0.00255
Sr5 0.00113 0.00242 0.00350
Sr6 -0.00276 -0.00293 0.00225
Sr7 -0.00318 -0.00154 -0.00697
Sr8 -0.00048 0.00084 0.00041
Ba1 0.00193 0.00104 0.00644
Ba2 -0.00240 -0.00318 -0.00387
Ba3 -0.00036 -0.00258 0.00257
Ba4 0.00546 -0.07507 0.00231

Ba4 moved by 0.00334 -0.01462 0.00001
Cl1 -0.00089 -0.00159 0.00009
Cl2 0.00010 0.00119 0.00087
Cl3 -0.00083 0.00175 -0.00014
Cl4 -0.00027 0.00045 -0.00087
Cl5 0.00006 -0.00137 -0.00182
Cl6 0.00028 0.00064 0.00130
Cl7 -0.00019 -0.00023 0.00024
Cl8 0.00530 -0.01750 0.00953
Cl9 -0.00163 -0.00402 0.00075
Cl10 -0.00054 0.00192 -0.00042
Cl11 -0.00472 -0.01877 -0.00286
Cl12 -0.00166 -0.00312 -0.00411
Br1 -0.00071 0.00098 0.00121
Br2 -0.00061 -0.00374 0.00128
Br3 0.00006 0.00072 -0.00086
Br4 0.00090 0.00017 0.00035
Br5 -0.00063 0.00247 -0.00077
Br6 0.00027 -0.00028 0.00002
Br7 -0.00117 0.00130 0.00018
Br8 0.00047 -0.00184 0.00084
Br9 0.00074 0.00147 -0.00006
Br10 0.00222 -0.00516 0.00251
Br11 0.00503 -0.00827 -0.00599
Br12 0.00275 -0.00320 0.00111
Sr1 -0.00292 0.00123 0.00009
Sr2 0.00252 -0.01222 0.00050
Sr3 0.00045 -0.00171 -0.00115
Sr4 -0.00263 -0.00155 0.00314
Sr5 -0.00157 -0.00193 -0.00171
Sr6 0.00311 0.00130 -0.00372
Sr7 0.00221 0.00204 0.00325
Sr8 0.00242 0.00042 0.00008
Ba1 0.00007 -0.00272 -0.00355
Ba2 0.00226 -0.00013 0.00490
Ba3 -0.00034 0.00354 -0.00046
Ba4 -0.00992 0.06777 -0.00372

Ba4 moved by -0.00267 -0.00591 0.01353
Cl1 0.00025 0.00046 0.00070
Cl2 0.00086 -0.00035 -0.00244
Cl3 -0.00132 0.00057 -0.00001
Cl4 -0.00009 0.00040 -0.00221
Cl5 0.00007 0.00057 -0.00312
Cl6 -0.00001 -0.00019 0.00113
Cl7 -0.00116 -0.00039 -0.00109
Cl8 0.00376 -0.01380 0.01063
Cl9 -0.01071 -0.00501 0.00786
Cl10 0.00039 -0.00012 0.00072
Cl11 -0.00146 -0.00546 0.00214
Cl12 0.00499 0.00221 0.00814
Br1 -0.00085 -0.00004 -0.00144
Br2 -0.00202 -0.00399 0.00598
Br3 -0.00040 0.00091 -0.00306
Br4 0.00081 0.00031 -0.00033
Br5 0.00013 0.00086 -0.00181
Br6 0.00079 0.00057 -0.00144
Br7 -0.00058 0.00075 0.00093
Br8 -0.00095 0.00043 0.00648
Br9 0.00016 -0.00049 0.00146
Br10 0.00115 -0.00369 0.00476
Br11 -0.00252 0.00284 0.00518
Br12 0.00082 -0.00108 0.00442
Sr1 -0.00392 0.00044 -0.00429
Sr2 0.00138 -0.00375 -0.00399
Sr3 -0.00095 -0.00342 0.00502
Sr4 -0.00204 -0.00353 0.00385
Sr5 0.00017 0.00228 0.00328
Sr6 -0.00443 0.00309 0.00064
Sr7 0.00468 -0.00136 0.00402
Sr8 -0.00077 0.00052 -0.00565
Ba1 0.00275 0.00181 0.00117
Ba2 0.00505 -0.00417 0.00633
Ba3 -0.00252 0.00247 0.00647
Ba4 0.00848 0.02932 -0.06043

Ba4 moved by 0.00267 0.00591 -0.01353
Cl1 -0.00120 0.00136 0.00005
Cl2 -0.00029 0.00141 0.00167
Cl3 0.00026 -0.00128 0.00020
Cl4 0.00045 -0.00053 0.00114
Cl5 -0.00108 -0.00204 0.00422
Cl6 -0.00054 -0.00082 -0.00091
Cl7 0.00023 0.00110 0.00127
Cl8 -0.00143 0.01321 -0.01111
Cl9 0.01071 0.00538 -0.00815
Cl10 -0.00104 -0.00210 -0.00054
Cl11 0.00263 0.00487 -0.00167
Cl12 -0.00419 -0.00049 -0.00979
Br1 -0.00021 0.00136 0.00190
Br2 0.00166 0.00419 -0.00729
Br3 0.00020 0.00104 0.00092
Br4 0.00048 -0.00109 0.00201
Br5 0.00015 -0.00007 -0.00096
Br6 0.00003 -0.00097 0.00296
Br7 -0.00001 -0.00143 0.00013
Br8 0.00057 0.00113 -0.00399
Br9 -0.00080 -0.00218 -0.00280
Br10 -0.00130 -0.00026 -0.00210
Br11 0.00252 -0.00138 -0.00625
Br12 0.00116 0.00163 -0.00229
Sr1 0.00407 0.00660 0.00050
Sr2 -0.00308 0.00508 0.00587
Sr3 0.00090 0.00323 -0.00764
Sr4 0.00395 0.00683 -0.00328
Sr5 -0.00059 -0.00180 -0.00147
Sr6 0.00474 -0.00464 -0.00215
Sr7 -0.00561 0.00181 -0.00774
Sr8 0.00265 0.00071 0.00614
Ba1 -0.00075 -0.00347 0.00165
Ba2 -0.00526 0.00091 -0.00531
Ba3 0.00185 -0.00155 -0.00440
Ba4 -0.01185 -0.03574 0.05917
```

### The modes' shifts

Each relaxed mode's eigenvector was applied to the two cells' dynamical matrices, which gives its frequency in each to first order and keeps the modes paired. The bulk modulus from the two cells is 0.9356/0.02400 = 39.0 GPa. For the highest mode the slope is (211.98 − 204.84)/0.9356 = 7.63 cm⁻¹ per GPa, and its Grüneisen parameter, the modulus times the slope over the frequency, is 39.0 × 7.63/208.4 = 1.43. An error bar is half the difference between the slopes from squeezing and from stretching, so it holds both the noise and the curvature.

| cm⁻¹ | Symmetry | Squeezed | Stretched | Slope (cm⁻¹ per GPa) | Grüneisen parameter | Kinetic energy and motion |
| --- | --- | --- | --- | --- | --- | --- |
| 44.77 | A | 46.20 | 43.39 | 3.00 ± 0.06 | 2.61 | Br 36%, Sr 34%, Cl 17% |
| 47.09 | A | 48.02 | 46.19 | 1.96 ± 0.04 | 1.62 | Br 36%, Ba 28%, Sr 21% |
| 53.96 | A | 55.86 | 52.09 | 4.03 ± 0.09 | 2.91 | Br 37%, Sr 32%, Ba 18% |
| 55.01 | A | 56.57 | 53.50 | 3.28 ± 0.05 | 2.33 | Sr 43%, Br 26%, Ba 20% |
| 55.03 | A | 56.57 | 53.53 | 3.26 ± 0.06 | 2.31 | Sr 37%, Br 36%, Ba 18% |
| 56.85 | A | 58.68 | 55.06 | 3.87 ± 0.07 | 2.65 | Sr 42%, Br 28%, Ba 18% |
| 58.57 | A | 60.15 | 57.03 | 3.33 ± 0.06 | 2.22 | Sr 34%, Ba 33%, Br 24% |
| 59.90 | A | 61.66 | 58.19 | 3.71 ± 0.08 | 2.41 | Br 38%, Sr 29%, Ba 20% |
| 61.38 | A | 62.62 | 60.15 | 2.64 ± 0.06 | 1.68 | Sr 41%, Ba 33%, Br 18% |
| 61.96 | A | 63.21 | 60.74 | 2.64 ± 0.05 | 1.66 | Ba 34%, Sr 30%, Br 28% |
| 63.49 | A | 64.75 | 62.26 | 2.66 ± 0.06 | 1.63 | Br 38%, Sr 29%, Ba 23% |
| 65.19 | A | 66.74 | 63.68 | 3.26 ± 0.07 | 1.95 | Br 43%, Ba 24%, Sr 21% |
| 66.11 | A | 67.71 | 64.55 | 3.38 ± 0.07 | 2.00 | Br 42%, Ba 25%, Sr 21% |
| 66.64 | A | 68.22 | 65.10 | 3.33 ± 0.07 | 1.95 | Br 34%, Ba 34%, Sr 22% |
| 67.51 | A | 69.28 | 65.78 | 3.74 ± 0.06 | 2.16 | Sr 44%, Ba 24%, Br 24% |
| 68.29 | A | 69.81 | 66.81 | 3.21 ± 0.06 | 1.83 | Ba 39%, Sr 35%, Br 18% |
| 70.24 | A | 71.99 | 68.53 | 3.70 ± 0.07 | 2.05 | Sr 40%, Br 32%, Ba 17% |
| 70.27 | A | 72.01 | 68.57 | 3.68 ± 0.07 | 2.04 | Sr 44%, Br 32% |
| 71.77 | A | 73.35 | 70.23 | 3.34 ± 0.06 | 1.81 | Sr 40%, Br 29%, Ba 21% |
| 73.27 | A | 74.99 | 71.59 | 3.64 ± 0.08 | 1.94 | Br 48%, Sr 33% |
| 73.48 | A | 75.42 | 71.58 | 4.10 ± 0.09 | 2.18 | Br 57%, Sr 28% |
| 75.10 | A | 77.14 | 73.09 | 4.33 ± 0.10 | 2.25 | Br 53%, Sr 29% |
| 76.07 | A | 78.27 | 73.91 | 4.66 ± 0.10 | 2.39 | Br 53%, Sr 35% |
| 77.62 | A | 79.13 | 76.13 | 3.20 ± 0.07 | 1.61 | Br 57%, Sr 25% |
| 78.30 | A | 80.65 | 76.00 | 4.97 ± 0.11 | 2.47 | Br 63%, Sr 19% |
| 78.81 | A | 80.89 | 76.76 | 4.41 ± 0.10 | 2.18 | Br 66%, Sr 21% |
| 79.43 | A | 81.71 | 77.18 | 4.84 ± 0.11 | 2.37 | Br 71%, Sr 16% |
| 82.25 | A | 84.69 | 79.83 | 5.19 ± 0.12 | 2.46 | Br 72%, Sr 16% |
| 82.71 | A | 85.06 | 80.41 | 4.97 ± 0.11 | 2.34 | Br 76%, Sr 17% |
| 83.79 | A | 85.84 | 81.77 | 4.35 ± 0.10 | 2.02 | Br 68%, Sr 19% |
| 84.33 | A | 86.44 | 82.26 | 4.46 ± 0.10 | 2.06 | Br 68%, Sr 20% |
| 84.89 | A | 87.50 | 82.32 | 5.54 ± 0.13 | 2.54 | Br 72%, Sr 17% |
| 86.27 | A | 88.99 | 83.58 | 5.78 ± 0.13 | 2.61 | Br 73%, Sr 18% |
| 87.52 | A | 90.01 | 85.08 | 5.27 ± 0.12 | 2.35 | Br 63%, Sr 18% |
| 87.68 | A | 90.11 | 85.28 | 5.16 ± 0.11 | 2.29 | Br 76%, Sr 15% |
| 89.48 | A | 91.82 | 87.16 | 4.98 ± 0.11 | 2.17 | Br 59%, Sr 22% |
| 90.68 | A | 93.23 | 88.17 | 5.41 ± 0.13 | 2.33 | Br 79% |
| 91.64 | A | 94.10 | 89.22 | 5.22 ± 0.12 | 2.22 | Br 72%, Sr 16% |
| 92.23 | A | 94.92 | 89.58 | 5.71 ± 0.13 | 2.41 | Br 76%, Sr 17% |
| 93.27 | A | 95.93 | 90.65 | 5.64 ± 0.13 | 2.36 | Br 80% |
| 94.91 | A | 97.19 | 92.65 | 4.86 ± 0.12 | 1.99 | Br 70%, Sr 17% |
| 95.46 | A | 97.94 | 93.02 | 5.26 ± 0.13 | 2.15 | Br 69%, Sr 24% |
| 96.16 | A | 98.59 | 93.76 | 5.16 ± 0.12 | 2.09 | Br 76% |
| 96.55 | A | 99.00 | 94.13 | 5.20 ± 0.12 | 2.10 | Br 53%, Sr 27%, Ba 16% |
| 97.66 | A | 100.34 | 95.02 | 5.69 ± 0.13 | 2.27 | Br 78% |
| 98.73 | A | 101.00 | 96.49 | 4.81 ± 0.11 | 1.90 | Br 52%, Sr 33% |
| 99.30 | A | 101.82 | 96.82 | 5.35 ± 0.13 | 2.10 | Br 62%, Sr 21% |
| 100.10 | A | 102.74 | 97.49 | 5.62 ± 0.13 | 2.19 | Br 61%, Sr 25% |
| 100.59 | A | 103.11 | 98.09 | 5.36 ± 0.13 | 2.08 | Br 75% |
| 101.07 | A | 103.56 | 98.61 | 5.29 ± 0.13 | 2.04 | Br 70%, Sr 22% |
| 101.73 | A | 104.57 | 98.93 | 6.02 ± 0.14 | 2.31 | Br 70%, Sr 18% |
| 102.48 | A | 105.01 | 99.99 | 5.37 ± 0.13 | 2.04 | Br 60%, Sr 23% |
| 103.28 | A | 105.70 | 100.89 | 5.15 ± 0.13 | 1.94 | Br 68%, Sr 19% |
| 105.40 | A | 107.95 | 102.88 | 5.41 ± 0.14 | 2.00 | Br 61%, Sr 27% |
| 106.97 | A | 109.71 | 104.27 | 5.82 ± 0.14 | 2.12 | Br 59%, Sr 20%, Ba 18% |
| 107.62 | A | 110.06 | 105.20 | 5.20 ± 0.13 | 1.88 | Br 71%, Sr 16% |
| 109.71 | A | 112.33 | 107.11 | 5.58 ± 0.14 | 1.98 | Br 64%, Ba 19% |
| 110.99 | A | 113.01 | 109.01 | 4.27 ± 0.10 | 1.50 | Ba 34%, Br 33%, Sr 27% |
| 113.17 | A | 115.63 | 110.75 | 5.21 ± 0.13 | 1.79 | Br 45%, Sr 28%, Ba 22% |
| 114.08 | A | 115.98 | 112.21 | 4.03 ± 0.09 | 1.38 | Sr 61%, Ba 27% |
| 115.70 | A | 117.41 | 114.02 | 3.62 ± 0.07 | 1.22 | Sr 53%, Ba 29% |
| 116.91 | A | 118.75 | 115.11 | 3.89 ± 0.08 | 1.30 | Sr 62%, Ba 17%, Br 16% |
| 117.68 | A | 119.67 | 115.73 | 4.20 ± 0.09 | 1.39 | Sr 53%, Br 25%, Ba 17% |
| 120.61 | A | 122.83 | 118.44 | 4.69 ± 0.10 | 1.52 | Sr 46%, Ba 26%, Cl 17% |
| 122.87 | A | 124.99 | 120.80 | 4.48 ± 0.09 | 1.42 | Sr 66% |
| 123.70 | A | 125.79 | 121.65 | 4.42 ± 0.09 | 1.39 | Sr 67% |
| 126.46 | A | 128.64 | 124.32 | 4.61 ± 0.10 | 1.42 | Sr 67%, Ba 20% |
| 128.02 | A | 130.21 | 125.86 | 4.64 ± 0.10 | 1.41 | Sr 72%, Ba 16% |
| 139.49 | A | 141.81 | 137.21 | 4.91 ± 0.11 | 1.37 | Sr 67%, Ba 19% |
| 152.07 | A | 155.43 | 148.75 | 7.13 ± 0.18 | 1.83 | Cl 81%; stretches Sr–Cl |
| 153.17 | A | 156.62 | 149.76 | 7.32 ± 0.18 | 1.86 | Cl 79%; stretches Sr–Cl |
| 154.06 | A | 157.27 | 150.89 | 6.82 ± 0.17 | 1.73 | Cl 82%; stretches Sr–Cl |
| 155.53 | A | 158.79 | 152.32 | 6.92 ± 0.18 | 1.73 | Cl 82%; stretches Sr–Cl |
| 158.29 | A | 161.41 | 155.22 | 6.61 ± 0.16 | 1.63 | Cl 83%; stretches Sr–Cl |
| 158.85 | A | 162.06 | 155.69 | 6.81 ± 0.16 | 1.67 | Cl 81%; stretches Sr–Cl |
| 162.11 | A | 165.16 | 159.10 | 6.47 ± 0.16 | 1.56 | Cl 81%; stretches Sr–Cl |
| 163.99 | A | 167.42 | 160.60 | 7.29 ± 0.17 | 1.73 | Cl 82%; stretches Sr–Cl and Ba–Cl |
| 164.98 | A | 168.35 | 161.65 | 7.16 ± 0.17 | 1.69 | Cl 83%; stretches Sr–Cl |
| 166.90 | A | 170.44 | 163.39 | 7.54 ± 0.19 | 1.76 | Cl 83%; stretches Sr–Cl |
| 168.28 | A | 171.68 | 164.92 | 7.22 ± 0.17 | 1.67 | Cl 82%; stretches Ba–Cl and Sr–Cl |
| 171.04 | A | 174.45 | 167.67 | 7.25 ± 0.19 | 1.65 | Cl 82%; stretches Sr–Cl |
| 175.03 | A | 178.60 | 171.51 | 7.58 ± 0.17 | 1.69 | Cl 93%; stretches Sr–Cl and Ba–Cl |
| 177.03 | A | 180.97 | 173.15 | 8.35 ± 0.20 | 1.84 | Cl 85%; stretches Sr–Cl |
| 179.93 | A | 184.03 | 175.89 | 8.70 ± 0.20 | 1.89 | Cl 87%; stretches Ba–Cl and Sr–Cl |
| 181.27 | A | 185.47 | 177.13 | 8.91 ± 0.21 | 1.92 | Cl 86%; stretches Sr–Cl |
| 181.73 | A | 185.88 | 177.64 | 8.81 ± 0.21 | 1.89 | Cl 86%; stretches Sr–Cl |
| 182.72 | A | 187.03 | 178.47 | 9.15 ± 0.21 | 1.95 | Cl 86%; stretches Sr–Cl |
| 186.38 | A | 190.68 | 182.14 | 9.14 ± 0.21 | 1.91 | Cl 85%; stretches Sr–Cl |
| 188.17 | A | 191.89 | 184.50 | 7.89 ± 0.19 | 1.64 | Cl 87%; stretches Sr–Cl |
| 189.09 | A | 193.18 | 185.06 | 8.67 ± 0.20 | 1.79 | Cl 84%; stretches Sr–Cl |
| 190.93 | A | 194.96 | 186.97 | 8.54 ± 0.19 | 1.74 | Cl 84%; stretches Sr–Cl |
| 191.92 | A | 196.19 | 187.71 | 9.06 ± 0.21 | 1.84 | Cl 85%; stretches Sr–Cl |
| 193.15 | A | 197.33 | 189.04 | 8.86 ± 0.20 | 1.79 | Cl 88%; stretches Ba–Cl and Sr–Cl |
| 193.97 | A | 197.73 | 190.26 | 7.98 ± 0.19 | 1.60 | Cl 87%; stretches Sr–Cl |
| 195.73 | A | 199.71 | 191.81 | 8.44 ± 0.19 | 1.68 | Cl 87%; stretches Ba–Cl and Sr–Cl |
| 195.98 | A | 199.75 | 192.26 | 8.00 ± 0.18 | 1.59 | Cl 87%; stretches Ba–Cl and Sr–Cl |
| 197.03 | A | 201.10 | 193.03 | 8.62 ± 0.20 | 1.71 | Cl 87%; stretches Ba–Cl and Sr–Cl |
| 198.91 | A | 202.60 | 195.28 | 7.83 ± 0.18 | 1.53 | Cl 90%; stretches Sr–Cl and Ba–Cl |
| 199.46 | A | 203.40 | 195.58 | 8.36 ± 0.18 | 1.63 | Cl 86%; stretches Ba–Cl and Sr–Cl |
| 201.73 | A | 205.39 | 198.12 | 7.76 ± 0.18 | 1.50 | Cl 87%; stretches Sr–Cl and Ba–Cl |
| 202.22 | A | 205.97 | 198.53 | 7.95 ± 0.18 | 1.53 | Cl 89%; stretches Sr–Cl |
| 202.92 | A | 206.68 | 199.22 | 7.97 ± 0.18 | 1.53 | Cl 91%; stretches Sr–Cl |
| 205.01 | A | 208.66 | 201.43 | 7.72 ± 0.17 | 1.47 | Cl 88%; stretches Sr–Cl and Ba–Cl |
| 206.50 | A | 210.08 | 202.98 | 7.60 ± 0.17 | 1.43 | Cl 87%; stretches Sr–Cl |
| 208.39 | A | 211.98 | 204.84 | 7.63 ± 0.17 | 1.43 | Cl 87%; stretches Sr–Cl and Ba–Cl |

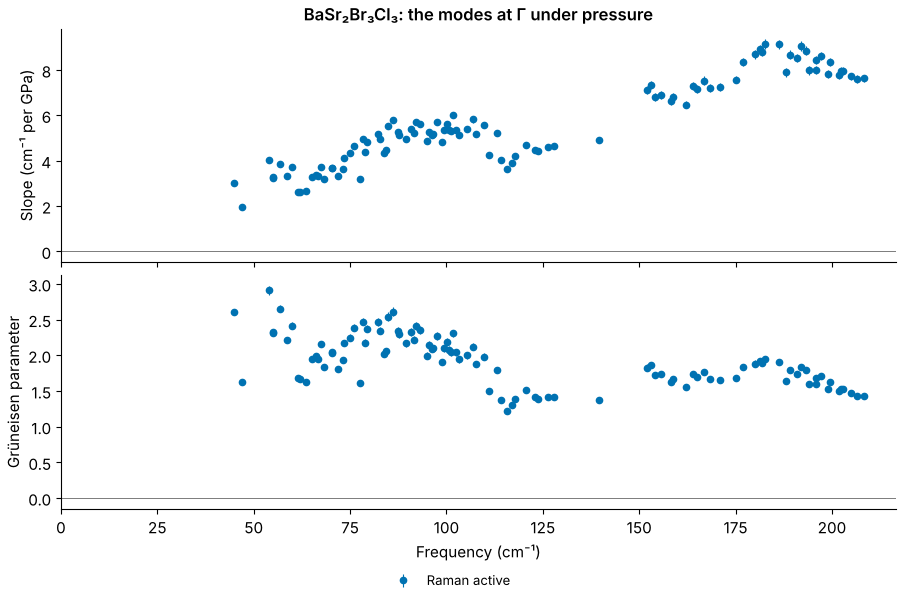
The slope with pressure (top) and the Grüneisen parameter (bottom) of each mode at Γ of ordering F1-22 (P1). An error bar is half the difference between the slopes from squeezing and from stretching.

The error bars are numerical, and rounded up. They leave out the functional's own error, which is usually the larger, and all effects of temperature.


```
Our DFT code, r²SCAN+rVV10, the forces in the squeezed cell: 36 atoms (P1 at rest), 3×3×2 k-points, 500 eV, 4 s (median of 217 runs) on one NVIDIA GB200 GPU
Our DFT code, r²SCAN+rVV10, the forces in the stretched cell: 36 atoms (P1 at rest), 3×3×2 k-points, 500 eV, 4 s (median of 217 runs) on one NVIDIA GB200 GPU
```

## Thermal expansion and heat capacity of polymorph F1

The phonons here are calculated in the learned interatomic potential that was used for the structure search.

A harmonic crystal doesn't expand. A real one does because its frequencies change with strain, so that straining it can lower the phonons' free energy at the cost of some elastic energy. Two routes are taken. The first expands to first order about the static structure, which gives every direction. The second finds the least of the free energy over several volumes, which also gives the bulk modulus against temperature, but it keeps the static shape of the cell at each volume. Neither includes the change of frequency that the phonons' own amplitudes bring.

Polymorph F1 is an ensemble of orderings. The values are for ordering F1-22 (P1, 36 atoms) and ordering F1-1 (P-1, 36 atoms), which stand for 92% and 8% of its weight at 300 K, each for itself and for any uncalculated orderings that are assigned to it. Its values are their averages with those weights, scaled to add up to one, at every temperature, and a spread is their weighted standard deviation. Each is a periodic ordering, so disorder within a crystal isn't included.

### Ordering F1-22

The ordering (P1, 36 atoms) was taken from DFT and relaxed again in the learned potential, since phonons need a structure at rest in the forces that are used. Its volume went from 28.379 to 27.972 Å³ per atom, a change of −1.4%, and the furthest that an atom moved within the cell was 0.019 Å. The conventional cell is then a = 9.156, b = 10.275 and c = 12.175 Å, with α = 110.2°, β = 100.1° and γ = 102.9°.

The force constants come from moving each of the 36 atoms of the primitive cell by ±0.02 Å along three axes, in a supercell of 180 atoms whose shortest repeat is 18.2 Å. On a mesh of 8×8×6 wave vectors, which avoids Γ, the frequencies reach 6.69 THz and average 3.58 THz. The lowest is 0.15 THz, so none is imaginary.

The mesh's modes are spread as follows, per atom of the crystal. Each mode is divided among the elements by their shares of its kinetic energy.

| Frequency (THz) | All | Cl | Br | Sr | Ba |
| --- | --- | --- | --- | --- | --- |
| 0.00 to 0.22 | 0.0007 | 0.0001 | 0.0003 | 0.0002 | 0.0002 |
| 0.22 to 0.45 | 0.0035 | 0.0006 | 0.0012 | 0.0009 | 0.0007 |
| 0.45 to 0.67 | 0.0084 | 0.0013 | 0.0030 | 0.0023 | 0.0018 |
| 0.67 to 0.89 | 0.0152 | 0.0023 | 0.0053 | 0.0042 | 0.0033 |
| 0.89 to 1.12 | 0.0292 | 0.0043 | 0.0101 | 0.0082 | 0.0066 |
| 1.12 to 1.34 | 0.0462 | 0.0066 | 0.0157 | 0.0139 | 0.0099 |
| 1.34 to 1.56 | 0.0803 | 0.0106 | 0.0275 | 0.0257 | 0.0165 |
| 1.56 to 1.78 | 0.1194 | 0.0140 | 0.0382 | 0.0409 | 0.0263 |
| 1.78 to 2.01 | 0.1518 | 0.0150 | 0.0528 | 0.0486 | 0.0353 |
| 2.01 to 2.23 | 0.1797 | 0.0152 | 0.0778 | 0.0528 | 0.0338 |
| 2.23 to 2.45 | 0.2024 | 0.0134 | 0.1127 | 0.0510 | 0.0253 |
| 2.45 to 2.68 | 0.2244 | 0.0130 | 0.1436 | 0.0474 | 0.0204 |
| 2.68 to 2.90 | 0.2546 | 0.0132 | 0.1712 | 0.0486 | 0.0216 |
| 2.90 to 3.12 | 0.2174 | 0.0093 | 0.1411 | 0.0471 | 0.0199 |
| 3.12 to 3.35 | 0.1541 | 0.0076 | 0.0841 | 0.0399 | 0.0225 |
| 3.35 to 3.57 | 0.1223 | 0.0106 | 0.0358 | 0.0492 | 0.0266 |
| 3.57 to 3.79 | 0.0799 | 0.0091 | 0.0161 | 0.0401 | 0.0146 |
| 3.79 to 4.02 | 0.0661 | 0.0076 | 0.0072 | 0.0397 | 0.0116 |
| 4.02 to 4.24 | 0.0434 | 0.0062 | 0.0057 | 0.0257 | 0.0058 |
| 4.24 to 4.46 | 0.0012 | 0.0001 | 0.0001 | 0.0007 | 0.0002 |
| 4.46 to 4.69 | 0.0433 | 0.0348 | 0.0035 | 0.0041 | 0.0007 |
| 4.69 to 4.91 | 0.1217 | 0.0981 | 0.0100 | 0.0108 | 0.0027 |
| 4.91 to 5.13 | 0.1024 | 0.0831 | 0.0070 | 0.0092 | 0.0031 |
| 5.13 to 5.35 | 0.0761 | 0.0620 | 0.0045 | 0.0072 | 0.0024 |
| 5.35 to 5.58 | 0.1331 | 0.1137 | 0.0065 | 0.0090 | 0.0039 |
| 5.58 to 5.80 | 0.1289 | 0.1100 | 0.0057 | 0.0091 | 0.0042 |
| 5.80 to 6.02 | 0.1545 | 0.1345 | 0.0060 | 0.0095 | 0.0045 |
| 6.02 to 6.25 | 0.1399 | 0.1227 | 0.0045 | 0.0090 | 0.0037 |
| 6.25 to 6.47 | 0.0745 | 0.0610 | 0.0019 | 0.0078 | 0.0037 |
| 6.47 to 6.69 | 0.0256 | 0.0197 | 0.0007 | 0.0037 | 0.0015 |

#### Heat capacity and entropy

With x = hν/kT, a mode adds k·x²eˣ/(eˣ − 1)² to the heat capacity, k[x/(eˣ − 1) − ln(1 − e⁻ˣ)] to the entropy, and hν/2 + kT ln(1 − e⁻ˣ) to the free energy. These are averaged over the mesh, and given per atom. The mean square frequency is 15.26 THz², which corresponds to a Debye temperature of (h/k)·√(5⟨ν²⟩/3) = 242 K.

| T (K) | Free energy (meV) | Energy (meV) | Entropy (k) | Cv (k) | Cv (J/(g K)) |
| --- | --- | --- | --- | --- | --- |
| 0 | 22.20 | 22.20 | 0.0000 | 0.0000 | 0.0000 |
| 30 | 22.01 | 22.71 | 0.2695 | 0.6542 | 0.0743 |
| 40 | 21.68 | 23.44 | 0.5114 | 1.0390 | 0.1180 |
| 50 | 21.12 | 24.49 | 0.7802 | 1.3728 | 0.1560 |
| 75 | 18.71 | 28.14 | 1.4603 | 1.9706 | 0.2239 |
| 100 | 14.88 | 32.80 | 2.0795 | 2.3193 | 0.2635 |
| 125 | 9.80 | 38.04 | 2.6211 | 2.5258 | 0.2870 |
| 150 | 3.63 | 43.63 | 3.0938 | 2.6541 | 0.3015 |
| 200 | −11.45 | 55.40 | 3.8792 | 2.7952 | 0.3176 |
| 250 | −29.58 | 67.61 | 4.5113 | 2.8656 | 0.3256 |
| 300 | −50.18 | 80.05 | 5.0376 | 2.9054 | 0.3301 |
| 350 | −72.88 | 92.63 | 5.4875 | 2.9299 | 0.3329 |
| 400 | −97.38 | 105.29 | 5.8798 | 2.9461 | 0.3347 |
| 450 | −123.48 | 118.01 | 6.2275 | 2.9572 | 0.3360 |
| 500 | −151.00 | 130.77 | 6.5395 | 2.9652 | 0.3369 |
| 600 | −209.75 | 156.37 | 7.0812 | 2.9758 | 0.3381 |
| 700 | −272.80 | 182.04 | 7.5404 | 2.9822 | 0.3388 |
| 800 | −339.54 | 207.76 | 7.9389 | 2.9863 | 0.3393 |
| 900 | −409.50 | 233.51 | 8.2908 | 2.9892 | 0.3396 |
| 1000 | −482.32 | 259.28 | 8.6059 | 2.9912 | 0.3398 |

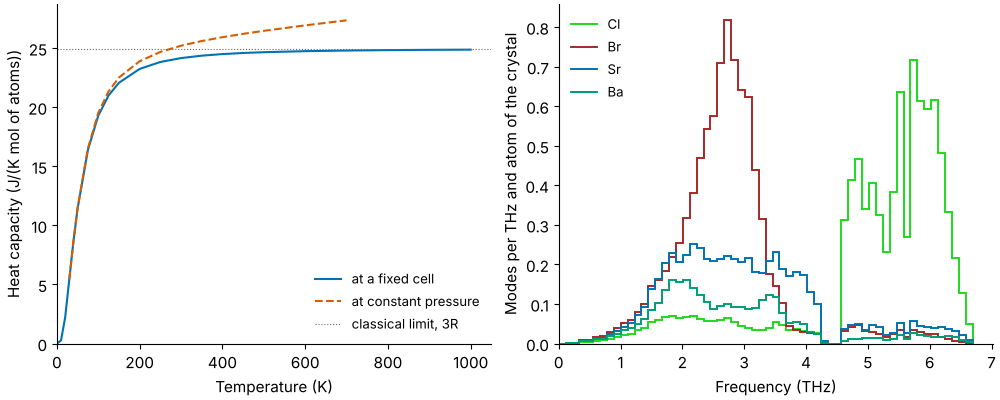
The lattice's heat capacity in ordering F1-22 (left), and the density of the phonons from which it comes, divided among the elements by their shares of each mode's kinetic energy (right). The curve at constant pressure ends before the strain from warming passes 1.7% in the mean or 3% in one direction.

#### Stiffness

The cell was strained by ±0.6% in each of the six Voigt directions, with shears as engineering strains, and its atoms were relaxed each time. x, y and z are the Cartesian axes in which the conventional cell's unit vectors are a = (1.000, 0.000, 0.000), b = (−0.223, 0.975, 0.000), c = (−0.175, −0.395, 0.902). Stresses are in GPa, and positive in tension.

| Strain | xx | yy | zz | yz | xz | xy | Energy (meV/atom) | Largest shift (Å) |
| --- | --- | --- | --- | --- | --- | --- | --- | --- |
| +xx | 0.377 | 0.159 | 0.138 | 0.013 | 0.012 | −0.007 | 0.202 | 0.005 |
| −xx | −0.398 | −0.164 | −0.142 | −0.013 | −0.015 | 0.009 | 0.209 | 0.006 |
| +yy | 0.158 | 0.391 | 0.177 | 0.002 | 0.006 | −0.005 | 0.210 | 0.011 |
| −yy | −0.165 | −0.412 | −0.186 | −0.001 | −0.007 | 0.005 | 0.217 | 0.009 |
| +zz | 0.137 | 0.179 | 0.368 | 0.009 | −0.018 | 0.006 | 0.197 | 0.010 |
| −zz | −0.143 | −0.184 | −0.393 | −0.010 | 0.020 | −0.008 | 0.206 | 0.009 |
| +yz | 0.013 | 0.000 | 0.008 | 0.106 | 0.016 | −0.004 | 0.058 | 0.007 |
| −yz | −0.014 | −0.003 | −0.011 | −0.105 | −0.016 | 0.004 | 0.058 | 0.007 |
| +xz | 0.013 | 0.006 | −0.020 | 0.016 | 0.098 | 0.004 | 0.054 | 0.006 |
| −xz | −0.014 | −0.007 | 0.018 | −0.016 | −0.099 | −0.004 | 0.054 | 0.006 |
| +xy | −0.009 | −0.006 | 0.006 | −0.004 | 0.004 | 0.108 | 0.059 | 0.005 |
| −xy | 0.006 | 0.004 | −0.008 | 0.005 | −0.004 | −0.107 | 0.059 | 0.005 |

Each column of the stiffness is the difference between two such stresses over 0.012. So C₁₁ = (0.377 − (−0.398))/0.012 = 64.6 GPa. Making the matrix symmetric and giving it the relaxed structure's symmetry changes no entry by more than 0.1 GPa.

| C (GPa) | xx | yy | zz | yz | xz | xy |
| --- | --- | --- | --- | --- | --- | --- |
| xx | 64.6 | 26.9 | 23.4 | 2.2 | 2.2 | −1.3 |
| yy | 26.9 | 67.0 | 30.3 | 0.2 | 1.1 | −0.8 |
| zz | 23.4 | 30.3 | 63.4 | 1.6 | −3.2 | 1.1 |
| yz | 2.2 | 0.2 | 1.6 | 17.6 | 2.7 | −0.7 |
| xz | 2.2 | 1.1 | −3.2 | 2.7 | 16.4 | 0.7 |
| xy | −1.3 | −0.8 | 1.1 | −0.7 | 0.7 | 17.9 |

Its least eigenvalue is 13.4 GPa, so it resists every strain. Its inverse is the compliance S, and one over the sum of S's upper left nine entries is the static bulk modulus under even pressure, 39.3 GPa.

#### Grüneisen parameters

The force constants were calculated again in each of the twelve strained cells. A mode with eigenvector e and angular frequency ω then has γᵢ = −⟨e|∂D/∂εᵢ|e⟩/(2ω²) = −∂ln ω/∂εᵢ, where D is the dynamical matrix, and its volume parameter is the mean of γ along x, y and z. The optical modes at Γ are these. Modes within 0.005 THz share their mean. No separate long-range electric term is added to the phonons, so the splitting of longitudinal from transverse optical modes is missing at Γ and rough near it.

| Mode | THz | Mostly | γ xx | γ yy | γ zz | γ volume |
| --- | --- | --- | --- | --- | --- | --- |
| 4 | 1.32 | Br 37% | 2.26 | 4.04 | 2.85 | 3.05 |
| 5 | 1.41 | Br 37% | 1.83 | 2.39 | 1.78 | 2.00 |
| 6 | 1.59 | Br 41% | 3.96 | 3.86 | 2.54 | 3.45 |
| 7 | 1.62 | Sr 45% | 2.25 | 2.68 | 3.01 | 2.65 |
| 8 | 1.63 | Br 38% | 2.25 | 2.68 | 3.01 | 2.65 |
| 9 | 1.67 | Sr 41% | 2.96 | 2.42 | 2.95 | 2.78 |
| 10 | 1.74 | Sr 34% | 2.53 | 2.39 | 2.69 | 2.54 |
| 11 | 1.78 | Br 41% | 3.03 | 2.79 | 2.05 | 2.63 |
| 12 | 1.85 | Sr 41% | 1.98 | 1.99 | 1.61 | 1.86 |
| 13 | 1.85 | Ba 32% | 2.02 | 1.13 | 2.36 | 1.84 |
| 14 | 1.91 | Br 41% | 1.87 | 2.02 | 1.66 | 1.85 |
| 15 | 1.95 | Br 45% | 2.35 | 1.63 | 2.25 | 2.07 |
| 16 | 1.97 | Br 46% | 2.72 | 1.92 | 2.81 | 2.48 |
| 17 | 2.00 | Ba 46% | 1.70 | 1.69 | 1.33 | 1.57 |
| 18 | 2.01 | Sr 40% | 2.39 | 1.34 | 3.15 | 2.29 |
| 19 | 2.06 | Ba 37% | 1.83 | 1.68 | 1.95 | 1.82 |
| 20 | 2.10 | Sr 40% | 2.12 | 1.33 | 2.88 | 2.11 |
| 21 | 2.11 | Sr 42% | 2.37 | 1.57 | 1.94 | 1.96 |
| 22 | 2.15 | Sr 37% | 2.07 | 1.29 | 2.35 | 1.90 |
| 23 | 2.19 | Br 61% | 2.48 | 1.94 | 3.02 | 2.48 |
| 24 | 2.20 | Br 42% | 1.73 | 1.83 | 2.06 | 1.87 |
| 25 | 2.25 | Br 52% | 2.30 | 1.88 | 3.06 | 2.41 |
| 26 | 2.27 | Br 49% | 3.39 | 0.98 | 2.51 | 2.29 |
| 27 | 2.33 | Br 58% | 2.38 | 1.07 | 2.21 | 1.89 |
| 28 | 2.34 | Br 60% | 2.63 | 1.25 | 3.31 | 2.40 |
| 29 | 2.36 | Br 63% | 2.36 | 1.49 | 2.57 | 2.14 |
| 30 | 2.38 | Br 71% | 2.41 | 1.72 | 2.45 | 2.19 |
| 31 | 2.46 | Br 70% | 3.43 | 1.45 | 2.68 | 2.52 |
| 32 | 2.48 | Br 76% | 2.78 | 0.87 | 2.89 | 2.18 |
| 33 | 2.52 | Br 68% | 2.50 | 1.99 | 2.03 | 2.17 |
| 34 | 2.54 | Br 69% | 2.47 | 1.80 | 2.47 | 2.25 |
| 35 | 2.54 | Br 71% | 2.47 | 1.80 | 2.47 | 2.25 |
| 36 | 2.58 | Br 72% | 3.92 | 1.65 | 2.15 | 2.57 |
| 37 | 2.63 | Br 68% | 2.57 | 1.57 | 2.61 | 2.25 |
| 38 | 2.63 | Br 67% | 2.57 | 1.57 | 2.61 | 2.25 |
| 39 | 2.69 | Br 69% | 2.89 | 1.71 | 2.34 | 2.31 |
| 40 | 2.72 | Br 69% | 2.66 | 1.62 | 2.30 | 2.19 |
| 41 | 2.76 | Br 72% | 3.24 | 2.17 | 1.45 | 2.29 |
| 42 | 2.77 | Br 75% | 2.81 | 1.70 | 2.58 | 2.36 |
| 43 | 2.80 | Br 80% | 1.90 | 1.38 | 3.72 | 2.33 |
| 44 | 2.86 | Br 69% | 1.92 | 2.20 | 1.95 | 2.02 |
| 45 | 2.89 | Br 70% | 2.08 | 2.14 | 2.20 | 2.14 |
| 46 | 2.90 | Br 76% | 1.85 | 2.63 | 2.11 | 2.20 |
| 47 | 2.91 | Br 51% | 2.00 | 1.89 | 2.31 | 2.06 |
| 48 | 2.94 | Br 77% | 2.32 | 2.25 | 2.17 | 2.25 |
| 49 | 2.98 | Br 52% | 1.60 | 1.44 | 2.74 | 1.93 |
| 50 | 3.00 | Br 63% | 2.23 | 2.27 | 2.10 | 2.20 |
| 51 | 3.02 | Br 62% | 2.98 | 1.88 | 2.19 | 2.35 |
| 52 | 3.04 | Br 75% | 2.15 | 2.57 | 1.59 | 2.10 |
| 53 | 3.06 | Br 70% | 2.20 | 2.25 | 1.59 | 2.01 |
| 54 | 3.07 | Br 67% | 2.04 | 2.71 | 1.59 | 2.11 |
| 55 | 3.10 | Br 60% | 2.16 | 2.26 | 1.70 | 2.04 |
| 56 | 3.14 | Br 69% | 2.16 | 2.37 | 1.28 | 1.94 |
| 57 | 3.20 | Br 60% | 2.60 | 1.70 | 1.78 | 2.02 |
| 58 | 3.24 | Br 57% | 3.24 | 1.47 | 1.72 | 2.14 |
| 59 | 3.26 | Br 70% | 2.37 | 2.20 | 1.24 | 1.93 |
| 60 | 3.33 | Br 67% | 2.57 | 1.95 | 1.61 | 2.04 |
| 61 | 3.38 | Ba 32% | 1.51 | 1.89 | 1.12 | 1.51 |
| 62 | 3.44 | Br 45% | 2.25 | 1.69 | 1.58 | 1.84 |
| 63 | 3.47 | Sr 57% | 1.55 | 1.72 | 1.01 | 1.43 |
| 64 | 3.52 | Sr 54% | 1.06 | 1.29 | 1.39 | 1.25 |
| 65 | 3.56 | Sr 62% | 1.23 | 1.71 | 1.11 | 1.35 |
| 66 | 3.58 | Sr 53% | 1.40 | 1.61 | 1.23 | 1.42 |
| 67 | 3.66 | Sr 45% | 1.21 | 1.37 | 2.05 | 1.54 |
| 68 | 3.73 | Sr 65% | 1.06 | 1.31 | 2.03 | 1.47 |
| 69 | 3.77 | Sr 66% | 1.19 | 2.00 | 1.23 | 1.48 |
| 70 | 3.85 | Sr 67% | 1.33 | 1.69 | 1.36 | 1.46 |
| 71 | 3.90 | Sr 71% | 0.99 | 1.63 | 1.59 | 1.40 |
| 72 | 4.25 | Sr 66% | 1.70 | 1.10 | 1.35 | 1.39 |
| 73 | 4.62 | Cl 81% | 2.26 | 1.99 | 1.47 | 1.91 |
| 74 | 4.65 | Cl 79% | 2.03 | 2.14 | 1.58 | 1.91 |
| 75 | 4.68 | Cl 82% | 2.01 | 1.45 | 1.79 | 1.75 |
| 76 | 4.73 | Cl 81% | 1.95 | 1.70 | 1.64 | 1.76 |
| 77 | 4.80 | Cl 83% | 2.18 | 1.36 | 1.36 | 1.63 |
| 78 | 4.82 | Cl 81% | 1.84 | 1.89 | 1.49 | 1.74 |
| 79 | 4.93 | Cl 82% | 1.99 | 1.15 | 1.56 | 1.57 |
| 80 | 4.98 | Cl 82% | 1.53 | 2.11 | 1.77 | 1.80 |
| 81 | 5.01 | Cl 83% | 1.65 | 1.98 | 1.56 | 1.73 |
| 82 | 5.07 | Cl 83% | 1.46 | 2.37 | 1.69 | 1.84 |
| 83 | 5.12 | Cl 82% | 1.53 | 2.03 | 1.63 | 1.73 |
| 84 | 5.20 | Cl 82% | 1.30 | 1.96 | 1.90 | 1.72 |
| 85 | 5.32 | Cl 93% | 1.51 | 1.98 | 1.71 | 1.74 |
| 86 | 5.38 | Cl 84% | 1.60 | 2.31 | 1.78 | 1.90 |
| 87 | 5.46 | Cl 87% | 1.73 | 2.26 | 1.91 | 1.96 |
| 88 | 5.51 | Cl 86% | 1.75 | 2.44 | 1.83 | 2.00 |
| 89 | 5.52 | Cl 87% | 1.72 | 2.27 | 1.82 | 1.94 |
| 90 | 5.56 | Cl 85% | 1.69 | 2.70 | 1.81 | 2.07 |
| 91 | 5.67 | Cl 84% | 1.42 | 2.53 | 2.16 | 2.04 |
| 92 | 5.72 | Cl 87% | 1.50 | 2.05 | 1.51 | 1.69 |
| 93 | 5.75 | Cl 83% | 1.55 | 2.40 | 1.60 | 1.85 |
| 94 | 5.80 | Cl 84% | 1.25 | 2.21 | 2.03 | 1.83 |
| 95 | 5.83 | Cl 85% | 1.61 | 2.44 | 1.71 | 1.92 |
| 96 | 5.88 | Cl 88% | 1.35 | 2.58 | 1.69 | 1.87 |
| 97 | 5.90 | Cl 86% | 1.08 | 1.83 | 2.07 | 1.66 |
| 98 | 5.95 | Cl 86% | 1.54 | 2.03 | 1.54 | 1.70 |
| 99 | 5.95 | Cl 87% | 1.54 | 2.03 | 1.54 | 1.70 |
| 100 | 5.99 | Cl 87% | 1.54 | 2.03 | 1.84 | 1.80 |
| 101 | 6.04 | Cl 90% | 1.56 | 2.14 | 1.14 | 1.61 |
| 102 | 6.06 | Cl 85% | 1.28 | 1.98 | 1.91 | 1.72 |
| 103 | 6.13 | Cl 87% | 1.38 | 1.72 | 1.59 | 1.56 |
| 104 | 6.14 | Cl 89% | 1.46 | 1.76 | 1.59 | 1.60 |
| 105 | 6.16 | Cl 90% | 0.95 | 2.09 | 1.76 | 1.60 |
| 106 | 6.22 | Cl 88% | 1.16 | 1.79 | 1.60 | 1.52 |
| 107 | 6.28 | Cl 87% | 0.85 | 1.83 | 1.76 | 1.48 |
| 108 | 6.33 | Cl 87% | 0.95 | 1.57 | 1.88 | 1.47 |

Over the whole mesh, with the branches numbered by frequency at each wave vector:

| Branch | Range (THz) | Mean γ | Its standard deviation | Heat capacity at 300 K (k) | Mostly |
| --- | --- | --- | --- | --- | --- |
| 1 | 0.15 to 1.27 | 2.37 | 0.62 | 0.998 | Br 35% |
| 2 | 0.20 to 1.36 | 2.24 | 0.28 | 0.998 | Br 35% |
| 3 | 0.38 to 1.50 | 2.33 | 0.34 | 0.997 | Br 34% |
| 4 | 0.93 to 1.59 | 2.43 | 0.41 | 0.996 | Br 34% |
| 5 | 1.18 to 1.63 | 2.49 | 0.38 | 0.996 | Br 34% |
| 6 | 1.28 to 1.66 | 2.57 | 0.47 | 0.995 | Br 34% |
| 7 | 1.36 to 1.71 | 2.63 | 0.46 | 0.995 | Br 34% |
| 8 | 1.47 to 1.73 | 2.54 | 0.37 | 0.995 | Sr 35% |
| 9 | 1.55 to 1.76 | 2.50 | 0.29 | 0.994 | Sr 34% |
| 10 | 1.56 to 1.82 | 2.42 | 0.26 | 0.994 | Sr 34% |
| 11 | 1.67 to 1.85 | 2.35 | 0.29 | 0.993 | Sr 34% |
| 12 | 1.74 to 1.88 | 2.31 | 0.26 | 0.993 | Sr 35% |
| 13 | 1.77 to 1.94 | 2.28 | 0.26 | 0.993 | Sr 34% |
| 14 | 1.81 to 1.99 | 2.26 | 0.23 | 0.992 | Br 36% |
| 15 | 1.84 to 2.02 | 2.23 | 0.22 | 0.992 | Br 36% |
| 16 | 1.90 to 2.08 | 2.22 | 0.21 | 0.992 | Br 38% |
| 17 | 1.94 to 2.11 | 2.19 | 0.21 | 0.991 | Br 40% |
| 18 | 1.98 to 2.13 | 2.19 | 0.19 | 0.991 | Br 40% |
| 19 | 2.01 to 2.17 | 2.18 | 0.21 | 0.991 | Br 41% |
| 20 | 2.05 to 2.20 | 2.17 | 0.21 | 0.990 | Br 42% |
| 21 | 2.09 to 2.24 | 2.19 | 0.20 | 0.990 | Br 43% |
| 22 | 2.13 to 2.26 | 2.19 | 0.20 | 0.990 | Br 45% |
| 23 | 2.16 to 2.30 | 2.22 | 0.19 | 0.990 | Br 48% |
| 24 | 2.20 to 2.34 | 2.24 | 0.19 | 0.989 | Br 50% |
| 25 | 2.21 to 2.34 | 2.26 | 0.18 | 0.989 | Br 52% |
| 26 | 2.27 to 2.38 | 2.24 | 0.17 | 0.989 | Br 54% |
| 27 | 2.30 to 2.40 | 2.21 | 0.16 | 0.988 | Br 55% |
| 28 | 2.33 to 2.43 | 2.23 | 0.17 | 0.988 | Br 58% |
| 29 | 2.35 to 2.45 | 2.24 | 0.18 | 0.988 | Br 60% |
| 30 | 2.39 to 2.47 | 2.22 | 0.17 | 0.987 | Br 60% |
| 31 | 2.40 to 2.51 | 2.23 | 0.16 | 0.987 | Br 61% |
| 32 | 2.45 to 2.54 | 2.21 | 0.15 | 0.987 | Br 62% |
| 33 | 2.48 to 2.58 | 2.17 | 0.15 | 0.987 | Br 62% |
| 34 | 2.51 to 2.62 | 2.18 | 0.17 | 0.986 | Br 64% |
| 35 | 2.54 to 2.63 | 2.20 | 0.14 | 0.986 | Br 65% |
| 36 | 2.56 to 2.65 | 2.17 | 0.14 | 0.986 | Br 65% |
| 37 | 2.59 to 2.67 | 2.15 | 0.13 | 0.985 | Br 66% |
| 38 | 2.61 to 2.70 | 2.16 | 0.14 | 0.985 | Br 67% |
| 39 | 2.64 to 2.72 | 2.16 | 0.14 | 0.985 | Br 67% |
| 40 | 2.66 to 2.75 | 2.18 | 0.14 | 0.985 | Br 68% |
| 41 | 2.69 to 2.78 | 2.12 | 0.14 | 0.984 | Br 68% |
| 42 | 2.72 to 2.79 | 2.17 | 0.12 | 0.984 | Br 69% |
| 43 | 2.73 to 2.83 | 2.11 | 0.14 | 0.984 | Br 68% |
| 44 | 2.76 to 2.86 | 2.09 | 0.12 | 0.983 | Br 68% |
| 45 | 2.78 to 2.88 | 2.06 | 0.12 | 0.983 | Br 67% |
| 46 | 2.81 to 2.90 | 2.06 | 0.12 | 0.983 | Br 66% |
| 47 | 2.82 to 2.92 | 2.05 | 0.13 | 0.983 | Br 65% |
| 48 | 2.84 to 2.96 | 2.04 | 0.12 | 0.982 | Br 65% |
| 49 | 2.88 to 2.99 | 2.04 | 0.11 | 0.982 | Br 65% |
| 50 | 2.92 to 3.00 | 2.03 | 0.10 | 0.982 | Br 65% |
| 51 | 2.94 to 3.03 | 2.05 | 0.11 | 0.981 | Br 66% |
| 52 | 2.97 to 3.05 | 2.03 | 0.11 | 0.981 | Br 65% |
| 53 | 3.00 to 3.08 | 2.02 | 0.09 | 0.980 | Br 65% |
| 54 | 3.03 to 3.11 | 2.01 | 0.09 | 0.980 | Br 65% |
| 55 | 3.05 to 3.14 | 1.97 | 0.08 | 0.980 | Br 64% |
| 56 | 3.09 to 3.19 | 1.97 | 0.09 | 0.979 | Br 62% |
| 57 | 3.12 to 3.23 | 1.94 | 0.09 | 0.979 | Br 61% |
| 58 | 3.16 to 3.26 | 1.91 | 0.10 | 0.978 | Br 56% |
| 59 | 3.19 to 3.31 | 1.86 | 0.11 | 0.978 | Br 54% |
| 60 | 3.22 to 3.35 | 1.82 | 0.16 | 0.977 | Br 50% |
| 61 | 3.24 to 3.44 | 1.77 | 0.13 | 0.977 | Br 38% |
| 62 | 3.30 to 3.47 | 1.77 | 0.14 | 0.976 | Br 36% |
| 63 | 3.34 to 3.52 | 1.68 | 0.11 | 0.975 | Sr 40% |
| 64 | 3.40 to 3.57 | 1.63 | 0.10 | 0.974 | Sr 43% |
| 65 | 3.44 to 3.65 | 1.65 | 0.10 | 0.974 | Sr 42% |
| 66 | 3.48 to 3.69 | 1.63 | 0.13 | 0.973 | Sr 43% |
| 67 | 3.57 to 3.79 | 1.55 | 0.16 | 0.972 | Sr 46% |
| 68 | 3.65 to 3.98 | 1.46 | 0.11 | 0.970 | Sr 58% |
| 69 | 3.68 to 4.06 | 1.45 | 0.08 | 0.969 | Sr 61% |
| 70 | 3.74 to 4.12 | 1.40 | 0.07 | 0.968 | Sr 61% |
| 71 | 3.81 to 4.25 | 1.32 | 0.09 | 0.966 | Sr 60% |
| 72 | 3.95 to 4.28 | 1.29 | 0.07 | 0.964 | Sr 59% |
| 73 | 4.61 to 4.68 | 1.81 | 0.06 | 0.955 | Cl 81% |
| 74 | 4.64 to 4.74 | 1.83 | 0.05 | 0.955 | Cl 80% |
| 75 | 4.69 to 4.77 | 1.75 | 0.05 | 0.954 | Cl 80% |
| 76 | 4.73 to 4.85 | 1.74 | 0.05 | 0.952 | Cl 82% |
| 77 | 4.76 to 4.90 | 1.75 | 0.04 | 0.952 | Cl 81% |
| 78 | 4.83 to 4.94 | 1.73 | 0.05 | 0.951 | Cl 81% |
| 79 | 4.89 to 5.04 | 1.71 | 0.06 | 0.949 | Cl 80% |
| 80 | 4.96 to 5.11 | 1.78 | 0.04 | 0.948 | Cl 81% |
| 81 | 5.01 to 5.13 | 1.75 | 0.06 | 0.947 | Cl 82% |
| 82 | 5.07 to 5.18 | 1.80 | 0.04 | 0.946 | Cl 81% |
| 83 | 5.12 to 5.30 | 1.75 | 0.04 | 0.944 | Cl 79% |
| 84 | 5.20 to 5.35 | 1.77 | 0.06 | 0.943 | Cl 81% |
| 85 | 5.31 to 5.40 | 1.86 | 0.05 | 0.941 | Cl 87% |
| 86 | 5.33 to 5.45 | 1.88 | 0.06 | 0.940 | Cl 86% |
| 87 | 5.45 to 5.52 | 1.98 | 0.06 | 0.938 | Cl 85% |
| 88 | 5.49 to 5.54 | 1.98 | 0.05 | 0.938 | Cl 86% |
| 89 | 5.52 to 5.60 | 1.96 | 0.04 | 0.937 | Cl 85% |
| 90 | 5.56 to 5.63 | 1.96 | 0.08 | 0.936 | Cl 83% |
| 91 | 5.66 to 5.73 | 1.83 | 0.06 | 0.934 | Cl 85% |
| 92 | 5.69 to 5.76 | 1.82 | 0.06 | 0.933 | Cl 86% |
| 93 | 5.73 to 5.81 | 1.83 | 0.06 | 0.932 | Cl 86% |
| 94 | 5.74 to 5.83 | 1.83 | 0.07 | 0.931 | Cl 85% |
| 95 | 5.78 to 5.87 | 1.77 | 0.06 | 0.931 | Cl 86% |
| 96 | 5.82 to 5.92 | 1.74 | 0.05 | 0.930 | Cl 87% |
| 97 | 5.87 to 5.98 | 1.73 | 0.06 | 0.929 | Cl 87% |
| 98 | 5.90 to 6.00 | 1.75 | 0.07 | 0.928 | Cl 87% |
| 99 | 5.95 to 6.03 | 1.68 | 0.05 | 0.927 | Cl 88% |
| 100 | 5.99 to 6.08 | 1.64 | 0.05 | 0.926 | Cl 89% |
| 101 | 6.04 to 6.16 | 1.62 | 0.05 | 0.925 | Cl 88% |
| 102 | 6.06 to 6.20 | 1.59 | 0.06 | 0.924 | Cl 88% |
| 103 | 6.09 to 6.26 | 1.59 | 0.05 | 0.923 | Cl 87% |
| 104 | 6.12 to 6.31 | 1.56 | 0.07 | 0.922 | Cl 86% |
| 105 | 6.16 to 6.38 | 1.53 | 0.08 | 0.920 | Cl 85% |
| 106 | 6.21 to 6.51 | 1.49 | 0.08 | 0.919 | Cl 82% |
| 107 | 6.27 to 6.60 | 1.49 | 0.06 | 0.917 | Cl 80% |
| 108 | 6.32 to 6.69 | 1.48 | 0.05 | 0.915 | Cl 79% |

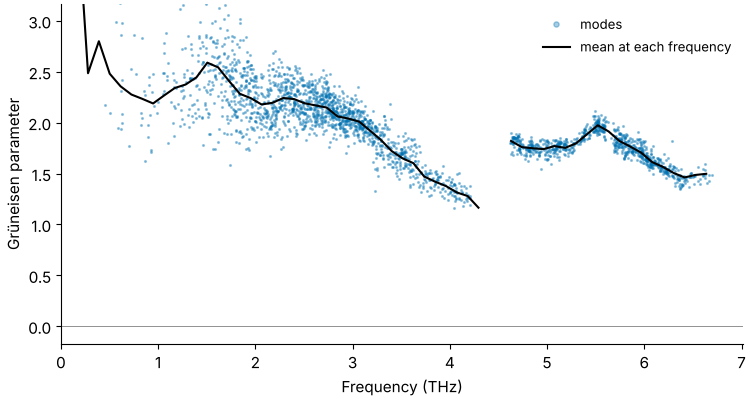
The volume Grüneisen parameters of 2,500 modes of ordering F1-22 picked at random from the mesh, of which 17 lie outside the plot. A positive one softens as the crystal swells. Modes with a negative one hold 0.0% of the heat capacity at 300 K.

#### Expansion to first order

Warming at a fixed cell builds up a thermal pressure, positive in compression, whose slope with temperature is Σ c·γᵢ/V over the modes, where c is a mode's heat capacity. Letting the cell yield turns that into α = S·Σ c·γ/V. At 300 K, Cv = 2.9054 k per atom and V = 27.972 Å³ per atom, so Cv/V = 1.4340 MPa/K.

| Direction | γ, weighted by heat capacity | Thermal pressure's slope (MPa/K) | α (10⁻⁶/K) |
| --- | --- | --- | --- |
| xx | 2.031 | 2.913 | 28.60 |
| yy | 1.896 | 2.719 | 17.00 |
| zz | 1.997 | 2.863 | 26.84 |
| yz | −0.041 | −0.059 | −9.88 |
| xz | 0.001 | 0.001 | 1.80 |
| xy | −0.001 | −0.001 | 0.60 |

The first three add up to a volume coefficient of 72.4×10⁻⁶/K, and the shears are engineering strains. The tensor's principal values are 14.9, 28.0, 29.5×10⁻⁶/K. Zero-point motion alone swells the static cell by 0.60% in volume. The heat capacity at constant pressure adds T·V·α·C·α, which is 0.1258 k per atom at 300 K.

| T (K) | γ = αBV/Cv | α along a (10⁻⁶/K) | along b | along c | α volume | Volume over the static one (%) | Cp (J/(K mol of atoms)) |
| --- | --- | --- | --- | --- | --- | --- | --- |
| 30 | 2.257 | 8.46 | 2.35 | 8.95 | 18.55 | 0.619 | 5.447 |
| 40 | 2.189 | 12.87 | 4.23 | 13.24 | 28.57 | 0.642 | 8.661 |
| 50 | 2.139 | 16.32 | 6.15 | 16.53 | 36.89 | 0.675 | 11.461 |
| 75 | 2.066 | 21.68 | 10.17 | 21.69 | 51.15 | 0.787 | 16.517 |
| 100 | 2.032 | 24.44 | 12.77 | 24.40 | 59.20 | 0.926 | 19.518 |
| 125 | 2.014 | 25.96 | 14.38 | 25.93 | 63.90 | 1.080 | 21.341 |
| 150 | 2.003 | 26.87 | 15.40 | 26.86 | 66.80 | 1.244 | 22.513 |
| 200 | 1.993 | 27.85 | 16.54 | 27.86 | 69.97 | 1.587 | 23.891 |
| 250 | 1.987 | 28.33 | 17.12 | 28.36 | 71.55 | 1.941 | 24.677 |
| 300 | 1.985 | 28.60 | 17.45 | 28.63 | 72.44 | 2.301 | 25.203 |
| 350 | 1.983 | 28.76 | 17.65 | 28.80 | 72.99 | 2.665 | 25.599 |
| 400 | 1.982 | 28.87 | 17.78 | 28.92 | 73.35 | 3.031 | 25.924 |
| 450 | 1.981 | 28.94 | 17.87 | 28.99 | 73.60 | 3.398 | 26.206 |
| 500 | 1.980 | 29.00 | 17.94 | 29.05 | 73.77 | 3.766 | 26.462 |
| 600 | 1.980 | 29.06 | 18.03 | 29.12 | 74.01 | 4.505 | 26.924 |
| 700 | 1.979 | 29.11 | 18.08 | 29.17 | 74.15 | 5.246 | 27.351 |

Under 30 K the mesh is too coarse for the few modes that count. By 800 K the strain from warming has passed 1.7% in the mean or 3% in one direction, and a theory of first order gives no value.

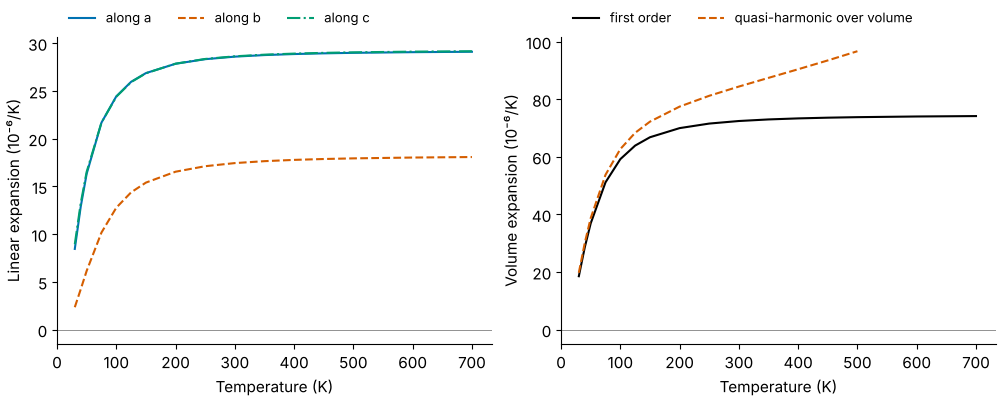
The coefficients of thermal expansion of ordering F1-22, along the conventional cell's axes to first order (left) and of its volume (right). The first-order curves end before the strain from warming passes 1.7% in the mean or 3% in one direction. The quasi-harmonic curve ends where its least free energy leaves the volumes in the fit, or at 1,000 K.

#### The quasi-harmonic approximation over volume

At each of these volumes the cell's shape and the atoms were relaxed in the static potential, and the phonons were calculated again. Energies are in meV per atom, the static one being measured from the static minimum.

| Change (%) | Volume (Å³/atom) | Static energy | Static pressure (GPa) | Lowest mode (THz) | Mean (THz) | Phonons' free energy at 0 K | 300 K | 600 K | 900 K | In the fit |
| --- | --- | --- | --- | --- | --- | --- | --- | --- | --- | --- |
| −3.5 | 26.993 | 4.51 | 1.526 | 0.17 | 3.819 | 23.69 | −44.71 | −199.06 | −393.53 | yes |
| −2.0 | 27.413 | 1.43 | 0.834 | 0.16 | 3.714 | 23.04 | −47.04 | −203.62 | −400.33 | yes |
| −1.0 | 27.693 | 0.35 | 0.405 | 0.16 | 3.646 | 22.62 | −48.59 | −206.65 | −404.85 | yes |
| 0.0 | 27.972 | 0.00 | 0.000 | 0.15 | 3.579 | 22.20 | −50.18 | −209.76 | −409.50 | yes |
| 1.0 | 28.252 | 0.34 | −0.382 | 0.15 | 3.513 | 21.79 | −51.75 | −212.83 | −414.09 | yes |
| 2.0 | 28.532 | 1.32 | −0.741 | 0.14 | 3.449 | 21.39 | −53.33 | −215.93 | −418.73 | yes |
| 3.5 | 28.951 | 3.93 | −1.242 | 0.13 | 3.355 | 20.81 | −55.74 | −220.66 | −425.79 | yes |
| 5.0 | 29.371 | 7.79 | −1.700 | 0.10 | 3.263 | 20.24 | −58.15 | −225.38 | −432.85 | yes |
| 7.0 | 29.930 | 14.70 | −2.246 | 0.09i | 3.146 | 19.51 | −61.44 | −231.86 | −442.53 | no |
| 9.5 | 30.630 | 25.81 | −2.829 | 0.18i | 3.006 | 18.65 | −65.67 | −240.21 | −455.02 | no |

Modes that are imaginary or under 0.1 THz are left out of the sums, and take their entropy with them. So the fit uses the longest run of volumes round the static one in which a real lowest mode keeps a third of its frequency, the share that is left out changes by under 0.05%, the cell relaxed, and the results lie on smooth curves.

The static energy is fitted by a third-order Birch–Murnaghan curve, which gives the calculated pressures within 0.01 GPa, and the phonons' free energy by a parabola, which misses it at 300 K by at most 0.010 meV per atom. Their sum F is least at the equilibrium volume. There B = V·∂²F/∂V², α = (∂s/∂V)/B with s the entropy, and Cp = Cv + T·V·B·α².

| T (K) | Volume (Å³/atom) | B (GPa) | α volume (10⁻⁶/K) | The same to first order | Cp (J/(K mol of atoms)) |
| --- | --- | --- | --- | --- | --- |
| 0 | 28.1412 | 38.6 | 0.0 | 0.0 | 0.000 |
| 50 | 28.1637 | 38.3 | 38.7 | 36.9 | 11.630 |
| 75 | 28.1964 | 38.0 | 53.8 | 51.2 | 16.690 |
| 100 | 28.2380 | 37.6 | 62.7 | 59.2 | 19.684 |
| 125 | 28.2844 | 37.2 | 68.3 | 63.9 | 21.501 |
| 150 | 28.3343 | 36.8 | 72.2 | 66.8 | 22.674 |
| 200 | 28.4407 | 36.0 | 77.4 | 70.0 | 24.071 |
| 250 | 28.5537 | 35.1 | 81.2 | 71.6 | 24.897 |
| 300 | 28.6720 | 34.3 | 84.4 | 72.4 | 25.486 |
| 350 | 28.7956 | 33.4 | 87.4 | 73.0 | 25.967 |
| 400 | 28.9240 | 32.6 | 90.4 | 73.3 | 26.398 |
| 450 | 29.0572 | 31.7 | 93.5 | 73.6 | 26.812 |
| 500 | 29.1956 | 30.8 | 96.7 | 73.8 | 27.224 |

By 600 K the least free energy has left the volumes in the fit, and no value is given.

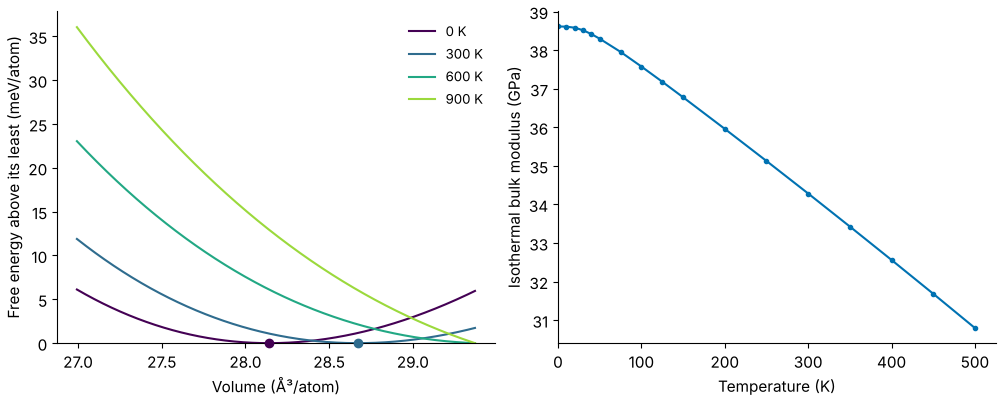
The fitted quasi-harmonic free energy of ordering F1-22 against volume, each curve measured from its own lowest value, with a dot on each minimum that lies inside the range (left). The bulk modulus is the curvature at the minimum (right).

#### Error bars

The first-order calculation was repeated with a supercell of 144 atoms, a mesh of 6×6×4 and strains of ±1.0%. Its lowest mode is 0.21 THz. At 300 K the two runs give the following.

| Run | α along a (10⁻⁶/K) | along b | along c | α volume | γ = αBV/Cv | Static B (GPa) | Cp (J/(K mol of atoms)) | Entropy (J/(K mol of atoms)) |
| --- | --- | --- | --- | --- | --- | --- | --- | --- |
| Main | 28.60 | 17.45 | 28.63 | 72.44 | 1.98 | 39.29 | 25.20 | 41.89 |
| Repeated | 28.34 | 17.54 | 28.72 | 72.26 | 1.98 | 39.32 | 25.20 | 41.88 |

The fit over volume was repeated without an outer volume.

| Fit | B (GPa) | α volume (10⁻⁶/K) |
| --- | --- | --- |
| All volumes | 34.28 | 84.40 |
| Without the smallest | 34.25 | 84.48 |
| Without the largest | 34.36 | 84.31 |

The potential was tested against r²SCAN+rVV10 in a cell of 36 atoms of ordering F1-22, at rest and with every atom moved at random by about 0.06 Å along each axis, one way and then the opposite way. The part of the forces that changes sign is harmonic, and the part that keeps its sign is anharmonic.

| Part | DFT's rms force (eV/Å) | The potential's over DFT's, by least squares | Rms miss |
| --- | --- | --- | --- |
| Harmonic | 0.2298 | 0.98 | 3% |
| Anharmonic | 0.0329 | 1.01 | 3% |

Scaling each set of constants to match DFT gives a further row. The expansion goes as the cubic constants over the square of the harmonic ones, γ as their plain ratio, B as the harmonic ones, and the entropy as −1.5R times their logarithm.

| Value | Source | Arithmetic | Change |
| --- | --- | --- | --- |
| Volume expansion, first order (10⁻⁶/K) | supercell, mesh and strain | 72.26 − 72.44 | −0.18 |
| Volume expansion, first order (10⁻⁶/K) | the two theories | 84.40 − 72.44 | 11.96 |
| Volume expansion, first order (10⁻⁶/K) | the potential against DFT | 72.44 × (0.98²/1.01 − 1) | −3.56 |
| Volume expansion, quasi-harmonic over volume (10⁻⁶/K) | the two theories | 72.44 − 84.40 | −11.96 |
| Volume expansion, quasi-harmonic over volume (10⁻⁶/K) | the fit's range | 84.31 − 84.40 | −0.09 |
| Volume expansion, quasi-harmonic over volume (10⁻⁶/K) | the potential against DFT | 84.40 × (0.98²/1.01 − 1) | −4.14 |
| Grüneisen parameter, αBV/Cv | supercell, mesh and strain | 1.98 − 1.98 | 0.00 |
| Grüneisen parameter, αBV/Cv | the two theories | 11.96 × 0.0274, which is BV/Cv in 10⁶ K | 0.33 |
| Grüneisen parameter, αBV/Cv | the potential against DFT | 1.98 × (0.98/1.01 − 1) | −0.06 |
| Cp (J/(K mol of atoms)) | supercell, mesh and strain | 25.20 − 25.20 | 0.00 |
| Cp (J/(K mol of atoms)) | the expansion's bar | 2 × 12.48/72.44 × 1.05, which is Cp − Cv | 0.36 |
| Vibrational entropy (J/(K mol of atoms)) | supercell, mesh and strain | 41.88 − 41.89 | −0.01 |
| Vibrational entropy (J/(K mol of atoms)) | the potential against DFT | 1.5R × ln 0.98 | −0.25 |
| Static bulk modulus (GPa) | supercell, mesh and strain | 39.32 − 39.29 | 0.03 |
| Static bulk modulus (GPa) | the potential against DFT | 39.29 × (1/0.98 − 1) | 0.80 |
| Bulk modulus, quasi-harmonic over volume (GPa) | the fit's range | 34.36 − 34.28 | 0.08 |
| Bulk modulus, quasi-harmonic over volume (GPa) | the potential against DFT | 34.28 × (1/0.98 − 1) | 0.70 |

A value's bar is the root of the sum of the squares of its changes, and at least one in the last place that is printed.

### Ordering F1-1

The ordering (P-1, 36 atoms) was taken from DFT and relaxed again in the learned potential, since phonons need a structure at rest in the forces that are used. Its volume went from 28.379 to 27.971 Å³ per atom, a change of −1.4%, and the furthest that an atom moved within the cell was 0.017 Å. The conventional cell is then a = 9.157, b = 10.279 and c = 12.173 Å, with α = 110.4°, β = 100.1° and γ = 102.7°.

The force constants come from moving each of the 36 atoms of the primitive cell by ±0.02 Å along three axes, in a supercell of 180 atoms whose shortest repeat is 18.2 Å. On a mesh of 8×8×6 wave vectors, which avoids Γ, the frequencies reach 6.68 THz and average 3.58 THz. The lowest is 0.16 THz, so none is imaginary.

The mesh's modes are spread as follows, per atom of the crystal. Each mode is divided among the elements by their shares of its kinetic energy.

| Frequency (THz) | All | Cl | Br | Sr | Ba |
| --- | --- | --- | --- | --- | --- |
| 0.00 to 0.22 | 0.0009 | 0.0001 | 0.0003 | 0.0002 | 0.0002 |
| 0.22 to 0.45 | 0.0036 | 0.0006 | 0.0013 | 0.0010 | 0.0008 |
| 0.45 to 0.67 | 0.0077 | 0.0012 | 0.0027 | 0.0021 | 0.0016 |
| 0.67 to 0.89 | 0.0155 | 0.0024 | 0.0054 | 0.0043 | 0.0034 |
| 0.89 to 1.11 | 0.0289 | 0.0043 | 0.0100 | 0.0080 | 0.0066 |
| 1.11 to 1.34 | 0.0472 | 0.0067 | 0.0160 | 0.0142 | 0.0103 |
| 1.34 to 1.56 | 0.0755 | 0.0100 | 0.0253 | 0.0248 | 0.0155 |
| 1.56 to 1.78 | 0.1186 | 0.0139 | 0.0373 | 0.0408 | 0.0266 |
| 1.78 to 2.00 | 0.1510 | 0.0151 | 0.0517 | 0.0484 | 0.0358 |
| 2.00 to 2.23 | 0.1709 | 0.0145 | 0.0741 | 0.0516 | 0.0306 |
| 2.23 to 2.45 | 0.2014 | 0.0132 | 0.1098 | 0.0518 | 0.0266 |
| 2.45 to 2.67 | 0.2221 | 0.0134 | 0.1419 | 0.0454 | 0.0213 |
| 2.67 to 2.90 | 0.2629 | 0.0136 | 0.1806 | 0.0477 | 0.0210 |
| 2.90 to 3.12 | 0.2183 | 0.0099 | 0.1389 | 0.0464 | 0.0231 |
| 3.12 to 3.34 | 0.1649 | 0.0072 | 0.0924 | 0.0419 | 0.0234 |
| 3.34 to 3.56 | 0.1189 | 0.0103 | 0.0334 | 0.0484 | 0.0269 |
| 3.56 to 3.79 | 0.0775 | 0.0094 | 0.0157 | 0.0398 | 0.0126 |
| 3.79 to 4.01 | 0.0671 | 0.0075 | 0.0071 | 0.0419 | 0.0107 |
| 4.01 to 4.23 | 0.0440 | 0.0058 | 0.0054 | 0.0260 | 0.0068 |
| 4.23 to 4.45 | 0.0030 | 0.0005 | 0.0004 | 0.0018 | 0.0003 |
| 4.45 to 4.68 | 0.0256 | 0.0209 | 0.0021 | 0.0022 | 0.0004 |
| 4.68 to 4.90 | 0.1183 | 0.0947 | 0.0097 | 0.0112 | 0.0027 |
| 4.90 to 5.12 | 0.1020 | 0.0832 | 0.0071 | 0.0081 | 0.0035 |
| 5.12 to 5.34 | 0.0900 | 0.0739 | 0.0056 | 0.0075 | 0.0031 |
| 5.34 to 5.57 | 0.1234 | 0.1057 | 0.0057 | 0.0079 | 0.0042 |
| 5.57 to 5.79 | 0.1521 | 0.1289 | 0.0066 | 0.0120 | 0.0046 |
| 5.79 to 6.01 | 0.1597 | 0.1407 | 0.0064 | 0.0087 | 0.0039 |
| 6.01 to 6.24 | 0.1240 | 0.1075 | 0.0041 | 0.0097 | 0.0027 |
| 6.24 to 6.46 | 0.0839 | 0.0688 | 0.0022 | 0.0097 | 0.0033 |
| 6.46 to 6.68 | 0.0210 | 0.0159 | 0.0006 | 0.0034 | 0.0011 |

#### Heat capacity and entropy

With x = hν/kT, a mode adds k·x²eˣ/(eˣ − 1)² to the heat capacity, k[x/(eˣ − 1) − ln(1 − e⁻ˣ)] to the entropy, and hν/2 + kT ln(1 − e⁻ˣ) to the free energy. These are averaged over the mesh, and given per atom. The mean square frequency is 15.27 THz², which corresponds to a Debye temperature of (h/k)·√(5⟨ν²⟩/3) = 242 K.

| T (K) | Free energy (meV) | Energy (meV) | Entropy (k) | Cv (k) | Cv (J/(g K)) |
| --- | --- | --- | --- | --- | --- |
| 0 | 22.22 | 22.22 | 0.0000 | 0.0000 | 0.0000 |
| 30 | 22.04 | 22.73 | 0.2680 | 0.6513 | 0.0740 |
| 40 | 21.70 | 23.46 | 0.5090 | 1.0360 | 0.1177 |
| 50 | 21.15 | 24.50 | 0.7772 | 1.3703 | 0.1557 |
| 75 | 18.74 | 28.15 | 1.4565 | 1.9691 | 0.2237 |
| 100 | 14.92 | 32.80 | 2.0753 | 2.3184 | 0.2634 |
| 125 | 9.85 | 38.04 | 2.6168 | 2.5252 | 0.2869 |
| 150 | 3.70 | 43.63 | 3.0895 | 2.6537 | 0.3015 |
| 200 | −11.37 | 55.41 | 3.8748 | 2.7950 | 0.3175 |
| 250 | −29.48 | 67.62 | 4.5069 | 2.8655 | 0.3256 |
| 300 | −50.06 | 80.06 | 5.0331 | 2.9053 | 0.3301 |
| 350 | −72.74 | 92.63 | 5.4830 | 2.9299 | 0.3329 |
| 400 | −97.23 | 105.29 | 5.8753 | 2.9460 | 0.3347 |
| 450 | −123.31 | 118.01 | 6.2230 | 2.9572 | 0.3360 |
| 500 | −150.80 | 130.77 | 6.5350 | 2.9652 | 0.3369 |
| 600 | −209.52 | 156.37 | 7.0766 | 2.9758 | 0.3381 |
| 700 | −272.53 | 182.04 | 7.5359 | 2.9822 | 0.3388 |
| 800 | −339.22 | 207.76 | 7.9344 | 2.9863 | 0.3393 |
| 900 | −409.14 | 233.51 | 8.2863 | 2.9892 | 0.3396 |
| 1000 | −481.93 | 259.28 | 8.6013 | 2.9912 | 0.3398 |

#### Stiffness

The cell was strained by ±0.6% in each of the six Voigt directions, with shears as engineering strains, and its atoms were relaxed each time. x, y and z are the Cartesian axes in which the conventional cell's unit vectors are a = (1.000, 0.000, 0.000), b = (−0.220, 0.975, 0.000), c = (−0.175, −0.397, 0.901). Stresses are in GPa, and positive in tension.

| Strain | xx | yy | zz | yz | xz | xy | Energy (meV/atom) | Largest shift (Å) |
| --- | --- | --- | --- | --- | --- | --- | --- | --- |
| +xx | 0.376 | 0.156 | 0.140 | 0.015 | 0.010 | −0.008 | 0.199 | 0.004 |
| −xx | −0.397 | −0.162 | −0.144 | −0.014 | −0.013 | 0.010 | 0.206 | 0.004 |
| +yy | 0.156 | 0.396 | 0.175 | 0.004 | 0.006 | −0.004 | 0.209 | 0.006 |
| −yy | −0.162 | −0.416 | −0.183 | −0.003 | −0.007 | 0.004 | 0.216 | 0.006 |
| +zz | 0.139 | 0.177 | 0.368 | 0.010 | −0.018 | 0.004 | 0.195 | 0.009 |
| −zz | −0.145 | −0.182 | −0.393 | −0.010 | 0.019 | −0.006 | 0.203 | 0.009 |
| +yz | 0.014 | 0.002 | 0.009 | 0.106 | 0.017 | −0.003 | 0.055 | 0.006 |
| −yz | −0.016 | −0.005 | −0.011 | −0.104 | −0.017 | 0.004 | 0.054 | 0.006 |
| +xz | 0.010 | 0.006 | −0.020 | 0.016 | 0.099 | 0.004 | 0.052 | 0.005 |
| −xz | −0.012 | −0.007 | 0.018 | −0.017 | −0.100 | −0.005 | 0.052 | 0.005 |
| +xy | −0.011 | −0.006 | 0.004 | −0.003 | 0.004 | 0.107 | 0.056 | 0.005 |
| −xy | 0.008 | 0.003 | −0.006 | 0.004 | −0.005 | −0.106 | 0.056 | 0.006 |

Each column of the stiffness is the difference between two such stresses over 0.012. So C₁₁ = (0.376 − (−0.397))/0.012 = 64.4 GPa. Making the matrix symmetric and giving it the relaxed structure's symmetry changes no entry by more than 0.1 GPa.

| C (GPa) | xx | yy | zz | yz | xz | xy |
| --- | --- | --- | --- | --- | --- | --- |
| xx | 64.4 | 26.5 | 23.7 | 2.4 | 1.9 | −1.5 |
| yy | 26.5 | 67.7 | 29.9 | 0.5 | 1.1 | −0.7 |
| zz | 23.7 | 29.9 | 63.4 | 1.7 | −3.1 | 0.8 |
| yz | 2.4 | 0.5 | 1.7 | 17.5 | 2.8 | −0.6 |
| xz | 1.9 | 1.1 | −3.1 | 2.8 | 16.5 | 0.8 |
| xy | −1.5 | −0.7 | 0.8 | −0.6 | 0.8 | 17.7 |

Its least eigenvalue is 13.4 GPa, so it resists every strain. Its inverse is the compliance S, and one over the sum of S's upper left nine entries is the static bulk modulus under even pressure, 39.2 GPa.

#### Grüneisen parameters

The force constants were calculated again in each of the twelve strained cells. A mode with eigenvector e and angular frequency ω then has γᵢ = −⟨e|∂D/∂εᵢ|e⟩/(2ω²) = −∂ln ω/∂εᵢ, where D is the dynamical matrix, and its volume parameter is the mean of γ along x, y and z. The optical modes at Γ are these. Modes within 0.005 THz share their mean. No separate long-range electric term is added to the phonons, so the splitting of longitudinal from transverse optical modes is missing at Γ and rough near it.

| Mode | THz | Mostly | γ xx | γ yy | γ zz | γ volume |
| --- | --- | --- | --- | --- | --- | --- |
| 4 | 1.33 | Br 39% | 1.73 | 3.85 | 1.59 | 2.39 |
| 5 | 1.36 | Sr 36% | 1.89 | 2.73 | 3.36 | 2.66 |
| 6 | 1.60 | Sr 41% | 2.84 | 2.24 | 2.86 | 2.65 |
| 7 | 1.62 | Br 47% | 4.32 | 4.35 | 1.16 | 3.28 |
| 8 | 1.64 | Sr 35% | 3.11 | 2.73 | 2.90 | 2.91 |
| 9 | 1.67 | Sr 43% | 1.36 | 2.04 | 2.48 | 1.96 |
| 10 | 1.73 | Sr 50% | 2.15 | 2.50 | 3.40 | 2.68 |
| 11 | 1.77 | Ba 43% | 1.81 | 1.04 | 2.62 | 1.83 |
| 12 | 1.83 | Sr 35% | 3.17 | 2.01 | 1.17 | 2.12 |
| 13 | 1.89 | Sr 48% | 1.58 | 2.12 | 1.31 | 1.67 |
| 14 | 1.90 | Br 55% | 2.22 | 2.50 | 3.40 | 2.70 |
| 15 | 1.91 | Br 38% | 1.81 | 0.95 | 0.84 | 1.20 |
| 16 | 1.97 | Ba 36% | 2.26 | 1.95 | 2.92 | 2.38 |
| 17 | 2.02 | Br 39% | 1.58 | 1.55 | 2.67 | 1.94 |
| 18 | 2.05 | Sr 35% | 1.97 | 1.75 | 1.85 | 1.86 |
| 19 | 2.06 | Br 43% | 2.08 | 1.26 | 2.48 | 1.94 |
| 20 | 2.10 | Sr 55% | 2.90 | 1.35 | 1.87 | 2.04 |
| 21 | 2.12 | Br 37% | 1.65 | 1.93 | 2.08 | 1.89 |
| 22 | 2.14 | Sr 53% | 2.43 | 1.87 | 2.86 | 2.38 |
| 23 | 2.21 | Br 58% | 2.40 | 2.08 | 1.31 | 1.93 |
| 24 | 2.23 | Br 64% | 2.50 | 1.80 | 2.43 | 2.24 |
| 25 | 2.27 | Br 53% | 1.78 | 1.59 | 2.96 | 2.11 |
| 26 | 2.31 | Br 52% | 1.78 | 1.44 | 1.91 | 1.71 |
| 27 | 2.35 | Br 45% | 1.69 | 1.21 | 3.76 | 2.22 |
| 28 | 2.36 | Br 51% | 2.38 | 1.42 | 1.48 | 1.76 |
| 29 | 2.37 | Br 63% | 2.86 | 2.17 | 2.25 | 2.43 |
| 30 | 2.39 | Br 66% | 3.28 | 0.80 | 3.44 | 2.51 |
| 31 | 2.47 | Br 68% | 3.73 | 1.15 | 2.25 | 2.38 |
| 32 | 2.49 | Br 79% | 2.92 | 0.99 | 3.56 | 2.49 |
| 33 | 2.53 | Br 62% | 1.67 | 1.65 | 2.59 | 1.97 |
| 34 | 2.59 | Br 74% | 1.39 | 1.63 | 2.68 | 1.90 |
| 35 | 2.60 | Br 75% | 2.02 | 2.32 | 2.75 | 2.36 |
| 36 | 2.61 | Br 68% | 4.15 | 1.90 | 1.77 | 2.61 |
| 37 | 2.63 | Br 67% | 1.99 | 1.92 | 2.60 | 2.17 |
| 38 | 2.65 | Br 79% | 3.54 | 1.31 | 2.36 | 2.40 |
| 39 | 2.68 | Br 75% | 3.18 | 1.19 | 1.92 | 2.10 |
| 40 | 2.69 | Br 83% | 3.25 | 2.58 | 1.34 | 2.39 |
| 41 | 2.76 | Br 84% | 2.59 | 1.29 | 2.71 | 2.20 |
| 42 | 2.76 | Br 57% | 2.59 | 1.29 | 2.71 | 2.20 |
| 43 | 2.83 | Br 88% | 2.81 | 1.33 | 2.26 | 2.13 |
| 44 | 2.89 | Br 86% | 1.90 | 1.57 | 3.06 | 2.18 |
| 45 | 2.91 | Br 62% | 2.50 | 2.41 | 1.29 | 2.06 |
| 46 | 2.91 | Br 64% | 1.92 | 1.75 | 2.12 | 1.93 |
| 47 | 2.92 | Br 63% | 2.48 | 2.99 | 1.42 | 2.29 |
| 48 | 2.97 | Br 49% | 1.89 | 1.07 | 3.30 | 2.08 |
| 49 | 2.98 | Br 56% | 1.19 | 2.36 | 2.08 | 1.88 |
| 50 | 3.02 | Br 65% | 2.50 | 2.75 | 1.51 | 2.25 |
| 51 | 3.03 | Br 49% | 2.27 | 1.70 | 2.72 | 2.23 |
| 52 | 3.03 | Br 65% | 2.27 | 1.70 | 2.72 | 2.23 |
| 53 | 3.03 | Br 63% | 2.27 | 1.70 | 2.72 | 2.23 |
| 54 | 3.06 | Br 70% | 1.99 | 2.05 | 1.34 | 1.80 |
| 55 | 3.07 | Br 74% | 2.59 | 2.75 | 1.06 | 2.13 |
| 56 | 3.17 | Br 68% | 1.98 | 2.55 | 1.08 | 1.87 |
| 57 | 3.17 | Br 65% | 2.83 | 2.32 | 1.23 | 2.13 |
| 58 | 3.22 | Br 67% | 1.78 | 2.26 | 1.78 | 1.94 |
| 59 | 3.23 | Br 70% | 2.33 | 1.79 | 1.42 | 1.85 |
| 60 | 3.32 | Br 60% | 3.07 | 1.70 | 1.44 | 2.07 |
| 61 | 3.37 | Ba 40% | 1.55 | 1.95 | 0.97 | 1.49 |
| 62 | 3.41 | Br 54% | 2.48 | 1.74 | 1.76 | 1.99 |
| 63 | 3.50 | Sr 54% | 1.46 | 1.73 | 1.07 | 1.42 |
| 64 | 3.53 | Sr 55% | 1.17 | 1.45 | 1.11 | 1.25 |
| 65 | 3.53 | Sr 63% | 1.17 | 1.45 | 1.11 | 1.25 |
| 66 | 3.57 | Sr 70% | 1.03 | 1.93 | 1.19 | 1.38 |
| 67 | 3.72 | Sr 63% | 1.05 | 1.32 | 2.03 | 1.47 |
| 68 | 3.74 | Sr 64% | 1.06 | 1.37 | 2.00 | 1.48 |
| 69 | 3.76 | Sr 61% | 1.11 | 1.90 | 1.18 | 1.40 |
| 70 | 3.80 | Sr 57% | 1.21 | 1.43 | 1.63 | 1.42 |
| 71 | 3.93 | Sr 79% | 1.04 | 1.92 | 1.46 | 1.48 |
| 72 | 4.25 | Sr 65% | 1.70 | 1.05 | 1.34 | 1.36 |
| 73 | 4.63 | Cl 81% | 2.19 | 1.80 | 1.60 | 1.86 |
| 74 | 4.69 | Cl 84% | 2.14 | 1.89 | 1.61 | 1.88 |
| 75 | 4.69 | Cl 79% | 2.14 | 1.89 | 1.61 | 1.88 |
| 76 | 4.72 | Cl 82% | 2.24 | 1.60 | 1.55 | 1.80 |
| 77 | 4.80 | Cl 80% | 1.98 | 1.49 | 1.39 | 1.62 |
| 78 | 4.91 | Cl 81% | 1.87 | 1.38 | 1.72 | 1.66 |
| 79 | 4.95 | Cl 83% | 1.68 | 1.59 | 1.76 | 1.68 |
| 80 | 4.96 | Cl 81% | 1.68 | 1.59 | 1.76 | 1.68 |
| 81 | 5.05 | Cl 81% | 1.39 | 2.08 | 1.67 | 1.72 |
| 82 | 5.06 | Cl 85% | 1.38 | 2.43 | 1.74 | 1.85 |
| 83 | 5.19 | Cl 83% | 1.72 | 1.75 | 1.60 | 1.69 |
| 84 | 5.23 | Cl 82% | 1.45 | 1.92 | 1.63 | 1.67 |
| 85 | 5.33 | Cl 94% | 1.73 | 1.20 | 1.77 | 1.57 |
| 86 | 5.40 | Cl 88% | 1.87 | 1.68 | 1.67 | 1.74 |
| 87 | 5.48 | Cl 85% | 1.60 | 2.59 | 2.06 | 2.08 |
| 88 | 5.50 | Cl 88% | 1.62 | 2.73 | 2.04 | 2.13 |
| 89 | 5.56 | Cl 84% | 1.71 | 2.65 | 1.96 | 2.11 |
| 90 | 5.57 | Cl 84% | 1.52 | 2.39 | 2.01 | 1.97 |
| 91 | 5.65 | Cl 87% | 1.36 | 2.37 | 1.67 | 1.80 |
| 92 | 5.71 | Cl 85% | 1.31 | 2.95 | 1.88 | 2.05 |
| 93 | 5.74 | Cl 82% | 1.33 | 2.85 | 1.95 | 2.05 |
| 94 | 5.77 | Cl 83% | 1.45 | 2.53 | 1.80 | 1.93 |
| 95 | 5.83 | Cl 88% | 1.36 | 2.69 | 1.83 | 1.96 |
| 96 | 5.85 | Cl 83% | 1.39 | 2.44 | 2.14 | 1.99 |
| 97 | 5.88 | Cl 85% | 1.79 | 2.16 | 1.35 | 1.77 |
| 98 | 5.89 | Cl 89% | 2.05 | 1.61 | 0.88 | 1.51 |
| 99 | 5.92 | Cl 87% | 1.54 | 2.27 | 1.58 | 1.80 |
| 100 | 5.97 | Cl 89% | 1.41 | 2.22 | 1.60 | 1.74 |
| 101 | 6.00 | Cl 90% | 0.97 | 2.05 | 1.89 | 1.64 |
| 102 | 6.06 | Cl 87% | 1.09 | 2.02 | 2.01 | 1.70 |
| 103 | 6.08 | Cl 86% | 1.18 | 2.01 | 1.71 | 1.63 |
| 104 | 6.13 | Cl 90% | 1.42 | 1.53 | 1.55 | 1.50 |
| 105 | 6.19 | Cl 87% | 1.11 | 1.78 | 1.49 | 1.46 |
| 106 | 6.24 | Cl 84% | 0.87 | 1.54 | 2.04 | 1.48 |
| 107 | 6.26 | Cl 90% | 1.51 | 1.69 | 1.40 | 1.53 |
| 108 | 6.28 | Cl 87% | 0.85 | 1.75 | 1.71 | 1.44 |

Over the whole mesh, with the branches numbered by frequency at each wave vector:

| Branch | Range (THz) | Mean γ | Its standard deviation | Heat capacity at 300 K (k) | Mostly |
| --- | --- | --- | --- | --- | --- |
| 1 | 0.16 to 1.26 | 2.16 | 0.53 | 0.998 | Br 35% |
| 2 | 0.20 to 1.36 | 2.12 | 0.31 | 0.998 | Br 35% |
| 3 | 0.38 to 1.50 | 2.21 | 0.34 | 0.997 | Br 34% |
| 4 | 0.91 to 1.59 | 2.32 | 0.37 | 0.996 | Br 34% |
| 5 | 1.17 to 1.61 | 2.44 | 0.43 | 0.996 | Br 34% |
| 6 | 1.27 to 1.67 | 2.49 | 0.48 | 0.995 | Br 34% |
| 7 | 1.34 to 1.70 | 2.52 | 0.46 | 0.995 | Sr 36% |
| 8 | 1.45 to 1.76 | 2.43 | 0.40 | 0.994 | Sr 35% |
| 9 | 1.54 to 1.80 | 2.37 | 0.30 | 0.994 | Sr 34% |
| 10 | 1.57 to 1.83 | 2.32 | 0.32 | 0.994 | Sr 34% |
| 11 | 1.67 to 1.85 | 2.23 | 0.31 | 0.993 | Sr 33% |
| 12 | 1.72 to 1.89 | 2.21 | 0.32 | 0.993 | Sr 33% |
| 13 | 1.78 to 1.94 | 2.22 | 0.27 | 0.993 | Sr 34% |
| 14 | 1.83 to 1.99 | 2.19 | 0.32 | 0.992 | Br 34% |
| 15 | 1.86 to 2.01 | 2.18 | 0.30 | 0.992 | Br 36% |
| 16 | 1.90 to 2.05 | 2.18 | 0.28 | 0.992 | Br 38% |
| 17 | 1.93 to 2.11 | 2.15 | 0.27 | 0.991 | Br 39% |
| 18 | 1.99 to 2.15 | 2.14 | 0.27 | 0.991 | Br 40% |
| 19 | 2.03 to 2.20 | 2.16 | 0.28 | 0.991 | Br 42% |
| 20 | 2.06 to 2.22 | 2.19 | 0.24 | 0.990 | Br 43% |
| 21 | 2.11 to 2.25 | 2.20 | 0.26 | 0.990 | Br 46% |
| 22 | 2.13 to 2.30 | 2.14 | 0.23 | 0.990 | Br 46% |
| 23 | 2.15 to 2.33 | 2.17 | 0.23 | 0.989 | Br 49% |
| 24 | 2.21 to 2.36 | 2.14 | 0.23 | 0.989 | Br 51% |
| 25 | 2.24 to 2.39 | 2.14 | 0.23 | 0.989 | Br 53% |
| 26 | 2.26 to 2.41 | 2.13 | 0.21 | 0.989 | Br 55% |
| 27 | 2.30 to 2.42 | 2.13 | 0.24 | 0.988 | Br 56% |
| 28 | 2.34 to 2.45 | 2.15 | 0.23 | 0.988 | Br 58% |
| 29 | 2.36 to 2.47 | 2.14 | 0.23 | 0.988 | Br 57% |
| 30 | 2.39 to 2.50 | 2.11 | 0.21 | 0.987 | Br 57% |
| 31 | 2.42 to 2.53 | 2.16 | 0.19 | 0.987 | Br 62% |
| 32 | 2.45 to 2.56 | 2.21 | 0.18 | 0.987 | Br 61% |
| 33 | 2.48 to 2.60 | 2.20 | 0.20 | 0.986 | Br 62% |
| 34 | 2.51 to 2.61 | 2.19 | 0.19 | 0.986 | Br 62% |
| 35 | 2.53 to 2.65 | 2.17 | 0.18 | 0.986 | Br 65% |
| 36 | 2.58 to 2.67 | 2.18 | 0.19 | 0.985 | Br 66% |
| 37 | 2.60 to 2.69 | 2.18 | 0.16 | 0.985 | Br 69% |
| 38 | 2.63 to 2.72 | 2.17 | 0.17 | 0.985 | Br 70% |
| 39 | 2.65 to 2.73 | 2.14 | 0.17 | 0.985 | Br 70% |
| 40 | 2.67 to 2.75 | 2.13 | 0.17 | 0.984 | Br 70% |
| 41 | 2.70 to 2.77 | 2.12 | 0.17 | 0.984 | Br 69% |
| 42 | 2.71 to 2.81 | 2.10 | 0.15 | 0.984 | Br 71% |
| 43 | 2.73 to 2.85 | 2.05 | 0.16 | 0.984 | Br 69% |
| 44 | 2.77 to 2.88 | 2.05 | 0.16 | 0.983 | Br 68% |
| 45 | 2.78 to 2.90 | 2.07 | 0.14 | 0.983 | Br 68% |
| 46 | 2.81 to 2.92 | 2.05 | 0.15 | 0.983 | Br 67% |
| 47 | 2.83 to 2.94 | 2.04 | 0.15 | 0.982 | Br 65% |
| 48 | 2.84 to 2.98 | 2.03 | 0.15 | 0.982 | Br 64% |
| 49 | 2.86 to 3.00 | 2.02 | 0.15 | 0.982 | Br 64% |
| 50 | 2.90 to 3.03 | 2.02 | 0.13 | 0.981 | Br 64% |
| 51 | 2.93 to 3.04 | 2.01 | 0.14 | 0.981 | Br 64% |
| 52 | 2.95 to 3.08 | 2.02 | 0.13 | 0.981 | Br 63% |
| 53 | 2.98 to 3.09 | 1.98 | 0.13 | 0.980 | Br 64% |
| 54 | 3.02 to 3.12 | 2.00 | 0.12 | 0.980 | Br 64% |
| 55 | 3.05 to 3.15 | 1.97 | 0.11 | 0.980 | Br 64% |
| 56 | 3.07 to 3.17 | 1.97 | 0.11 | 0.979 | Br 63% |
| 57 | 3.11 to 3.20 | 1.95 | 0.11 | 0.979 | Br 64% |
| 58 | 3.15 to 3.24 | 1.89 | 0.12 | 0.979 | Br 59% |
| 59 | 3.18 to 3.29 | 1.82 | 0.14 | 0.978 | Br 55% |
| 60 | 3.21 to 3.35 | 1.79 | 0.16 | 0.978 | Br 50% |
| 61 | 3.23 to 3.41 | 1.74 | 0.16 | 0.977 | Br 39% |
| 62 | 3.26 to 3.48 | 1.73 | 0.17 | 0.976 | Br 35% |
| 63 | 3.33 to 3.53 | 1.64 | 0.13 | 0.975 | Sr 43% |
| 64 | 3.39 to 3.58 | 1.61 | 0.11 | 0.974 | Sr 43% |
| 65 | 3.43 to 3.64 | 1.62 | 0.12 | 0.974 | Sr 43% |
| 66 | 3.47 to 3.69 | 1.62 | 0.13 | 0.973 | Sr 44% |
| 67 | 3.57 to 3.81 | 1.52 | 0.16 | 0.972 | Sr 49% |
| 68 | 3.65 to 3.99 | 1.42 | 0.11 | 0.970 | Sr 59% |
| 69 | 3.70 to 4.05 | 1.40 | 0.08 | 0.969 | Sr 64% |
| 70 | 3.72 to 4.11 | 1.37 | 0.09 | 0.968 | Sr 63% |
| 71 | 3.82 to 4.23 | 1.35 | 0.10 | 0.966 | Sr 62% |
| 72 | 3.93 to 4.30 | 1.29 | 0.09 | 0.964 | Sr 58% |
| 73 | 4.62 to 4.70 | 1.80 | 0.06 | 0.955 | Cl 82% |
| 74 | 4.67 to 4.77 | 1.82 | 0.06 | 0.954 | Cl 80% |
| 75 | 4.70 to 4.80 | 1.78 | 0.05 | 0.953 | Cl 80% |
| 76 | 4.73 to 4.89 | 1.75 | 0.06 | 0.952 | Cl 80% |
| 77 | 4.77 to 4.93 | 1.73 | 0.06 | 0.951 | Cl 80% |
| 78 | 4.81 to 4.96 | 1.76 | 0.08 | 0.950 | Cl 80% |
| 79 | 4.92 to 5.06 | 1.76 | 0.09 | 0.949 | Cl 82% |
| 80 | 4.95 to 5.14 | 1.72 | 0.06 | 0.948 | Cl 81% |
| 81 | 5.03 to 5.16 | 1.74 | 0.05 | 0.946 | Cl 82% |
| 82 | 5.07 to 5.21 | 1.69 | 0.05 | 0.945 | Cl 82% |
| 83 | 5.18 to 5.33 | 1.70 | 0.04 | 0.944 | Cl 81% |
| 84 | 5.23 to 5.37 | 1.65 | 0.05 | 0.942 | Cl 83% |
| 85 | 5.29 to 5.44 | 1.77 | 0.08 | 0.940 | Cl 88% |
| 86 | 5.34 to 5.48 | 1.82 | 0.09 | 0.939 | Cl 86% |
| 87 | 5.46 to 5.52 | 2.01 | 0.08 | 0.938 | Cl 86% |
| 88 | 5.49 to 5.56 | 2.04 | 0.07 | 0.937 | Cl 85% |
| 89 | 5.54 to 5.61 | 2.03 | 0.07 | 0.936 | Cl 84% |
| 90 | 5.57 to 5.66 | 1.99 | 0.08 | 0.936 | Cl 85% |
| 91 | 5.60 to 5.70 | 1.93 | 0.08 | 0.935 | Cl 85% |
| 92 | 5.63 to 5.74 | 1.98 | 0.07 | 0.934 | Cl 85% |
| 93 | 5.66 to 5.78 | 1.99 | 0.06 | 0.933 | Cl 84% |
| 94 | 5.71 to 5.81 | 1.89 | 0.09 | 0.932 | Cl 85% |
| 95 | 5.78 to 5.89 | 1.80 | 0.07 | 0.931 | Cl 87% |
| 96 | 5.82 to 5.92 | 1.78 | 0.11 | 0.930 | Cl 87% |
| 97 | 5.84 to 5.96 | 1.73 | 0.08 | 0.929 | Cl 89% |
| 98 | 5.89 to 6.00 | 1.69 | 0.07 | 0.928 | Cl 89% |
| 99 | 5.91 to 6.02 | 1.69 | 0.07 | 0.927 | Cl 89% |
| 100 | 5.94 to 6.10 | 1.67 | 0.06 | 0.926 | Cl 88% |
| 101 | 5.99 to 6.14 | 1.64 | 0.06 | 0.925 | Cl 88% |
| 102 | 6.02 to 6.19 | 1.59 | 0.07 | 0.924 | Cl 87% |
| 103 | 6.08 to 6.26 | 1.56 | 0.06 | 0.923 | Cl 86% |
| 104 | 6.09 to 6.32 | 1.53 | 0.07 | 0.922 | Cl 86% |
| 105 | 6.15 to 6.39 | 1.50 | 0.07 | 0.921 | Cl 84% |
| 106 | 6.20 to 6.51 | 1.48 | 0.09 | 0.919 | Cl 82% |
| 107 | 6.24 to 6.55 | 1.46 | 0.08 | 0.917 | Cl 80% |
| 108 | 6.29 to 6.68 | 1.48 | 0.06 | 0.915 | Cl 78% |

#### Expansion to first order

Warming at a fixed cell builds up a thermal pressure, positive in compression, whose slope with temperature is Σ c·γᵢ/V over the modes, where c is a mode's heat capacity. Letting the cell yield turns that into α = S·Σ c·γ/V. At 300 K, Cv = 2.9053 k per atom and V = 27.971 Å³ per atom, so Cv/V = 1.4341 MPa/K.

| Direction | γ, weighted by heat capacity | Thermal pressure's slope (MPa/K) | α (10⁻⁶/K) |
| --- | --- | --- | --- |
| xx | 1.988 | 2.851 | 27.83 |
| yy | 1.887 | 2.707 | 17.61 |
| zz | 1.961 | 2.813 | 26.15 |
| yz | −0.059 | −0.084 | −12.25 |
| xz | 0.014 | 0.020 | 3.75 |
| xy | 0.011 | 0.016 | 2.22 |

The first three add up to a volume coefficient of 71.6×10⁻⁶/K, and the shears are engineering strains. The tensor's principal values are 14.2, 27.4, 30.0×10⁻⁶/K. Zero-point motion alone swells the static cell by 0.60% in volume. The heat capacity at constant pressure adds T·V·α·C·α, which is 0.1226 k per atom at 300 K.

| T (K) | γ = αBV/Cv | α along a (10⁻⁶/K) | along b | along c | α volume | Volume over the static one (%) | Cp (J/(K mol of atoms)) |
| --- | --- | --- | --- | --- | --- | --- | --- |
| 30 | 2.202 | 8.03 | 2.46 | 9.06 | 18.06 | 0.615 | 5.422 |
| 40 | 2.141 | 12.34 | 4.34 | 13.35 | 27.94 | 0.638 | 8.636 |
| 50 | 2.096 | 15.71 | 6.27 | 16.65 | 36.18 | 0.670 | 11.438 |
| 75 | 2.030 | 20.99 | 10.30 | 21.82 | 50.35 | 0.780 | 16.500 |
| 100 | 1.999 | 23.70 | 12.92 | 24.55 | 58.37 | 0.917 | 19.504 |
| 125 | 1.983 | 25.21 | 14.54 | 26.08 | 63.06 | 1.069 | 21.327 |
| 150 | 1.974 | 26.12 | 15.57 | 27.02 | 65.96 | 1.231 | 22.498 |
| 200 | 1.964 | 27.09 | 16.72 | 28.02 | 69.12 | 1.569 | 23.873 |
| 250 | 1.959 | 27.56 | 17.30 | 28.52 | 70.70 | 1.919 | 24.654 |
| 300 | 1.957 | 27.83 | 17.63 | 28.80 | 71.59 | 2.275 | 25.175 |
| 350 | 1.955 | 27.99 | 17.83 | 28.97 | 72.13 | 2.635 | 25.567 |
| 400 | 1.954 | 28.10 | 17.97 | 29.08 | 72.49 | 2.996 | 25.888 |
| 450 | 1.953 | 28.17 | 18.06 | 29.16 | 72.74 | 3.360 | 26.165 |
| 500 | 1.953 | 28.22 | 18.13 | 29.22 | 72.92 | 3.724 | 26.416 |
| 600 | 1.952 | 28.29 | 18.21 | 29.29 | 73.16 | 4.454 | 26.869 |
| 700 | 1.952 | 28.33 | 18.27 | 29.33 | 73.30 | 5.187 | 27.287 |

Under 30 K the mesh is too coarse for the few modes that count. By 800 K the strain from warming has passed 1.7% in the mean or 3% in one direction, and a theory of first order gives no value.

#### The quasi-harmonic approximation over volume

At each of these volumes the cell's shape and the atoms were relaxed in the static potential, and the phonons were calculated again. Energies are in meV per atom, the static one being measured from the static minimum.

| Change (%) | Volume (Å³/atom) | Static energy | Static pressure (GPa) | Lowest mode (THz) | Mean (THz) | Phonons' free energy at 0 K | 300 K | 600 K | 900 K | In the fit |
| --- | --- | --- | --- | --- | --- | --- | --- | --- | --- | --- |
| −3.5 | 26.992 | 4.49 | 1.523 | 0.18 | 3.821 | 23.70 | −44.65 | −198.94 | −393.35 | yes |
| −2.0 | 27.411 | 1.42 | 0.831 | 0.17 | 3.718 | 23.06 | −46.92 | −203.38 | −399.97 | yes |
| −1.0 | 27.691 | 0.35 | 0.403 | 0.16 | 3.649 | 22.63 | −48.51 | −206.48 | −404.60 | yes |
| 0.0 | 27.971 | 0.00 | 0.000 | 0.16 | 3.582 | 22.22 | −50.06 | −209.52 | −409.14 | yes |
| 1.0 | 28.250 | 0.33 | −0.381 | 0.15 | 3.517 | 21.82 | −51.62 | −212.57 | −413.70 | yes |
| 2.0 | 28.530 | 1.31 | −0.739 | 0.14 | 3.452 | 21.42 | −53.21 | −215.68 | −418.35 | yes |
| 3.5 | 28.950 | 3.91 | −1.238 | 0.14 | 3.358 | 20.83 | −55.59 | −220.36 | −425.35 | yes |
| 5.0 | 29.369 | 7.76 | −1.694 | 0.11 | 3.268 | 20.27 | −57.97 | −225.05 | −432.35 | yes |
| 7.0 | 29.929 | 14.64 | −2.237 | 0.06i | 3.152 | 19.55 | −61.21 | −231.42 | −441.88 | no |
| 9.5 | 30.628 | 25.70 | −2.812 | 0.16i | 3.015 | 18.70 | −65.31 | −239.48 | −453.93 | no |

Modes that are imaginary or under 0.1 THz are left out of the sums, and take their entropy with them. So the fit uses the longest run of volumes round the static one in which a real lowest mode keeps a third of its frequency, the share that is left out changes by under 0.05%, the cell relaxed, and the results lie on smooth curves.

The static energy is fitted by a third-order Birch–Murnaghan curve, which gives the calculated pressures within 0.01 GPa, and the phonons' free energy by a parabola, which misses it at 300 K by at most 0.026 meV per atom. Their sum F is least at the equilibrium volume. There B = V·∂²F/∂V², α = (∂s/∂V)/B with s the entropy, and Cp = Cv + T·V·B·α².

| T (K) | Volume (Å³/atom) | B (GPa) | α volume (10⁻⁶/K) | The same to first order | Cp (J/(K mol of atoms)) |
| --- | --- | --- | --- | --- | --- |
| 0 | 28.1389 | 38.5 | 0.0 | 0.0 | 0.000 |
| 50 | 28.1609 | 38.2 | 38.4 | 36.2 | 11.607 |
| 75 | 28.1936 | 37.8 | 53.5 | 50.4 | 16.674 |
| 100 | 28.2352 | 37.4 | 62.4 | 58.4 | 19.673 |
| 125 | 28.2809 | 37.1 | 68.0 | 63.1 | 21.491 |
| 150 | 28.3309 | 36.6 | 71.9 | 66.0 | 22.664 |
| 200 | 28.4367 | 35.8 | 77.2 | 69.1 | 24.061 |
| 250 | 28.5496 | 35.0 | 81.0 | 70.7 | 24.887 |
| 300 | 28.6679 | 34.1 | 84.3 | 71.6 | 25.475 |
| 350 | 28.7909 | 33.3 | 87.3 | 72.1 | 25.955 |
| 400 | 28.9193 | 32.4 | 90.4 | 72.5 | 26.386 |
| 450 | 29.0524 | 31.5 | 93.5 | 72.7 | 26.800 |
| 500 | 29.1909 | 30.6 | 96.8 | 72.9 | 27.214 |

By 600 K the least free energy has left the volumes in the fit, and no value is given.

#### Error bars

The first-order calculation was repeated with a supercell of 144 atoms, a mesh of 6×6×4 and strains of ±1.0%. Its lowest mode is 0.22 THz. At 300 K the two runs give the following.

| Run | α along a (10⁻⁶/K) | along b | along c | α volume | γ = αBV/Cv | Static B (GPa) | Cp (J/(K mol of atoms)) | Entropy (J/(K mol of atoms)) |
| --- | --- | --- | --- | --- | --- | --- | --- | --- |
| Main | 27.83 | 17.63 | 28.80 | 71.59 | 1.96 | 39.20 | 25.18 | 41.85 |
| Repeated | 27.97 | 17.45 | 29.19 | 72.08 | 1.97 | 39.22 | 25.19 | 41.84 |

The fit over volume was repeated without an outer volume.

| Fit | B (GPa) | α volume (10⁻⁶/K) |
| --- | --- | --- |
| All volumes | 34.12 | 84.25 |
| Without the smallest | 34.29 | 83.77 |
| Without the largest | 34.04 | 84.76 |

The potential was tested against r²SCAN+rVV10 in a cell of 36 atoms of ordering F1-1, at rest and with every atom moved at random by about 0.06 Å along each axis, one way and then the opposite way. The part of the forces that changes sign is harmonic, and the part that keeps its sign is anharmonic.

| Part | DFT's rms force (eV/Å) | The potential's over DFT's, by least squares | Rms miss |
| --- | --- | --- | --- |
| Harmonic | 0.2443 | 0.99 | 3% |
| Anharmonic | 0.0430 | 1.01 | 2% |

Scaling each set of constants to match DFT gives a further row. The expansion goes as the cubic constants over the square of the harmonic ones, γ as their plain ratio, B as the harmonic ones, and the entropy as −1.5R times their logarithm.

| Value | Source | Arithmetic | Change |
| --- | --- | --- | --- |
| Volume expansion, first order (10⁻⁶/K) | supercell, mesh and strain | 72.08 − 71.59 | 0.49 |
| Volume expansion, first order (10⁻⁶/K) | the two theories | 84.25 − 71.59 | 12.66 |
| Volume expansion, first order (10⁻⁶/K) | the potential against DFT | 71.59 × (0.99²/1.01 − 1) | −2.12 |
| Volume expansion, quasi-harmonic over volume (10⁻⁶/K) | the two theories | 71.59 − 84.25 | −12.66 |
| Volume expansion, quasi-harmonic over volume (10⁻⁶/K) | the fit's range | 84.76 − 84.25 | 0.51 |
| Volume expansion, quasi-harmonic over volume (10⁻⁶/K) | the potential against DFT | 84.25 × (0.99²/1.01 − 1) | −2.49 |
| Grüneisen parameter, αBV/Cv | supercell, mesh and strain | 1.97 − 1.96 | 0.01 |
| Grüneisen parameter, αBV/Cv | the two theories | 12.66 × 0.0273, which is BV/Cv in 10⁶ K | 0.35 |
| Grüneisen parameter, αBV/Cv | the potential against DFT | 1.96 × (0.99/1.01 − 1) | −0.04 |
| Cp (J/(K mol of atoms)) | supercell, mesh and strain | 25.19 − 25.18 | 0.01 |
| Cp (J/(K mol of atoms)) | the expansion's bar | 2 × 12.85/71.59 × 1.02, which is Cp − Cv | 0.37 |
| Vibrational entropy (J/(K mol of atoms)) | supercell, mesh and strain | 41.84 − 41.85 | −0.01 |
| Vibrational entropy (J/(K mol of atoms)) | the potential against DFT | 1.5R × ln 0.99 | −0.13 |
| Static bulk modulus (GPa) | supercell, mesh and strain | 39.22 − 39.20 | 0.02 |
| Static bulk modulus (GPa) | the potential against DFT | 39.20 × (1/0.99 − 1) | 0.40 |
| Bulk modulus, quasi-harmonic over volume (GPa) | the fit's range | 34.29 − 34.12 | 0.17 |
| Bulk modulus, quasi-harmonic over volume (GPa) | the potential against DFT | 34.12 × (1/0.99 − 1) | 0.34 |

A value's bar is the root of the sum of the squares of its changes, and at least one in the last place that is printed.

### The polymorph's values

| At 300 K | Value | Error bar | The bar covers | Spread among orderings |
| --- | --- | --- | --- | --- |
| Volume expansion, first order (10⁻⁶/K) | 72.4 | ±12.5 | supercell, mesh and strain; the two theories; the potential against DFT | 0.2 |
| Volume expansion, quasi-harmonic over volume (10⁻⁶/K) | 84.4 | ±12.7 | the two theories; the fit's range; the potential against DFT | 0.0 |
| Grüneisen parameter, αBV/Cv | 1.98 | ±0.34 | supercell, mesh and strain; the two theories; the potential against DFT | 0.01 |
| Cp (J/(K mol of atoms)) | 25.20 | ±0.36 | supercell, mesh and strain; the expansion's bar | 0.01 |
| Vibrational entropy (J/(K mol of atoms)) | 41.88 | ±0.24 | supercell, mesh and strain; the potential against DFT | 0.01 |
| Static bulk modulus (GPa) | 39.3 | ±0.8 | supercell, mesh and strain; the potential against DFT | 0.0 |
| Bulk modulus, quasi-harmonic over volume (GPa) | 34.3 | ±0.7 | the fit's range; the potential against DFT | 0.0 |
| Cp (J/(g K)) | 0.344 | ±0.005 | supercell, mesh and strain; the expansion's bar | 0.000 |
| Debye temperature of the hot limit, from the mean square frequency (K) | 242 | not calculated | nothing | 0 |

The linear expansion of ordering F1-22 at 300 K, to first order and in 10⁻⁶/K, is:

| Run | Along a | Along b | Along c | Least principal value | Middle | Greatest |
| --- | --- | --- | --- | --- | --- | --- |
| Main | 28.6 | 17.4 | 28.6 | 14.9 | 28.0 | 29.5 |
| Repeated with other settings | 28.3 | 17.5 | 28.7 | 15.0 | 28.0 | 29.2 |

As a test, six supercells were drawn from the harmonic phonons' own distribution of displacements, with zero-point motion. This is the rms force that the harmonic constants miss in them, as a share of the whole, at the first of 100, 300 and 600 K where it passes 40%. A large share need not shift an element's mean frequency much.

| T (K) | All atoms of ordering F1-22 | Cl | Br | Sr | Ba |
| --- | --- | --- | --- | --- | --- |
| 600 | 43% | 38% | 43% | 46% | 43% |

| T (K) | All atoms of ordering F1-1 | Cl | Br | Sr | Ba |
| --- | --- | --- | --- | --- | --- |
| 600 | 42% | 39% | 43% | 47% | 36% |

Each error bar is the weighted mean of the orderings' own. No bar covers anharmonicity beyond the quasi-harmonic level or the functional's error. The test against DFT enters only as overall ratios of the forces in a fixed cell, and strains nothing, so the potential's error can be far over these bars, most of all in the bulk modulus. In ordering F1-22 43% of the rms force at 600 K isn't harmonic, so its values at that temperature and above are rough. In ordering F1-1 42% of the rms force at 600 K isn't harmonic, so its values at that temperature and above are rough. No separate long-range electric term is added to the phonons, so the splitting of longitudinal from transverse optical modes is missing at Γ and rough near it. Values above room temperature assume that the phase survives.

## Local structure and the atoms' vibrations of polymorph F1

The phonons here are calculated in the learned interatomic potential that was used for the structure search.

Total scattering and X-ray absorption fine structure see distances between atoms, blurred by vibration. Neighbours tend to move together, so the blur is less than their separate motions would give. For two atoms joined by the unit vector d, the mean square relative displacement is σ² = d·U₁·d + d·U₂·d − 2⟨(d·u₁)(d·u₂)⟩, where U is an atom's own mean square displacement and the last term is summed over all the phonons with their phases.

Polymorph F1 is an ensemble of orderings. This covers ordering F1-22 (P1, 36 atoms) and ordering F1-1 (P-1, 36 atoms), which stand for 92% and 8% of its weight at 300 K, each for itself and for any uncalculated orderings that are assigned to it.

### Ordering F1-22

The phonons are the learned potential's, from a supercell of 180 atoms and a mesh of 8×8×6 wave vectors. Distances are those of its static structure, with no thermal expansion.

#### Near contacts

Each row is a set of contacts that symmetry makes equal, in the first shell of its two elements. Two elements are listed if their shortest distance is within 1.25 times the larger of their nearest-neighbour distances. A shell ends at the widest gap in their distances that begins within 1.35 times the shortest. σ² is in Å². The last column is the share of the two atoms' separate motion at 300 K that their moving together removes.

| Pair | Length (Å) | In the primitive cell | σ² at 20 K | σ² at 100 K | σ² at 200 K | σ² at 300 K | σ² at 450 K | σ² at 600 K | Correlation |
| --- | --- | --- | --- | --- | --- | --- | --- | --- | --- |
| Cl–Cl | 3.382 | 1 | 0.0053 | 0.0068 | 0.0107 | 0.0152 | 0.0222 | 0.0292 | 48% |
| Cl–Cl | 3.391 | 1 | 0.0054 | 0.0070 | 0.0110 | 0.0156 | 0.0228 | 0.0301 | 48% |
| Cl–Cl | 3.396 | 1 | 0.0053 | 0.0068 | 0.0107 | 0.0151 | 0.0221 | 0.0292 | 48% |
| Cl–Cl | 3.402 | 1 | 0.0054 | 0.0070 | 0.0110 | 0.0156 | 0.0228 | 0.0301 | 47% |
| Cl–Cl | 3.447 | 1 | 0.0055 | 0.0073 | 0.0117 | 0.0166 | 0.0243 | 0.0320 | 44% |
| Cl–Cl | 3.455 | 1 | 0.0055 | 0.0074 | 0.0118 | 0.0168 | 0.0246 | 0.0325 | 45% |
| Cl–Cl | 3.494 | 1 | 0.0056 | 0.0075 | 0.0120 | 0.0170 | 0.0249 | 0.0330 | 40% |
| Cl–Cl | 3.506 | 1 | 0.0057 | 0.0078 | 0.0126 | 0.0179 | 0.0263 | 0.0348 | 44% |
| Cl–Cl | 3.514 | 1 | 0.0057 | 0.0077 | 0.0125 | 0.0178 | 0.0261 | 0.0346 | 41% |
| Cl–Cl | 3.535 | 1 | 0.0058 | 0.0079 | 0.0128 | 0.0182 | 0.0267 | 0.0353 | 41% |
| Cl–Cl | 3.573 | 1 | 0.0059 | 0.0082 | 0.0135 | 0.0193 | 0.0284 | 0.0375 | 38% |
| Cl–Cl | 3.630 | 1 | 0.0060 | 0.0084 | 0.0139 | 0.0199 | 0.0292 | 0.0386 | 34% |
| Br–Cl | 3.497 | 1 | 0.0046 | 0.0064 | 0.0106 | 0.0152 | 0.0223 | 0.0296 | 47% |
| Br–Cl | 3.509 | 1 | 0.0046 | 0.0065 | 0.0109 | 0.0156 | 0.0230 | 0.0304 | 48% |
| Br–Cl | 3.528 | 1 | 0.0047 | 0.0067 | 0.0112 | 0.0162 | 0.0238 | 0.0316 | 46% |
| Br–Cl | 3.529 | 1 | 0.0046 | 0.0067 | 0.0111 | 0.0160 | 0.0236 | 0.0313 | 48% |
| Br–Cl | 3.530 | 1 | 0.0047 | 0.0067 | 0.0112 | 0.0162 | 0.0238 | 0.0316 | 48% |
| Br–Cl | 3.532 | 1 | 0.0047 | 0.0067 | 0.0112 | 0.0162 | 0.0238 | 0.0316 | 48% |
| Br–Cl | 3.533 | 1 | 0.0048 | 0.0070 | 0.0117 | 0.0169 | 0.0250 | 0.0331 | 48% |
| Br–Cl | 3.535 | 1 | 0.0047 | 0.0067 | 0.0113 | 0.0162 | 0.0239 | 0.0316 | 45% |
| Br–Cl | 3.538 | 1 | 0.0047 | 0.0067 | 0.0113 | 0.0162 | 0.0239 | 0.0317 | 46% |
| Br–Cl | 3.538 | 1 | 0.0046 | 0.0067 | 0.0111 | 0.0160 | 0.0236 | 0.0312 | 42% |
| Br–Cl | 3.539 | 1 | 0.0047 | 0.0068 | 0.0113 | 0.0163 | 0.0240 | 0.0318 | 46% |
| Br–Cl | 3.545 | 1 | 0.0049 | 0.0071 | 0.0119 | 0.0172 | 0.0254 | 0.0337 | 50% |
| Br–Cl | 3.546 | 1 | 0.0047 | 0.0068 | 0.0115 | 0.0165 | 0.0243 | 0.0322 | 47% |
| Br–Cl | 3.551 | 1 | 0.0047 | 0.0068 | 0.0115 | 0.0166 | 0.0244 | 0.0323 | 46% |
| Br–Cl | 3.565 | 1 | 0.0049 | 0.0072 | 0.0122 | 0.0176 | 0.0259 | 0.0343 | 47% |
| Br–Cl | 3.566 | 1 | 0.0048 | 0.0071 | 0.0119 | 0.0172 | 0.0253 | 0.0335 | 46% |
| Br–Cl | 3.566 | 1 | 0.0049 | 0.0072 | 0.0122 | 0.0177 | 0.0261 | 0.0346 | 48% |
| Br–Cl | 3.584 | 1 | 0.0048 | 0.0070 | 0.0118 | 0.0170 | 0.0250 | 0.0332 | 42% |
| Br–Cl | 3.587 | 1 | 0.0048 | 0.0069 | 0.0116 | 0.0168 | 0.0248 | 0.0328 | 41% |
| Br–Cl | 3.587 | 1 | 0.0049 | 0.0072 | 0.0122 | 0.0176 | 0.0259 | 0.0343 | 44% |
| Br–Cl | 3.590 | 1 | 0.0047 | 0.0070 | 0.0119 | 0.0171 | 0.0253 | 0.0335 | 43% |
| Br–Cl | 3.593 | 1 | 0.0049 | 0.0072 | 0.0121 | 0.0175 | 0.0258 | 0.0342 | 43% |
| Br–Cl | 3.599 | 1 | 0.0049 | 0.0071 | 0.0120 | 0.0173 | 0.0255 | 0.0338 | 41% |
| Br–Cl | 3.601 | 1 | 0.0050 | 0.0074 | 0.0126 | 0.0182 | 0.0269 | 0.0356 | 44% |
| Br–Cl | 3.603 | 1 | 0.0049 | 0.0072 | 0.0122 | 0.0177 | 0.0261 | 0.0346 | 41% |
| Br–Cl | 3.604 | 1 | 0.0049 | 0.0074 | 0.0125 | 0.0181 | 0.0267 | 0.0353 | 43% |
| Br–Cl | 3.611 | 1 | 0.0049 | 0.0073 | 0.0123 | 0.0178 | 0.0263 | 0.0349 | 41% |
| Br–Cl | 3.616 | 1 | 0.0049 | 0.0072 | 0.0122 | 0.0176 | 0.0259 | 0.0343 | 40% |
| Br–Cl | 3.624 | 1 | 0.0048 | 0.0072 | 0.0122 | 0.0176 | 0.0260 | 0.0344 | 40% |
| Br–Cl | 3.627 | 1 | 0.0051 | 0.0079 | 0.0135 | 0.0195 | 0.0289 | 0.0383 | 44% |
| Br–Cl | 3.630 | 1 | 0.0051 | 0.0077 | 0.0131 | 0.0190 | 0.0280 | 0.0371 | 41% |
| Br–Cl | 3.633 | 1 | 0.0048 | 0.0071 | 0.0119 | 0.0173 | 0.0254 | 0.0337 | 40% |
| Br–Cl | 3.634 | 1 | 0.0050 | 0.0076 | 0.0129 | 0.0187 | 0.0277 | 0.0367 | 41% |
| Br–Cl | 3.637 | 1 | 0.0051 | 0.0078 | 0.0134 | 0.0194 | 0.0287 | 0.0380 | 44% |
| Br–Cl | 3.644 | 1 | 0.0049 | 0.0075 | 0.0128 | 0.0185 | 0.0273 | 0.0362 | 38% |
| Br–Cl | 3.645 | 1 | 0.0050 | 0.0076 | 0.0130 | 0.0188 | 0.0278 | 0.0368 | 40% |
| Br–Cl | 3.648 | 1 | 0.0050 | 0.0076 | 0.0131 | 0.0189 | 0.0279 | 0.0370 | 40% |
| Br–Cl | 3.650 | 1 | 0.0049 | 0.0074 | 0.0125 | 0.0182 | 0.0268 | 0.0355 | 39% |
| Br–Cl | 3.653 | 1 | 0.0050 | 0.0075 | 0.0128 | 0.0185 | 0.0273 | 0.0362 | 42% |
| Br–Cl | 3.657 | 1 | 0.0051 | 0.0078 | 0.0134 | 0.0194 | 0.0286 | 0.0379 | 40% |
| Br–Cl | 3.659 | 1 | 0.0050 | 0.0075 | 0.0128 | 0.0186 | 0.0274 | 0.0363 | 42% |
| Br–Cl | 3.660 | 1 | 0.0050 | 0.0075 | 0.0129 | 0.0186 | 0.0275 | 0.0364 | 41% |
| Br–Cl | 3.661 | 1 | 0.0050 | 0.0076 | 0.0129 | 0.0187 | 0.0276 | 0.0366 | 39% |
| Br–Cl | 3.664 | 1 | 0.0049 | 0.0074 | 0.0125 | 0.0181 | 0.0267 | 0.0353 | 36% |
| Br–Cl | 3.666 | 1 | 0.0050 | 0.0078 | 0.0134 | 0.0194 | 0.0286 | 0.0379 | 37% |
| Br–Cl | 3.674 | 1 | 0.0050 | 0.0075 | 0.0127 | 0.0184 | 0.0272 | 0.0360 | 41% |
| Br–Cl | 3.674 | 1 | 0.0048 | 0.0072 | 0.0123 | 0.0178 | 0.0262 | 0.0347 | 35% |
| Br–Cl | 3.676 | 1 | 0.0051 | 0.0077 | 0.0132 | 0.0191 | 0.0282 | 0.0374 | 37% |
| Br–Cl | 3.678 | 1 | 0.0051 | 0.0079 | 0.0135 | 0.0196 | 0.0290 | 0.0385 | 40% |
| Br–Cl | 3.684 | 1 | 0.0052 | 0.0080 | 0.0138 | 0.0200 | 0.0295 | 0.0391 | 40% |
| Br–Cl | 3.686 | 1 | 0.0052 | 0.0080 | 0.0137 | 0.0198 | 0.0293 | 0.0388 | 41% |
| Br–Cl | 3.697 | 1 | 0.0051 | 0.0079 | 0.0136 | 0.0197 | 0.0292 | 0.0387 | 36% |
| Br–Cl | 3.703 | 1 | 0.0051 | 0.0080 | 0.0138 | 0.0201 | 0.0297 | 0.0394 | 36% |
| Br–Cl | 3.710 | 1 | 0.0051 | 0.0080 | 0.0137 | 0.0199 | 0.0294 | 0.0389 | 37% |
| Br–Cl | 3.713 | 1 | 0.0051 | 0.0080 | 0.0138 | 0.0201 | 0.0296 | 0.0393 | 35% |
| Br–Cl | 3.731 | 1 | 0.0050 | 0.0079 | 0.0136 | 0.0198 | 0.0292 | 0.0387 | 35% |
| Br–Cl | 3.732 | 1 | 0.0052 | 0.0080 | 0.0138 | 0.0200 | 0.0296 | 0.0393 | 36% |
| Br–Cl | 3.740 | 1 | 0.0051 | 0.0079 | 0.0136 | 0.0198 | 0.0292 | 0.0388 | 34% |
| Br–Cl | 3.741 | 1 | 0.0053 | 0.0085 | 0.0147 | 0.0213 | 0.0315 | 0.0418 | 37% |
| Br–Cl | 3.743 | 1 | 0.0050 | 0.0078 | 0.0135 | 0.0196 | 0.0289 | 0.0383 | 33% |
| Br–Cl | 3.748 | 1 | 0.0050 | 0.0078 | 0.0133 | 0.0193 | 0.0285 | 0.0378 | 37% |
| Br–Cl | 3.751 | 1 | 0.0053 | 0.0083 | 0.0143 | 0.0208 | 0.0307 | 0.0408 | 36% |
| Br–Cl | 3.752 | 1 | 0.0052 | 0.0080 | 0.0137 | 0.0199 | 0.0293 | 0.0389 | 36% |
| Br–Cl | 3.781 | 1 | 0.0052 | 0.0082 | 0.0141 | 0.0206 | 0.0304 | 0.0403 | 35% |
| Br–Cl | 3.786 | 1 | 0.0053 | 0.0085 | 0.0148 | 0.0216 | 0.0319 | 0.0424 | 33% |
| Br–Cl | 3.797 | 1 | 0.0053 | 0.0085 | 0.0147 | 0.0213 | 0.0315 | 0.0419 | 33% |
| Br–Cl | 3.798 | 1 | 0.0054 | 0.0087 | 0.0151 | 0.0219 | 0.0325 | 0.0431 | 34% |
| Br–Cl | 3.808 | 1 | 0.0052 | 0.0082 | 0.0142 | 0.0207 | 0.0306 | 0.0406 | 33% |
| Br–Cl | 3.825 | 1 | 0.0053 | 0.0085 | 0.0147 | 0.0214 | 0.0317 | 0.0421 | 34% |
| Br–Cl | 3.850 | 1 | 0.0053 | 0.0085 | 0.0148 | 0.0216 | 0.0319 | 0.0423 | 32% |
| Br–Cl | 3.907 | 1 | 0.0053 | 0.0084 | 0.0146 | 0.0212 | 0.0314 | 0.0416 | 30% |
| Br–Cl | 3.911 | 1 | 0.0055 | 0.0089 | 0.0155 | 0.0226 | 0.0334 | 0.0443 | 31% |
| Sr–Cl | 2.907 | 1 | 0.0037 | 0.0046 | 0.0070 | 0.0099 | 0.0144 | 0.0190 | 66% |
| Sr–Cl | 2.919 | 1 | 0.0038 | 0.0048 | 0.0074 | 0.0105 | 0.0153 | 0.0202 | 65% |
| Sr–Cl | 2.927 | 1 | 0.0039 | 0.0048 | 0.0076 | 0.0107 | 0.0156 | 0.0206 | 63% |
| Sr–Cl | 2.933 | 1 | 0.0039 | 0.0049 | 0.0078 | 0.0110 | 0.0161 | 0.0213 | 61% |
| Sr–Cl | 2.935 | 1 | 0.0039 | 0.0049 | 0.0078 | 0.0110 | 0.0161 | 0.0213 | 61% |
| Sr–Cl | 2.937 | 1 | 0.0040 | 0.0051 | 0.0080 | 0.0114 | 0.0167 | 0.0220 | 61% |
| Sr–Cl | 2.940 | 1 | 0.0040 | 0.0050 | 0.0079 | 0.0113 | 0.0165 | 0.0218 | 61% |
| Sr–Cl | 2.940 | 1 | 0.0039 | 0.0048 | 0.0076 | 0.0107 | 0.0156 | 0.0206 | 63% |
| Sr–Cl | 2.942 | 1 | 0.0040 | 0.0050 | 0.0080 | 0.0113 | 0.0166 | 0.0219 | 60% |
| Sr–Cl | 2.946 | 1 | 0.0040 | 0.0052 | 0.0083 | 0.0117 | 0.0172 | 0.0227 | 59% |
| Sr–Cl | 2.949 | 1 | 0.0040 | 0.0051 | 0.0081 | 0.0115 | 0.0169 | 0.0223 | 58% |
| Sr–Cl | 2.952 | 1 | 0.0041 | 0.0052 | 0.0083 | 0.0118 | 0.0173 | 0.0228 | 60% |
| Sr–Cl | 2.952 | 1 | 0.0039 | 0.0050 | 0.0079 | 0.0111 | 0.0163 | 0.0215 | 61% |
| Sr–Cl | 2.952 | 1 | 0.0040 | 0.0053 | 0.0084 | 0.0120 | 0.0176 | 0.0232 | 60% |
| Sr–Cl | 2.955 | 1 | 0.0041 | 0.0053 | 0.0084 | 0.0119 | 0.0174 | 0.0231 | 60% |
| Sr–Cl | 2.960 | 1 | 0.0041 | 0.0054 | 0.0086 | 0.0122 | 0.0179 | 0.0237 | 60% |
| Sr–Cl | 2.961 | 1 | 0.0040 | 0.0051 | 0.0081 | 0.0116 | 0.0169 | 0.0224 | 60% |
| Sr–Cl | 2.967 | 1 | 0.0041 | 0.0052 | 0.0084 | 0.0119 | 0.0174 | 0.0230 | 59% |
| Sr–Cl | 2.969 | 1 | 0.0042 | 0.0056 | 0.0091 | 0.0130 | 0.0190 | 0.0251 | 55% |
| Sr–Cl | 2.969 | 1 | 0.0042 | 0.0056 | 0.0090 | 0.0129 | 0.0189 | 0.0250 | 56% |
| Sr–Cl | 2.973 | 1 | 0.0042 | 0.0055 | 0.0088 | 0.0126 | 0.0184 | 0.0243 | 58% |
| Sr–Cl | 2.975 | 1 | 0.0041 | 0.0053 | 0.0086 | 0.0122 | 0.0179 | 0.0236 | 58% |
| Sr–Cl | 2.979 | 1 | 0.0041 | 0.0054 | 0.0087 | 0.0124 | 0.0182 | 0.0240 | 59% |
| Sr–Cl | 2.993 | 1 | 0.0043 | 0.0058 | 0.0095 | 0.0136 | 0.0200 | 0.0264 | 54% |
| Sr–Cl | 2.996 | 1 | 0.0042 | 0.0057 | 0.0092 | 0.0131 | 0.0193 | 0.0255 | 55% |
| Sr–Cl | 3.001 | 1 | 0.0044 | 0.0059 | 0.0097 | 0.0139 | 0.0204 | 0.0270 | 54% |
| Sr–Cl | 3.007 | 1 | 0.0045 | 0.0062 | 0.0103 | 0.0148 | 0.0218 | 0.0288 | 54% |
| Sr–Cl | 3.009 | 1 | 0.0045 | 0.0061 | 0.0100 | 0.0144 | 0.0212 | 0.0280 | 53% |
| Sr–Cl | 3.014 | 1 | 0.0045 | 0.0063 | 0.0104 | 0.0149 | 0.0220 | 0.0291 | 53% |
| Sr–Cl | 3.014 | 1 | 0.0044 | 0.0060 | 0.0098 | 0.0141 | 0.0208 | 0.0275 | 52% |
| Sr–Cl | 3.022 | 1 | 0.0046 | 0.0065 | 0.0108 | 0.0155 | 0.0228 | 0.0302 | 51% |
| Sr–Cl | 3.032 | 1 | 0.0046 | 0.0065 | 0.0109 | 0.0157 | 0.0231 | 0.0305 | 49% |
| Ba–Cl | 3.035 | 1 | 0.0033 | 0.0041 | 0.0063 | 0.0089 | 0.0130 | 0.0171 | 63% |
| Ba–Cl | 3.040 | 1 | 0.0034 | 0.0042 | 0.0065 | 0.0092 | 0.0134 | 0.0176 | 63% |
| Ba–Cl | 3.059 | 1 | 0.0034 | 0.0043 | 0.0067 | 0.0095 | 0.0139 | 0.0183 | 64% |
| Ba–Cl | 3.064 | 1 | 0.0035 | 0.0045 | 0.0070 | 0.0100 | 0.0146 | 0.0192 | 61% |
| Ba–Cl | 3.065 | 1 | 0.0035 | 0.0044 | 0.0070 | 0.0099 | 0.0145 | 0.0191 | 63% |
| Ba–Cl | 3.065 | 1 | 0.0034 | 0.0043 | 0.0068 | 0.0096 | 0.0141 | 0.0186 | 62% |
| Ba–Cl | 3.066 | 1 | 0.0034 | 0.0044 | 0.0068 | 0.0097 | 0.0141 | 0.0187 | 62% |
| Ba–Cl | 3.073 | 1 | 0.0035 | 0.0045 | 0.0072 | 0.0102 | 0.0150 | 0.0198 | 62% |
| Ba–Cl | 3.074 | 1 | 0.0036 | 0.0046 | 0.0073 | 0.0104 | 0.0152 | 0.0200 | 59% |
| Ba–Cl | 3.077 | 1 | 0.0036 | 0.0046 | 0.0073 | 0.0104 | 0.0152 | 0.0200 | 61% |
| Ba–Cl | 3.083 | 1 | 0.0035 | 0.0045 | 0.0072 | 0.0102 | 0.0149 | 0.0197 | 60% |
| Ba–Cl | 3.089 | 1 | 0.0036 | 0.0047 | 0.0075 | 0.0106 | 0.0156 | 0.0206 | 58% |
| Ba–Cl | 3.090 | 1 | 0.0037 | 0.0048 | 0.0077 | 0.0109 | 0.0160 | 0.0211 | 57% |
| Ba–Cl | 3.090 | 1 | 0.0036 | 0.0047 | 0.0074 | 0.0106 | 0.0155 | 0.0204 | 59% |
| Ba–Cl | 3.092 | 1 | 0.0036 | 0.0048 | 0.0077 | 0.0109 | 0.0160 | 0.0211 | 59% |
| Ba–Cl | 3.106 | 1 | 0.0038 | 0.0050 | 0.0081 | 0.0116 | 0.0170 | 0.0225 | 57% |
| Br–Br | 3.805 | 1 | 0.0044 | 0.0076 | 0.0137 | 0.0201 | 0.0299 | 0.0397 | 35% |
| Br–Br | 3.845 | 1 | 0.0046 | 0.0082 | 0.0149 | 0.0219 | 0.0326 | 0.0433 | 39% |
| Br–Br | 3.853 | 1 | 0.0044 | 0.0078 | 0.0142 | 0.0209 | 0.0311 | 0.0413 | 36% |
| Br–Br | 3.857 | 1 | 0.0045 | 0.0081 | 0.0147 | 0.0216 | 0.0321 | 0.0427 | 38% |
| Br–Br | 3.858 | 1 | 0.0047 | 0.0085 | 0.0156 | 0.0230 | 0.0343 | 0.0456 | 39% |
| Br–Br | 3.879 | 1 | 0.0047 | 0.0085 | 0.0155 | 0.0228 | 0.0339 | 0.0450 | 37% |
| Br–Br | 3.896 | 1 | 0.0046 | 0.0083 | 0.0152 | 0.0224 | 0.0333 | 0.0443 | 37% |
| Br–Br | 3.919 | 1 | 0.0047 | 0.0087 | 0.0160 | 0.0236 | 0.0351 | 0.0466 | 36% |
| Br–Br | 3.930 | 1 | 0.0046 | 0.0082 | 0.0150 | 0.0221 | 0.0329 | 0.0438 | 31% |
| Br–Br | 3.963 | 1 | 0.0048 | 0.0089 | 0.0164 | 0.0241 | 0.0359 | 0.0477 | 31% |
| Br–Br | 4.009 | 1 | 0.0046 | 0.0083 | 0.0152 | 0.0224 | 0.0334 | 0.0444 | 26% |
| Br–Br | 4.059 | 1 | 0.0047 | 0.0086 | 0.0158 | 0.0232 | 0.0346 | 0.0460 | 28% |
| Br–Br | 4.123 | 1 | 0.0048 | 0.0092 | 0.0169 | 0.0249 | 0.0370 | 0.0492 | 22% |
| Br–Br | 4.165 | 1 | 0.0048 | 0.0090 | 0.0166 | 0.0244 | 0.0363 | 0.0483 | 22% |
| Br–Br | 4.166 | 1 | 0.0047 | 0.0089 | 0.0163 | 0.0240 | 0.0357 | 0.0475 | 21% |
| Br–Br | 4.184 | 1 | 0.0049 | 0.0095 | 0.0175 | 0.0258 | 0.0385 | 0.0512 | 20% |
| Br–Br | 4.196 | 1 | 0.0050 | 0.0098 | 0.0181 | 0.0267 | 0.0398 | 0.0529 | 21% |
| Br–Br | 4.204 | 1 | 0.0049 | 0.0095 | 0.0176 | 0.0260 | 0.0387 | 0.0514 | 20% |
| Br–Br | 4.224 | 1 | 0.0049 | 0.0093 | 0.0171 | 0.0252 | 0.0376 | 0.0500 | 24% |
| Br–Br | 4.235 | 1 | 0.0050 | 0.0097 | 0.0180 | 0.0265 | 0.0395 | 0.0525 | 19% |
| Br–Br | 4.253 | 1 | 0.0046 | 0.0085 | 0.0156 | 0.0230 | 0.0343 | 0.0456 | 22% |
| Br–Br | 4.254 | 1 | 0.0049 | 0.0095 | 0.0175 | 0.0259 | 0.0386 | 0.0513 | 21% |
| Br–Br | 4.276 | 1 | 0.0049 | 0.0093 | 0.0172 | 0.0253 | 0.0377 | 0.0501 | 20% |
| Br–Br | 4.318 | 1 | 0.0049 | 0.0092 | 0.0170 | 0.0251 | 0.0374 | 0.0498 | 20% |
| Br–Br | 4.504 | 1 | 0.0053 | 0.0109 | 0.0204 | 0.0302 | 0.0450 | 0.0599 | 17% |
| Br–Br | 4.542 | 1 | 0.0055 | 0.0117 | 0.0220 | 0.0326 | 0.0486 | 0.0647 | 14% |
| Br–Br | 4.556 | 1 | 0.0053 | 0.0109 | 0.0204 | 0.0302 | 0.0450 | 0.0599 | 14% |
| Br–Br | 4.595 | 1 | 0.0052 | 0.0103 | 0.0192 | 0.0284 | 0.0423 | 0.0563 | 18% |
| Br–Br | 4.603 | 1 | 0.0053 | 0.0108 | 0.0202 | 0.0299 | 0.0446 | 0.0593 | 18% |
| Br–Br | 4.622 | 1 | 0.0054 | 0.0112 | 0.0209 | 0.0309 | 0.0460 | 0.0612 | 13% |
| Br–Br | 4.645 | 1 | 0.0052 | 0.0103 | 0.0191 | 0.0282 | 0.0420 | 0.0559 | 18% |
| Br–Br | 4.649 | 1 | 0.0054 | 0.0111 | 0.0207 | 0.0306 | 0.0456 | 0.0607 | 14% |
| Br–Br | 4.650 | 1 | 0.0055 | 0.0117 | 0.0219 | 0.0324 | 0.0484 | 0.0644 | 11% |
| Br–Br | 4.713 | 1 | 0.0050 | 0.0095 | 0.0175 | 0.0258 | 0.0384 | 0.0510 | 20% |
| Br–Br | 4.738 | 1 | 0.0053 | 0.0108 | 0.0201 | 0.0297 | 0.0443 | 0.0589 | 13% |
| Br–Br | 4.746 | 1 | 0.0056 | 0.0121 | 0.0227 | 0.0337 | 0.0502 | 0.0668 | 11% |
| Sr–Br | 3.216 | 1 | 0.0041 | 0.0073 | 0.0132 | 0.0194 | 0.0288 | 0.0382 | 42% |
| Sr–Br | 3.221 | 1 | 0.0042 | 0.0075 | 0.0137 | 0.0201 | 0.0299 | 0.0397 | 42% |
| Sr–Br | 3.226 | 1 | 0.0043 | 0.0077 | 0.0141 | 0.0207 | 0.0308 | 0.0409 | 37% |
| Sr–Br | 3.237 | 1 | 0.0042 | 0.0076 | 0.0138 | 0.0203 | 0.0302 | 0.0402 | 39% |
| Sr–Br | 3.238 | 1 | 0.0041 | 0.0071 | 0.0128 | 0.0188 | 0.0279 | 0.0371 | 37% |
| Sr–Br | 3.252 | 1 | 0.0043 | 0.0079 | 0.0144 | 0.0213 | 0.0316 | 0.0421 | 36% |
| Sr–Br | 3.254 | 1 | 0.0044 | 0.0082 | 0.0149 | 0.0220 | 0.0327 | 0.0435 | 34% |
| Sr–Br | 3.273 | 1 | 0.0046 | 0.0087 | 0.0160 | 0.0236 | 0.0351 | 0.0467 | 33% |
| Sr–Br | 3.276 | 1 | 0.0047 | 0.0091 | 0.0169 | 0.0249 | 0.0372 | 0.0494 | 29% |
| Sr–Br | 3.277 | 1 | 0.0043 | 0.0079 | 0.0144 | 0.0211 | 0.0315 | 0.0418 | 31% |
| Sr–Br | 3.279 | 1 | 0.0045 | 0.0082 | 0.0151 | 0.0223 | 0.0331 | 0.0440 | 32% |
| Sr–Br | 3.280 | 1 | 0.0046 | 0.0086 | 0.0157 | 0.0232 | 0.0345 | 0.0459 | 32% |
| Sr–Br | 3.285 | 1 | 0.0048 | 0.0095 | 0.0175 | 0.0259 | 0.0386 | 0.0514 | 28% |
| Sr–Br | 3.287 | 1 | 0.0046 | 0.0089 | 0.0163 | 0.0241 | 0.0359 | 0.0477 | 29% |
| Sr–Br | 3.288 | 1 | 0.0046 | 0.0088 | 0.0162 | 0.0238 | 0.0355 | 0.0472 | 29% |
| Sr–Br | 3.293 | 1 | 0.0047 | 0.0090 | 0.0166 | 0.0245 | 0.0365 | 0.0486 | 28% |
| Sr–Br | 3.293 | 1 | 0.0047 | 0.0091 | 0.0167 | 0.0247 | 0.0368 | 0.0489 | 27% |
| Sr–Br | 3.293 | 1 | 0.0047 | 0.0092 | 0.0170 | 0.0251 | 0.0373 | 0.0497 | 30% |
| Sr–Br | 3.293 | 1 | 0.0044 | 0.0081 | 0.0148 | 0.0218 | 0.0324 | 0.0431 | 29% |
| Sr–Br | 3.297 | 1 | 0.0045 | 0.0085 | 0.0155 | 0.0229 | 0.0341 | 0.0453 | 28% |
| Sr–Br | 3.301 | 1 | 0.0049 | 0.0098 | 0.0181 | 0.0268 | 0.0400 | 0.0531 | 25% |
| Sr–Br | 3.301 | 1 | 0.0045 | 0.0082 | 0.0151 | 0.0222 | 0.0331 | 0.0440 | 27% |
| Sr–Br | 3.304 | 1 | 0.0045 | 0.0083 | 0.0152 | 0.0224 | 0.0334 | 0.0444 | 27% |
| Sr–Br | 3.307 | 1 | 0.0046 | 0.0086 | 0.0159 | 0.0235 | 0.0349 | 0.0464 | 25% |
| Sr–Br | 3.323 | 1 | 0.0046 | 0.0086 | 0.0159 | 0.0234 | 0.0349 | 0.0464 | 24% |
| Sr–Br | 3.330 | 1 | 0.0047 | 0.0089 | 0.0165 | 0.0243 | 0.0362 | 0.0482 | 24% |
| Sr–Br | 3.347 | 1 | 0.0048 | 0.0094 | 0.0173 | 0.0256 | 0.0382 | 0.0508 | 23% |
| Sr–Br | 3.356 | 1 | 0.0048 | 0.0094 | 0.0175 | 0.0258 | 0.0384 | 0.0511 | 21% |
| Sr–Br | 3.373 | 1 | 0.0049 | 0.0098 | 0.0181 | 0.0268 | 0.0399 | 0.0531 | 21% |
| Sr–Br | 3.394 | 1 | 0.0052 | 0.0109 | 0.0204 | 0.0302 | 0.0450 | 0.0599 | 14% |
| Sr–Br | 3.397 | 1 | 0.0050 | 0.0101 | 0.0187 | 0.0277 | 0.0413 | 0.0549 | 16% |
| Sr–Br | 3.412 | 1 | 0.0054 | 0.0117 | 0.0221 | 0.0327 | 0.0488 | 0.0650 | 13% |
| Sr–Br | 3.415 | 1 | 0.0053 | 0.0114 | 0.0213 | 0.0316 | 0.0471 | 0.0627 | 14% |
| Sr–Br | 3.420 | 1 | 0.0055 | 0.0118 | 0.0223 | 0.0330 | 0.0492 | 0.0655 | 8% |
| Sr–Br | 3.423 | 1 | 0.0051 | 0.0106 | 0.0199 | 0.0294 | 0.0438 | 0.0583 | 11% |
| Sr–Br | 3.469 | 1 | 0.0055 | 0.0121 | 0.0229 | 0.0339 | 0.0507 | 0.0674 | 6% |
| Sr–Br | 3.473 | 1 | 0.0059 | 0.0134 | 0.0254 | 0.0377 | 0.0563 | 0.0749 | 1% |
| Sr–Br | 3.485 | 1 | 0.0059 | 0.0136 | 0.0258 | 0.0384 | 0.0573 | 0.0763 | 0% |
| Sr–Br | 3.486 | 1 | 0.0061 | 0.0142 | 0.0269 | 0.0400 | 0.0597 | 0.0795 | 2% |
| Sr–Br | 3.516 | 1 | 0.0058 | 0.0132 | 0.0250 | 0.0371 | 0.0554 | 0.0738 | 2% |
| Ba–Br | 3.286 | 1 | 0.0031 | 0.0050 | 0.0089 | 0.0130 | 0.0193 | 0.0256 | 52% |
| Ba–Br | 3.297 | 1 | 0.0031 | 0.0051 | 0.0091 | 0.0133 | 0.0198 | 0.0263 | 51% |
| Ba–Br | 3.312 | 1 | 0.0031 | 0.0051 | 0.0091 | 0.0133 | 0.0197 | 0.0262 | 47% |
| Ba–Br | 3.313 | 1 | 0.0032 | 0.0053 | 0.0095 | 0.0139 | 0.0206 | 0.0273 | 49% |
| Ba–Br | 3.328 | 1 | 0.0033 | 0.0056 | 0.0101 | 0.0148 | 0.0220 | 0.0292 | 47% |
| Ba–Br | 3.330 | 1 | 0.0034 | 0.0059 | 0.0106 | 0.0155 | 0.0230 | 0.0306 | 45% |
| Ba–Br | 3.342 | 1 | 0.0034 | 0.0058 | 0.0104 | 0.0152 | 0.0227 | 0.0301 | 44% |
| Ba–Br | 3.346 | 1 | 0.0034 | 0.0059 | 0.0107 | 0.0158 | 0.0235 | 0.0312 | 43% |
| Ba–Br | 3.348 | 1 | 0.0034 | 0.0059 | 0.0107 | 0.0157 | 0.0233 | 0.0310 | 43% |
| Ba–Br | 3.349 | 1 | 0.0034 | 0.0059 | 0.0106 | 0.0155 | 0.0231 | 0.0307 | 43% |
| Ba–Br | 3.356 | 1 | 0.0035 | 0.0060 | 0.0109 | 0.0160 | 0.0237 | 0.0315 | 42% |
| Ba–Br | 3.374 | 1 | 0.0036 | 0.0064 | 0.0117 | 0.0173 | 0.0257 | 0.0341 | 39% |
| Ba–Br | 3.381 | 1 | 0.0034 | 0.0060 | 0.0108 | 0.0158 | 0.0235 | 0.0313 | 38% |
| Ba–Br | 3.410 | 1 | 0.0037 | 0.0069 | 0.0126 | 0.0185 | 0.0276 | 0.0366 | 35% |
| Ba–Br | 3.423 | 1 | 0.0037 | 0.0069 | 0.0126 | 0.0186 | 0.0276 | 0.0367 | 36% |
| Ba–Br | 3.427 | 1 | 0.0038 | 0.0070 | 0.0128 | 0.0189 | 0.0281 | 0.0374 | 33% |
| Ba–Br | 3.431 | 1 | 0.0038 | 0.0071 | 0.0130 | 0.0192 | 0.0286 | 0.0381 | 35% |
| Ba–Br | 3.435 | 1 | 0.0038 | 0.0072 | 0.0132 | 0.0195 | 0.0290 | 0.0386 | 35% |
| Ba–Br | 3.448 | 1 | 0.0038 | 0.0073 | 0.0134 | 0.0198 | 0.0295 | 0.0392 | 31% |
| Ba–Br | 3.450 | 1 | 0.0039 | 0.0075 | 0.0139 | 0.0205 | 0.0305 | 0.0406 | 29% |

Where a shell is narrow, a measurement sees its thermal σ² and the static variance of its lengths added together. By kind, and split at any gap of over 0.2 Å, these are:

| Pair | Contacts in the primitive cell | Mean length (Å) | Static variance (Å²) | Thermal σ² at 20 K (Å²) | At 300 K | Range of lengths (Å) | Range of σ² at 300 K |
| --- | --- | --- | --- | --- | --- | --- | --- |
| Cl–Cl | 12 | 3.477 | 0.0057 | 0.0056 | 0.0171 | 3.382 to 3.630 | 0.0151 to 0.0199 |
| Br–Cl | 72 | 3.653 | 0.0090 | 0.0050 | 0.0186 | 3.497 to 3.911 | 0.0152 to 0.0226 |
| Sr–Cl | 32 | 2.966 | 0.0010 | 0.0041 | 0.0124 | 2.907 to 3.032 | 0.0099 to 0.0157 |
| Ba–Cl | 16 | 3.073 | 0.0003 | 0.0035 | 0.0102 | 3.035 to 3.106 | 0.0089 to 0.0116 |
| Br–Br | 36 | 4.251 | 0.0924 | 0.0049 | 0.0259 | 3.805 to 4.746 | 0.0201 to 0.0337 |
| Sr–Br | 40 | 3.330 | 0.0065 | 0.0048 | 0.0261 | 3.216 to 3.516 | 0.0188 to 0.0400 |
| Ba–Br | 20 | 3.369 | 0.0027 | 0.0035 | 0.0165 | 3.286 to 3.450 | 0.0130 to 0.0205 |

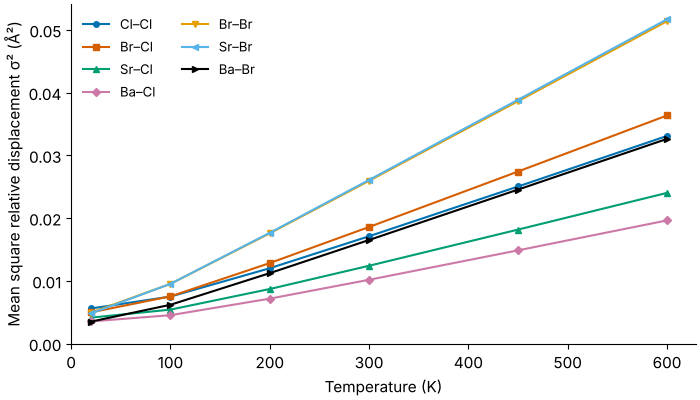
The mean σ² of each kind of near contact in ordering F1-22. A stiff bond has a small value that rises slowly.

#### Pair distribution

Every pair within 13.5 Å adds a Gaussian of variance σ² at its distance. With ρᵢⱼ(r) the pairs of two elements per Å and per atom, each counted from both of its atoms, ρ the atoms per Å³ and w an element's weight, G(r) = Σ wᵢ·wⱼ·ρᵢⱼ(r)/(⟨w⟩²·r) − 4πr·ρ. Here ρ = 1/27.972. For X-rays w is taken as the atomic number, and for neutrons it is the natural element's scattering length in pymatgen's table. At 300 K, in 1/Å²:

| r (Å) | X-rays | neutrons |
| --- | --- | --- |
| 1.20 | −0.54 | −0.54 |
| 1.30 | −0.58 | −0.58 |
| 1.40 | −0.63 | −0.63 |
| 1.50 | −0.67 | −0.67 |
| 1.60 | −0.72 | −0.72 |
| 1.70 | −0.76 | −0.76 |
| 1.80 | −0.81 | −0.81 |
| 1.90 | −0.85 | −0.85 |
| 2.00 | −0.90 | −0.90 |
| 2.10 | −0.94 | −0.94 |
| 2.20 | −0.99 | −0.99 |
| 2.30 | −1.03 | −1.03 |
| 2.40 | −1.08 | −1.08 |
| 2.50 | −1.12 | −1.12 |
| 2.60 | −1.16 | −1.15 |
| 2.70 | −1.12 | −1.04 |
| 2.80 | −0.72 | −0.30 |
| 2.90 | 0.22 | 1.15 |
| 3.00 | 1.12 | 1.93 |
| 3.10 | 1.47 | 1.40 |
| 3.20 | 1.86 | 0.86 |
| 3.30 | 2.55 | 1.19 |
| 3.40 | 2.55 | 1.88 |
| 3.50 | 1.83 | 2.43 |
| 3.60 | 1.05 | 2.43 |
| 3.70 | 0.37 | 1.67 |
| 3.80 | −0.23 | 0.52 |
| 3.90 | −0.69 | −0.45 |
| 4.00 | −1.01 | −1.04 |
| 4.10 | −1.18 | −1.33 |
| 4.20 | −1.26 | −1.43 |
| 4.30 | −1.23 | −1.40 |
| 4.40 | −0.85 | −1.16 |
| 4.50 | −0.02 | −0.70 |
| 4.60 | 0.61 | −0.38 |
| 4.70 | 0.41 | −0.47 |
| 4.80 | −0.14 | −0.75 |
| 4.90 | −0.34 | −0.88 |
| 5.00 | −0.23 | −0.81 |
| 5.10 | 0.03 | −0.52 |
| 5.20 | 0.22 | −0.07 |
| 5.30 | 0.20 | 0.40 |
| 5.40 | 0.15 | 0.79 |
| 5.50 | 0.21 | 1.01 |
| 5.60 | 0.22 | 0.96 |
| 5.70 | 0.01 | 0.65 |
| 5.80 | −0.32 | 0.29 |
| 5.90 | −0.49 | 0.05 |
| 6.00 | −0.41 | −0.07 |
| 6.10 | −0.30 | −0.18 |
| 6.20 | −0.25 | −0.32 |
| 6.30 | −0.04 | −0.35 |
| 6.40 | 0.50 | −0.20 |
| 6.50 | 1.03 | −0.01 |
| 6.60 | 1.01 | −0.02 |
| 6.70 | 0.47 | −0.16 |
| 6.80 | −0.08 | −0.18 |
| 6.90 | −0.31 | 0.02 |
| 7.00 | −0.22 | 0.35 |
| 7.10 | 0.11 | 0.77 |
| 7.20 | 0.47 | 1.20 |
| 7.30 | 0.54 | 1.34 |
| 7.40 | 0.18 | 0.97 |
| 7.50 | −0.37 | 0.29 |
| 7.60 | −0.60 | −0.22 |
| 7.70 | −0.37 | −0.30 |
| 7.80 | −0.05 | −0.17 |
| 7.90 | −0.02 | −0.24 |
| 8.00 | −0.24 | −0.59 |

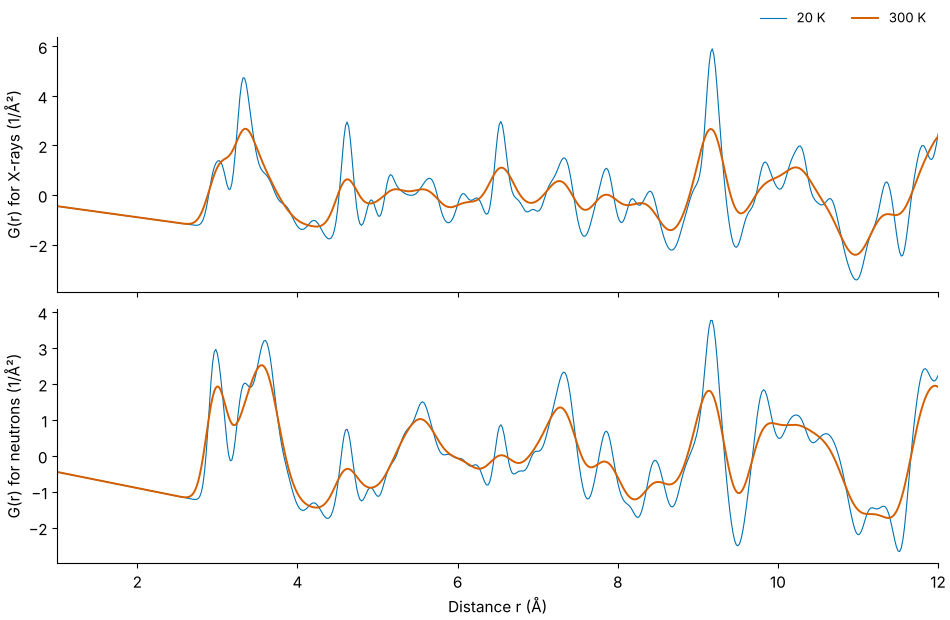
The reduced pair distribution function of ordering F1-22 at 20 and 300 K, weighted for X-rays and for neutrons. The peaks' widths come from harmonic vibration alone, with no instrument's blur.

#### Kinetic energies and isotopes

An atom's kinetic energy K is half of its share of every mode's energy, and its mean force constant is its mass times its mean square angular frequency. K exceeds the classical 3kT/2 by an amount that, when hot, goes as the force constant over the mass, so among one element's sites the stiffest draws the heavy isotopes most. Modes too soft to count elsewhere are given their classical energy here. For a nominal isotope one unit heavier than the element's mean mass m, whether or not it has one, ln β = (K/kT − 3/2)/(m + 1), to first order in the mass. For the first site below at 300 K that is (40.925/25.852 − 1.5)/(35.45 + 1) = 2.28×10⁻³. Between two phases at equilibrium the difference of their 1000 ln β is the vibrational part of the fractionation, per thousand. In the heaviest elements the nucleus's size matters more.

| Element | Atoms | Nearest neighbour (Å) | K at 20 K (meV) | K at 300 K | K at 600 K | Force constant (N/m) | 1000 ln β at 300 K | At 600 K |
| --- | --- | --- | --- | --- | --- | --- | --- | --- |
| Cl | 1 | 2.952 | 15.477 | 40.925 | 78.640 | 61 | 2.28 | 0.57 |
| Cl | 1 | 2.940 | 15.722 | 41.007 | 78.682 | 63 | 2.37 | 0.60 |
| Cl | 1 | 2.919 | 16.035 | 41.101 | 78.729 | 66 | 2.46 | 0.62 |
| Cl | 1 | 2.907 | 16.275 | 41.154 | 78.757 | 68 | 2.52 | 0.64 |
| Cl | 1 | 2.967 | 15.465 | 40.933 | 78.644 | 61 | 2.29 | 0.58 |
| Cl | 1 | 2.933 | 15.732 | 41.003 | 78.679 | 63 | 2.36 | 0.60 |
| Cl | 1 | 2.937 | 15.806 | 41.033 | 78.695 | 64 | 2.39 | 0.60 |
| Cl | 1 | 2.946 | 15.813 | 41.031 | 78.694 | 64 | 2.39 | 0.60 |
| Cl | 1 | 2.942 | 15.734 | 41.002 | 78.679 | 63 | 2.36 | 0.60 |
| Cl | 1 | 2.952 | 15.662 | 40.991 | 78.673 | 63 | 2.35 | 0.59 |
| Cl | 1 | 2.927 | 16.186 | 41.138 | 78.748 | 67 | 2.50 | 0.63 |
| Cl | 1 | 2.940 | 15.586 | 40.968 | 78.662 | 62 | 2.32 | 0.59 |
| Br | 1 | 3.237 | 8.528 | 39.445 | 77.891 | 42 | 0.32 | 0.08 |
| Br | 1 | 3.286 | 8.761 | 39.487 | 77.912 | 45 | 0.34 | 0.09 |
| Br | 1 | 3.285 | 8.619 | 39.466 | 77.901 | 44 | 0.33 | 0.08 |
| Br | 1 | 3.221 | 8.463 | 39.439 | 77.888 | 42 | 0.32 | 0.08 |
| Br | 1 | 3.279 | 8.519 | 39.445 | 77.891 | 42 | 0.32 | 0.08 |
| Br | 1 | 3.252 | 8.402 | 39.436 | 77.887 | 42 | 0.31 | 0.08 |
| Br | 1 | 3.238 | 8.431 | 39.435 | 77.886 | 42 | 0.31 | 0.08 |
| Br | 1 | 3.288 | 8.481 | 39.442 | 77.889 | 42 | 0.32 | 0.08 |
| Br | 1 | 3.216 | 8.306 | 39.423 | 77.880 | 41 | 0.31 | 0.08 |
| Br | 1 | 3.226 | 8.432 | 39.440 | 77.888 | 42 | 0.32 | 0.08 |
| Br | 1 | 3.276 | 8.556 | 39.459 | 77.898 | 43 | 0.33 | 0.08 |
| Br | 1 | 3.280 | 8.501 | 39.437 | 77.887 | 42 | 0.32 | 0.08 |
| Sr | 1 | 2.933 | 9.517 | 39.668 | 78.004 | 62 | 0.39 | 0.10 |
| Sr | 1 | 2.927 | 9.467 | 39.662 | 78.001 | 62 | 0.39 | 0.10 |
| Sr | 1 | 2.940 | 9.407 | 39.643 | 77.991 | 61 | 0.38 | 0.09 |
| Sr | 1 | 2.955 | 9.321 | 39.619 | 77.979 | 59 | 0.37 | 0.09 |
| Sr | 1 | 2.919 | 9.443 | 39.666 | 78.003 | 62 | 0.39 | 0.10 |
| Sr | 1 | 2.949 | 9.401 | 39.634 | 77.987 | 60 | 0.37 | 0.09 |
| Sr | 1 | 2.907 | 9.498 | 39.671 | 78.005 | 63 | 0.39 | 0.10 |
| Sr | 1 | 2.942 | 9.439 | 39.650 | 77.994 | 61 | 0.38 | 0.10 |
| Ba | 1 | 3.035 | 8.769 | 39.547 | 77.943 | 84 | 0.22 | 0.05 |
| Ba | 1 | 3.040 | 8.668 | 39.527 | 77.933 | 82 | 0.21 | 0.05 |
| Ba | 1 | 3.064 | 8.640 | 39.518 | 77.928 | 81 | 0.21 | 0.05 |
| Ba | 1 | 3.065 | 8.650 | 39.522 | 77.930 | 82 | 0.21 | 0.05 |

### Ordering F1-1

The phonons are the learned potential's, from a supercell of 180 atoms and a mesh of 8×8×6 wave vectors. Distances are those of its static structure, with no thermal expansion.

#### Near contacts

Each row is a set of contacts that symmetry makes equal, in the first shell of its two elements. Two elements are listed if their shortest distance is within 1.25 times the larger of their nearest-neighbour distances. A shell ends at the widest gap in their distances that begins within 1.35 times the shortest. σ² is in Å². The last column is the share of the two atoms' separate motion at 300 K that their moving together removes.

| Pair | Length (Å) | In the primitive cell | σ² at 20 K | σ² at 100 K | σ² at 200 K | σ² at 300 K | σ² at 450 K | σ² at 600 K | Correlation |
| --- | --- | --- | --- | --- | --- | --- | --- | --- | --- |
| Cl–Cl | 3.373 | 1 | 0.0053 | 0.0067 | 0.0105 | 0.0149 | 0.0218 | 0.0287 | 48% |
| Cl–Cl | 3.390 | 1 | 0.0053 | 0.0069 | 0.0109 | 0.0155 | 0.0226 | 0.0298 | 47% |
| Cl–Cl | 3.439 | 2 | 0.0055 | 0.0073 | 0.0116 | 0.0165 | 0.0242 | 0.0319 | 45% |
| Cl–Cl | 3.449 | 2 | 0.0055 | 0.0073 | 0.0116 | 0.0165 | 0.0242 | 0.0319 | 44% |
| Cl–Cl | 3.467 | 2 | 0.0055 | 0.0073 | 0.0117 | 0.0166 | 0.0243 | 0.0321 | 43% |
| Cl–Cl | 3.495 | 2 | 0.0057 | 0.0077 | 0.0124 | 0.0177 | 0.0260 | 0.0343 | 44% |
| Cl–Cl | 3.612 | 1 | 0.0058 | 0.0082 | 0.0134 | 0.0191 | 0.0281 | 0.0371 | 35% |
| Cl–Cl | 3.684 | 1 | 0.0061 | 0.0088 | 0.0146 | 0.0210 | 0.0308 | 0.0408 | 32% |
| Br–Cl | 3.494 | 2 | 0.0046 | 0.0064 | 0.0106 | 0.0152 | 0.0223 | 0.0296 | 49% |
| Br–Cl | 3.536 | 2 | 0.0048 | 0.0070 | 0.0118 | 0.0170 | 0.0251 | 0.0332 | 49% |
| Br–Cl | 3.543 | 2 | 0.0047 | 0.0068 | 0.0114 | 0.0165 | 0.0243 | 0.0321 | 47% |
| Br–Cl | 3.544 | 2 | 0.0047 | 0.0069 | 0.0115 | 0.0166 | 0.0244 | 0.0324 | 47% |
| Br–Cl | 3.555 | 2 | 0.0047 | 0.0069 | 0.0116 | 0.0168 | 0.0247 | 0.0327 | 45% |
| Br–Cl | 3.556 | 2 | 0.0048 | 0.0070 | 0.0118 | 0.0170 | 0.0250 | 0.0331 | 43% |
| Br–Cl | 3.577 | 2 | 0.0048 | 0.0071 | 0.0119 | 0.0172 | 0.0253 | 0.0335 | 43% |
| Br–Cl | 3.582 | 2 | 0.0050 | 0.0074 | 0.0125 | 0.0181 | 0.0267 | 0.0354 | 45% |
| Br–Cl | 3.585 | 2 | 0.0048 | 0.0070 | 0.0119 | 0.0172 | 0.0253 | 0.0335 | 44% |
| Br–Cl | 3.588 | 2 | 0.0049 | 0.0073 | 0.0125 | 0.0180 | 0.0266 | 0.0352 | 45% |
| Br–Cl | 3.588 | 2 | 0.0048 | 0.0071 | 0.0120 | 0.0173 | 0.0256 | 0.0339 | 44% |
| Br–Cl | 3.594 | 2 | 0.0048 | 0.0071 | 0.0120 | 0.0174 | 0.0257 | 0.0340 | 40% |
| Br–Cl | 3.597 | 2 | 0.0048 | 0.0071 | 0.0119 | 0.0172 | 0.0254 | 0.0337 | 40% |
| Br–Cl | 3.604 | 2 | 0.0048 | 0.0070 | 0.0118 | 0.0170 | 0.0251 | 0.0333 | 40% |
| Br–Cl | 3.613 | 2 | 0.0048 | 0.0071 | 0.0120 | 0.0174 | 0.0257 | 0.0340 | 43% |
| Br–Cl | 3.634 | 2 | 0.0050 | 0.0075 | 0.0127 | 0.0184 | 0.0272 | 0.0361 | 40% |
| Br–Cl | 3.643 | 2 | 0.0050 | 0.0074 | 0.0126 | 0.0183 | 0.0270 | 0.0358 | 39% |
| Br–Cl | 3.645 | 2 | 0.0051 | 0.0079 | 0.0135 | 0.0196 | 0.0289 | 0.0384 | 44% |
| Br–Cl | 3.646 | 2 | 0.0049 | 0.0075 | 0.0127 | 0.0185 | 0.0272 | 0.0361 | 38% |
| Br–Cl | 3.654 | 2 | 0.0050 | 0.0076 | 0.0130 | 0.0189 | 0.0279 | 0.0370 | 37% |
| Br–Cl | 3.655 | 2 | 0.0049 | 0.0075 | 0.0127 | 0.0184 | 0.0271 | 0.0360 | 39% |
| Br–Cl | 3.661 | 2 | 0.0050 | 0.0076 | 0.0129 | 0.0187 | 0.0277 | 0.0367 | 41% |
| Br–Cl | 3.664 | 2 | 0.0050 | 0.0075 | 0.0128 | 0.0185 | 0.0273 | 0.0362 | 38% |
| Br–Cl | 3.667 | 2 | 0.0050 | 0.0075 | 0.0127 | 0.0185 | 0.0272 | 0.0361 | 41% |
| Br–Cl | 3.670 | 2 | 0.0050 | 0.0076 | 0.0129 | 0.0187 | 0.0277 | 0.0367 | 38% |
| Br–Cl | 3.670 | 2 | 0.0050 | 0.0075 | 0.0128 | 0.0186 | 0.0274 | 0.0363 | 40% |
| Br–Cl | 3.672 | 2 | 0.0050 | 0.0077 | 0.0133 | 0.0193 | 0.0284 | 0.0377 | 37% |
| Br–Cl | 3.676 | 2 | 0.0051 | 0.0078 | 0.0134 | 0.0195 | 0.0288 | 0.0381 | 40% |
| Br–Cl | 3.677 | 2 | 0.0050 | 0.0078 | 0.0134 | 0.0194 | 0.0287 | 0.0380 | 40% |
| Br–Cl | 3.706 | 2 | 0.0052 | 0.0081 | 0.0139 | 0.0202 | 0.0298 | 0.0395 | 37% |
| Br–Cl | 3.736 | 2 | 0.0051 | 0.0080 | 0.0138 | 0.0201 | 0.0296 | 0.0393 | 35% |
| Br–Cl | 3.739 | 2 | 0.0051 | 0.0080 | 0.0138 | 0.0200 | 0.0295 | 0.0392 | 34% |
| Br–Cl | 3.820 | 2 | 0.0053 | 0.0084 | 0.0145 | 0.0211 | 0.0312 | 0.0414 | 33% |
| Br–Cl | 3.839 | 2 | 0.0054 | 0.0086 | 0.0149 | 0.0217 | 0.0321 | 0.0426 | 32% |
| Br–Cl | 3.930 | 2 | 0.0053 | 0.0085 | 0.0147 | 0.0214 | 0.0316 | 0.0419 | 30% |
| Br–Cl | 3.932 | 2 | 0.0055 | 0.0090 | 0.0157 | 0.0229 | 0.0339 | 0.0450 | 30% |
| Sr–Cl | 2.929 | 2 | 0.0039 | 0.0048 | 0.0075 | 0.0107 | 0.0156 | 0.0206 | 64% |
| Sr–Cl | 2.931 | 2 | 0.0039 | 0.0049 | 0.0077 | 0.0109 | 0.0158 | 0.0209 | 61% |
| Sr–Cl | 2.934 | 2 | 0.0039 | 0.0049 | 0.0078 | 0.0110 | 0.0161 | 0.0212 | 63% |
| Sr–Cl | 2.935 | 2 | 0.0039 | 0.0049 | 0.0077 | 0.0109 | 0.0160 | 0.0211 | 60% |
| Sr–Cl | 2.939 | 2 | 0.0040 | 0.0051 | 0.0080 | 0.0114 | 0.0166 | 0.0220 | 59% |
| Sr–Cl | 2.945 | 2 | 0.0039 | 0.0049 | 0.0077 | 0.0109 | 0.0159 | 0.0210 | 62% |
| Sr–Cl | 2.947 | 2 | 0.0040 | 0.0052 | 0.0083 | 0.0118 | 0.0172 | 0.0227 | 60% |
| Sr–Cl | 2.950 | 2 | 0.0040 | 0.0052 | 0.0083 | 0.0119 | 0.0174 | 0.0230 | 61% |
| Sr–Cl | 2.950 | 2 | 0.0041 | 0.0052 | 0.0083 | 0.0118 | 0.0172 | 0.0227 | 61% |
| Sr–Cl | 2.957 | 2 | 0.0040 | 0.0051 | 0.0080 | 0.0114 | 0.0167 | 0.0220 | 60% |
| Sr–Cl | 2.977 | 2 | 0.0041 | 0.0054 | 0.0086 | 0.0123 | 0.0180 | 0.0238 | 59% |
| Sr–Cl | 2.982 | 2 | 0.0041 | 0.0054 | 0.0087 | 0.0124 | 0.0182 | 0.0241 | 57% |
| Sr–Cl | 2.995 | 2 | 0.0043 | 0.0058 | 0.0094 | 0.0135 | 0.0197 | 0.0261 | 54% |
| Sr–Cl | 2.998 | 2 | 0.0045 | 0.0060 | 0.0099 | 0.0142 | 0.0209 | 0.0277 | 55% |
| Sr–Cl | 2.998 | 2 | 0.0044 | 0.0059 | 0.0096 | 0.0138 | 0.0202 | 0.0267 | 54% |
| Sr–Cl | 3.029 | 2 | 0.0046 | 0.0064 | 0.0107 | 0.0154 | 0.0227 | 0.0300 | 49% |
| Ba–Cl | 3.066 | 2 | 0.0035 | 0.0045 | 0.0071 | 0.0100 | 0.0146 | 0.0193 | 62% |
| Ba–Cl | 3.079 | 2 | 0.0035 | 0.0045 | 0.0071 | 0.0100 | 0.0147 | 0.0193 | 60% |
| Ba–Cl | 3.079 | 2 | 0.0036 | 0.0047 | 0.0074 | 0.0105 | 0.0154 | 0.0204 | 58% |
| Ba–Cl | 3.080 | 2 | 0.0036 | 0.0046 | 0.0073 | 0.0104 | 0.0152 | 0.0201 | 59% |
| Ba–Cl | 3.085 | 2 | 0.0036 | 0.0047 | 0.0075 | 0.0107 | 0.0157 | 0.0207 | 57% |
| Ba–Cl | 3.086 | 2 | 0.0036 | 0.0047 | 0.0075 | 0.0107 | 0.0157 | 0.0208 | 60% |
| Ba–Cl | 3.086 | 2 | 0.0035 | 0.0046 | 0.0072 | 0.0103 | 0.0151 | 0.0199 | 60% |
| Ba–Cl | 3.092 | 2 | 0.0037 | 0.0048 | 0.0078 | 0.0111 | 0.0163 | 0.0215 | 59% |
| Br–Br | 3.793 | 1 | 0.0043 | 0.0075 | 0.0135 | 0.0198 | 0.0295 | 0.0392 | 36% |
| Br–Br | 3.812 | 2 | 0.0045 | 0.0079 | 0.0143 | 0.0210 | 0.0312 | 0.0415 | 41% |
| Br–Br | 3.847 | 1 | 0.0047 | 0.0084 | 0.0154 | 0.0227 | 0.0338 | 0.0449 | 42% |
| Br–Br | 3.856 | 2 | 0.0045 | 0.0081 | 0.0147 | 0.0216 | 0.0321 | 0.0426 | 35% |
| Br–Br | 3.882 | 1 | 0.0045 | 0.0079 | 0.0144 | 0.0212 | 0.0315 | 0.0419 | 35% |
| Br–Br | 3.946 | 2 | 0.0047 | 0.0086 | 0.0157 | 0.0231 | 0.0344 | 0.0458 | 32% |
| Br–Br | 4.044 | 1 | 0.0048 | 0.0091 | 0.0167 | 0.0246 | 0.0367 | 0.0488 | 27% |
| Br–Br | 4.047 | 2 | 0.0047 | 0.0086 | 0.0157 | 0.0232 | 0.0345 | 0.0459 | 30% |
| Br–Br | 4.158 | 2 | 0.0049 | 0.0092 | 0.0170 | 0.0251 | 0.0374 | 0.0497 | 21% |
| Br–Br | 4.189 | 2 | 0.0048 | 0.0091 | 0.0167 | 0.0246 | 0.0366 | 0.0486 | 21% |
| Br–Br | 4.216 | 2 | 0.0049 | 0.0092 | 0.0170 | 0.0251 | 0.0374 | 0.0497 | 22% |
| Br–Br | 4.227 | 2 | 0.0050 | 0.0097 | 0.0180 | 0.0266 | 0.0397 | 0.0528 | 19% |
| Br–Br | 4.243 | 2 | 0.0047 | 0.0087 | 0.0159 | 0.0234 | 0.0348 | 0.0463 | 22% |
| Br–Br | 4.258 | 2 | 0.0050 | 0.0096 | 0.0178 | 0.0263 | 0.0391 | 0.0520 | 19% |
| Br–Br | 4.510 | 2 | 0.0054 | 0.0112 | 0.0210 | 0.0310 | 0.0463 | 0.0616 | 17% |
| Br–Br | 4.613 | 2 | 0.0051 | 0.0101 | 0.0187 | 0.0276 | 0.0411 | 0.0547 | 18% |
| Br–Br | 4.615 | 2 | 0.0052 | 0.0103 | 0.0191 | 0.0282 | 0.0420 | 0.0558 | 18% |
| Br–Br | 4.666 | 2 | 0.0055 | 0.0115 | 0.0214 | 0.0317 | 0.0473 | 0.0630 | 11% |
| Br–Br | 4.685 | 2 | 0.0054 | 0.0114 | 0.0212 | 0.0314 | 0.0469 | 0.0624 | 13% |
| Br–Br | 4.700 | 2 | 0.0053 | 0.0109 | 0.0204 | 0.0302 | 0.0450 | 0.0599 | 15% |
| Sr–Br | 3.216 | 2 | 0.0041 | 0.0071 | 0.0129 | 0.0190 | 0.0282 | 0.0375 | 43% |
| Sr–Br | 3.228 | 2 | 0.0042 | 0.0075 | 0.0137 | 0.0201 | 0.0299 | 0.0398 | 40% |
| Sr–Br | 3.239 | 2 | 0.0044 | 0.0081 | 0.0149 | 0.0219 | 0.0326 | 0.0433 | 36% |
| Sr–Br | 3.259 | 2 | 0.0046 | 0.0087 | 0.0160 | 0.0235 | 0.0350 | 0.0466 | 32% |
| Sr–Br | 3.263 | 2 | 0.0045 | 0.0085 | 0.0155 | 0.0229 | 0.0341 | 0.0453 | 34% |
| Sr–Br | 3.275 | 2 | 0.0044 | 0.0081 | 0.0149 | 0.0219 | 0.0326 | 0.0434 | 33% |
| Sr–Br | 3.277 | 2 | 0.0046 | 0.0087 | 0.0160 | 0.0236 | 0.0351 | 0.0467 | 29% |
| Sr–Br | 3.284 | 2 | 0.0044 | 0.0080 | 0.0146 | 0.0215 | 0.0319 | 0.0425 | 31% |
| Sr–Br | 3.299 | 2 | 0.0044 | 0.0082 | 0.0151 | 0.0222 | 0.0331 | 0.0440 | 28% |
| Sr–Br | 3.300 | 2 | 0.0044 | 0.0083 | 0.0151 | 0.0223 | 0.0331 | 0.0441 | 27% |
| Sr–Br | 3.309 | 2 | 0.0048 | 0.0093 | 0.0173 | 0.0255 | 0.0380 | 0.0506 | 25% |
| Sr–Br | 3.316 | 2 | 0.0046 | 0.0086 | 0.0158 | 0.0233 | 0.0346 | 0.0460 | 24% |
| Sr–Br | 3.344 | 2 | 0.0047 | 0.0091 | 0.0169 | 0.0250 | 0.0372 | 0.0494 | 23% |
| Sr–Br | 3.345 | 2 | 0.0047 | 0.0091 | 0.0168 | 0.0248 | 0.0369 | 0.0490 | 20% |
| Sr–Br | 3.391 | 2 | 0.0050 | 0.0102 | 0.0190 | 0.0281 | 0.0418 | 0.0556 | 18% |
| Sr–Br | 3.396 | 2 | 0.0051 | 0.0104 | 0.0194 | 0.0287 | 0.0428 | 0.0569 | 14% |
| Sr–Br | 3.439 | 2 | 0.0055 | 0.0121 | 0.0228 | 0.0338 | 0.0504 | 0.0671 | 11% |
| Sr–Br | 3.452 | 2 | 0.0055 | 0.0118 | 0.0222 | 0.0330 | 0.0492 | 0.0654 | 7% |
| Sr–Br | 3.495 | 2 | 0.0059 | 0.0134 | 0.0254 | 0.0377 | 0.0563 | 0.0750 | 0% |
| Sr–Br | 3.498 | 2 | 0.0058 | 0.0133 | 0.0251 | 0.0373 | 0.0557 | 0.0742 | 3% |
| Ba–Br | 3.315 | 2 | 0.0032 | 0.0054 | 0.0097 | 0.0142 | 0.0210 | 0.0279 | 49% |
| Ba–Br | 3.317 | 2 | 0.0032 | 0.0054 | 0.0097 | 0.0143 | 0.0212 | 0.0281 | 49% |
| Ba–Br | 3.328 | 2 | 0.0033 | 0.0056 | 0.0100 | 0.0147 | 0.0218 | 0.0290 | 46% |
| Ba–Br | 3.340 | 2 | 0.0034 | 0.0058 | 0.0105 | 0.0154 | 0.0228 | 0.0303 | 44% |
| Ba–Br | 3.343 | 2 | 0.0035 | 0.0060 | 0.0110 | 0.0161 | 0.0239 | 0.0318 | 44% |
| Ba–Br | 3.343 | 2 | 0.0035 | 0.0060 | 0.0109 | 0.0159 | 0.0237 | 0.0315 | 43% |
| Ba–Br | 3.403 | 2 | 0.0036 | 0.0066 | 0.0120 | 0.0177 | 0.0264 | 0.0351 | 39% |
| Ba–Br | 3.408 | 2 | 0.0037 | 0.0067 | 0.0123 | 0.0181 | 0.0270 | 0.0359 | 35% |
| Ba–Br | 3.432 | 2 | 0.0038 | 0.0071 | 0.0131 | 0.0193 | 0.0287 | 0.0382 | 31% |
| Ba–Br | 3.442 | 2 | 0.0038 | 0.0073 | 0.0134 | 0.0197 | 0.0294 | 0.0391 | 34% |

Where a shell is narrow, a measurement sees its thermal σ² and the static variance of its lengths added together. By kind, and split at any gap of over 0.2 Å, these are:

| Pair | Contacts in the primitive cell | Mean length (Å) | Static variance (Å²) | Thermal σ² at 20 K (Å²) | At 300 K | Range of lengths (Å) | Range of σ² at 300 K |
| --- | --- | --- | --- | --- | --- | --- | --- |
| Cl–Cl | 12 | 3.480 | 0.0071 | 0.0056 | 0.0171 | 3.373 to 3.684 | 0.0149 to 0.0210 |
| Br–Cl | 72 | 3.653 | 0.0098 | 0.0050 | 0.0185 | 3.494 to 3.932 | 0.0152 to 0.0229 |
| Sr–Cl | 32 | 2.962 | 0.0009 | 0.0041 | 0.0121 | 2.929 to 3.029 | 0.0107 to 0.0154 |
| Ba–Cl | 16 | 3.082 | 0.0001 | 0.0036 | 0.0105 | 3.066 to 3.092 | 0.0100 to 0.0111 |
| Br–Br from 3.79 Å | 24 | 4.061 | 0.0285 | 0.0047 | 0.0237 | 3.793 to 4.258 | 0.0198 to 0.0266 |
| Br–Br from 4.51 Å | 12 | 4.631 | 0.0040 | 0.0053 | 0.0300 | 4.510 to 4.700 | 0.0276 to 0.0317 |
| Sr–Br | 40 | 3.331 | 0.0071 | 0.0048 | 0.0258 | 3.216 to 3.498 | 0.0190 to 0.0377 |
| Ba–Br | 20 | 3.367 | 0.0021 | 0.0035 | 0.0165 | 3.315 to 3.442 | 0.0142 to 0.0197 |

#### Pair distribution

Every pair within 13.5 Å adds a Gaussian of variance σ² at its distance. With ρᵢⱼ(r) the pairs of two elements per Å and per atom, each counted from both of its atoms, ρ the atoms per Å³ and w an element's weight, G(r) = Σ wᵢ·wⱼ·ρᵢⱼ(r)/(⟨w⟩²·r) − 4πr·ρ. Here ρ = 1/27.971. For X-rays w is taken as the atomic number, and for neutrons it is the natural element's scattering length in pymatgen's table. At 300 K, in 1/Å²:

| r (Å) | X-rays | neutrons |
| --- | --- | --- |
| 1.20 | −0.54 | −0.54 |
| 1.30 | −0.58 | −0.58 |
| 1.40 | −0.63 | −0.63 |
| 1.50 | −0.67 | −0.67 |
| 1.60 | −0.72 | −0.72 |
| 1.70 | −0.76 | −0.76 |
| 1.80 | −0.81 | −0.81 |
| 1.90 | −0.85 | −0.85 |
| 2.00 | −0.90 | −0.90 |
| 2.10 | −0.94 | −0.94 |
| 2.20 | −0.99 | −0.99 |
| 2.30 | −1.03 | −1.03 |
| 2.40 | −1.08 | −1.08 |
| 2.50 | −1.12 | −1.12 |
| 2.60 | −1.16 | −1.15 |
| 2.70 | −1.12 | −1.04 |
| 2.80 | −0.70 | −0.27 |
| 2.90 | 0.22 | 1.18 |
| 3.00 | 1.07 | 1.89 |
| 3.10 | 1.46 | 1.36 |
| 3.20 | 1.89 | 0.86 |
| 3.30 | 2.57 | 1.18 |
| 3.40 | 2.56 | 1.89 |
| 3.50 | 1.85 | 2.47 |
| 3.60 | 1.10 | 2.51 |
| 3.70 | 0.38 | 1.67 |
| 3.80 | −0.29 | 0.42 |
| 3.90 | −0.76 | −0.53 |
| 4.00 | −1.03 | −1.04 |
| 4.10 | −1.15 | −1.29 |
| 4.20 | −1.22 | −1.40 |
| 4.30 | −1.21 | −1.40 |
| 4.40 | −0.86 | −1.18 |
| 4.50 | −0.05 | −0.72 |
| 4.60 | 0.59 | −0.35 |
| 4.70 | 0.42 | −0.41 |
| 4.80 | −0.13 | −0.71 |
| 4.90 | −0.33 | −0.90 |
| 5.00 | −0.20 | −0.82 |
| 5.10 | 0.05 | −0.50 |
| 5.20 | 0.23 | −0.04 |
| 5.30 | 0.20 | 0.38 |
| 5.40 | 0.12 | 0.69 |
| 5.50 | 0.17 | 0.91 |
| 5.60 | 0.20 | 0.92 |
| 5.70 | 0.01 | 0.67 |
| 5.80 | −0.33 | 0.33 |
| 5.90 | −0.49 | 0.09 |
| 6.00 | −0.40 | −0.05 |
| 6.10 | −0.27 | −0.16 |
| 6.20 | −0.21 | −0.29 |
| 6.30 | −0.01 | −0.31 |
| 6.40 | 0.48 | −0.18 |
| 6.50 | 0.97 | −0.04 |
| 6.60 | 0.96 | −0.08 |
| 6.70 | 0.44 | −0.23 |
| 6.80 | −0.10 | −0.20 |
| 6.90 | −0.29 | 0.08 |
| 7.00 | −0.17 | 0.45 |
| 7.10 | 0.10 | 0.81 |
| 7.20 | 0.40 | 1.13 |
| 7.30 | 0.50 | 1.27 |
| 7.40 | 0.22 | 0.99 |
| 7.50 | −0.29 | 0.35 |
| 7.60 | −0.54 | −0.18 |
| 7.70 | −0.33 | −0.31 |
| 7.80 | −0.03 | −0.21 |
| 7.90 | −0.04 | −0.29 |
| 8.00 | −0.28 | −0.63 |

#### Kinetic energies and isotopes

An atom's kinetic energy K is half of its share of every mode's energy, and its mean force constant is its mass times its mean square angular frequency. K exceeds the classical 3kT/2 by an amount that, when hot, goes as the force constant over the mass, so among one element's sites the stiffest draws the heavy isotopes most. Modes too soft to count elsewhere are given their classical energy here. For a nominal isotope one unit heavier than the element's mean mass m, whether or not it has one, ln β = (K/kT − 3/2)/(m + 1), to first order in the mass. For the first site below at 300 K that is (40.955/25.852 − 1.5)/(35.45 + 1) = 2.31×10⁻³. Between two phases at equilibrium the difference of their 1000 ln β is the vibrational part of the fractionation, per thousand. In the heaviest elements the nucleus's size matters more.

| Element | Atoms | Nearest neighbour (Å) | K at 20 K (meV) | K at 300 K | K at 600 K | Force constant (N/m) | 1000 ln β at 300 K | At 600 K |
| --- | --- | --- | --- | --- | --- | --- | --- | --- |
| Cl | 2 | 2.945 | 15.553 | 40.955 | 78.655 | 62 | 2.31 | 0.58 |
| Cl | 2 | 2.929 | 16.020 | 41.092 | 78.725 | 66 | 2.46 | 0.62 |
| Cl | 2 | 2.947 | 15.691 | 41.001 | 78.678 | 63 | 2.36 | 0.60 |
| Cl | 2 | 2.939 | 15.965 | 41.063 | 78.710 | 65 | 2.43 | 0.61 |
| Cl | 2 | 2.950 | 15.574 | 40.954 | 78.654 | 62 | 2.31 | 0.58 |
| Cl | 2 | 2.934 | 15.960 | 41.073 | 78.715 | 65 | 2.44 | 0.62 |
| Br | 2 | 3.275 | 8.487 | 39.435 | 77.886 | 42 | 0.31 | 0.08 |
| Br | 2 | 3.259 | 8.543 | 39.456 | 77.896 | 43 | 0.32 | 0.08 |
| Br | 2 | 3.239 | 8.566 | 39.462 | 77.900 | 44 | 0.33 | 0.08 |
| Br | 2 | 3.228 | 8.379 | 39.428 | 77.882 | 41 | 0.31 | 0.08 |
| Br | 2 | 3.216 | 8.455 | 39.438 | 77.887 | 42 | 0.32 | 0.08 |
| Br | 2 | 3.317 | 8.658 | 39.470 | 77.903 | 44 | 0.33 | 0.08 |
| Sr | 2 | 2.929 | 9.507 | 39.665 | 78.002 | 62 | 0.39 | 0.10 |
| Sr | 2 | 2.934 | 9.478 | 39.665 | 78.002 | 62 | 0.39 | 0.10 |
| Sr | 2 | 2.939 | 9.462 | 39.655 | 77.997 | 61 | 0.38 | 0.10 |
| Sr | 2 | 2.931 | 9.463 | 39.657 | 77.998 | 62 | 0.38 | 0.10 |
| Ba | 2 | 3.066 | 8.665 | 39.523 | 77.931 | 82 | 0.21 | 0.05 |
| Ba | 2 | 3.079 | 8.609 | 39.510 | 77.924 | 80 | 0.20 | 0.05 |

### Limits

As a test, six supercells were drawn from the harmonic phonons' own distribution of displacements, with zero-point motion. This is the rms force that the harmonic constants miss in them, as a share of the whole, at the first of 100, 300 and 600 K where it passes 40%. A large share need not shift an element's mean frequency much.

| T (K) | All atoms of ordering F1-22 | Cl | Br | Sr | Ba |
| --- | --- | --- | --- | --- | --- |
| 600 | 43% | 38% | 43% | 46% | 43% |

| T (K) | All atoms of ordering F1-1 | Cl | Br | Sr | Ba |
| --- | --- | --- | --- | --- | --- |
| 600 | 42% | 39% | 43% | 47% | 36% |

The motion is harmonic, so the peaks are symmetric. These values have no error bar of their own. In ordering F1-22 43% of the rms force at 600 K isn't harmonic, so its values at that temperature and above are rough. In ordering F1-1 42% of the rms force at 600 K isn't harmonic, so its values at that temperature and above are rough. No separate long-range electric term is added to the phonons, so the splitting of longitudinal from transverse optical modes is missing at Γ and rough near it. A shell ends at the widest gap in its distances that begins within 1.35 times the shortest. For loose contacts a small change of structure can move that end far, so their counts and means can't be compared between polymorphs. The Cl–Cl contacts stop at 3.630 Å, and the next is at 4.472 Å. The Br–Cl contacts stop at 3.911 Å, and the next is at 5.250 Å. The Br–Br contacts stop at 4.746 Å, and the next is at 6.110 Å.

## Optical properties of BaSr2Br3Cl3 in polymorph F1

Values are for ordering F1-22 (P1) alone. It stands for 92% of this polymorph's weight at 300 K, which includes any orderings that have no DFT of their own.

#### Set-up

The cell has 36 atoms, and these vectors in Å, which fix the axes x, y and z and all fractional coordinates: a₁ = (9.1978, 0.0018, -0.0125); a₂ = (-2.2979, 10.0700, 0.0122); a₃ = (-2.1603, -4.8265, 11.0283). The ground state is that of r²SCAN+rVV10 in VASP, at 600 eV on a 3×3×2 mesh, with 288 valence electrons.

```
       N       E                     dE             d eps       ncg     rms          rms(c)
DAV:   1    -0.590026277689E+03   -0.59003E+03   -0.77199E+00  3600   0.886E+00    0.197E+01
DAV:   2    -0.590076797638E+03   -0.50520E-01   -0.57217E-01  6315   0.376E+00    0.114E+01
DAV:   3    -0.590065432706E+03    0.11365E-01   -0.14699E-01  4995   0.969E-01    0.949E-01
DAV:   4    -0.590065276740E+03    0.15597E-03   -0.27429E-02  4725   0.489E-01    0.744E-01
DAV:   5    -0.590065255783E+03    0.20957E-04   -0.28724E-03  5790   0.175E-01    0.290E-01
DAV:   6    -0.590065261615E+03   -0.58319E-05   -0.30044E-04  4920   0.447E-02    0.966E-02
DAV:   7    -0.590065238041E+03    0.23574E-04   -0.21158E-04  5190   0.372E-02    0.134E-02
DAV:   8    -0.590065237090E+03    0.95089E-06   -0.17855E-05  3375   0.160E-02
   1 F= -.59006524E+03 E0= -.59006524E+03  d E =-.131753E-24
```

Its density was then held while many empty bands were found on other meshes. ε₂ is the sum of the squared dipoles of all the vertical transitions at each energy, integrated by tetrahedra, and ε₁ follows from it by the Kramers–Kronig relation. This treats electrons and holes as independent, so it has no excitons, no local fields and no transitions that need a phonon. These are the optical run's main settings.

```
ENCUT = 600
NBANDS = 430
ISMEAR = -5
SIGMA = 0.03
METAGGA = R2SCAN
LUSE_VDW = True
BPARAM = 11.95
CPARAM = 0.0093
ICHARG = 11
LOPTICS = True
OMEGAMAX = 120
NEDOS = 12001
CSHIFT = 1e-06
```

#### Convergence

On the 3×2×2 mesh VASP's real part begins with the static tensor:

```
  frequency dependent      REAL DIELECTRIC FUNCTION (independent particle, no local field effects) density-density
     E(ev)        X           Y           Z          XY          YZ          ZX
    0.000000    3.539440    3.533056    3.547639   -0.004435   -0.008961    0.010271
```

On the 3×3×3 mesh VASP's real part begins with the static tensor:

```
  frequency dependent      REAL DIELECTRIC FUNCTION (independent particle, no local field effects) density-density
     E(ev)        X           Y           Z          XY          YZ          ZX
    0.000000    3.545798    3.539912    3.554525   -0.004377   -0.007840    0.009705
```

| Mesh | Distinct points | Bands | Complete to (eV) | Least direct gap (eV) | ε₁(0) along x | Along y | Along z | Mean |
| --- | --- | --- | --- | --- | --- | --- | --- | --- |
| 3×2×2 | 8 | 450 | 22.63 | 5.044 | 3.539 | 3.533 | 3.548 | 3.540 |
| 3×3×3 | 14 | 480 | 24.12 | 5.044 | 3.546 | 3.540 | 3.554 | 3.547 |

A run is complete up to its top band's lowest level, measured from the valence top. VASP rounds the number of bands up to suit its processors, so two meshes can have unlike numbers. The finer mesh is the one used from here on. As a check, the static limit was also summed directly from the dipoles at the mesh's points, as ε = 1 + (8π e²/V) Σ w r²/ΔE, where r² is the squared dipole as a mean over x, y and z, with e² = 14.400 eV Å, V = 1021.65 Å³ and w each point's weight with its spins. That gives 3.544, against 3.547 from VASP. Up to 20 eV, where both runs are complete, this sum is 3.372 on the coarser mesh and 3.371 on the finer. The table shows how this sum and the oscillator strengths build up with the transitions' energy.

| Up to (eV) | ε₁(0) so far | Electrons' worth of strength |
| --- | --- | --- |
| 6 | 1.017 | 0.42 |
| 7 | 1.297 | 9.67 |
| 8 | 1.892 | 34.37 |
| 9 | 2.304 | 56.21 |
| 10 | 2.514 | 70.13 |
| 11 | 2.690 | 84.51 |
| 12 | 2.827 | 97.85 |
| 13 | 2.950 | 112.18 |
| 14 | 3.063 | 127.34 |
| 16 | 3.187 | 147.73 |
| 18 | 3.296 | 171.43 |
| 20 | 3.371 | 190.98 |
| 22 | 3.409 | 203.47 |
| 24 | 3.488 | 234.77 |
| 26 | 3.518 | 248.26 |
| 28 | 3.528 | 253.55 |
| 30 | 3.534 | 257.10 |
| all | 3.544 | 265.22 |

A complete set of bands would give about the cell's 288 electrons, so 23 are missing, all in transitions above 24.12 eV. One electron's strength at the energy ΔE adds (4π e² ħ²/mV)/ΔE² = 1.35 eV²/ΔE² to the static permittivity. So the permittivity here is too low, by at most 23 × 1.35/24.12² = 0.05, and by less as far as those transitions lie higher.

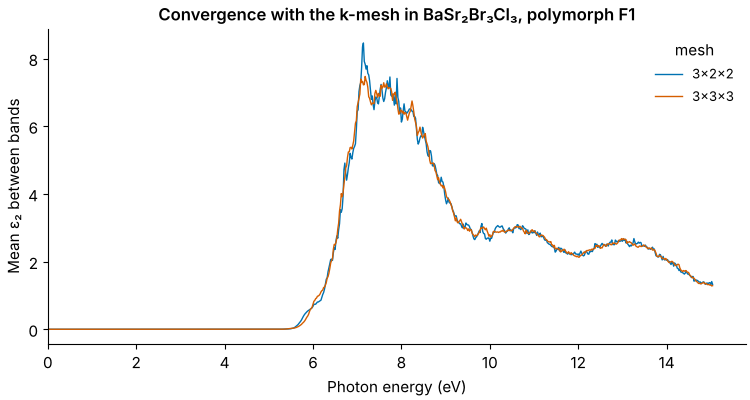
The mean ε₂ of transitions between bands on each k-mesh, as calculated, with no shift and no further smoothing.

#### The gap

The band edges were sought on the finer mesh and in a further run at the held density, at Γ and at the band edges' own points. These are VASP's levels in eV round the gap, where the edges and the least direct gap lie.

```
 k-point     1 :       0.0000    0.0000    0.0000
  band No.  band energies     occupation
    143       1.4054      2.00000
    144       1.5174      2.00000
    145       6.5615      0.00000
    146       7.0688      0.00000
```

So r²SCAN+rVV10 has the valence top at Γ and the conduction bottom at Γ, and its gap is 6.5615 − 1.5174 = 5.044 eV. The least direct gap is 5.044 eV, at Γ.

A semilocal functional tends to make gaps too narrow, so the levels were calculated again in the hybrid HSE06. A gap needs fewer k-points than a spectrum does. It was run at 500 eV on a 2×2×2 mesh, with the band edges' own points added at no weight where the mesh lacks them. r²SCAN was run first with the same settings and no rVV10, to give the starting orbitals and a gap to compare with.

```
 k-point     1 :       0.0000    0.0000    0.0000
  band No.  band energies     occupation
    143       1.4151      2.00000
    144       1.5279      2.00000
    145       6.6286      0.00000
    146       7.1503      0.00000
```

Its gap is 6.6286 − 1.5279 = 5.101 eV, and its least direct gap among these few points 5.101 eV. The hybrid then took these settings and cycles.

```
ENCUT = 500
NBANDS = 195
GGA = PE
LHFCALC = True
HFSCREEN = 0.20787
PRECFOCK = Fast
```

```
       N       E                     dE             d eps       ncg     rms          rms(c)
DAV:   1    -0.219373485551E+03   -0.21937E+03   -0.53992E+00  3585   0.747E+00    0.545E+00
DAV:   2    -0.219421716050E+03   -0.48230E-01   -0.32454E-01  5040   0.215E+00    0.111E+01
DAV:   3    -0.219422345754E+03   -0.62970E-03   -0.13499E-02  5505   0.480E-01    0.983E+00
DAV:   4    -0.219421785178E+03    0.56058E-03   -0.34438E-03  3690   0.151E-01    0.751E+00
DAV:   5    -0.219421993174E+03   -0.20800E-03   -0.14395E-03  2970   0.126E-01    0.567E+00
DAV:   6    -0.219422262628E+03   -0.26945E-03   -0.60177E-04  2610   0.159E-01    0.426E+00
DAV:   7    -0.219422480579E+03   -0.21795E-03   -0.57132E-04  2310   0.142E-01
   1 F= -.21942248E+03 E0= -.21942248E+03  d E =-.190554E-32
```

These are its levels at every point that was run.

```
 k-point     1 :       0.0000    0.0000    0.0000
  band No.  band energies     occupation
    143       0.9227      2.00000
    144       1.0451      2.00000
    145       6.8086      0.00000
    146       7.1311      0.00000
 k-point     2 :       0.5000    0.0000    0.0000
  band No.  band energies     occupation
    143       0.8808      2.00000
    144       0.8879      2.00000
    145       7.5065      0.00000
    146       7.5298      0.00000
 k-point     3 :       0.0000    0.5000    0.0000
  band No.  band energies     occupation
    143       0.7921      2.00000
    144       0.8080      2.00000
    145       7.3300      0.00000
    146       7.3575      0.00000
 k-point     4 :       0.5000    0.5000    0.0000
  band No.  band energies     occupation
    143       0.7847      2.00000
    144       0.8689      2.00000
    145       7.6050      0.00000
    146       7.6904      0.00000
 k-point     5 :       0.0000    0.0000    0.5000
  band No.  band energies     occupation
    143       0.9100      2.00000
    144       0.9523      2.00000
    145       7.2753      0.00000
    146       7.3144      0.00000
 k-point     6 :       0.5000    0.0000    0.5000
  band No.  band energies     occupation
    143       0.8964      2.00000
    144       0.9243      2.00000
    145       7.3424      0.00000
    146       7.3841      0.00000
 k-point     7 :       0.0000    0.5000    0.5000
  band No.  band energies     occupation
    143       0.8645      2.00000
    144       0.9224      2.00000
    145       7.3788      0.00000
    146       7.5759      0.00000
 k-point     8 :       0.5000    0.5000    0.5000
  band No.  band energies     occupation
    143       0.8288      2.00000
    144       0.8383      2.00000
    145       7.7019      0.00000
    146       7.7815      0.00000
```

The valence top lies at Γ and the conduction bottom at Γ, so the gap is 6.8086 − 1.0451 = 5.764 eV. Among these points the least direct gap is 5.763 eV, at Γ. At the same settings the hybrid thus changes the gap by +0.663 eV. Those settings, with no rVV10, a lower cutoff and fewer points, take the gap from r²SCAN+rVV10's 5.044 to 5.101 eV, which no error bar here covers. Against the gap of the spectrum's own bands, HSE06's lies 5.7635 − 5.0441 = 0.7194 eV higher. Moving all their empty levels up by that puts their least direct gap at 5.044 + 0.719 = 5.76 eV.

For an error bar both were run again on a 1×1×1 mesh. First r²SCAN, then HSE06:

```
 k-point     1 :       0.0000    0.0000    0.0000
  band No.  band energies     occupation
    143       1.4224      2.00000
    144       1.5335      2.00000
    145       6.6293      0.00000
    146       7.1518      0.00000
```

```
 k-point     1 :       0.0000    0.0000    0.0000
  band No.  band energies     occupation
    143       0.9195      2.00000
    144       1.0422      2.00000
    145       6.8173      0.00000
    146       7.1483      0.00000
```

Here the gaps are 6.6293 − 1.5335 = 5.096 eV and 6.8173 − 1.0422 = 5.775 eV, so the hybrid's change is +0.679 eV. HSE06's gaps on the two meshes differ by |5.7635 − 5.7751| = 0.0116 eV.

Heavy atoms' orbitals make up part of the band edges, so r²SCAN was also run with spinors and spin–orbit coupling, self-consistently on a 2×2×1 mesh with the band edges' own points added. These are the edges without the coupling, and then with it, where each level holds one electron.

```
 k-point     1 :       0.0000    0.0000    0.0000
  band No.  band energies     occupation
    143       1.4159      2.00000
    144       1.5287      2.00000
    145       6.6286      0.00000
    146       7.1506      0.00000
```

```
 k-point     1 :       0.0000    0.0000    0.0000
  band No.  band energies     occupation
    285       1.5139      1.00000
    286       1.5139      1.00000
    287       1.6340      1.00000
    288       1.6340      1.00000
    289       6.6272      0.00000
    290       6.6272      0.00000
    291       7.1497      0.00000
    292       7.1497      0.00000
```

The gap goes from 6.6286 − 1.5287 = 5.100 eV to 6.6272 − 1.6340 = 4.993 eV, a change of -0.107 eV. Added to HSE06's gap, that gives 5.66 eV. The spectrum below leaves the coupling out.

#### Which transitions are allowed

A transition's oscillator strength along an axis is f = ΔE |r|² / (ħ²/2m), with r the dipole between its two states, read from VASP's file WAVEDER. It is added up over degenerate levels, for one spin. ħ²/2m is 3.810 eV Å². Here and below, physical constants are CODATA's. V1 is the highest filled band and C1 the lowest empty one. Here a transition counts as allowed if f reaches 0.05 along some axis, as forbidden if it stays under 0.001, and as weak in between. These are the lowest at the points of the further run, among those from at most the 11 highest filled bands to at most the 7 lowest empty ones, with r²SCAN+rVV10's own energies.

At Γ:

| ΔE (eV) | From | To | r² along x, y, z (Å²) | f along x | f along y | f along z | Kind |
| --- | --- | --- | --- | --- | --- | --- | --- |
| 5.044 | V1 (Br p 81% and Cl p 17%) | C1 (Sr d 57%, Ba d 23% and Br d 10%) | 0.0000, 0.0000, 0.0000 | 0.0000 | 0.0000 | 0.0000 | forbidden |
| 5.156 | V2 (Br p 73% and Cl p 24%) | C1 (Sr d 57%, Ba d 23% and Br d 10%) | 0.0000, 0.0000, 0.0000 | 0.0000 | 0.0000 | 0.0000 | forbidden |
| 5.227 | V3 (Br p 73% and Cl p 24%) | C1 (Sr d 57%, Ba d 23% and Br d 10%) | 0.0001, 0.0003, 0.0001 | 0.0001 | 0.0004 | 0.0002 | forbidden |
| 5.260 | V4 (Br p 76% and Cl p 21%) | C1 (Sr d 57%, Ba d 23% and Br d 10%) | 0.0008, 0.0013, 0.0001 | 0.0011 | 0.0018 | 0.0001 | weak |
| 5.309 | V5 (Br p 76% and Cl p 22%) | C1 (Sr d 57%, Ba d 23% and Br d 10%) | 0.0002, 0.0001, 0.0001 | 0.0002 | 0.0001 | 0.0002 | forbidden |
| 5.335 | V6 (Br p 79% and Cl p 19%) | C1 (Sr d 57%, Ba d 23% and Br d 10%) | 0.0000, 0.0001, 0.0000 | 0.0001 | 0.0001 | 0.0000 | forbidden |
| 5.357 | V7 (Br p 68% and Cl p 29%) | C1 (Sr d 57%, Ba d 23% and Br d 10%) | 0.0001, 0.0003, 0.0000 | 0.0002 | 0.0004 | 0.0000 | forbidden |
| 5.379 | V8 (Br p 77% and Cl p 20%) | C1 (Sr d 57%, Ba d 23% and Br d 10%) | 0.0000, 0.0000, 0.0001 | 0.0001 | 0.0001 | 0.0001 | forbidden |
| 5.429 | V9 (Br p 75% and Cl p 22%) | C1 (Sr d 57%, Ba d 23% and Br d 10%) | 0.0001, 0.0013, 0.0001 | 0.0001 | 0.0018 | 0.0001 | weak |
| 5.472 | V10 (Br p 74% and Cl p 22%) | C1 (Sr d 57%, Ba d 23% and Br d 10%) | 0.0023, 0.0005, 0.0002 | 0.0033 | 0.0007 | 0.0003 | weak |
| 5.504 | V11 (Br p 71% and Cl p 26%) | C1 (Sr d 57%, Ba d 23% and Br d 10%) | 0.0062, 0.0000, 0.0012 | 0.0090 | 0.0000 | 0.0018 | weak |
| 5.551 | V1 (Br p 81% and Cl p 17%) | C2 (Sr s 37%, Br s 25% and Sr d 16%) | 0.0001, 0.7897, 0.1673 | 0.0002 | 1.1506 | 0.2438 | allowed |

The lowest transition, at Γ, goes from Br p 81% and Cl p 17% to Sr d 57%, Ba d 23% and Br d 10%. It is forbidden. The lowest allowed one at the points listed lies 0.507 eV higher, at Γ.

#### The spectrum

These are rows of VASP's imaginary part, every 0.1 eV and then every 0.5, on the 3×3×3 mesh, from just under the gap, before any shift.

```
  frequency dependent IMAGINARY DIELECTRIC FUNCTION (independent particle, no local field effects) density-density
     E(ev)      X         Y         Z        XY        YZ        ZX
    4.800000    0.000000    0.000000    0.000000    0.000000    0.000000    0.000000
    4.900000    0.000000    0.000000    0.000000    0.000000    0.000000    0.000000
    5.000000    0.000000    0.000000    0.000000    0.000000    0.000000    0.000000
    5.100000    0.000018    0.000175    0.000046   -0.000005    0.000063   -0.000010
    5.200000    0.000172    0.001388    0.000363   -0.000041    0.000501   -0.000079
    5.300000    0.000810    0.003984    0.001080   -0.000088    0.001423   -0.000218
    5.400000    0.003871    0.017494    0.004900   -0.000981    0.006809   -0.001247
    5.500000    0.015384    0.047401    0.014699    0.001740    0.015684   -0.004864
    5.600000    0.037082    0.065527    0.029222    0.005599    0.019371   -0.010111
    5.700000    0.092271    0.139723    0.086465    0.003429    0.034552   -0.017314
    5.800000    0.210581    0.274652    0.198797    0.002449    0.055141   -0.031446
    5.900000    0.390575    0.510439    0.425755   -0.034340    0.042068   -0.014333
    6.000000    0.664594    0.765088    0.806897   -0.074961    0.015998    0.071363
    6.100000    0.849620    1.042937    1.053318   -0.088835    0.044439    0.167118
    6.200000    1.103592    1.109576    1.223327   -0.097755   -0.091144    0.227166
    6.300000    1.478392    1.334153    1.285161   -0.004801    0.008306    0.004514
    6.400000    1.896310    2.306175    1.783585   -0.055157    0.158983   -0.021995
    6.500000    2.659639    2.262605    2.560410   -0.022769    0.103893   -0.417636
    6.600000    3.273406    3.937453    3.388372    0.239613    0.347663   -0.329440
    6.700000    4.376682    4.180357    4.450476    0.186657    0.159982   -0.320995
    6.800000    5.250680    5.255183    5.260735   -0.405083   -0.304441   -0.103230
    6.900000    5.066125    5.215348    6.113607   -0.223060   -0.165221    0.634983
    7.000000    6.971635    5.836414    7.316029   -0.630644   -0.748782    1.295656
    7.100000    7.008362    7.248833    7.551967   -0.204287   -0.361901    0.189354
    7.200000    7.366093    7.238318    7.266223   -0.293860   -0.385938    0.632904
    7.300000    6.628225    6.162908    7.163647    0.155943   -0.068505   -0.004410
    7.400000    7.725151    6.517059    6.941965    0.204953   -0.105963   -0.700865
    7.500000    7.559442    6.004389    6.935097    0.103821   -0.261671   -0.119340
    7.600000    8.331313    6.731460    7.387582    0.055922   -0.651797    0.301435
    7.700000    7.650101    6.365895    7.270499    0.431997   -0.679768    0.021642
    7.800000    6.974163    6.136423    6.797841    0.105206   -0.442388    0.249213
    7.900000    7.084421    6.536271    6.864981    0.206518    0.050076   -0.079257
    8.000000    6.567120    6.087938    6.509689    0.235419   -0.355043   -0.118380
    8.100000    6.529245    6.420506    6.335429    0.205631   -0.054363    0.078093
    8.200000    6.580294    6.331942    6.479541    0.160266    0.046889   -0.219441
    8.300000    6.287218    6.148829    6.118446    0.233500   -0.113145   -0.234091
    8.400000    6.310926    5.749899    5.540279    0.067825   -0.163086   -0.137198
    8.500000    5.673310    5.913480    5.491814    0.098727   -0.089379   -0.116350
    8.600000    5.202364    5.454013    5.434705   -0.022988   -0.059102   -0.053323
    8.700000    4.818592    4.871600    4.984144    0.000862   -0.120746    0.062746
    8.800000    4.678126    4.512471    4.561080   -0.015409   -0.194898    0.114391
    8.900000    4.184270    4.081992    4.330894   -0.068960   -0.172544    0.323651
    9.000000    3.552366    4.418713    4.229866   -0.064745    0.095031    0.176072
    9.100000    3.459510    4.250551    3.728611   -0.141428    0.275496    0.298109
    9.200000    2.947652    3.739845    3.330207   -0.194983    0.108506    0.199876
    9.300000    2.935791    3.424641    3.303579   -0.118155    0.198012    0.314423
    9.400000    2.709056    3.452219    3.016587   -0.056850    0.158953    0.262533
    9.500000    2.563734    3.123356    3.097758   -0.148709    0.126606    0.334800
    9.600000    2.503743    3.176902    2.877421   -0.128967    0.183725    0.106810
    9.700000    2.425145    3.080833    2.778145    0.094212    0.105022    0.033075
    9.800000    2.859060    3.266465    3.024604    0.023592    0.210792   -0.102909
    9.900000    2.806901    3.117638    2.887074    0.029638    0.236192    0.068103
   10.000000    2.548511    3.145938    2.806924   -0.029891    0.292749    0.085552
   10.100000    2.643476    3.401187    2.649795    0.046811    0.423132   -0.000551
   10.200000    2.720280    3.179300    2.616604    0.112172    0.219174   -0.089021
   10.300000    2.770676    3.163672    2.831149   -0.183071    0.217615   -0.116405
   10.400000    2.618436    3.086199    2.946109   -0.053681    0.340302    0.046748
   10.500000    2.874510    3.119862    2.725541    0.035052    0.162421   -0.044445
   10.600000    3.005992    2.984542    3.038877   -0.062942    0.112806   -0.126664
   10.700000    3.046608    3.040146    2.911094   -0.027669    0.057133   -0.172938
   10.800000    2.708271    2.869457    2.817694   -0.095691    0.080747   -0.062069
   10.900000    2.814506    2.906713    2.805923    0.059643    0.101233   -0.156712
   11.000000    2.891828    2.983857    2.815178    0.043962    0.035246   -0.116063
   11.100000    2.826444    2.901284    2.608748   -0.032798    0.136335   -0.183737
   11.200000    2.678254    2.995659    2.631744   -0.036905    0.065243   -0.145712
   11.300000    2.626062    2.787047    2.488061    0.057258    0.083297   -0.059829
   11.400000    2.594115    2.484506    2.407909    0.042809    0.040466   -0.086098
   11.500000    2.497715    2.452400    2.264708    0.009209    0.010770   -0.102039
   11.600000    2.306088    2.339515    2.154843    0.092500   -0.023541    0.037010
   11.700000    2.413024    2.300484    2.300399    0.141877    0.115125   -0.088221
   11.800000    2.306215    2.275306    2.278259    0.082711    0.121498   -0.081721
   11.900000    2.164258    2.233970    2.194521    0.062614    0.127368   -0.028488
   12.000000    2.170267    2.149245    1.990994    0.075728    0.104593   -0.110951
   12.100000    2.254284    2.329888    2.101183    0.056845    0.105209   -0.050862
   12.200000    2.267706    2.449175    2.230095    0.091303    0.109769   -0.009476
   12.300000    2.338171    2.507677    2.248512   -0.057130    0.101659   -0.094423
   12.400000    2.475717    2.540290    2.475892    0.047860    0.121875   -0.076001
   12.500000    2.286894    2.430498    2.432620    0.058382   -0.029283   -0.102073
   12.600000    2.508505    2.608620    2.480025    0.016821    0.008644   -0.059306
   12.700000    2.489275    2.573558    2.410561    0.097195    0.069177   -0.037129
   12.800000    2.491458    2.611789    2.504534    0.111921   -0.017905   -0.017429
   12.900000    2.553798    2.638990    2.498723    0.023645    0.018532   -0.098642
   13.000000    2.570687    2.734460    2.551113    0.104622   -0.000039    0.003948
   13.100000    2.529537    2.481853    2.526039    0.004173   -0.020649   -0.031522
   13.200000    2.615754    2.516709    2.600303   -0.018317   -0.026494    0.007071
   13.300000    2.487670    2.417343    2.435561   -0.061739   -0.052228   -0.048095
   13.400000    2.514817    2.378144    2.468853   -0.051710    0.052486    0.084186
   13.500000    2.397805    2.435954    2.598251   -0.026803   -0.024737    0.071594
   13.600000    2.358492    2.392778    2.466316   -0.031232    0.040619    0.099387
   13.700000    2.373476    2.300833    2.399426   -0.140211   -0.051134    0.012207
   13.800000    2.098807    2.157449    2.218583   -0.087191    0.034732    0.071146
   13.900000    2.018900    2.152767    2.075897   -0.089428    0.009391    0.024801
   14.000000    1.949194    2.026296    2.147326   -0.026594    0.034134    0.096622
   14.100000    1.942154    1.962389    2.038006   -0.156668   -0.066707    0.082145
   14.200000    1.865778    1.846234    1.915618    0.010466    0.009183    0.083331
   14.300000    1.775099    1.811383    1.814001    0.052606   -0.019861   -0.016535
   14.400000    1.725007    1.617662    1.771348    0.003698    0.027402    0.026343
   14.500000    1.656176    1.655822    1.738846   -0.018556    0.051007    0.033353
   14.600000    1.571644    1.546566    1.481204    0.000807   -0.022815    0.048234
   14.700000    1.418645    1.346589    1.432309   -0.030150   -0.055537    0.024520
   14.800000    1.419897    1.352243    1.329565    0.003424   -0.055353    0.000236
   14.900000    1.376935    1.263072    1.381595   -0.020049   -0.055513    0.000018
   15.000000    1.329244    1.268447    1.355822    0.002576   -0.110900    0.052473
   15.500000    1.324023    1.155488    1.292481   -0.020244   -0.088741    0.031257
   16.000000    1.188032    1.140872    1.218551   -0.016333   -0.112665    0.050316
   16.500000    1.240532    1.077670    1.185819   -0.016329   -0.033013   -0.017473
   17.000000    1.477922    1.739559    1.701481   -0.024959    0.094265   -0.071586
   17.500000    1.601665    1.425643    1.629892   -0.054730    0.022129    0.128763
   18.000000    1.729799    1.665559    1.604290   -0.017846    0.015043   -0.015677
   18.500000    1.490667    1.460855    1.409525    0.044287   -0.035497   -0.007407
   19.000000    1.168443    1.261958    1.229043   -0.015711   -0.026294   -0.002102
   19.500000    0.689324    0.725741    0.612784    0.031991    0.021897   -0.020441
   20.000000    0.602334    0.664242    0.600813   -0.010180    0.050335    0.000443
   20.500000    0.634298    0.584786    0.579898   -0.012566   -0.022068   -0.024061
   21.000000    0.571009    0.537280    0.559333    0.002176   -0.028983    0.001800
   21.500000    0.614491    0.605993    0.646865    0.004668   -0.018838    0.004664
   22.000000    0.819607    0.731514    0.753140    0.057849   -0.013085   -0.077519
   22.500000    1.291614    1.157985    1.311814   -0.025707   -0.135570    0.060964
   23.000000    1.392182    1.421571    1.489157    0.017706    0.037486   -0.007031
   23.500000    1.879022    1.878954    1.767074    0.088683    0.009639   -0.067698
   24.000000    1.742759    1.358464    1.631357   -0.019133   -0.073158    0.041053
```

Every transition under 30 eV was moved up by the 0.719 eV that brings the gap to HSE06's, with its dipole kept, and ε₁ was found again. That takes the mean static permittivity from 3.55 to 3.37, with principal values from 3.36 to 3.38.

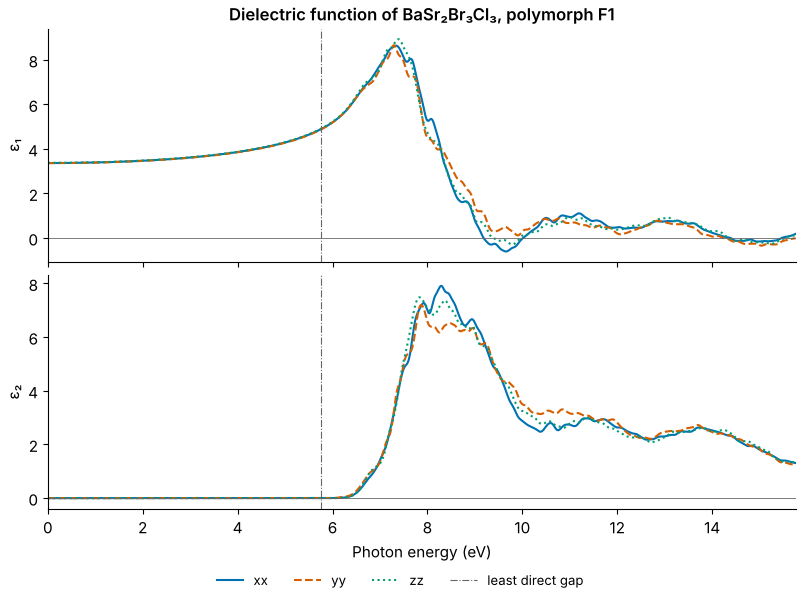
The real (top) and imaginary (bottom) diagonal parts of the dielectric tensor from independent transitions in r²SCAN+rVV10, moved up by 0.72 eV to HSE06's gap, smoothed by 0.05 eV.

The table gives the tensor that results, in the axes above, each value as a mean over 0.02 eV. The complex index is n + ik = √ε, the absorption coefficient is α = 4πk/λ, and the reflectance face on is |(√ε − 1)/(√ε + 1)|². In the table n, k and α are those of the mean of the tensor's diagonal, and R is the mean over its three principal polarisations.

| Energy (eV) | ε₁ xx | ε₁ yy | ε₁ zz | ε₁ xy | ε₁ xz | ε₁ yz | ε₂ xx | ε₂ yy | ε₂ zz | ε₂ xy | ε₂ xz | ε₂ yz | n | k | α (1/µm) | R (%) |
| --- | --- | --- | --- | --- | --- | --- | --- | --- | --- | --- | --- | --- | --- | --- | --- | --- |
| 0.0 | 3.37 | 3.36 | 3.38 | 0.00 | 0.01 | -0.01 | 0.00 | 0.00 | 0.00 | 0.00 | 0.00 | 0.00 | 1.835 | 0.000 | 0.00 | 8.7 |
| 0.5 | 3.37 | 3.37 | 3.38 | 0.00 | 0.01 | -0.01 | 0.00 | 0.00 | 0.00 | 0.00 | 0.00 | 0.00 | 1.837 | 0.000 | 0.00 | 8.7 |
| 1.0 | 3.39 | 3.39 | 3.40 | 0.00 | 0.01 | -0.01 | 0.00 | 0.00 | 0.00 | 0.00 | 0.00 | 0.00 | 1.842 | 0.000 | 0.00 | 8.8 |
| 1.5 | 3.42 | 3.42 | 3.43 | 0.00 | 0.01 | -0.01 | 0.00 | 0.00 | 0.00 | 0.00 | 0.00 | 0.00 | 1.851 | 0.000 | 0.00 | 8.9 |
| 2.0 | 3.47 | 3.46 | 3.48 | 0.00 | 0.01 | -0.01 | 0.00 | 0.00 | 0.00 | 0.00 | 0.00 | 0.00 | 1.863 | 0.000 | 0.00 | 9.1 |
| 2.5 | 3.53 | 3.53 | 3.54 | 0.00 | 0.01 | -0.01 | 0.00 | 0.00 | 0.00 | 0.00 | 0.00 | 0.00 | 1.880 | 0.000 | 0.00 | 9.3 |
| 3.0 | 3.61 | 3.61 | 3.62 | 0.00 | 0.01 | -0.01 | 0.00 | 0.00 | 0.00 | 0.00 | 0.00 | 0.00 | 1.901 | 0.000 | 0.00 | 9.7 |
| 3.5 | 3.72 | 3.71 | 3.73 | -0.01 | 0.01 | -0.01 | 0.00 | 0.00 | 0.00 | 0.00 | 0.00 | 0.00 | 1.929 | 0.000 | 0.00 | 10.1 |
| 4.0 | 3.86 | 3.85 | 3.87 | -0.01 | 0.01 | -0.01 | 0.00 | 0.00 | 0.00 | 0.00 | 0.00 | 0.00 | 1.965 | 0.000 | 0.00 | 10.6 |
| 4.5 | 4.04 | 4.03 | 4.06 | -0.01 | 0.01 | -0.01 | 0.00 | 0.00 | 0.00 | 0.00 | 0.00 | 0.00 | 2.011 | 0.000 | 0.00 | 11.3 |
| 4.8 | 4.18 | 4.17 | 4.20 | -0.01 | 0.01 | -0.01 | 0.00 | 0.00 | 0.00 | 0.00 | 0.00 | 0.00 | 2.045 | 0.000 | 0.00 | 11.8 |
| 4.9 | 4.23 | 4.22 | 4.25 | -0.01 | 0.02 | -0.01 | 0.00 | 0.00 | 0.00 | 0.00 | 0.00 | 0.00 | 2.058 | 0.000 | 0.00 | 12.0 |
| 5.0 | 4.29 | 4.28 | 4.31 | -0.01 | 0.02 | -0.01 | 0.00 | 0.00 | 0.00 | 0.00 | 0.00 | 0.00 | 2.071 | 0.000 | 0.00 | 12.2 |
| 5.1 | 4.35 | 4.34 | 4.37 | -0.01 | 0.02 | -0.01 | 0.00 | 0.00 | 0.00 | 0.00 | 0.00 | 0.00 | 2.086 | 0.000 | 0.00 | 12.4 |
| 5.2 | 4.41 | 4.40 | 4.43 | -0.01 | 0.02 | -0.02 | 0.00 | 0.00 | 0.00 | 0.00 | 0.00 | 0.00 | 2.101 | 0.000 | 0.00 | 12.6 |
| 5.3 | 4.48 | 4.47 | 4.50 | -0.01 | 0.02 | -0.02 | 0.00 | 0.00 | 0.00 | 0.00 | 0.00 | 0.00 | 2.118 | 0.000 | 0.00 | 12.9 |
| 5.4 | 4.56 | 4.54 | 4.58 | -0.01 | 0.02 | -0.02 | 0.00 | 0.00 | 0.00 | 0.00 | 0.00 | 0.00 | 2.135 | 0.000 | 0.00 | 13.1 |
| 5.5 | 4.64 | 4.63 | 4.66 | -0.01 | 0.02 | -0.02 | 0.00 | 0.00 | 0.00 | 0.00 | 0.00 | 0.00 | 2.154 | 0.000 | 0.00 | 13.4 |
| 5.6 | 4.73 | 4.71 | 4.75 | -0.01 | 0.02 | -0.02 | 0.00 | 0.00 | 0.00 | 0.00 | 0.00 | 0.00 | 2.175 | 0.000 | 0.00 | 13.7 |
| 5.7 | 4.83 | 4.81 | 4.85 | -0.01 | 0.02 | -0.02 | 0.00 | 0.00 | 0.00 | 0.00 | 0.00 | 0.00 | 2.198 | 0.000 | 0.00 | 14.0 |
| 5.8 | 4.93 | 4.92 | 4.96 | -0.01 | 0.02 | -0.02 | 0.00 | 0.00 | 0.00 | 0.00 | 0.00 | 0.00 | 2.222 | 0.000 | 0.00 | 14.4 |
| 5.9 | 5.06 | 5.04 | 5.08 | -0.02 | 0.02 | -0.02 | 0.00 | 0.00 | 0.00 | 0.00 | 0.00 | 0.00 | 2.249 | 0.000 | 0.01 | 14.8 |
| 6.0 | 5.19 | 5.18 | 5.22 | -0.02 | 0.02 | -0.01 | 0.00 | 0.00 | 0.00 | 0.00 | 0.00 | 0.00 | 2.280 | 0.000 | 0.02 | 15.2 |
| 6.1 | 5.35 | 5.35 | 5.38 | -0.02 | 0.02 | -0.01 | 0.00 | 0.01 | 0.00 | 0.00 | 0.00 | 0.01 | 2.315 | 0.001 | 0.09 | 15.7 |
| 6.2 | 5.53 | 5.53 | 5.56 | -0.02 | 0.02 | -0.01 | 0.01 | 0.04 | 0.01 | 0.00 | 0.00 | 0.01 | 2.354 | 0.004 | 0.27 | 16.3 |
| 6.3 | 5.75 | 5.74 | 5.78 | -0.02 | 0.02 | -0.01 | 0.03 | 0.06 | 0.02 | 0.00 | -0.01 | 0.02 | 2.400 | 0.008 | 0.50 | 16.9 |
| 6.4 | 6.01 | 6.01 | 6.06 | -0.03 | 0.03 | -0.01 | 0.08 | 0.12 | 0.07 | 0.00 | -0.02 | 0.03 | 2.455 | 0.018 | 1.19 | 17.7 |
| 6.5 | 6.30 | 6.31 | 6.37 | -0.05 | 0.05 | -0.03 | 0.19 | 0.24 | 0.17 | 0.01 | -0.03 | 0.05 | 2.515 | 0.040 | 2.63 | 18.6 |
| 6.6 | 6.61 | 6.59 | 6.72 | -0.08 | 0.10 | -0.08 | 0.35 | 0.45 | 0.37 | -0.01 | -0.02 | 0.06 | 2.578 | 0.076 | 5.10 | 19.5 |
| 6.7 | 6.88 | 6.80 | 7.01 | -0.05 | 0.13 | -0.07 | 0.60 | 0.69 | 0.68 | -0.08 | 0.04 | 0.00 | 2.629 | 0.125 | 8.50 | 20.2 |
| 6.8 | 7.09 | 6.93 | 7.11 | 0.00 | 0.09 | -0.06 | 0.80 | 1.01 | 0.97 | -0.11 | 0.13 | 0.03 | 2.659 | 0.174 | 11.99 | 20.7 |
| 6.9 | 7.41 | 7.18 | 7.30 | 0.02 | -0.05 | -0.08 | 1.05 | 1.08 | 1.18 | -0.09 | 0.23 | -0.07 | 2.709 | 0.204 | 14.25 | 21.5 |
| 7.0 | 7.79 | 7.59 | 7.63 | 0.07 | -0.23 | 0.02 | 1.39 | 1.30 | 1.23 | -0.01 | 0.05 | 0.00 | 2.780 | 0.235 | 16.66 | 22.5 |
| 7.1 | 8.04 | 8.10 | 8.26 | 0.00 | -0.17 | -0.01 | 1.79 | 2.02 | 1.60 | -0.05 | -0.03 | 0.18 | 2.869 | 0.314 | 22.60 | 23.8 |
| 7.2 | 8.52 | 8.07 | 8.41 | 0.11 | -0.22 | -0.04 | 2.51 | 2.29 | 2.72 | -0.01 | -0.41 | 0.03 | 2.919 | 0.430 | 31.35 | 24.9 |
| 7.3 | 8.59 | 9.01 | 8.83 | 0.07 | 0.20 | -0.09 | 3.16 | 3.28 | 3.00 | 0.15 | -0.46 | 0.29 | 3.013 | 0.522 | 38.62 | 26.4 |
| 7.4 | 8.58 | 8.00 | 9.15 | -0.43 | 0.43 | -0.50 | 4.26 | 3.93 | 3.91 | 0.26 | -0.32 | 0.17 | 3.004 | 0.671 | 50.35 | 27.2 |
| 7.5 | 8.20 | 8.04 | 8.52 | -0.54 | 0.60 | -0.54 | 4.97 | 5.07 | 5.20 | -0.34 | -0.13 | -0.19 | 2.996 | 0.848 | 64.49 | 28.2 |
| 7.6 | 7.90 | 6.99 | 8.22 | -0.02 | 0.88 | -0.39 | 4.90 | 5.23 | 5.87 | -0.35 | 0.38 | -0.16 | 2.922 | 0.912 | 70.25 | 27.9 |
| 7.7 | 8.13 | 7.14 | 7.76 | -0.19 | 0.27 | -0.54 | 6.24 | 5.53 | 6.76 | -0.39 | 1.18 | -0.51 | 2.961 | 1.043 | 81.40 | 29.3 |
| 7.8 | 6.93 | 6.82 | 6.51 | 0.26 | -0.46 | 0.00 | 7.00 | 7.48 | 7.69 | -0.21 | 0.28 | -0.49 | 2.895 | 1.277 | 100.92 | 31.1 |
| 7.9 | 6.23 | 5.30 | 5.30 | 0.38 | -0.12 | -0.09 | 7.46 | 7.33 | 7.61 | -0.44 | 0.37 | -0.44 | 2.734 | 1.366 | 109.35 | 30.9 |
| 8.0 | 4.99 | 4.36 | 4.91 | 0.43 | -0.46 | 0.36 | 7.04 | 6.38 | 7.04 | 0.11 | 0.02 | -0.24 | 2.555 | 1.334 | 108.19 | 29.2 |
| 8.1 | 5.71 | 4.43 | 4.36 | 0.28 | -0.42 | -0.19 | 7.11 | 6.23 | 6.70 | 0.09 | -0.46 | 0.03 | 2.558 | 1.306 | 107.21 | 28.8 |
| 8.2 | 4.66 | 3.84 | 4.41 | 0.21 | 0.19 | 0.00 | 7.64 | 6.43 | 6.82 | 0.09 | -0.32 | -0.32 | 2.499 | 1.394 | 115.86 | 29.5 |
| 8.3 | 3.76 | 4.22 | 3.78 | 0.31 | 0.23 | -0.24 | 8.30 | 6.25 | 6.94 | -0.02 | 0.19 | -0.34 | 2.458 | 1.457 | 122.56 | 30.1 |
| 8.4 | 3.27 | 3.58 | 2.82 | 0.17 | -0.17 | 0.16 | 7.61 | 6.33 | 7.54 | 0.37 | 0.20 | -0.68 | 2.353 | 1.521 | 129.53 | 30.5 |
| 8.5 | 2.26 | 2.98 | 2.60 | -0.08 | -0.06 | 0.40 | 7.40 | 6.55 | 7.06 | 0.18 | 0.33 | -0.40 | 2.246 | 1.559 | 134.29 | 30.7 |
| 8.6 | 1.71 | 2.73 | 2.04 | 0.12 | -0.08 | 0.45 | 7.22 | 6.41 | 6.89 | 0.09 | -0.12 | -0.06 | 2.160 | 1.583 | 137.99 | 30.9 |
| 8.7 | 1.60 | 2.69 | 2.13 | 0.09 | 0.00 | 0.13 | 6.82 | 6.21 | 6.40 | 0.30 | -0.14 | -0.20 | 2.117 | 1.530 | 134.91 | 29.8 |
| 8.8 | 1.77 | 2.35 | 1.53 | -0.10 | -0.15 | 0.31 | 6.44 | 6.32 | 6.44 | 0.28 | 0.05 | -0.13 | 2.067 | 1.547 | 138.02 | 30.0 |
| 8.9 | 1.45 | 2.21 | 1.68 | -0.06 | -0.24 | 0.30 | 6.67 | 6.21 | 6.29 | 0.25 | -0.16 | 0.00 | 2.051 | 1.558 | 140.55 | 30.2 |
| 9.0 | 0.61 | 1.23 | 0.74 | -0.01 | 0.10 | 0.20 | 6.47 | 6.39 | 6.39 | 0.25 | -0.37 | -0.07 | 1.915 | 1.675 | 152.83 | 32.2 |
| 9.1 | 0.51 | 1.32 | 0.80 | -0.06 | -0.02 | 0.19 | 6.23 | 5.67 | 5.54 | 0.02 | -0.02 | -0.14 | 1.838 | 1.581 | 145.86 | 30.4 |
| 9.2 | -0.04 | 1.19 | 0.56 | -0.24 | 0.27 | 0.28 | 5.66 | 5.72 | 5.57 | 0.18 | -0.11 | -0.17 | 1.768 | 1.599 | 149.08 | 30.9 |
| 9.3 | -0.25 | 0.37 | 0.15 | -0.16 | 0.20 | 0.27 | 5.30 | 5.56 | 5.58 | -0.01 | -0.13 | -0.06 | 1.669 | 1.641 | 154.68 | 32.1 |
| 9.4 | -0.17 | 0.34 | 0.10 | -0.16 | 0.41 | 0.11 | 4.74 | 5.01 | 4.96 | 0.01 | -0.09 | 0.01 | 1.580 | 1.551 | 147.80 | 30.4 |
| 9.5 | -0.46 | 0.36 | -0.18 | -0.21 | 0.21 | 0.12 | 4.80 | 4.56 | 4.58 | 0.05 | 0.15 | -0.10 | 1.509 | 1.540 | 148.27 | 30.4 |
| 9.6 | -0.55 | 0.38 | -0.03 | -0.08 | 0.17 | 0.37 | 4.30 | 4.25 | 4.32 | -0.12 | 0.35 | -0.19 | 1.453 | 1.476 | 143.64 | 29.3 |
| 9.7 | -0.67 | 0.40 | -0.17 | -0.17 | -0.11 | 0.48 | 3.75 | 4.45 | 4.26 | -0.05 | 0.26 | 0.12 | 1.416 | 1.467 | 144.23 | 29.6 |
| 9.8 | -0.41 | 0.38 | -0.35 | -0.04 | 0.05 | 0.32 | 3.51 | 4.18 | 3.76 | -0.16 | 0.27 | 0.30 | 1.359 | 1.405 | 139.51 | 28.4 |
| 9.9 | -0.29 | 0.01 | -0.17 | 0.00 | -0.11 | 0.19 | 3.02 | 3.88 | 3.38 | -0.19 | 0.22 | 0.13 | 1.281 | 1.337 | 134.18 | 26.8 |
| 10.0 | -0.01 | 0.33 | 0.17 | -0.08 | 0.04 | 0.22 | 2.85 | 3.39 | 3.19 | -0.07 | 0.15 | 0.17 | 1.286 | 1.222 | 123.83 | 23.6 |
| 10.1 | 0.13 | 0.34 | 0.07 | 0.02 | -0.07 | 0.20 | 2.67 | 3.47 | 3.16 | -0.09 | 0.28 | 0.04 | 1.282 | 1.210 | 123.88 | 23.2 |
| 10.2 | 0.28 | 0.47 | 0.30 | 0.03 | -0.17 | 0.14 | 2.66 | 3.20 | 3.08 | -0.12 | 0.26 | 0.21 | 1.294 | 1.150 | 118.87 | 21.4 |
| 10.3 | 0.39 | 0.68 | 0.22 | 0.15 | -0.32 | 0.19 | 2.61 | 3.23 | 2.96 | -0.09 | 0.12 | 0.18 | 1.303 | 1.125 | 117.47 | 20.9 |
| 10.4 | 0.72 | 0.79 | 0.50 | 0.16 | -0.30 | 0.18 | 2.44 | 3.15 | 2.76 | 0.05 | 0.06 | 0.11 | 1.329 | 1.047 | 110.37 | 18.7 |
| 10.5 | 0.97 | 0.90 | 0.70 | 0.03 | -0.23 | 0.23 | 2.71 | 3.28 | 2.82 | 0.04 | -0.08 | 0.22 | 1.399 | 1.049 | 111.69 | 18.5 |
| 10.6 | 0.79 | 0.71 | 0.55 | 0.04 | -0.02 | 0.17 | 2.82 | 3.18 | 2.92 | 0.07 | -0.07 | 0.24 | 1.367 | 1.089 | 116.98 | 19.5 |
| 10.7 | 0.65 | 0.77 | 0.65 | 0.05 | -0.13 | 0.18 | 2.53 | 3.06 | 2.66 | -0.06 | 0.06 | 0.28 | 1.327 | 1.036 | 112.37 | 18.2 |
| 10.8 | 1.06 | 0.95 | 0.68 | 0.08 | -0.26 | 0.05 | 2.61 | 3.36 | 2.70 | -0.01 | 0.05 | 0.45 | 1.400 | 1.031 | 112.87 | 18.0 |
| 10.9 | 0.98 | 0.66 | 0.88 | -0.05 | -0.19 | -0.09 | 2.76 | 3.27 | 2.59 | 0.13 | -0.11 | 0.20 | 1.384 | 1.038 | 114.70 | 18.1 |
| 11.0 | 0.94 | 0.67 | 0.96 | -0.10 | -0.12 | 0.04 | 2.76 | 3.13 | 2.81 | -0.13 | -0.13 | 0.21 | 1.393 | 1.041 | 116.02 | 18.1 |
| 11.1 | 0.98 | 0.71 | 0.91 | 0.05 | -0.07 | 0.01 | 2.64 | 3.15 | 2.93 | -0.03 | -0.01 | 0.32 | 1.396 | 1.040 | 117.06 | 18.1 |
| 11.2 | 1.16 | 0.59 | 0.79 | 0.10 | -0.17 | -0.24 | 2.80 | 3.18 | 2.76 | -0.03 | -0.03 | 0.29 | 1.393 | 1.046 | 118.77 | 18.4 |
| 11.3 | 0.96 | 0.56 | 0.91 | -0.06 | -0.21 | -0.15 | 3.06 | 3.02 | 3.02 | -0.03 | -0.12 | 0.15 | 1.405 | 1.079 | 123.54 | 19.2 |
| 11.4 | 0.91 | 0.50 | 0.62 | 0.06 | -0.13 | -0.14 | 3.04 | 3.13 | 2.97 | -0.05 | -0.18 | 0.06 | 1.378 | 1.105 | 127.64 | 19.9 |
| 11.5 | 0.73 | 0.45 | 0.55 | 0.03 | -0.08 | -0.09 | 2.76 | 2.92 | 2.92 | -0.03 | -0.08 | 0.06 | 1.323 | 1.084 | 126.29 | 19.5 |
| 11.6 | 0.74 | 0.62 | 0.51 | 0.16 | -0.12 | -0.05 | 2.88 | 2.83 | 2.76 | 0.02 | -0.16 | 0.11 | 1.326 | 1.065 | 125.23 | 19.0 |
| 11.7 | 0.62 | 0.53 | 0.47 | -0.01 | -0.01 | -0.06 | 2.93 | 2.95 | 2.78 | 0.04 | -0.17 | 0.04 | 1.318 | 1.095 | 129.80 | 19.8 |
| 11.8 | 0.46 | 0.47 | 0.40 | 0.01 | -0.04 | -0.02 | 2.88 | 2.88 | 2.65 | -0.01 | -0.17 | 0.09 | 1.280 | 1.094 | 130.80 | 19.9 |
| 11.9 | 0.44 | 0.41 | 0.46 | 0.06 | -0.03 | -0.07 | 2.75 | 2.98 | 2.59 | -0.04 | -0.08 | 0.08 | 1.274 | 1.090 | 131.43 | 19.8 |
| 12.0 | 0.50 | 0.18 | 0.36 | 0.07 | 0.03 | -0.06 | 2.58 | 2.83 | 2.52 | 0.01 | -0.07 | 0.14 | 1.228 | 1.077 | 130.99 | 19.8 |
| 12.1 | 0.44 | 0.11 | 0.42 | 0.11 | 0.06 | -0.11 | 2.68 | 2.62 | 2.46 | -0.01 | -0.19 | 0.09 | 1.210 | 1.069 | 131.09 | 19.7 |
| 12.2 | 0.42 | 0.18 | 0.45 | 0.01 | 0.05 | -0.07 | 2.45 | 2.48 | 2.19 | 0.04 | -0.11 | 0.04 | 1.172 | 1.012 | 125.12 | 18.3 |
| 12.3 | 0.40 | 0.37 | 0.46 | 0.09 | 0.09 | -0.02 | 2.46 | 2.37 | 2.26 | 0.11 | -0.05 | -0.01 | 1.185 | 0.997 | 124.28 | 17.8 |
| 12.4 | 0.47 | 0.40 | 0.59 | 0.02 | -0.02 | 0.01 | 2.48 | 2.32 | 2.30 | 0.16 | -0.07 | 0.11 | 1.204 | 0.982 | 123.48 | 17.3 |
| 12.5 | 0.46 | 0.53 | 0.55 | 0.00 | 0.06 | -0.02 | 2.35 | 2.24 | 2.28 | 0.03 | -0.16 | 0.11 | 1.196 | 0.958 | 121.36 | 16.6 |
| 12.6 | 0.55 | 0.51 | 0.52 | 0.01 | 0.07 | 0.02 | 2.15 | 2.29 | 2.23 | 0.04 | -0.06 | 0.08 | 1.186 | 0.937 | 119.72 | 16.1 |
| 12.7 | 0.66 | 0.60 | 0.66 | -0.03 | 0.02 | -0.09 | 2.23 | 2.22 | 2.04 | 0.06 | -0.13 | 0.14 | 1.203 | 0.899 | 115.71 | 15.0 |
| 12.8 | 0.78 | 0.78 | 0.78 | -0.01 | 0.05 | -0.04 | 2.24 | 2.24 | 2.11 | 0.07 | -0.03 | 0.08 | 1.247 | 0.881 | 114.36 | 14.4 |
| 12.9 | 0.73 | 0.78 | 0.92 | -0.05 | 0.05 | -0.13 | 2.34 | 2.44 | 2.16 | 0.11 | -0.07 | 0.13 | 1.276 | 0.905 | 118.39 | 15.0 |
| 13.0 | 0.77 | 0.72 | 0.84 | -0.10 | 0.01 | -0.10 | 2.27 | 2.50 | 2.23 | 0.01 | -0.05 | 0.10 | 1.273 | 0.917 | 120.87 | 15.3 |
| 13.1 | 0.80 | 0.68 | 0.95 | 0.03 | 0.06 | -0.07 | 2.31 | 2.47 | 2.40 | 0.03 | -0.05 | 0.05 | 1.292 | 0.926 | 122.97 | 15.5 |
| 13.2 | 0.71 | 0.61 | 0.71 | -0.01 | 0.02 | -0.12 | 2.35 | 2.47 | 2.56 | 0.09 | -0.08 | -0.03 | 1.270 | 0.968 | 129.47 | 16.6 |
| 13.3 | 0.79 | 0.62 | 0.76 | -0.02 | 0.09 | -0.10 | 2.54 | 2.53 | 2.45 | 0.04 | -0.05 | 0.03 | 1.291 | 0.971 | 130.86 | 16.6 |
| 13.4 | 0.66 | 0.65 | 0.70 | -0.01 | 0.05 | -0.05 | 2.53 | 2.58 | 2.44 | 0.08 | -0.02 | 0.04 | 1.280 | 0.984 | 133.59 | 17.0 |
| 13.5 | 0.66 | 0.56 | 0.70 | -0.07 | 0.06 | -0.16 | 2.52 | 2.62 | 2.52 | 0.09 | -0.01 | 0.03 | 1.279 | 0.998 | 136.57 | 17.4 |
| 13.6 | 0.75 | 0.48 | 0.62 | -0.05 | 0.03 | -0.06 | 2.47 | 2.57 | 2.56 | -0.01 | -0.05 | -0.01 | 1.270 | 0.998 | 137.59 | 17.4 |
| 13.7 | 0.54 | 0.36 | 0.60 | -0.10 | 0.10 | -0.03 | 2.65 | 2.81 | 2.58 | 0.13 | -0.04 | -0.02 | 1.270 | 1.055 | 146.51 | 18.9 |
| 13.8 | 0.36 | 0.12 | 0.42 | -0.14 | 0.07 | -0.11 | 2.67 | 2.62 | 2.65 | -0.02 | -0.03 | -0.01 | 1.217 | 1.087 | 152.06 | 20.3 |
| 13.9 | 0.33 | 0.12 | 0.31 | -0.14 | 0.08 | -0.07 | 2.57 | 2.50 | 2.63 | -0.02 | 0.01 | -0.03 | 1.190 | 1.078 | 151.89 | 20.2 |
| 14.0 | 0.22 | 0.03 | 0.35 | -0.09 | 0.08 | -0.07 | 2.54 | 2.54 | 2.48 | -0.05 | -0.02 | -0.01 | 1.168 | 1.079 | 153.17 | 20.4 |
| 14.1 | 0.20 | 0.13 | 0.30 | -0.08 | 0.16 | -0.06 | 2.50 | 2.40 | 2.47 | -0.12 | 0.07 | 0.09 | 1.157 | 1.062 | 151.74 | 20.0 |
| 14.2 | 0.10 | 0.02 | 0.28 | -0.04 | 0.01 | -0.02 | 2.42 | 2.48 | 2.57 | -0.05 | 0.13 | -0.02 | 1.147 | 1.086 | 156.34 | 20.8 |
| 14.3 | 0.04 | 0.02 | 0.05 | -0.02 | 0.02 | -0.09 | 2.33 | 2.31 | 2.50 | -0.10 | 0.07 | 0.06 | 1.100 | 1.082 | 156.88 | 21.2 |
| 14.4 | 0.03 | -0.17 | -0.08 | -0.09 | 0.00 | -0.02 | 2.33 | 2.33 | 2.36 | -0.10 | 0.02 | -0.04 | 1.065 | 1.098 | 160.32 | 22.2 |
| 14.5 | -0.20 | -0.14 | -0.16 | 0.01 | 0.01 | 0.00 | 2.14 | 2.11 | 2.22 | -0.09 | 0.07 | 0.07 | 0.999 | 1.080 | 158.72 | 22.6 |
| 14.6 | -0.17 | -0.22 | -0.06 | 0.01 | 0.02 | -0.09 | 2.12 | 2.20 | 2.11 | -0.09 | 0.03 | 0.02 | 0.999 | 1.072 | 158.63 | 22.3 |
| 14.7 | -0.13 | -0.27 | -0.01 | 0.05 | 0.03 | -0.09 | 2.02 | 2.11 | 2.15 | -0.05 | 0.10 | 0.01 | 0.990 | 1.057 | 157.51 | 22.1 |
| 14.8 | 0.00 | -0.21 | -0.18 | -0.03 | 0.00 | -0.06 | 1.93 | 1.95 | 2.09 | -0.11 | 0.06 | -0.10 | 0.965 | 1.030 | 154.52 | 21.6 |
| 14.9 | -0.18 | -0.26 | -0.19 | 0.15 | -0.03 | -0.05 | 1.91 | 1.84 | 1.96 | -0.04 | 0.10 | 0.02 | 0.923 | 1.032 | 155.81 | 22.5 |
| 15.0 | -0.16 | -0.39 | -0.26 | 0.05 | -0.08 | -0.04 | 1.84 | 1.96 | 1.92 | 0.03 | -0.01 | -0.02 | 0.909 | 1.048 | 159.30 | 23.4 |
| 15.1 | -0.10 | -0.28 | -0.17 | 0.04 | 0.03 | -0.04 | 1.75 | 1.65 | 1.80 | 0.00 | 0.00 | 0.02 | 0.883 | 0.982 | 150.37 | 21.8 |
| 15.2 | -0.15 | -0.27 | -0.26 | -0.02 | 0.01 | -0.06 | 1.64 | 1.68 | 1.74 | 0.00 | 0.03 | 0.03 | 0.859 | 0.982 | 151.22 | 22.2 |
| 15.3 | -0.11 | -0.27 | -0.25 | 0.03 | -0.02 | -0.12 | 1.56 | 1.53 | 1.47 | 0.00 | 0.06 | -0.01 | 0.814 | 0.934 | 144.85 | 21.9 |
| 15.4 | -0.08 | -0.26 | -0.15 | 0.00 | -0.05 | -0.10 | 1.41 | 1.35 | 1.46 | -0.03 | 0.05 | -0.05 | 0.792 | 0.888 | 138.61 | 21.0 |
| 15.5 | 0.05 | -0.09 | -0.02 | 0.01 | 0.02 | -0.10 | 1.40 | 1.33 | 1.31 | 0.01 | -0.01 | -0.06 | 0.813 | 0.827 | 129.90 | 18.3 |
| 15.6 | 0.07 | -0.09 | 0.06 | -0.01 | 0.00 | -0.09 | 1.38 | 1.29 | 1.39 | 0.00 | 0.02 | -0.06 | 0.826 | 0.818 | 129.37 | 17.6 |
| 15.7 | 0.12 | -0.02 | 0.10 | 0.00 | 0.00 | -0.09 | 1.32 | 1.26 | 1.33 | 0.00 | 0.06 | -0.10 | 0.829 | 0.787 | 125.17 | 16.5 |
| 16.0 | 0.24 | 0.11 | 0.11 | 0.06 | -0.05 | -0.06 | 1.37 | 1.21 | 1.36 | -0.05 | 0.06 | -0.10 | 0.860 | 0.764 | 123.91 | 15.1 |
| 16.5 | 0.26 | 0.26 | 0.30 | -0.05 | -0.05 | 0.05 | 1.31 | 1.10 | 1.36 | 0.01 | 0.01 | -0.07 | 0.882 | 0.712 | 119.08 | 12.9 |
| 17.0 | 0.59 | 0.50 | 0.53 | -0.02 | -0.05 | 0.06 | 1.09 | 1.01 | 1.19 | -0.06 | 0.01 | -0.06 | 0.939 | 0.582 | 100.35 | 8.4 |
| 17.5 | 0.57 | 0.88 | 0.70 | 0.00 | 0.03 | 0.07 | 1.53 | 1.37 | 1.37 | 0.05 | -0.19 | 0.02 | 1.075 | 0.661 | 117.23 | 9.4 |
| 18.0 | 0.49 | 0.45 | 0.48 | -0.06 | 0.14 | 0.00 | 1.73 | 1.68 | 1.90 | -0.10 | 0.03 | -0.14 | 1.073 | 0.825 | 150.49 | 13.8 |
| 18.5 | 0.21 | 0.36 | 0.30 | 0.12 | -0.01 | 0.11 | 1.66 | 1.74 | 1.66 | 0.04 | 0.01 | -0.03 | 1.000 | 0.842 | 157.97 | 15.2 |
| 19.0 | -0.08 | -0.02 | -0.02 | 0.03 | 0.02 | -0.05 | 1.53 | 1.70 | 1.48 | 0.12 | -0.04 | -0.03 | 0.874 | 0.898 | 172.84 | 19.1 |
| 19.5 | -0.27 | -0.21 | -0.27 | 0.01 | -0.01 | 0.02 | 1.29 | 1.39 | 1.23 | -0.01 | 0.01 | -0.07 | 0.733 | 0.887 | 175.36 | 22.7 |
| 20.0 | -0.37 | -0.32 | -0.36 | 0.01 | -0.03 | 0.03 | 0.82 | 0.78 | 0.77 | 0.01 | -0.03 | 0.02 | 0.509 | 0.780 | 158.07 | 29.5 |
| 20.5 | 0.06 | 0.05 | 0.07 | -0.01 | 0.02 | 0.00 | 0.60 | 0.63 | 0.58 | 0.02 | -0.04 | 0.01 | 0.576 | 0.522 | 108.48 | 16.4 |
| 21.0 | 0.27 | 0.24 | 0.26 | 0.01 | 0.00 | 0.00 | 0.61 | 0.63 | 0.59 | -0.01 | 0.00 | -0.02 | 0.678 | 0.449 | 95.65 | 10.1 |
| 21.5 | 0.38 | 0.36 | 0.37 | 0.00 | 0.03 | -0.02 | 0.56 | 0.57 | 0.57 | 0.00 | 0.01 | 0.02 | 0.725 | 0.391 | 85.24 | 7.3 |
| 22.0 | 0.63 | 0.58 | 0.65 | 0.01 | 0.00 | -0.02 | 0.60 | 0.58 | 0.62 | -0.02 | 0.01 | -0.05 | 0.861 | 0.349 | 77.80 | 3.9 |
| 22.5 | 0.79 | 0.74 | 0.77 | 0.03 | -0.03 | 0.01 | 0.82 | 0.79 | 0.71 | 0.09 | -0.09 | 0.03 | 0.963 | 0.400 | 91.28 | 4.0 |
| 23.0 | 0.74 | 0.92 | 0.91 | -0.10 | 0.14 | 0.00 | 1.26 | 1.11 | 1.27 | 0.06 | 0.08 | -0.06 | 1.082 | 0.562 | 130.93 | 7.1 |
| 23.5 | 0.66 | 0.71 | 0.68 | 0.00 | -0.03 | 0.02 | 1.24 | 1.34 | 1.27 | 0.03 | 0.03 | 0.01 | 1.034 | 0.621 | 148.00 | 8.6 |
| 24.0 | 0.56 | 0.37 | 0.51 | -0.03 | -0.09 | -0.06 | 1.52 | 1.53 | 1.52 | 0.01 | 0.04 | -0.01 | 1.019 | 0.747 | 181.66 | 12.1 |
| 24.5 | -0.16 | -0.34 | -0.19 | -0.14 | 0.03 | -0.01 | 1.88 | 1.70 | 1.63 | 0.07 | -0.17 | 0.01 | 0.873 | 0.997 | 247.45 | 22.4 |

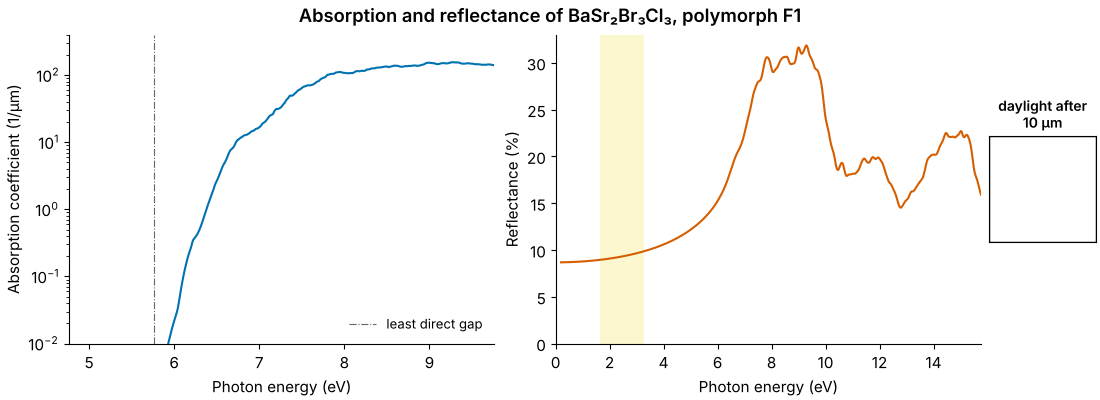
The absorption coefficient of the mean permittivity (left), and the reflectance face on as a mean over polarisations, smoothed by 0.05 eV (middle), moved up by 0.72 eV to HSE06's gap. Yellow marks the visible range. The square is the colour of daylight after 10 µm of the crystal, with no loss to reflection.

Daylight that has passed 10 µm of the crystal has the CIELAB coordinates L* 100, a* 0, b* 0, which is colourless. With no shift it has L* 100, a* 0, b* 0, which is colourless. Daylight and the eye are the CIE's standards, D65 and the observer of 1931.

These are the most prominent peaks of the mean ε₂ between bands below 16 eV, after smoothing by 0.1 eV. The shares are those of the transitions within 0.25 eV of each, by the shells on which they start and end.

| Energy (eV) | ε₂ | Largest shares |
| --- | --- | --- |
| 8.36 | 7.11 | Br p → Sr d 39%, Cl p → Sr d 15% and Br p → Ba d 13% |
| 13.74 | 2.62 | Br p → Ba f 24%, Cl p → Ba f 18% and Br p → Sr d 10% |

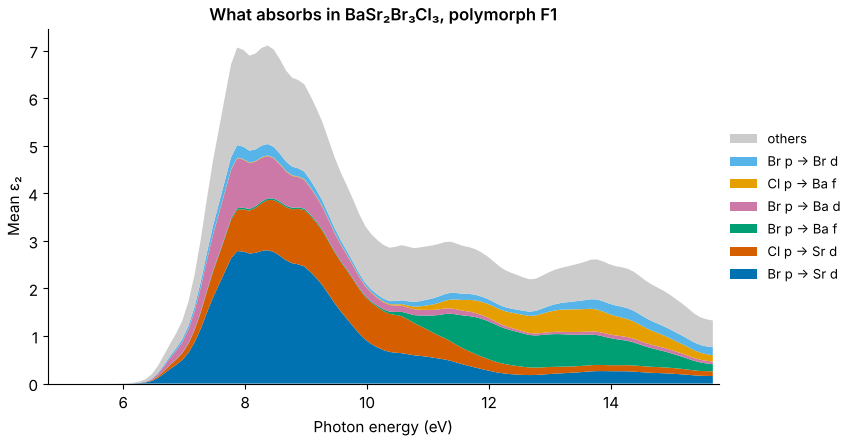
The mean ε₂, moved up by 0.72 eV to HSE06's gap, smoothed by 0.1 eV and split by the shells on which its transitions start and end. The shares are those at the coarser mesh's points, by the states' weights in the atoms' spheres.

#### Energy loss and films

A fast electron loses energy in proportion to −Im(1/ε), which peaks at a plasmon, where ε₁ passes through zero. A peak at which ε₁ stays far from zero comes from transitions between bands, and the main plasmon can lie above the range shown. Local fields, which are left out, move such peaks, and transitions above 30 eV count here only by their static part.

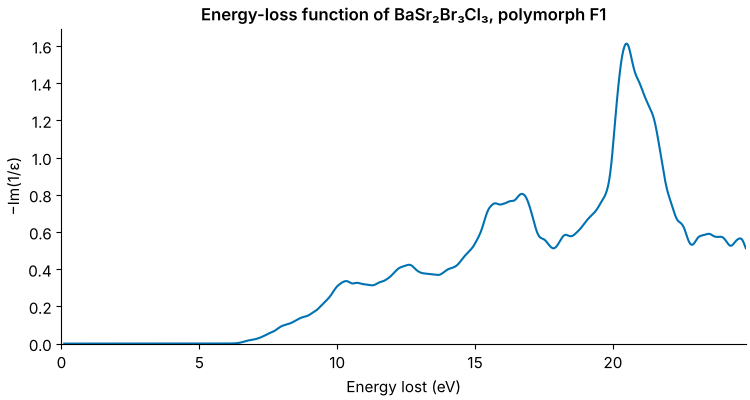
The loss function of the mean permittivity, as fast electrons would see it at small angles, moved up by 0.72 eV to HSE06's gap, smoothed by 0.1 eV.

| Peak (eV) | −Im(1/ε) | ε₁ there | ε₂ there |
| --- | --- | --- | --- |
| 16.70 | 0.80 | 0.36 | 1.16 |
| 20.50 | 1.61 | 0.06 | 0.60 |

A free-standing film of thickness d passes the share |(1 − r²) e^(iδ) / (1 − r² e^(2iδ))|² of the light, with r = (√ε − 1)/(√ε + 1) and δ = 2π √ε d/λ. The table gives it in %, for the mean permittivity.

| Wavelength (nm) | 50 nm | 200 nm | 1000 nm |
| --- | --- | --- | --- |
| 193 | 57.2 | 61.1 | 14.6 |
| 248 | 86.6 | 67.3 | 71.2 |
| 355 | 67.2 | 88.2 | 92.4 |
| 405 | 68.0 | 94.0 | 69.7 |
| 486 | 71.4 | 69.2 | 80.8 |
| 589 | 76.3 | 80.3 | 74.9 |
| 656 | 79.1 | 93.2 | 75.6 |
| 1064 | 89.8 | 77.8 | 70.5 |
| 1550 | 94.7 | 70.6 | 73.7 |
| 2500 | 97.9 | 79.0 | 70.7 |

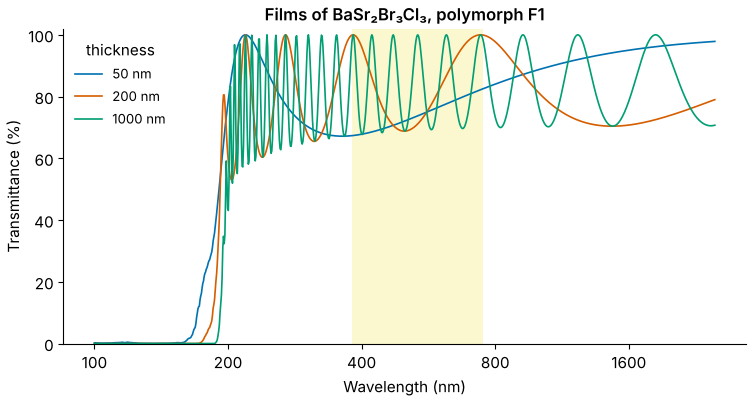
The transmittance of free-standing films of fine grains, with their interference fringes, moved up by 0.72 eV to HSE06's gap. Yellow marks the visible range.

#### Refractive index

Under the gap the principal indices are the roots of the tensor's eigenvalues, and the birefringence is the greatest less the least. The lattice's part, which lowers the index in the infrared, is left out.

| Wavelength (nm) | Least | Middle | Greatest | Mean | Birefringence |
| --- | --- | --- | --- | --- | --- |
| 248 | 2.066 | 2.069 | 2.079 | 2.071 | 0.012 |
| 355 | 1.925 | 1.927 | 1.934 | 1.929 | 0.009 |
| 405 | 1.901 | 1.903 | 1.910 | 1.904 | 0.008 |
| 486 | 1.879 | 1.880 | 1.886 | 1.882 | 0.008 |
| 589 | 1.863 | 1.864 | 1.871 | 1.866 | 0.007 |
| 656 | 1.857 | 1.858 | 1.864 | 1.860 | 0.007 |
| 1064 | 1.842 | 1.843 | 1.849 | 1.844 | 0.007 |
| 1550 | 1.837 | 1.838 | 1.844 | 1.840 | 0.007 |
| 2500 | 1.834 | 1.835 | 1.841 | 1.837 | 0.007 |
| 5000 | 1.833 | 1.834 | 1.840 | 1.836 | 0.007 |

The Abbe number is (n₅₈₉ − 1)/(n₄₈₆ − n₆₅₆) = 0.8660/0.02179 = 40. Infrared phonons and excitons, which are missing, would both lower it.

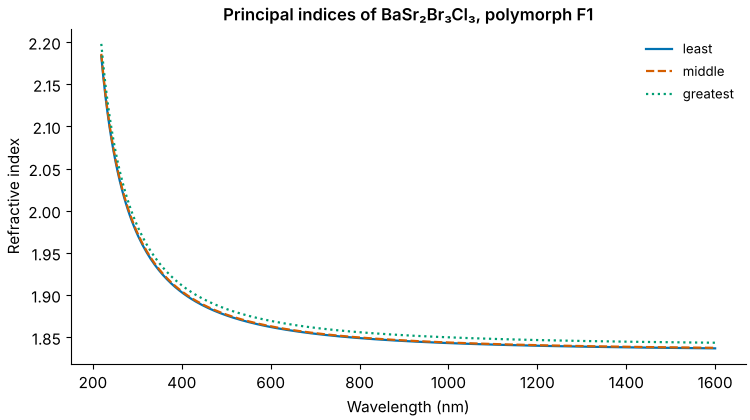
The three principal refractive indices where the crystal doesn't absorb by direct transitions, moved up by 0.72 eV to HSE06's gap. The lattice's part is left out.

Up to 4.32 eV the mean permittivity fits Sellmeier's form n² = 1.6131 + 1.7554 λ²/(λ² − 0.02106), with λ in µm, and misses by 1.5e-04 as a root mean square. From it come the group index, n − λ dn/dλ, and the dispersion of the group velocity, λ³/(2πc²) d²n/dλ². The lattice's part, which turns the dispersion negative in the infrared, is left out.

| Wavelength (nm) | Index | Group index | Dispersion (fs²/mm) |
| --- | --- | --- | --- |
| 355 | 1.929 | 2.148 | 508 |
| 405 | 1.904 | 2.060 | 392 |
| 486 | 1.882 | 1.982 | 288 |
| 589 | 1.866 | 1.931 | 218 |
| 656 | 1.860 | 1.911 | 189 |
| 1064 | 1.844 | 1.863 | 106 |
| 1550 | 1.840 | 1.848 | 71 |
| 2500 | 1.837 | 1.840 | 43 |

#### Excitons

The band structure's run gave the edges' curvatures along x, y and z, as inverse masses in units of the free electron's: 0.325, 1.659, 0.693 for holes and 1.764, 1.617, 1.711 for electrons. Their means are 0.892 and 1.697, so the reduced mass is μ = 1/(0.892 + 1.697) = 0.386. With the electronic permittivity ε = 3.37, the hydrogen model binds an exciton by 13.606 eV × μ/ε² = 463 meV, at a radius of 0.529 Å × ε/μ = 4.6 Å. That radius is under 8 Å, the least at which the model is trusted here, so the number only says that the exciton is tightly bound.

#### Error bars

Each value was found again from the coarser mesh's spectrum, and with the gap raised by its own error bar. Its error bar is the root of the sum of the two changes' squares. That covers the sampling of the Brillouin zone alone, and not along a₁, where both meshes have the same count. The last column has each value with r²SCAN+rVV10's own gap, and so shows how much it hangs on the functional. Neither covers excitons, local fields or the lattice's motion.

|  | Finer mesh | Coarser mesh | Gap raised by its error bar | ± | With no shift |
| --- | --- | --- | --- | --- | --- |
| Mean electronic permittivity after the shift | 3.368 | 3.367 | 3.366 | 0.003 | 3.547 |
| Least principal permittivity | 3.359 | 3.358 | 3.357 | 0.003 | 3.537 |
| Greatest principal permittivity | 3.384 | 3.383 | 3.381 | 0.003 | 3.564 |
| Mean index at 589 nm | 1.8660 | 1.8657 | 1.8652 | 0.0009 | 1.9223 |
| Birefringence at 589 nm without local fields | 0.0073 | 0.0077 | 0.0073 | 0.0004 | 0.0083 |
| Abbe number | 39.7 | 39.7 | 39.9 | 0.1 | 32.8 |
| Energy at which absorption first reaches 1 per µm (eV) | 6.380 | 6.325 | 6.390 | 0.055 | 5.674 |
| Absorption 0.5 eV above the least direct gap (1/µm) | 0.41 | 0.42 | 0.41 | 0.01 | 0.36 |
| Absorption 1 eV above the least direct gap (1/µm) | 11.18 | 9.73 | 11.24 | 1.46 | 9.95 |
| Reflectance at 589 nm (%) | 9.13 | 9.13 | 9.12 | 0.01 | 9.96 |

The error bar of HSE06's gaps is the 0.0116 eV between its two meshes, and covers the mesh alone.

#### Limits

The shift rests on HSE06. Another hybrid can give another gap, which the error bars don't cover.

The exciton's radius is too small for the hydrogen model, so its binding is only a rough size.

Local fields differ between the axes, so they can change the birefringence by far more than its error bar here. A self-consistent response to a field includes them, and this spectrum doesn't.



Further known sources of error: the limited number of empty bands.

## The gap against temperature of BaSr2Br3Cl3 in polymorph F1

Structure: F1-22 (P1), 36 atoms, which stands for 92% of the polymorph's weight at 300 K; these results are for that ordering alone

Atoms move even at 0 K, and that moves the band edges. The shift is found here by freezing the motion. In a supercell every phonon is given its root mean square amplitude at a temperature, with a random sign, and DFT gives the levels of that one arrangement. Each pattern of signs is calculated forward and reversed, which cancels every term that is odd in the displacements, and several patterns show how much is left of the cross terms between modes. The same signs serve at every temperature. Freezing the atoms is sound between levels that lie far more than a phonon's energy apart, and is rough for closer ones.

The levels are from VASP with r²SCAN+rVV10 at a cutoff of 500 eV. The density is summed at the one wave vector (¼, ¼, ¼) of the supercell, which can split degenerate levels a little, and the wave vectors of the band edges are added with no weight. The weighted point alone sets the Fermi level, so the occupations that VASP prints at the others mean nothing, and the edges are found by counting bands. Only differences from the same supercell at rest are used. A single edge's shift is measured from the cell's mean electrostatic potential, and only the gap's is free of that reference.

### The supercells and their phonons

A displaced supercell samples only the phonons whose waves fit it, so it should be wide in every direction. Among the multiples of the cell of its size, the roundest was taken, and a smaller one to show how much the size matters.

| Supercell | Atoms | Rows, in the cell's vectors | Lengths (Å) | Volume (Å³) |
| --- | --- | --- | --- | --- |
| Main | 72 | −1 −1 0; 0 1 1; −1 0 −1 | 12.21, 13.01, 13.93 | 2043 |
| Small | 36 | 1 0 0; 0 1 0; 0 0 1 | 9.20, 10.33, 12.23 | 1022 |

The phonons come from PET-MAD, a potential learned from r²SCAN, which is the one meant here unless another is named, by displacements of 0.02 Å at DFT's lattice. Its atoms were first relaxed, and moved by at most 0.014 Å. The modes are then laid on DFT's own positions. The main supercell has 213 modes besides the translations, all real. Their frequencies in THz are:

```
1.29 1.35 1.36 1.42 1.47 1.50 1.55 1.59 1.59 1.62 1.63 1.66 1.67 1.69 1.69 1.73
1.73 1.77 1.78 1.80 1.83 1.84 1.87 1.88 1.90 1.91 1.92 1.95 1.95 1.98 2.01 2.02
2.03 2.07 2.07 2.11 2.12 2.16 2.17 2.18 2.20 2.21 2.22 2.25 2.27 2.28 2.29 2.32
2.34 2.34 2.34 2.36 2.38 2.39 2.43 2.43 2.45 2.46 2.47 2.48 2.52 2.52 2.53 2.54
2.58 2.58 2.59 2.61 2.62 2.63 2.64 2.65 2.66 2.68 2.71 2.72 2.74 2.74 2.75 2.76
2.76 2.79 2.80 2.80 2.82 2.85 2.85 2.85 2.87 2.89 2.90 2.90 2.91 2.93 2.94 2.96
2.97 2.97 2.99 2.99 3.01 3.03 3.04 3.05 3.06 3.08 3.09 3.09 3.13 3.13 3.17 3.21
3.21 3.23 3.25 3.27 3.29 3.30 3.31 3.34 3.35 3.38 3.40 3.42 3.45 3.46 3.53 3.54
3.54 3.56 3.62 3.63 3.71 3.79 3.83 3.83 3.88 3.99 4.10 4.17 4.23 4.54 4.55 4.55
4.58 4.58 4.60 4.64 4.72 4.74 4.76 4.76 4.81 4.81 4.87 4.90 4.92 4.94 4.97 5.01
5.02 5.04 5.07 5.08 5.12 5.22 5.27 5.28 5.31 5.38 5.40 5.40 5.41 5.43 5.45 5.47
5.50 5.55 5.57 5.60 5.62 5.66 5.70 5.72 5.73 5.74 5.74 5.76 5.78 5.80 5.84 5.86
5.88 5.88 5.91 5.93 5.96 5.97 5.97 5.97 6.05 6.08 6.08 6.09 6.11 6.16 6.18 6.22
6.22 6.25 6.27 6.34 6.38
```

A mode of angular frequency ω has the mean square amplitude σ² = (ħ/2ω) coth(ħω/2kT), in coordinates weighted by the square root of the mass. Summed over the modes, that gives each element's root mean square displacement along one axis, in pm:

| T (K) | Cl | Br | Sr | Ba |
| --- | --- | --- | --- | --- |
| 0 | 5.6 | 4.9 | 4.6 | 3.8 |
| 75 | 6.3 | 6.2 | 5.9 | 5.0 |
| 150 | 7.8 | 8.2 | 7.8 | 6.7 |
| 300 | 10.6 | 11.4 | 10.8 | 9.3 |
| 600 | 14.8 | 16.1 | 15.1 | 13.1 |

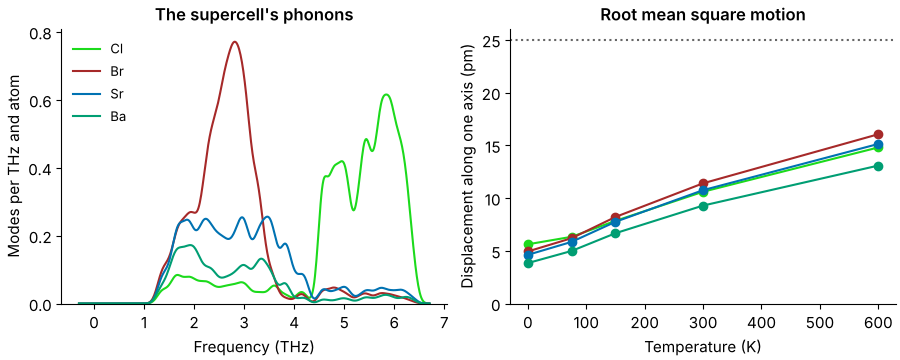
The phonons from which the supercell of 72 atoms is displaced, divided among the elements by their shares of each mode's kinetic energy (left), and each element's harmonic motion (right). Temperatures at which any element passes the dotted line aren't used.

Harmonic motion is taken as a guide only up to 25 pm, and the supercells are displaced as at 0, 300 and 600 K.

### The main supercell, of 72 atoms

At rest its 576 electrons fill 288 bands. VASP's settings, its cycles and its levels round the gap were:

```
ENCUT = 500
EDIFF = 2.16e-05
NBANDS = 353
ISMEAR = 0
SIGMA = 0.02
METAGGA = R2SCAN
LUSE_VDW = True
BPARAM = 11.95
CPARAM = 0.0093
ISYM = -1
```

```
       N       E                     dE             d eps       ncg     rms          rms(c)
DAV:   1    -0.118000113339E+04   -0.11800E+04   -0.15025E+01  1500   0.847E+00    0.299E+01
DAV:   2    -0.118010479195E+04   -0.10366E+00   -0.12299E+00  2580   0.330E+00    0.181E+01
DAV:   3    -0.118008400656E+04    0.20785E-01   -0.42615E-01  2010   0.111E+00    0.298E+00
DAV:   4    -0.118007706472E+04    0.69418E-02   -0.77203E-02  1845   0.538E-01    0.159E+00
DAV:   5    -0.118007759502E+04   -0.53031E-03   -0.78943E-03  2325   0.190E-01    0.184E-01
DAV:   6    -0.118007759145E+04    0.35687E-05   -0.35449E-04  1830   0.415E-02    0.130E-01
DAV:   7    -0.118007755868E+04    0.32770E-04   -0.28269E-04  2055   0.331E-02    0.140E-01
DAV:   8    -0.118007755233E+04    0.63561E-05   -0.50400E-05  1260   0.169E-02    0.353E-02
DAV:   9    -0.118007754629E+04    0.60373E-05   -0.31167E-05  1230   0.258E-02    0.532E-02
DAV:  10    -0.118007754705E+04   -0.75959E-06   -0.11491E-05  1080   0.134E-02    0.381E-02
DAV:  11    -0.118007754775E+04   -0.70185E-06   -0.10417E-05  1125   0.185E-02    0.158E-02
DAV:  12    -0.118007754792E+04   -0.16490E-06   -0.95255E-06   990   0.134E-02
   1 F= -.11800775E+04 E0= -.11800775E+04  d E =-.151915E-13
```

```
 k-point     2 :       0.0000    0.0000    0.0000
  band No.  band energies     occupation
    283       1.3017      2.00000
    284       1.3019      2.00000
    285       1.3139      2.00000
    286       1.3350      2.00000
    287       1.4057      2.00000
    288       1.5177      1.95523
    289       6.5619      0.00000
    290       7.0688      0.00000
    291       7.2462      0.00000
    292       7.3173      0.00000
    293       7.4440      0.00000
    294       7.5307      0.00000
```

In the supercell's zone the valence edge lies at Γ, and the conduction edge at Γ. The gap at rest is 6.5619 − 1.5177 = 5.0442 eV, the energy is −1180.0775 eV, and the root mean square force 0.005 eV/Å.

Vibrations mix levels that are closer than a phonon's energy, which here reaches 26 meV. So each edge is followed as the mean of a group of levels, cut off at the widest spacing that starts within 35 meV of the edge and ends beyond 35 meV. That is one level for the valence edge, at 1.5177 eV, and one level for the conduction edge, at 6.5619 eV. Their separation at rest is 5.0442 eV, and its change is taken as the gap's shift.

#### Main supercell at 0 K

Pattern 1, forward: 12 cycles, energy −1179.2979 eV, root mean square force 0.177 eV/Å.

```
 k-point     2 :       0.0000    0.0000    0.0000
  band No.  band energies     occupation
    283       1.3396      2.00000
    284       1.3488      2.00000
    285       1.3768      2.00000
    286       1.4041      2.00000
    287       1.4460      2.00000
    288       1.5452      2.00000
    289       6.5623      0.00000
    290       7.0534      0.00000
    291       7.2289      0.00000
    292       7.2935      0.00000
    293       7.3946      0.00000
    294       7.5191      0.00000
```

Pattern 1, reversed: 12 cycles, energy −1179.2674 eV, root mean square force 0.189 eV/Å.

```
 k-point     2 :       0.0000    0.0000    0.0000
  band No.  band energies     occupation
    283       1.3169      2.00000
    284       1.3454      2.00000
    285       1.3613      2.00000
    286       1.3850      2.00000
    287       1.4338      2.00000
    288       1.5470      2.00000
    289       6.5548      0.00000
    290       7.0586      0.00000
    291       7.2207      0.00000
    292       7.3106      0.00000
    293       7.4283      0.00000
    294       7.4963      0.00000
```

Pattern 2, forward: 12 cycles, energy −1179.2919 eV, root mean square force 0.178 eV/Å.

```
 k-point     2 :       0.0000    0.0000    0.0000
  band No.  band energies     occupation
    283       1.3383      2.00000
    284       1.3465      2.00000
    285       1.3910      2.00000
    286       1.4155      2.00000
    287       1.4500      2.00000
    288       1.5581      2.00000
    289       6.5456      0.00000
    290       7.0418      0.00000
    291       7.2480      0.00000
    292       7.2881      0.00000
    293       7.4058      0.00000
    294       7.4870      0.00000
```

Pattern 2, reversed: 12 cycles, energy −1179.2827 eV, root mean square force 0.182 eV/Å.

```
 k-point     2 :       0.0000    0.0000    0.0000
  band No.  band energies     occupation
    283       1.3305      2.00000
    284       1.3462      2.00000
    285       1.3739      2.00000
    286       1.4055      2.00000
    287       1.4406      2.00000
    288       1.5604      2.00000
    289       6.5700      0.00000
    290       7.0551      0.00000
    291       7.2245      0.00000
    292       7.3017      0.00000
    293       7.4119      0.00000
    294       7.5145      0.00000
```

Pattern 3, forward: 12 cycles, energy −1179.3087 eV, root mean square force 0.181 eV/Å.

```
 k-point     2 :       0.0000    0.0000    0.0000
  band No.  band energies     occupation
    283       1.3118      2.00000
    284       1.3506      2.00000
    285       1.3685      2.00000
    286       1.3946      2.00000
    287       1.4265      2.00000
    288       1.5571      2.00000
    289       6.5565      0.00000
    290       7.0521      0.00000
    291       7.2223      0.00000
    292       7.3091      0.00000
    293       7.3805      0.00000
    294       7.5135      0.00000
```

Pattern 3, reversed: 12 cycles, energy −1179.2779 eV, root mean square force 0.182 eV/Å.

```
 k-point     2 :       0.0000    0.0000    0.0000
  band No.  band energies     occupation
    283       1.3003      2.00000
    284       1.3217      2.00000
    285       1.3654      2.00000
    286       1.3863      2.00000
    287       1.4574      2.00000
    288       1.5267      2.00000
    289       6.5580      0.00000
    290       7.0448      0.00000
    291       7.2206      0.00000
    292       7.3070      0.00000
    293       7.4422      0.00000
    294       7.4726      0.00000
```

| Pattern | Separation, forward (eV) | Reversed (eV) | Their mean (eV) | Less that at rest (meV) | Valence edge's shift (meV) | Conduction edge's shift (meV) |
| --- | --- | --- | --- | --- | --- | --- |
| 1 | 5.0171 | 5.0078 | 5.0124 | −31.8 | +28.4 | −3.3 |
| 2 | 4.9875 | 5.0096 | 4.9986 | −45.6 | +41.5 | −4.1 |
| 3 | 4.9994 | 5.0313 | 5.0153 | −28.9 | +24.2 | −4.6 |

The mean shift of the gap is −35.4 meV, with a standard error of 5.2 meV over the 3 patterns.

#### Main supercell at 300 K

Pattern 1, forward: 12 cycles, energy −1177.2244 eV, root mean square force 0.325 eV/Å.

```
 k-point     2 :       0.0000    0.0000    0.0000
  band No.  band energies     occupation
    283       1.4490      2.00000
    284       1.4596      2.00000
    285       1.4854      2.00000
    286       1.5310      2.00000
    287       1.5641      2.00000
    288       1.6150      1.99996
    289       6.5610      0.00000
    290       7.0068      0.00000
    291       7.1910      0.00000
    292       7.2328      0.00000
    293       7.2732      0.00000
    294       7.4616      0.00000
```

Pattern 1, reversed: 12 cycles, energy −1177.0017 eV, root mean square force 0.380 eV/Å.

```
 k-point     2 :       0.0000    0.0000    0.0000
  band No.  band energies     occupation
    283       1.3944      2.00000
    284       1.4310      2.00000
    285       1.4574      2.00000
    286       1.4977      2.00000
    287       1.5222      2.00000
    288       1.6551      2.00000
    289       6.5475      0.00000
    290       7.0195      0.00000
    291       7.1478      0.00000
    292       7.2915      0.00000
    293       7.3476      0.00000
    294       7.4495      0.00000
```

Pattern 2, forward: 12 cycles, energy −1177.1800 eV, root mean square force 0.327 eV/Å.

```
 k-point     2 :       0.0000    0.0000    0.0000
  band No.  band energies     occupation
    283       1.4338      2.00000
    284       1.4504      2.00000
    285       1.4731      2.00000
    286       1.5270      2.00000
    287       1.5353      2.00000
    288       1.6374      2.00000
    289       6.5287      0.00000
    290       6.9766      0.00000
    291       7.2040      0.00000
    292       7.2292      0.00000
    293       7.3009      0.00000
    294       7.4307      0.00000
```

Pattern 2, reversed: 12 cycles, energy −1177.1735 eV, root mean square force 0.330 eV/Å.

```
 k-point     2 :       0.0000    0.0000    0.0000
  band No.  band energies     occupation
    283       1.4282      2.00000
    284       1.4582      2.00000
    285       1.4953      2.00000
    286       1.5052      2.00000
    287       1.5871      2.00000
    288       1.6743      2.00000
    289       6.5681      0.00000
    290       7.0125      0.00000
    291       7.1847      0.00000
    292       7.2480      0.00000
    293       7.3145      0.00000
    294       7.4336      0.00000
```

Pattern 3, forward: 12 cycles, energy −1177.3194 eV, root mean square force 0.320 eV/Å.

```
 k-point     2 :       0.0000    0.0000    0.0000
  band No.  band energies     occupation
    283       1.3919      2.00000
    284       1.4286      2.00000
    285       1.4624      2.00000
    286       1.4762      2.00000
    287       1.5260      2.00000
    288       1.6332      2.00000
    289       6.5339      0.00000
    290       7.0045      0.00000
    291       7.1618      0.00000
    292       7.2380      0.00000
    293       7.2922      0.00000
    294       7.4658      0.00000
```

Pattern 3, reversed: 12 cycles, energy −1177.0778 eV, root mean square force 0.345 eV/Å.

```
 k-point     2 :       0.0000    0.0000    0.0000
  band No.  band energies     occupation
    283       1.3922      2.00000
    284       1.4130      2.00000
    285       1.4581      2.00000
    286       1.4741      2.00000
    287       1.5591      2.00000
    288       1.6210      2.00000
    289       6.5599      0.00000
    290       6.9686      0.00000
    291       7.1510      0.00000
    292       7.2650      0.00000
    293       7.3595      0.00000
    294       7.4355      0.00000
```

| Pattern | Separation, forward (eV) | Reversed (eV) | Their mean (eV) | Less that at rest (meV) | Valence edge's shift (meV) | Conduction edge's shift (meV) |
| --- | --- | --- | --- | --- | --- | --- |
| 1 | 4.9460 | 4.8924 | 4.9192 | −125.0 | +117.4 | −7.6 |
| 2 | 4.8913 | 4.8938 | 4.8925 | −151.7 | +138.2 | −13.5 |
| 3 | 4.9007 | 4.9389 | 4.9198 | −124.4 | +109.4 | −15.0 |

The mean shift of the gap is −133.7 meV, with a standard error of 9.0 meV over the 3 patterns.

#### Main supercell at 600 K

Pattern 1, forward: 12 cycles, energy −1174.3357 eV, root mean square force 0.495 eV/Å.

```
 k-point     2 :       0.0000    0.0000    0.0000
  band No.  band energies     occupation
    283       1.5165      2.00000
    284       1.5667      2.00000
    285       1.6291      2.00000
    286       1.6835      2.00000
    287       1.7071      2.00000
    288       1.7638      2.00000
    289       6.5493      0.00000
    290       6.9442      0.00000
    291       7.1209      0.00000
    292       7.1337      0.00000
    293       7.1872      0.00000
    294       7.3857      0.00000
```

Pattern 1, reversed: 12 cycles, energy −1173.6698 eV, root mean square force 0.630 eV/Å.

```
 k-point     2 :       0.0000    0.0000    0.0000
  band No.  band energies     occupation
    283       1.5108      2.00000
    284       1.5269      2.00000
    285       1.5628      2.00000
    286       1.6012      2.00000
    287       1.6514      2.00000
    288       1.7976      2.00000
    289       6.5341      0.00000
    290       6.9452      0.00000
    291       7.0747      0.00000
    292       7.2421      0.00000
    293       7.2592      0.00000
    294       7.3600      0.00000
```

Pattern 2, forward: 12 cycles, energy −1174.2674 eV, root mean square force 0.489 eV/Å.

```
 k-point     2 :       0.0000    0.0000    0.0000
  band No.  band energies     occupation
    283       1.5336      2.00000
    284       1.5529      2.00000
    285       1.5705      2.00000
    286       1.6315      2.00000
    287       1.6515      2.00000
    288       1.7474      2.00000
    289       6.5062      0.00000
    290       6.8861      0.00000
    291       7.1000      0.00000
    292       7.1580      0.00000
    293       7.2193      0.00000
    294       7.3465      0.00000
```

Pattern 2, reversed: 12 cycles, energy −1174.2637 eV, root mean square force 0.492 eV/Å.

```
 k-point     2 :       0.0000    0.0000    0.0000
  band No.  band energies     occupation
    283       1.5262      2.00000
    284       1.5922      2.00000
    285       1.6021      2.00000
    286       1.6720      2.00000
    287       1.7794      2.00000
    288       1.8232      2.00000
    289       6.5578      0.00000
    290       6.9522      0.00000
    291       7.1274      0.00000
    292       7.1796      0.00000
    293       7.2243      0.00000
    294       7.3594      0.00000
```

Pattern 3, forward: 12 cycles, energy −1174.6072 eV, root mean square force 0.471 eV/Å.

```
 k-point     2 :       0.0000    0.0000    0.0000
  band No.  band energies     occupation
    283       1.4841      2.00000
    284       1.4935      2.00000
    285       1.5777      2.00000
    286       1.6007      2.00000
    287       1.6505      2.00000
    288       1.7209      2.00000
    289       6.4970      0.00000
    290       6.9359      0.00000
    291       7.0829      0.00000
    292       7.1392      0.00000
    293       7.2498      0.00000
    294       7.4053      0.00000
```

Pattern 3, reversed: 12 cycles, energy −1173.9369 eV, root mean square force 0.530 eV/Å.

```
 k-point     2 :       0.0000    0.0000    0.0000
  band No.  band energies     occupation
    283       1.4892      2.00000
    284       1.5323      2.00000
    285       1.5665      2.00000
    286       1.5781      2.00000
    287       1.6701      2.00000
    288       1.7707      2.00000
    289       6.5528      0.00000
    290       6.8677      0.00000
    291       7.0629      0.00000
    292       7.1875      0.00000
    293       7.2562      0.00000
    294       7.3801      0.00000
```

| Pattern | Separation, forward (eV) | Reversed (eV) | Their mean (eV) | Less that at rest (meV) | Valence edge's shift (meV) | Conduction edge's shift (meV) |
| --- | --- | --- | --- | --- | --- | --- |
| 1 | 4.7855 | 4.7365 | 4.7610 | −283.2 | +263.0 | −20.2 |
| 2 | 4.7588 | 4.7346 | 4.7467 | −297.5 | +267.6 | −29.9 |
| 3 | 4.7761 | 4.7821 | 4.7791 | −265.1 | +228.1 | −37.0 |

The mean shift of the gap is −281.9 meV, with a standard error of 9.4 meV over the 3 patterns.

### The small supercell, of 36 atoms

At rest its 288 electrons fill 144 bands. VASP's settings, its cycles and its levels round the gap were:

```
ENCUT = 500
EDIFF = 1.08e-05
NBANDS = 177
ISMEAR = 0
SIGMA = 0.02
METAGGA = R2SCAN
LUSE_VDW = True
BPARAM = 11.95
CPARAM = 0.0093
ISYM = -1
```

```
       N       E                     dE             d eps       ncg     rms          rms(c)
DAV:   1    -0.590012171500E+03   -0.59001E+03   -0.74881E+00   744   0.852E+00    0.217E+01
DAV:   2    -0.590063904776E+03   -0.51733E-01   -0.59491E-01  1264   0.325E+00    0.131E+01
DAV:   3    -0.590055325537E+03    0.85792E-02   -0.17417E-01   992   0.106E+00    0.211E+00
DAV:   4    -0.590053180406E+03    0.21451E-02   -0.34746E-02   920   0.521E-01    0.110E+00
DAV:   5    -0.590053442835E+03   -0.26243E-03   -0.39326E-03  1152   0.195E-01    0.294E-01
DAV:   6    -0.590053458618E+03   -0.15783E-04   -0.19450E-04   944   0.412E-02    0.698E-02
DAV:   7    -0.590053428109E+03    0.30509E-04   -0.20173E-04  1000   0.364E-02    0.558E-02
DAV:   8    -0.590053425941E+03    0.21681E-05   -0.27671E-05   656   0.198E-02    0.214E-02
DAV:   9    -0.590053423240E+03    0.27009E-05   -0.59901E-06   552   0.157E-02    0.125E-02
DAV:  10    -0.590053421970E+03    0.12702E-05   -0.77476E-06   576   0.185E-02    0.102E-02
DAV:  11    -0.590053422626E+03   -0.65594E-06   -0.79742E-06   528   0.175E-02    0.190E-03
DAV:  12    -0.590053423090E+03   -0.46396E-06   -0.43156E-06   512   0.159E-02
   1 F= -.59005342E+03 E0= -.59005342E+03  d E =-.251425E-26
```

```
 k-point     2 :       0.0000    0.0000    0.0000
  band No.  band energies     occupation
    139       1.2262      2.00000
    140       1.2523      2.00000
    141       1.3012      2.00000
    142       1.3345      2.00000
    143       1.4052      2.00000
    144       1.5171      0.43675
    145       6.5618      0.00000
    146       7.0687      0.00000
    147       7.2461      0.00000
    148       7.3172      0.00000
    149       7.7098      0.00000
    150       7.8298      0.00000
```

In the supercell's zone the valence edge lies at Γ, and the conduction edge at Γ. The gap at rest is 6.5618 − 1.5171 = 5.0447 eV, the energy is −590.0534 eV, and the root mean square force 0.007 eV/Å.

Vibrations mix levels that are closer than a phonon's energy, which here reaches 26 meV. So each edge is followed as the mean of a group of levels, cut off at the widest spacing that starts within 35 meV of the edge and ends beyond 35 meV. That is one level for the valence edge, at 1.5171 eV, and one level for the conduction edge, at 6.5618 eV. Their separation at rest is 5.0447 eV, and its change is taken as the gap's shift.

#### Small supercell at 300 K

Pattern 1, forward: 12 cycles, energy −588.6191 eV, root mean square force 0.319 eV/Å.

```
 k-point     2 :       0.0000    0.0000    0.0000
  band No.  band energies     occupation
    139       1.3155      2.00000
    140       1.3761      2.00000
    141       1.3998      2.00000
    142       1.4572      2.00000
    143       1.5080      2.00000
    144       1.6119      1.89704
    145       6.5543      0.00000
    146       6.9456      0.00000
    147       7.2087      0.00000
    148       7.2896      0.00000
    149       7.6471      0.00000
    150       7.6969      0.00000
```

Pattern 1, reversed: 12 cycles, energy −588.6433 eV, root mean square force 0.329 eV/Å.

```
 k-point     2 :       0.0000    0.0000    0.0000
  band No.  band energies     occupation
    139       1.2959      2.00000
    140       1.3334      2.00000
    141       1.3730      2.00000
    142       1.4293      2.00000
    143       1.5124      2.00000
    144       1.6309      1.93969
    145       6.5825      0.00000
    146       7.0186      0.00000
    147       7.2213      0.00000
    148       7.2443      0.00000
    149       7.5679      0.00000
    150       7.6651      0.00000
```

Pattern 2, forward: 12 cycles, energy −588.6118 eV, root mean square force 0.357 eV/Å.

```
 k-point     2 :       0.0000    0.0000    0.0000
  band No.  band energies     occupation
    139       1.2941      2.00000
    140       1.3253      2.00000
    141       1.3658      2.00000
    142       1.4550      2.00000
    143       1.5419      2.00000
    144       1.6782      2.00000
    145       6.5069      0.00000
    146       6.9667      0.00000
    147       7.2459      0.00000
    148       7.2905      0.00000
    149       7.5669      0.00000
    150       7.6251      0.00000
```

Pattern 2, reversed: 12 cycles, energy −588.6153 eV, root mean square force 0.346 eV/Å.

```
 k-point     2 :       0.0000    0.0000    0.0000
  band No.  band energies     occupation
    139       1.3162      2.00000
    140       1.3676      2.00000
    141       1.4018      2.00000
    142       1.4836      2.00000
    143       1.6288      2.00000
    144       1.6766      2.00000
    145       6.5758      0.00000
    146       7.0182      0.00000
    147       7.2089      0.00000
    148       7.2347      0.00000
    149       7.5108      0.00000
    150       7.6737      0.00000
```

| Pattern | Separation, forward (eV) | Reversed (eV) | Their mean (eV) | Less that at rest (meV) | Valence edge's shift (meV) | Conduction edge's shift (meV) |
| --- | --- | --- | --- | --- | --- | --- |
| 1 | 4.9424 | 4.9516 | 4.9470 | −97.7 | +104.3 | +6.6 |
| 2 | 4.8287 | 4.8992 | 4.8639 | −180.7 | +160.3 | −20.5 |

The mean shift of the gap is −139.2 meV, with a standard error of 41.5 meV over the 2 patterns.

### Wider groups of levels

Displacements also make the edge's levels repel those a little further out. That narrows the gap in the real crystal too, but a supercell holds only a few of those levels, and one that happens to lie close can push far too hard. In a flat band the outermost level is also just that of the site which the displacements favour most. The mean of a wider group, cut off at the widest spacing between 0.15 and 0.35 eV from the edge, has none of these effects among its own levels, real or not, though it keeps those with deeper ones, and may take in other bands that move differently. Its difference from the edge's own shift is counted as an error. In the main supercell the wide groups have 2 and 1 of the valence and conduction levels, whose means lie 5.1002 eV apart at rest. In the small supercell the wide groups have 2 and 1 of the valence and conduction levels, whose means lie 5.1006 eV apart at rest.

| Supercell | T (K) | Pattern | Separation, forward (eV) | Reversed (eV) | Their mean less that at rest (meV) |
| --- | --- | --- | --- | --- | --- |
| Main | 0 | 1 | 5.0667 | 5.0644 | −34.6 |
| Main | 0 | 2 | 5.0416 | 5.0695 | −44.7 |
| Main | 0 | 3 | 5.0647 | 5.0659 | −34.9 |
| Main | 300 | 1 | 4.9714 | 4.9588 | −135.0 |
| Main | 300 | 2 | 4.9423 | 4.9374 | −160.3 |
| Main | 300 | 3 | 4.9543 | 4.9699 | −138.1 |
| Main | 600 | 1 | 4.8138 | 4.8096 | −288.5 |
| Main | 600 | 2 | 4.8067 | 4.7565 | −318.6 |
| Main | 600 | 3 | 4.8113 | 4.8324 | −278.3 |
| Small | 300 | 1 | 4.9943 | 5.0108 | −98.1 |
| Small | 300 | 2 | 4.8968 | 4.9231 | −190.7 |

### The amplitudes against DFT's forces

The displaced supercells also test the amplitudes. DFT's forces F do the work W = −F·u against the displacements u, which for harmonic motion is twice the energy E above rest. So 2E − W/2 is the quadratic part of DFT's energy, which should equal the potential's harmonic energy, and W/2 − E is the quartic part.

| T (K) | Pattern | Potential's harmonic energy (eV) | E, mean of the pair (eV) | W, mean of the pair (eV) | Quadratic part (eV) | Quartic part (eV) |
| --- | --- | --- | --- | --- | --- | --- |
| 0 | 1 | 0.790 | 0.795 | 1.607 | 0.786 | 0.009 |
| 0 | 2 | 0.790 | 0.790 | 1.590 | 0.786 | 0.005 |
| 0 | 3 | 0.790 | 0.784 | 1.581 | 0.778 | 0.006 |
| 300 | 1 | 2.841 | 2.965 | 6.221 | 2.819 | 0.146 |
| 300 | 2 | 2.841 | 2.901 | 5.952 | 2.826 | 0.075 |
| 300 | 3 | 2.841 | 2.879 | 5.950 | 2.783 | 0.096 |
| 600 | 1 | 5.551 | 6.075 | 13.321 | 5.489 | 0.586 |
| 600 | 2 | 5.551 | 5.812 | 12.215 | 5.517 | 0.295 |
| 600 | 3 | 5.551 | 5.806 | 12.361 | 5.430 | 0.375 |

The mean work over twice the potential's mean harmonic energy is r = 1.008 at 0 K, r = 1.063 at 300 K and r = 1.138 at 600 K. A ratio above 1, from either part, means that DFT's own amplitudes would be smaller. Their squares, and with them the shift, go as 1/√r at 0 K and nearer to 1/r when warm.

### Polar waves longer than the supercell

A periodic supercell holds no wave longer than itself, and so misses the long-range field of those longitudinal optical phonons, which binds a free electron and a free hole. That part is added by Fröhlich's model, to lowest order, over a sphere of wave vectors with the volume of the supercell's zone. Its radius is q = (6π²/2043)^(1/3) = 0.3072 Å⁻¹. A phonon of energy ħω and strength s moves an edge of mass m into the gap by s (e²k/π) [(n + 1) arctan(q/k) + (n/2) ln|(q − k)/(q + k)|], where k = √(2mω/ħ), n is its Bose occupation and e² = 14.400 eV Å. The second term, for absorption, works against the first, so this part need not grow on warming. Its singularity at q = k is rounded off over a tenth of k.

The phonons and strengths are the poles of the inverse of the direction-averaged permittivity, from this structure's Born charges, modes at Γ and electronic permittivity, ε∞ = 3.340. Those three are taken from the calculation of the permittivity and Born charges, by perturbation theory and finite displacements. The strengths add up to 0.1887, which is 1/ε∞ less the inverse of the static permittivity. The bands' curvatures are second differences of VASP's r²SCAN levels in the relaxed structure, at each edge and 0.05 Å⁻¹ to either side of it:

| Inverse mass (1/mₑ) | Along x | Along y | Along z |
| --- | --- | --- | --- |
| Holes | 0.325 | 1.659 | 0.693 |
| Electrons | 1.764 | 1.617 | 1.711 |

The masses are the inverses of these. The formula is averaged over 400 directions d, along each of which the inverse mass is the sum of d²/m over x, y and z.

| Phonon (meV) | Strength s | Hole at 0 K (meV) | Electron at 0 K (meV) | Hole at 300 K (meV) | Electron at 300 K (meV) | Hole at 600 K (meV) | Electron at 600 K (meV) |
| --- | --- | --- | --- | --- | --- | --- | --- |
| 5.56 | 0.0002 | 0.1 | 0.0 | 0.3 | 0.2 | 0.6 | 0.4 |
| 6.70 | 0.0002 | 0.1 | 0.0 | 0.2 | 0.2 | 0.4 | 0.3 |
| 6.84 | 0.0003 | 0.1 | 0.1 | 0.4 | 0.3 | 0.8 | 0.6 |
| 7.06 | 0.0003 | 0.1 | 0.1 | 0.4 | 0.3 | 0.8 | 0.6 |
| 7.27 | 0.0003 | 0.1 | 0.1 | 0.4 | 0.3 | 0.7 | 0.5 |
| 7.43 | 0.0002 | 0.1 | 0.0 | 0.2 | 0.1 | 0.3 | 0.3 |
| 8.21 | 0.0002 | 0.1 | 0.0 | 0.2 | 0.1 | 0.4 | 0.3 |
| 8.28 | 0.0004 | 0.1 | 0.1 | 0.5 | 0.3 | 0.8 | 0.6 |
| 8.76 | 0.0007 | 0.2 | 0.2 | 0.8 | 0.6 | 1.4 | 1.0 |
| 8.91 | 0.0002 | 0.1 | 0.0 | 0.2 | 0.1 | 0.3 | 0.3 |
| 9.10 | 0.0001 | 0.0 | 0.0 | 0.1 | 0.1 | 0.2 | 0.2 |
| 9.12 | 0.0004 | 0.1 | 0.1 | 0.4 | 0.3 | 0.7 | 0.5 |
| 9.32 | 0.0002 | 0.1 | 0.0 | 0.2 | 0.1 | 0.4 | 0.3 |
| 9.45 | 0.0002 | 0.1 | 0.1 | 0.3 | 0.2 | 0.5 | 0.3 |
| 9.73 | 0.0002 | 0.1 | 0.1 | 0.2 | 0.2 | 0.4 | 0.3 |
| 9.78 | 0.0002 | 0.1 | 0.1 | 0.2 | 0.1 | 0.4 | 0.3 |
| 10.28 | 0.0003 | 0.1 | 0.1 | 0.3 | 0.2 | 0.5 | 0.4 |
| 10.47 | 0.0002 | 0.1 | 0.0 | 0.2 | 0.1 | 0.3 | 0.2 |
| 10.54 | 0.0002 | 0.1 | 0.0 | 0.2 | 0.1 | 0.3 | 0.2 |
| 10.72 | 0.0003 | 0.1 | 0.1 | 0.3 | 0.2 | 0.5 | 0.4 |
| 10.89 | 0.0003 | 0.1 | 0.1 | 0.3 | 0.2 | 0.5 | 0.4 |
| 11.47 | 0.0003 | 0.1 | 0.1 | 0.3 | 0.2 | 0.5 | 0.4 |
| 12.05 | 0.0004 | 0.2 | 0.1 | 0.4 | 0.3 | 0.7 | 0.5 |
| 12.15 | 0.0003 | 0.1 | 0.1 | 0.3 | 0.2 | 0.6 | 0.4 |
| 12.77 | 0.0002 | 0.1 | 0.0 | 0.1 | 0.1 | 0.3 | 0.2 |
| 12.97 | 0.0007 | 0.3 | 0.2 | 0.6 | 0.5 | 1.1 | 0.8 |
| 13.17 | 0.0004 | 0.2 | 0.1 | 0.4 | 0.3 | 0.7 | 0.5 |
| 13.55 | 0.0004 | 0.2 | 0.1 | 0.4 | 0.3 | 0.7 | 0.5 |
| 13.74 | 0.0002 | 0.1 | 0.1 | 0.2 | 0.1 | 0.3 | 0.3 |
| 13.94 | 0.0010 | 0.4 | 0.3 | 0.9 | 0.7 | 1.5 | 1.2 |
| 14.49 | 0.0003 | 0.1 | 0.1 | 0.2 | 0.2 | 0.4 | 0.3 |
| 14.54 | 0.0009 | 0.4 | 0.3 | 0.8 | 0.6 | 1.3 | 1.0 |
| 14.95 | 0.0002 | 0.1 | 0.1 | 0.2 | 0.1 | 0.3 | 0.2 |
| 15.23 | 0.0002 | 0.1 | 0.1 | 0.2 | 0.1 | 0.3 | 0.2 |
| 15.32 | 0.0008 | 0.3 | 0.2 | 0.7 | 0.5 | 1.1 | 0.9 |
| 15.66 | 0.0030 | 1.3 | 1.0 | 2.6 | 2.0 | 4.4 | 3.4 |
| 15.84 | 0.0075 | 3.3 | 2.4 | 6.5 | 4.9 | 10.8 | 8.3 |
| 16.00 | 0.0308 | 13.7 | 9.9 | 26.6 | 20.1 | 44.2 | 34.0 |
| 17.31 | 0.0004 | 0.2 | 0.1 | 0.4 | 0.3 | 0.6 | 0.5 |
| 18.88 | 0.0001 | 0.1 | 0.1 | 0.1 | 0.1 | 0.2 | 0.2 |
| 19.05 | 0.0003 | 0.1 | 0.1 | 0.3 | 0.2 | 0.4 | 0.3 |
| 19.13 | 0.0003 | 0.2 | 0.1 | 0.3 | 0.2 | 0.4 | 0.3 |
| 19.47 | 0.0018 | 0.8 | 0.6 | 1.4 | 1.1 | 2.3 | 1.8 |
| 19.87 | 0.0031 | 1.5 | 1.1 | 2.5 | 1.9 | 4.0 | 3.1 |
| 20.12 | 0.0003 | 0.2 | 0.1 | 0.3 | 0.2 | 0.4 | 0.3 |
| 20.35 | 0.0002 | 0.1 | 0.1 | 0.2 | 0.1 | 0.3 | 0.2 |
| 20.48 | 0.0003 | 0.1 | 0.1 | 0.2 | 0.2 | 0.3 | 0.3 |
| 20.73 | 0.0002 | 0.1 | 0.1 | 0.2 | 0.2 | 0.3 | 0.2 |
| 20.91 | 0.0003 | 0.2 | 0.1 | 0.2 | 0.2 | 0.4 | 0.3 |
| 21.88 | 0.0016 | 0.8 | 0.6 | 1.3 | 1.0 | 2.0 | 1.5 |
| 22.20 | 0.0038 | 1.9 | 1.4 | 3.0 | 2.3 | 4.7 | 3.7 |
| 22.39 | 0.0022 | 1.1 | 0.8 | 1.7 | 1.3 | 2.7 | 2.1 |
| 22.62 | 0.0010 | 0.5 | 0.4 | 0.8 | 0.6 | 1.2 | 1.0 |
| 22.72 | 0.0029 | 1.5 | 1.1 | 2.3 | 1.8 | 3.6 | 2.8 |
| 23.29 | 0.0010 | 0.5 | 0.4 | 0.8 | 0.6 | 1.2 | 0.9 |
| 23.39 | 0.0011 | 0.6 | 0.4 | 0.9 | 0.7 | 1.3 | 1.0 |
| 23.51 | 0.0020 | 1.0 | 0.8 | 1.6 | 1.2 | 2.4 | 1.9 |
| 23.75 | 0.0014 | 0.7 | 0.5 | 1.1 | 0.9 | 1.7 | 1.3 |
| 23.80 | 0.0004 | 0.2 | 0.2 | 0.3 | 0.2 | 0.5 | 0.4 |
| 24.36 | 0.0002 | 0.1 | 0.1 | 0.2 | 0.1 | 0.3 | 0.2 |
| 24.63 | 0.0006 | 0.3 | 0.2 | 0.5 | 0.3 | 0.7 | 0.5 |
| 25.00 | 0.0002 | 0.1 | 0.1 | 0.1 | 0.1 | 0.2 | 0.2 |
| 25.15 | 0.0001 | 0.1 | 0.0 | 0.1 | 0.1 | 0.1 | 0.1 |
| 25.35 | 0.0012 | 0.6 | 0.5 | 0.9 | 0.7 | 1.4 | 1.1 |
| 25.78 | 0.0013 | 0.7 | 0.5 | 1.0 | 0.7 | 1.4 | 1.1 |
| 27.95 | 0.1074 | 59.7 | 44.0 | 81.9 | 63.0 | 120.1 | 95.6 |
| Sum | 0.1887 | 96.9 | 71.0 | 151.9 | 115.9 | 235.1 | 184.2 |

Both edges move into the gap, so its shift is minus their sum. A band isn't parabolic over the whole sphere, so the sum is repeated with every mass halved and doubled, and the larger change is its error bar.

| T (K) | Shift of the gap (meV) | With the masses halved | Doubled | Error bar |
| --- | --- | --- | --- | --- |
| 0 | −167.9 | −125.2 | −220.1 | 52.2 |
| 300 | −267.8 | −205.3 | −334.3 | 66.5 |
| 600 | −419.4 | −327.2 | −506.4 | 92.2 |

Fröhlich's coupling constant, the sum of s e²k/2ħω averaged over directions, is 5.30 for holes and 3.60 for electrons with these masses. The carriers' calculation uses its own bands' thermally averaged masses and one effective phonon, so its constants differ.

### Thermal expansion

The supercells keep the static lattice. In the calculation of compression and biaxial strain, VASP's relaxations under pressure changed this polymorph's gap by dE/d ln V = 1.20 eV. The calculation of thermal expansion and heat capacity works to first order in the phonons' Grüneisen tensors, in the structure search's learned potential, which isn't PET-MAD. It gave the volume's expansion coefficient, in 10⁻⁶/K, as 59.1 at 100 K, 69.9 at 200 K, 72.4 at 300 K, 73.3 at 400 K and 73.9 at 600 K. That is joined by straight lines from zero at 0 K and integrated. This leaves out the expansion by zero-point motion, and takes the cell to swell in the shape in which it shrinks under pressure.

| T (K) | ΔV/V | Shift of the gap (meV) |
| --- | --- | --- |
| 300 | 0.01652 | 1.20 eV × 0.01652 = +19.8 |
| 600 | 0.03852 | 1.20 eV × 0.03852 = +46.1 |

### Error bars and the sum

The sampling error is the standard error over the patterns. The error from the choice of levels is the difference from the wide groups' mean shifts, of −38.1 meV at 0 K, −144.5 meV at 300 K and −295.1 meV at 600 K. The error from the size is the difference between the two supercells' wide groups at 300 K, |−144.5 − (−144.4)| = 0.1 meV, or that difference's standard error of 47.0 meV if it is more. It includes the smaller supercell's sampling noise and its coarser sum over the electrons' wave vectors, and tests no direction in which the two are equally long. At another temperature it is multiplied by the ratio of the wide groups' shifts, capped at 2. The error from the amplitudes is the shift times |1/√r − 1| at 0 K, and times |1/r − 1| above.

| T (K) | Sampling (meV) | Choice of levels (meV) | Supercell's size, by the wider groups (meV) | Amplitudes (meV) | In quadrature (meV) | DFT's restoring work over the harmonic one |
| --- | --- | --- | --- | --- | --- | --- |
| 0 | 5.2 | 2.6 | 12.4 | 0.1 | 13.7 | 1.01 |
| 300 | 9.0 | 10.8 | 47.0 | 7.9 | 49.7 | 1.06 |
| 600 | 9.4 | 13.2 | 94.0 | 34.2 | 101.3 | 1.14 |

The parts add up as follows, and their bars in quadrature.

| T (K) | In the supercell (meV) | By longer polar waves (meV) | By expansion (meV) | In all (meV) |
| --- | --- | --- | --- | --- |
| 0 | −35 ± 14 | −168 ± 52 | 0 | −203 ± 54 |
| 300 | −134 ± 50 | −268 ± 67 | +20 | −382 ± 83 |
| 600 | −282 ± 101 | −419 ± 92 | +46 | −655 ± 137 |

Between 300 and 600 K the slope is (−655 − (−382))/300 = −0.910 meV/K. The patterns' own slopes in the supercell are −0.527, −0.486 and −0.469 meV/K, with a standard error of 0.017. The errors from the levels, the size and the amplitudes change between those temperatures by 0.008, 0.157 and 0.087 meV/K, and all four in quadrature give ±0.180 meV/K.

If one phonon of energy E did it all, the supercell's shift would be A coth(E/2kT). A least-squares fit to the three temperatures gives A = −34.5 meV and E = 12.9 meV, and misses by at most 7.6 meV. Fitted one at a time, the patterns give 11.3, 16.0 and 11.1 meV, a standard error of 1.6. Fitted in the same way, the wider groups of levels give 13.3. The supercell's mean phonon has 14.8 meV.

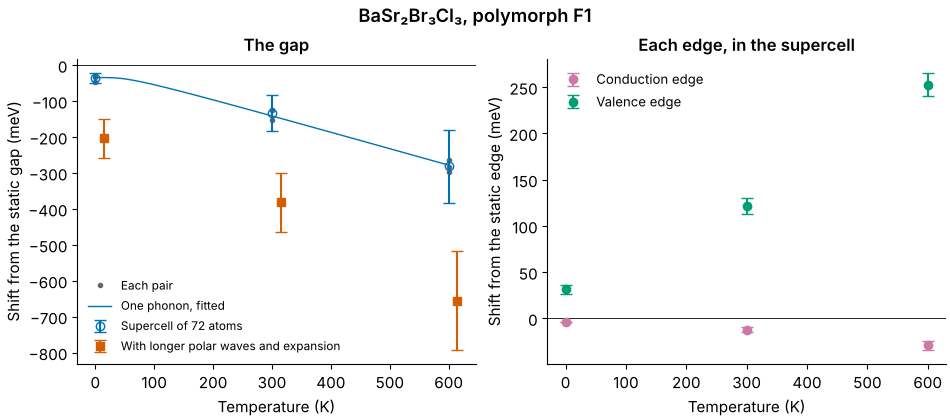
The gap's shift from its value with the atoms at rest, with its error bars (left), and each edge's shift in the main supercell, with its standard error (right). Points of one temperature are set a little apart.

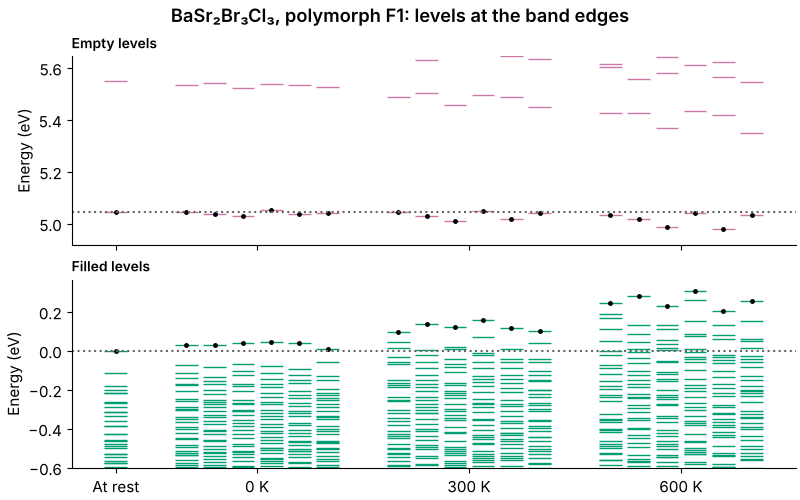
The levels at each band edge's wave vector in the main supercell, at rest and in each displaced arrangement that is used, measured from the highest filled level at rest. Black dots are the means that stand for the edges, and the dotted lines are those at rest.

### Limits

No bar covers the functional's error in the coupling, or the error of the expansion's part. Self-trapping and spin–orbit coupling are left out. Each edge is followed at one wave vector, and another may pass it.

Fröhlich's coupling constant is 5.3 for holes and 3.6 for electrons, from the masses at the very edges and summed over all polar phonons (thermally averaged masses and one effective phonon, as used for mobility, give other values). The longer polar waves are taken only to lowest order, which no bar covers.

The longer polar waves' part is for a free electron and a free hole, and would be smaller for a bound pair. Its bar is from halving and doubling the masses.

The expansion by zero-point motion is left out.

### Wall time and hardware

Phonons by finite displacements in PET-MAD, supercells of 72 and 36 atoms: 72 s of wall time on 16 virtual x86-64 CPUs (AMD EPYC), loading included

## Molecular dynamics of BaSr2Br3Cl3, polymorph F1

Classical molecular dynamics in a learned interatomic potential, by velocity Verlet with stochastic rescaling of the velocities and of the cell, which sample the constant-temperature, constant-pressure ensemble. It asks whether the structure survives heat, where it melts, and how its atoms move. The nuclei are classical, which overstates the heat capacity and the expansion of light or stiffly bound atoms near room temperature, and understates their motion. The potential has no explicit electrons. The runs last tens of picoseconds in small boxes, so surviving them shows that nothing happens quickly, and says nothing of slow decomposition.

Polymorph F1 has several orderings. Only F1-22 was run, and it stands for orderings that have 92% of the weight at 300 K. No run is long enough for the orderings to come to equilibrium, so each keeps the one that it began with unless atoms are seen to move.

### The box

Relaxed again in the learned potential, the cell has 36 atoms, with a = 9.157, b = 10.275 and c = 12.173 Å, α = 110.2°, β = 100.1° and γ = 102.9°. Its volume is 27.972 Å³ per atom, 1.4% less than in r²SCAN+rVV10. This is the smallest cell with its shortest edges, and all directions below refer to it.

| Atom | Element | x | y | z |
| --- | --- | --- | --- | --- |
| 1 | Cl | 0.6792 | 0.5726 | 0.3323 |
| 2 | Cl | 0.1948 | 0.0588 | 0.0559 |
| 3 | Cl | 0.1386 | 0.9415 | 0.2781 |
| 4 | Cl | 0.6525 | 0.4400 | 0.0094 |
| 5 | Cl | 0.3403 | 0.5746 | 0.9835 |
| 6 | Cl | 0.8730 | 0.0647 | 0.7215 |
| 7 | Cl | 0.7999 | 0.9279 | 0.9457 |
| 8 | Cl | 0.3252 | 0.4271 | 0.6839 |
| 9 | Cl | 0.0057 | 0.5641 | 0.6541 |
| 10 | Cl | 0.5387 | 0.0692 | 0.3909 |
| 11 | Cl | 0.4682 | 0.9366 | 0.6012 |
| 12 | Cl | 0.9850 | 0.4199 | 0.3427 |
| 13 | Br | 0.6213 | 0.1687 | 0.1525 |
| 14 | Br | 0.3306 | 0.6774 | 0.2957 |
| 15 | Br | 0.0049 | 0.3266 | 0.0311 |
| 16 | Br | 0.7104 | 0.8336 | 0.1872 |
| 17 | Br | 0.2801 | 0.1656 | 0.8124 |
| 18 | Br | 0.9892 | 0.6677 | 0.9593 |
| 19 | Br | 0.6779 | 0.3325 | 0.7003 |
| 20 | Br | 0.3747 | 0.8299 | 0.8510 |
| 21 | Br | 0.9577 | 0.1686 | 0.4832 |
| 22 | Br | 0.6644 | 0.6722 | 0.6375 |
| 23 | Br | 0.3459 | 0.3260 | 0.3729 |
| 24 | Br | 0.0479 | 0.8347 | 0.5205 |
| 25 | Sr | 0.7038 | 0.8840 | 0.4651 |
| 26 | Sr | 0.3041 | 0.1243 | 0.5351 |
| 27 | Sr | 0.3667 | 0.8806 | 0.1325 |
| 28 | Sr | 0.0537 | 0.3771 | 0.7863 |
| 29 | Sr | 0.9649 | 0.1162 | 0.2020 |
| 30 | Sr | 0.0281 | 0.8740 | 0.7980 |
| 31 | Sr | 0.6120 | 0.6228 | 0.8772 |
| 32 | Sr | 0.7214 | 0.3765 | 0.4559 |
| 33 | Ba | 0.6342 | 0.1234 | 0.8682 |
| 34 | Ba | 0.9486 | 0.6261 | 0.2142 |
| 35 | Ba | 0.3836 | 0.3767 | 0.1208 |
| 36 | Ba | 0.2826 | 0.6229 | 0.5465 |

It was repeated 2×2×2 times, which gives 288 atoms and a box 17.2 Å wide at its narrowest. The time step was 3 fs, set by the lightest atom.

### Heating until it flows

Three independent runs began at 100 K and were heated at 20 K/ps at zero pressure, with the cell free to change size and shape. The first run's table has every element. Each row is a mean over 2 ps. An element's order is the projection of its 20 strongest Bragg amplitudes on those of the crystal at rest, Re Σ F(hkl) F₀(hkl)* / Σ |F₀(hkl)|². Vibration lowers it gently, and melting takes it to 0. Its move is the mean squared shift, in Å², of its atoms' mean positions since two rows before. The order counts as lost from where its mean over the atoms stays under 0.25, which sliding layers or turning groups can bring about too. The box flows from where every element's move stays over 1.5 Å².

| T (K) | Enthalpy (meV/atom) | V (Å³/atom) | Cl order | Br order | Sr order | Ba order | Mean order | Cl move | Br move | Sr move | Ba move |
| --- | --- | --- | --- | --- | --- | --- | --- | --- | --- | --- | --- |
| 120 | 0.0 | 28.211 | 0.99 | 0.98 | 0.98 | 0.99 | 0.99 | 0.00 | 0.00 | 0.00 | 0.00 |
| 160 | 10.1 | 28.248 | 0.98 | 0.98 | 0.98 | 0.99 | 0.98 | 0.00 | 0.00 | 0.00 | 0.00 |
| 199 | 20.0 | 28.357 | 0.98 | 0.97 | 0.97 | 0.99 | 0.98 | 0.00 | 0.00 | 0.00 | 0.00 |
| 239 | 30.2 | 28.477 | 0.98 | 0.97 | 0.97 | 0.98 | 0.97 | 0.00 | 0.00 | 0.00 | 0.00 |
| 279 | 40.3 | 28.504 | 0.97 | 0.96 | 0.96 | 0.98 | 0.97 | 0.00 | 0.00 | 0.00 | 0.00 |
| 319 | 55.3 | 28.636 | 0.96 | 0.95 | 0.96 | 0.98 | 0.96 | 0.00 | 0.00 | 0.00 | 0.00 |
| 358 | 62.1 | 28.650 | 0.96 | 0.95 | 0.95 | 0.98 | 0.95 | 0.00 | 0.00 | 0.00 | 0.00 |
| 398 | 72.7 | 28.804 | 0.96 | 0.94 | 0.94 | 0.97 | 0.95 | 0.00 | 0.00 | 0.00 | 0.00 |
| 438 | 88.6 | 28.984 | 0.94 | 0.93 | 0.93 | 0.96 | 0.94 | 0.00 | 0.00 | 0.00 | 0.00 |
| 478 | 96.4 | 29.093 | 0.94 | 0.92 | 0.93 | 0.96 | 0.93 | 0.00 | 0.00 | 0.00 | 0.00 |
| 518 | 107.5 | 29.007 | 0.94 | 0.92 | 0.92 | 0.96 | 0.93 | 0.00 | 0.00 | 0.00 | 0.00 |
| 557 | 121.5 | 29.149 | 0.93 | 0.91 | 0.91 | 0.95 | 0.92 | 0.00 | 0.01 | 0.01 | 0.00 |
| 597 | 125.0 | 29.109 | 0.93 | 0.91 | 0.91 | 0.95 | 0.92 | 0.00 | 0.00 | 0.00 | 0.00 |
| 637 | 139.7 | 29.418 | 0.92 | 0.90 | 0.90 | 0.95 | 0.91 | 0.00 | 0.00 | 0.00 | 0.00 |
| 677 | 149.9 | 29.296 | 0.92 | 0.90 | 0.89 | 0.94 | 0.91 | 0.00 | 0.01 | 0.01 | 0.00 |
| 716 | 164.1 | 29.625 | 0.90 | 0.87 | 0.88 | 0.94 | 0.89 | 0.00 | 0.01 | 0.01 | 0.00 |
| 756 | 171.9 | 29.531 | 0.90 | 0.88 | 0.88 | 0.94 | 0.89 | 0.01 | 0.01 | 0.01 | 0.00 |
| 796 | 188.1 | 29.765 | 0.89 | 0.87 | 0.88 | 0.92 | 0.88 | 0.01 | 0.01 | 0.01 | 0.01 |
| 836 | 200.3 | 30.081 | 0.89 | 0.86 | 0.86 | 0.92 | 0.88 | 0.01 | 0.01 | 0.01 | 0.01 |
| 876 | 211.7 | 29.920 | 0.88 | 0.85 | 0.85 | 0.92 | 0.87 | 0.01 | 0.01 | 0.01 | 0.01 |
| 915 | 233.9 | 30.405 | 0.86 | 0.83 | 0.83 | 0.91 | 0.85 | 0.01 | 0.01 | 0.02 | 0.01 |
| 955 | 232.3 | 30.511 | 0.87 | 0.83 | 0.83 | 0.91 | 0.85 | 0.01 | 0.02 | 0.01 | 0.01 |
| 995 | 245.6 | 30.343 | 0.86 | 0.83 | 0.84 | 0.91 | 0.85 | 0.01 | 0.02 | 0.01 | 0.01 |
| 1035 | 256.5 | 30.360 | 0.85 | 0.82 | 0.83 | 0.91 | 0.84 | 0.01 | 0.02 | 0.02 | 0.01 |
| 1074 | 262.6 | 30.257 | 0.85 | 0.81 | 0.83 | 0.90 | 0.84 | 0.02 | 0.02 | 0.02 | 0.01 |
| 1114 | 280.0 | 30.676 | 0.83 | 0.79 | 0.81 | 0.90 | 0.82 | 0.02 | 0.02 | 0.03 | 0.02 |
| 1154 | 282.3 | 30.660 | 0.83 | 0.79 | 0.80 | 0.89 | 0.82 | 0.02 | 0.02 | 0.03 | 0.01 |
| 1194 | 291.8 | 30.724 | 0.83 | 0.79 | 0.80 | 0.89 | 0.82 | 0.02 | 0.03 | 0.03 | 0.02 |
| 1234 | 310.5 | 31.186 | 0.81 | 0.77 | 0.78 | 0.88 | 0.80 | 0.02 | 0.03 | 0.03 | 0.02 |
| 1273 | 334.9 | 31.783 | 0.78 | 0.74 | 0.76 | 0.86 | 0.77 | 0.03 | 0.04 | 0.04 | 0.02 |
| 1313 | 343.0 | 31.583 | 0.79 | 0.73 | 0.75 | 0.86 | 0.77 | 0.03 | 0.04 | 0.03 | 0.02 |
| 1353 | 343.8 | 31.184 | 0.79 | 0.74 | 0.76 | 0.86 | 0.78 | 0.03 | 0.03 | 0.04 | 0.02 |
| 1393 | 367.4 | 31.805 | 0.76 | 0.71 | 0.74 | 0.86 | 0.75 | 0.04 | 0.05 | 0.05 | 0.03 |
| 1433 | 383.5 | 32.141 | 0.74 | 0.69 | 0.71 | 0.84 | 0.73 | 0.04 | 0.05 | 0.05 | 0.02 |
| 1472 | 412.2 | 32.612 | 0.72 | 0.66 | 0.69 | 0.81 | 0.70 | 0.08 | 0.08 | 0.08 | 0.05 |
| 1512 | 422.7 | 32.336 | 0.70 | 0.64 | 0.67 | 0.81 | 0.69 | 0.08 | 0.09 | 0.09 | 0.04 |
| 1552 | 422.8 | 32.774 | 0.70 | 0.63 | 0.67 | 0.81 | 0.68 | 0.12 | 0.13 | 0.08 | 0.08 |
| 1592 | 463.8 | 33.607 | 0.59 | 0.52 | 0.59 | 0.76 | 0.59 | 0.25 | 0.26 | 0.18 | 0.12 |
| 1631 | 499.1 | 34.541 | 0.44 | 0.38 | 0.48 | 0.66 | 0.45 | 1.17 | 1.28 | 0.29 | 0.24 |
| 1671 | 527.8 | 35.577 | 0.28 | 0.19 | 0.37 | 0.55 | 0.30 | 3.69 | 4.34 | 0.82 | 0.59 |
| 1711 | 565.4 | 36.781 | 0.11 | 0.05 | 0.19 | 0.32 | 0.13 | 7.22 | 8.39 | 2.81 | 2.70 |
| 1751 | 595.4 | 38.611 | 0.01 | 0.01 | 0.02 | 0.13 | 0.03 | 12.82 | 11.93 | 6.20 | 5.91 |
| 1791 | 628.1 | 38.611 | 0.01 | 0.00 | 0.00 | 0.03 | 0.01 | 17.49 | 15.14 | 8.44 | 7.56 |
| 1830 | 645.7 | 39.865 | -0.02 | 0.00 | 0.01 | 0.02 | 0.00 | 21.01 | 18.40 | 12.70 | 9.44 |
| 1870 | 658.6 | 40.985 | 0.00 | 0.00 | -0.01 | 0.02 | 0.00 | 17.75 | 16.64 | 12.86 | 11.44 |
| 1910 | 677.9 | 41.491 | 0.00 | 0.00 | 0.01 | 0.02 | 0.00 | 17.63 | 18.14 | 12.53 | 10.17 |

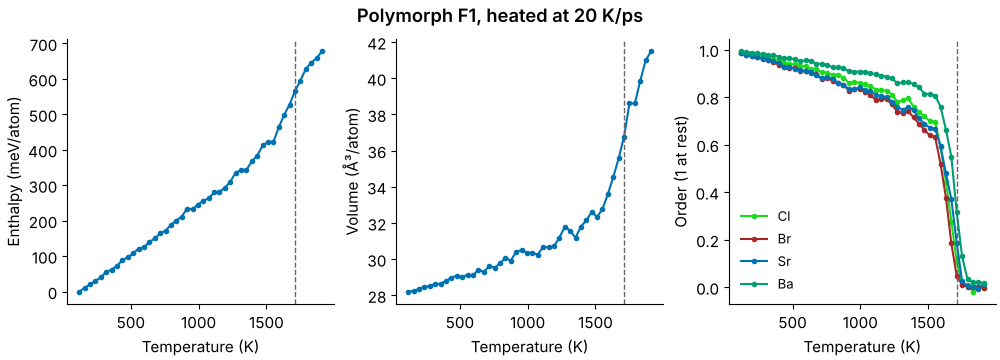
The enthalpy (from the first point), volume and each element's order as polymorph F1 is heated at 20 K/ps in the learned potential. The dashed line, at 1711 K, is where the order's mean over the atoms falls under 0.25 for good.

Heated at 20 K/ps, the crystal lost its order at about 1711 K and flowed from there. A perfect crystal with no surface superheats at this rate, so it would melt below where it flowed.

Another run, with the order's mean over the atoms, and the least move among the elements:

| T (K) | Enthalpy (meV/atom) | V (Å³/atom) | Mean order | Move |
| --- | --- | --- | --- | --- |
| 120 | 0.0 | 28.235 | 0.99 | 0.00 |
| 160 | 10.7 | 28.359 | 0.98 | 0.00 |
| 199 | 20.5 | 28.297 | 0.98 | 0.00 |
| 239 | 29.4 | 28.368 | 0.97 | 0.00 |
| 279 | 40.7 | 28.499 | 0.97 | 0.00 |
| 319 | 52.9 | 28.672 | 0.96 | 0.00 |
| 358 | 64.7 | 28.725 | 0.96 | 0.00 |
| 398 | 76.3 | 28.803 | 0.95 | 0.00 |
| 438 | 84.6 | 29.058 | 0.94 | 0.00 |
| 478 | 95.3 | 29.024 | 0.94 | 0.00 |
| 518 | 103.4 | 29.163 | 0.93 | 0.00 |
| 557 | 117.7 | 29.351 | 0.92 | 0.00 |
| 597 | 129.0 | 29.290 | 0.92 | 0.00 |
| 637 | 142.4 | 29.445 | 0.91 | 0.00 |
| 677 | 153.6 | 29.556 | 0.90 | 0.00 |
| 716 | 160.3 | 29.441 | 0.90 | 0.00 |
| 756 | 177.2 | 29.956 | 0.89 | 0.00 |
| 796 | 188.0 | 29.937 | 0.88 | 0.01 |
| 836 | 195.2 | 29.942 | 0.87 | 0.01 |
| 876 | 203.8 | 30.107 | 0.87 | 0.01 |
| 915 | 217.9 | 30.210 | 0.87 | 0.01 |
| 955 | 238.9 | 30.376 | 0.86 | 0.01 |
| 995 | 244.3 | 30.543 | 0.85 | 0.01 |
| 1035 | 260.2 | 30.779 | 0.83 | 0.01 |
| 1074 | 273.3 | 30.878 | 0.83 | 0.01 |
| 1114 | 289.2 | 31.188 | 0.81 | 0.02 |
| 1154 | 299.8 | 30.825 | 0.81 | 0.02 |
| 1194 | 298.3 | 30.889 | 0.82 | 0.02 |
| 1234 | 314.6 | 31.295 | 0.80 | 0.02 |
| 1273 | 344.1 | 31.880 | 0.76 | 0.02 |
| 1313 | 351.1 | 31.803 | 0.76 | 0.03 |
| 1353 | 365.3 | 31.832 | 0.74 | 0.03 |
| 1393 | 380.3 | 32.515 | 0.72 | 0.04 |
| 1433 | 405.6 | 32.799 | 0.67 | 0.07 |
| 1472 | 421.9 | 33.067 | 0.68 | 0.05 |
| 1512 | 457.6 | 33.840 | 0.55 | 0.13 |
| 1552 | 484.5 | 34.953 | 0.44 | 0.21 |
| 1592 | 526.8 | 35.886 | 0.27 | 0.96 |
| 1631 | 556.6 | 37.765 | 0.09 | 2.45 |
| 1671 | 584.4 | 39.177 | 0.03 | 6.55 |
| 1711 | 610.2 | 39.795 | 0.02 | 8.25 |
| 1751 | 624.8 | 40.322 | 0.01 | 8.62 |
| 1791 | 664.4 | 41.432 | 0.00 | 9.30 |
| 1830 | 680.3 | 42.250 | -0.01 | 12.67 |

Another run, with the order's mean over the atoms, and the least move among the elements:

| T (K) | Enthalpy (meV/atom) | V (Å³/atom) | Mean order | Move |
| --- | --- | --- | --- | --- |
| 120 | 0.0 | 28.221 | 0.98 | 0.00 |
| 160 | 10.5 | 28.258 | 0.98 | 0.00 |
| 199 | 21.1 | 28.411 | 0.98 | 0.00 |
| 239 | 31.1 | 28.475 | 0.97 | 0.00 |
| 279 | 42.1 | 28.576 | 0.97 | 0.00 |
| 319 | 49.8 | 28.694 | 0.96 | 0.00 |
| 358 | 64.6 | 28.686 | 0.96 | 0.00 |
| 398 | 76.7 | 28.791 | 0.95 | 0.00 |
| 438 | 89.0 | 28.966 | 0.94 | 0.00 |
| 478 | 97.1 | 29.022 | 0.93 | 0.00 |
| 518 | 101.1 | 28.967 | 0.93 | 0.00 |
| 557 | 123.2 | 29.229 | 0.92 | 0.00 |
| 597 | 131.2 | 29.420 | 0.92 | 0.00 |
| 637 | 140.0 | 29.308 | 0.91 | 0.00 |
| 677 | 145.6 | 29.273 | 0.91 | 0.00 |
| 716 | 167.6 | 29.834 | 0.89 | 0.01 |
| 756 | 176.0 | 29.792 | 0.89 | 0.01 |
| 796 | 178.5 | 29.752 | 0.88 | 0.01 |
| 836 | 198.9 | 29.743 | 0.88 | 0.01 |
| 876 | 199.3 | 29.923 | 0.87 | 0.01 |
| 915 | 213.9 | 29.851 | 0.87 | 0.01 |
| 955 | 230.4 | 30.154 | 0.86 | 0.01 |
| 995 | 237.4 | 30.145 | 0.86 | 0.01 |
| 1035 | 254.8 | 30.626 | 0.84 | 0.01 |
| 1074 | 270.3 | 30.640 | 0.83 | 0.01 |
| 1114 | 283.0 | 30.823 | 0.82 | 0.01 |
| 1154 | 296.0 | 30.928 | 0.81 | 0.01 |
| 1194 | 319.0 | 31.365 | 0.78 | 0.02 |
| 1234 | 332.0 | 31.647 | 0.77 | 0.02 |
| 1273 | 357.8 | 31.721 | 0.74 | 0.02 |
| 1313 | 350.7 | 31.601 | 0.76 | 0.03 |
| 1353 | 361.7 | 31.775 | 0.74 | 0.03 |
| 1393 | 380.3 | 31.946 | 0.73 | 0.04 |
| 1433 | 378.0 | 32.077 | 0.74 | 0.04 |
| 1472 | 410.6 | 32.700 | 0.71 | 0.04 |
| 1512 | 436.0 | 32.733 | 0.67 | 0.07 |
| 1552 | 430.1 | 32.747 | 0.68 | 0.07 |
| 1592 | 472.0 | 33.115 | 0.63 | 0.07 |
| 1631 | 454.0 | 33.272 | 0.63 | 0.06 |
| 1671 | 482.2 | 34.153 | 0.57 | 0.15 |
| 1711 | 526.4 | 35.096 | 0.43 | 0.27 |
| 1751 | 576.5 | 36.396 | 0.17 | 1.42 |
| 1791 | 624.7 | 38.563 | 0.04 | 5.59 |
| 1830 | 635.9 | 40.031 | 0.01 | 8.82 |
| 1870 | 654.1 | 40.609 | 0.00 | 9.78 |
| 1910 | 674.5 | 41.842 | 0.01 | 11.88 |
| 1950 | 678.4 | 41.782 | 0.00 | 14.41 |

Read in the same way, the runs give:

| Run | Order lost (K) | Flows (K) |
| --- | --- | --- |
| 1 | 1711 | 1711 |
| 2 | 1631 | 1631 |
| 3 | 1751 | 1791 |

Over 3 independent heating runs the order was lost at 1698 ± 35 K. That error is the runs' scatter, and leaves out the potential's own. It is the standard error of the mean, or half the step between rows if that is larger.

### The crystal beside its own melt

A second copy of the box was melted, and cooled to 1230 K. That melt and the crystal were each followed there for 8 ps at zero pressure. The enthalpy is from the crystal at rest. Errors are from five blocks, and are doubled, since blocks so short are correlated.

|  | Enthalpy (meV/atom) | V (Å³/atom) |
| --- | --- | --- |
| Crystal | 358.5 ± 12.7 | 31.483 ± 0.343 |
| Melt | 481.0 ± 7.9 | 37.071 ± 0.251 |

So the heat of melting at that temperature is 481.0 − 358.5 = 123 ± 15 meV per atom, and the volume changes by 37.071/31.483 − 1 = 18%. A melt that is thick at that temperature may not have had time to settle, which those errors leave out.

A surface takes away the barrier to melting, so such a melt was stacked on a slab of the crystal 35.2 Å thick, cut across the a axis where that leaves the least dipole. That gave 864 atoms, 57.0 Å long, with two interfaces of 510 Å². Copies settled for 4 ps at each temperature and then ran for 40 ps at zero pressure. Melting takes up heat and freezing gives it out, so the enthalpy shows which side grows. The table has it in meV per atom, from the mean of each run's first three values.

| Time (ps) | 980 K | 1100 K | 1230 K | 1350 K | 1470 K | 1590 K |
| --- | --- | --- | --- | --- | --- | --- |
| 1 | 4.4 | 7.8 | -1.3 | 0.6 | -14.9 | -17.3 |
| 3 | -0.2 | -2.7 | -7.9 | -2.1 | 5.2 | 7.0 |
| 5 | -4.1 | -5.1 | 9.2 | 1.4 | 9.7 | 10.3 |
| 7 | 0.9 | -5.0 | 11.1 | 13.0 | 10.5 | 20.2 |
| 9 | 2.2 | -3.2 | 8.4 | 19.4 | 22.9 | 28.9 |
| 11 | 3.8 | -3.7 | -0.2 | 12.0 | 29.2 | 20.1 |
| 13 | -2.0 | -2.5 | 3.3 | 23.9 | 33.5 | 28.7 |
| 15 | -7.8 | -2.6 | 13.3 | 28.1 | 26.8 | 24.4 |
| 17 | -7.7 | 4.3 | 10.2 | 39.4 | 32.6 | 12.4 |
| 19 | -6.6 | 1.0 | 11.9 | 41.2 | 37.1 | 28.0 |
| 21 | -4.0 | -2.5 | 13.0 | 46.6 | 42.3 | 36.6 |
| 23 | -7.2 | 4.4 | 9.6 | 53.1 | 38.8 | 41.4 |
| 25 | -5.1 | -4.2 | 16.6 | 61.0 | 38.5 | 30.8 |
| 27 | -7.6 | -1.4 | 13.9 | 66.0 | 38.4 | 34.4 |
| 29 | -1.9 | -2.4 | 15.6 | 62.2 | 25.8 | 32.1 |
| 31 | -7.9 | -1.7 | 20.9 | 65.1 | 25.3 | 42.0 |
| 33 | -7.8 | -10.7 | 17.4 | 61.5 | 33.8 | 40.3 |
| 35 | -10.7 | -11.8 | 18.2 | 59.2 | 30.0 | 36.4 |
| 37 | -13.7 | -3.9 | 19.4 | 64.0 | 33.4 | 35.9 |
| 39 | -9.4 | -0.8 | 24.1 | 61.8 | 29.2 | 25.0 |

The mean of the last three values, over the heat of melting of 123 meV per atom, is the run's rise, which is about the share of the box that melted between those times. It misses what melted sooner, so it can be small in a hot run whose slab has gone. Its error is from the scatter between successive values, taken 1.6 times since they are correlated. The table also gives the share of each element's atoms in the slab that ended within 1.5 Å of where they began, and the share of the melt's atoms within 0.7 Å of the crystal's lattice, carried on beyond its faces, at the start and at the end. A run melts if its rise is over 6% and over twice its error. If instead no element kept 30% of its places, its slab counts as gone, by melting while it settled, provided that a colder run melted. Otherwise it has only left its places, as sliding would do too. It grows if half the melt ends on the lattice, or if the enthalpy fell by 6% and the share on the lattice rose by 10 points, since a cold melt also gives out heat by relaxing.

| T (K) | Rise (%) | Cl kept (%) | Br kept (%) | Sr kept (%) | Ba kept (%) | Melt on the lattice (%) | Verdict |
| --- | --- | --- | --- | --- | --- | --- | --- |
| 980 | -9 ± 3 | 94 | 94 | 99 | 97 | 6 to 12 | steady |
| 1100 | -4 ± 4 | 89 | 90 | 98 | 100 | 3 to 11 | steady |
| 1230 | 17 ± 4 | 64 | 61 | 78 | 80 | 5 to 3 | melts |
| 1350 | 50 ± 4 | 1 | 1 | 5 | 3 | 2 to 0 | melts |
| 1470 | 25 ± 5 | 0 | 1 | 2 | 2 | 2 to 1 | melts |
| 1590 | 26 ± 7 | 0 | 1 | 1 | 2 | 1 to 0 | melts |

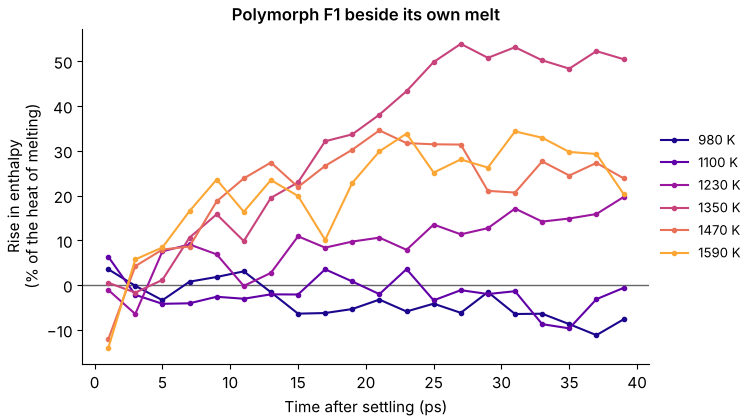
The enthalpy of a box of polymorph F1 and its melt against time, at 6 temperatures, from each run's start and as a share of the heat of melting. A rising line is melting, and a falling one is growth or a relaxing melt. A level line is a slab that neither melts nor grows, or one that has already gone.

Beside its own melt it melted from 1230 K, and at 1100 K did not clearly melt in 40 ps. It was never seen to grow, so the melting point may be well below 1230 K, and below runs in which the slab stood. A complex crystal grows far more slowly than it melts, and a slab this thin can melt a little below the bulk. This is melting to a liquid of the same composition, and a real sample may first split into other compounds, which takes longer than any of these runs.

### Runs at fixed temperatures

Independent runs began from the crystal at rest. Each settled for 10 ps and was measured for 20 ps at zero pressure, and then ran for 20 ps in its mean cell with a weak thermostat, so that the vibrations are undisturbed. The temperatures were chosen from the runs above. The enthalpy is measured from the crystal at rest, and errors are from five blocks.

| T set (K) | T found (K) | Enthalpy (meV/atom) | V (Å³/atom) | a (Å) | b (Å) | c (Å) | α (°) | β (°) | γ (°) |
| --- | --- | --- | --- | --- | --- | --- | --- | --- | --- |
| 300 | 296 | 77.9 ± 1.0 | 28.621 ± 0.027 | 9.241 ± 0.008 | 10.314 ± 0.009 | 12.295 ± 0.009 | 110.13 ± 0.10 | 100.28 ± 0.08 | 102.81 ± 0.09 |
| 500 | 489 | 130.9 ± 0.7 | 29.122 ± 0.024 | 9.304 ± 0.016 | 10.366 ± 0.012 | 12.366 ± 0.010 | 110.25 ± 0.14 | 100.14 ± 0.10 | 102.82 ± 0.20 |
| 700 | 699 | 189.8 ± 1.7 | 29.664 ± 0.035 | 9.382 ± 0.010 | 10.437 ± 0.018 | 12.434 ± 0.012 | 110.37 ± 0.14 | 100.07 ± 0.20 | 103.08 ± 0.13 |
| 925 | 937 | 258.1 ± 2.7 | 30.233 ± 0.018 | 9.406 ± 0.014 | 10.541 ± 0.021 | 12.547 ± 0.027 | 110.67 ± 0.20 | 99.83 ± 0.27 | 103.27 ± 0.20 |
| 1125 | 1116 | 313.4 ± 3.6 | 30.863 ± 0.068 | 9.590 ± 0.025 | 10.489 ± 0.039 | 12.617 ± 0.017 | 110.72 ± 0.19 | 99.78 ± 0.25 | 103.18 ± 0.23 |

A run that is still changing shows a drift. These are successive tenths of each measured stretch, as the enthalpy in meV per atom and V in Å³ per atom.

| Tenth | 300 K | 500 K | 700 K | 925 K | 1125 K |
| --- | --- | --- | --- | --- | --- |
| 1 | 77.4, 28.559 | 130.5, 29.085 | 187.2, 29.557 | 265.2, 30.321 | 317.5, 30.698 |
| 2 | 77.7, 28.506 | 129.2, 29.070 | 189.2, 29.660 | 251.6, 30.144 | 333.0, 31.353 |
| 3 | 81.9, 28.739 | 133.2, 29.080 | 195.7, 29.756 | 248.4, 30.204 | 324.2, 31.129 |
| 4 | 80.0, 28.633 | 130.1, 29.134 | 188.6, 29.644 | 247.8, 30.161 | 312.0, 30.869 |
| 5 | 75.4, 28.565 | 129.3, 29.116 | 189.8, 29.640 | 256.7, 30.085 | 310.9, 30.949 |
| 6 | 76.4, 28.612 | 129.4, 29.183 | 195.7, 29.751 | 260.3, 30.332 | 303.0, 30.664 |
| 7 | 79.7, 28.655 | 127.6, 29.091 | 188.6, 29.600 | 260.3, 30.313 | 306.0, 30.753 |
| 8 | 79.2, 28.648 | 133.4, 29.309 | 179.0, 29.520 | 262.9, 30.242 | 306.6, 30.912 |
| 9 | 75.8, 28.643 | 133.7, 29.121 | 192.0, 29.670 | 261.3, 30.371 | 307.8, 30.570 |
| 10 | 75.9, 28.654 | 132.4, 29.028 | 191.8, 29.838 | 266.6, 30.160 | 313.2, 30.737 |

Straight lines were put through the runs at 300, 500, 700, 925 and 1125 K. They take the two coldest runs, and further ones for as long as the framework stands, no element diffuses and the relaxed frame stays within 3 meV per atom of the coldest's (below). A line's slope is Σ (T − T̄) y / Σ (T − T̄)², where T is the temperature found and Σ (T − T̄)² = 436689 K². With y = ln V, the volume's expansion is 39.311/436689 = 90 ± 3 × 10⁻⁶/K. The same for a, b and c gives 40 ± 8, 24 ± 6 and 32 ± 2 × 10⁻⁶/K. With y the enthalpy in meV, the heat capacity is 125091/436689 = 0.2865 meV/K per atom, or 3.32 ± 0.04 k. The errors are from the blocks' errors, or from the points' scatter about the line where that is larger. These are means over that range with classical nuclei, and a classical harmonic crystal has exactly 3 k.

### Whether it survives

The last frame of each run was relaxed at 0 K, cell and all. A crystal that only vibrated returns to its starting energy, one that gathered defects ends above it, and an end below it is a lower structure or distortion that this box can hold. The framework counts as standing if the order's mean over the atoms is over 0.2 and some element's is over 0.3.

| T (K) | Cl order | Br order | Sr order | Ba order | Mean order | Relaxed energy (meV/atom) | Relaxed V (Å³/atom) | Atoms off their sites |
| --- | --- | --- | --- | --- | --- | --- | --- | --- |
| 300 | 0.97 | 0.95 | 0.96 | 0.98 | 0.96 | 0.0 | 27.971 | 0 |
| 500 | 0.94 | 0.93 | 0.93 | 0.96 | 0.94 | 0.0 | 27.972 | 0 |
| 700 | 0.91 | 0.89 | 0.89 | 0.94 | 0.90 | 0.0 | 27.972 | 0 |
| 925 | 0.88 | 0.85 | 0.85 | 0.93 | 0.87 | 0.0 | 27.974 | 0 |
| 1125 | 0.83 | 0.78 | 0.80 | 0.89 | 0.81 | 0.0 | 27.973 | 0 |

The framework stood for 50 ps at 300, 500, 700, 925 and 1125 K. Relaxed at 0 K, the last frame from 300, 500, 700, 925 and 1125 K returned to the starting structure. No element's own diffusion was resolved while the framework stood.

### Thermal motion

The atoms' paths were followed over the last 40 ps of each run.

The mean squared displacement of Cl, in Å²:

| Time (ps) | 300 K | 500 K | 700 K | 925 K | 1125 K |
| --- | --- | --- | --- | --- | --- |
| 0.05 | 0.043 | 0.071 | 0.103 | 0.138 | 0.171 |
| 0.10 | 0.087 | 0.149 | 0.222 | 0.307 | 0.391 |
| 0.15 | 0.073 | 0.132 | 0.210 | 0.308 | 0.415 |
| 0.26 | 0.108 | 0.180 | 0.269 | 0.369 | 0.487 |
| 0.46 | 0.090 | 0.161 | 0.257 | 0.363 | 0.514 |
| 0.77 | 0.081 | 0.146 | 0.233 | 0.336 | 0.472 |
| 1.33 | 0.080 | 0.142 | 0.224 | 0.320 | 0.449 |
| 2.29 | 0.081 | 0.143 | 0.226 | 0.330 | 0.457 |
| 3.98 | 0.079 | 0.146 | 0.228 | 0.332 | 0.473 |
| 6.02 | 0.080 | 0.142 | 0.226 | 0.334 | 0.470 |
| 8.01 | 0.077 | 0.146 | 0.230 | 0.340 | 0.454 |
| 10.00 | 0.079 | 0.141 | 0.229 | 0.336 | 0.462 |
| 11.98 | 0.077 | 0.143 | 0.229 | 0.343 | 0.443 |
| 13.97 | 0.077 | 0.148 | 0.227 | 0.339 | 0.477 |
| 16.01 | 0.079 | 0.145 | 0.237 | 0.335 | 0.472 |

The mean squared displacement of Br, in Å²:

| Time (ps) | 300 K | 500 K | 700 K | 925 K | 1125 K |
| --- | --- | --- | --- | --- | --- |
| 0.05 | 0.023 | 0.038 | 0.053 | 0.071 | 0.086 |
| 0.10 | 0.075 | 0.123 | 0.174 | 0.233 | 0.283 |
| 0.15 | 0.123 | 0.205 | 0.293 | 0.394 | 0.482 |
| 0.26 | 0.136 | 0.240 | 0.364 | 0.510 | 0.659 |
| 0.46 | 0.090 | 0.160 | 0.256 | 0.366 | 0.533 |
| 0.77 | 0.084 | 0.161 | 0.262 | 0.385 | 0.540 |
| 1.33 | 0.096 | 0.167 | 0.257 | 0.369 | 0.508 |
| 2.29 | 0.096 | 0.169 | 0.260 | 0.383 | 0.523 |
| 3.98 | 0.096 | 0.171 | 0.267 | 0.382 | 0.524 |
| 6.02 | 0.096 | 0.169 | 0.263 | 0.386 | 0.527 |
| 8.01 | 0.091 | 0.176 | 0.267 | 0.390 | 0.521 |
| 10.00 | 0.093 | 0.169 | 0.258 | 0.378 | 0.513 |
| 11.98 | 0.090 | 0.174 | 0.262 | 0.395 | 0.520 |
| 13.97 | 0.096 | 0.172 | 0.266 | 0.377 | 0.528 |
| 16.01 | 0.094 | 0.172 | 0.258 | 0.369 | 0.520 |

The mean squared displacement of Sr, in Å²:

| Time (ps) | 300 K | 500 K | 700 K | 925 K | 1125 K |
| --- | --- | --- | --- | --- | --- |
| 0.05 | 0.021 | 0.034 | 0.048 | 0.063 | 0.077 |
| 0.10 | 0.064 | 0.105 | 0.151 | 0.200 | 0.243 |
| 0.15 | 0.101 | 0.169 | 0.245 | 0.327 | 0.402 |
| 0.26 | 0.120 | 0.209 | 0.315 | 0.431 | 0.557 |
| 0.46 | 0.089 | 0.162 | 0.260 | 0.366 | 0.523 |
| 0.77 | 0.085 | 0.157 | 0.247 | 0.350 | 0.477 |
| 1.33 | 0.088 | 0.155 | 0.237 | 0.331 | 0.450 |
| 2.29 | 0.088 | 0.155 | 0.236 | 0.342 | 0.458 |
| 3.98 | 0.086 | 0.155 | 0.239 | 0.347 | 0.466 |
| 6.02 | 0.088 | 0.153 | 0.238 | 0.349 | 0.458 |
| 8.01 | 0.084 | 0.155 | 0.241 | 0.344 | 0.474 |
| 10.00 | 0.083 | 0.156 | 0.246 | 0.358 | 0.471 |
| 11.98 | 0.084 | 0.160 | 0.243 | 0.334 | 0.469 |
| 13.97 | 0.086 | 0.160 | 0.247 | 0.343 | 0.472 |
| 16.01 | 0.084 | 0.156 | 0.248 | 0.333 | 0.484 |

The mean squared displacement of Ba, in Å²:

| Time (ps) | 300 K | 500 K | 700 K | 925 K | 1125 K |
| --- | --- | --- | --- | --- | --- |
| 0.05 | 0.013 | 0.022 | 0.031 | 0.042 | 0.051 |
| 0.10 | 0.043 | 0.071 | 0.103 | 0.139 | 0.168 |
| 0.15 | 0.072 | 0.121 | 0.177 | 0.241 | 0.295 |
| 0.26 | 0.095 | 0.166 | 0.254 | 0.353 | 0.451 |
| 0.46 | 0.070 | 0.131 | 0.210 | 0.297 | 0.413 |
| 0.77 | 0.067 | 0.123 | 0.195 | 0.272 | 0.368 |
| 1.33 | 0.068 | 0.118 | 0.179 | 0.255 | 0.340 |
| 2.29 | 0.070 | 0.119 | 0.180 | 0.261 | 0.357 |
| 3.98 | 0.066 | 0.121 | 0.184 | 0.273 | 0.367 |
| 6.02 | 0.070 | 0.113 | 0.182 | 0.270 | 0.360 |
| 8.01 | 0.063 | 0.117 | 0.192 | 0.271 | 0.361 |
| 10.00 | 0.065 | 0.115 | 0.190 | 0.274 | 0.363 |
| 11.98 | 0.061 | 0.125 | 0.179 | 0.260 | 0.347 |
| 13.97 | 0.065 | 0.120 | 0.184 | 0.269 | 0.370 |
| 16.01 | 0.069 | 0.118 | 0.186 | 0.247 | 0.368 |

U is the variance of an atom's position along one direction, for the atoms that kept to one site, with their mean position over each picosecond within 1 Å of it, and B = 8π²U is the thermal factor that diffraction would measure. Their errors are from the scatter among copies of one site, and from how far the run was off its temperature, and are doubled, since the copies don't move independently. The counts and the furthest move compare an atom's mean position in the last picosecond with that in the first, so they leave out vibration and fast turning. D is a sixth of the slope of the mean squared displacement, between a tenth and four tenths of the run. It is resolved if it's over three times its error, from resampling the atoms, and ten atoms went beyond 2 Å, or if it's over twice its error and five went beyond 6 Å. The element then diffuses if two went beyond 6 Å, and otherwise D is an upper limit. Short of that, it changes place if any atom went beyond 2 Å, and strays if over a quarter of its atoms didn't keep to one site. Otherwise it vibrates, off its site if half its atoms ended over 0.5 Å from any.

| T (K) | Element | Atoms | Kept one site | Median from a site (Å) | U (Å²) | B (Å²) | Over 2 Å | Over 6 Å | Furthest (Å) | D (cm²/s) | Verdict |
| --- | --- | --- | --- | --- | --- | --- | --- | --- | --- | --- | --- |
| 300 | Cl | 96 | 96 | 0.03 | 0.0132 ± 0.0004 | 1.04 ± 0.03 | 0 | 0 | 0.1 | not resolved | vibrates |
| 300 | Br | 96 | 96 | 0.04 | 0.0157 ± 0.0005 | 1.24 ± 0.04 | 0 | 0 | 0.1 | not resolved | vibrates |
| 300 | Sr | 64 | 64 | 0.05 | 0.0144 ± 0.0005 | 1.13 ± 0.04 | 0 | 0 | 0.1 | not resolved | vibrates |
| 300 | Ba | 32 | 32 | 0.04 | 0.0108 ± 0.0004 | 0.86 ± 0.03 | 0 | 0 | 0.1 | not resolved | vibrates |
| 500 | Cl | 96 | 96 | 0.04 | 0.0238 ± 0.0011 | 1.88 ± 0.09 | 0 | 0 | 0.2 | not resolved | vibrates |
| 500 | Br | 96 | 96 | 0.05 | 0.0282 ± 0.0013 | 2.23 ± 0.10 | 0 | 0 | 0.2 | not resolved | vibrates |
| 500 | Sr | 64 | 64 | 0.05 | 0.0257 ± 0.0012 | 2.03 ± 0.10 | 0 | 0 | 0.2 | not resolved | vibrates |
| 500 | Ba | 32 | 32 | 0.05 | 0.0197 ± 0.0010 | 1.55 ± 0.08 | 0 | 0 | 0.1 | not resolved | vibrates |
| 700 | Cl | 96 | 96 | 0.07 | 0.0380 ± 0.0004 | 3.00 ± 0.03 | 0 | 0 | 0.2 | not resolved | vibrates |
| 700 | Br | 96 | 96 | 0.09 | 0.0441 ± 0.0006 | 3.48 ± 0.05 | 0 | 0 | 0.3 | not resolved | vibrates |
| 700 | Sr | 64 | 64 | 0.08 | 0.0401 ± 0.0005 | 3.17 ± 0.04 | 0 | 0 | 0.3 | not resolved | vibrates |
| 700 | Ba | 32 | 32 | 0.07 | 0.0310 ± 0.0005 | 2.45 ± 0.04 | 0 | 0 | 0.2 | not resolved | vibrates |
| 925 | Cl | 96 | 96 | 0.08 | 0.0551 ± 0.0016 | 4.35 ± 0.13 | 0 | 0 | 0.4 | not resolved | vibrates |
| 925 | Br | 96 | 96 | 0.09 | 0.0632 ± 0.0019 | 4.99 ± 0.15 | 0 | 0 | 0.4 | not resolved | vibrates |
| 925 | Sr | 64 | 64 | 0.10 | 0.0566 ± 0.0018 | 4.47 ± 0.14 | 0 | 0 | 0.4 | not resolved | vibrates |
| 925 | Ba | 32 | 32 | 0.08 | 0.0441 ± 0.0016 | 3.48 ± 0.13 | 0 | 0 | 0.2 | not resolved | vibrates |
| 1125 | Cl | 96 | 96 | 0.13 | 0.0773 ± 0.0015 | 6.10 ± 0.12 | 0 | 0 | 0.4 | not resolved | vibrates |
| 1125 | Br | 96 | 96 | 0.15 | 0.0873 ± 0.0018 | 6.89 ± 0.14 | 0 | 0 | 0.5 | not resolved | vibrates |
| 1125 | Sr | 64 | 64 | 0.15 | 0.0778 ± 0.0016 | 6.14 ± 0.13 | 0 | 0 | 0.5 | not resolved | vibrates |
| 1125 | Ba | 32 | 32 | 0.14 | 0.0601 ± 0.0015 | 4.74 ± 0.12 | 0 | 0 | 0.4 | not resolved | vibrates |

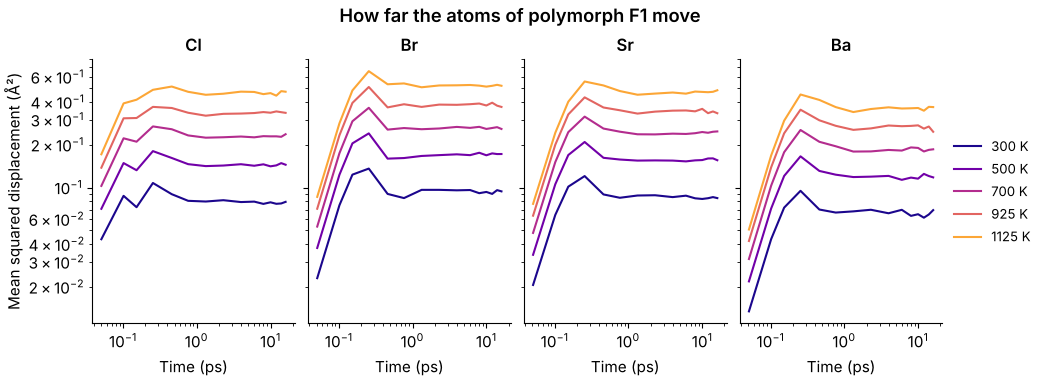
Each element's mean squared displacement against time in polymorph F1, with no defects put in. A level line is bounded motion, such as vibration or a group's turning, and one that keeps rising is hopping, diffusion or the sliding of layers or chains.

### Radial distributions

g(r) is the density of one element's atoms at a distance r from another's, over their mean density. It was gathered in the mean cell in steps of 0.05 Å, and is printed in steps of 0.1 Å from the first that isn't empty.

At 300 K:

| r (Å) | Cl–Cl | Cl–Br | Cl–Sr | Cl–Ba | Br–Br | Br–Sr | Br–Ba | Sr–Sr | Sr–Ba | Ba–Ba |
| --- | --- | --- | --- | --- | --- | --- | --- | --- | --- | --- |
| 2.65 | 0 | 0 | 0.07 | 0 | 0 | 0 | 0 | 0 | 0 | 0 |
| 2.75 | 0 | 0 | 1.38 | 0.02 | 0 | 0 | 0 | 0 | 0 | 0 |
| 2.85 | 0 | 0 | 6.15 | 0.57 | 0 | 0.03 | 0 | 0 | 0 | 0 |
| 2.95 | 0 | 0 | 10.27 | 4.67 | 0 | 0.32 | 0.01 | 0 | 0 | 0 |
| 3.05 | 0.02 | 0 | 7.78 | 10.50 | 0 | 1.84 | 0.24 | 0 | 0 | 0 |
| 3.15 | 0.13 | 0.01 | 3.51 | 8.58 | 0 | 4.49 | 2.18 | 0 | 0 | 0 |
| 3.25 | 0.78 | 0.17 | 1.09 | 3.31 | 0 | 6.50 | 5.91 | 0 | 0 | 0 |
| 3.35 | 1.84 | 1.05 | 0.30 | 0.68 | 0 | 6.29 | 8.36 | 0 | 0 | 0 |
| 3.45 | 2.87 | 3.35 | 0.08 | 0.16 | 0.03 | 4.97 | 6.80 | 0 | 0 | 0 |
| 3.55 | 2.58 | 5.97 | 0.01 | 0.02 | 0.15 | 3.09 | 3.88 | 0 | 0 | 0 |
| 3.65 | 1.66 | 7.18 | 0 | 0.01 | 0.54 | 1.60 | 1.62 | 0 | 0 | 0 |
| 3.75 | 0.85 | 6.16 | 0 | 0 | 1.32 | 0.79 | 0.58 | 0 | 0 | 0 |
| 3.85 | 0.30 | 3.72 | 0 | 0 | 2.12 | 0.32 | 0.12 | 0 | 0 | 0 |
| 3.95 | 0.06 | 1.79 | 0 | 0 | 2.44 | 0.11 | 0.01 | 0 | 0 | 0 |
| 4.05 | 0.01 | 0.69 | 0 | 0 | 2.44 | 0.03 | 0.01 | 0 | 0 | 0 |
| 4.15 | 0.03 | 0.20 | 0 | 0 | 2.39 | 0.02 | 0.01 | 0 | 0 | 0 |
| 4.25 | 0.11 | 0.05 | 0 | 0 | 2.15 | 0.05 | 0.04 | 0.14 | 0.05 | 0.01 |
| 4.35 | 0.36 | 0.01 | 0 | 0 | 1.90 | 0.20 | 0.13 | 0.52 | 0.29 | 0.15 |
| 4.45 | 0.76 | 0 | 0.01 | 0 | 1.68 | 0.39 | 0.27 | 1.43 | 1.30 | 0.79 |
| 4.55 | 1.10 | 0 | 0.03 | 0.04 | 1.44 | 0.65 | 0.55 | 2.68 | 3.02 | 2.03 |
| 4.65 | 1.36 | 0 | 0.12 | 0.13 | 1.43 | 0.74 | 0.71 | 3.45 | 4.16 | 2.90 |
| 4.75 | 1.24 | 0 | 0.26 | 0.27 | 1.25 | 0.60 | 0.73 | 3.24 | 3.89 | 2.49 |
| 4.85 | 1.01 | 0.01 | 0.45 | 0.49 | 0.74 | 0.34 | 0.47 | 3.02 | 3.44 | 1.72 |
| 4.95 | 0.90 | 0.02 | 0.60 | 0.60 | 0.43 | 0.14 | 0.16 | 2.98 | 3.18 | 2.09 |
| 5.05 | 1.11 | 0.08 | 0.56 | 0.65 | 0.17 | 0.07 | 0.09 | 3.35 | 3.94 | 2.94 |
| 5.15 | 1.72 | 0.24 | 0.50 | 0.45 | 0.06 | 0.12 | 0.13 | 3.49 | 4.02 | 3.96 |
| 5.25 | 2.36 | 0.43 | 0.61 | 0.58 | 0.01 | 0.29 | 0.31 | 3.16 | 3.43 | 3.82 |
| 5.35 | 2.62 | 0.73 | 0.98 | 1.11 | 0 | 0.54 | 0.52 | 2.40 | 2.45 | 2.94 |
| 5.45 | 2.45 | 0.82 | 1.76 | 2.02 | 0 | 0.81 | 0.82 | 1.34 | 1.40 | 1.77 |
| 5.55 | 1.71 | 0.96 | 2.47 | 2.77 | 0 | 1.13 | 1.00 | 0.69 | 0.58 | 0.60 |
| 5.65 | 1.08 | 1.28 | 2.67 | 2.63 | 0.01 | 1.27 | 1.13 | 0.23 | 0.21 | 0.16 |
| 5.75 | 0.50 | 1.67 | 2.21 | 1.97 | 0.03 | 1.16 | 1.14 | 0.08 | 0.04 | 0.02 |
| 5.85 | 0.19 | 2.27 | 1.41 | 1.21 | 0.17 | 0.93 | 1.02 | 0.02 | 0.01 | 0 |
| 5.95 | 0.19 | 2.48 | 0.73 | 0.56 | 0.52 | 0.93 | 1.00 | 0 | 0 | 0 |

At 500 K:

| r (Å) | Cl–Cl | Cl–Br | Cl–Sr | Cl–Ba | Br–Br | Br–Sr | Br–Ba | Sr–Sr | Sr–Ba | Ba–Ba |
| --- | --- | --- | --- | --- | --- | --- | --- | --- | --- | --- |
| 2.55 | 0 | 0 | 0.01 | 0 | 0 | 0 | 0 | 0 | 0 | 0 |
| 2.65 | 0 | 0 | 0.35 | 0 | 0 | 0 | 0 | 0 | 0 | 0 |
| 2.75 | 0 | 0 | 2.21 | 0.11 | 0 | 0.01 | 0 | 0 | 0 | 0 |
| 2.85 | 0 | 0 | 5.94 | 1.14 | 0 | 0.11 | 0.01 | 0 | 0 | 0 |
| 2.95 | 0 | 0 | 8.38 | 5.00 | 0 | 0.88 | 0.12 | 0 | 0 | 0 |
| 3.05 | 0.05 | 0.01 | 6.79 | 8.14 | 0 | 2.45 | 0.80 | 0 | 0 | 0 |
| 3.15 | 0.25 | 0.07 | 4.06 | 7.38 | 0 | 4.38 | 2.69 | 0 | 0 | 0 |
| 3.25 | 0.82 | 0.49 | 1.86 | 4.38 | 0 | 5.35 | 5.31 | 0 | 0 | 0 |
| 3.35 | 1.50 | 1.51 | 0.80 | 1.74 | 0.03 | 5.15 | 6.46 | 0 | 0 | 0 |
| 3.45 | 2.21 | 3.32 | 0.32 | 0.60 | 0.07 | 4.39 | 6.14 | 0 | 0 | 0 |
| 3.55 | 2.26 | 5.02 | 0.09 | 0.17 | 0.29 | 3.10 | 3.98 | 0 | 0 | 0 |
| 3.65 | 1.85 | 6.03 | 0.04 | 0.04 | 0.82 | 2.08 | 2.37 | 0 | 0 | 0 |
| 3.75 | 1.21 | 5.51 | 0.01 | 0 | 1.24 | 1.34 | 1.21 | 0 | 0 | 0 |
| 3.85 | 0.60 | 4.12 | 0 | 0 | 1.85 | 0.73 | 0.48 | 0 | 0 | 0 |
| 3.95 | 0.23 | 2.36 | 0 | 0 | 2.10 | 0.36 | 0.24 | 0 | 0 | 0 |
| 4.05 | 0.11 | 1.24 | 0 | 0 | 2.31 | 0.16 | 0.07 | 0.01 | 0 | 0 |
| 4.15 | 0.09 | 0.57 | 0 | 0 | 2.26 | 0.11 | 0.05 | 0.05 | 0.02 | 0.02 |
| 4.25 | 0.14 | 0.22 | 0 | 0 | 2.18 | 0.14 | 0.08 | 0.15 | 0.12 | 0.09 |
| 4.35 | 0.36 | 0.07 | 0.01 | 0.01 | 1.89 | 0.29 | 0.15 | 0.65 | 0.51 | 0.31 |
| 4.45 | 0.65 | 0.02 | 0.03 | 0.02 | 1.67 | 0.39 | 0.34 | 1.36 | 1.27 | 0.78 |
| 4.55 | 0.91 | 0.01 | 0.06 | 0.07 | 1.53 | 0.56 | 0.45 | 2.35 | 2.52 | 1.59 |
| 4.65 | 1.14 | 0 | 0.14 | 0.16 | 1.40 | 0.54 | 0.62 | 2.86 | 3.31 | 2.35 |
| 4.75 | 1.23 | 0 | 0.25 | 0.27 | 1.14 | 0.54 | 0.54 | 3.11 | 3.87 | 2.38 |
| 4.85 | 1.15 | 0.01 | 0.40 | 0.43 | 0.84 | 0.38 | 0.44 | 3.13 | 3.67 | 2.14 |
| 4.95 | 1.20 | 0.04 | 0.45 | 0.51 | 0.57 | 0.24 | 0.33 | 3.29 | 3.78 | 2.33 |
| 5.05 | 1.36 | 0.09 | 0.56 | 0.57 | 0.34 | 0.19 | 0.18 | 3.32 | 3.51 | 2.89 |
| 5.15 | 1.63 | 0.23 | 0.63 | 0.55 | 0.20 | 0.17 | 0.22 | 3.21 | 3.81 | 3.51 |
| 5.25 | 2.02 | 0.40 | 0.72 | 0.69 | 0.09 | 0.30 | 0.34 | 3.01 | 3.36 | 3.66 |
| 5.35 | 2.22 | 0.61 | 1.01 | 1.10 | 0.02 | 0.50 | 0.47 | 2.42 | 2.55 | 2.94 |
| 5.45 | 2.18 | 0.84 | 1.49 | 1.70 | 0.01 | 0.74 | 0.72 | 1.60 | 1.68 | 1.85 |
| 5.55 | 1.78 | 1.02 | 1.99 | 2.17 | 0.01 | 0.93 | 0.83 | 0.99 | 0.97 | 0.98 |
| 5.65 | 1.28 | 1.30 | 2.16 | 2.34 | 0.03 | 1.07 | 1.00 | 0.51 | 0.45 | 0.60 |
| 5.75 | 0.80 | 1.62 | 2.05 | 1.99 | 0.10 | 1.10 | 1.11 | 0.23 | 0.18 | 0.14 |
| 5.85 | 0.47 | 1.92 | 1.70 | 1.46 | 0.28 | 1.06 | 0.95 | 0.12 | 0.08 | 0.03 |
| 5.95 | 0.31 | 2.16 | 1.14 | 0.98 | 0.70 | 0.97 | 1.06 | 0.05 | 0.02 | 0.01 |

At 700 K:

| r (Å) | Cl–Cl | Cl–Br | Cl–Sr | Cl–Ba | Br–Br | Br–Sr | Br–Ba | Sr–Sr | Sr–Ba | Ba–Ba |
| --- | --- | --- | --- | --- | --- | --- | --- | --- | --- | --- |
| 2.55 | 0 | 0 | 0.05 | 0 | 0 | 0 | 0 | 0 | 0 | 0 |
| 2.65 | 0 | 0 | 0.61 | 0.01 | 0 | 0 | 0 | 0 | 0 | 0 |
| 2.75 | 0 | 0 | 2.81 | 0.31 | 0 | 0.04 | 0.01 | 0 | 0 | 0 |
| 2.85 | 0 | 0 | 5.71 | 1.85 | 0 | 0.33 | 0.04 | 0 | 0 | 0 |
| 2.95 | 0.01 | 0.01 | 6.94 | 4.96 | 0 | 1.36 | 0.27 | 0 | 0 | 0 |
| 3.05 | 0.13 | 0.05 | 6.01 | 6.92 | 0 | 2.91 | 1.11 | 0 | 0 | 0 |
| 3.15 | 0.41 | 0.20 | 3.92 | 6.22 | 0.01 | 4.02 | 3.13 | 0 | 0 | 0 |
| 3.25 | 0.85 | 0.73 | 2.40 | 4.31 | 0.01 | 4.60 | 4.86 | 0 | 0 | 0 |
| 3.35 | 1.35 | 1.80 | 1.32 | 2.30 | 0.06 | 4.42 | 5.50 | 0 | 0 | 0 |
| 3.45 | 1.78 | 3.17 | 0.64 | 1.24 | 0.17 | 3.78 | 5.13 | 0 | 0 | 0 |
| 3.55 | 2.01 | 4.37 | 0.33 | 0.52 | 0.37 | 3.03 | 3.93 | 0 | 0 | 0 |
| 3.65 | 1.66 | 5.18 | 0.14 | 0.18 | 0.74 | 2.24 | 2.68 | 0 | 0 | 0 |
| 3.75 | 1.30 | 4.91 | 0.08 | 0.07 | 1.29 | 1.59 | 1.62 | 0 | 0 | 0 |
| 3.85 | 0.74 | 3.97 | 0.05 | 0.02 | 1.73 | 1.05 | 0.91 | 0 | 0 | 0 |
| 3.95 | 0.51 | 2.83 | 0.01 | 0.01 | 2.08 | 0.68 | 0.51 | 0 | 0.01 | 0 |
| 4.05 | 0.27 | 1.71 | 0 | 0 | 2.03 | 0.40 | 0.31 | 0.04 | 0.02 | 0.02 |
| 4.15 | 0.25 | 0.97 | 0.01 | 0.01 | 2.14 | 0.31 | 0.20 | 0.10 | 0.06 | 0.08 |
| 4.25 | 0.26 | 0.51 | 0.02 | 0.01 | 2.00 | 0.25 | 0.17 | 0.36 | 0.21 | 0.13 |
| 4.35 | 0.39 | 0.21 | 0.03 | 0.02 | 1.92 | 0.30 | 0.22 | 0.72 | 0.62 | 0.33 |
| 4.45 | 0.58 | 0.09 | 0.05 | 0.05 | 1.81 | 0.38 | 0.24 | 1.31 | 1.29 | 0.85 |
| 4.55 | 0.80 | 0.03 | 0.09 | 0.10 | 1.54 | 0.46 | 0.43 | 1.95 | 2.17 | 1.45 |
| 4.65 | 0.94 | 0.01 | 0.16 | 0.15 | 1.29 | 0.50 | 0.45 | 2.65 | 2.84 | 1.90 |
| 4.75 | 1.13 | 0.01 | 0.23 | 0.23 | 1.12 | 0.45 | 0.53 | 2.87 | 3.34 | 2.08 |
| 4.85 | 1.17 | 0.03 | 0.34 | 0.31 | 0.90 | 0.36 | 0.43 | 3.12 | 3.82 | 2.37 |
| 4.95 | 1.19 | 0.07 | 0.42 | 0.47 | 0.67 | 0.31 | 0.36 | 3.39 | 3.67 | 2.62 |
| 5.05 | 1.45 | 0.13 | 0.52 | 0.56 | 0.48 | 0.26 | 0.29 | 3.29 | 3.65 | 2.74 |
| 5.15 | 1.65 | 0.23 | 0.59 | 0.64 | 0.32 | 0.29 | 0.26 | 3.06 | 3.63 | 3.38 |
| 5.25 | 1.88 | 0.39 | 0.77 | 0.80 | 0.16 | 0.33 | 0.36 | 2.70 | 3.24 | 3.12 |
| 5.35 | 2.01 | 0.57 | 1.10 | 1.08 | 0.09 | 0.51 | 0.46 | 2.33 | 2.53 | 2.84 |
| 5.45 | 1.99 | 0.77 | 1.35 | 1.46 | 0.06 | 0.65 | 0.62 | 1.79 | 2.00 | 2.03 |
| 5.55 | 1.80 | 0.98 | 1.63 | 1.75 | 0.06 | 0.82 | 0.77 | 1.30 | 1.23 | 1.48 |
| 5.65 | 1.39 | 1.28 | 1.94 | 1.94 | 0.08 | 0.96 | 0.89 | 0.73 | 0.81 | 0.80 |
| 5.75 | 1.05 | 1.52 | 1.83 | 1.95 | 0.18 | 1.01 | 0.90 | 0.43 | 0.41 | 0.42 |
| 5.85 | 0.70 | 1.72 | 1.67 | 1.67 | 0.40 | 0.97 | 1.06 | 0.33 | 0.21 | 0.10 |
| 5.95 | 0.53 | 1.84 | 1.36 | 1.26 | 0.74 | 0.95 | 1.00 | 0.15 | 0.10 | 0.07 |

At 925 K:

| r (Å) | Cl–Cl | Cl–Br | Cl–Sr | Cl–Ba | Br–Br | Br–Sr | Br–Ba | Sr–Sr | Sr–Ba | Ba–Ba |
| --- | --- | --- | --- | --- | --- | --- | --- | --- | --- | --- |
| 2.45 | 0 | 0 | 0.01 | 0 | 0 | 0 | 0 | 0 | 0 | 0 |
| 2.55 | 0 | 0 | 0.21 | 0 | 0 | 0 | 0 | 0 | 0 | 0 |
| 2.65 | 0 | 0 | 1.09 | 0.08 | 0 | 0.02 | 0 | 0 | 0 | 0 |
| 2.75 | 0 | 0 | 3.13 | 0.60 | 0 | 0.18 | 0 | 0 | 0 | 0 |
| 2.85 | 0.01 | 0 | 5.24 | 2.18 | 0 | 0.80 | 0.11 | 0 | 0 | 0 |
| 2.95 | 0.07 | 0.01 | 5.94 | 4.60 | 0 | 1.82 | 0.44 | 0 | 0 | 0 |
| 3.05 | 0.21 | 0.12 | 5.15 | 5.77 | 0 | 2.98 | 1.81 | 0 | 0 | 0 |
| 3.15 | 0.41 | 0.40 | 3.96 | 5.55 | 0.01 | 3.77 | 3.22 | 0 | 0 | 0 |
| 3.25 | 0.84 | 0.94 | 2.56 | 4.27 | 0.03 | 4.00 | 4.46 | 0 | 0 | 0 |
| 3.35 | 1.29 | 1.96 | 1.63 | 2.69 | 0.13 | 3.83 | 4.87 | 0 | 0 | 0 |
| 3.45 | 1.64 | 2.97 | 1.04 | 1.58 | 0.22 | 3.42 | 4.39 | 0 | 0 | 0 |
| 3.55 | 1.59 | 3.97 | 0.59 | 0.91 | 0.50 | 2.74 | 3.65 | 0 | 0 | 0 |
| 3.65 | 1.56 | 4.48 | 0.29 | 0.39 | 0.81 | 2.13 | 2.65 | 0 | 0.01 | 0 |
| 3.75 | 1.26 | 4.28 | 0.18 | 0.26 | 1.21 | 1.63 | 1.89 | 0 | 0 | 0 |
| 3.85 | 0.93 | 3.77 | 0.09 | 0.12 | 1.57 | 1.28 | 1.27 | 0 | 0 | 0 |
| 3.95 | 0.67 | 2.94 | 0.06 | 0.04 | 1.82 | 0.95 | 0.80 | 0.03 | 0 | 0 |
| 4.05 | 0.46 | 2.08 | 0.02 | 0.03 | 2.07 | 0.67 | 0.46 | 0.10 | 0.05 | 0 |
| 4.15 | 0.38 | 1.34 | 0.03 | 0.02 | 1.99 | 0.53 | 0.35 | 0.18 | 0.11 | 0.05 |
| 4.25 | 0.32 | 0.81 | 0.03 | 0.04 | 1.99 | 0.46 | 0.25 | 0.43 | 0.34 | 0.23 |
| 4.35 | 0.46 | 0.43 | 0.04 | 0.04 | 1.79 | 0.41 | 0.29 | 0.77 | 0.71 | 0.39 |
| 4.45 | 0.51 | 0.23 | 0.08 | 0.08 | 1.73 | 0.39 | 0.28 | 1.24 | 1.16 | 0.72 |
| 4.55 | 0.71 | 0.13 | 0.12 | 0.14 | 1.51 | 0.43 | 0.37 | 1.75 | 1.79 | 1.29 |
| 4.65 | 0.88 | 0.06 | 0.17 | 0.18 | 1.32 | 0.45 | 0.39 | 2.37 | 2.66 | 1.85 |
| 4.75 | 1.04 | 0.05 | 0.26 | 0.22 | 1.14 | 0.44 | 0.44 | 2.58 | 3.02 | 1.94 |
| 4.85 | 1.15 | 0.05 | 0.35 | 0.36 | 0.91 | 0.39 | 0.44 | 3.16 | 3.67 | 2.30 |
| 4.95 | 1.34 | 0.09 | 0.38 | 0.43 | 0.72 | 0.33 | 0.37 | 3.06 | 3.61 | 2.45 |
| 5.05 | 1.45 | 0.14 | 0.48 | 0.55 | 0.57 | 0.31 | 0.38 | 3.24 | 3.66 | 3.03 |
| 5.15 | 1.64 | 0.28 | 0.61 | 0.61 | 0.43 | 0.34 | 0.32 | 3.12 | 3.43 | 3.08 |
| 5.25 | 1.75 | 0.40 | 0.78 | 0.77 | 0.26 | 0.38 | 0.38 | 2.71 | 3.11 | 3.12 |
| 5.35 | 1.76 | 0.60 | 1.00 | 1.03 | 0.16 | 0.47 | 0.48 | 2.41 | 2.80 | 2.64 |
| 5.45 | 1.73 | 0.74 | 1.19 | 1.35 | 0.15 | 0.63 | 0.52 | 1.80 | 2.00 | 2.05 |
| 5.55 | 1.71 | 0.96 | 1.43 | 1.50 | 0.15 | 0.74 | 0.67 | 1.41 | 1.57 | 1.63 |
| 5.65 | 1.42 | 1.15 | 1.61 | 1.65 | 0.18 | 0.84 | 0.77 | 0.92 | 1.07 | 1.01 |
| 5.75 | 1.20 | 1.41 | 1.70 | 1.71 | 0.27 | 0.91 | 0.94 | 0.71 | 0.61 | 0.63 |
| 5.85 | 0.94 | 1.59 | 1.60 | 1.58 | 0.51 | 0.93 | 0.99 | 0.46 | 0.37 | 0.40 |
| 5.95 | 0.69 | 1.66 | 1.51 | 1.45 | 0.73 | 0.96 | 0.94 | 0.28 | 0.24 | 0.11 |

At 1125 K:

| r (Å) | Cl–Cl | Cl–Br | Cl–Sr | Cl–Ba | Br–Br | Br–Sr | Br–Ba | Sr–Sr | Sr–Ba | Ba–Ba |
| --- | --- | --- | --- | --- | --- | --- | --- | --- | --- | --- |
| 2.45 | 0 | 0 | 0.05 | 0 | 0 | 0 | 0 | 0 | 0 | 0 |
| 2.55 | 0 | 0 | 0.35 | 0.02 | 0 | 0 | 0 | 0 | 0 | 0 |
| 2.65 | 0 | 0 | 1.57 | 0.15 | 0 | 0.08 | 0 | 0 | 0 | 0 |
| 2.75 | 0 | 0 | 3.62 | 0.89 | 0 | 0.43 | 0.02 | 0 | 0 | 0 |
| 2.85 | 0.02 | 0.01 | 4.82 | 2.49 | 0 | 0.95 | 0.17 | 0 | 0 | 0 |
| 2.95 | 0.06 | 0.06 | 5.22 | 4.38 | 0 | 2.15 | 0.77 | 0 | 0 | 0 |
| 3.05 | 0.21 | 0.21 | 4.61 | 5.10 | 0 | 3.16 | 2.01 | 0 | 0 | 0 |
| 3.15 | 0.46 | 0.58 | 3.70 | 4.98 | 0.03 | 3.63 | 3.45 | 0 | 0 | 0 |
| 3.25 | 0.82 | 1.21 | 2.65 | 3.97 | 0.10 | 3.61 | 4.07 | 0 | 0 | 0 |
| 3.35 | 1.14 | 2.02 | 1.82 | 2.85 | 0.15 | 3.21 | 4.26 | 0 | 0 | 0 |
| 3.45 | 1.45 | 2.84 | 1.12 | 1.76 | 0.40 | 2.91 | 3.91 | 0 | 0 | 0 |
| 3.55 | 1.32 | 3.56 | 0.67 | 1.24 | 0.67 | 2.52 | 3.05 | 0 | 0 | 0 |
| 3.65 | 1.39 | 3.88 | 0.49 | 0.65 | 0.90 | 2.03 | 2.59 | 0 | 0 | 0 |
| 3.75 | 1.19 | 3.85 | 0.32 | 0.36 | 1.18 | 1.69 | 1.98 | 0 | 0 | 0 |
| 3.85 | 1.05 | 3.46 | 0.20 | 0.23 | 1.55 | 1.33 | 1.47 | 0.01 | 0.01 | 0 |
| 3.95 | 0.80 | 3.00 | 0.12 | 0.14 | 1.64 | 1.08 | 1.01 | 0.03 | 0.03 | 0 |
| 4.05 | 0.62 | 2.25 | 0.09 | 0.07 | 1.69 | 0.95 | 0.77 | 0.12 | 0.07 | 0.05 |
| 4.15 | 0.51 | 1.55 | 0.08 | 0.07 | 1.79 | 0.76 | 0.60 | 0.23 | 0.18 | 0.03 |
| 4.25 | 0.46 | 1.06 | 0.05 | 0.07 | 1.85 | 0.60 | 0.53 | 0.48 | 0.37 | 0.25 |
| 4.35 | 0.54 | 0.71 | 0.05 | 0.06 | 1.76 | 0.57 | 0.44 | 0.77 | 0.66 | 0.30 |
| 4.45 | 0.62 | 0.40 | 0.09 | 0.11 | 1.57 | 0.51 | 0.36 | 1.11 | 1.27 | 0.60 |
| 4.55 | 0.69 | 0.27 | 0.12 | 0.10 | 1.46 | 0.49 | 0.38 | 1.60 | 1.85 | 1.05 |
| 4.65 | 0.84 | 0.16 | 0.16 | 0.18 | 1.24 | 0.44 | 0.44 | 2.24 | 2.30 | 1.63 |
| 4.75 | 1.01 | 0.12 | 0.23 | 0.23 | 1.17 | 0.43 | 0.42 | 2.54 | 2.85 | 2.01 |
| 4.85 | 1.16 | 0.12 | 0.29 | 0.27 | 0.98 | 0.40 | 0.38 | 2.85 | 3.45 | 2.11 |
| 4.95 | 1.31 | 0.14 | 0.38 | 0.38 | 0.79 | 0.36 | 0.36 | 3.19 | 3.45 | 2.67 |
| 5.05 | 1.42 | 0.20 | 0.46 | 0.44 | 0.64 | 0.36 | 0.39 | 3.11 | 3.54 | 2.93 |
| 5.15 | 1.62 | 0.30 | 0.63 | 0.60 | 0.51 | 0.39 | 0.41 | 2.98 | 3.45 | 2.64 |
| 5.25 | 1.69 | 0.40 | 0.76 | 0.76 | 0.42 | 0.43 | 0.41 | 2.54 | 3.31 | 2.72 |
| 5.35 | 1.77 | 0.53 | 0.92 | 1.00 | 0.31 | 0.48 | 0.49 | 2.30 | 2.64 | 2.64 |
| 5.45 | 1.76 | 0.78 | 1.11 | 1.11 | 0.25 | 0.58 | 0.58 | 1.91 | 2.23 | 2.35 |
| 5.55 | 1.57 | 0.90 | 1.33 | 1.39 | 0.26 | 0.66 | 0.61 | 1.51 | 1.54 | 1.79 |
| 5.65 | 1.40 | 1.07 | 1.49 | 1.50 | 0.29 | 0.75 | 0.66 | 1.27 | 1.16 | 1.28 |
| 5.75 | 1.18 | 1.30 | 1.54 | 1.57 | 0.42 | 0.82 | 0.77 | 0.77 | 0.80 | 0.80 |
| 5.85 | 0.97 | 1.36 | 1.56 | 1.57 | 0.63 | 0.86 | 0.87 | 0.59 | 0.57 | 0.64 |
| 5.95 | 0.78 | 1.44 | 1.52 | 1.48 | 0.84 | 0.91 | 0.86 | 0.43 | 0.35 | 0.33 |

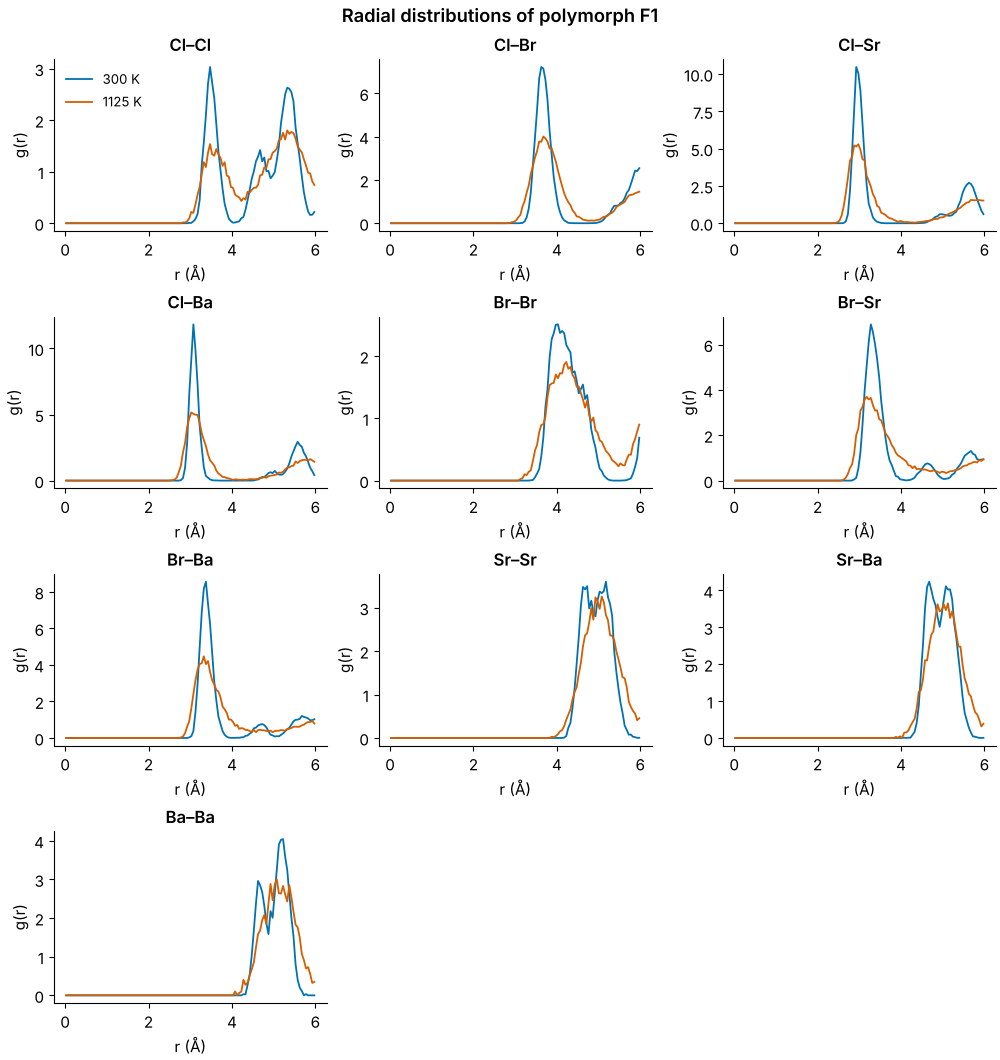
The radial distribution of each pair of elements in polymorph F1, at 300 and 1125 K.

The number of neighbours is the integral of 4πr²ρ g(r) out to the minimum after the first peak, on the finer steps. A peak under 0.8 doesn't count, and a pair is left out unless g(r), smoothed, then falls to under 1 and under 0.6 of the peak within the range gathered.

| T (K) | Pair | Peak (Å) | Height | Minimum (Å) | Of the second round the first | Of the first round the second |
| --- | --- | --- | --- | --- | --- | --- |
| 300 | Cl–Cl | 3.48 | 3.0 | 4.10 | 2.00 | 2.00 |
| 500 | Cl–Cl | 3.53 | 2.4 | 4.15 | 2.01 | 2.01 |
| 700 | Cl–Cl | 3.58 | 2.1 | 4.15 | 2.00 | 2.00 |
| 925 | Cl–Cl | 3.48 | 1.7 | 4.25 | 2.06 | 2.06 |
| 1125 | Cl–Cl | 3.48 | 1.5 | 4.25 | 2.02 | 2.02 |
| 300 | Cl–Br | 3.62 | 7.2 | 4.65 | 6.00 | 6.00 |
| 500 | Cl–Br | 3.62 | 6.1 | 4.70 | 6.00 | 6.00 |
| 700 | Cl–Br | 3.62 | 5.2 | 4.70 | 6.00 | 6.00 |
| 925 | Cl–Br | 3.62 | 4.5 | 4.80 | 6.01 | 6.01 |
| 1125 | Cl–Br | 3.68 | 4.0 | 4.85 | 6.02 | 6.02 |
| 300 | Cl–Sr | 2.93 | 10.5 | 3.75 | 2.67 | 4.00 |
| 500 | Cl–Sr | 2.98 | 8.5 | 4.00 | 2.67 | 4.00 |
| 700 | Cl–Sr | 2.93 | 7.0 | 4.10 | 2.67 | 4.00 |
| 925 | Cl–Sr | 2.98 | 6.0 | 4.10 | 2.66 | 3.99 |
| 1125 | Cl–Sr | 2.98 | 5.3 | 4.35 | 2.67 | 4.01 |
| 300 | Cl–Ba | 3.08 | 11.8 | 3.85 | 1.33 | 4.00 |
| 500 | Cl–Ba | 3.03 | 8.3 | 4.00 | 1.33 | 4.00 |
| 700 | Cl–Ba | 3.08 | 7.2 | 4.05 | 1.33 | 4.00 |
| 925 | Cl–Ba | 3.12 | 5.9 | 4.20 | 1.33 | 4.00 |
| 1125 | Cl–Ba | 3.03 | 5.2 | 4.25 | 1.34 | 4.01 |
| 300 | Br–Br | 4.03 | 2.5 | 5.50 | 6.00 | 6.00 |
| 500 | Br–Br | 4.08 | 2.4 | 5.55 | 6.00 | 6.00 |
| 700 | Br–Br | 4.17 | 2.2 | 5.55 | 6.00 | 6.00 |
| 925 | Br–Br | 4.23 | 2.1 | 5.50 | 5.95 | 5.95 |
| 1125 | Br–Br | 4.23 | 1.9 | 5.55 | 5.94 | 5.94 |
| 300 | Br–Sr | 3.28 | 6.9 | 4.15 | 3.33 | 5.00 |
| 500 | Br–Sr | 3.28 | 5.5 | 4.20 | 3.34 | 5.01 |
| 700 | Br–Sr | 3.23 | 4.7 | 4.30 | 3.37 | 5.06 |
| 925 | Br–Sr | 3.33 | 4.1 | 5.10 | 3.99 | 5.98 |
| 1125 | Br–Sr | 3.18 | 3.7 | 5.05 | 3.95 | 5.93 |
| 300 | Br–Ba | 3.38 | 8.6 | 4.05 | 1.67 | 5.00 |
| 500 | Br–Ba | 3.38 | 6.8 | 4.15 | 1.67 | 5.01 |
| 700 | Br–Ba | 3.38 | 5.6 | 4.25 | 1.68 | 5.04 |
| 925 | Br–Ba | 3.33 | 5.0 | 4.30 | 1.68 | 5.05 |
| 1125 | Br–Ba | 3.33 | 4.5 | 5.00 | 1.94 | 5.82 |

### Vibrational spectra

Each element's spectrum is the power of the Fourier transform of its velocities, in overlapping windows of 4 ps, with the frequencies corrected for the time step. For comparison the 864 harmonic modes of the same box were found at 0 K by finite displacements, up to 6.9 THz, and none is imaginary beyond 0.3i THz. The difference between the two is from expansion and anharmonic motion.

The spectrum of Cl in 1/THz, smoothed by a Gaussian of σ = 0.15 THz, up to 7.9 THz and without the empty rows:

| THz | Harmonic | 300 K | 500 K | 700 K | 925 K | 1125 K |
| --- | --- | --- | --- | --- | --- | --- |
| 0.12 | 0.003 | 0.000 | 0.000 | 0.001 | 0.001 | 0.001 |
| 0.38 | 0.000 | 0.001 | 0.002 | 0.003 | 0.004 | 0.006 |
| 0.62 | 0.002 | 0.005 | 0.008 | 0.012 | 0.012 | 0.018 |
| 0.88 | 0.013 | 0.016 | 0.021 | 0.026 | 0.026 | 0.035 |
| 1.12 | 0.028 | 0.031 | 0.035 | 0.040 | 0.042 | 0.050 |
| 1.38 | 0.039 | 0.049 | 0.049 | 0.054 | 0.059 | 0.065 |
| 1.62 | 0.059 | 0.066 | 0.065 | 0.068 | 0.075 | 0.076 |
| 1.88 | 0.070 | 0.071 | 0.074 | 0.077 | 0.082 | 0.081 |
| 2.12 | 0.068 | 0.068 | 0.075 | 0.077 | 0.083 | 0.083 |
| 2.38 | 0.061 | 0.065 | 0.072 | 0.071 | 0.079 | 0.084 |
| 2.62 | 0.058 | 0.062 | 0.065 | 0.066 | 0.074 | 0.084 |
| 2.88 | 0.053 | 0.053 | 0.056 | 0.063 | 0.074 | 0.086 |
| 3.12 | 0.040 | 0.048 | 0.054 | 0.065 | 0.081 | 0.097 |
| 3.38 | 0.035 | 0.050 | 0.060 | 0.073 | 0.096 | 0.119 |
| 3.62 | 0.046 | 0.051 | 0.066 | 0.088 | 0.123 | 0.148 |
| 3.88 | 0.035 | 0.054 | 0.081 | 0.120 | 0.165 | 0.180 |
| 4.12 | 0.020 | 0.087 | 0.130 | 0.179 | 0.218 | 0.221 |
| 4.38 | 0.033 | 0.186 | 0.217 | 0.248 | 0.275 | 0.262 |
| 4.62 | 0.253 | 0.289 | 0.300 | 0.309 | 0.320 | 0.294 |
| 4.88 | 0.385 | 0.333 | 0.361 | 0.359 | 0.342 | 0.318 |
| 5.12 | 0.342 | 0.371 | 0.418 | 0.395 | 0.351 | 0.324 |
| 5.38 | 0.387 | 0.448 | 0.456 | 0.411 | 0.337 | 0.300 |
| 5.62 | 0.496 | 0.512 | 0.436 | 0.365 | 0.277 | 0.246 |
| 5.88 | 0.601 | 0.451 | 0.333 | 0.261 | 0.201 | 0.184 |
| 6.12 | 0.527 | 0.281 | 0.196 | 0.161 | 0.141 | 0.135 |
| 6.38 | 0.247 | 0.135 | 0.104 | 0.096 | 0.098 | 0.100 |
| 6.62 | 0.071 | 0.062 | 0.061 | 0.062 | 0.071 | 0.075 |
| 6.88 | 0.022 | 0.033 | 0.040 | 0.046 | 0.054 | 0.057 |
| 7.12 | 0.003 | 0.022 | 0.029 | 0.036 | 0.042 | 0.045 |
| 7.38 | 0.000 | 0.017 | 0.023 | 0.029 | 0.033 | 0.036 |
| 7.62 | 0.000 | 0.014 | 0.019 | 0.024 | 0.027 | 0.029 |
| 7.88 | 0.000 | 0.011 | 0.016 | 0.019 | 0.021 | 0.024 |

The spectrum of Br in 1/THz, smoothed by a Gaussian of σ = 0.15 THz, up to 7.9 THz and without the empty rows:

| THz | Harmonic | 300 K | 500 K | 700 K | 925 K | 1125 K |
| --- | --- | --- | --- | --- | --- | --- |
| 0.12 | 0.007 | 0.001 | 0.001 | 0.002 | 0.002 | 0.004 |
| 0.38 | 0.001 | 0.003 | 0.005 | 0.008 | 0.010 | 0.016 |
| 0.62 | 0.005 | 0.012 | 0.020 | 0.031 | 0.032 | 0.051 |
| 0.88 | 0.031 | 0.038 | 0.053 | 0.069 | 0.071 | 0.099 |
| 1.12 | 0.067 | 0.075 | 0.090 | 0.110 | 0.119 | 0.150 |
| 1.38 | 0.100 | 0.127 | 0.135 | 0.164 | 0.187 | 0.219 |
| 1.62 | 0.164 | 0.197 | 0.207 | 0.242 | 0.283 | 0.308 |
| 1.88 | 0.243 | 0.282 | 0.317 | 0.354 | 0.397 | 0.400 |
| 2.12 | 0.359 | 0.407 | 0.466 | 0.483 | 0.499 | 0.467 |
| 2.38 | 0.521 | 0.572 | 0.600 | 0.571 | 0.534 | 0.477 |
| 2.62 | 0.682 | 0.658 | 0.621 | 0.551 | 0.479 | 0.418 |
| 2.88 | 0.698 | 0.572 | 0.499 | 0.422 | 0.363 | 0.320 |
| 3.12 | 0.496 | 0.383 | 0.313 | 0.269 | 0.242 | 0.225 |
| 3.38 | 0.237 | 0.206 | 0.168 | 0.160 | 0.157 | 0.161 |
| 3.62 | 0.103 | 0.099 | 0.096 | 0.102 | 0.111 | 0.123 |
| 3.88 | 0.049 | 0.054 | 0.062 | 0.074 | 0.085 | 0.098 |
| 4.12 | 0.020 | 0.037 | 0.046 | 0.060 | 0.071 | 0.080 |
| 4.38 | 0.007 | 0.036 | 0.044 | 0.055 | 0.063 | 0.068 |
| 4.62 | 0.026 | 0.040 | 0.045 | 0.051 | 0.056 | 0.059 |
| 4.88 | 0.038 | 0.038 | 0.042 | 0.045 | 0.049 | 0.051 |
| 5.12 | 0.027 | 0.034 | 0.039 | 0.040 | 0.043 | 0.044 |
| 5.38 | 0.025 | 0.033 | 0.035 | 0.035 | 0.035 | 0.036 |
| 5.62 | 0.027 | 0.031 | 0.030 | 0.028 | 0.027 | 0.028 |
| 5.88 | 0.027 | 0.024 | 0.022 | 0.020 | 0.019 | 0.021 |
| 6.12 | 0.020 | 0.015 | 0.013 | 0.013 | 0.013 | 0.015 |
| 6.38 | 0.008 | 0.007 | 0.007 | 0.008 | 0.010 | 0.011 |
| 6.62 | 0.002 | 0.004 | 0.004 | 0.006 | 0.007 | 0.009 |
| 6.88 | 0.001 | 0.002 | 0.003 | 0.004 | 0.006 | 0.007 |
| 7.12 | 0.000 | 0.001 | 0.002 | 0.003 | 0.004 | 0.005 |
| 7.38 | 0.000 | 0.001 | 0.002 | 0.003 | 0.003 | 0.004 |
| 7.62 | 0.000 | 0.001 | 0.001 | 0.002 | 0.003 | 0.004 |
| 7.88 | 0.000 | 0.001 | 0.001 | 0.002 | 0.002 | 0.003 |

The spectrum of Sr in 1/THz, smoothed by a Gaussian of σ = 0.15 THz, up to 7.9 THz and without the empty rows:

| THz | Harmonic | 300 K | 500 K | 700 K | 925 K | 1125 K |
| --- | --- | --- | --- | --- | --- | --- |
| 0.12 | 0.008 | 0.001 | 0.001 | 0.002 | 0.003 | 0.004 |
| 0.38 | 0.001 | 0.003 | 0.005 | 0.008 | 0.011 | 0.017 |
| 0.62 | 0.006 | 0.014 | 0.022 | 0.032 | 0.036 | 0.056 |
| 0.88 | 0.034 | 0.046 | 0.063 | 0.077 | 0.082 | 0.112 |
| 1.12 | 0.083 | 0.100 | 0.112 | 0.131 | 0.138 | 0.171 |
| 1.38 | 0.138 | 0.185 | 0.181 | 0.202 | 0.210 | 0.238 |
| 1.62 | 0.252 | 0.281 | 0.275 | 0.284 | 0.299 | 0.298 |
| 1.88 | 0.329 | 0.337 | 0.348 | 0.343 | 0.362 | 0.331 |
| 2.12 | 0.354 | 0.350 | 0.381 | 0.360 | 0.370 | 0.337 |
| 2.38 | 0.351 | 0.343 | 0.371 | 0.344 | 0.337 | 0.320 |
| 2.62 | 0.319 | 0.328 | 0.328 | 0.319 | 0.302 | 0.294 |
| 2.88 | 0.316 | 0.303 | 0.284 | 0.297 | 0.284 | 0.274 |
| 3.12 | 0.285 | 0.286 | 0.277 | 0.287 | 0.269 | 0.251 |
| 3.38 | 0.274 | 0.284 | 0.284 | 0.267 | 0.242 | 0.225 |
| 3.62 | 0.318 | 0.255 | 0.242 | 0.216 | 0.199 | 0.187 |
| 3.88 | 0.260 | 0.191 | 0.164 | 0.153 | 0.150 | 0.140 |
| 4.12 | 0.147 | 0.120 | 0.103 | 0.105 | 0.110 | 0.104 |
| 4.38 | 0.050 | 0.074 | 0.074 | 0.081 | 0.087 | 0.085 |
| 4.62 | 0.044 | 0.063 | 0.066 | 0.070 | 0.074 | 0.074 |
| 4.88 | 0.061 | 0.060 | 0.063 | 0.063 | 0.064 | 0.066 |
| 5.12 | 0.055 | 0.059 | 0.060 | 0.057 | 0.058 | 0.062 |
| 5.38 | 0.050 | 0.060 | 0.057 | 0.054 | 0.054 | 0.058 |
| 5.62 | 0.062 | 0.062 | 0.053 | 0.051 | 0.048 | 0.053 |
| 5.88 | 0.066 | 0.056 | 0.047 | 0.044 | 0.041 | 0.045 |
| 6.12 | 0.058 | 0.045 | 0.036 | 0.035 | 0.033 | 0.036 |
| 6.38 | 0.040 | 0.030 | 0.025 | 0.024 | 0.025 | 0.028 |
| 6.62 | 0.021 | 0.017 | 0.017 | 0.016 | 0.019 | 0.022 |
| 6.88 | 0.009 | 0.009 | 0.011 | 0.012 | 0.015 | 0.017 |
| 7.12 | 0.001 | 0.006 | 0.007 | 0.010 | 0.012 | 0.013 |
| 7.38 | 0.000 | 0.004 | 0.006 | 0.008 | 0.009 | 0.011 |
| 7.62 | 0.000 | 0.003 | 0.005 | 0.006 | 0.007 | 0.009 |
| 7.88 | 0.000 | 0.003 | 0.004 | 0.005 | 0.006 | 0.008 |

The spectrum of Ba in 1/THz, smoothed by a Gaussian of σ = 0.15 THz, up to 7.9 THz and without the empty rows:

| THz | Harmonic | 300 K | 500 K | 700 K | 925 K | 1125 K |
| --- | --- | --- | --- | --- | --- | --- |
| 0.12 | 0.013 | 0.001 | 0.001 | 0.002 | 0.003 | 0.004 |
| 0.38 | 0.001 | 0.003 | 0.006 | 0.011 | 0.013 | 0.020 |
| 0.62 | 0.010 | 0.019 | 0.030 | 0.048 | 0.047 | 0.068 |
| 0.88 | 0.058 | 0.061 | 0.087 | 0.109 | 0.109 | 0.142 |
| 1.12 | 0.122 | 0.125 | 0.160 | 0.180 | 0.193 | 0.231 |
| 1.38 | 0.184 | 0.238 | 0.256 | 0.292 | 0.318 | 0.352 |
| 1.62 | 0.331 | 0.378 | 0.374 | 0.405 | 0.439 | 0.444 |
| 1.88 | 0.461 | 0.441 | 0.436 | 0.453 | 0.455 | 0.442 |
| 2.12 | 0.451 | 0.402 | 0.413 | 0.419 | 0.393 | 0.393 |
| 2.38 | 0.335 | 0.340 | 0.355 | 0.348 | 0.336 | 0.338 |
| 2.62 | 0.280 | 0.305 | 0.312 | 0.299 | 0.307 | 0.285 |
| 2.88 | 0.274 | 0.296 | 0.300 | 0.272 | 0.281 | 0.241 |
| 3.12 | 0.281 | 0.316 | 0.291 | 0.255 | 0.241 | 0.195 |
| 3.38 | 0.306 | 0.294 | 0.248 | 0.211 | 0.188 | 0.153 |
| 3.62 | 0.267 | 0.202 | 0.172 | 0.141 | 0.128 | 0.118 |
| 3.88 | 0.160 | 0.114 | 0.101 | 0.086 | 0.084 | 0.089 |
| 4.12 | 0.071 | 0.062 | 0.058 | 0.059 | 0.060 | 0.069 |
| 4.38 | 0.025 | 0.038 | 0.040 | 0.049 | 0.050 | 0.055 |
| 4.62 | 0.020 | 0.035 | 0.039 | 0.046 | 0.049 | 0.049 |
| 4.88 | 0.034 | 0.037 | 0.043 | 0.046 | 0.048 | 0.048 |
| 5.12 | 0.036 | 0.041 | 0.048 | 0.047 | 0.046 | 0.046 |
| 5.38 | 0.040 | 0.051 | 0.050 | 0.048 | 0.042 | 0.042 |
| 5.62 | 0.054 | 0.056 | 0.046 | 0.043 | 0.036 | 0.035 |
| 5.88 | 0.062 | 0.048 | 0.038 | 0.035 | 0.029 | 0.028 |
| 6.12 | 0.051 | 0.034 | 0.028 | 0.025 | 0.022 | 0.021 |
| 6.38 | 0.037 | 0.021 | 0.018 | 0.016 | 0.016 | 0.016 |
| 6.62 | 0.018 | 0.011 | 0.011 | 0.010 | 0.012 | 0.012 |
| 6.88 | 0.006 | 0.005 | 0.006 | 0.007 | 0.009 | 0.010 |
| 7.12 | 0.001 | 0.003 | 0.005 | 0.005 | 0.007 | 0.008 |
| 7.38 | 0.000 | 0.002 | 0.004 | 0.004 | 0.005 | 0.006 |
| 7.62 | 0.000 | 0.002 | 0.003 | 0.004 | 0.004 | 0.005 |
| 7.88 | 0.000 | 0.002 | 0.002 | 0.003 | 0.004 | 0.004 |

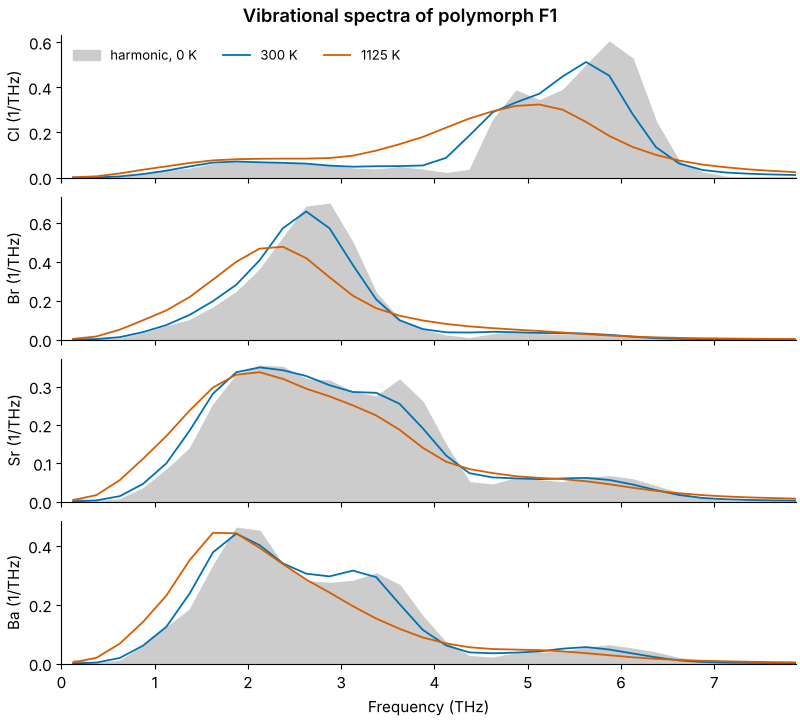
Each element's vibrational spectrum in polymorph F1, from its velocities at 300 and 1125 K, over the harmonic spectrum of the same box at 0 K (grey). Each curve has an area of 1.

Each element's mean frequency is the first moment of its spectrum before smoothing, from 0.2 THz to a quarter above the highest harmonic mode. Broad tails count in it, so it can rise while the peaks fall. The table has it in THz, with the error from the scatter between parts of the run, and its change from the harmonic one.

| Element | Harmonic | 300 K | 500 K | 700 K | 925 K | 1125 K |
| --- | --- | --- | --- | --- | --- | --- |
| Cl | 5.08 | 4.93 ± 0.01 (−3.1%) | 4.81 ± 0.01 (−5.3%) | 4.71 ± 0.01 (−7.3%) | 4.60 ± 0.02 (−9.6%) | 4.52 ± 0.01 (−11.1%) |
| Br | 2.72 | 2.70 ± 0.01 (−0.8%) | 2.66 ± 0.01 (−2.2%) | 2.63 ± 0.01 (−3.4%) | 2.61 ± 0.01 (−3.8%) | 2.59 ± 0.01 (−4.6%) |
| Sr | 3.02 | 2.97 ± 0.01 (−1.8%) | 2.91 ± 0.02 (−3.6%) | 2.89 ± 0.01 (−4.4%) | 2.87 ± 0.01 (−5.0%) | 2.86 ± 0.01 (−5.5%) |
| Ba | 2.77 | 2.72 ± 0.02 (−1.8%) | 2.65 ± 0.01 (−4.2%) | 2.57 ± 0.01 (−6.9%) | 2.54 ± 0.01 (−8.1%) | 2.48 ± 0.01 (−10.2%) |

## Ion migration in BaSr2Br3Cl3, polymorph F1

Barriers to a vacancy's hops by the climbing-image nudged elastic band, and its diffusion by molecular dynamics, in a learned interatomic potential that is given the cell's charge. It asks whether any ion moves easily enough to conduct. Only single vacancies are followed. Interstitials, the cost of making a vacancy, its trapping by dopants, grain boundaries and electronic conduction are left out, and the nuclei are classical. Runs with vacancies were made only for Cl, which needn't be the most mobile ion. No barrier was checked in DFT.

Polymorph F1 has several orderings. Only F1-22 was run, and it stands for orderings that have 92% of the weight at 300 K. No run is long enough for the orderings to come to equilibrium, so each keeps the one that it began with unless atoms are seen to move.

### The cell

The hops below are between the numbered atoms of the cell as the potential relaxed it.

Relaxed again in the learned potential, the cell has 36 atoms, with a = 9.157, b = 10.275 and c = 12.173 Å, α = 110.2°, β = 100.1° and γ = 102.9°. Its volume is 27.972 Å³ per atom, 1.4% less than in r²SCAN+rVV10. This is the smallest cell with its shortest edges, and all directions below refer to it.

(This table is printed above, under “Molecular dynamics of BaSr2Br3Cl3, polymorph F1”.)

### Hops of a Cl vacancy

Taking out one Cl ion leaves a cell of charge +1, by the nominal charges, and that was given to the potential. The box was 2×2×1 cells, with 144 sites and a width of 11.0 Å. All energies are differences at one charge. In P1 the cell's 12 Cl sites are of 12 kinds, with 72 distinct hops of up to 6.5 Å. The shortest, and any others needed to join the sites, were calculated, 36 in all. A longer hop, or a way through another element's sites, can be easier, so the barriers below are upper bounds in that respect.

For each hop both ends were relaxed, and a band of seven images between them was relaxed with its highest image climbing to the saddle, until no nudged force was over 0.03 eV/Å. Each band follows, with the moving ion's fractional coordinates. Energies are measured from the lowest point of all the bands, which is the vacancy's lowest form and can lie between two sites. A band can settle on a ridge or fail to converge, so those that failed, and those within 0.25 eV of the highest crossing, were tried twice more from other starts. The lowest is kept.

Hop 1 takes the ion from the site of atom 11 in cell [0 −1 0] to that of atom 10. At the highest image its neighbours are Sr at 2.78, Sr at 2.78, Br at 3.38, Br at 3.40, Cl at 3.62, Cl at 3.72 Å. The tries that converged had saddles at 0.558, 0.558 and 0.557 eV.

| Path (Å) | x | y | z | Energy (eV) |
| --- | --- | --- | --- | --- |
| 0.00 | 0.472 | -0.054 | 0.584 | 0.001 |
| 0.39 | 0.478 | -0.043 | 0.573 | 0.028 |
| 0.77 | 0.487 | -0.027 | 0.557 | 0.151 |
| 1.15 | 0.496 | -0.011 | 0.537 | 0.333 |
| 1.52 | 0.503 | 0.002 | 0.515 | 0.490 |
| 1.90 | 0.509 | 0.015 | 0.493 | 0.557 |
| 2.42 | 0.518 | 0.032 | 0.461 | 0.474 |
| 2.96 | 0.527 | 0.048 | 0.432 | 0.291 |
| 3.51 | 0.535 | 0.059 | 0.409 | 0.225 |

Hop 2 takes the ion from the site of atom 3 in cell [0 −1 0] to that of atom 2. At the highest image its neighbours are Sr at 2.78, Sr at 2.79, Br at 3.42, Br at 3.46, Cl at 3.59, Cl at 3.72 Å. The tries that converged had saddles at 0.589, 0.590 and 0.591 eV.

| Path (Å) | x | y | z | Energy (eV) |
| --- | --- | --- | --- | --- |
| 0.00 | 0.140 | -0.051 | 0.255 | 0.150 |
| 0.48 | 0.145 | -0.045 | 0.241 | 0.176 |
| 0.96 | 0.151 | -0.034 | 0.215 | 0.329 |
| 1.44 | 0.158 | -0.017 | 0.187 | 0.519 |
| 1.92 | 0.169 | 0.003 | 0.161 | 0.589 |
| 2.35 | 0.177 | 0.020 | 0.138 | 0.514 |
| 2.77 | 0.184 | 0.035 | 0.114 | 0.366 |
| 3.19 | 0.189 | 0.044 | 0.091 | 0.248 |
| 3.62 | 0.193 | 0.050 | 0.078 | 0.220 |

Hop 3 takes the ion from the site of atom 8 in cell [0 0 0] to that of atom 5. At the highest image its neighbours are Sr at 2.78, Sr at 2.78, Br at 3.38, Br at 3.41, Cl at 3.56, Cl at 3.71 Å. The tries that converged had saddles at 0.506, 0.506 and 0.508 eV.

| Path (Å) | x | y | z | Energy (eV) |
| --- | --- | --- | --- | --- |
| 0.00 | 0.328 | 0.438 | 0.707 | 0.001 |
| 0.45 | 0.329 | 0.452 | 0.732 | 0.056 |
| 0.90 | 0.330 | 0.472 | 0.764 | 0.219 |
| 1.35 | 0.332 | 0.488 | 0.800 | 0.411 |
| 1.81 | 0.334 | 0.502 | 0.838 | 0.506 |
| 2.23 | 0.336 | 0.514 | 0.873 | 0.449 |
| 2.66 | 0.338 | 0.530 | 0.907 | 0.301 |
| 3.09 | 0.338 | 0.548 | 0.937 | 0.167 |
| 3.51 | 0.338 | 0.563 | 0.961 | 0.123 |

Hop 4 takes the ion from the site of atom 7 in cell [−1 −1 −1] to that of atom 2. At the highest image its neighbours are Sr at 2.78, Sr at 2.80, Br at 3.35, Br at 3.46, Cl at 3.63, Cl at 3.69 Å. The tries that converged had saddles at 0.538, 0.537 and 0.539 eV.

| Path (Å) | x | y | z | Energy (eV) |
| --- | --- | --- | --- | --- |
| 0.00 | -0.166 | -0.061 | -0.045 | 0.150 |
| 0.46 | -0.140 | -0.046 | -0.038 | 0.189 |
| 0.92 | -0.100 | -0.023 | -0.026 | 0.310 |
| 1.38 | -0.053 | -0.001 | -0.013 | 0.456 |
| 1.86 | -0.001 | 0.018 | 0.002 | 0.537 |
| 2.30 | 0.047 | 0.032 | 0.016 | 0.474 |
| 2.75 | 0.095 | 0.043 | 0.029 | 0.316 |
| 3.21 | 0.137 | 0.048 | 0.041 | 0.178 |
| 3.67 | 0.165 | 0.051 | 0.047 | 0.140 |

Hop 5 takes the ion from the site of atom 10 in cell [0 1 0] to that of atom 3. At the highest image its neighbours are Sr at 2.76, Sr at 2.78, Br at 3.34, Br at 3.35, Cl at 3.49, Cl at 3.67 Å. The tries that converged had saddles at 0.634, 0.634 and 0.634 eV.

| Path (Å) | x | y | z | Energy (eV) |
| --- | --- | --- | --- | --- |
| 0.00 | 0.512 | 1.061 | 0.382 | 0.221 |
| 0.45 | 0.483 | 1.048 | 0.374 | 0.265 |
| 0.89 | 0.442 | 1.032 | 0.363 | 0.415 |
| 1.31 | 0.398 | 1.016 | 0.350 | 0.573 |
| 1.73 | 0.353 | 1.001 | 0.337 | 0.634 |
| 2.23 | 0.298 | 0.982 | 0.322 | 0.529 |
| 2.72 | 0.245 | 0.966 | 0.307 | 0.281 |
| 3.21 | 0.197 | 0.955 | 0.294 | 0.059 |
| 3.69 | 0.165 | 0.948 | 0.286 | 0.000 |

Hop 6 takes the ion from the site of atom 5 in cell [0 0 −1] to that of atom 4. At the highest image its neighbours are Sr at 2.75, Ba at 2.90, Br at 3.37, Cl at 3.51, Br at 3.53, Cl at 3.85 Å. The tries that converged had saddles at 0.676, 0.676 and 0.676 eV.

| Path (Å) | x | y | z | Energy (eV) |
| --- | --- | --- | --- | --- |
| 0.00 | 0.366 | 0.566 | -0.015 | 0.339 |
| 0.43 | 0.389 | 0.562 | -0.012 | 0.373 |
| 0.84 | 0.420 | 0.555 | -0.007 | 0.481 |
| 1.23 | 0.453 | 0.543 | -0.003 | 0.610 |
| 1.63 | 0.485 | 0.529 | -0.001 | 0.676 |
| 2.14 | 0.529 | 0.510 | 0.003 | 0.577 |
| 2.65 | 0.570 | 0.487 | 0.005 | 0.310 |
| 3.15 | 0.605 | 0.464 | 0.005 | 0.066 |
| 3.65 | 0.628 | 0.448 | 0.005 | 0.002 |

Hop 7 takes the ion from the site of atom 11 in cell [0 −1 0] to that of atom 6. At the highest image its neighbours are Sr at 2.72, Ba at 2.89, Br at 3.35, Br at 3.52, Cl at 3.62, Cl at 3.70 Å. The tries that converged had saddles at 0.732, 0.731 and 0.732 eV.

| Path (Å) | x | y | z | Energy (eV) |
| --- | --- | --- | --- | --- |
| 0.00 | 0.493 | -0.058 | 0.607 | 0.145 |
| 0.52 | 0.526 | -0.056 | 0.614 | 0.202 |
| 1.03 | 0.573 | -0.052 | 0.627 | 0.401 |
| 1.54 | 0.627 | -0.039 | 0.643 | 0.634 |
| 2.03 | 0.682 | -0.020 | 0.659 | 0.731 |
| 2.54 | 0.736 | -0.001 | 0.675 | 0.620 |
| 3.03 | 0.787 | 0.021 | 0.691 | 0.411 |
| 3.51 | 0.828 | 0.045 | 0.705 | 0.262 |
| 3.97 | 0.852 | 0.059 | 0.713 | 0.225 |

Hop 8 takes the ion from the site of atom 12 in cell [0 0 0] to that of atom 1. At the highest image its neighbours are Sr at 2.74, Ba at 2.90, Br at 3.37, Br at 3.46, Cl at 3.62, Cl at 3.76 Å. The tries that converged had saddles at 0.741, 0.742 and 0.741 eV.

| Path (Å) | x | y | z | Energy (eV) |
| --- | --- | --- | --- | --- |
| 0.00 | 0.964 | 0.429 | 0.343 | 0.219 |
| 0.49 | 0.941 | 0.440 | 0.344 | 0.265 |
| 0.96 | 0.908 | 0.458 | 0.345 | 0.439 |
| 1.42 | 0.870 | 0.474 | 0.342 | 0.643 |
| 1.87 | 0.830 | 0.488 | 0.337 | 0.741 |
| 2.37 | 0.786 | 0.504 | 0.331 | 0.645 |
| 2.87 | 0.746 | 0.524 | 0.329 | 0.425 |
| 3.36 | 0.717 | 0.548 | 0.332 | 0.243 |
| 3.85 | 0.698 | 0.566 | 0.335 | 0.191 |

Hop 9 takes the ion from the site of atom 12 in cell [−1 0 0] to that of atom 9. At the highest image its neighbours are Sr at 2.73, Ba at 2.89, Br at 3.39, Br at 3.45, Cl at 3.60, Cl at 3.75 Å. The tries that converged had saddles at 0.777, 0.777 and 0.778 eV.

| Path (Å) | x | y | z | Energy (eV) |
| --- | --- | --- | --- | --- |
| 0.00 | -0.016 | 0.428 | 0.361 | 0.177 |
| 0.48 | -0.019 | 0.441 | 0.386 | 0.235 |
| 0.96 | -0.019 | 0.460 | 0.421 | 0.434 |
| 1.45 | -0.017 | 0.478 | 0.460 | 0.670 |
| 1.93 | -0.014 | 0.494 | 0.500 | 0.777 |
| 2.43 | -0.010 | 0.509 | 0.541 | 0.667 |
| 2.91 | -0.006 | 0.525 | 0.579 | 0.421 |
| 3.39 | -0.002 | 0.546 | 0.614 | 0.231 |
| 3.86 | 0.001 | 0.559 | 0.637 | 0.191 |

Hop 10 takes the ion from the site of atom 9 in cell [0 0 0] to that of atom 8. At the highest image its neighbours are Sr at 2.72, Ba at 2.88, Br at 3.36, Br at 3.47, Cl at 3.59, Cl at 3.63 Å. The tries that converged had saddles at 0.752, 0.752 and 0.752 eV.

| Path (Å) | x | y | z | Energy (eV) |
| --- | --- | --- | --- | --- |
| 0.00 | 0.023 | 0.558 | 0.659 | 0.124 |
| 0.51 | 0.042 | 0.543 | 0.659 | 0.180 |
| 1.01 | 0.072 | 0.519 | 0.658 | 0.387 |
| 1.51 | 0.112 | 0.500 | 0.661 | 0.637 |
| 2.01 | 0.154 | 0.482 | 0.665 | 0.752 |
| 2.50 | 0.196 | 0.464 | 0.669 | 0.661 |
| 3.00 | 0.239 | 0.449 | 0.673 | 0.429 |
| 3.50 | 0.279 | 0.439 | 0.679 | 0.230 |
| 4.00 | 0.306 | 0.434 | 0.682 | 0.177 |

Hop 11 takes the ion from the site of atom 7 in cell [0 −1 0] to that of atom 6. At the highest image its neighbours are Sr at 2.72, Ba at 2.87, Br at 3.33, Br at 3.41, Cl at 3.59, Cl at 3.70 Å. The tries that converged had saddles at 0.844, 0.844 and 0.844 eV.

| Path (Å) | x | y | z | Energy (eV) |
| --- | --- | --- | --- | --- |
| 0.00 | 0.804 | -0.066 | 0.934 | 0.145 |
| 0.52 | 0.811 | -0.058 | 0.915 | 0.200 |
| 1.02 | 0.821 | -0.044 | 0.888 | 0.447 |
| 1.51 | 0.829 | -0.030 | 0.859 | 0.725 |
| 1.99 | 0.837 | -0.015 | 0.829 | 0.844 |
| 2.53 | 0.845 | 0.002 | 0.796 | 0.717 |
| 3.07 | 0.855 | 0.021 | 0.766 | 0.417 |
| 3.60 | 0.868 | 0.046 | 0.746 | 0.194 |
| 4.13 | 0.876 | 0.061 | 0.732 | 0.140 |

Hop 12 takes the ion from the site of atom 4 in cell [0 0 0] to that of atom 1. At the highest image its neighbours are Ba at 2.84, Ba at 2.85, Br at 3.40, Br at 3.44, Cl at 3.57, Cl at 3.75 Å. The tries that converged had saddles at 1.083, 1.083 and 1.082 eV.

| Path (Å) | x | y | z | Energy (eV) |
| --- | --- | --- | --- | --- |
| 0.00 | 0.655 | 0.443 | 0.024 | 0.219 |
| 0.53 | 0.657 | 0.450 | 0.049 | 0.273 |
| 1.06 | 0.660 | 0.461 | 0.088 | 0.570 |
| 1.59 | 0.664 | 0.477 | 0.132 | 0.928 |
| 2.12 | 0.668 | 0.498 | 0.177 | 1.082 |
| 2.64 | 0.672 | 0.517 | 0.219 | 0.945 |
| 3.15 | 0.675 | 0.537 | 0.260 | 0.635 |
| 3.65 | 0.677 | 0.557 | 0.296 | 0.392 |
| 4.15 | 0.677 | 0.568 | 0.318 | 0.339 |

Hop 13 takes the ion from the site of atom 8 in cell [0 0 −1] to that of atom 4. At the highest image its neighbours are Sr at 2.72, Br at 3.07, Br at 3.09, Ba at 3.24, Cl at 3.24, Sr at 3.33 Å. The tries that converged had saddles at 2.331, 2.328 and 2.328 eV.

| Path (Å) | x | y | z | Energy (eV) |
| --- | --- | --- | --- | --- |
| 0.00 | 0.323 | 0.429 | -0.318 | 0.340 |
| 0.80 | 0.349 | 0.423 | -0.301 | 0.532 |
| 1.60 | 0.392 | 0.405 | -0.273 | 1.208 |
| 2.40 | 0.445 | 0.387 | -0.236 | 1.983 |
| 3.21 | 0.503 | 0.382 | -0.186 | 2.328 |
| 4.00 | 0.548 | 0.397 | -0.126 | 1.970 |
| 4.80 | 0.592 | 0.417 | -0.067 | 1.103 |
| 5.61 | 0.634 | 0.436 | -0.016 | 0.342 |
| 6.43 | 0.656 | 0.442 | 0.013 | 0.125 |

Hop 14 takes the ion from the site of atom 9 in cell [1 0 0] to that of atom 1. At the highest image its neighbours are Sr at 2.72, Br at 3.05, Br at 3.13, Cl at 3.23, Sr at 3.46, Sr at 3.46 Å. The tries that converged had saddles at 2.307, 2.309 and 2.310 eV.

| Path (Å) | x | y | z | Energy (eV) |
| --- | --- | --- | --- | --- |
| 0.00 | 1.007 | 0.562 | 0.657 | 0.219 |
| 0.80 | 0.985 | 0.570 | 0.635 | 0.427 |
| 1.60 | 0.950 | 0.591 | 0.601 | 1.059 |
| 2.42 | 0.901 | 0.607 | 0.559 | 1.854 |
| 3.24 | 0.841 | 0.613 | 0.509 | 2.307 |
| 4.00 | 0.791 | 0.607 | 0.456 | 1.873 |
| 4.77 | 0.744 | 0.593 | 0.402 | 1.062 |
| 5.54 | 0.700 | 0.576 | 0.356 | 0.388 |
| 6.33 | 0.676 | 0.571 | 0.329 | 0.177 |

Hop 15 takes the ion from the site of atom 11 in cell [0 0 0] to that of atom 3. At the highest image its neighbours are Sr at 2.69, Br at 3.06, Br at 3.07, Ba at 3.24, Cl at 3.27, Ba at 3.30 Å. The tries that converged had saddles at 2.394, 2.395 and 2.395 eV.

| Path (Å) | x | y | z | Energy (eV) |
| --- | --- | --- | --- | --- |
| 0.00 | 0.472 | 0.937 | 0.603 | 0.220 |
| 0.81 | 0.444 | 0.934 | 0.587 | 0.404 |
| 1.63 | 0.386 | 0.919 | 0.550 | 1.137 |
| 2.46 | 0.316 | 0.900 | 0.501 | 2.046 |
| 3.30 | 0.247 | 0.888 | 0.446 | 2.394 |
| 4.15 | 0.206 | 0.900 | 0.392 | 2.085 |
| 4.99 | 0.178 | 0.919 | 0.342 | 1.216 |
| 5.82 | 0.153 | 0.937 | 0.302 | 0.433 |
| 6.63 | 0.138 | 0.943 | 0.277 | 0.224 |

Hop 16 takes the ion from the site of atom 9 in cell [0 0 0] to that of atom 5. At the highest image its neighbours are Sr at 2.71, Br at 3.05, Br at 3.06, Cl at 3.26, Sr at 3.31, Sr at 3.37 Å. The tries that converged had saddles at 2.435, 2.435 and 2.431 eV.

| Path (Å) | x | y | z | Energy (eV) |
| --- | --- | --- | --- | --- |
| 0.00 | 0.004 | 0.563 | 0.653 | 0.002 |
| 0.87 | 0.026 | 0.569 | 0.682 | 0.221 |
| 1.73 | 0.070 | 0.589 | 0.732 | 0.970 |
| 2.59 | 0.115 | 0.606 | 0.794 | 1.923 |
| 3.46 | 0.164 | 0.614 | 0.858 | 2.431 |
| 4.26 | 0.218 | 0.605 | 0.905 | 2.006 |
| 5.06 | 0.271 | 0.589 | 0.942 | 1.112 |
| 5.86 | 0.316 | 0.575 | 0.969 | 0.384 |
| 6.66 | 0.342 | 0.574 | 0.984 | 0.177 |

Hop 17 takes the ion from the site of atom 7 in cell [−1 0 −1] to that of atom 3. At the highest image its neighbours are Sr at 2.69, Br at 3.08, Br at 3.10, Ba at 3.14, Cl at 3.27, Sr at 3.36 Å. The tries that converged had saddles at 2.334, 2.334 and 2.334 eV.

| Path (Å) | x | y | z | Energy (eV) |
| --- | --- | --- | --- | --- |
| 0.00 | -0.200 | 0.929 | -0.055 | 0.221 |
| 0.87 | -0.189 | 0.924 | -0.028 | 0.463 |
| 1.74 | -0.171 | 0.906 | 0.012 | 1.227 |
| 2.61 | -0.141 | 0.885 | 0.062 | 2.023 |
| 3.49 | -0.088 | 0.880 | 0.121 | 2.334 |
| 4.36 | -0.014 | 0.898 | 0.174 | 1.953 |
| 5.23 | 0.059 | 0.919 | 0.222 | 1.055 |
| 6.08 | 0.114 | 0.938 | 0.262 | 0.326 |
| 6.92 | 0.141 | 0.943 | 0.280 | 0.141 |

Hop 18 takes the ion from the site of atom 6 in cell [−1 0 −1] to that of atom 2. At the highest image its neighbours are Sr at 2.69, Br at 3.04, Br at 3.08, Cl at 3.22, Ba at 3.22, Sr at 3.63 Å. The tries that converged had saddles at 2.417, 2.417 and 2.417 eV.

| Path (Å) | x | y | z | Energy (eV) |
| --- | --- | --- | --- | --- |
| 0.00 | -0.128 | 0.064 | -0.282 | 0.151 |
| 0.83 | -0.102 | 0.071 | -0.256 | 0.355 |
| 1.66 | -0.051 | 0.092 | -0.207 | 1.048 |
| 2.52 | 0.014 | 0.107 | -0.153 | 1.937 |
| 3.38 | 0.079 | 0.107 | -0.099 | 2.417 |
| 4.16 | 0.119 | 0.095 | -0.050 | 2.015 |
| 4.95 | 0.150 | 0.079 | -0.004 | 1.136 |
| 5.75 | 0.179 | 0.062 | 0.034 | 0.365 |
| 6.56 | 0.196 | 0.057 | 0.058 | 0.145 |

Hop 19 takes the ion from the site of atom 10 in cell [0 0 0] to that of atom 6. At the highest image its neighbours are Sr at 2.73, Br at 3.05, Br at 3.06, Sr at 3.13, Cl at 3.25, Sr at 3.34 Å. The tries that converged had saddles at 2.321, 2.321 and 2.323 eV.

| Path (Å) | x | y | z | Energy (eV) |
| --- | --- | --- | --- | --- |
| 0.00 | 0.537 | 0.067 | 0.388 | 0.145 |
| 0.83 | 0.571 | 0.077 | 0.414 | 0.418 |
| 1.65 | 0.628 | 0.097 | 0.455 | 1.171 |
| 2.45 | 0.693 | 0.115 | 0.501 | 1.964 |
| 3.24 | 0.755 | 0.128 | 0.553 | 2.321 |
| 4.10 | 0.797 | 0.120 | 0.611 | 1.916 |
| 4.95 | 0.828 | 0.101 | 0.660 | 1.028 |
| 5.79 | 0.856 | 0.077 | 0.697 | 0.269 |
| 6.62 | 0.874 | 0.064 | 0.723 | 0.000 |

Hop 20 takes the ion from the site of atom 10 in cell [0 0 0] to that of atom 2. At the highest image its neighbours are Sr at 2.69, Br at 3.06, Br at 3.09, Ba at 3.18, Cl at 3.28, Sr at 3.40 Å. The tries that converged had saddles at 2.347, 2.348 and 2.347 eV.

| Path (Å) | x | y | z | Energy (eV) |
| --- | --- | --- | --- | --- |
| 0.00 | 0.539 | 0.068 | 0.391 | 0.151 |
| 0.91 | 0.522 | 0.076 | 0.363 | 0.415 |
| 1.80 | 0.500 | 0.096 | 0.321 | 1.231 |
| 2.68 | 0.473 | 0.112 | 0.269 | 2.039 |
| 3.55 | 0.423 | 0.116 | 0.210 | 2.347 |
| 4.37 | 0.355 | 0.100 | 0.158 | 1.955 |
| 5.21 | 0.284 | 0.082 | 0.113 | 1.061 |
| 6.04 | 0.225 | 0.064 | 0.075 | 0.262 |
| 6.89 | 0.192 | 0.057 | 0.055 | 0.000 |

Hop 21 takes the ion from the site of atom 12 in cell [−1 0 0] to that of atom 8. At the highest image its neighbours are Ba at 2.93, Br at 2.96, Sr at 2.99, Br at 3.01, Sr at 3.08, Cl at 3.28 Å.

| Path (Å) | x | y | z | Energy (eV) |
| --- | --- | --- | --- | --- |
| 0.00 | -0.015 | 0.421 | 0.344 | 0.123 |
| 0.86 | 0.003 | 0.405 | 0.359 | 0.337 |
| 1.75 | 0.039 | 0.372 | 0.389 | 1.222 |
| 2.63 | 0.090 | 0.343 | 0.423 | 2.246 |
| 3.52 | 0.146 | 0.327 | 0.470 | 2.649 |
| 4.40 | 0.195 | 0.348 | 0.535 | 2.222 |
| 5.30 | 0.245 | 0.379 | 0.599 | 1.202 |
| 6.21 | 0.299 | 0.414 | 0.652 | 0.398 |
| 7.12 | 0.325 | 0.429 | 0.683 | 0.190 |

Hop 22 takes the ion from the site of atom 12 in cell [0 0 0] to that of atom 4. At the highest image its neighbours are Ba at 2.88, Br at 2.96, Br at 3.07, Ba at 3.14, Sr at 3.21, Cl at 3.21 Å.

| Path (Å) | x | y | z | Energy (eV) |
| --- | --- | --- | --- | --- |
| 0.00 | 0.985 | 0.422 | 0.344 | 0.340 |
| 0.85 | 0.963 | 0.411 | 0.316 | 0.519 |
| 1.71 | 0.916 | 0.385 | 0.263 | 1.296 |
| 2.57 | 0.865 | 0.361 | 0.202 | 2.211 |
| 3.44 | 0.806 | 0.352 | 0.145 | 2.615 |
| 4.31 | 0.743 | 0.372 | 0.104 | 2.126 |
| 5.18 | 0.697 | 0.400 | 0.064 | 1.176 |
| 6.06 | 0.668 | 0.431 | 0.027 | 0.372 |
| 6.92 | 0.654 | 0.442 | 0.009 | 0.191 |

Hop 23 takes the ion from the site of atom 11 in cell [0 0 0] to that of atom 7. At the highest image its neighbours are Ba at 2.86, Br at 2.96, Br at 3.04, Ba at 3.05, Sr at 3.16, Cl at 3.25 Å.

| Path (Å) | x | y | z | Energy (eV) |
| --- | --- | --- | --- | --- |
| 0.00 | 0.471 | 0.939 | 0.601 | 0.140 |
| 0.82 | 0.484 | 0.926 | 0.622 | 0.333 |
| 1.65 | 0.514 | 0.896 | 0.654 | 1.150 |
| 2.50 | 0.543 | 0.868 | 0.698 | 2.203 |
| 3.35 | 0.573 | 0.846 | 0.747 | 2.653 |
| 4.24 | 0.638 | 0.852 | 0.802 | 2.253 |
| 5.12 | 0.709 | 0.875 | 0.855 | 1.333 |
| 6.00 | 0.767 | 0.908 | 0.911 | 0.504 |
| 6.87 | 0.801 | 0.930 | 0.946 | 0.224 |

Hop 24 takes the ion from the site of atom 5 in cell [0 0 −1] to that of atom 1. At the highest image its neighbours are Sr at 2.95, Ba at 2.95, Br at 2.96, Br at 3.00, Sr at 3.15, Cl at 3.22 Å.

| Path (Å) | x | y | z | Energy (eV) |
| --- | --- | --- | --- | --- |
| 0.00 | 0.340 | 0.572 | -0.017 | 0.219 |
| 0.89 | 0.363 | 0.586 | 0.011 | 0.404 |
| 1.79 | 0.414 | 0.620 | 0.061 | 1.139 |
| 2.70 | 0.462 | 0.651 | 0.122 | 2.125 |
| 3.60 | 0.513 | 0.675 | 0.188 | 2.594 |
| 4.54 | 0.579 | 0.661 | 0.235 | 2.142 |
| 5.49 | 0.632 | 0.631 | 0.276 | 1.108 |
| 6.44 | 0.662 | 0.592 | 0.310 | 0.269 |
| 7.41 | 0.677 | 0.571 | 0.331 | 0.001 |

Hop 25 takes the ion from the site of atom 11 in cell [0 0 0] to that of atom 1. At the highest image its neighbours are Sr at 2.61, Ba at 2.93, Br at 3.09, Br at 3.11, Cl at 3.76, Cl at 3.82 Å. The tries that converged had saddles at 2.436, 2.436 and 2.435 eV.

| Path (Å) | x | y | z | Energy (eV) |
| --- | --- | --- | --- | --- |
| 0.00 | 0.467 | 0.940 | 0.604 | 0.219 |
| 0.82 | 0.485 | 0.920 | 0.590 | 0.416 |
| 1.66 | 0.513 | 0.873 | 0.566 | 1.134 |
| 2.51 | 0.535 | 0.811 | 0.524 | 2.043 |
| 3.36 | 0.557 | 0.745 | 0.477 | 2.435 |
| 4.26 | 0.582 | 0.679 | 0.430 | 2.077 |
| 5.17 | 0.617 | 0.624 | 0.388 | 1.250 |
| 6.09 | 0.661 | 0.590 | 0.352 | 0.490 |
| 7.02 | 0.684 | 0.566 | 0.328 | 0.225 |

Hop 26 takes the ion from the site of atom 12 in cell [0 0 0] to that of atom 10. At the highest image its neighbours are Sr at 2.65, Sr at 2.88, Br at 3.07, Br at 3.09, Br at 3.52, Cl at 3.98 Å. The tries that converged had saddles at 2.257, 2.260 and 2.258 eV.

| Path (Å) | x | y | z | Energy (eV) |
| --- | --- | --- | --- | --- |
| 0.00 | 0.987 | 0.423 | 0.343 | 0.001 |
| 0.92 | 0.955 | 0.400 | 0.349 | 0.226 |
| 1.85 | 0.899 | 0.344 | 0.351 | 1.042 |
| 2.78 | 0.832 | 0.275 | 0.352 | 1.924 |
| 3.71 | 0.760 | 0.206 | 0.356 | 2.257 |
| 4.59 | 0.695 | 0.149 | 0.365 | 1.904 |
| 5.46 | 0.628 | 0.106 | 0.373 | 1.127 |
| 6.34 | 0.566 | 0.081 | 0.385 | 0.437 |
| 7.25 | 0.529 | 0.063 | 0.392 | 0.191 |

Hop 27 takes the ion from the site of atom 7 in cell [0 0 0] to that of atom 5. At the highest image its neighbours are Sr at 2.65, Sr at 2.82, Br at 3.11, Br at 3.11, Br at 3.65, Cl at 3.85 Å. The tries that converged had saddles at 2.053, 2.051 and 2.052 eV.

| Path (Å) | x | y | z | Energy (eV) |
| --- | --- | --- | --- | --- |
| 0.00 | 0.811 | 0.935 | 0.944 | 0.001 |
| 0.94 | 0.769 | 0.917 | 0.959 | 0.286 |
| 1.87 | 0.701 | 0.891 | 0.976 | 0.984 |
| 2.80 | 0.624 | 0.844 | 0.983 | 1.737 |
| 3.72 | 0.554 | 0.780 | 0.988 | 2.051 |
| 4.61 | 0.487 | 0.712 | 0.990 | 1.729 |
| 5.48 | 0.426 | 0.648 | 0.991 | 1.003 |
| 6.35 | 0.369 | 0.595 | 0.984 | 0.339 |
| 7.21 | 0.337 | 0.569 | 0.984 | 0.140 |

Hop 28 takes the ion from the site of atom 8 in cell [1 0 0] to that of atom 6. At the highest image its neighbours are Sr at 2.65, Sr at 2.86, Br at 3.06, Br at 3.09, Br at 3.53, Cl at 3.98 Å. The tries that converged had saddles at 2.442, 2.444 and 2.441 eV.

| Path (Å) | x | y | z | Energy (eV) |
| --- | --- | --- | --- | --- |
| 0.00 | 1.329 | 0.431 | 0.685 | 0.144 |
| 0.93 | 1.290 | 0.402 | 0.682 | 0.418 |
| 1.85 | 1.227 | 0.345 | 0.673 | 1.239 |
| 2.76 | 1.159 | 0.276 | 0.672 | 2.087 |
| 3.68 | 1.087 | 0.208 | 0.674 | 2.441 |
| 4.56 | 1.015 | 0.152 | 0.679 | 2.127 |
| 5.45 | 0.948 | 0.109 | 0.694 | 1.232 |
| 6.36 | 0.894 | 0.079 | 0.712 | 0.384 |
| 7.27 | 0.867 | 0.058 | 0.724 | 0.124 |

Hop 29 takes the ion from the site of atom 12 in cell [−1 0 0] to that of atom 2. At the highest image its neighbours are Sr at 2.61, Ba at 2.90, Br at 3.13, Br at 3.15, Cl at 3.62, Cl at 3.70 Å. The tries that converged had saddles at 2.194, 2.194 and 2.194 eV.

| Path (Å) | x | y | z | Energy (eV) |
| --- | --- | --- | --- | --- |
| 0.00 | -0.021 | 0.428 | 0.350 | 0.151 |
| 0.94 | 0.013 | 0.410 | 0.322 | 0.390 |
| 1.90 | 0.063 | 0.380 | 0.282 | 0.949 |
| 2.88 | 0.098 | 0.318 | 0.234 | 1.770 |
| 3.85 | 0.123 | 0.242 | 0.184 | 2.194 |
| 4.66 | 0.143 | 0.180 | 0.141 | 1.867 |
| 5.47 | 0.163 | 0.122 | 0.101 | 1.092 |
| 6.30 | 0.182 | 0.075 | 0.069 | 0.397 |
| 7.15 | 0.196 | 0.053 | 0.052 | 0.191 |

Hop 30 takes the ion from the site of atom 9 in cell [1 0 0] to that of atom 7. At the highest image its neighbours are Sr at 2.65, Sr at 2.86, Br at 3.07, Br at 3.07, Br at 3.49, Cl at 3.93 Å.

| Path (Å) | x | y | z | Energy (eV) |
| --- | --- | --- | --- | --- |
| 0.00 | 1.007 | 0.559 | 0.649 | 0.140 |
| 0.91 | 0.989 | 0.578 | 0.671 | 0.418 |
| 1.81 | 0.952 | 0.606 | 0.705 | 1.285 |
| 2.70 | 0.913 | 0.649 | 0.747 | 2.239 |
| 3.60 | 0.880 | 0.706 | 0.794 | 2.601 |
| 4.52 | 0.853 | 0.775 | 0.842 | 2.248 |
| 5.43 | 0.829 | 0.843 | 0.884 | 1.367 |
| 6.34 | 0.813 | 0.901 | 0.923 | 0.478 |
| 7.26 | 0.801 | 0.931 | 0.947 | 0.177 |

Hop 31 takes the ion from the site of atom 5 in cell [0 0 −1] to that of atom 3. At the highest image its neighbours are Sr at 2.61, Ba at 2.90, Br at 3.11, Br at 3.11, Cl at 3.64, Br at 3.86 Å. The tries that converged had saddles at 2.327, 2.328 and 2.328 eV.

| Path (Å) | x | y | z | Energy (eV) |
| --- | --- | --- | --- | --- |
| 0.00 | 0.345 | 0.569 | -0.023 | 0.221 |
| 0.94 | 0.313 | 0.586 | 0.002 | 0.482 |
| 1.89 | 0.269 | 0.618 | 0.041 | 1.143 |
| 2.85 | 0.238 | 0.676 | 0.088 | 1.952 |
| 3.80 | 0.210 | 0.746 | 0.136 | 2.327 |
| 4.67 | 0.186 | 0.813 | 0.181 | 1.947 |
| 5.54 | 0.166 | 0.876 | 0.225 | 1.024 |
| 6.42 | 0.150 | 0.925 | 0.263 | 0.220 |
| 7.32 | 0.139 | 0.944 | 0.280 | 0.001 |

Hop 32 takes the ion from the site of atom 10 in cell [0 0 0] to that of atom 8. At the highest image its neighbours are Sr at 2.65, Sr at 2.79, Br at 3.10, Br at 3.12, Br at 3.64, Cl at 3.84 Å. The tries that converged had saddles at 2.168, 2.166 and 2.166 eV.

| Path (Å) | x | y | z | Energy (eV) |
| --- | --- | --- | --- | --- |
| 0.00 | 0.539 | 0.066 | 0.389 | 0.123 |
| 0.90 | 0.529 | 0.091 | 0.406 | 0.333 |
| 1.80 | 0.514 | 0.145 | 0.440 | 1.061 |
| 2.70 | 0.493 | 0.212 | 0.481 | 1.833 |
| 3.60 | 0.468 | 0.281 | 0.527 | 2.166 |
| 4.55 | 0.439 | 0.347 | 0.576 | 1.832 |
| 5.50 | 0.402 | 0.394 | 0.627 | 1.059 |
| 6.47 | 0.355 | 0.418 | 0.666 | 0.318 |
| 7.44 | 0.321 | 0.433 | 0.690 | 0.001 |

Hop 33 takes the ion from the site of atom 12 in cell [−1 1 0] to that of atom 3. At the highest image its neighbours are Sr at 2.63, Sr at 2.90, Br at 3.00, Br at 3.04, Cl at 3.64, Ba at 3.73 Å.

| Path (Å) | x | y | z | Energy (eV) |
| --- | --- | --- | --- | --- |
| 0.00 | -0.020 | 1.427 | 0.347 | 0.220 |
| 0.96 | 0.002 | 1.400 | 0.351 | 0.519 |
| 1.92 | 0.040 | 1.352 | 0.364 | 1.481 |
| 2.87 | 0.081 | 1.294 | 0.375 | 2.468 |
| 3.80 | 0.107 | 1.218 | 0.376 | 2.844 |
| 4.78 | 0.117 | 1.129 | 0.355 | 2.431 |
| 5.74 | 0.121 | 1.044 | 0.326 | 1.486 |
| 6.69 | 0.131 | 0.975 | 0.297 | 0.510 |
| 7.64 | 0.139 | 0.937 | 0.278 | 0.190 |

Hop 34 takes the ion from the site of atom 7 in cell [0 0 −1] to that of atom 4. At the highest image its neighbours are Sr at 2.60, Ba at 3.01, Br at 3.03, Br at 3.06, Cl at 3.71, Cl at 3.98 Å.

| Path (Å) | x | y | z | Energy (eV) |
| --- | --- | --- | --- | --- |
| 0.00 | 0.804 | 0.932 | -0.058 | 0.340 |
| 0.96 | 0.797 | 0.906 | -0.045 | 0.588 |
| 1.92 | 0.795 | 0.857 | -0.023 | 1.415 |
| 2.91 | 0.788 | 0.790 | 0.002 | 2.430 |
| 3.90 | 0.767 | 0.704 | 0.013 | 2.915 |
| 4.85 | 0.733 | 0.619 | 0.015 | 2.498 |
| 5.81 | 0.693 | 0.535 | 0.013 | 1.425 |
| 6.77 | 0.664 | 0.467 | 0.010 | 0.442 |
| 7.75 | 0.652 | 0.435 | 0.013 | 0.140 |

Hop 35 takes the ion from the site of atom 5 in cell [0 −1 −1] to that of atom 2. At the highest image its neighbours are Sr at 2.63, Sr at 2.96, Br at 2.99, Br at 3.04, Cl at 3.76, Cl at 3.78 Å.

| Path (Å) | x | y | z | Energy (eV) |
| --- | --- | --- | --- | --- |
| 0.00 | 0.346 | -0.432 | -0.020 | 0.149 |
| 0.94 | 0.325 | -0.406 | -0.021 | 0.388 |
| 1.87 | 0.291 | -0.361 | -0.028 | 1.255 |
| 2.78 | 0.255 | -0.303 | -0.034 | 2.289 |
| 3.69 | 0.230 | -0.230 | -0.032 | 2.752 |
| 4.70 | 0.214 | -0.141 | -0.014 | 2.339 |
| 5.71 | 0.209 | -0.051 | 0.012 | 1.371 |
| 6.73 | 0.203 | 0.026 | 0.040 | 0.335 |
| 7.74 | 0.195 | 0.063 | 0.055 | 0.001 |

Hop 36 takes the ion from the site of atom 6 in cell [0 1 0] to that of atom 1. At the highest image its neighbours are Sr at 2.62, Sr at 2.95, Br at 3.00, Br at 3.05, Cl at 3.76, Cl at 3.78 Å.

| Path (Å) | x | y | z | Energy (eV) |
| --- | --- | --- | --- | --- |
| 0.00 | 0.876 | 1.070 | 0.727 | 0.218 |
| 0.96 | 0.859 | 1.024 | 0.703 | 0.546 |
| 1.93 | 0.836 | 0.949 | 0.662 | 1.444 |
| 2.89 | 0.822 | 0.867 | 0.608 | 2.407 |
| 3.84 | 0.800 | 0.784 | 0.545 | 2.824 |
| 4.80 | 0.765 | 0.708 | 0.476 | 2.294 |
| 5.74 | 0.728 | 0.645 | 0.410 | 1.199 |
| 6.66 | 0.693 | 0.596 | 0.357 | 0.382 |
| 7.57 | 0.678 | 0.566 | 0.325 | 0.145 |

A hop's forward barrier is its saddle less its start, and its backward one the saddle less its end. The last column is the furthest that any other atom ends from where it began, which is large when the hop rearranges its surroundings.

| Hop | Length (Å) | Start (eV) | Saddle (eV) | End (eV) | Forward (eV) | Back (eV) | Steps | Others move (Å) |
| --- | --- | --- | --- | --- | --- | --- | --- | --- |
| 1 | 3.38 | 0.001 | 0.557 | 0.225 | 0.557 | 0.332 | 58 | 0.33 |
| 2 | 3.39 | 0.150 | 0.589 | 0.220 | 0.439 | 0.369 | 46 | 0.33 |
| 3 | 3.39 | 0.001 | 0.506 | 0.123 | 0.505 | 0.383 | 45 | 0.52 |
| 4 | 3.40 | 0.150 | 0.537 | 0.140 | 0.387 | 0.397 | 45 | 0.33 |
| 5 | 3.45 | 0.221 | 0.634 | 0.000 | 0.412 | 0.634 | 45 | 0.29 |
| 6 | 3.45 | 0.339 | 0.676 | 0.002 | 0.337 | 0.674 | 50 | 0.41 |
| 7 | 3.49 | 0.145 | 0.731 | 0.225 | 0.586 | 0.506 | 48 | 0.31 |
| 8 | 3.50 | 0.219 | 0.741 | 0.191 | 0.522 | 0.551 | 42 | 0.37 |
| 9 | 3.51 | 0.177 | 0.777 | 0.191 | 0.600 | 0.586 | 47 | 0.34 |
| 10 | 3.53 | 0.124 | 0.752 | 0.177 | 0.628 | 0.575 | 45 | 0.34 |
| 11 | 3.57 | 0.145 | 0.844 | 0.140 | 0.699 | 0.704 | 65 | 0.34 |
| 12 | 3.63 | 0.219 | 1.082 | 0.339 | 0.864 | 0.743 | 60 | 0.29 |
| 13 | 4.47 | 0.340 | 2.328 | 0.125 | 1.988 | 2.203 | 72 | 0.39 |
| 14 | 4.53 | 0.219 | 2.307 | 0.177 | 2.089 | 2.130 | 63 | 0.41 |
| 15 | 4.54 | 0.220 | 2.394 | 0.224 | 2.174 | 2.170 | 58 | 0.37 |
| 16 | 4.55 | 0.002 | 2.431 | 0.177 | 2.429 | 2.254 | 63 | 0.56 |
| 17 | 4.58 | 0.221 | 2.334 | 0.141 | 2.113 | 2.193 | 55 | 0.40 |
| 18 | 4.61 | 0.151 | 2.417 | 0.145 | 2.266 | 2.272 | 61 | 0.36 |
| 19 | 4.63 | 0.145 | 2.321 | 0.000 | 2.176 | 2.320 | 64 | 0.41 |
| 20 | 4.65 | 0.151 | 2.347 | 0.000 | 2.196 | 2.347 | 47 | 0.39 |
| 21 | 4.70 | 0.123 | 2.649 | 0.190 | 2.525 | 2.458 | 48 | 0.41 |
| 22 | 4.72 | 0.340 | 2.615 | 0.191 | 2.276 | 2.424 | 50 | 0.35 |
| 23 | 4.77 | 0.140 | 2.653 | 0.224 | 2.513 | 2.428 | 54 | 0.35 |
| 24 | 4.81 | 0.219 | 2.594 | 0.001 | 2.375 | 2.593 | 48 | 0.51 |
| 25 | 5.04 | 0.219 | 2.435 | 0.225 | 2.217 | 2.211 | 50 | 0.41 |
| 26 | 5.08 | 0.001 | 2.257 | 0.191 | 2.257 | 2.067 | 68 | 0.40 |
| 27 | 5.11 | 0.001 | 2.051 | 0.140 | 2.050 | 1.911 | 53 | 0.52 |
| 28 | 5.12 | 0.144 | 2.441 | 0.124 | 2.296 | 2.317 | 47 | 0.43 |
| 29 | 5.12 | 0.151 | 2.194 | 0.191 | 2.044 | 2.003 | 66 | 0.42 |
| 30 | 5.14 | 0.140 | 2.601 | 0.177 | 2.462 | 2.425 | 38 | 0.40 |
| 31 | 5.15 | 0.221 | 2.327 | 0.001 | 2.106 | 2.326 | 69 | 0.49 |
| 32 | 5.16 | 0.123 | 2.166 | 0.001 | 2.043 | 2.165 | 48 | 0.40 |
| 33 | 5.25 | 0.220 | 2.844 | 0.190 | 2.623 | 2.653 | 66 | 0.37 |
| 34 | 5.25 | 0.340 | 2.915 | 0.140 | 2.575 | 2.775 | 66 | 0.38 |
| 35 | 5.26 | 0.149 | 2.752 | 0.001 | 2.603 | 2.750 | 50 | 0.46 |
| 36 | 5.26 | 0.218 | 2.824 | 0.145 | 2.606 | 2.679 | 39 | 0.41 |

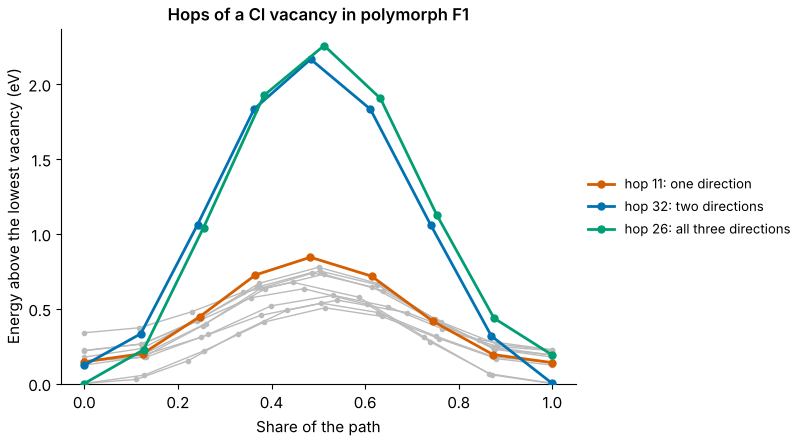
The energy along the ten lowest hops of a Cl vacancy in polymorph F1, and 3 more that open a way across, with a point for each image of the band. The coloured ones are those that first open a way across the crystal.

The ends also give a vacancy's energy on each kind of site. Where the lowest and highest differ, the vacancy can relax in more than one way.

| Atoms | Lowest end (eV) | Highest end (eV) |
| --- | --- | --- |
| 10 | 0.000 | 0.001 |
| 5 | 0.001 | 0.002 |
| 8 | 0.123 | 0.125 |
| 7 | 0.140 | 0.141 |
| 6 | 0.144 | 0.145 |
| 2 | 0.149 | 0.151 |
| 9 | 0.177 | 0.177 |
| 12 | 0.190 | 0.191 |
| 1 | 0.218 | 0.219 |
| 3 | 0.220 | 0.221 |
| 11 | 0.224 | 0.225 |
| 4 | 0.339 | 0.340 |

An easy hop may only rattle a vacancy between two sites. So the hops and their copies under the symmetry were added in order of their saddles, until they joined a site to its own image in another cell. That saddle, measured from the lowest vacancy, is the barrier to crossing the crystal.

| Crosses | Barrier (eV) | Set by hop |
| --- | --- | --- |
| along [1 0 1] | 0.844 | 11 |
| within the (1 0 −1) planes | 2.166 | 32 |
| in all three directions | 2.257 | 26 |

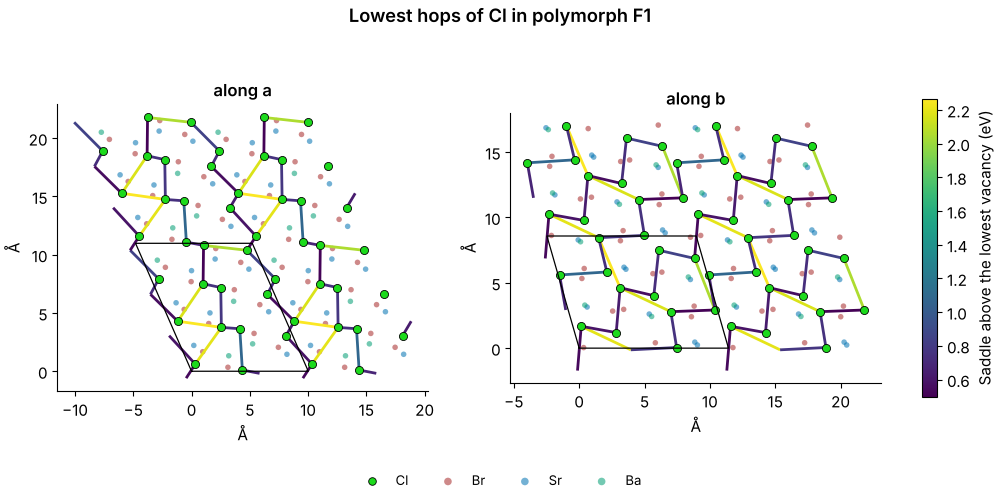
The Cl sites of polymorph F1 (outlined) and the hops between them whose saddles lie at most 2.26 eV above the lowest vacancy, drawn as straight lines and coloured by that height. They cross the crystal in all three directions. The black outline is the smallest cell (a, b, c = 9.16, 10.27, 12.17 Å; α, β, γ = 110°, 100°, 103°), whose axes needn't be the conventional cell's. Hops that overlap in projection may lie at different depths.

A vacancy's strain and charge reach its images, so the limiting hops were found again in 2×2×2 cells (288 sites, 17.2 Å wide). The largest of the changes in a hop's forward barrier, its backward barrier and its saddle's height above the band's lowest point is taken as the error, or 0.01 eV if it's less.

| Hop | The band's energies in the larger box (eV) | Forward and back there (eV) | In the first box (eV) |
| --- | --- | --- | --- |
| 11 | 0.000, 0.044, 0.257, 0.524, 0.635, 0.518, 0.254, 0.048, -0.004 | 0.635, 0.639 | 0.699, 0.704 |
| 26 | 0.000, 0.268, 1.128, 1.998, 2.325, 1.948, 1.134, 0.439, 0.204 | 2.325, 2.121 | 2.257, 2.067 |
| 32 | 0.000, 0.240, 1.009, 1.772, 2.092, 1.732, 0.920, 0.166, -0.134 | 2.092, 2.226 | 2.043, 2.165 |

A Cl vacancy crosses the crystal along [1 0 1] over 0.84 ± 0.07 eV, within the (1 0 −1) planes over 2.17 ± 0.06 eV and in all three directions over 2.26 ± 0.07 eV. The error is the change in the limiting hop's own barrier in a larger box,
  though a way in more directions may need an earlier row's hop too, and share its error. It leaves out any change in that hop's height above the lowest vacancy, and the potential's own error.

With no vacancies put in, no diffusion of Cl through the framework was resolved in 40 ps at up to 1125 K.

### Hops of a Ba vacancy

Taking out one Ba ion leaves a cell of charge -2, by the nominal charges, and that was given to the potential. The box was 2×2×1 cells, with 144 sites and a width of 11.0 Å. All energies are differences at one charge. In P1 the cell's 4 Ba sites are of 4 kinds, with 7 distinct hops of up to 6.5 Å. All were calculated. A longer hop, or a way through another element's sites, can be easier, so the barriers below are upper bounds in that respect.

For each hop both ends were relaxed, and a band of seven images between them was relaxed with its highest image climbing to the saddle, until no nudged force was over 0.03 eV/Å. Each band follows, with the moving ion's fractional coordinates. Energies are measured from the lowest point of all the bands, which is the vacancy's lowest form and can lie between two sites. A band can settle on a ridge or fail to converge, so those that failed, and those within 0.25 eV of the highest crossing, were tried twice more from other starts. The lowest is kept.

Hop 1 takes the ion from the site of atom 35 in cell [0 0 1] to that of atom 33. At the highest image its neighbours are Cl at 2.84, Br at 2.99, Br at 3.00, Cl at 3.04, Br at 3.40, Cl at 4.06 Å. The tries that converged had saddles at 1.467, 1.467 and 1.467 eV.

| Path (Å) | x | y | z | Energy (eV) |
| --- | --- | --- | --- | --- |
| 0.00 | 0.397 | 0.367 | 1.109 | 0.047 |
| 0.67 | 0.412 | 0.342 | 1.087 | 0.181 |
| 1.35 | 0.436 | 0.307 | 1.057 | 0.628 |
| 2.03 | 0.458 | 0.262 | 1.023 | 1.202 |
| 2.71 | 0.480 | 0.212 | 0.988 | 1.467 |
| 3.41 | 0.509 | 0.172 | 0.953 | 1.246 |
| 4.11 | 0.550 | 0.146 | 0.920 | 0.711 |
| 4.81 | 0.595 | 0.136 | 0.894 | 0.206 |
| 5.51 | 0.624 | 0.132 | 0.875 | 0.031 |

Hop 2 takes the ion from the site of atom 36 in cell [1 0 0] to that of atom 34. At the highest image its neighbours are Cl at 2.83, Br at 3.00, Br at 3.05, Cl at 3.43, Cl at 3.43, Cl at 3.43 Å. The tries that converged had saddles at 1.279, 1.279 and 1.277 eV.

| Path (Å) | x | y | z | Energy (eV) |
| --- | --- | --- | --- | --- |
| 0.00 | 1.269 | 0.622 | 0.535 | 0.000 |
| 0.73 | 1.243 | 0.620 | 0.509 | 0.154 |
| 1.48 | 1.203 | 0.624 | 0.472 | 0.657 |
| 2.22 | 1.157 | 0.634 | 0.432 | 1.132 |
| 2.97 | 1.107 | 0.642 | 0.389 | 1.277 |
| 3.72 | 1.058 | 0.634 | 0.335 | 1.093 |
| 4.46 | 1.013 | 0.625 | 0.285 | 0.596 |
| 5.19 | 0.979 | 0.623 | 0.247 | 0.138 |
| 5.91 | 0.960 | 0.625 | 0.226 | 0.019 |

Hop 3 takes the ion from the site of atom 35 in cell [0 0 0] to that of atom 34. At the highest image its neighbours are Cl at 2.80, Cl at 2.82, Cl at 3.25, Br at 3.26, Br at 3.26, Cl at 3.45 Å. The tries that converged had saddles at 2.124, 2.123 and 2.124 eV.

| Path (Å) | x | y | z | Energy (eV) |
| --- | --- | --- | --- | --- |
| 0.00 | 0.396 | 0.383 | 0.123 | 0.000 |
| 0.93 | 0.428 | 0.400 | 0.133 | 0.194 |
| 1.85 | 0.492 | 0.437 | 0.148 | 0.847 |
| 2.76 | 0.572 | 0.476 | 0.161 | 1.639 |
| 3.68 | 0.667 | 0.501 | 0.174 | 2.123 |
| 4.61 | 0.759 | 0.529 | 0.186 | 1.697 |
| 5.54 | 0.840 | 0.571 | 0.197 | 0.899 |
| 6.47 | 0.904 | 0.607 | 0.208 | 0.223 |
| 7.39 | 0.938 | 0.621 | 0.213 | 0.032 |

Hop 4 takes the ion from the site of atom 36 in cell [0 −1 0] to that of atom 33. At the highest image its neighbours are Cl at 2.74, Br at 2.90, Br at 2.99, Cl at 3.05, Cl at 3.42, Cl at 3.44 Å. The tries that converged had saddles at 2.584, 2.582 and 2.580 eV.

| Path (Å) | x | y | z | Energy (eV) |
| --- | --- | --- | --- | --- |
| 0.00 | 0.287 | -0.368 | 0.553 | 0.048 |
| 0.88 | 0.306 | -0.342 | 0.575 | 0.261 |
| 1.75 | 0.354 | -0.298 | 0.620 | 1.132 |
| 2.61 | 0.422 | -0.247 | 0.669 | 2.191 |
| 3.48 | 0.493 | -0.183 | 0.714 | 2.580 |
| 4.43 | 0.537 | -0.098 | 0.756 | 2.226 |
| 5.40 | 0.567 | -0.010 | 0.802 | 1.237 |
| 6.36 | 0.600 | 0.070 | 0.841 | 0.298 |
| 7.33 | 0.629 | 0.116 | 0.865 | 0.018 |

Hop 5 takes the ion from the site of atom 34 in cell [0 0 1] to that of atom 33. At the highest image its neighbours are Cl at 2.77, Br at 2.90, Br at 3.01, Cl at 3.02, Cl at 3.38, Cl at 3.45 Å. The tries that converged had saddles at 2.481, 2.481 and 2.481 eV.

| Path (Å) | x | y | z | Energy (eV) |
| --- | --- | --- | --- | --- |
| 0.00 | 0.946 | 0.617 | 1.208 | 0.046 |
| 0.99 | 0.920 | 0.571 | 1.175 | 0.339 |
| 1.97 | 0.874 | 0.494 | 1.140 | 1.247 |
| 2.94 | 0.825 | 0.406 | 1.106 | 2.152 |
| 3.89 | 0.786 | 0.321 | 1.064 | 2.481 |
| 4.81 | 0.749 | 0.253 | 1.000 | 2.106 |
| 5.71 | 0.703 | 0.199 | 0.935 | 1.044 |
| 6.62 | 0.660 | 0.157 | 0.890 | 0.205 |
| 7.53 | 0.641 | 0.132 | 0.872 | 0.001 |

Hop 6 takes the ion from the site of atom 36 in cell [0 0 0] to that of atom 35. At the highest image its neighbours are Br at 2.89, Br at 2.89, Cl at 2.99, Cl at 2.99, Br at 3.63, Br at 3.84 Å. The tries that converged had saddles at 2.624, 2.624 and 2.625 eV.

| Path (Å) | x | y | z | Energy (eV) |
| --- | --- | --- | --- | --- |
| 0.00 | 0.285 | 0.620 | 0.543 | 0.031 |
| 0.87 | 0.304 | 0.602 | 0.513 | 0.281 |
| 1.75 | 0.334 | 0.577 | 0.465 | 0.988 |
| 2.65 | 0.344 | 0.545 | 0.404 | 1.938 |
| 3.54 | 0.328 | 0.499 | 0.331 | 2.624 |
| 4.43 | 0.320 | 0.453 | 0.260 | 1.966 |
| 5.32 | 0.337 | 0.422 | 0.201 | 1.027 |
| 6.22 | 0.368 | 0.399 | 0.152 | 0.258 |
| 7.14 | 0.383 | 0.379 | 0.123 | 0.018 |

Hop 7 takes the ion from the site of atom 35 in cell [1 0 0] to that of atom 34. At the highest image its neighbours are Br at 2.88, Br at 2.88, Cl at 2.99, Cl at 3.00, Br at 3.67, Br at 3.78 Å. The tries that converged had saddles at 2.615, 2.615 and 2.616 eV.

| Path (Å) | x | y | z | Energy (eV) |
| --- | --- | --- | --- | --- |
| 0.00 | 1.382 | 0.380 | 0.122 | 0.000 |
| 0.91 | 1.357 | 0.398 | 0.135 | 0.197 |
| 1.81 | 1.303 | 0.423 | 0.155 | 0.916 |
| 2.71 | 1.237 | 0.453 | 0.167 | 1.910 |
| 3.62 | 1.171 | 0.495 | 0.165 | 2.615 |
| 4.55 | 1.104 | 0.540 | 0.159 | 1.895 |
| 5.49 | 1.039 | 0.575 | 0.170 | 0.937 |
| 6.42 | 0.984 | 0.602 | 0.195 | 0.261 |
| 7.34 | 0.954 | 0.622 | 0.212 | 0.031 |

A hop's forward barrier is its saddle less its start, and its backward one the saddle less its end. The last column is the furthest that any other atom ends from where it began, which is large when the hop rearranges its surroundings.

| Hop | Length (Å) | Start (eV) | Saddle (eV) | End (eV) | Forward (eV) | Back (eV) | Steps | Others move (Å) |
| --- | --- | --- | --- | --- | --- | --- | --- | --- |
| 1 | 4.59 | 0.047 | 1.467 | 0.031 | 1.420 | 1.436 | 56 | 0.29 |
| 2 | 4.64 | 0.000 | 1.277 | 0.019 | 1.276 | 1.258 | 44 | 0.27 |
| 3 | 4.96 | 0.000 | 2.123 | 0.032 | 2.123 | 2.092 | 69 | 0.28 |
| 4 | 5.14 | 0.048 | 2.580 | 0.018 | 2.533 | 2.562 | 74 | 0.23 |
| 5 | 5.18 | 0.046 | 2.481 | 0.001 | 2.435 | 2.480 | 75 | 0.25 |
| 6 | 5.27 | 0.031 | 2.624 | 0.018 | 2.593 | 2.606 | 58 | 0.26 |
| 7 | 5.28 | 0.000 | 2.615 | 0.031 | 2.615 | 2.584 | 58 | 0.28 |

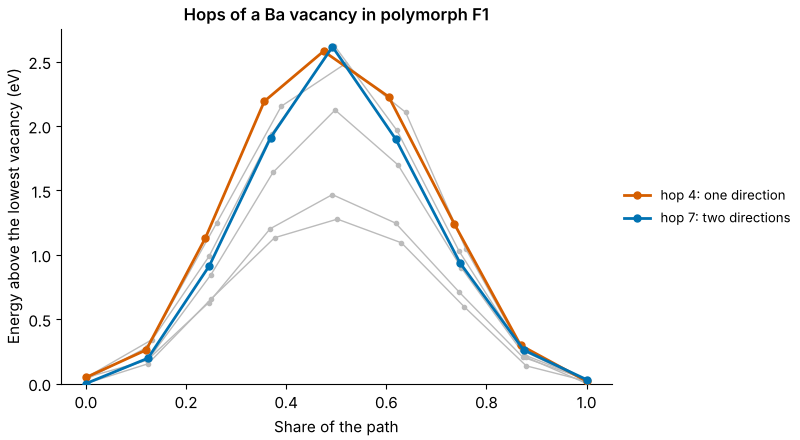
The energy along 7 hops of a Ba vacancy in polymorph F1, with a point for each image of the band. The coloured ones are those that first open a way across the crystal.

The ends also give a vacancy's energy on each kind of site. Where the lowest and highest differ, the vacancy can relax in more than one way.

| Atoms | Lowest end (eV) | Highest end (eV) |
| --- | --- | --- |
| 34 | 0.000 | 0.001 |
| 36 | 0.018 | 0.019 |
| 35 | 0.031 | 0.032 |
| 33 | 0.046 | 0.048 |

An easy hop may only rattle a vacancy between two sites. So the hops and their copies under the symmetry were added in order of their saddles, until they joined a site to its own image in another cell. That saddle, measured from the lowest vacancy, is the barrier to crossing the crystal.

| Crosses | Barrier (eV) | Set by hop |
| --- | --- | --- |
| along [1 1 1] | 2.580 | 4 |
| within the (0 1 −1) planes | 2.615 | 7 |

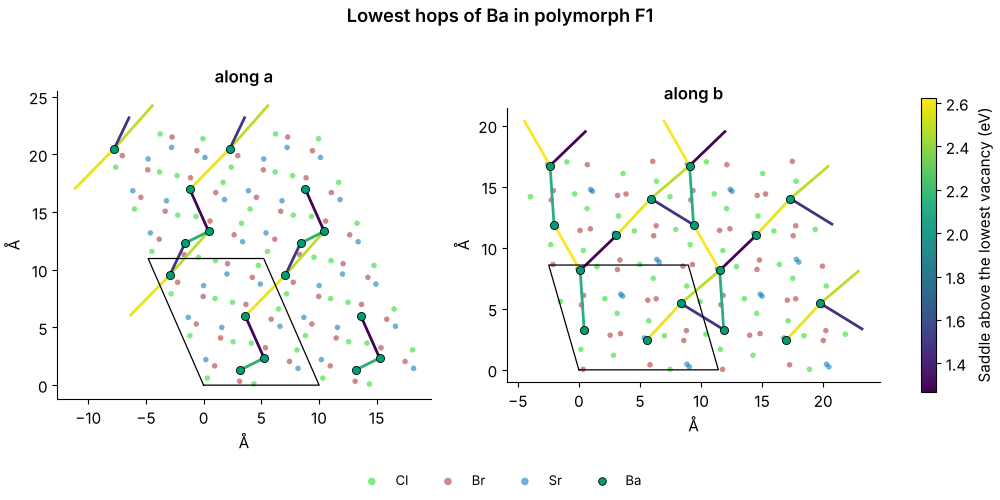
The Ba sites of polymorph F1 (outlined) and the hops between them whose saddles lie at most 2.61 eV above the lowest vacancy, drawn as straight lines and coloured by that height. They cross the crystal within the (0 1 −1) planes. The black outline is the smallest cell (a, b, c = 9.16, 10.27, 12.17 Å; α, β, γ = 110°, 100°, 103°), whose axes needn't be the conventional cell's. Hops that overlap in projection may lie at different depths.

A vacancy's strain and charge reach its images, so the limiting hops were found again in 2×2×2 cells (288 sites, 17.2 Å wide). The largest of the changes in a hop's forward barrier, its backward barrier and its saddle's height above the band's lowest point is taken as the error, or 0.01 eV if it's less.

| Hop | The band's energies in the larger box (eV) | Forward and back there (eV) | In the first box (eV) |
| --- | --- | --- | --- |
| 4 | 0.000, 0.172, 0.922, 1.971, 2.374, 1.952, 1.030, 0.202, -0.028 | 2.374, 2.402 | 2.533, 2.562 |
| 7 | 0.000, 0.219, 0.957, 1.925, 2.606, 1.889, 0.939, 0.246, 0.026 | 2.606, 2.580 | 2.615, 2.584 |

A Ba vacancy crosses the crystal along [1 1 1] over 2.58 ± 0.16 eV and within the (0 1 −1) planes over 2.61 ± 0.01 eV. The error is the change in the limiting hop's own barrier in a larger box,
  though a way in more directions may need an earlier row's hop too, and share its error. It leaves out any change in that hop's height above the lowest vacancy, and the potential's own error. No chain of the hops tried crosses it in the third direction.

With no vacancies put in, no diffusion of Ba through the framework was resolved in 40 ps at up to 1125 K.

### Hops of an Sr vacancy

Taking out one Sr ion leaves a cell of charge -2, by the nominal charges, and that was given to the potential. The box was 2×2×1 cells, with 144 sites and a width of 11.0 Å. All energies are differences at one charge. In P1 the cell's 8 Sr sites are of 8 kinds, with 33 distinct hops of up to 6.5 Å. The shortest, and any others needed to join the sites, were calculated, 31 in all. A longer hop, or a way through another element's sites, can be easier, so the barriers below are upper bounds in that respect.

For each hop both ends were relaxed, and a band of seven images between them was relaxed with its highest image climbing to the saddle, until no nudged force was over 0.03 eV/Å. Each band follows, with the moving ion's fractional coordinates. Energies are measured from the lowest point of all the bands, which is the vacancy's lowest form and can lie between two sites. A band can settle on a ridge or fail to converge, so those that failed, and those within 0.25 eV of the highest crossing, were tried twice more from other starts. The lowest is kept.

Hop 1 takes the ion from the site of atom 31 in cell [−1 0 0] to that of atom 30. At the highest image its neighbours are Cl at 2.73, Br at 2.85, Br at 2.85, Cl at 2.86, Br at 3.28, Cl at 3.92 Å. The tries that converged had saddles at 1.159, 1.159 and 1.159 eV.

| Path (Å) | x | y | z | Energy (eV) |
| --- | --- | --- | --- | --- |
| 0.00 | -0.373 | 0.625 | 0.873 | 0.131 |
| 0.58 | -0.341 | 0.622 | 0.857 | 0.232 |
| 1.16 | -0.297 | 0.627 | 0.843 | 0.486 |
| 1.73 | -0.250 | 0.642 | 0.830 | 0.802 |
| 2.30 | -0.204 | 0.669 | 0.821 | 1.054 |
| 2.87 | -0.160 | 0.705 | 0.817 | 1.159 |
| 3.73 | -0.097 | 0.773 | 0.818 | 0.782 |
| 4.58 | -0.038 | 0.828 | 0.812 | 0.204 |
| 5.41 | 0.009 | 0.865 | 0.803 | 0.040 |

Hop 2 takes the ion from the site of atom 32 in cell [0 0 0] to that of atom 26. At the highest image its neighbours are Cl at 2.73, Br at 2.85, Cl at 2.87, Br at 2.87, Br at 3.33, Cl at 3.90 Å. The tries that converged had saddles at 1.133, 1.134 and 1.135 eV.

| Path (Å) | x | y | z | Energy (eV) |
| --- | --- | --- | --- | --- |
| 0.00 | 0.708 | 0.373 | 0.459 | 0.087 |
| 0.71 | 0.667 | 0.375 | 0.479 | 0.257 |
| 1.41 | 0.612 | 0.362 | 0.498 | 0.680 |
| 2.10 | 0.557 | 0.334 | 0.514 | 1.017 |
| 2.78 | 0.506 | 0.292 | 0.522 | 1.133 |
| 3.44 | 0.458 | 0.240 | 0.521 | 0.894 |
| 4.10 | 0.410 | 0.193 | 0.521 | 0.427 |
| 4.74 | 0.366 | 0.161 | 0.525 | 0.164 |
| 5.38 | 0.329 | 0.137 | 0.530 | 0.086 |

Hop 3 takes the ion from the site of atom 28 in cell [0 0 0] to that of atom 26. At the highest image its neighbours are Cl at 2.73, Br at 2.85, Cl at 2.86, Br at 2.86, Br at 3.30, Cl at 4.01 Å. The tries that converged had saddles at 1.149, 1.149 and 1.149 eV.

| Path (Å) | x | y | z | Energy (eV) |
| --- | --- | --- | --- | --- |
| 0.00 | 0.069 | 0.365 | 0.774 | 0.086 |
| 0.65 | 0.087 | 0.338 | 0.750 | 0.183 |
| 1.30 | 0.103 | 0.301 | 0.718 | 0.504 |
| 1.93 | 0.116 | 0.253 | 0.685 | 0.973 |
| 2.55 | 0.131 | 0.205 | 0.655 | 1.149 |
| 3.28 | 0.159 | 0.161 | 0.619 | 0.986 |
| 3.99 | 0.201 | 0.133 | 0.585 | 0.605 |
| 4.70 | 0.249 | 0.123 | 0.558 | 0.213 |
| 5.39 | 0.292 | 0.127 | 0.540 | 0.072 |

Hop 4 takes the ion from the site of atom 32 in cell [0 0 0] to that of atom 29. At the highest image its neighbours are Cl at 2.73, Br at 2.85, Cl at 2.86, Br at 2.86, Br at 3.22, Cl at 4.08 Å. The tries that converged had saddles at 1.068, 1.068 and 1.068 eV.

| Path (Å) | x | y | z | Energy (eV) |
| --- | --- | --- | --- | --- |
| 0.00 | 0.737 | 0.365 | 0.443 | 0.001 |
| 0.65 | 0.757 | 0.339 | 0.421 | 0.076 |
| 1.31 | 0.779 | 0.304 | 0.394 | 0.367 |
| 1.99 | 0.795 | 0.253 | 0.361 | 0.880 |
| 2.67 | 0.808 | 0.198 | 0.325 | 1.068 |
| 3.36 | 0.833 | 0.156 | 0.291 | 0.931 |
| 4.05 | 0.869 | 0.126 | 0.257 | 0.600 |
| 4.75 | 0.913 | 0.114 | 0.227 | 0.230 |
| 5.46 | 0.953 | 0.117 | 0.207 | 0.085 |

Hop 5 takes the ion from the site of atom 32 in cell [−1 0 0] to that of atom 28. At the highest image its neighbours are Cl at 2.70, Br at 2.85, Br at 2.93, Cl at 3.13, Cl at 3.30, Cl at 3.30 Å. The tries that converged had saddles at 1.218, 1.218 and 1.218 eV.

| Path (Å) | x | y | z | Energy (eV) |
| --- | --- | --- | --- | --- |
| 0.00 | -0.266 | 0.378 | 0.466 | 0.071 |
| 0.77 | -0.238 | 0.368 | 0.489 | 0.218 |
| 1.55 | -0.196 | 0.346 | 0.519 | 0.681 |
| 2.32 | -0.152 | 0.328 | 0.555 | 1.084 |
| 3.11 | -0.100 | 0.321 | 0.601 | 1.218 |
| 3.83 | -0.056 | 0.333 | 0.650 | 1.067 |
| 4.55 | -0.017 | 0.351 | 0.700 | 0.652 |
| 5.27 | 0.019 | 0.371 | 0.746 | 0.232 |
| 6.00 | 0.042 | 0.378 | 0.775 | 0.086 |

Hop 6 takes the ion from the site of atom 31 in cell [0 0 −1] to that of atom 27. At the highest image its neighbours are Cl at 2.73, Br at 2.87, Cl at 2.88, Br at 2.88, Br at 3.28, Cl at 3.83 Å. The tries that converged had saddles at 1.039, 1.039 and 1.038 eV.

| Path (Å) | x | y | z | Energy (eV) |
| --- | --- | --- | --- | --- |
| 0.00 | 0.593 | 0.637 | -0.109 | 0.079 |
| 0.66 | 0.573 | 0.661 | -0.086 | 0.144 |
| 1.33 | 0.554 | 0.693 | -0.054 | 0.385 |
| 2.02 | 0.542 | 0.742 | -0.016 | 0.820 |
| 2.72 | 0.526 | 0.797 | 0.019 | 1.038 |
| 3.37 | 0.500 | 0.836 | 0.050 | 0.941 |
| 4.03 | 0.463 | 0.862 | 0.081 | 0.650 |
| 4.70 | 0.419 | 0.877 | 0.110 | 0.222 |
| 5.38 | 0.377 | 0.878 | 0.129 | 0.038 |

Hop 7 takes the ion from the site of atom 29 in cell [−1 0 0] to that of atom 26. At the highest image its neighbours are Cl at 2.69, Br at 2.85, Br at 2.85, Cl at 3.03, Cl at 3.06, Cl at 3.92 Å. The tries that converged had saddles at 1.306, 1.306 and 1.308 eV.

| Path (Å) | x | y | z | Energy (eV) |
| --- | --- | --- | --- | --- |
| 0.00 | -0.019 | 0.117 | 0.213 | 0.087 |
| 0.73 | 0.013 | 0.123 | 0.244 | 0.217 |
| 1.45 | 0.060 | 0.144 | 0.290 | 0.665 |
| 2.19 | 0.108 | 0.166 | 0.342 | 1.154 |
| 2.92 | 0.150 | 0.182 | 0.396 | 1.306 |
| 3.67 | 0.197 | 0.166 | 0.434 | 1.145 |
| 4.40 | 0.237 | 0.144 | 0.469 | 0.597 |
| 5.12 | 0.270 | 0.126 | 0.501 | 0.113 |
| 5.82 | 0.292 | 0.123 | 0.524 | 0.000 |

Hop 8 takes the ion from the site of atom 27 in cell [0 0 0] to that of atom 25. At the highest image its neighbours are Cl at 2.69, Br at 2.84, Br at 2.92, Cl at 3.22, Cl at 3.23, Cl at 3.28 Å. The tries that converged had saddles at 1.328, 1.329 and 1.327 eV.

| Path (Å) | x | y | z | Energy (eV) |
| --- | --- | --- | --- | --- |
| 0.00 | 0.378 | 0.882 | 0.145 | 0.085 |
| 0.75 | 0.397 | 0.877 | 0.170 | 0.229 |
| 1.50 | 0.423 | 0.859 | 0.207 | 0.723 |
| 2.25 | 0.454 | 0.841 | 0.248 | 1.183 |
| 2.98 | 0.494 | 0.831 | 0.292 | 1.327 |
| 3.76 | 0.551 | 0.840 | 0.341 | 1.133 |
| 4.53 | 0.608 | 0.860 | 0.387 | 0.657 |
| 5.29 | 0.661 | 0.881 | 0.430 | 0.196 |
| 6.03 | 0.689 | 0.883 | 0.454 | 0.079 |

Hop 9 takes the ion from the site of atom 30 in cell [1 0 0] to that of atom 25. At the highest image its neighbours are Cl at 2.69, Br at 2.84, Br at 2.91, Cl at 3.04, Cl at 3.30, Cl at 3.34 Å. The tries that converged had saddles at 1.262, 1.264 and 1.261 eV.

| Path (Å) | x | y | z | Energy (eV) |
| --- | --- | --- | --- | --- |
| 0.00 | 1.016 | 0.876 | 0.787 | 0.085 |
| 0.77 | 0.985 | 0.870 | 0.758 | 0.233 |
| 1.54 | 0.931 | 0.850 | 0.712 | 0.705 |
| 2.32 | 0.874 | 0.830 | 0.663 | 1.132 |
| 3.10 | 0.819 | 0.823 | 0.611 | 1.261 |
| 3.80 | 0.783 | 0.836 | 0.572 | 1.095 |
| 4.51 | 0.755 | 0.854 | 0.535 | 0.690 |
| 5.23 | 0.731 | 0.874 | 0.500 | 0.268 |
| 5.95 | 0.715 | 0.883 | 0.476 | 0.132 |

Hop 10 takes the ion from the site of atom 30 in cell [0 0 −1] to that of atom 27. At the highest image its neighbours are Cl at 2.70, Br at 2.83, Br at 2.89, Cl at 3.08, Cl at 3.11, Cl at 3.63 Å. The tries that converged had saddles at 1.283, 1.282 and 1.282 eV.

| Path (Å) | x | y | z | Energy (eV) |
| --- | --- | --- | --- | --- |
| 0.00 | 0.038 | 0.873 | -0.191 | 0.079 |
| 0.74 | 0.055 | 0.865 | -0.170 | 0.204 |
| 1.48 | 0.084 | 0.846 | -0.135 | 0.672 |
| 2.23 | 0.121 | 0.827 | -0.096 | 1.137 |
| 2.96 | 0.166 | 0.815 | -0.055 | 1.282 |
| 3.72 | 0.214 | 0.830 | 0.000 | 1.107 |
| 4.47 | 0.267 | 0.850 | 0.050 | 0.676 |
| 5.21 | 0.319 | 0.870 | 0.094 | 0.261 |
| 5.94 | 0.352 | 0.880 | 0.122 | 0.132 |

Hop 11 takes the ion from the site of atom 29 in cell [−1 1 0] to that of atom 27. At the highest image its neighbours are Cl at 2.65, Cl at 2.65, Br at 3.13, Cl at 3.18, Br at 3.19, Cl at 3.40 Å. The tries that converged had saddles at 1.975, 1.973 and 1.976 eV.

| Path (Å) | x | y | z | Energy (eV) |
| --- | --- | --- | --- | --- |
| 0.00 | -0.029 | 1.112 | 0.199 | 0.077 |
| 0.87 | 0.004 | 1.098 | 0.196 | 0.259 |
| 1.76 | 0.041 | 1.062 | 0.180 | 0.884 |
| 2.66 | 0.091 | 1.021 | 0.163 | 1.569 |
| 3.57 | 0.163 | 0.994 | 0.162 | 1.973 |
| 4.44 | 0.237 | 0.972 | 0.167 | 1.573 |
| 5.32 | 0.288 | 0.934 | 0.155 | 0.853 |
| 6.20 | 0.328 | 0.897 | 0.139 | 0.198 |
| 7.09 | 0.361 | 0.885 | 0.136 | 0.000 |

Hop 12 takes the ion from the site of atom 27 in cell [0 −1 0] to that of atom 26. At the highest image its neighbours are Cl at 2.67, Cl at 2.69, Cl at 3.01, Br at 3.09, Br at 3.11, Cl at 3.38 Å. The tries that converged had saddles at 1.640, 1.645 and 1.640 eV.

| Path (Å) | x | y | z | Energy (eV) |
| --- | --- | --- | --- | --- |
| 0.00 | 0.365 | -0.114 | 0.140 | 0.086 |
| 0.88 | 0.366 | -0.087 | 0.174 | 0.289 |
| 1.77 | 0.360 | -0.044 | 0.221 | 0.810 |
| 2.67 | 0.348 | -0.014 | 0.276 | 1.368 |
| 3.58 | 0.346 | 0.007 | 0.346 | 1.640 |
| 4.43 | 0.341 | 0.030 | 0.403 | 1.413 |
| 5.28 | 0.329 | 0.064 | 0.454 | 0.876 |
| 6.15 | 0.319 | 0.103 | 0.499 | 0.296 |
| 7.02 | 0.308 | 0.122 | 0.529 | 0.078 |

Hop 13 takes the ion from the site of atom 26 in cell [0 1 0] to that of atom 25. At the highest image its neighbours are Cl at 2.63, Cl at 2.64, Br at 3.09, Cl at 3.14, Br at 3.16, Cl at 3.36 Å. The tries that converged had saddles at 2.114, 2.116 and 2.115 eV.

| Path (Å) | x | y | z | Energy (eV) |
| --- | --- | --- | --- | --- |
| 0.00 | 0.310 | 1.121 | 0.532 | 0.085 |
| 0.85 | 0.348 | 1.112 | 0.525 | 0.284 |
| 1.71 | 0.389 | 1.082 | 0.508 | 0.976 |
| 2.59 | 0.436 | 1.040 | 0.493 | 1.739 |
| 3.47 | 0.501 | 1.009 | 0.493 | 2.114 |
| 4.34 | 0.575 | 0.985 | 0.498 | 1.685 |
| 5.22 | 0.629 | 0.953 | 0.486 | 0.974 |
| 6.12 | 0.665 | 0.910 | 0.468 | 0.323 |
| 7.03 | 0.698 | 0.889 | 0.466 | 0.086 |

Hop 14 takes the ion from the site of atom 30 in cell [1 −1 −1] to that of atom 29. At the highest image its neighbours are Cl at 2.68, Cl at 2.70, Br at 3.08, Cl at 3.12, Br at 3.18, Cl at 3.20 Å. The tries that converged had saddles at 1.711, 1.711 and 1.710 eV.

| Path (Å) | x | y | z | Energy (eV) |
| --- | --- | --- | --- | --- |
| 0.00 | 1.024 | -0.125 | -0.197 | 0.000 |
| 0.90 | 1.009 | -0.110 | -0.166 | 0.238 |
| 1.79 | 0.997 | -0.073 | -0.120 | 0.889 |
| 2.69 | 0.989 | -0.035 | -0.064 | 1.481 |
| 3.59 | 0.991 | -0.008 | 0.002 | 1.710 |
| 4.48 | 0.990 | 0.016 | 0.065 | 1.472 |
| 5.38 | 0.981 | 0.052 | 0.119 | 0.928 |
| 6.27 | 0.973 | 0.093 | 0.165 | 0.345 |
| 7.17 | 0.967 | 0.112 | 0.196 | 0.132 |

Hop 15 takes the ion from the site of atom 31 in cell [0 0 0] to that of atom 28. At the highest image its neighbours are Cl at 2.65, Cl at 2.66, Cl at 3.06, Br at 3.13, Br at 3.13, Cl at 3.29 Å. The tries that converged had saddles at 1.865, 1.867 and 1.866 eV.

| Path (Å) | x | y | z | Energy (eV) |
| --- | --- | --- | --- | --- |
| 0.00 | 0.604 | 0.619 | 0.876 | 0.071 |
| 0.86 | 0.558 | 0.609 | 0.874 | 0.287 |
| 1.74 | 0.494 | 0.575 | 0.870 | 0.984 |
| 2.62 | 0.419 | 0.533 | 0.858 | 1.621 |
| 3.51 | 0.336 | 0.502 | 0.837 | 1.865 |
| 4.39 | 0.246 | 0.473 | 0.813 | 1.587 |
| 5.27 | 0.172 | 0.437 | 0.800 | 0.944 |
| 6.14 | 0.107 | 0.399 | 0.792 | 0.272 |
| 7.03 | 0.060 | 0.381 | 0.787 | 0.039 |

Hop 16 takes the ion from the site of atom 32 in cell [0 1 0] to that of atom 25. At the highest image its neighbours are Cl at 2.65, Br at 2.80, Br at 2.85, Cl at 2.86, Cl at 3.19, Cl at 3.41 Å. The tries that converged had saddles at 1.866, 1.867 and 1.866 eV.

| Path (Å) | x | y | z | Energy (eV) |
| --- | --- | --- | --- | --- |
| 0.00 | 0.725 | 1.369 | 0.454 | 0.085 |
| 0.84 | 0.740 | 1.339 | 0.457 | 0.291 |
| 1.68 | 0.757 | 1.297 | 0.479 | 0.976 |
| 2.53 | 0.763 | 1.250 | 0.510 | 1.700 |
| 3.37 | 0.753 | 1.189 | 0.530 | 1.866 |
| 4.33 | 0.728 | 1.108 | 0.519 | 1.547 |
| 5.28 | 0.716 | 1.027 | 0.492 | 0.947 |
| 6.23 | 0.711 | 0.946 | 0.467 | 0.330 |
| 7.17 | 0.706 | 0.891 | 0.464 | 0.086 |

Hop 17 takes the ion from the site of atom 28 in cell [1 1 0] to that of atom 25. At the highest image its neighbours are Cl at 2.64, Br at 2.79, Br at 2.86, Cl at 2.87, Cl at 3.12, Cl at 3.48 Å. The tries that converged had saddles at 2.006, 2.007 and 2.007 eV.

| Path (Å) | x | y | z | Energy (eV) |
| --- | --- | --- | --- | --- |
| 0.00 | 1.052 | 1.370 | 0.780 | 0.085 |
| 0.87 | 1.026 | 1.336 | 0.747 | 0.306 |
| 1.72 | 0.970 | 1.296 | 0.700 | 1.036 |
| 2.56 | 0.900 | 1.251 | 0.654 | 1.803 |
| 3.40 | 0.831 | 1.193 | 0.611 | 2.006 |
| 4.32 | 0.782 | 1.115 | 0.577 | 1.732 |
| 5.25 | 0.757 | 1.030 | 0.535 | 1.096 |
| 6.19 | 0.739 | 0.948 | 0.493 | 0.351 |
| 7.13 | 0.709 | 0.891 | 0.466 | 0.072 |

Hop 18 takes the ion from the site of atom 31 in cell [0 −1 −1] to that of atom 29. At the highest image its neighbours are Cl at 2.61, Br at 2.78, Br at 2.84, Cl at 2.96, Cl at 3.09, Cl at 3.66 Å.

| Path (Å) | x | y | z | Energy (eV) |
| --- | --- | --- | --- | --- |
| 0.00 | 0.615 | -0.371 | -0.117 | 0.001 |
| 0.78 | 0.640 | -0.341 | -0.086 | 0.196 |
| 1.58 | 0.693 | -0.302 | -0.041 | 0.951 |
| 2.38 | 0.758 | -0.259 | 0.004 | 1.839 |
| 3.19 | 0.826 | -0.205 | 0.048 | 2.122 |
| 4.13 | 0.883 | -0.125 | 0.084 | 1.807 |
| 5.07 | 0.911 | -0.039 | 0.123 | 1.129 |
| 6.03 | 0.928 | 0.046 | 0.167 | 0.363 |
| 7.00 | 0.958 | 0.108 | 0.199 | 0.039 |

Hop 19 takes the ion from the site of atom 32 in cell [−1 0 0] to that of atom 30. At the highest image its neighbours are Cl at 2.65, Br at 2.79, Cl at 2.83, Br at 2.86, Cl at 3.23, Cl at 3.48 Å. The tries that converged had saddles at 2.001, 2.002 and 2.001 eV.

| Path (Å) | x | y | z | Energy (eV) |
| --- | --- | --- | --- | --- |
| 0.00 | -0.278 | 0.384 | 0.461 | 0.131 |
| 0.95 | -0.249 | 0.442 | 0.496 | 0.400 |
| 1.90 | -0.199 | 0.522 | 0.525 | 1.072 |
| 2.84 | -0.154 | 0.606 | 0.552 | 1.692 |
| 3.77 | -0.125 | 0.685 | 0.593 | 2.001 |
| 4.65 | -0.093 | 0.750 | 0.652 | 1.766 |
| 5.53 | -0.053 | 0.799 | 0.717 | 1.042 |
| 6.39 | -0.008 | 0.839 | 0.770 | 0.296 |
| 7.25 | 0.021 | 0.867 | 0.795 | 0.086 |

Hop 20 takes the ion from the site of atom 30 in cell [0 0 0] to that of atom 28. At the highest image its neighbours are Cl at 2.64, Br at 2.77, Cl at 2.83, Br at 2.85, Cl at 3.17, Cl at 3.44 Å. The tries that converged had saddles at 2.090, 2.088 and 2.088 eV.

| Path (Å) | x | y | z | Energy (eV) |
| --- | --- | --- | --- | --- |
| 0.00 | 0.027 | 0.868 | 0.800 | 0.072 |
| 0.92 | 0.032 | 0.837 | 0.811 | 0.291 |
| 1.83 | 0.067 | 0.796 | 0.833 | 1.099 |
| 2.72 | 0.112 | 0.749 | 0.851 | 1.846 |
| 3.63 | 0.137 | 0.685 | 0.849 | 2.088 |
| 4.55 | 0.131 | 0.604 | 0.828 | 1.773 |
| 5.48 | 0.100 | 0.521 | 0.813 | 1.138 |
| 6.42 | 0.064 | 0.441 | 0.800 | 0.418 |
| 7.35 | 0.054 | 0.383 | 0.790 | 0.132 |

Hop 21 takes the ion from the site of atom 31 in cell [0 0 0] to that of atom 26. At the highest image its neighbours are Cl at 2.62, Br at 2.80, Br at 2.85, Cl at 2.88, Cl at 3.30, Cl at 3.58 Å. The tries that converged had saddles at 2.094, 2.094 and 2.094 eV.

| Path (Å) | x | y | z | Energy (eV) |
| --- | --- | --- | --- | --- |
| 0.00 | 0.610 | 0.616 | 0.872 | 0.087 |
| 0.96 | 0.576 | 0.559 | 0.838 | 0.350 |
| 1.91 | 0.528 | 0.478 | 0.809 | 0.996 |
| 2.86 | 0.486 | 0.395 | 0.781 | 1.663 |
| 3.83 | 0.458 | 0.310 | 0.734 | 2.094 |
| 4.63 | 0.428 | 0.249 | 0.675 | 1.851 |
| 5.45 | 0.392 | 0.202 | 0.614 | 1.015 |
| 6.28 | 0.347 | 0.160 | 0.564 | 0.244 |
| 7.10 | 0.312 | 0.131 | 0.537 | 0.039 |

Hop 22 takes the ion from the site of atom 32 in cell [0 1 0] to that of atom 27. At the highest image its neighbours are Cl at 2.61, Br at 2.77, Br at 2.83, Cl at 2.97, Cl at 3.20, Cl at 3.63 Å.

| Path (Å) | x | y | z | Energy (eV) |
| --- | --- | --- | --- | --- |
| 0.00 | 0.720 | 1.371 | 0.450 | 0.079 |
| 0.79 | 0.695 | 1.340 | 0.422 | 0.269 |
| 1.58 | 0.641 | 1.303 | 0.379 | 1.072 |
| 2.38 | 0.576 | 1.259 | 0.334 | 2.060 |
| 3.19 | 0.508 | 1.202 | 0.287 | 2.417 |
| 4.14 | 0.453 | 1.120 | 0.250 | 1.978 |
| 5.10 | 0.424 | 1.034 | 0.209 | 1.171 |
| 6.06 | 0.404 | 0.950 | 0.167 | 0.399 |
| 7.01 | 0.372 | 0.887 | 0.135 | 0.086 |

Hop 23 takes the ion from the site of atom 30 in cell [0 −1 0] to that of atom 28. At the highest image its neighbours are Cl at 2.63, Br at 2.76, Br at 2.84, Cl at 2.91, Cl at 3.34, Cl at 3.68 Å.

| Path (Å) | x | y | z | Energy (eV) |
| --- | --- | --- | --- | --- |
| 0.00 | 0.030 | -0.121 | 0.798 | 0.072 |
| 0.98 | 0.037 | -0.058 | 0.803 | 0.398 |
| 1.94 | 0.044 | 0.026 | 0.830 | 1.161 |
| 2.88 | 0.059 | 0.110 | 0.855 | 1.975 |
| 3.82 | 0.086 | 0.191 | 0.861 | 2.454 |
| 4.66 | 0.093 | 0.255 | 0.841 | 2.071 |
| 5.49 | 0.086 | 0.302 | 0.812 | 1.089 |
| 6.31 | 0.069 | 0.342 | 0.790 | 0.332 |
| 7.11 | 0.058 | 0.371 | 0.784 | 0.132 |

Hop 24 takes the ion from the site of atom 28 in cell [0 0 −1] to that of atom 27. At the highest image its neighbours are Cl at 2.63, Br at 2.78, Br at 2.84, Cl at 2.86, Cl at 3.18, Cl at 3.48 Å. The tries that converged had saddles at 2.081, 2.082 and 2.081 eV.

| Path (Å) | x | y | z | Energy (eV) |
| --- | --- | --- | --- | --- |
| 0.00 | 0.055 | 0.381 | -0.211 | 0.079 |
| 0.93 | 0.087 | 0.440 | -0.178 | 0.352 |
| 1.88 | 0.134 | 0.519 | -0.151 | 1.017 |
| 2.84 | 0.176 | 0.601 | -0.122 | 1.680 |
| 3.81 | 0.203 | 0.687 | -0.078 | 2.081 |
| 4.67 | 0.232 | 0.750 | -0.018 | 1.883 |
| 5.55 | 0.271 | 0.798 | 0.046 | 1.111 |
| 6.43 | 0.321 | 0.841 | 0.099 | 0.330 |
| 7.32 | 0.360 | 0.875 | 0.130 | 0.072 |

Hop 25 takes the ion from the site of atom 29 in cell [0 1 0] to that of atom 25. At the highest image its neighbours are Br at 2.77, Br at 2.79, Cl at 2.84, Cl at 2.87, Br at 3.70, Br at 3.73 Å. The tries that converged had saddles at 2.081, 2.080 and 2.081 eV.

| Path (Å) | x | y | z | Energy (eV) |
| --- | --- | --- | --- | --- |
| 0.00 | 0.959 | 1.113 | 0.202 | 0.085 |
| 0.89 | 0.916 | 1.092 | 0.222 | 0.312 |
| 1.76 | 0.871 | 1.075 | 0.254 | 0.822 |
| 2.62 | 0.844 | 1.048 | 0.294 | 1.513 |
| 3.48 | 0.835 | 1.005 | 0.337 | 2.080 |
| 4.35 | 0.824 | 0.964 | 0.382 | 1.575 |
| 5.22 | 0.790 | 0.935 | 0.421 | 0.830 |
| 6.07 | 0.743 | 0.910 | 0.449 | 0.216 |
| 6.90 | 0.708 | 0.887 | 0.464 | 0.000 |

Hop 26 takes the ion from the site of atom 32 in cell [0 0 0] to that of atom 25. At the highest image its neighbours are Cl at 2.61, Br at 2.79, Cl at 2.83, Br at 2.85, Cl at 3.14, Cl at 3.52 Å.

| Path (Å) | x | y | z | Energy (eV) |
| --- | --- | --- | --- | --- |
| 0.00 | 0.721 | 0.383 | 0.459 | 0.086 |
| 0.93 | 0.732 | 0.444 | 0.472 | 0.389 |
| 1.86 | 0.769 | 0.524 | 0.485 | 1.154 |
| 2.78 | 0.800 | 0.606 | 0.501 | 1.879 |
| 3.70 | 0.807 | 0.684 | 0.522 | 2.235 |
| 4.62 | 0.780 | 0.749 | 0.523 | 2.012 |
| 5.53 | 0.737 | 0.799 | 0.505 | 1.192 |
| 6.43 | 0.709 | 0.843 | 0.481 | 0.347 |
| 7.32 | 0.702 | 0.880 | 0.467 | 0.086 |

Hop 27 takes the ion from the site of atom 29 in cell [0 1 0] to that of atom 27. At the highest image its neighbours are Br at 2.76, Br at 2.77, Cl at 2.83, Cl at 2.83, Br at 3.81, Br at 3.83 Å.

| Path (Å) | x | y | z | Energy (eV) |
| --- | --- | --- | --- | --- |
| 0.00 | 0.956 | 1.111 | 0.202 | 0.079 |
| 0.88 | 0.905 | 1.091 | 0.212 | 0.300 |
| 1.75 | 0.837 | 1.073 | 0.221 | 0.796 |
| 2.60 | 0.756 | 1.044 | 0.207 | 1.520 |
| 3.45 | 0.668 | 1.003 | 0.170 | 2.119 |
| 4.34 | 0.575 | 0.960 | 0.134 | 1.534 |
| 5.23 | 0.491 | 0.928 | 0.121 | 0.777 |
| 6.10 | 0.422 | 0.908 | 0.129 | 0.216 |
| 6.96 | 0.375 | 0.886 | 0.135 | 0.000 |

Hop 28 takes the ion from the site of atom 32 in cell [0 0 0] to that of atom 31. At the highest image its neighbours are Br at 2.76, Br at 2.78, Cl at 2.85, Cl at 2.86, Br at 3.70, Br at 3.74 Å.

| Path (Å) | x | y | z | Energy (eV) |
| --- | --- | --- | --- | --- |
| 0.00 | 0.719 | 0.382 | 0.459 | 0.039 |
| 0.86 | 0.693 | 0.407 | 0.491 | 0.297 |
| 1.71 | 0.662 | 0.433 | 0.534 | 0.877 |
| 2.56 | 0.651 | 0.463 | 0.592 | 1.635 |
| 3.42 | 0.667 | 0.501 | 0.663 | 2.202 |
| 4.28 | 0.687 | 0.540 | 0.735 | 1.636 |
| 5.15 | 0.678 | 0.571 | 0.796 | 0.844 |
| 6.03 | 0.646 | 0.596 | 0.840 | 0.314 |
| 6.90 | 0.616 | 0.618 | 0.874 | 0.087 |

Hop 29 takes the ion from the site of atom 26 in cell [1 1 0] to that of atom 25. At the highest image its neighbours are Br at 2.76, Br at 2.77, Cl at 2.83, Cl at 2.86, Br at 3.59, Br at 3.69 Å.

| Path (Å) | x | y | z | Energy (eV) |
| --- | --- | --- | --- | --- |
| 0.00 | 1.295 | 1.118 | 0.534 | 0.085 |
| 0.87 | 1.242 | 1.096 | 0.543 | 0.309 |
| 1.76 | 1.171 | 1.076 | 0.552 | 0.829 |
| 2.65 | 1.088 | 1.044 | 0.538 | 1.583 |
| 3.52 | 0.999 | 1.002 | 0.501 | 2.167 |
| 4.38 | 0.912 | 0.961 | 0.468 | 1.687 |
| 5.24 | 0.829 | 0.931 | 0.458 | 0.962 |
| 6.10 | 0.757 | 0.911 | 0.464 | 0.303 |
| 6.94 | 0.711 | 0.888 | 0.466 | 0.086 |

Hop 30 takes the ion from the site of atom 31 in cell [−1 0 0] to that of atom 28. At the highest image its neighbours are Br at 2.76, Br at 2.77, Cl at 2.84, Cl at 2.85, Br at 3.52, Br at 3.65 Å. The tries that converged had saddles at 2.023, 2.023 and 2.024 eV.

| Path (Å) | x | y | z | Energy (eV) |
| --- | --- | --- | --- | --- |
| 0.00 | -0.383 | 0.618 | 0.874 | 0.071 |
| 0.89 | -0.342 | 0.596 | 0.853 | 0.297 |
| 1.78 | -0.280 | 0.579 | 0.834 | 0.794 |
| 2.66 | -0.221 | 0.548 | 0.827 | 1.476 |
| 3.53 | -0.165 | 0.502 | 0.834 | 2.023 |
| 4.41 | -0.107 | 0.458 | 0.838 | 1.579 |
| 5.29 | -0.045 | 0.426 | 0.826 | 0.899 |
| 6.16 | 0.016 | 0.405 | 0.806 | 0.262 |
| 7.02 | 0.050 | 0.382 | 0.789 | 0.039 |

Hop 31 takes the ion from the site of atom 30 in cell [0 −1 0] to that of atom 26. At the highest image its neighbours are Br at 2.74, Br at 2.76, Cl at 2.86, Cl at 2.86, Br at 3.48, Br at 3.79 Å.

| Path (Å) | x | y | z | Energy (eV) |
| --- | --- | --- | --- | --- |
| 0.00 | 0.032 | -0.122 | 0.799 | 0.086 |
| 0.92 | 0.071 | -0.097 | 0.782 | 0.359 |
| 1.82 | 0.121 | -0.068 | 0.753 | 1.129 |
| 2.70 | 0.158 | -0.039 | 0.714 | 1.963 |
| 3.59 | 0.173 | -0.001 | 0.668 | 2.478 |
| 4.50 | 0.179 | 0.041 | 0.621 | 1.834 |
| 5.42 | 0.209 | 0.074 | 0.582 | 0.953 |
| 6.31 | 0.257 | 0.100 | 0.553 | 0.361 |
| 7.19 | 0.299 | 0.121 | 0.535 | 0.131 |

A hop's forward barrier is its saddle less its start, and its backward one the saddle less its end. The last column is the furthest that any other atom ends from where it began, which is large when the hop rearranges its surroundings.

| Hop | Length (Å) | Start (eV) | Saddle (eV) | End (eV) | Forward (eV) | Back (eV) | Steps | Others move (Å) |
| --- | --- | --- | --- | --- | --- | --- | --- | --- |
| 1 | 4.55 | 0.131 | 1.159 | 0.040 | 1.028 | 1.119 | 63 | 0.29 |
| 2 | 4.57 | 0.087 | 1.133 | 0.086 | 1.046 | 1.047 | 60 | 0.28 |
| 3 | 4.58 | 0.086 | 1.149 | 0.072 | 1.063 | 1.077 | 45 | 0.29 |
| 4 | 4.59 | 0.001 | 1.068 | 0.085 | 1.067 | 0.983 | 54 | 0.26 |
| 5 | 4.59 | 0.071 | 1.218 | 0.086 | 1.147 | 1.132 | 50 | 0.36 |
| 6 | 4.60 | 0.079 | 1.038 | 0.038 | 0.959 | 1.000 | 55 | 0.26 |
| 7 | 4.62 | 0.087 | 1.306 | 0.000 | 1.219 | 1.306 | 42 | 0.29 |
| 8 | 4.62 | 0.085 | 1.327 | 0.079 | 1.242 | 1.248 | 57 | 0.27 |
| 9 | 4.63 | 0.085 | 1.261 | 0.132 | 1.176 | 1.129 | 46 | 0.29 |
| 10 | 4.63 | 0.079 | 1.282 | 0.132 | 1.203 | 1.150 | 40 | 0.29 |
| 11 | 4.87 | 0.077 | 1.973 | 0.000 | 1.896 | 1.973 | 84 | 0.27 |
| 12 | 4.87 | 0.086 | 1.640 | 0.078 | 1.554 | 1.562 | 51 | 0.24 |
| 13 | 4.89 | 0.085 | 2.114 | 0.086 | 2.029 | 2.028 | 66 | 0.21 |
| 14 | 4.89 | 0.000 | 1.710 | 0.132 | 1.710 | 1.579 | 66 | 0.20 |
| 15 | 4.91 | 0.071 | 1.865 | 0.039 | 1.795 | 1.826 | 70 | 0.29 |
| 16 | 5.07 | 0.085 | 1.866 | 0.086 | 1.781 | 1.780 | 88 | 0.23 |
| 17 | 5.09 | 0.085 | 2.006 | 0.072 | 1.921 | 1.935 | 55 | 0.26 |
| 18 | 5.11 | 0.001 | 2.122 | 0.039 | 2.122 | 2.083 | 56 | 0.26 |
| 19 | 5.11 | 0.131 | 2.001 | 0.086 | 1.870 | 1.915 | 77 | 0.26 |
| 20 | 5.12 | 0.072 | 2.088 | 0.132 | 2.016 | 1.956 | 74 | 0.26 |
| 21 | 5.12 | 0.087 | 2.094 | 0.039 | 2.007 | 2.055 | 90 | 0.26 |
| 22 | 5.13 | 0.079 | 2.417 | 0.086 | 2.338 | 2.331 | 57 | 0.28 |
| 23 | 5.18 | 0.072 | 2.454 | 0.132 | 2.382 | 2.323 | 78 | 0.28 |
| 24 | 5.18 | 0.079 | 2.081 | 0.072 | 2.002 | 2.010 | 76 | 0.29 |
| 25 | 5.21 | 0.085 | 2.080 | 0.000 | 1.995 | 2.080 | 57 | 0.27 |
| 26 | 5.22 | 0.086 | 2.235 | 0.086 | 2.149 | 2.149 | 63 | 0.29 |
| 27 | 5.26 | 0.079 | 2.119 | 0.000 | 2.040 | 2.118 | 54 | 0.27 |
| 28 | 5.26 | 0.039 | 2.202 | 0.087 | 2.163 | 2.116 | 46 | 0.29 |
| 29 | 5.28 | 0.085 | 2.167 | 0.086 | 2.082 | 2.081 | 38 | 0.29 |
| 30 | 5.30 | 0.071 | 2.023 | 0.039 | 1.952 | 1.983 | 40 | 0.32 |
| 31 | 5.37 | 0.086 | 2.478 | 0.131 | 2.392 | 2.346 | 57 | 0.28 |

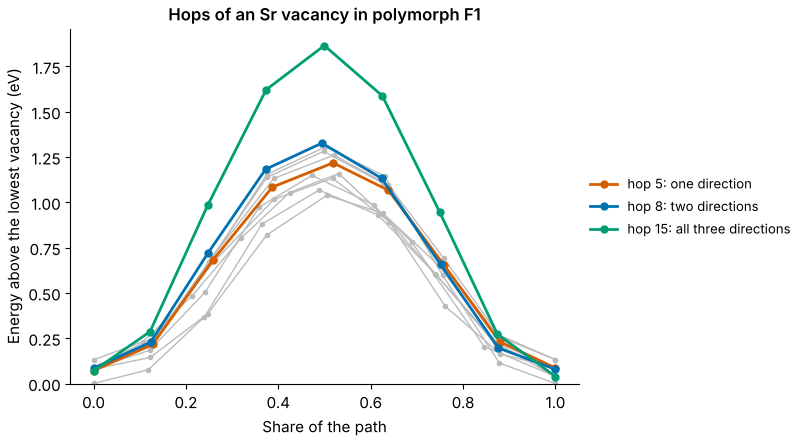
The energy along the ten lowest hops of an Sr vacancy in polymorph F1, and 1 more that opens a way across, with a point for each image of the band. The coloured ones are those that first open a way across the crystal.

The ends also give a vacancy's energy on each kind of site. Where the lowest and highest differ, the vacancy can relax in more than one way.

| Atoms | Lowest end (eV) | Highest end (eV) |
| --- | --- | --- |
| 29 | 0.000 | 0.001 |
| 31 | 0.038 | 0.040 |
| 28 | 0.071 | 0.072 |
| 27 | 0.077 | 0.079 |
| 32 | 0.085 | 0.087 |
| 25 | 0.085 | 0.086 |
| 26 | 0.086 | 0.087 |
| 30 | 0.131 | 0.132 |

An easy hop may only rattle a vacancy between two sites. So the hops and their copies under the symmetry were added in order of their saddles, until they joined a site to its own image in another cell. That saddle, measured from the lowest vacancy, is the barrier to crossing the crystal.

| Crosses | Barrier (eV) | Set by hop |
| --- | --- | --- |
| along [1 0 0] | 1.218 | 5 |
| within the (0 1 0) planes | 1.327 | 8 |
| in all three directions | 1.865 | 15 |

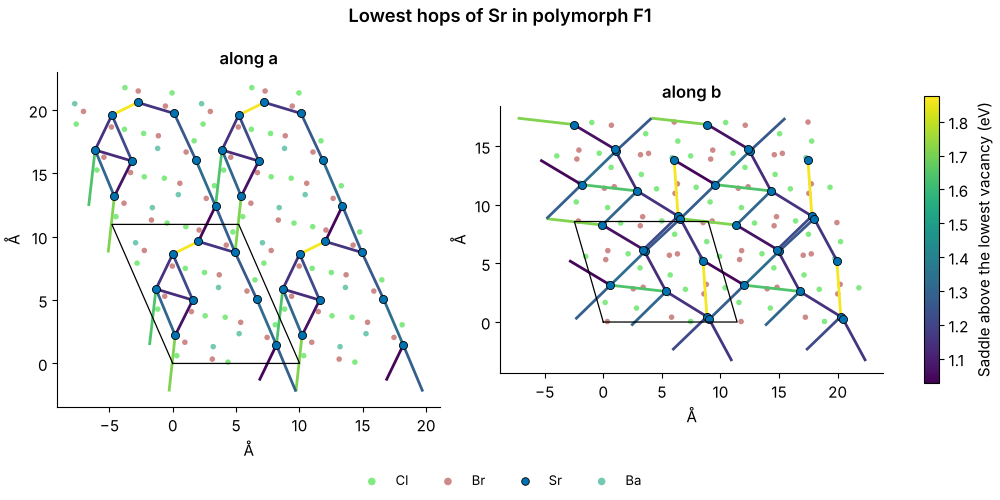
The Sr sites of polymorph F1 (outlined) and the hops between them whose saddles lie at most 1.87 eV above the lowest vacancy, drawn as straight lines and coloured by that height. They cross the crystal in all three directions. The black outline is the smallest cell (a, b, c = 9.16, 10.27, 12.17 Å; α, β, γ = 110°, 100°, 103°), whose axes needn't be the conventional cell's. Hops that overlap in projection may lie at different depths.

A vacancy's strain and charge reach its images, so the limiting hops were found again in 2×2×2 cells (288 sites, 17.2 Å wide). The largest of the changes in a hop's forward barrier, its backward barrier and its saddle's height above the band's lowest point is taken as the error, or 0.01 eV if it's less.

| Hop | The band's energies in the larger box (eV) | Forward and back there (eV) | In the first box (eV) |
| --- | --- | --- | --- |
| 5 | 0.000, 0.146, 0.596, 0.994, 1.130, 0.955, 0.535, 0.132, 0.010 | 1.130, 1.121 | 1.147, 1.132 |
| 8 | 0.000, 0.129, 0.577, 1.011, 1.202, 1.029, 0.614, 0.146, -0.004 | 1.202, 1.207 | 1.242, 1.248 |
| 15 | 0.000, 0.232, 0.865, 1.402, 1.646, 1.351, 0.789, 0.199, -0.027 | 1.646, 1.673 | 1.795, 1.826 |

An Sr vacancy crosses the crystal along [1 0 0] over 1.22 ± 0.02 eV, within the (0 1 0) planes over 1.33 ± 0.04 eV and in all three directions over 1.87 ± 0.15 eV. The error is the change in the limiting hop's own barrier in a larger box,
  though a way in more directions may need an earlier row's hop too, and share its error. It leaves out any change in that hop's height above the lowest vacancy, and the potential's own error.

With no vacancies put in, no diffusion of Sr through the framework was resolved in 40 ps at up to 1125 K.

### Hops of a Br vacancy

Taking out one Br ion leaves a cell of charge +1, by the nominal charges, and that was given to the potential. The box was 2×2×1 cells, with 144 sites and a width of 11.0 Å. All energies are differences at one charge. In P1 the cell's 12 Br sites are of 12 kinds, with 89 distinct hops of up to 6.5 Å. The shortest, and any others needed to join the sites, were calculated, 36 in all. A longer hop, or a way through another element's sites, can be easier, so the barriers below are upper bounds in that respect.

For each hop both ends were relaxed, and a band of seven images between them was relaxed with its highest image climbing to the saddle, until no nudged force was over 0.03 eV/Å. Each band follows, with the moving ion's fractional coordinates. Energies are measured from the lowest point of all the bands, which is the vacancy's lowest form and can lie between two sites. A band can settle on a ridge or fail to converge, so those that failed, and those within 0.25 eV of the highest crossing, were tried twice more from other starts. The lowest is kept.

Hop 1 takes the ion from the site of atom 24 in cell [0 −1 0] to that of atom 17. At the highest image its neighbours are Sr at 2.98, Sr at 2.99, Cl at 3.24, Cl at 3.34, Br at 3.68, Ba at 3.89 Å. The tries that converged had saddles at 0.746, 0.744 and 0.745 eV.

| Path (Å) | x | y | z | Energy (eV) |
| --- | --- | --- | --- | --- |
| 0.00 | 0.057 | -0.156 | 0.527 | 0.105 |
| 0.54 | 0.081 | -0.131 | 0.554 | 0.181 |
| 1.10 | 0.115 | -0.098 | 0.591 | 0.399 |
| 1.67 | 0.153 | -0.057 | 0.632 | 0.638 |
| 2.25 | 0.191 | -0.011 | 0.673 | 0.744 |
| 2.77 | 0.218 | 0.034 | 0.709 | 0.642 |
| 3.29 | 0.242 | 0.079 | 0.743 | 0.439 |
| 3.83 | 0.258 | 0.122 | 0.776 | 0.249 |
| 4.38 | 0.271 | 0.154 | 0.804 | 0.178 |

Hop 2 takes the ion from the site of atom 22 in cell [0 0 0] to that of atom 19. At the highest image its neighbours are Sr at 2.95, Sr at 2.95, Cl at 3.25, Cl at 3.32, Br at 3.79, Br at 3.91 Å. The tries that converged had saddles at 0.739, 0.737 and 0.736 eV.

| Path (Å) | x | y | z | Energy (eV) |
| --- | --- | --- | --- | --- |
| 0.00 | 0.667 | 0.659 | 0.639 | 0.081 |
| 0.54 | 0.662 | 0.627 | 0.646 | 0.143 |
| 1.10 | 0.655 | 0.584 | 0.651 | 0.339 |
| 1.67 | 0.651 | 0.536 | 0.656 | 0.600 |
| 2.24 | 0.652 | 0.487 | 0.663 | 0.736 |
| 2.77 | 0.657 | 0.445 | 0.672 | 0.630 |
| 3.29 | 0.662 | 0.405 | 0.681 | 0.394 |
| 3.83 | 0.670 | 0.369 | 0.691 | 0.173 |
| 4.38 | 0.675 | 0.343 | 0.701 | 0.093 |

Hop 3 takes the ion from the site of atom 16 in cell [0 −1 0] to that of atom 13. At the highest image its neighbours are Sr at 2.96, Sr at 2.97, Cl at 3.26, Cl at 3.31, Br at 3.82, Br at 3.91 Å. The tries that converged had saddles at 0.858, 0.858 and 0.859 eV.

| Path (Å) | x | y | z | Energy (eV) |
| --- | --- | --- | --- | --- |
| 0.00 | 0.709 | -0.160 | 0.183 | 0.202 |
| 0.55 | 0.698 | -0.133 | 0.179 | 0.271 |
| 1.09 | 0.685 | -0.096 | 0.173 | 0.485 |
| 1.62 | 0.675 | -0.056 | 0.166 | 0.735 |
| 2.15 | 0.666 | -0.013 | 0.160 | 0.858 |
| 2.73 | 0.656 | 0.036 | 0.155 | 0.739 |
| 3.31 | 0.646 | 0.084 | 0.154 | 0.480 |
| 3.88 | 0.635 | 0.128 | 0.156 | 0.271 |
| 4.44 | 0.624 | 0.159 | 0.155 | 0.205 |

Hop 4 takes the ion from the site of atom 24 in cell [1 −1 0] to that of atom 21. At the highest image its neighbours are Sr at 2.95, Sr at 2.98, Cl at 3.23, Cl at 3.32, Br at 3.73, Br at 3.88 Å. The tries that converged had saddles at 0.723, 0.725 and 0.726 eV.

| Path (Å) | x | y | z | Energy (eV) |
| --- | --- | --- | --- | --- |
| 0.00 | 1.046 | -0.155 | 0.518 | 0.049 |
| 0.56 | 1.034 | -0.128 | 0.510 | 0.116 |
| 1.11 | 1.021 | -0.091 | 0.499 | 0.335 |
| 1.68 | 1.008 | -0.049 | 0.490 | 0.593 |
| 2.26 | 0.998 | -0.001 | 0.484 | 0.723 |
| 2.77 | 0.990 | 0.043 | 0.483 | 0.627 |
| 3.30 | 0.983 | 0.087 | 0.483 | 0.406 |
| 3.83 | 0.975 | 0.128 | 0.486 | 0.228 |
| 4.37 | 0.964 | 0.157 | 0.487 | 0.179 |

Hop 5 takes the ion from the site of atom 19 in cell [0 0 0] to that of atom 18. At the highest image its neighbours are Sr at 2.95, Sr at 2.99, Cl at 3.22, Cl at 3.32, Br at 3.76, Br at 3.90 Å. The tries that converged had saddles at 0.596, 0.596 and 0.596 eV.

| Path (Å) | x | y | z | Energy (eV) |
| --- | --- | --- | --- | --- |
| 0.00 | 0.690 | 0.344 | 0.711 | 0.002 |
| 0.56 | 0.721 | 0.371 | 0.736 | 0.053 |
| 1.12 | 0.757 | 0.407 | 0.770 | 0.249 |
| 1.67 | 0.796 | 0.448 | 0.807 | 0.492 |
| 2.23 | 0.836 | 0.493 | 0.844 | 0.596 |
| 2.75 | 0.873 | 0.538 | 0.875 | 0.490 |
| 3.27 | 0.909 | 0.583 | 0.903 | 0.282 |
| 3.80 | 0.943 | 0.624 | 0.925 | 0.123 |
| 4.34 | 0.973 | 0.654 | 0.946 | 0.082 |

Hop 6 takes the ion from the site of atom 21 in cell [0 1 0] to that of atom 16. At the highest image its neighbours are Sr at 2.94, Sr at 2.95, Cl at 3.28, Cl at 3.34, Br at 3.74, Br at 3.95 Å. The tries that converged had saddles at 0.717, 0.717 and 0.717 eV.

| Path (Å) | x | y | z | Energy (eV) |
| --- | --- | --- | --- | --- |
| 0.00 | 0.948 | 1.157 | 0.474 | 0.205 |
| 0.51 | 0.932 | 1.132 | 0.449 | 0.249 |
| 1.02 | 0.909 | 1.095 | 0.417 | 0.403 |
| 1.53 | 0.882 | 1.054 | 0.384 | 0.606 |
| 2.04 | 0.855 | 1.009 | 0.349 | 0.717 |
| 2.65 | 0.819 | 0.958 | 0.306 | 0.601 |
| 3.25 | 0.781 | 0.912 | 0.264 | 0.338 |
| 3.86 | 0.745 | 0.873 | 0.226 | 0.121 |
| 4.46 | 0.720 | 0.844 | 0.195 | 0.049 |

Hop 7 takes the ion from the site of atom 20 in cell [0 −1 0] to that of atom 17. At the highest image its neighbours are Sr at 2.93, Ba at 3.06, Cl at 3.34, Cl at 3.35, Br at 3.67, Br at 3.95 Å. The tries that converged had saddles at 0.722, 0.722 and 0.721 eV.

| Path (Å) | x | y | z | Energy (eV) |
| --- | --- | --- | --- | --- |
| 0.00 | 0.366 | -0.158 | 0.846 | 0.105 |
| 0.44 | 0.353 | -0.138 | 0.842 | 0.134 |
| 0.88 | 0.342 | -0.111 | 0.835 | 0.259 |
| 1.32 | 0.331 | -0.079 | 0.828 | 0.451 |
| 1.76 | 0.323 | -0.043 | 0.823 | 0.637 |
| 2.21 | 0.315 | -0.005 | 0.821 | 0.721 |
| 2.88 | 0.305 | 0.053 | 0.821 | 0.576 |
| 3.56 | 0.296 | 0.108 | 0.819 | 0.312 |
| 4.25 | 0.284 | 0.151 | 0.814 | 0.215 |

Hop 8 takes the ion from the site of atom 18 in cell [−1 0 −1] to that of atom 15. At the highest image its neighbours are Sr at 2.90, Ba at 3.07, Cl at 3.30, Cl at 3.31, Br at 3.74, Br at 3.96 Å. The tries that converged had saddles at 0.855, 0.855 and 0.854 eV.

| Path (Å) | x | y | z | Energy (eV) |
| --- | --- | --- | --- | --- |
| 0.00 | -0.010 | 0.656 | -0.041 | 0.307 |
| 0.67 | -0.009 | 0.616 | -0.033 | 0.424 |
| 1.33 | -0.008 | 0.564 | -0.027 | 0.704 |
| 1.98 | -0.008 | 0.508 | -0.019 | 0.854 |
| 2.48 | -0.005 | 0.466 | -0.012 | 0.730 |
| 2.98 | -0.002 | 0.426 | -0.003 | 0.463 |
| 3.47 | 0.002 | 0.389 | 0.006 | 0.204 |
| 3.97 | 0.003 | 0.357 | 0.017 | 0.048 |
| 4.47 | 0.002 | 0.335 | 0.028 | 0.001 |

Hop 9 takes the ion from the site of atom 20 in cell [0 −1 −1] to that of atom 13. At the highest image its neighbours are Sr at 2.90, Ba at 3.05, Cl at 3.30, Cl at 3.34, Br at 3.82, Br at 3.84 Å. The tries that converged had saddles at 0.951, 0.947 and 0.947 eV.

| Path (Å) | x | y | z | Energy (eV) |
| --- | --- | --- | --- | --- |
| 0.00 | 0.384 | -0.163 | -0.141 | 0.204 |
| 0.55 | 0.402 | -0.137 | -0.113 | 0.278 |
| 1.11 | 0.429 | -0.099 | -0.076 | 0.523 |
| 1.66 | 0.459 | -0.054 | -0.037 | 0.809 |
| 2.21 | 0.490 | -0.007 | 0.002 | 0.947 |
| 2.81 | 0.524 | 0.045 | 0.043 | 0.803 |
| 3.40 | 0.559 | 0.092 | 0.083 | 0.512 |
| 3.98 | 0.591 | 0.131 | 0.119 | 0.288 |
| 4.56 | 0.614 | 0.159 | 0.146 | 0.214 |

Hop 10 takes the ion from the site of atom 23 in cell [0 0 0] to that of atom 22. At the highest image its neighbours are Sr at 2.92, Ba at 3.05, Cl at 3.28, Cl at 3.30, Br at 3.65, Sr at 4.00 Å. The tries that converged had saddles at 0.875, 0.875 and 0.875 eV.

| Path (Å) | x | y | z | Energy (eV) |
| --- | --- | --- | --- | --- |
| 0.00 | 0.360 | 0.335 | 0.385 | 0.094 |
| 0.56 | 0.393 | 0.363 | 0.408 | 0.153 |
| 1.15 | 0.433 | 0.404 | 0.440 | 0.393 |
| 1.74 | 0.477 | 0.452 | 0.478 | 0.727 |
| 2.35 | 0.520 | 0.501 | 0.517 | 0.875 |
| 2.88 | 0.558 | 0.546 | 0.552 | 0.737 |
| 3.42 | 0.595 | 0.590 | 0.584 | 0.469 |
| 3.97 | 0.629 | 0.632 | 0.610 | 0.261 |
| 4.53 | 0.657 | 0.663 | 0.629 | 0.193 |

Hop 11 takes the ion from the site of atom 15 in cell [0 0 0] to that of atom 14. At the highest image its neighbours are Ba at 3.00, Ba at 3.02, Cl at 3.28, Cl at 3.39, Br at 3.83, Br at 3.88 Å. The tries that converged had saddles at 1.139, 1.141 and 1.138 eV.

| Path (Å) | x | y | z | Energy (eV) |
| --- | --- | --- | --- | --- |
| 0.00 | 0.010 | 0.332 | 0.038 | 0.241 |
| 0.58 | 0.035 | 0.356 | 0.059 | 0.323 |
| 1.16 | 0.074 | 0.395 | 0.093 | 0.616 |
| 1.74 | 0.115 | 0.440 | 0.130 | 0.968 |
| 2.32 | 0.158 | 0.487 | 0.168 | 1.138 |
| 2.93 | 0.204 | 0.540 | 0.207 | 0.972 |
| 3.54 | 0.248 | 0.592 | 0.241 | 0.631 |
| 4.14 | 0.288 | 0.639 | 0.267 | 0.379 |
| 4.72 | 0.319 | 0.669 | 0.287 | 0.307 |

Hop 12 takes the ion from the site of atom 23 in cell [0 0 0] to that of atom 14. At the highest image its neighbours are Ba at 2.99, Ba at 3.01, Cl at 3.25, Cl at 3.37, Br at 3.72, Sr at 3.98 Å. The tries that converged had saddles at 1.168, 1.169 and 1.168 eV.

| Path (Å) | x | y | z | Energy (eV) |
| --- | --- | --- | --- | --- |
| 0.00 | 0.344 | 0.331 | 0.372 | 0.243 |
| 0.58 | 0.334 | 0.353 | 0.360 | 0.331 |
| 1.16 | 0.323 | 0.389 | 0.346 | 0.614 |
| 1.75 | 0.315 | 0.433 | 0.335 | 0.984 |
| 2.35 | 0.309 | 0.483 | 0.325 | 1.168 |
| 2.98 | 0.308 | 0.537 | 0.317 | 0.978 |
| 3.61 | 0.314 | 0.591 | 0.311 | 0.594 |
| 4.24 | 0.326 | 0.640 | 0.305 | 0.292 |
| 4.88 | 0.333 | 0.672 | 0.297 | 0.193 |

Hop 13 takes the ion from the site of atom 16 in cell [0 0 0] to that of atom 14. At the highest image its neighbours are Sr at 2.95, Sr at 2.95, Cl at 3.16, Cl at 3.17, Ba at 3.31, Cl at 3.32 Å. The tries that converged had saddles at 1.289, 1.286 and 1.290 eV.

| Path (Å) | x | y | z | Energy (eV) |
| --- | --- | --- | --- | --- |
| 0.00 | 0.715 | 0.839 | 0.186 | 0.241 |
| 0.66 | 0.686 | 0.819 | 0.196 | 0.386 |
| 1.33 | 0.639 | 0.790 | 0.205 | 0.754 |
| 2.00 | 0.584 | 0.764 | 0.219 | 1.130 |
| 2.66 | 0.526 | 0.744 | 0.237 | 1.286 |
| 3.29 | 0.471 | 0.729 | 0.256 | 1.126 |
| 3.91 | 0.418 | 0.713 | 0.273 | 0.743 |
| 4.55 | 0.366 | 0.695 | 0.288 | 0.341 |
| 5.21 | 0.327 | 0.677 | 0.296 | 0.205 |

Hop 14 takes the ion from the site of atom 17 in cell [0 0 −1] to that of atom 15. At the highest image its neighbours are Sr at 2.93, Ba at 3.06, Cl at 3.09, Cl at 3.17, Sr at 3.24, Cl at 3.43 Å. The tries that converged had saddles at 1.411, 1.409 and 1.411 eV.

| Path (Å) | x | y | z | Energy (eV) |
| --- | --- | --- | --- | --- |
| 0.00 | 0.283 | 0.169 | -0.186 | 0.307 |
| 0.65 | 0.256 | 0.183 | -0.165 | 0.436 |
| 1.30 | 0.215 | 0.200 | -0.140 | 0.817 |
| 1.93 | 0.171 | 0.216 | -0.113 | 1.220 |
| 2.56 | 0.126 | 0.234 | -0.084 | 1.409 |
| 3.23 | 0.081 | 0.258 | -0.052 | 1.213 |
| 3.91 | 0.045 | 0.288 | -0.021 | 0.718 |
| 4.58 | 0.019 | 0.317 | 0.010 | 0.255 |
| 5.24 | 0.005 | 0.331 | 0.034 | 0.106 |

Hop 15 takes the ion from the site of atom 23 in cell [0 0 0] to that of atom 13. At the highest image its neighbours are Sr at 2.94, Ba at 3.06, Cl at 3.10, Cl at 3.17, Sr at 3.22, Cl at 3.39 Å. The tries that converged had saddles at 1.433, 1.434 and 1.433 eV.

| Path (Å) | x | y | z | Energy (eV) |
| --- | --- | --- | --- | --- |
| 0.00 | 0.343 | 0.330 | 0.374 | 0.203 |
| 0.66 | 0.363 | 0.320 | 0.362 | 0.322 |
| 1.31 | 0.390 | 0.295 | 0.336 | 0.751 |
| 1.96 | 0.421 | 0.265 | 0.305 | 1.233 |
| 2.61 | 0.460 | 0.240 | 0.272 | 1.433 |
| 3.30 | 0.506 | 0.220 | 0.237 | 1.228 |
| 3.99 | 0.551 | 0.203 | 0.203 | 0.752 |
| 4.67 | 0.592 | 0.186 | 0.173 | 0.324 |
| 5.36 | 0.621 | 0.172 | 0.153 | 0.190 |

Hop 16 takes the ion from the site of atom 20 in cell [1 0 0] to that of atom 18. At the highest image its neighbours are Sr at 2.92, Sr at 2.99, Cl at 3.09, Cl at 3.14, Sr at 3.25, Cl at 3.30 Å. The tries that converged had saddles at 1.384, 1.382 and 1.384 eV.

| Path (Å) | x | y | z | Energy (eV) |
| --- | --- | --- | --- | --- |
| 0.00 | 1.383 | 0.835 | 0.852 | 0.000 |
| 0.69 | 1.352 | 0.824 | 0.855 | 0.140 |
| 1.39 | 1.303 | 0.798 | 0.863 | 0.627 |
| 2.08 | 1.248 | 0.767 | 0.876 | 1.167 |
| 2.76 | 1.191 | 0.742 | 0.894 | 1.382 |
| 3.46 | 1.132 | 0.720 | 0.916 | 1.173 |
| 4.14 | 1.077 | 0.701 | 0.938 | 0.729 |
| 4.82 | 1.027 | 0.684 | 0.954 | 0.338 |
| 5.48 | 0.985 | 0.668 | 0.960 | 0.215 |

Hop 17 takes the ion from the site of atom 21 in cell [0 0 0] to that of atom 19. At the highest image its neighbours are Sr at 2.93, Sr at 2.95, Cl at 3.14, Cl at 3.14, Sr at 3.19, Cl at 3.34 Å. The tries that converged had saddles at 1.135, 1.136 and 1.135 eV.

| Path (Å) | x | y | z | Energy (eV) |
| --- | --- | --- | --- | --- |
| 0.00 | 0.962 | 0.169 | 0.482 | 0.081 |
| 0.67 | 0.933 | 0.186 | 0.505 | 0.220 |
| 1.36 | 0.892 | 0.204 | 0.534 | 0.588 |
| 2.04 | 0.847 | 0.221 | 0.566 | 0.973 |
| 2.71 | 0.802 | 0.239 | 0.599 | 1.135 |
| 3.36 | 0.761 | 0.262 | 0.632 | 0.963 |
| 4.02 | 0.726 | 0.289 | 0.663 | 0.575 |
| 4.70 | 0.697 | 0.320 | 0.689 | 0.193 |
| 5.38 | 0.674 | 0.339 | 0.704 | 0.046 |

Hop 18 takes the ion from the site of atom 23 in cell [1 0 0] to that of atom 21. At the highest image its neighbours are Sr at 2.92, Sr at 2.95, Cl at 3.11, Cl at 3.16, Cl at 3.27, Ba at 3.29 Å. The tries that converged had saddles at 1.317, 1.317 and 1.316 eV.

| Path (Å) | x | y | z | Energy (eV) |
| --- | --- | --- | --- | --- |
| 0.00 | 1.352 | 0.327 | 0.374 | 0.047 |
| 0.68 | 1.305 | 0.310 | 0.377 | 0.189 |
| 1.37 | 1.250 | 0.291 | 0.393 | 0.641 |
| 2.06 | 1.194 | 0.273 | 0.415 | 1.121 |
| 2.73 | 1.136 | 0.254 | 0.436 | 1.316 |
| 3.40 | 1.080 | 0.232 | 0.455 | 1.127 |
| 4.06 | 1.027 | 0.206 | 0.469 | 0.717 |
| 4.70 | 0.981 | 0.180 | 0.477 | 0.334 |
| 5.35 | 0.952 | 0.165 | 0.483 | 0.193 |

Hop 19 takes the ion from the site of atom 22 in cell [0 0 0] to that of atom 20. At the highest image its neighbours are Sr at 2.90, Ba at 3.03, Cl at 3.12, Cl at 3.19, Ba at 3.24, Cl at 3.39 Å. The tries that converged had saddles at 1.218, 1.218 and 1.218 eV.

| Path (Å) | x | y | z | Energy (eV) |
| --- | --- | --- | --- | --- |
| 0.00 | 0.664 | 0.668 | 0.635 | 0.215 |
| 0.63 | 0.649 | 0.689 | 0.656 | 0.336 |
| 1.27 | 0.623 | 0.717 | 0.683 | 0.661 |
| 1.92 | 0.585 | 0.742 | 0.713 | 1.036 |
| 2.59 | 0.539 | 0.762 | 0.745 | 1.218 |
| 3.24 | 0.493 | 0.778 | 0.776 | 1.027 |
| 3.89 | 0.449 | 0.794 | 0.805 | 0.615 |
| 4.54 | 0.408 | 0.811 | 0.832 | 0.233 |
| 5.20 | 0.373 | 0.827 | 0.849 | 0.093 |

Hop 20 takes the ion from the site of atom 24 in cell [1 0 0] to that of atom 22. At the highest image its neighbours are Sr at 2.93, Sr at 2.97, Cl at 3.09, Cl at 3.13, Sr at 3.26, Cl at 3.32 Å. The tries that converged had saddles at 1.438, 1.437 and 1.437 eV.

| Path (Å) | x | y | z | Energy (eV) |
| --- | --- | --- | --- | --- |
| 0.00 | 1.055 | 0.842 | 0.521 | 0.092 |
| 0.68 | 1.024 | 0.819 | 0.528 | 0.252 |
| 1.37 | 0.976 | 0.788 | 0.539 | 0.711 |
| 2.06 | 0.920 | 0.762 | 0.553 | 1.220 |
| 2.73 | 0.861 | 0.740 | 0.571 | 1.437 |
| 3.41 | 0.801 | 0.722 | 0.590 | 1.226 |
| 4.09 | 0.743 | 0.705 | 0.608 | 0.760 |
| 4.76 | 0.693 | 0.688 | 0.626 | 0.328 |
| 5.41 | 0.661 | 0.672 | 0.641 | 0.179 |

Hop 21 takes the ion from the site of atom 24 in cell [0 0 0] to that of atom 14. At the highest image its neighbours are Ba at 3.01, Ba at 3.04, Cl at 3.08, Cl at 3.12, Sr at 3.18, Cl at 3.46 Å.

| Path (Å) | x | y | z | Energy (eV) |
| --- | --- | --- | --- | --- |
| 0.00 | 0.049 | 0.829 | 0.518 | 0.241 |
| 0.69 | 0.078 | 0.818 | 0.498 | 0.379 |
| 1.39 | 0.120 | 0.802 | 0.468 | 0.827 |
| 2.09 | 0.167 | 0.785 | 0.435 | 1.347 |
| 2.78 | 0.214 | 0.765 | 0.400 | 1.581 |
| 3.44 | 0.254 | 0.739 | 0.366 | 1.332 |
| 4.11 | 0.287 | 0.708 | 0.333 | 0.773 |
| 4.78 | 0.314 | 0.682 | 0.307 | 0.300 |
| 5.45 | 0.332 | 0.673 | 0.294 | 0.178 |

Hop 22 takes the ion from the site of atom 15 in cell [1 0 0] to that of atom 13. At the highest image its neighbours are Sr at 2.93, Ba at 3.03, Cl at 3.09, Cl at 3.18, Ba at 3.28, Cl at 3.35 Å. The tries that converged had saddles at 1.497, 1.496 and 1.498 eV.

| Path (Å) | x | y | z | Energy (eV) |
| --- | --- | --- | --- | --- |
| 0.00 | 1.005 | 0.325 | 0.029 | 0.204 |
| 0.67 | 0.976 | 0.308 | 0.049 | 0.345 |
| 1.36 | 0.924 | 0.291 | 0.068 | 0.801 |
| 2.03 | 0.866 | 0.276 | 0.087 | 1.296 |
| 2.69 | 0.807 | 0.260 | 0.106 | 1.496 |
| 3.37 | 0.746 | 0.240 | 0.124 | 1.273 |
| 4.03 | 0.691 | 0.215 | 0.137 | 0.828 |
| 4.69 | 0.646 | 0.185 | 0.146 | 0.448 |
| 5.34 | 0.618 | 0.165 | 0.153 | 0.307 |

Hop 23 takes the ion from the site of atom 18 in cell [0 0 −1] to that of atom 16. At the highest image its neighbours are Sr at 2.93, Ba at 3.03, Cl at 3.07, Sr at 3.14, Cl at 3.15, Cl at 3.31 Å. The tries that converged had saddles at 1.381, 1.382 and 1.381 eV.

| Path (Å) | x | y | z | Energy (eV) |
| --- | --- | --- | --- | --- |
| 0.00 | 0.991 | 0.663 | -0.044 | 0.204 |
| 0.66 | 0.974 | 0.679 | -0.028 | 0.341 |
| 1.33 | 0.948 | 0.708 | -0.001 | 0.748 |
| 2.01 | 0.914 | 0.738 | 0.032 | 1.195 |
| 2.69 | 0.872 | 0.763 | 0.065 | 1.381 |
| 3.40 | 0.823 | 0.784 | 0.100 | 1.125 |
| 4.11 | 0.776 | 0.802 | 0.132 | 0.597 |
| 4.81 | 0.734 | 0.818 | 0.163 | 0.141 |
| 5.51 | 0.709 | 0.832 | 0.187 | 0.002 |

Hop 24 takes the ion from the site of atom 19 in cell [0 0 0] to that of atom 17. At the highest image its neighbours are Sr at 2.92, Ba at 3.04, Cl at 3.06, Cl at 3.12, Sr at 3.18, Cl at 3.34 Å. The tries that converged had saddles at 1.482, 1.481 and 1.482 eV.

| Path (Å) | x | y | z | Energy (eV) |
| --- | --- | --- | --- | --- |
| 0.00 | 0.679 | 0.330 | 0.699 | 0.105 |
| 0.68 | 0.639 | 0.317 | 0.707 | 0.245 |
| 1.38 | 0.585 | 0.301 | 0.724 | 0.695 |
| 2.09 | 0.527 | 0.283 | 0.744 | 1.226 |
| 2.81 | 0.464 | 0.263 | 0.766 | 1.481 |
| 3.48 | 0.407 | 0.238 | 0.784 | 1.248 |
| 4.16 | 0.353 | 0.210 | 0.797 | 0.728 |
| 4.85 | 0.305 | 0.180 | 0.806 | 0.248 |
| 5.57 | 0.276 | 0.160 | 0.812 | 0.082 |

Hop 25 takes the ion from the site of atom 22 in cell [0 0 0] to that of atom 18. At the highest image its neighbours are Sr at 2.86, Sr at 2.94, Cl at 3.09, Cl at 3.23, Br at 3.33, Sr at 4.03 Å.

| Path (Å) | x | y | z | Energy (eV) |
| --- | --- | --- | --- | --- |
| 0.00 | 0.661 | 0.673 | 0.635 | 0.002 |
| 0.80 | 0.681 | 0.665 | 0.660 | 0.174 |
| 1.58 | 0.719 | 0.657 | 0.697 | 0.706 |
| 2.35 | 0.766 | 0.652 | 0.742 | 1.388 |
| 3.10 | 0.817 | 0.650 | 0.792 | 1.736 |
| 3.90 | 0.872 | 0.648 | 0.846 | 1.375 |
| 4.70 | 0.922 | 0.652 | 0.897 | 0.714 |
| 5.48 | 0.963 | 0.660 | 0.939 | 0.243 |
| 6.25 | 0.991 | 0.667 | 0.965 | 0.093 |

Hop 26 takes the ion from the site of atom 23 in cell [0 0 0] to that of atom 19. At the highest image its neighbours are Sr at 2.89, Sr at 2.98, Cl at 3.09, Cl at 3.30, Br at 3.35, Ba at 3.84 Å.

| Path (Å) | x | y | z | Energy (eV) |
| --- | --- | --- | --- | --- |
| 0.00 | 0.343 | 0.325 | 0.366 | 0.082 |
| 0.79 | 0.373 | 0.333 | 0.395 | 0.237 |
| 1.58 | 0.414 | 0.343 | 0.441 | 0.700 |
| 2.40 | 0.465 | 0.354 | 0.498 | 1.289 |
| 3.23 | 0.522 | 0.359 | 0.556 | 1.615 |
| 3.98 | 0.571 | 0.354 | 0.604 | 1.334 |
| 4.74 | 0.615 | 0.344 | 0.647 | 0.789 |
| 5.52 | 0.654 | 0.335 | 0.681 | 0.346 |
| 6.31 | 0.686 | 0.333 | 0.704 | 0.191 |

Hop 27 takes the ion from the site of atom 21 in cell [−1 0 0] to that of atom 17. At the highest image its neighbours are Sr at 2.87, Sr at 2.93, Cl at 3.09, Cl at 3.22, Br at 3.33, Sr at 4.05 Å.

| Path (Å) | x | y | z | Energy (eV) |
| --- | --- | --- | --- | --- |
| 0.00 | -0.044 | 0.168 | 0.477 | 0.105 |
| 0.79 | -0.019 | 0.167 | 0.507 | 0.270 |
| 1.59 | 0.017 | 0.159 | 0.546 | 0.765 |
| 2.40 | 0.065 | 0.155 | 0.594 | 1.446 |
| 3.22 | 0.121 | 0.154 | 0.650 | 1.820 |
| 3.96 | 0.172 | 0.155 | 0.700 | 1.480 |
| 4.71 | 0.221 | 0.159 | 0.749 | 0.783 |
| 5.48 | 0.261 | 0.164 | 0.791 | 0.222 |
| 6.25 | 0.284 | 0.166 | 0.815 | 0.049 |

Hop 28 takes the ion from the site of atom 24 in cell [0 0 0] to that of atom 20. At the highest image its neighbours are Sr at 2.87, Ba at 3.07, Cl at 3.10, Br at 3.23, Cl at 3.32, Ba at 3.76 Å.

| Path (Å) | x | y | z | Energy (eV) |
| --- | --- | --- | --- | --- |
| 0.00 | 0.046 | 0.833 | 0.519 | 0.214 |
| 0.73 | 0.077 | 0.841 | 0.549 | 0.398 |
| 1.45 | 0.122 | 0.856 | 0.593 | 0.917 |
| 2.15 | 0.170 | 0.868 | 0.641 | 1.503 |
| 2.84 | 0.219 | 0.874 | 0.689 | 1.792 |
| 3.64 | 0.271 | 0.869 | 0.743 | 1.451 |
| 4.42 | 0.313 | 0.855 | 0.790 | 0.818 |
| 5.19 | 0.348 | 0.839 | 0.828 | 0.335 |
| 5.94 | 0.375 | 0.829 | 0.854 | 0.178 |

Hop 29 takes the ion from the site of atom 19 in cell [−1 0 −1] to that of atom 15. At the highest image its neighbours are Sr at 2.84, Cl at 3.07, Ba at 3.07, Br at 3.23, Cl at 3.30, Ba at 3.80 Å.

| Path (Å) | x | y | z | Energy (eV) |
| --- | --- | --- | --- | --- |
| 0.00 | -0.323 | 0.332 | -0.303 | 0.307 |
| 0.73 | -0.289 | 0.343 | -0.272 | 0.455 |
| 1.47 | -0.247 | 0.358 | -0.227 | 0.931 |
| 2.22 | -0.198 | 0.370 | -0.176 | 1.569 |
| 2.98 | -0.145 | 0.376 | -0.123 | 1.921 |
| 3.73 | -0.094 | 0.371 | -0.073 | 1.551 |
| 4.48 | -0.048 | 0.358 | -0.031 | 0.838 |
| 5.22 | -0.011 | 0.342 | 0.004 | 0.263 |
| 5.97 | 0.005 | 0.324 | 0.031 | 0.081 |

Hop 30 takes the ion from the site of atom 21 in cell [0 0 0] to that of atom 13. At the highest image its neighbours are Sr at 2.87, Sr at 2.95, Cl at 3.08, Cl at 3.22, Br at 3.32, Sr at 3.89 Å.

| Path (Å) | x | y | z | Energy (eV) |
| --- | --- | --- | --- | --- |
| 0.00 | 0.965 | 0.169 | 0.485 | 0.204 |
| 0.78 | 0.928 | 0.163 | 0.455 | 0.396 |
| 1.56 | 0.881 | 0.154 | 0.413 | 0.920 |
| 2.34 | 0.829 | 0.147 | 0.363 | 1.588 |
| 3.12 | 0.777 | 0.147 | 0.310 | 1.966 |
| 3.92 | 0.725 | 0.149 | 0.257 | 1.596 |
| 4.72 | 0.678 | 0.156 | 0.210 | 0.845 |
| 5.51 | 0.641 | 0.164 | 0.171 | 0.241 |
| 6.28 | 0.619 | 0.167 | 0.145 | 0.049 |

Hop 31 takes the ion from the site of atom 24 in cell [1 0 0] to that of atom 16. At the highest image its neighbours are Sr at 2.84, Ba at 3.06, Cl at 3.08, Br at 3.23, Cl at 3.32, Sr at 3.75 Å.

| Path (Å) | x | y | z | Energy (eV) |
| --- | --- | --- | --- | --- |
| 0.00 | 1.049 | 0.834 | 0.523 | 0.205 |
| 0.73 | 1.028 | 0.844 | 0.499 | 0.382 |
| 1.48 | 0.994 | 0.861 | 0.465 | 0.920 |
| 2.24 | 0.951 | 0.873 | 0.423 | 1.599 |
| 3.00 | 0.901 | 0.879 | 0.373 | 1.964 |
| 3.76 | 0.848 | 0.874 | 0.321 | 1.604 |
| 4.53 | 0.793 | 0.861 | 0.269 | 0.921 |
| 5.31 | 0.743 | 0.844 | 0.222 | 0.369 |
| 6.10 | 0.707 | 0.831 | 0.187 | 0.178 |

Hop 32 takes the ion from the site of atom 20 in cell [0 0 −1] to that of atom 16. At the highest image its neighbours are Sr at 2.89, Sr at 2.96, Cl at 3.09, Cl at 3.28, Br at 3.34, Ba at 3.86 Å.

| Path (Å) | x | y | z | Energy (eV) |
| --- | --- | --- | --- | --- |
| 0.00 | 0.368 | 0.829 | -0.152 | 0.204 |
| 0.79 | 0.402 | 0.829 | -0.129 | 0.367 |
| 1.58 | 0.450 | 0.837 | -0.087 | 0.872 |
| 2.39 | 0.505 | 0.848 | -0.033 | 1.511 |
| 3.21 | 0.562 | 0.851 | 0.024 | 1.878 |
| 4.00 | 0.613 | 0.847 | 0.076 | 1.566 |
| 4.81 | 0.659 | 0.839 | 0.123 | 0.927 |
| 5.61 | 0.693 | 0.833 | 0.164 | 0.399 |
| 6.40 | 0.714 | 0.836 | 0.195 | 0.215 |

Hop 33 takes the ion from the site of atom 18 in cell [−1 0 −1] to that of atom 14. At the highest image its neighbours are Sr at 2.94, Ba at 3.00, Cl at 3.02, Br at 3.31, Cl at 3.32, Ba at 3.69 Å.

| Path (Å) | x | y | z | Energy (eV) |
| --- | --- | --- | --- | --- |
| 0.00 | -0.017 | 0.667 | -0.042 | 0.241 |
| 0.80 | 0.020 | 0.666 | -0.018 | 0.397 |
| 1.59 | 0.065 | 0.658 | 0.015 | 0.897 |
| 2.37 | 0.113 | 0.650 | 0.057 | 1.560 |
| 3.15 | 0.166 | 0.646 | 0.107 | 1.897 |
| 3.94 | 0.222 | 0.654 | 0.164 | 1.506 |
| 4.73 | 0.271 | 0.665 | 0.219 | 0.783 |
| 5.51 | 0.307 | 0.674 | 0.268 | 0.199 |
| 6.32 | 0.331 | 0.678 | 0.300 | 0.002 |

Hop 34 takes the ion from the site of atom 17 in cell [0 0 −1] to that of atom 13. At the highest image its neighbours are Ba at 2.97, Cl at 3.01, Ba at 3.03, Br at 3.19, Cl at 3.33, Sr at 3.65 Å.

| Path (Å) | x | y | z | Energy (eV) |
| --- | --- | --- | --- | --- |
| 0.00 | 0.281 | 0.166 | -0.189 | 0.204 |
| 0.73 | 0.301 | 0.154 | -0.161 | 0.372 |
| 1.47 | 0.330 | 0.139 | -0.122 | 0.953 |
| 2.22 | 0.371 | 0.129 | -0.077 | 1.758 |
| 2.99 | 0.420 | 0.124 | -0.027 | 2.203 |
| 3.75 | 0.475 | 0.131 | 0.027 | 1.753 |
| 4.50 | 0.530 | 0.143 | 0.076 | 0.931 |
| 5.24 | 0.581 | 0.159 | 0.119 | 0.310 |
| 5.98 | 0.622 | 0.171 | 0.152 | 0.105 |

Hop 35 takes the ion from the site of atom 22 in cell [0 0 0] to that of atom 14. At the highest image its neighbours are Sr at 2.91, Ba at 2.99, Cl at 3.01, Cl at 3.24, Br at 3.33, Ba at 3.76 Å.

| Path (Å) | x | y | z | Energy (eV) |
| --- | --- | --- | --- | --- |
| 0.00 | 0.665 | 0.670 | 0.643 | 0.241 |
| 0.77 | 0.648 | 0.670 | 0.611 | 0.402 |
| 1.55 | 0.615 | 0.662 | 0.563 | 0.989 |
| 2.35 | 0.569 | 0.656 | 0.510 | 1.804 |
| 3.14 | 0.518 | 0.652 | 0.454 | 2.229 |
| 3.93 | 0.463 | 0.654 | 0.401 | 1.796 |
| 4.72 | 0.411 | 0.662 | 0.357 | 0.977 |
| 5.53 | 0.360 | 0.671 | 0.320 | 0.296 |
| 6.35 | 0.328 | 0.678 | 0.295 | 0.095 |

Hop 36 takes the ion from the site of atom 23 in cell [0 0 0] to that of atom 15. At the highest image its neighbours are Sr at 2.96, Cl at 3.02, Ba at 3.03, Br at 3.32, Cl at 3.35, Ba at 3.58 Å.

| Path (Å) | x | y | z | Energy (eV) |
| --- | --- | --- | --- | --- |
| 0.00 | 0.353 | 0.326 | 0.374 | 0.306 |
| 0.82 | 0.311 | 0.325 | 0.350 | 0.482 |
| 1.63 | 0.263 | 0.333 | 0.317 | 0.975 |
| 2.44 | 0.213 | 0.345 | 0.276 | 1.593 |
| 3.25 | 0.158 | 0.355 | 0.228 | 1.921 |
| 4.06 | 0.101 | 0.346 | 0.168 | 1.617 |
| 4.89 | 0.051 | 0.332 | 0.110 | 0.935 |
| 5.72 | 0.016 | 0.324 | 0.060 | 0.380 |
| 6.56 | 0.004 | 0.328 | 0.025 | 0.193 |

A hop's forward barrier is its saddle less its start, and its backward one the saddle less its end. The last column is the furthest that any other atom ends from where it began, which is large when the hop rearranges its surroundings.

| Hop | Length (Å) | Start (eV) | Saddle (eV) | End (eV) | Forward (eV) | Back (eV) | Steps | Others move (Å) |
| --- | --- | --- | --- | --- | --- | --- | --- | --- |
| 1 | 3.80 | 0.105 | 0.744 | 0.178 | 0.639 | 0.566 | 43 | 0.35 |
| 2 | 3.85 | 0.081 | 0.736 | 0.093 | 0.655 | 0.642 | 46 | 0.40 |
| 3 | 3.85 | 0.202 | 0.858 | 0.205 | 0.656 | 0.654 | 44 | 0.39 |
| 4 | 3.86 | 0.049 | 0.723 | 0.179 | 0.675 | 0.544 | 41 | 0.34 |
| 5 | 3.86 | 0.002 | 0.596 | 0.082 | 0.595 | 0.514 | 46 | 0.34 |
| 6 | 3.88 | 0.205 | 0.717 | 0.049 | 0.511 | 0.668 | 47 | 0.40 |
| 7 | 3.90 | 0.105 | 0.721 | 0.215 | 0.616 | 0.506 | 61 | 0.30 |
| 8 | 3.92 | 0.307 | 0.854 | 0.001 | 0.547 | 0.853 | 59 | 0.38 |
| 9 | 3.93 | 0.204 | 0.947 | 0.214 | 0.743 | 0.733 | 60 | 0.40 |
| 10 | 3.96 | 0.094 | 0.875 | 0.193 | 0.781 | 0.681 | 44 | 0.35 |
| 11 | 4.01 | 0.241 | 1.138 | 0.307 | 0.898 | 0.832 | 58 | 0.33 |
| 12 | 4.06 | 0.243 | 1.168 | 0.193 | 0.925 | 0.975 | 60 | 0.39 |
| 13 | 4.12 | 0.241 | 1.286 | 0.205 | 1.045 | 1.082 | 66 | 0.35 |
| 14 | 4.16 | 0.307 | 1.409 | 0.106 | 1.103 | 1.303 | 51 | 0.37 |
| 15 | 4.17 | 0.203 | 1.433 | 0.190 | 1.231 | 1.243 | 50 | 0.42 |
| 16 | 4.18 | 0.000 | 1.382 | 0.215 | 1.382 | 1.168 | 51 | 0.46 |
| 17 | 4.20 | 0.081 | 1.135 | 0.046 | 1.054 | 1.089 | 50 | 0.38 |
| 18 | 4.20 | 0.047 | 1.316 | 0.193 | 1.269 | 1.123 | 53 | 0.42 |
| 19 | 4.22 | 0.215 | 1.218 | 0.093 | 1.003 | 1.124 | 58 | 0.41 |
| 20 | 4.23 | 0.092 | 1.437 | 0.179 | 1.345 | 1.258 | 51 | 0.39 |
| 21 | 4.25 | 0.241 | 1.581 | 0.178 | 1.340 | 1.403 | 53 | 0.34 |
| 22 | 4.25 | 0.204 | 1.496 | 0.307 | 1.291 | 1.189 | 52 | 0.39 |
| 23 | 4.27 | 0.204 | 1.381 | 0.002 | 1.177 | 1.379 | 46 | 0.34 |
| 24 | 4.32 | 0.105 | 1.481 | 0.082 | 1.376 | 1.399 | 63 | 0.36 |
| 25 | 4.50 | 0.002 | 1.736 | 0.093 | 1.734 | 1.643 | 51 | 0.37 |
| 26 | 4.54 | 0.082 | 1.615 | 0.191 | 1.533 | 1.424 | 63 | 0.36 |
| 27 | 4.55 | 0.105 | 1.820 | 0.049 | 1.715 | 1.771 | 63 | 0.39 |
| 28 | 4.59 | 0.214 | 1.792 | 0.178 | 1.577 | 1.614 | 63 | 0.37 |
| 29 | 4.60 | 0.307 | 1.921 | 0.081 | 1.614 | 1.840 | 39 | 0.32 |
| 30 | 4.62 | 0.204 | 1.966 | 0.049 | 1.762 | 1.917 | 36 | 0.36 |
| 31 | 4.64 | 0.205 | 1.964 | 0.178 | 1.759 | 1.786 | 57 | 0.38 |
| 32 | 4.65 | 0.204 | 1.878 | 0.215 | 1.674 | 1.663 | 58 | 0.34 |
| 33 | 4.65 | 0.241 | 1.897 | 0.002 | 1.656 | 1.895 | 45 | 0.37 |
| 34 | 4.71 | 0.204 | 2.203 | 0.105 | 1.999 | 2.098 | 41 | 0.35 |
| 35 | 4.73 | 0.241 | 2.229 | 0.095 | 1.989 | 2.135 | 58 | 0.36 |
| 36 | 4.75 | 0.306 | 1.921 | 0.193 | 1.615 | 1.728 | 45 | 0.33 |

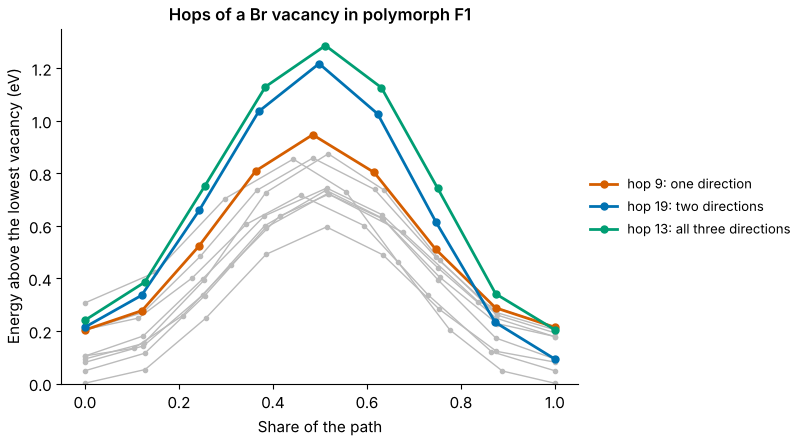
The energy along the ten lowest hops of a Br vacancy in polymorph F1, and 2 more that open a way across, with a point for each image of the band. The coloured ones are those that first open a way across the crystal.

The ends also give a vacancy's energy on each kind of site. Where the lowest and highest differ, the vacancy can relax in more than one way.

| Atoms | Lowest end (eV) | Highest end (eV) |
| --- | --- | --- |
| 18 | 0.000 | 0.002 |
| 21 | 0.046 | 0.049 |
| 19 | 0.081 | 0.082 |
| 22 | 0.092 | 0.095 |
| 17 | 0.105 | 0.106 |
| 24 | 0.178 | 0.179 |
| 23 | 0.190 | 0.193 |
| 13 | 0.202 | 0.204 |
| 16 | 0.204 | 0.205 |
| 20 | 0.214 | 0.215 |
| 14 | 0.241 | 0.243 |
| 15 | 0.306 | 0.307 |

An easy hop may only rattle a vacancy between two sites. So the hops and their copies under the symmetry were added in order of their saddles, until they joined a site to its own image in another cell. That saddle, measured from the lowest vacancy, is the barrier to crossing the crystal.

| Crosses | Barrier (eV) | Set by hop |
| --- | --- | --- |
| along [1 0 1] | 0.947 | 9 |
| within the (1 1 −1) planes | 1.218 | 19 |
| in all three directions | 1.286 | 13 |

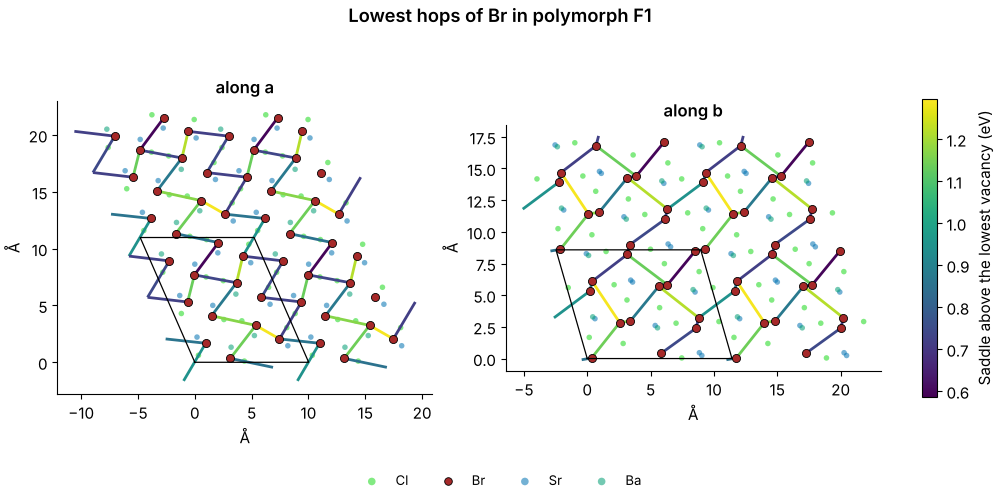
The Br sites of polymorph F1 (outlined) and the hops between them whose saddles lie at most 1.29 eV above the lowest vacancy, drawn as straight lines and coloured by that height. They cross the crystal in all three directions. The black outline is the smallest cell (a, b, c = 9.16, 10.27, 12.17 Å; α, β, γ = 110°, 100°, 103°), whose axes needn't be the conventional cell's. Hops that overlap in projection may lie at different depths.

A vacancy's strain and charge reach its images, so the limiting hops were found again in 2×2×2 cells (288 sites, 17.2 Å wide). The largest of the changes in a hop's forward barrier, its backward barrier and its saddle's height above the band's lowest point is taken as the error, or 0.01 eV if it's less.

| Hop | The band's energies in the larger box (eV) | Forward and back there (eV) | In the first box (eV) |
| --- | --- | --- | --- |
| 9 | 0.000, 0.078, 0.312, 0.572, 0.679, 0.535, 0.270, 0.071, 0.009 | 0.679, 0.670 | 0.743, 0.733 |
| 13 | 0.000, 0.120, 0.468, 0.842, 1.032, 0.887, 0.480, 0.078, -0.055 | 1.032, 1.087 | 1.045, 1.082 |
| 19 | 0.000, 0.113, 0.422, 0.780, 0.960, 0.793, 0.383, 0.003, -0.126 | 0.960, 1.086 | 1.003, 1.124 |

A Br vacancy crosses the crystal along [1 0 1] over 0.95 ± 0.06 eV, within the (1 1 −1) planes over 1.22 ± 0.04 eV and in all three directions over 1.29 ± 0.01 eV. The error is the change in the limiting hop's own barrier in a larger box,
  though a way in more directions may need an earlier row's hop too, and share its error. It leaves out any change in that hop's height above the lowest vacancy, and the potential's own error.

With no vacancies put in, no diffusion of Br through the framework was resolved in 40 ps at up to 1125 K.

### Diffusion of Cl with vacancies

A perfect crystal this small has no vacancies, so 2 of its 96 Cl ions were taken out, the first at random and the rest far from it, and the cell was given a charge of +2. That stands for a doped sample whose dopants don't trap the vacancies. Each run had the lattice of the perfect crystal at its temperature, settled for 10 ps and was followed for 120 ps. D is a sixth of the slope of the mean squared displacement, between a tenth and four tenths of the run, with an error from resampling the ions. A hop is a move of over 1.8 Å in 2 ps. A run counts if under a tenth of the other atoms ended over 2 Å from where they began, and either D is over three times its error with ten ions beyond 2 Å, or over twice its error with five beyond 6 Å.

| Time (ps) | 810 K (Å²) | 890 K (Å²) | 970 K (Å²) | 1050 K (Å²) | 1120 K (Å²) |
| --- | --- | --- | --- | --- | --- |
| 0.1 | 0.259 | 0.300 | 0.328 | 0.354 | 0.384 |
| 0.2 | 0.250 | 0.311 | 0.350 | 0.384 | 0.437 |
| 0.3 | 0.356 | 0.424 | 0.469 | 0.515 | 0.574 |
| 0.6 | 0.297 | 0.382 | 0.436 | 0.486 | 0.570 |
| 1.1 | 0.278 | 0.364 | 0.408 | 0.462 | 0.549 |
| 2.0 | 0.294 | 0.393 | 0.449 | 0.506 | 0.603 |
| 3.7 | 0.293 | 0.419 | 0.474 | 0.554 | 0.668 |
| 6.6 | 0.298 | 0.459 | 0.518 | 0.614 | 0.788 |
| 12.0 | 0.299 | 0.545 | 0.580 | 0.731 | 1.007 |
| 18.0 | 0.300 | 0.606 | 0.666 | 0.843 | 1.243 |
| 24.0 | 0.304 | 0.640 | 0.694 | 0.951 | 1.484 |
| 30.0 | 0.283 | 0.705 | 0.783 | 1.065 | 1.660 |
| 36.0 | 0.307 | 0.792 | 0.857 | 1.150 | 1.927 |
| 42.0 | 0.295 | 0.821 | 0.964 | 1.239 | 2.107 |
| 48.0 | 0.299 | 0.853 | 1.091 | 1.311 | 2.345 |

| T (K) | Hops | Ions beyond 2 Å | Beyond 6 Å | Other atoms moved (%) | D (cm²/s) |
| --- | --- | --- | --- | --- | --- |
| 810 | 4 | 0 | 0 | 1 | not resolved |
| 890 | 24 | 8 | 1 | 4 | not resolved |
| 970 | 22 | 8 | 0 | 4 | not resolved |
| 1050 | 29 | 11 | 2 | 5 | not resolved |
| 1120 | 41 | 16 | 3 | 9 | not resolved |

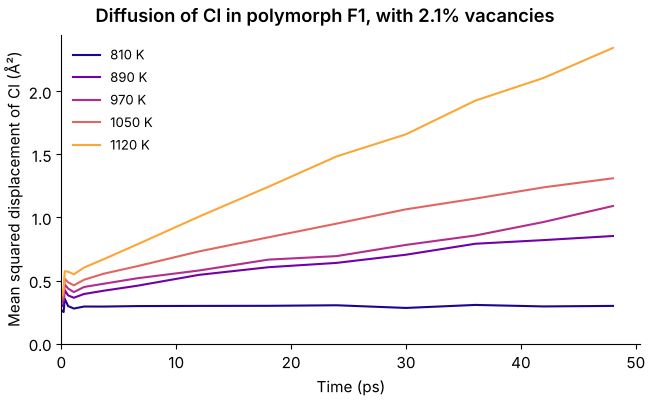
The mean squared displacement of Cl in polymorph F1 with 2.1% of its sites empty.

With 2 vacancies on 96 Cl sites (2.1%), no run gave a diffusion coefficient. At 810, 890, 970, 1050 and 1120 K too little motion was seen in 120 ps. The number of vacancies was chosen and not calculated, and an undoped crystal would usually have far fewer and conduct less.
